# Simulated properties of YbTi6CoSbAuF36, polymorph F3 (part 1 of 3)

The nominal charges in YbTi6CoSbAuF36 are Yb +3, Ti +4, Co +3, Sb +3, Au +3 and F -1. A structure search gave the polymorphs and their orderings their names. “The learned potential” is the interatomic potential of that search. Our DFT code, like VASP, is a plane-wave DFT code. These logs supplement a report on the compound, whose other calculations supply the inputs that aren't derived here.

F3-1, one ordering of polymorph F3, as partly relaxed in r²SCAN+rVV10 with no U, in fractional coordinates:
P1; a 5.195, b 10.515, c 12.563, α 112.5, β 98.5, γ 95.5
Yb 0.936 0.386 0.488
Ti 0.068 0.615 0.078
Ti 0.469 0.329 0.949
Ti 0.438 0.904 0.625
Ti 0.324 0.415 0.251
Ti 0.652 0.607 0.690
Ti 0.275 0.116 0.458
Co 0.030 0.981 0.856
Sb 0.596 0.970 0.076
Au 0.760 0.792 0.362
F 0.428 0.065 0.589
F 0.078 0.494 0.175
F 0.113 0.458 0.366
F 0.153 0.245 0.170
F 0.197 0.456 0.975
F 0.363 0.958 0.361
F 0.375 0.946 0.925
F 0.814 0.986 0.215
F 0.601 0.778 0.006
F 0.289 0.952 0.135
F 0.886 0.996 0.998
F 0.614 0.164 0.131
F 0.538 0.603 0.331
F 0.358 0.487 0.573
F 0.145 0.253 0.576
F 0.411 0.294 0.799
F 0.907 0.727 0.196
F 0.717 0.856 0.545
F 0.896 0.769 0.781
F 0.123 0.205 0.369
F 0.057 0.691 0.976
F 0.214 0.182 0.934
F 0.184 0.960 0.715
F 0.509 0.401 0.128
F 0.848 0.464 0.675
F 0.703 0.001 0.763
F 0.585 0.369 0.345
F 0.439 0.747 0.668
F 0.945 0.003 0.437
F 0.390 0.695 0.162
F 0.607 0.223 0.479
F 0.213 0.795 0.491
F 0.714 0.502 0.996
F 0.510 0.583 0.799
F 0.816 0.594 0.554
F 0.738 0.242 0.957
Yb has 8 F at 2.21–2.33 Å; Ti has 6 F at 1.74–2.07 Å; Co has 6 F at 1.99–2.07 Å; Sb has 6 F at 1.87–1.97 Å; Au has 4 F at 2.07–2.20 Å.
By those neighbours, no two Yb share an anion; the Ti polyhedra share corners with one another and form isolated groups and chains; no two Co share an anion; no two Sb share an anion; no two Au share an anion. All the bonds between cations and anions together form a three-dimensional network.

A calculation below may use another cell or other axes, or relax the structure again.

## Magnetism of YbTi6CoSbAuF36, polymorph F3

The report has this polymorph's magnetic study, which fixed its Hubbard U as follows.

Our DFT code, linear response in r²SCAN+U, polymorph F3, in a first state, with U in = Au 4.0 eV, Co 4.0 eV, Yb 4.0 eV, cell repeated 2×1×1
Crystal: 92 atoms, lattice volume = 1235.795 Å³
Co (atom 42 and its equivalents): n₀ = 7.1337, χ₀ = -0.0352 eV⁻¹, χ = -0.0303 eV⁻¹, U = 4.566 eV
Yb (atom 44 and its equivalents): n₀ = 12.9773, χ₀ = -0.0098 eV⁻¹, χ = -0.0096 eV⁻¹, U = 1.978 eV
Au (atom 45 and its equivalents): n₀ = 9.1781, χ₀ = -0.0648 eV⁻¹, χ = -0.0598 eV⁻¹, U = 1.294 eV

Our DFT code, linear response in r²SCAN+U, polymorph F3, in the lowest state of that study, with U in = Au 1.29 eV, Co 4.57 eV, Yb 3.39 eV, cell repeated 2×1×1
Crystal: 92 atoms, lattice volume = 1235.795 Å³
Co (atom 42 and its equivalents): n₀ = 7.1290, χ₀ = -0.0326 eV⁻¹, χ = -0.0285 eV⁻¹, U = 4.405 eV
Yb (atom 44 and its equivalents): n₀ = 12.9789, χ₀ = -0.0112 eV⁻¹, χ = -0.0111 eV⁻¹, U = 1.130 eV
Au (atom 45 and its equivalents): n₀ = 9.1911, χ₀ = -0.0802 eV⁻¹, χ = -0.0713 eV⁻¹, U = 1.555 eV

U by element, polymorph F3. The U used comes from the state before the last search, as the mean over that element's sites, and the last column is how far it moves when recalculated in that search's lowest state
element  U used (eV)  from              change (eV)
Au       1.29         linear response   0.26
Co       4.57         linear response   -0.16
Yb       3.39         matched to HSE06  -0.02

## Vibrations at the zone centre, in DFT: polymorph F3 of YbTi6CoSbAuF36

The state of this polymorph that was run is F3-1.

### The relaxed cell

A calculation with spin can converge on a state that isn't the lowest. With a U, here 1.29 eV on Au, 4.57 eV on Co and 3.39 eV on Yb, several fillings of a partly filled shell can each be self-consistent too. So a single point in r²SCAN+rVV10+U came before the relaxation, on a coarse k-mesh and with scf.lower_state_search set to standard. At that setting our DFT code can try other magnetic orders of the same cell and keep a lower one. It doesn't always try any, and no setting proves that a state is the lowest.

That run ended at an energy of -82795.3335 eV, with a net moment of 3.00 μB in its cell. It left the order that it started from, going from parallel moments on 1 Co, 1 Yb and 1 Au to opposed moments (1 Co and 1 Yb up, 1 Au down). The relaxed cell has a net moment of 3.00 μB, with opposed moments (1 Co and 1 Yb up, 1 Au down). The table has each atom that was given a starting moment or ended either run with at least 0.3 μB. These moments needn't add up to the cell's.

| Atom | Start (μB) | After the single point (μB) | Relaxed (μB) |
|---|---:|---:|---:|
| Co1 | 2.83 | 2.65 | 2.66 |
| Yb1 | 0.79 | 0.99 | 0.99 |
| Au1 | 0.71 | -0.61 | -0.62 |

Frequencies are curvatures of the energy at its minimum, and a low one moves a lot with a small error in the structure. So the cell and the atoms were relaxed again with the settings that give the forces: r²SCAN+rVV10 with a Hubbard U of 1.29 eV on Au, 4.57 eV on Co and 3.39 eV on Yb in our DFT code, with projector-augmented waves up to 500 eV and a mesh of 6×3×3 k-points through Γ. All the runs here are without spin–orbit coupling. Our DFT code's steps follow, between which the energy can also shift slightly as the basis follows the cell. The aim was forces under 0.004 eV/Å and stresses under 0.01 GPa.

| Step | Energy above the lowest (meV/atom) | Largest force component (eV/Å) | Pressure (GPa) |
| --- | --- | --- | --- |
| 1 | 3.653 | 0.5418 | -0.966 |
| 2 | 1.222 | 0.3455 | -0.038 |
| 3 | 0.509 | 0.1463 | 0.148 |
| 4 | 0.300 | 0.0770 | 0.034 |
| 5 | 0.219 | 0.0308 | 0.001 |
| 6 | 0.184 | 0.0205 | -0.005 |
| 7 | 0.110 | 0.0353 | -0.030 |
| 8 | 0.070 | 0.0423 | -0.041 |
| 9 | 0.030 | 0.0248 | 0.010 |
| 10 | 0.009 | 0.0162 | 0.006 |
| 11 | 0.004 | 0.0109 | -0.004 |
| 12 | 0.000 | 0.0056 | 0.008 |
| 13 | 0.000 | 0.0028 | -0.003 |
| 14 | 0.095 | 0.0027 | 0.003 |
| 15 | 0.097 | 0.0030 | 0.001 |
| 16 | 0.095 | 0.0030 | 0.001 |

The volume went from 13.433 to 13.349 Å³ per atom. The total energy at rest is -1799.9021 eV per atom, which compares only with runs of the same build and settings and the same U. The space group is P1 and the point group 1. The gap on this mesh is 2.08 eV. The primitive cell that it returned, averaged over that symmetry, has these vectors, as rows in Å. They fix the Cartesian axes x, y and z of every tensor below:

```
 5.1306   0.0139   0.0345
-0.9737  10.5462   0.0108
-1.7755  -5.0458  11.3257
```

| Atom | Fractional coordinates in the primitive cell | Moment (μB) |
| --- | --- | --- |
| F1 | 0.41842 0.06424 0.58558 | 0.00 |
| F2 | 0.08975 0.50426 0.18293 | 0.00 |
| F3 | 0.12365 0.46837 0.37553 | 0.00 |
| F4 | 0.13021 0.25738 0.17921 | 0.00 |
| F5 | 0.20753 0.44788 0.97701 | 0.00 |
| F6 | 0.38798 0.97579 0.35817 | 0.00 |
| F7 | 0.36709 0.93385 0.92334 | 0.02 |
| F8 | 0.80171 0.98754 0.21581 | 0.00 |
| F9 | 0.62050 0.77593 0.00709 | 0.00 |
| F10 | 0.27132 0.93008 0.12813 | 0.00 |
| F11 | 0.87999 0.99849 1.00334 | 0.02 |
| F12 | 0.56841 0.15105 0.12771 | 0.00 |
| F13 | 0.55381 0.60132 0.32937 | -0.07 |
| F14 | 0.34967 0.48664 0.57698 | 0.00 |
| F15 | 0.13103 0.25541 0.57661 | 0.00 |
| F16 | 0.46058 0.30262 0.80301 | 0.00 |
| F17 | 0.92795 0.73366 0.19501 | -0.05 |
| F18 | 0.71040 0.85889 0.53818 | -0.07 |
| F19 | 0.88541 0.76721 0.78446 | 0.01 |
| F20 | 0.11651 0.21060 0.37147 | 0.00 |
| F21 | 0.06576 0.67350 0.96620 | 0.00 |
| F22 | 0.23252 0.17858 0.92434 | 0.02 |
| F23 | 0.16756 0.95733 0.70831 | 0.01 |
| F24 | 0.51088 0.39126 0.12869 | 0.00 |
| F25 | 0.84504 0.46959 0.67895 | 0.00 |
| F26 | 0.68924 -0.00070 0.75759 | 0.01 |
| F27 | 0.59030 0.36816 0.34654 | 0.00 |
| F28 | 0.43562 0.74644 0.66147 | 0.00 |
| F29 | 0.95108 0.00274 0.43167 | -0.06 |
| F30 | 0.40860 0.69050 0.15681 | 0.00 |
| F31 | 0.60082 0.23495 0.48750 | 0.00 |
| F32 | 0.20839 0.79496 0.48545 | 0.00 |
| F33 | 0.72735 0.50102 1.00561 | 0.00 |
| F34 | 0.48443 0.59060 0.80026 | 0.00 |
| F35 | 0.80595 0.59243 0.55405 | 0.00 |
| F36 | 0.75958 0.23907 0.96203 | 0.00 |
| Ti1 | 0.08209 0.61305 0.07740 | 0.00 |
| Ti2 | 0.48939 0.32649 0.95027 | 0.00 |
| Ti3 | 0.42843 0.90331 0.62063 | 0.00 |
| Ti4 | 0.32825 0.41887 0.25539 | 0.00 |
| Ti5 | 0.64278 0.61036 0.69247 | 0.00 |
| Ti6 | 0.27368 0.12090 0.45853 | 0.00 |
| Co1 | 0.01915 0.98403 0.85802 | 2.66 |
| Sb1 | 0.58295 0.96185 0.07453 | 0.00 |
| Yb1 | 0.93415 0.38903 0.49158 | 0.99 |
| Au1 | 0.76161 0.79286 0.35657 | -0.62 |

The spins are collinear and not all parallel, with 3.0 μB in the cell: opposed moments (1 Co and 1 Yb up, 1 Au down), reached from a parallel start; the lowest order of the magnetic calculations needs a larger cell.

The U is the same as in the magnetic calculations, where it is calculated by linear response for Au and Co and matched to HSE06 for Yb. A U belongs to its program's projectors, so this one is our DFT code's alone.

The tensors are averaged over the crystal's symmetry without its spins, which this order may break slightly.

### Displaced cells and force constants

Each atom that symmetry doesn't relate to an earlier one was moved by 0.015 Å, in as many directions as its site's symmetry needs, and in both senses unless symmetry turns one into the other. That takes 276 cells, where there would be 276 without symmetry. Runs that left the spin state of the relaxed cell were repeated with whole bands and the net moment held, and only runs in that state are used. Our DFT code returned these energies in eV (at zero smearing) and forces along x, y and z in eV/Å, with the shifts in Å:

```
at rest; energy -82795.497258
F1 -0.00002 0.00028 -0.00044
F2 0.00045 -0.00100 0.00026
F3 0.00003 -0.00015 -0.00029
F4 -0.00034 -0.00176 -0.00066
F5 -0.00029 0.00026 0.00044
F6 0.00017 -0.00040 -0.00010
F7 -0.00017 0.00048 -0.00077
F8 0.00065 -0.00008 0.00048
F9 -0.00011 -0.00036 0.00001
F10 -0.00081 0.00032 0.00052
F11 0.00004 -0.00008 -0.00034
F12 -0.00001 -0.00050 0.00047
F13 0.00046 0.00111 0.00042
F14 -0.00030 0.00002 -0.00047
F15 0.00004 -0.00112 -0.00084
F16 -0.00017 0.00073 -0.00106
F17 -0.00221 0.00014 0.00303
F18 -0.00118 0.00046 -0.00133
F19 0.00041 0.00013 0.00034
F20 -0.00050 -0.00009 -0.00041
F21 0.00059 0.00169 -0.00277
F22 -0.00187 -0.00141 0.00002
F23 0.00139 -0.00021 -0.00037
F24 -0.00053 0.00001 0.00109
F25 0.00025 0.00000 0.00003
F26 0.00036 0.00051 0.00086
F27 0.00058 -0.00027 0.00009
F28 0.00065 0.00018 -0.00034
F29 -0.00128 0.00032 -0.00004
F30 0.00253 0.00094 0.00157
F31 0.00053 -0.00011 -0.00004
F32 -0.00138 0.00019 -0.00078
F33 -0.00055 0.00017 0.00021
F34 -0.00011 -0.00002 0.00040
F35 0.00142 -0.00136 -0.00157
F36 0.00105 -0.00087 0.00023
Ti1 0.00003 -0.00250 -0.00145
Ti2 0.00030 0.00092 -0.00030
Ti3 0.00181 -0.00006 -0.00013
Ti4 0.00043 0.00234 0.00043
Ti5 -0.00093 -0.00165 0.00041
Ti6 0.00168 0.00192 0.00201
Co1 -0.00038 -0.00041 0.00011
Sb1 0.00072 0.00089 -0.00083
Yb1 -0.00167 0.00305 0.00065
Au1 -0.00174 -0.00260 0.00131

F1 moved by 0.01500 0.00004 0.00010; energy -82795.496850
F1 -0.05430 0.02182 -0.02007
F2 0.00054 -0.00125 0.00046
F3 -0.00032 -0.00082 -0.00001
F4 -0.00049 -0.00213 -0.00054
F5 -0.00049 0.00052 0.00067
F6 -0.00508 0.00325 -0.00217
F7 -0.00008 0.00028 -0.00021
F8 0.00091 -0.00020 0.00154
F9 -0.00015 -0.00031 0.00034
F10 -0.00085 0.00028 0.00091
F11 -0.00039 -0.00046 0.00052
F12 0.00000 -0.00060 0.00084
F13 0.00018 0.00044 0.00007
F14 -0.00131 -0.00128 -0.00148
F15 0.00766 -0.01408 0.00041
F16 -0.00068 0.00070 -0.00144
F17 -0.00242 0.00032 0.00334
F18 0.00915 -0.01281 -0.00791
F19 0.00053 -0.00071 0.00018
F20 0.00451 -0.00525 0.00098
F21 0.00059 0.00165 -0.00261
F22 -0.00161 -0.00105 0.00030
F23 0.00286 0.00918 -0.00626
F24 -0.00076 -0.00014 0.00160
F25 0.00108 -0.00086 -0.00071
F26 0.00287 -0.00502 0.00726
F27 0.00098 -0.00073 0.00044
F28 0.00336 -0.00559 0.00086
F29 0.01083 0.00296 0.01147
F30 0.00261 0.00105 0.00170
F31 -0.00119 0.00392 -0.00350
F32 -0.00485 0.00493 -0.00225
F33 -0.00037 0.00042 0.00042
F34 -0.00020 -0.00031 0.00046
F35 0.00203 -0.00263 -0.00223
F36 0.00076 -0.00055 0.00055
Ti1 -0.00001 -0.00283 -0.00224
Ti2 0.00079 -0.00006 -0.00123
Ti3 0.01710 0.00725 0.00153
Ti4 0.00088 0.00403 -0.00026
Ti5 -0.00176 0.00238 0.00134
Ti6 0.01739 -0.00868 0.01559
Co1 -0.00253 0.00032 -0.00117
Sb1 0.00081 0.00143 -0.00346
Yb1 -0.00417 0.00755 0.00170
Au1 -0.00436 -0.00630 0.00431

F1 moved by -0.01500 -0.00004 -0.00010; energy -82795.496851
F1 0.05417 -0.02231 0.01952
F2 0.00036 -0.00075 0.00007
F3 0.00037 0.00052 -0.00057
F4 -0.00019 -0.00139 -0.00079
F5 -0.00010 0.00001 0.00020
F6 0.00540 -0.00410 0.00204
F7 -0.00026 0.00068 -0.00134
F8 0.00040 0.00005 -0.00059
F9 -0.00007 -0.00042 -0.00032
F10 -0.00078 0.00036 0.00012
F11 0.00047 0.00029 -0.00121
F12 -0.00002 -0.00040 0.00009
F13 0.00072 0.00177 0.00077
F14 0.00073 0.00136 0.00055
F15 -0.00770 0.01217 -0.00215
F16 0.00034 0.00076 -0.00068
F17 -0.00199 -0.00005 0.00271
F18 -0.01137 0.01335 0.00518
F19 0.00028 0.00096 0.00049
F20 -0.00550 0.00499 -0.00177
F21 0.00058 0.00173 -0.00294
F22 -0.00212 -0.00179 -0.00027
F23 -0.00007 -0.00975 0.00562
F24 -0.00030 0.00015 0.00058
F25 -0.00059 0.00088 0.00079
F26 -0.00218 0.00595 -0.00547
F27 0.00018 0.00019 -0.00027
F28 -0.00209 0.00617 -0.00160
F29 -0.01367 -0.00233 -0.01193
F30 0.00245 0.00084 0.00143
F31 0.00223 -0.00410 0.00341
F32 0.00216 -0.00451 0.00072
F33 -0.00072 -0.00008 -0.00001
F34 -0.00001 0.00028 0.00033
F35 0.00081 -0.00009 -0.00089
F36 0.00135 -0.00119 -0.00008
Ti1 0.00006 -0.00217 -0.00064
Ti2 -0.00018 0.00190 0.00062
Ti3 -0.01350 -0.00629 -0.00200
Ti4 -0.00001 0.00067 0.00113
Ti5 -0.00005 -0.00578 -0.00052
Ti6 -0.01369 0.01259 -0.01148
Co1 0.00177 -0.00113 0.00140
Sb1 0.00064 0.00035 0.00182
Yb1 0.00083 -0.00150 -0.00039
Au1 0.00088 0.00116 -0.00165

F1 moved by -0.00138 0.01494 0.00002; energy -82795.495695
F1 0.02723 -0.20524 0.05878
F2 -0.00013 0.00047 -0.00030
F3 0.00133 0.00384 -0.00120
F4 0.00028 0.00004 -0.00118
F5 -0.00021 0.00000 0.00035
F6 0.00689 -0.01271 -0.01198
F7 -0.00183 0.00194 -0.00559
F8 -0.00004 0.00000 -0.00344
F9 0.00000 -0.00028 -0.00157
F10 -0.00023 0.00071 -0.00202
F11 0.00194 0.00128 -0.00422
F12 0.00010 -0.00062 -0.00163
F13 0.00176 0.00475 0.00241
F14 0.00429 0.00744 0.00543
F15 -0.01863 0.02125 -0.00135
F16 -0.00084 -0.00006 0.00531
F17 -0.00235 -0.00041 0.00339
F18 -0.02429 0.00990 0.01572
F19 0.00123 0.00567 0.00130
F20 -0.01355 0.02196 -0.00635
F21 0.00057 0.00222 -0.00353
F22 -0.00426 -0.00604 -0.00242
F23 0.01704 0.00764 -0.01611
F24 0.00002 0.00055 -0.00005
F25 -0.00452 0.00701 0.00435
F26 -0.00983 0.00337 -0.01477
F27 -0.00171 0.00404 -0.00301
F28 -0.00883 0.03892 -0.00941
F29 -0.01607 -0.01718 -0.00747
F30 0.00239 0.00060 0.00136
F31 0.01214 0.01993 -0.00705
F32 0.00845 0.01607 0.01825
F33 -0.00068 -0.00011 0.00004
F34 0.00032 0.00249 -0.00032
F35 -0.00118 0.00514 0.00170
F36 0.00240 -0.00267 -0.00057
Ti1 0.00047 -0.00286 -0.00007
Ti2 0.00087 0.00763 -0.00211
Ti3 -0.00025 0.09019 -0.01949
Ti4 0.00006 -0.00748 0.00262
Ti5 0.00726 -0.02966 -0.00462
Ti6 0.01218 0.01853 -0.00088
Co1 0.00072 -0.00239 0.01254
Sb1 0.00010 -0.00132 0.01304
Yb1 -0.00048 -0.02378 -0.00533
Au1 -0.00011 0.00925 -0.00851

F1 moved by 0.00138 -0.01494 -0.00002; energy -82795.495632
F1 -0.02705 0.21699 -0.05984
F2 0.00102 -0.00245 0.00080
F3 -0.00125 -0.00411 0.00057
F4 -0.00096 -0.00356 -0.00016
F5 -0.00036 0.00051 0.00050
F6 -0.00641 0.01155 0.01199
F7 0.00149 -0.00096 0.00406
F8 0.00136 -0.00016 0.00443
F9 -0.00022 -0.00044 0.00161
F10 -0.00140 -0.00007 0.00308
F11 -0.00189 -0.00144 0.00354
F12 -0.00012 -0.00038 0.00257
F13 -0.00084 -0.00252 -0.00158
F14 -0.00489 -0.00747 -0.00638
F15 0.01820 -0.02311 -0.00035
F16 0.00051 0.00152 -0.00757
F17 -0.00208 0.00068 0.00267
F18 0.02251 -0.00912 -0.01870
F19 -0.00041 -0.00543 -0.00059
F20 0.01258 -0.02202 0.00556
F21 0.00060 0.00113 -0.00200
F22 0.00055 0.00331 0.00247
F23 -0.01466 -0.00796 0.01571
F24 -0.00106 -0.00053 0.00218
F25 0.00509 -0.00709 -0.00432
F26 0.01078 -0.00225 0.01682
F27 0.00287 -0.00459 0.00318
F28 0.01030 -0.03938 0.00890
F29 0.01364 0.01770 0.00764
F30 0.00267 0.00129 0.00177
F31 -0.01079 -0.01980 0.00678
F32 -0.01156 -0.01609 -0.02041
F33 -0.00043 0.00043 0.00035
F34 -0.00056 -0.00258 0.00115
F35 0.00404 -0.00791 -0.00487
F36 -0.00032 0.00096 0.00102
Ti1 -0.00041 -0.00211 -0.00281
Ti2 -0.00031 -0.00586 0.00176
Ti3 0.00491 -0.10351 0.02248
Ti4 0.00078 0.01217 -0.00165
Ti5 -0.00927 0.02667 0.00539
Ti6 -0.01014 -0.01191 0.00166
Co1 -0.00150 0.00148 -0.01242
Sb1 0.00136 0.00310 -0.01477
Yb1 -0.00297 0.03002 0.00667
Au1 -0.00337 -0.01465 0.01116

F1 moved by -0.00213 -0.00604 0.01356; energy -82795.495998
F1 -0.01757 0.13366 -0.12744
F2 0.00104 -0.00233 0.00143
F3 -0.00118 -0.00340 0.00068
F4 -0.00086 -0.00330 0.00030
F5 -0.00160 0.00191 0.00188
F6 -0.00386 0.00129 0.02681
F7 0.00161 -0.00128 0.00417
F8 0.00141 -0.00044 0.00485
F9 -0.00026 -0.00041 0.00177
F10 -0.00157 -0.00027 0.00353
F11 -0.00201 -0.00174 0.00379
F12 -0.00010 -0.00077 0.00272
F13 -0.00010 -0.00061 -0.00043
F14 -0.00426 -0.00566 -0.00578
F15 0.01031 -0.01144 -0.00753
F16 -0.00073 0.00337 0.00227
F17 -0.00304 0.00117 0.00454
F18 0.01167 0.00148 -0.01699
F19 -0.00063 -0.00528 -0.00093
F20 0.01406 -0.02364 0.00658
F21 0.00062 0.00127 -0.00164
F22 -0.00018 0.00189 0.00266
F23 -0.01379 -0.01645 0.01387
F24 -0.00183 -0.00063 0.00449
F25 0.00390 -0.00497 -0.00391
F26 0.01070 -0.00799 0.01452
F27 0.00242 -0.00391 0.00270
F28 0.00721 -0.02838 0.00687
F29 0.01580 0.01317 0.00819
F30 0.00331 0.00165 0.00280
F31 -0.01017 -0.01819 0.00259
F32 -0.00724 -0.00074 -0.01735
F33 0.00084 0.00195 0.00177
F34 -0.00024 -0.00160 0.00062
F35 0.00378 -0.00616 -0.00487
F36 0.00042 0.00030 0.00157
Ti1 -0.00053 -0.00454 -0.00701
Ti2 0.00034 -0.00504 -0.00765
Ti3 -0.00183 -0.03192 0.03198
Ti4 0.00119 0.01010 -0.00429
Ti5 -0.00674 0.01933 0.00671
Ti6 -0.00505 -0.01922 0.05168
Co1 -0.00129 0.00331 -0.01203
Sb1 0.00159 0.00417 -0.01593
Yb1 -0.00295 0.02449 0.00891
Au1 -0.00263 -0.01420 0.00659

F1 moved by 0.00213 0.00604 -0.01356; energy -82795.495988
F1 0.01969 -0.13387 0.13217
F2 -0.00015 0.00036 -0.00092
F3 0.00125 0.00316 -0.00127
F4 0.00019 -0.00018 -0.00164
F5 0.00104 -0.00140 -0.00103
F6 0.00438 -0.00219 -0.02816
F7 -0.00196 0.00226 -0.00574
F8 -0.00011 0.00028 -0.00392
F9 0.00004 -0.00033 -0.00176
F10 -0.00004 0.00091 -0.00253
F11 0.00210 0.00159 -0.00450
F12 0.00008 -0.00021 -0.00180
F13 0.00103 0.00289 0.00129
F14 0.00369 0.00574 0.00487
F15 -0.01030 0.00913 0.00610
F16 0.00040 -0.00186 -0.00447
F17 -0.00139 -0.00091 0.00153
F18 -0.01418 -0.00029 0.01438
F19 0.00143 0.00552 0.00159
F20 -0.01537 0.02403 -0.00765
F21 0.00055 0.00209 -0.00391
F22 -0.00355 -0.00468 -0.00263
F23 0.01611 0.01559 -0.01436
F24 0.00078 0.00066 -0.00236
F25 -0.00341 0.00496 0.00401
F26 -0.00974 0.00880 -0.01254
F27 -0.00128 0.00341 -0.00255
F28 -0.00596 0.02876 -0.00748
F29 -0.01864 -0.01280 -0.00823
F30 0.00174 0.00022 0.00032
F31 0.01153 0.01841 -0.00266
F32 0.00447 0.00140 0.01573
F33 -0.00195 -0.00164 -0.00138
F34 0.00002 0.00154 0.00018
F35 -0.00095 0.00348 0.00176
F36 0.00167 -0.00201 -0.00112
Ti1 0.00059 -0.00042 0.00416
Ti2 0.00025 0.00685 0.00725
Ti3 0.00603 0.02735 -0.03174
Ti4 -0.00036 -0.00556 0.00520
Ti5 0.00489 -0.02268 -0.00591
Ti6 0.00622 0.02774 -0.05301
Co1 0.00053 -0.00418 0.01226
Sb1 -0.00016 -0.00240 0.01439
Yb1 -0.00038 -0.01856 -0.00778
Au1 -0.00084 0.00906 -0.00412

F2 moved by 0.01500 0.00004 0.00010; energy -82795.496382
F1 0.00007 -0.00030 -0.00002
F2 -0.11755 0.05000 -0.02815
F3 -0.00647 0.00159 0.00103
F4 -0.00570 -0.00856 -0.00450
F5 -0.00142 0.00377 -0.00553
F6 0.00049 -0.00130 -0.00075
F7 -0.00018 0.00011 -0.00092
F8 0.00080 -0.00112 0.00022
F9 0.00023 -0.00153 -0.00018
F10 -0.00110 -0.00059 0.00020
F11 0.00004 -0.00055 -0.00074
F12 0.00029 -0.00202 -0.00044
F13 0.01647 0.01019 0.01344
F14 0.00063 0.00049 0.00094
F15 0.00033 -0.00184 -0.00051
F16 0.00017 0.00144 -0.00076
F17 0.00288 -0.01392 -0.00023
F18 -0.00114 0.00053 -0.00097
F19 0.00067 0.00036 0.00103
F20 -0.00003 -0.00169 0.00029
F21 0.00213 -0.00263 0.00301
F22 -0.00104 -0.00003 -0.00021
F23 0.00124 -0.00017 -0.00015
F24 0.02812 -0.00596 -0.01297
F25 -0.00010 0.00005 0.00111
F26 0.00047 0.00064 0.00118
F27 0.01367 -0.00626 0.01033
F28 0.00059 0.00052 -0.00015
F29 -0.00182 -0.00065 -0.00053
F30 0.00320 0.01167 -0.00306
F31 -0.00030 -0.00142 0.00032
F32 -0.00156 0.00029 -0.00106
F33 0.00878 -0.00007 0.01218
F34 -0.00068 -0.00068 0.00165
F35 0.00085 -0.00100 0.00023
F36 0.00206 0.00018 0.00025
Ti1 0.01502 0.02097 -0.02057
Ti2 -0.00641 -0.00832 0.00379
Ti3 0.00208 -0.00034 -0.00069
Ti4 0.05341 -0.05115 0.03163
Ti5 -0.00046 -0.00163 -0.00407
Ti6 0.00187 0.00583 0.00175
Co1 -0.00047 -0.00065 0.00001
Sb1 0.00057 0.00551 0.00093
Yb1 -0.00366 0.00501 -0.00466
Au1 -0.00702 -0.00471 0.00635

F2 moved by -0.01500 -0.00004 -0.00010; energy -82795.496381
F1 -0.00012 0.00084 -0.00087
F2 0.11597 -0.04834 0.02645
F3 0.00649 -0.00177 -0.00169
F4 0.00487 0.00506 0.00306
F5 0.00066 -0.00320 0.00648
F6 -0.00015 0.00049 0.00053
F7 -0.00017 0.00084 -0.00063
F8 0.00051 0.00095 0.00074
F9 -0.00045 0.00077 0.00020
F10 -0.00054 0.00121 0.00084
F11 0.00004 0.00037 0.00006
F12 -0.00031 0.00099 0.00136
F13 -0.01524 -0.00779 -0.01217
F14 -0.00122 -0.00044 -0.00187
F15 -0.00025 -0.00040 -0.00117
F16 -0.00052 0.00004 -0.00137
F17 -0.00719 0.01434 0.00624
F18 -0.00123 0.00039 -0.00167
F19 0.00015 -0.00011 -0.00034
F20 -0.00096 0.00149 -0.00109
F21 -0.00102 0.00587 -0.00837
F22 -0.00271 -0.00279 0.00024
F23 0.00153 -0.00025 -0.00060
F24 -0.02851 0.00556 0.01469
F25 0.00061 -0.00005 -0.00103
F26 0.00025 0.00038 0.00055
F27 -0.01233 0.00567 -0.01006
F28 0.00072 -0.00015 -0.00053
F29 -0.00074 0.00128 0.00046
F30 0.00186 -0.00961 0.00616
F31 0.00136 0.00119 -0.00039
F32 -0.00120 0.00009 -0.00050
F33 -0.00992 0.00055 -0.01201
F34 0.00046 0.00063 -0.00084
F35 0.00199 -0.00173 -0.00334
F36 0.00006 -0.00190 0.00018
Ti1 -0.01536 -0.02605 0.01761
Ti2 0.00714 0.01002 -0.00420
Ti3 0.00155 0.00022 0.00042
Ti4 -0.05056 0.05225 -0.02840
Ti5 -0.00141 -0.00166 0.00481
Ti6 0.00148 -0.00195 0.00228
Co1 -0.00029 -0.00016 0.00020
Sb1 0.00088 -0.00362 -0.00255
Yb1 0.00029 0.00111 0.00588
Au1 0.00353 -0.00058 -0.00369

F2 moved by -0.00138 0.01494 0.00002; energy -82795.495911
F1 -0.00028 0.00175 -0.00135
F2 0.05771 -0.17392 0.07116
F3 0.00667 0.00838 -0.02267
F4 -0.00563 0.02474 0.00001
F5 0.00997 -0.01057 -0.00879
F6 -0.00107 0.00243 0.00207
F7 -0.00028 0.00211 -0.00060
F8 0.00055 0.00307 0.00125
F9 -0.00047 0.00384 0.00017
F10 0.00008 0.00413 0.00133
F11 0.00027 0.00189 0.00053
F12 -0.00082 0.00432 0.00297
F13 -0.00597 -0.01696 -0.00351
F14 -0.00337 -0.00108 -0.00543
F15 -0.00086 0.00099 -0.00153
F16 -0.00001 -0.00111 -0.00101
F17 -0.01944 0.02493 0.01264
F18 -0.00190 0.00028 -0.00097
F19 -0.00048 -0.00036 -0.00174
F20 -0.00199 0.00514 -0.00248
F21 0.00120 0.01855 -0.02584
F22 -0.00316 -0.00405 0.00090
F23 0.00154 -0.00021 -0.00062
F24 -0.01947 -0.00377 0.02058
F25 0.00119 -0.00031 -0.00306
F26 0.00018 0.00042 0.00063
F27 -0.01939 0.01238 -0.01950
F28 0.00071 -0.00065 -0.00090
F29 0.00076 0.00352 0.00147
F30 0.01897 0.01838 0.00167
F31 0.00293 0.00355 -0.00077
F32 -0.00102 -0.00042 -0.00018
F33 -0.01360 -0.00844 -0.01096
F34 0.00160 0.00161 -0.00316
F35 0.00333 -0.00257 -0.00597
F36 0.00342 -0.00375 0.00253
Ti1 0.00173 0.02025 0.01147
Ti2 -0.00051 0.02359 -0.01010
Ti3 0.00222 0.00045 0.00019
Ti4 -0.01868 0.06956 -0.01532
Ti5 -0.00147 -0.00115 0.01325
Ti6 0.00141 -0.00975 0.00206
Co1 0.00000 -0.00126 -0.00018
Sb1 -0.00008 -0.01645 -0.00531
Yb1 -0.00062 -0.00460 0.01603
Au1 0.00413 0.00112 -0.01090

F2 moved by 0.00138 -0.01494 -0.00002; energy -82795.495940
F1 0.00023 -0.00122 0.00048
F2 -0.06164 0.17201 -0.07129
F3 -0.00673 -0.00858 0.02237
F4 0.00519 -0.02932 -0.00133
F5 -0.01061 0.01085 0.00987
F6 0.00140 -0.00324 -0.00227
F7 -0.00008 -0.00112 -0.00096
F8 0.00076 -0.00320 -0.00029
F9 0.00025 -0.00454 -0.00015
F10 -0.00170 -0.00346 -0.00029
F11 -0.00018 -0.00203 -0.00123
F12 0.00081 -0.00528 -0.00204
F13 0.00661 0.01914 0.00413
F14 0.00277 0.00114 0.00449
F15 0.00094 -0.00324 -0.00015
F16 -0.00034 0.00257 -0.00106
F17 0.01440 -0.02371 -0.00637
F18 -0.00046 0.00063 -0.00170
F19 0.00129 0.00063 0.00240
F20 0.00099 -0.00533 0.00168
F21 -0.00002 -0.01471 0.01981
F22 -0.00057 0.00126 -0.00084
F23 0.00124 -0.00021 -0.00013
F24 0.01859 0.00399 -0.01852
F25 -0.00068 0.00030 0.00312
F26 0.00053 0.00060 0.00109
F27 0.02082 -0.01317 0.01991
F28 0.00059 0.00104 0.00020
F29 -0.00333 -0.00290 -0.00154
F30 -0.01330 -0.01606 0.00145
F31 -0.00188 -0.00379 0.00071
F32 -0.00174 0.00078 -0.00141
F33 0.01238 0.00859 0.01128
F34 -0.00181 -0.00165 0.00394
F35 -0.00048 -0.00015 0.00282
F36 -0.00127 0.00201 -0.00203
Ti1 -0.00167 -0.02158 -0.01693
Ti2 0.00112 -0.02171 0.00931
Ti3 0.00141 -0.00056 -0.00040
Ti4 0.02413 -0.06916 0.01959
Ti5 -0.00040 -0.00218 -0.01237
Ti6 0.00195 0.01363 0.00191
Co1 -0.00075 0.00037 0.00041
Sb1 0.00151 0.01811 0.00368
Yb1 -0.00275 0.01065 -0.01475
Au1 -0.00753 -0.00614 0.01342

F2 moved by -0.00213 -0.00604 0.01356; energy -82795.496159
F1 0.00023 -0.00071 0.00083
F2 -0.02868 0.12206 -0.11231
F3 -0.00460 -0.02051 0.02964
F4 -0.00020 -0.01702 -0.00858
F5 -0.01891 0.00345 0.02548
F6 0.00102 -0.00225 -0.00179
F7 -0.00011 -0.00060 -0.00081
F8 0.00046 -0.00215 -0.00096
F9 0.00019 -0.00393 -0.00051
F10 -0.00143 -0.00265 -0.00054
F11 -0.00002 -0.00134 -0.00122
F12 0.00055 -0.00372 -0.00187
F13 0.01639 0.01623 0.00835
F14 0.00302 0.00099 0.00508
F15 0.00072 -0.00284 0.00039
F16 -0.00083 0.00224 0.00114
F17 0.00940 -0.00950 -0.01156
F18 -0.00151 0.00078 -0.00020
F19 0.00140 0.00087 0.00273
F20 0.00087 -0.00483 0.00110
F21 -0.00045 -0.01252 0.01899
F22 0.00006 0.00299 0.00019
F23 0.00032 -0.00002 0.00121
F24 0.00304 0.00878 -0.01850
F25 -0.00060 -0.00002 0.00350
F26 0.00134 0.00100 0.00293
F27 0.01522 -0.01003 0.01650
F28 0.00078 0.00046 0.00073
F29 -0.00240 -0.00138 -0.00097
F30 -0.01054 -0.01231 -0.00484
F31 -0.00152 -0.00325 0.00069
F32 -0.00099 0.00146 0.00101
F33 0.01374 0.00344 0.01262
F34 -0.00217 -0.00219 0.00454
F35 -0.00076 -0.00069 0.00346
F36 -0.00052 0.00262 -0.00042
Ti1 -0.00418 -0.01302 0.00560
Ti2 0.00371 -0.02221 0.00285
Ti3 0.00161 -0.00196 -0.00609
Ti4 0.01138 -0.03982 0.03688
Ti5 -0.00037 -0.00093 -0.01432
Ti6 0.00153 0.01061 0.00087
Co1 -0.00098 -0.00131 -0.00148
Sb1 0.00153 0.01377 0.00454
Yb1 -0.00089 0.01223 -0.01460
Au1 -0.00583 -0.01021 0.00974

F2 moved by 0.00213 0.00604 -0.01356; energy -82795.496130
F1 -0.00028 0.00126 -0.00172
F2 0.02634 -0.12538 0.11431
F3 0.00458 0.01951 -0.02919
F4 -0.00054 0.01352 0.00704
F5 0.01900 -0.00300 -0.02564
F6 -0.00069 0.00145 0.00159
F7 -0.00023 0.00159 -0.00073
F8 0.00085 0.00202 0.00193
F9 -0.00042 0.00324 0.00055
F10 -0.00019 0.00333 0.00160
F11 0.00010 0.00120 0.00055
F12 -0.00058 0.00278 0.00283
F13 -0.01549 -0.01401 -0.00764
F14 -0.00362 -0.00095 -0.00603
F15 -0.00063 0.00059 -0.00209
F16 0.00050 -0.00082 -0.00324
F17 -0.01396 0.00973 0.01795
F18 -0.00085 0.00013 -0.00248
F19 -0.00059 -0.00060 -0.00207
F20 -0.00185 0.00464 -0.00193
F21 0.00169 0.01619 -0.02512
F22 -0.00381 -0.00584 -0.00013
F23 0.00246 -0.00040 -0.00197
F24 -0.00428 -0.00865 0.02084
F25 0.00111 0.00002 -0.00345
F26 -0.00062 0.00001 -0.00122
F27 -0.01417 0.00949 -0.01627
F28 0.00051 -0.00006 -0.00144
F29 -0.00016 0.00200 0.00090
F30 0.01592 0.01435 0.00828
F31 0.00257 0.00302 -0.00077
F32 -0.00178 -0.00109 -0.00261
F33 -0.01523 -0.00314 -0.01249
F34 0.00197 0.00216 -0.00377
F35 0.00362 -0.00202 -0.00663
F36 0.00269 -0.00440 0.00095
Ti1 0.00411 0.01217 -0.01086
Ti2 -0.00325 0.02443 -0.00377
Ti3 0.00201 0.00183 0.00590
Ti4 -0.00724 0.04157 -0.03457
Ti5 -0.00150 -0.00243 0.01524
Ti6 0.00183 -0.00676 0.00317
Co1 0.00023 0.00045 0.00169
Sb1 -0.00010 -0.01216 -0.00626
Yb1 -0.00239 -0.00612 0.01596
Au1 0.00238 0.00515 -0.00713

F3 moved by 0.01500 0.00004 0.00010; energy -82795.496288
F1 -0.00036 0.00153 -0.00127
F2 -0.00607 0.00497 -0.00289
F3 -0.13078 -0.01238 0.09579
F4 -0.00696 -0.01058 -0.00687
F5 -0.00090 0.00150 -0.00058
F6 -0.00092 0.00152 0.00157
F7 -0.00053 0.00022 -0.00191
F8 0.00089 -0.00040 0.00138
F9 -0.00009 -0.00037 -0.00037
F10 -0.00081 0.00003 0.00065
F11 0.00010 -0.00062 -0.00118
F12 0.00039 -0.00229 0.00009
F13 0.01355 0.01603 0.00293
F14 -0.00407 -0.00238 0.00198
F15 -0.00361 0.00346 -0.00064
F16 0.00007 0.00212 -0.00502
F17 -0.00278 0.00109 0.00395
F18 -0.00218 0.00022 0.00031
F19 -0.00061 -0.00239 -0.00198
F20 -0.00406 0.00303 0.00111
F21 0.00063 0.00328 -0.00463
F22 -0.00259 -0.00289 -0.00162
F23 0.00197 -0.00057 -0.00128
F24 0.01470 0.00605 -0.02104
F25 0.00319 -0.00152 -0.00544
F26 -0.00025 -0.00007 -0.00045
F27 0.04393 -0.01070 0.01247
F28 0.00127 -0.00259 -0.00043
F29 0.00078 0.00315 0.00124
F30 0.00254 0.00187 0.00155
F31 0.00613 0.00466 0.00199
F32 -0.00169 -0.00092 -0.00087
F33 0.00023 0.00172 -0.00082
F34 0.00154 0.00121 -0.00204
F35 0.00943 -0.00352 -0.00924
F36 0.00130 -0.00119 -0.00112
Ti1 0.00033 -0.00931 0.00140
Ti2 0.00001 -0.00140 0.01360
Ti3 0.00318 0.00259 0.00130
Ti4 0.06903 0.00719 -0.07164
Ti5 -0.00487 0.00137 0.00990
Ti6 0.00142 -0.00652 -0.00180
Co1 -0.00003 0.00194 0.00329
Sb1 0.00059 0.00367 0.00007
Yb1 0.00073 0.00497 -0.00806
Au1 -0.00373 -0.00678 -0.00332

F3 moved by -0.01500 -0.00004 -0.00010; energy -82795.496304
F1 0.00032 -0.00101 0.00038
F2 0.00685 -0.00705 0.00363
F3 0.12712 0.01279 -0.09122
F4 0.00599 0.00697 0.00564
F5 0.00029 -0.00095 0.00146
F6 0.00125 -0.00233 -0.00177
F7 0.00015 0.00075 0.00032
F8 0.00042 0.00025 -0.00042
F9 -0.00014 -0.00036 0.00039
F10 -0.00081 0.00061 0.00038
F11 -0.00012 0.00045 0.00048
F12 -0.00041 0.00126 0.00083
F13 -0.01245 -0.01347 -0.00209
F14 0.00344 0.00237 -0.00304
F15 0.00379 -0.00594 -0.00107
F16 -0.00041 -0.00064 0.00288
F17 -0.00165 -0.00082 0.00212
F18 -0.00020 0.00068 -0.00293
F19 0.00140 0.00256 0.00268
F20 0.00321 -0.00316 -0.00205
F21 0.00054 0.00010 -0.00092
F22 -0.00117 0.00010 0.00163
F23 0.00092 0.00017 0.00054
F24 -0.01545 -0.00594 0.02293
F25 -0.00261 0.00159 0.00533
F26 0.00107 0.00102 0.00215
F27 -0.04256 0.00959 -0.01229
F28 0.00004 0.00293 -0.00026
F29 -0.00332 -0.00251 -0.00131
F30 0.00251 0.00002 0.00158
F31 -0.00493 -0.00476 -0.00197
F32 -0.00106 0.00125 -0.00072
F33 -0.00129 -0.00135 0.00124
F34 -0.00175 -0.00126 0.00281
F35 -0.00665 0.00081 0.00608
F36 0.00082 -0.00055 0.00158
Ti1 -0.00028 0.00430 -0.00432
Ti2 0.00057 0.00318 -0.01406
Ti3 0.00040 -0.00262 -0.00157
Ti4 -0.06378 -0.00209 0.06646
Ti5 0.00315 -0.00457 -0.00897
Ti6 0.00191 0.01036 0.00588
Co1 -0.00076 -0.00270 -0.00306
Sb1 0.00092 -0.00187 -0.00166
Yb1 -0.00549 0.00036 0.01047
Au1 0.00024 0.00153 0.00589

F3 moved by -0.00138 0.01494 0.00002; energy -82795.496723
F1 -0.00062 0.00394 -0.00228
F2 0.00286 0.00704 -0.01745
F3 0.00068 -0.07179 0.01617
F4 -0.00723 -0.00480 0.00907
F5 0.00068 -0.00009 -0.00121
F6 -0.00116 0.00222 0.00133
F7 -0.00015 0.00042 -0.00066
F8 0.00088 0.00041 0.00127
F9 -0.00017 0.00015 0.00004
F10 -0.00075 0.00071 0.00085
F11 -0.00010 -0.00018 -0.00012
F12 -0.00002 -0.00050 0.00096
F13 0.00881 0.00698 -0.00137
F14 -0.00513 -0.00303 -0.01027
F15 -0.00094 0.00015 -0.00171
F16 -0.00007 0.00110 -0.00252
F17 -0.00232 0.00105 0.00279
F18 -0.00177 0.00087 -0.00014
F19 -0.00023 -0.00158 -0.00070
F20 -0.00374 0.01864 -0.00299
F21 0.00067 0.00320 -0.00480
F22 -0.00217 -0.00206 -0.00021
F23 0.00100 -0.00015 0.00019
F24 -0.00063 0.00166 -0.00028
F25 0.00366 -0.00226 -0.00553
F26 0.00086 0.00056 0.00166
F27 0.00121 -0.00605 0.00753
F28 0.00150 -0.00228 0.00045
F29 0.00144 0.00461 0.00107
F30 0.00256 0.00181 0.00107
F31 0.00494 0.00449 0.00123
F32 -0.00030 0.00329 0.00299
F33 -0.00129 -0.00017 -0.00093
F34 0.00029 -0.00007 -0.00077
F35 0.00139 -0.00583 -0.00158
F36 0.00112 -0.00122 0.00007
Ti1 0.00029 -0.00871 0.00520
Ti2 -0.00003 0.00254 0.00334
Ti3 0.00098 -0.00314 -0.00535
Ti4 -0.01580 0.02722 0.01563
Ti5 -0.00106 0.00586 0.00390
Ti6 0.00266 -0.01213 0.00470
Co1 -0.00031 0.00065 -0.00001
Sb1 0.00060 -0.00023 -0.00252
Yb1 0.00907 0.03656 -0.01705
Au1 -0.00210 -0.00983 -0.00102

F3 moved by 0.00138 -0.01494 -0.00002; energy -82795.496713
F1 0.00062 -0.00355 0.00146
F2 -0.00188 -0.00910 0.01769
F3 0.00152 0.07332 -0.01916
F4 0.00658 0.00140 -0.01055
F5 -0.00125 0.00059 0.00209
F6 0.00155 -0.00310 -0.00159
F7 -0.00021 0.00054 -0.00090
F8 0.00041 -0.00055 -0.00036
F9 -0.00005 -0.00089 -0.00004
F10 -0.00087 -0.00005 0.00017
F11 0.00013 0.00002 -0.00057
F12 -0.00001 -0.00046 -0.00002
F13 -0.00780 -0.00479 0.00212
F14 0.00524 0.00262 0.00999
F15 0.00141 -0.00378 -0.00013
F16 -0.00027 0.00036 0.00048
F17 -0.00208 -0.00080 0.00323
F18 -0.00060 0.00002 -0.00249
F19 0.00104 0.00180 0.00136
F20 0.00354 -0.01999 0.00183
F21 0.00050 0.00017 -0.00076
F22 -0.00156 -0.00072 0.00027
F23 0.00181 -0.00028 -0.00090
F24 -0.00063 -0.00173 0.00284
F25 -0.00248 0.00255 0.00476
F26 -0.00007 0.00042 0.00010
F27 0.00012 0.00480 -0.00672
F28 -0.00017 0.00253 -0.00112
F29 -0.00402 -0.00405 -0.00118
F30 0.00248 0.00006 0.00204
F31 -0.00288 -0.00412 -0.00078
F32 -0.00244 -0.00288 -0.00449
F33 0.00019 0.00049 0.00135
F34 -0.00046 0.00002 0.00152
F35 0.00161 0.00282 -0.00262
F36 0.00098 -0.00051 0.00042
Ti1 -0.00024 0.00378 -0.00803
Ti2 0.00063 -0.00068 -0.00417
Ti3 0.00258 0.00324 0.00493
Ti4 0.01579 -0.02201 -0.01391
Ti5 -0.00091 -0.00917 -0.00302
Ti6 0.00041 0.01632 -0.00052
Co1 -0.00047 -0.00144 0.00019
Sb1 0.00088 0.00194 0.00096
Yb1 -0.01729 -0.02985 0.02058
Au1 -0.00134 0.00468 0.00368

F3 moved by -0.00213 -0.00604 0.01356; energy -82795.495770
F1 0.00055 -0.00233 0.00114
F2 0.00178 -0.02539 0.02804
F3 0.10641 0.05757 -0.17630
F4 -0.00180 0.01409 0.01347
F5 -0.00054 -0.00120 0.00356
F6 0.00225 -0.00417 -0.00327
F7 0.00051 0.00090 0.00140
F8 0.00019 0.00044 -0.00119
F9 -0.00016 -0.00049 0.00081
F10 -0.00084 0.00071 0.00026
F11 -0.00032 0.00078 0.00126
F12 -0.00077 0.00266 0.00117
F13 -0.01136 -0.01320 -0.00615
F14 0.01632 -0.00402 0.02952
F15 0.00465 -0.00841 -0.00126
F16 -0.00059 -0.00144 0.00555
F17 -0.00055 -0.00212 0.00089
F18 0.00054 0.00080 -0.00406
F19 0.00292 0.00575 0.00526
F20 0.00389 -0.01272 -0.00337
F21 0.00039 -0.00201 0.00200
F22 -0.00072 0.00115 0.00267
F23 0.00062 0.00048 0.00099
F24 -0.01452 -0.00765 0.02802
F25 -0.00273 0.00199 0.00766
F26 0.00136 0.00149 0.00284
F27 -0.02048 0.01168 -0.02219
F28 -0.00066 0.00652 -0.00038
F29 -0.00517 -0.00524 -0.00230
F30 0.00179 -0.00126 0.00136
F31 -0.00870 -0.00930 -0.00339
F32 -0.00167 0.00119 -0.00220
F33 -0.00067 -0.00149 0.00250
F34 -0.00248 -0.00182 0.00582
F35 -0.00678 0.00267 0.00534
F36 0.00105 -0.00041 0.00231
Ti1 -0.00077 0.01454 -0.01198
Ti2 0.00087 0.00302 -0.02131
Ti3 0.00031 -0.00505 -0.00073
Ti4 -0.05198 -0.00671 0.08505
Ti5 -0.00242 -0.01238 -0.02061
Ti6 0.00221 0.01950 0.00760
Co1 -0.00107 -0.00467 -0.00560
Sb1 0.00113 -0.00386 -0.00275
Yb1 -0.01183 -0.01576 0.03334
Au1 -0.00017 0.00518 0.00924

F3 moved by 0.00213 0.00604 -0.01356; energy -82795.495774
F1 -0.00056 0.00268 -0.00198
F2 -0.00091 0.02411 -0.02846
F3 -0.11131 -0.05381 0.17879
F4 0.00102 -0.01797 -0.01497
F5 -0.00004 0.00174 -0.00270
F6 -0.00185 0.00326 0.00300
F7 -0.00087 0.00006 -0.00297
F8 0.00110 -0.00058 0.00212
F9 -0.00007 -0.00024 -0.00079
F10 -0.00077 -0.00006 0.00076
F11 0.00032 -0.00095 -0.00195
F12 0.00075 -0.00363 -0.00022
F13 0.01231 0.01542 0.00710
F14 -0.01566 0.00332 -0.02889
F15 -0.00403 0.00457 -0.00064
F16 0.00025 0.00291 -0.00765
F17 -0.00391 0.00240 0.00521
F18 -0.00289 0.00008 0.00140
F19 -0.00208 -0.00549 -0.00457
F20 -0.00422 0.01227 0.00211
F21 0.00078 0.00540 -0.00758
F22 -0.00303 -0.00396 -0.00264
F23 0.00224 -0.00091 -0.00175
F24 0.01353 0.00780 -0.02610
F25 0.00391 -0.00170 -0.00835
F26 -0.00058 -0.00053 -0.00114
F27 0.02179 -0.01307 0.02330
F28 0.00196 -0.00620 -0.00033
F29 0.00258 0.00577 0.00217
F30 0.00329 0.00316 0.00180
F31 0.01057 0.00944 0.00377
F32 -0.00111 -0.00092 0.00055
F33 -0.00041 0.00185 -0.00208
F34 0.00230 0.00178 -0.00506
F35 0.00956 -0.00566 -0.00949
F36 0.00107 -0.00134 -0.00184
Ti1 0.00084 -0.01965 0.00909
Ti2 -0.00030 -0.00118 0.02069
Ti3 0.00329 0.00522 0.00055
Ti4 0.06024 0.01125 -0.09036
Ti5 0.00043 0.00886 0.02152
Ti6 0.00096 -0.01528 -0.00315
Co1 0.00028 0.00390 0.00583
Sb1 0.00036 0.00559 0.00116
Yb1 0.00220 0.02054 -0.02856
Au1 -0.00329 -0.01020 -0.00662

F4 moved by 0.01500 0.00004 0.00010; energy -82795.496448
F1 -0.00017 0.00089 -0.00077
F2 -0.00482 -0.00687 -0.00309
F3 -0.00641 -0.00762 -0.00604
F4 -0.10662 -0.13038 -0.07910
F5 -0.00016 -0.00011 -0.00031
F6 -0.00009 0.00018 -0.00020
F7 0.00009 0.00061 0.00005
F8 0.00111 0.00100 0.00033
F9 -0.00017 0.00063 0.00032
F10 -0.00094 0.00127 0.00063
F11 0.00108 0.00184 0.00175
F12 0.01416 -0.00336 -0.00112
F13 0.01085 0.01473 0.00521
F14 -0.00018 0.00009 -0.00017
F15 0.00039 -0.00134 -0.00132
F16 -0.00014 0.00070 -0.00140
F17 -0.00134 0.00036 0.00176
F18 -0.00208 0.00063 0.00017
F19 0.00067 0.00082 0.00109
F20 -0.00181 0.00272 -0.00448
F21 0.00059 0.00228 -0.00317
F22 -0.00264 -0.00269 -0.00018
F23 0.00086 -0.00020 0.00041
F24 0.01396 0.01377 -0.01014
F25 0.00018 -0.00008 0.00027
F26 0.00085 0.00055 0.00201
F27 0.01106 -0.00200 0.01090
F28 0.00064 0.00013 -0.00003
F29 -0.00041 0.00175 0.00011
F30 0.00188 0.00123 0.00086
F31 -0.00004 -0.00083 -0.00008
F32 -0.00103 0.00047 0.00020
F33 -0.00032 0.00021 -0.00072
F34 -0.00028 -0.00012 0.00075
F35 0.00132 -0.00150 -0.00041
F36 0.00414 -0.00311 0.00164
Ti1 -0.00004 -0.00333 0.00039
Ti2 -0.00231 0.00445 0.00596
Ti3 0.00250 -0.00100 -0.00300
Ti4 0.07353 0.12227 0.08226
Ti5 -0.00072 -0.00180 -0.00161
Ti6 0.00250 -0.00070 0.00446
Co1 0.00003 -0.00031 -0.00276
Sb1 -0.00136 -0.00411 -0.00285
Yb1 -0.00494 0.00564 0.00070
Au1 -0.00334 -0.00774 0.00079

F4 moved by -0.01500 -0.00004 -0.00010; energy -82795.496458
F1 0.00013 -0.00034 -0.00012
F2 0.00577 0.00480 0.00360
F3 0.00654 0.00730 0.00546
F4 0.10613 0.12343 0.07583
F5 -0.00044 0.00064 0.00119
F6 0.00043 -0.00098 -0.00001
F7 -0.00044 0.00035 -0.00160
F8 0.00019 -0.00118 0.00064
F9 -0.00005 -0.00137 -0.00030
F10 -0.00070 -0.00064 0.00041
F11 -0.00098 -0.00202 -0.00245
F12 -0.01402 0.00205 0.00185
F13 -0.00998 -0.01273 -0.00446
F14 -0.00043 -0.00004 -0.00078
F15 -0.00030 -0.00090 -0.00037
F16 -0.00021 0.00077 -0.00072
F17 -0.00310 -0.00009 0.00433
F18 -0.00027 0.00028 -0.00285
F19 0.00014 -0.00057 -0.00042
F20 0.00086 -0.00290 0.00364
F21 0.00059 0.00108 -0.00237
F22 -0.00111 -0.00014 0.00021
F23 0.00192 -0.00022 -0.00117
F24 -0.01477 -0.01335 0.01217
F25 0.00033 0.00007 -0.00020
F26 -0.00013 0.00046 -0.00029
F27 -0.00979 0.00152 -0.01052
F28 0.00066 0.00024 -0.00066
F29 -0.00215 -0.00113 -0.00018
F30 0.00319 0.00066 0.00229
F31 0.00110 0.00060 0.00001
F32 -0.00173 -0.00010 -0.00177
F33 -0.00075 0.00015 0.00114
F34 0.00007 0.00008 0.00004
F35 0.00153 -0.00122 -0.00272
F36 -0.00207 0.00141 -0.00121
Ti1 0.00008 -0.00166 -0.00334
Ti2 0.00298 -0.00264 -0.00652
Ti3 0.00111 0.00088 0.00277
Ti4 -0.07358 -0.11410 -0.07911
Ti5 -0.00114 -0.00151 0.00244
Ti6 0.00086 0.00455 -0.00043
Co1 -0.00079 -0.00051 0.00299
Sb1 0.00286 0.00597 0.00123
Yb1 0.00159 0.00045 0.00055
Au1 -0.00010 0.00259 0.00183

F4 moved by -0.00138 0.01494 0.00002; energy -82795.495348
F1 -0.00037 0.00198 -0.00139
F2 -0.00600 0.02639 -0.00562
F3 -0.00827 -0.00346 0.01483
F4 -0.11970 -0.26651 -0.15203
F5 0.00106 -0.00082 -0.00173
F6 -0.00037 0.00118 -0.00044
F7 0.00090 0.00084 0.00213
F8 0.00092 0.00324 -0.00059
F9 -0.00041 0.00254 0.00091
F10 -0.00116 0.00343 0.00118
F11 0.00128 0.00374 0.00586
F12 -0.00580 0.00488 0.00464
F13 0.01212 0.02725 0.00881
F14 0.00035 -0.00036 0.00080
F15 0.00085 -0.00158 -0.00231
F16 -0.00021 0.00049 -0.00180
F17 -0.00180 0.00198 0.00150
F18 -0.00291 0.00090 0.00157
F19 0.00109 0.00187 0.00206
F20 0.00007 0.00625 -0.01175
F21 0.00069 0.00467 -0.00535
F22 -0.00398 -0.00526 0.00044
F23 0.00020 -0.00022 0.00139
F24 0.01436 0.00523 -0.01224
F25 0.00015 -0.00018 0.00038
F26 0.00145 0.00049 0.00329
F27 0.00599 -0.01218 0.00328
F28 0.00066 0.00014 0.00041
F29 0.00093 0.00371 0.00032
F30 0.00256 0.00298 0.00019
F31 -0.00054 -0.00121 -0.00069
F32 -0.00061 0.00115 0.00163
F33 -0.00167 -0.00053 -0.00199
F34 -0.00038 -0.00006 0.00103
F35 0.00096 -0.00203 0.00010
F36 0.00324 -0.00374 0.00010
Ti1 0.00018 -0.01348 0.00944
Ti2 -0.00078 0.00959 0.00804
Ti3 0.00302 -0.00261 -0.00650
Ti4 0.10900 0.22244 0.14031
Ti5 -0.00112 -0.00234 -0.00364
Ti6 0.00279 -0.00531 0.00876
Co1 0.00000 0.00061 -0.00668
Sb1 -0.00091 -0.01510 -0.00801
Yb1 -0.00272 0.01174 0.00000
Au1 -0.00511 -0.01272 -0.00062

F4 moved by 0.00138 -0.01494 -0.00002; energy -82795.495449
F1 0.00033 -0.00144 0.00052
F2 0.00667 -0.02751 0.00604
F3 0.00821 0.00302 -0.01534
F4 0.11042 0.25234 0.14080
F5 -0.00161 0.00128 0.00258
F6 0.00070 -0.00198 0.00024
F7 -0.00125 0.00014 -0.00368
F8 0.00036 -0.00341 0.00154
F9 0.00019 -0.00328 -0.00090
F10 -0.00044 -0.00281 -0.00016
F11 -0.00125 -0.00396 -0.00667
F12 0.00587 -0.00577 -0.00372
F13 -0.01112 -0.02469 -0.00792
F14 -0.00095 0.00041 -0.00175
F15 -0.00077 -0.00065 0.00064
F16 -0.00014 0.00096 -0.00029
F17 -0.00262 -0.00171 0.00454
F18 0.00053 0.00001 -0.00420
F19 -0.00028 -0.00162 -0.00139
F20 -0.00110 -0.00646 0.01111
F21 0.00048 -0.00129 -0.00022
F22 0.00024 0.00245 -0.00036
F23 0.00256 -0.00020 -0.00213
F24 -0.01522 -0.00526 0.01425
F25 0.00036 0.00017 -0.00031
F26 -0.00072 0.00053 -0.00154
F27 -0.00481 0.01148 -0.00314
F28 0.00064 0.00022 -0.00109
F29 -0.00348 -0.00307 -0.00038
F30 0.00250 -0.00110 0.00293
F31 0.00161 0.00100 0.00062
F32 -0.00215 -0.00078 -0.00318
F33 0.00055 0.00083 0.00238
F34 0.00017 0.00002 -0.00024
F35 0.00189 -0.00070 -0.00323
F36 -0.00108 0.00198 0.00040
Ti1 -0.00013 0.00852 -0.01219
Ti2 0.00137 -0.00762 -0.00871
Ti3 0.00061 0.00248 0.00619
Ti4 -0.09950 -0.20783 -0.12950
Ti5 -0.00074 -0.00096 0.00445
Ti6 0.00056 0.00914 -0.00478
Co1 -0.00076 -0.00148 0.00688
Sb1 0.00237 0.01682 0.00642
Yb1 -0.00063 -0.00568 0.00133
Au1 0.00160 0.00748 0.00323

F4 moved by -0.00213 -0.00604 0.01356; energy -82795.496924
F1 0.00026 -0.00099 0.00079
F2 0.00059 -0.01052 -0.00492
F3 -0.00130 0.01105 0.01182
F4 -0.00324 -0.01261 -0.05547
F5 0.00054 -0.00121 0.00009
F6 0.00072 -0.00133 -0.00081
F7 -0.00012 0.00087 -0.00054
F8 0.00023 0.00013 -0.00079
F9 -0.00003 -0.00023 -0.00014
F10 -0.00062 0.00053 -0.00002
F11 0.00118 0.00217 0.00067
F12 -0.00280 0.00197 -0.00073
F13 0.00234 0.00472 0.00457
F14 0.00074 0.00049 0.00110
F15 0.00001 -0.00155 0.00041
F16 -0.00031 -0.00009 0.00111
F17 -0.00107 -0.00067 0.00133
F18 -0.00151 0.00051 -0.00072
F19 0.00084 0.00112 0.00133
F20 -0.00123 -0.00970 0.01080
F21 0.00055 0.00103 -0.00235
F22 -0.00276 -0.00156 0.00232
F23 0.00064 -0.00010 0.00075
F24 -0.01187 -0.01074 -0.00165
F25 -0.00014 0.00015 0.00105
F26 0.00103 0.00078 0.00234
F27 0.00618 0.00337 0.00348
F28 0.00058 0.00063 0.00000
F29 -0.00198 -0.00075 -0.00040
F30 0.00187 0.00039 0.00077
F31 0.00037 -0.00070 0.00039
F32 -0.00115 0.00053 -0.00003
F33 -0.00150 -0.00139 0.00000
F34 -0.00058 -0.00047 0.00135
F35 0.00069 -0.00094 -0.00014
F36 0.00310 -0.00200 0.00218
Ti1 0.00001 0.00213 -0.00015
Ti2 0.00072 0.00569 -0.00592
Ti3 0.00199 -0.00044 -0.00347
Ti4 0.01061 0.01759 0.03646
Ti5 -0.00082 -0.00251 -0.00365
Ti6 0.00018 0.00775 -0.00073
Co1 -0.00058 -0.00231 -0.00281
Sb1 0.00027 -0.00182 0.00186
Yb1 -0.00014 0.00419 -0.00476
Au1 -0.00246 -0.00314 0.00326

F4 moved by 0.00213 0.00604 -0.01356; energy -82795.496917
F1 -0.00030 0.00152 -0.00167
F2 0.00031 0.00855 0.00561
F3 0.00132 -0.01099 -0.01217
F4 0.00362 0.01102 0.05554
F5 -0.00115 0.00176 0.00081
F6 -0.00038 0.00051 0.00059
F7 -0.00023 0.00009 -0.00100
F8 0.00108 -0.00030 0.00176
F9 -0.00019 -0.00052 0.00017
F10 -0.00101 0.00010 0.00106
F11 -0.00112 -0.00237 -0.00135
F12 0.00278 -0.00297 0.00169
F13 -0.00168 -0.00298 -0.00388
F14 -0.00134 -0.00044 -0.00206
F15 0.00007 -0.00069 -0.00208
F16 -0.00004 0.00157 -0.00324
F17 -0.00339 0.00094 0.00478
F18 -0.00083 0.00040 -0.00198
F19 -0.00003 -0.00088 -0.00067
F20 0.00017 0.00912 -0.01108
F21 0.00062 0.00233 -0.00319
F22 -0.00092 -0.00123 -0.00238
F23 0.00214 -0.00032 -0.00152
F24 0.01110 0.01098 0.00399
F25 0.00065 -0.00015 -0.00098
F26 -0.00032 0.00023 -0.00064
F27 -0.00495 -0.00379 -0.00332
F28 0.00073 -0.00026 -0.00069
F29 -0.00060 0.00134 0.00032
F30 0.00321 0.00149 0.00239
F31 0.00069 0.00048 -0.00046
F32 -0.00162 -0.00016 -0.00156
F33 0.00043 0.00176 0.00044
F34 0.00036 0.00043 -0.00057
F35 0.00216 -0.00178 -0.00301
F36 -0.00107 0.00032 -0.00178
Ti1 0.00004 -0.00713 -0.00286
Ti2 -0.00012 -0.00398 0.00530
Ti3 0.00162 0.00035 0.00328
Ti4 -0.01079 -0.01480 -0.03779
Ti5 -0.00105 -0.00080 0.00450
Ti6 0.00316 -0.00383 0.00473
Co1 -0.00017 0.00150 0.00309
Sb1 0.00119 0.00367 -0.00351
Yb1 -0.00317 0.00186 0.00606
Au1 -0.00096 -0.00193 -0.00063

F5 moved by 0.01500 0.00004 0.00010; energy -82795.496230
F1 -0.00021 0.00034 -0.00190
F2 -0.00049 0.00918 -0.01612
F3 -0.00058 0.00076 -0.00024
F4 -0.00022 -0.00041 0.00089
F5 -0.13777 0.07853 0.03685
F6 0.00082 -0.00162 -0.00139
F7 0.00061 -0.00165 0.00044
F8 0.00089 -0.00155 0.00098
F9 0.00013 -0.00256 0.00026
F10 -0.00168 -0.00170 0.00060
F11 -0.00095 -0.00233 0.00103
F12 -0.00001 -0.00273 0.00111
F13 0.00123 0.00450 0.00127
F14 -0.00032 0.00010 -0.00056
F15 0.00033 -0.00141 -0.00226
F16 0.00778 -0.00068 -0.01408
F17 0.01220 -0.00198 -0.01333
F18 0.00066 0.00038 -0.00358
F19 0.00048 -0.00092 0.00046
F20 -0.00045 -0.00036 -0.00062
F21 0.00302 -0.01256 0.00125
F22 -0.00586 -0.01153 -0.00242
F23 0.00273 -0.00090 -0.00238
F24 0.00036 -0.00896 0.02240
F25 0.00035 0.00032 0.00027
F26 -0.00067 -0.00072 -0.00201
F27 0.00014 -0.00001 0.00043
F28 0.00085 -0.00048 -0.00052
F29 -0.00259 -0.00161 -0.00132
F30 -0.00503 0.00203 0.00014
F31 0.00018 -0.00045 -0.00047
F32 -0.00233 -0.00023 -0.00310
F33 0.06293 0.01738 0.01113
F34 0.00000 0.00039 0.00066
F35 0.00148 -0.00125 -0.00172
F36 0.02749 -0.01233 0.00804
Ti1 0.00610 -0.02573 -0.00664
Ti2 0.02013 -0.03276 -0.02806
Ti3 0.00064 0.00270 0.00707
Ti4 0.01139 -0.00605 -0.00625
Ti5 -0.00174 -0.00162 -0.00052
Ti6 0.00215 0.00425 0.00636
Co1 0.00010 0.00623 0.00213
Sb1 0.00181 0.01051 -0.00374
Yb1 -0.00169 0.00267 0.00106
Au1 -0.00438 -0.00314 0.00845

F5 moved by -0.01500 -0.00004 -0.00010; energy -82795.496257
F1 0.00016 0.00022 0.00099
F2 0.00149 -0.01115 0.01664
F3 0.00063 -0.00104 -0.00034
F4 -0.00046 -0.00308 -0.00220
F5 0.13360 -0.07603 -0.03666
F6 -0.00048 0.00081 0.00118
F7 -0.00094 0.00259 -0.00197
F8 0.00042 0.00139 -0.00002
F9 -0.00035 0.00180 -0.00024
F10 0.00006 0.00233 0.00045
F11 0.00101 0.00214 -0.00169
F12 -0.00001 0.00171 -0.00016
F13 -0.00031 -0.00226 -0.00043
F14 -0.00029 -0.00006 -0.00039
F15 -0.00025 -0.00082 0.00056
F16 -0.00801 0.00214 0.01151
F17 -0.01666 0.00224 0.01934
F18 -0.00301 0.00053 0.00091
F19 0.00032 0.00115 0.00020
F20 -0.00055 0.00018 -0.00019
F21 -0.00170 0.01604 -0.00690
F22 0.00190 0.00864 0.00246
F23 0.00005 0.00048 0.00161
F24 -0.00152 0.00885 -0.01994
F25 0.00016 -0.00033 -0.00019
F26 0.00138 0.00172 0.00370
F27 0.00102 -0.00053 -0.00026
F28 0.00046 0.00082 -0.00017
F29 0.00002 0.00223 0.00124
F30 0.01022 -0.00028 0.00289
F31 0.00088 0.00024 0.00039
F32 -0.00044 0.00059 0.00152
F33 -0.06393 -0.01662 -0.01036
F34 -0.00024 -0.00044 0.00015
F35 0.00136 -0.00148 -0.00141
F36 -0.02474 0.01031 -0.00740
Ti1 -0.00750 0.02258 0.00551
Ti2 -0.01544 0.03089 0.02619
Ti3 0.00298 -0.00278 -0.00725
Ti4 -0.01045 0.01061 0.00716
Ti5 -0.00011 -0.00164 0.00131
Ti6 0.00121 -0.00041 -0.00230
Co1 -0.00086 -0.00696 -0.00188
Sb1 -0.00035 -0.00863 0.00205
Yb1 -0.00164 0.00341 0.00023
Au1 0.00090 -0.00206 -0.00579

F5 moved by -0.00138 0.01494 0.00002; energy -82795.496155
F1 0.00024 0.00005 0.00145
F2 0.00406 -0.01230 0.00113
F3 0.00132 -0.00044 -0.00183
F4 -0.00071 -0.00295 -0.00298
F5 0.08988 -0.13993 -0.05261
F6 -0.00085 0.00150 0.00192
F7 -0.00161 0.00409 -0.00275
F8 0.00040 0.00228 0.00001
F9 -0.00068 0.00366 -0.00006
F10 0.00036 0.00365 0.00044
F11 0.00171 0.00347 -0.00239
F12 -0.00013 0.00305 -0.00030
F13 -0.00159 -0.00490 -0.00132
F14 -0.00065 -0.00019 -0.00101
F15 -0.00047 -0.00065 0.00093
F16 -0.00617 -0.00247 0.00989
F17 -0.02053 0.00438 0.02694
F18 -0.00371 0.00050 0.00175
F19 0.00043 0.00188 0.00020
F20 -0.00066 0.00069 -0.00031
F21 -0.01124 0.02631 -0.00442
F22 -0.00378 0.02200 0.00681
F23 -0.00066 0.00085 0.00269
F24 -0.00482 0.00728 -0.02328
F25 0.00044 -0.00070 -0.00057
F26 0.00193 0.00220 0.00486
F27 0.00026 -0.00001 -0.00134
F28 0.00024 0.00149 -0.00028
F29 0.00052 0.00296 0.00181
F30 0.00886 0.00822 0.01751
F31 0.00117 0.00058 0.00048
F32 -0.00010 0.00065 0.00228
F33 -0.02319 -0.02126 -0.00893
F34 0.00067 0.00032 -0.00123
F35 0.00170 -0.00152 -0.00203
F36 -0.01452 0.01305 -0.00572
Ti1 -0.00930 0.06029 0.01557
Ti2 -0.00250 0.03513 0.02042
Ti3 0.00363 -0.00385 -0.00998
Ti4 -0.00743 0.00954 0.01407
Ti5 -0.00106 -0.00260 0.00406
Ti6 0.00118 -0.00189 -0.00383
Co1 -0.00190 -0.01123 -0.00309
Sb1 -0.00065 -0.01538 0.00280
Yb1 -0.00168 0.00288 0.00160
Au1 0.00163 -0.00065 -0.00929

F5 moved by 0.00138 -0.01494 -0.00002; energy -82795.496154
F1 -0.00028 0.00052 -0.00234
F2 -0.00311 0.01037 -0.00091
F3 -0.00125 0.00018 0.00122
F4 0.00003 -0.00053 0.00166
F5 -0.09049 0.13887 0.05063
F6 0.00117 -0.00229 -0.00211
F7 0.00127 -0.00314 0.00120
F8 0.00091 -0.00242 0.00095
F9 0.00045 -0.00441 0.00008
F10 -0.00198 -0.00299 0.00060
F11 -0.00165 -0.00364 0.00172
F12 0.00010 -0.00403 0.00125
F13 0.00247 0.00707 0.00213
F14 0.00003 0.00023 0.00006
F15 0.00055 -0.00159 -0.00260
F16 0.00583 0.00412 -0.01217
F17 0.01583 -0.00398 -0.02052
F18 0.00134 0.00040 -0.00440
F19 0.00035 -0.00169 0.00044
F20 -0.00031 -0.00088 -0.00051
F21 0.01191 -0.02196 -0.00117
F22 0.00018 -0.02560 -0.00700
F23 0.00346 -0.00126 -0.00346
F24 0.00392 -0.00726 0.02575
F25 0.00008 0.00067 0.00065
F26 -0.00120 -0.00119 -0.00314
F27 0.00090 -0.00053 0.00151
F28 0.00107 -0.00115 -0.00041
F29 -0.00306 -0.00231 -0.00187
F30 -0.00361 -0.00628 -0.01405
F31 -0.00008 -0.00077 -0.00054
F32 -0.00266 -0.00028 -0.00385
F33 0.02188 0.02148 0.00924
F34 -0.00091 -0.00040 0.00205
F35 0.00113 -0.00120 -0.00109
F36 0.01688 -0.01513 0.00627
Ti1 0.00643 -0.06206 -0.01510
Ti2 0.00613 -0.03506 -0.02177
Ti3 -0.00002 0.00374 0.00973
Ti4 0.00840 -0.00499 -0.01307
Ti5 -0.00076 -0.00059 -0.00324
Ti6 0.00217 0.00568 0.00781
Co1 0.00118 0.01047 0.00335
Sb1 0.00210 0.01714 -0.00448
Yb1 -0.00170 0.00319 -0.00031
Au1 -0.00506 -0.00450 0.01185

F5 moved by -0.00213 -0.00604 0.01356; energy -82795.496702
F1 0.00011 0.00031 0.00052
F2 -0.00657 -0.00736 0.02398
F3 -0.00132 -0.00178 0.00261
F4 -0.00088 -0.00353 -0.00138
F5 0.02197 -0.00131 -0.07962
F6 -0.00028 0.00037 0.00073
F7 -0.00052 0.00089 -0.00161
F8 0.00058 0.00017 0.00002
F9 0.00008 -0.00037 -0.00069
F10 -0.00065 0.00062 0.00004
F11 0.00050 0.00034 -0.00125
F12 0.00016 -0.00089 -0.00031
F13 0.00114 0.00182 0.00153
F14 0.00047 0.00016 0.00093
F15 -0.00042 -0.00078 0.00075
F16 -0.00917 0.00736 0.00183
F17 -0.00573 0.00034 0.00798
F18 -0.00233 0.00053 0.00027
F19 0.00019 -0.00025 0.00017
F20 -0.00037 -0.00062 0.00028
F21 0.00583 -0.00219 -0.01324
F22 -0.00042 0.00052 -0.00243
F23 0.00069 0.00007 0.00054
F24 0.00990 -0.01020 0.01044
F25 0.00040 -0.00077 0.00119
F26 0.00088 0.00108 0.00218
F27 0.00222 -0.00181 0.00241
F28 0.00088 -0.00052 0.00018
F29 -0.00050 0.00144 0.00072
F30 0.00389 0.00797 0.00579
F31 0.00066 -0.00013 0.00060
F32 -0.00076 0.00055 0.00090
F33 -0.01260 -0.00269 -0.00866
F34 -0.00127 -0.00155 0.00191
F35 0.00074 -0.00162 0.00003
F36 -0.00637 0.00252 -0.00112
Ti1 -0.01310 0.01312 0.04091
Ti2 0.01400 -0.01258 0.02223
Ti3 0.00241 -0.00119 -0.00473
Ti4 -0.00251 0.01120 -0.00769
Ti5 -0.00015 0.00155 -0.00339
Ti6 0.00157 0.00086 -0.00186
Co1 -0.00039 -0.00223 0.00011
Sb1 0.00019 0.00029 0.00239
Yb1 -0.00166 0.00457 -0.00393
Au1 -0.00146 -0.00425 -0.00224

F5 moved by 0.00213 0.00604 -0.01356; energy -82795.496695
F1 -0.00015 0.00024 -0.00140
F2 0.00709 0.00517 -0.02249
F3 0.00137 0.00147 -0.00316
F4 0.00020 0.00000 0.00003
F5 -0.02177 0.00106 0.07960
F6 0.00062 -0.00117 -0.00093
F7 0.00018 0.00008 0.00007
F8 0.00073 -0.00032 0.00093
F9 -0.00030 -0.00036 0.00072
F10 -0.00097 0.00003 0.00099
F11 -0.00041 -0.00050 0.00056
F12 -0.00018 -0.00010 0.00123
F13 -0.00022 0.00044 -0.00068
F14 -0.00107 -0.00011 -0.00188
F15 0.00051 -0.00147 -0.00245
F16 0.00907 -0.00610 -0.00401
F17 0.00139 -0.00010 -0.00201
F18 -0.00003 0.00038 -0.00292
F19 0.00063 0.00053 0.00052
F20 -0.00062 0.00043 -0.00110
F21 -0.00469 0.00560 0.00774
F22 -0.00332 -0.00325 0.00250
F23 0.00207 -0.00048 -0.00128
F24 -0.01061 0.00995 -0.00798
F25 0.00010 0.00077 -0.00112
F26 -0.00015 -0.00006 -0.00043
F27 -0.00105 0.00126 -0.00222
F28 0.00041 0.00091 -0.00087
F29 -0.00206 -0.00082 -0.00080
F30 0.00122 -0.00598 -0.00265
F31 0.00040 -0.00010 -0.00068
F32 -0.00200 -0.00017 -0.00246
F33 0.01144 0.00298 0.00903
F34 0.00107 0.00153 -0.00113
F35 0.00211 -0.00110 -0.00317
F36 0.00837 -0.00417 0.00151
Ti1 0.01289 -0.01745 -0.04394
Ti2 -0.01396 0.01493 -0.02290
Ti3 0.00121 0.00105 0.00444
Ti4 0.00328 -0.00644 0.00859
Ti5 -0.00173 -0.00490 0.00422
Ti6 0.00179 0.00301 0.00590
Co1 -0.00037 0.00137 0.00007
Sb1 0.00125 0.00147 -0.00404
Yb1 -0.00167 0.00154 0.00523
Au1 -0.00204 -0.00098 0.00489

F6 moved by 0.01500 0.00004 0.00010; energy -82795.496345
F1 -0.00525 0.00639 -0.00301
F2 0.00077 -0.00219 0.00071
F3 -0.00105 -0.00161 0.00115
F4 -0.00060 -0.00232 -0.00036
F5 0.00036 -0.00068 -0.00037
F6 -0.12250 0.08525 0.10818
F7 -0.00042 0.00085 -0.00166
F8 0.00415 0.00166 -0.00201
F9 0.00006 -0.00049 -0.00064
F10 -0.00108 0.00115 -0.00130
F11 0.00037 0.00038 -0.00106
F12 0.00002 0.00039 0.00041
F13 -0.00022 -0.00207 -0.00007
F14 -0.00150 -0.00154 -0.00149
F15 0.01679 -0.00838 -0.01029
F16 -0.00015 0.00111 -0.00271
F17 -0.00117 -0.00024 0.00265
F18 -0.00282 -0.00005 0.00217
F19 -0.00005 -0.00089 -0.00050
F20 0.00428 -0.00873 0.00262
F21 0.00054 0.00185 -0.00358
F22 -0.00180 -0.00120 -0.00014
F23 0.00110 0.00002 -0.00018
F24 -0.00067 -0.00026 0.00110
F25 0.00138 -0.00137 -0.00085
F26 0.00027 0.00079 0.00101
F27 0.00156 -0.00141 0.00160
F28 0.00083 -0.00082 -0.00017
F29 0.04371 0.01259 -0.00638
F30 0.00117 -0.00042 -0.00050
F31 -0.00551 0.00561 0.00639
F32 -0.00140 0.00057 0.00043
F33 -0.00132 -0.00076 -0.00053
F34 0.00013 -0.00008 -0.00031
F35 0.00191 -0.00266 -0.00194
F36 0.00095 -0.00076 0.00008
Ti1 0.00163 0.00030 0.00234
Ti2 0.00019 0.00122 0.00223
Ti3 0.00448 -0.00262 -0.00348
Ti4 0.00139 0.00641 -0.00149
Ti5 -0.00103 0.00169 0.00300
Ti6 0.07501 -0.08895 -0.09107
Co1 -0.00028 -0.00061 0.00105
Sb1 -0.00088 -0.00219 0.00431
Yb1 -0.00586 0.01080 -0.00108
Au1 -0.00748 -0.00567 -0.00419

F6 moved by -0.01500 -0.00004 -0.00010; energy -82795.496333
F1 0.00524 -0.00577 0.00190
F2 0.00013 0.00019 -0.00019
F3 0.00110 0.00131 -0.00172
F4 -0.00008 -0.00120 -0.00097
F5 -0.00093 0.00119 0.00124
F6 0.12428 -0.08989 -0.11315
F7 0.00008 0.00011 0.00012
F8 -0.00275 -0.00175 0.00285
F9 -0.00029 -0.00024 0.00066
F10 -0.00058 -0.00052 0.00241
F11 -0.00029 -0.00054 0.00036
F12 -0.00005 -0.00139 0.00052
F13 0.00111 0.00422 0.00089
F14 0.00089 0.00158 0.00054
F15 -0.01678 0.00602 0.00846
F16 -0.00020 0.00036 0.00058
F17 -0.00321 0.00049 0.00335
F18 0.00038 0.00093 -0.00470
F19 0.00086 0.00114 0.00117
F20 -0.00526 0.00859 -0.00343
F21 0.00063 0.00153 -0.00198
F22 -0.00193 -0.00163 0.00017
F23 0.00167 -0.00044 -0.00057
F24 -0.00039 0.00027 0.00107
F25 -0.00086 0.00135 0.00092
F26 0.00045 0.00023 0.00072
F27 -0.00039 0.00086 -0.00141
F28 0.00047 0.00119 -0.00051
F29 -0.04702 -0.01193 0.00699
F30 0.00387 0.00231 0.00360
F31 0.00654 -0.00583 -0.00649
F32 -0.00136 -0.00017 -0.00200
F33 0.00022 0.00109 0.00094
F34 -0.00035 0.00004 0.00109
F35 0.00094 -0.00008 -0.00119
F36 0.00116 -0.00097 0.00039
Ti1 -0.00157 -0.00530 -0.00520
Ti2 0.00041 0.00062 -0.00281
Ti3 -0.00077 0.00240 0.00322
Ti4 -0.00051 -0.00166 0.00237
Ti5 -0.00084 -0.00498 -0.00218
Ti6 -0.07240 0.09669 0.09960
Co1 -0.00047 -0.00021 -0.00083
Sb1 0.00238 0.00395 -0.00592
Yb1 0.00252 -0.00465 0.00234
Au1 0.00398 0.00050 0.00680

F6 moved by -0.00138 0.01494 0.00002; energy -82795.496111
F1 0.00419 -0.01203 -0.00305
F2 -0.00047 0.00187 -0.00073
F3 0.00206 0.00286 -0.00297
F4 0.00025 -0.00009 -0.00090
F5 -0.00158 0.00212 0.00196
F6 0.10295 -0.14417 -0.13933
F7 -0.00006 0.00019 -0.00031
F8 0.00018 -0.00190 0.00025
F9 -0.00020 -0.00079 0.00053
F10 -0.00139 -0.00150 -0.00029
F11 -0.00005 -0.00042 -0.00016
F12 0.00005 -0.00158 -0.00015
F13 0.00251 0.00745 0.00189
F14 0.00190 0.00330 0.00182
F15 -0.01749 0.01537 0.01538
F16 -0.00021 0.00004 0.00139
F17 -0.00337 0.00255 0.00692
F18 0.00147 0.00134 -0.00682
F19 0.00124 0.00233 0.00177
F20 -0.00850 0.01016 -0.00273
F21 0.00062 0.00073 -0.00094
F22 -0.00197 -0.00164 0.00003
F23 0.00248 -0.00042 -0.00173
F24 -0.00018 0.00081 0.00067
F25 -0.00183 0.00321 0.00245
F26 -0.00036 0.00029 -0.00086
F27 -0.00186 0.00321 -0.00333
F28 -0.00035 0.00401 -0.00135
F29 -0.01248 -0.01987 -0.00677
F30 0.00446 0.00309 0.00538
F31 0.00916 0.01610 0.01200
F32 -0.00171 0.00207 -0.00705
F33 0.00096 0.00200 0.00171
F34 -0.00054 0.00016 0.00161
F35 0.00045 0.00158 -0.00076
F36 0.00114 -0.00087 0.00031
Ti1 -0.00117 -0.00766 -0.01082
Ti2 0.00055 -0.00018 -0.00375
Ti3 0.00004 0.00178 0.01175
Ti4 -0.00052 -0.00835 0.00404
Ti5 -0.00005 -0.00996 -0.00463
Ti6 -0.08140 0.13658 0.12071
Co1 -0.00041 -0.00094 0.00027
Sb1 0.00196 0.00536 -0.00223
Yb1 -0.00009 -0.01368 0.00241
Au1 -0.00037 -0.00449 0.00646

F6 moved by 0.00138 -0.01494 -0.00002; energy -82795.496146
F1 -0.00419 0.01271 0.00193
F2 0.00137 -0.00387 0.00125
F3 -0.00200 -0.00316 0.00238
F4 -0.00094 -0.00346 -0.00045
F5 0.00100 -0.00161 -0.00109
F6 -0.09700 0.13944 0.13110
F7 -0.00028 0.00077 -0.00120
F8 0.00113 0.00174 0.00077
F9 -0.00003 0.00009 -0.00048
F10 -0.00026 0.00213 0.00141
F11 0.00011 0.00024 -0.00050
F12 -0.00007 0.00055 0.00110
F13 -0.00161 -0.00531 -0.00107
F14 -0.00249 -0.00324 -0.00276
F15 0.01740 -0.01727 -0.01692
F16 -0.00014 0.00142 -0.00351
F17 -0.00103 -0.00229 -0.00092
F18 -0.00388 -0.00045 0.00431
F19 -0.00042 -0.00206 -0.00108
F20 0.00735 -0.01019 0.00191
F21 0.00056 0.00267 -0.00462
F22 -0.00177 -0.00120 0.00001
F23 0.00028 0.00002 0.00099
F24 -0.00088 -0.00080 0.00150
F25 0.00233 -0.00321 -0.00237
F26 0.00109 0.00074 0.00262
F27 0.00303 -0.00377 0.00350
F28 0.00165 -0.00365 0.00068
F29 0.01026 0.02061 0.00658
F30 0.00058 -0.00122 -0.00232
F31 -0.00789 -0.01601 -0.01173
F32 -0.00108 -0.00175 0.00561
F33 -0.00206 -0.00167 -0.00131
F34 0.00032 -0.00021 -0.00081
F35 0.00239 -0.00431 -0.00237
F36 0.00097 -0.00087 0.00016
Ti1 0.00124 0.00265 0.00800
Ti2 0.00006 0.00205 0.00315
Ti3 0.00363 -0.00208 -0.01214
Ti4 0.00139 0.01313 -0.00313
Ti5 -0.00182 0.00664 0.00541
Ti6 0.07888 -0.12937 -0.10884
Co1 -0.00035 0.00013 -0.00009
Sb1 -0.00045 -0.00355 0.00039
Yb1 -0.00323 0.01978 -0.00107
Au1 -0.00312 -0.00085 -0.00394

F6 moved by -0.00213 -0.00604 0.01356; energy -82795.496487
F1 -0.00287 -0.00696 0.02372
F2 0.00018 -0.00002 -0.00034
F3 0.00091 0.00038 -0.00170
F4 -0.00061 -0.00264 -0.00147
F5 -0.00106 0.00140 0.00138
F6 0.08442 -0.07370 -0.13316
F7 0.00050 -0.00064 0.00202
F8 -0.00168 -0.00165 0.00380
F9 -0.00076 0.00046 0.00150
F10 -0.00286 -0.00290 0.01294
F11 -0.00082 -0.00113 0.00157
F12 -0.00020 -0.00242 0.00096
F13 0.00009 0.00077 -0.00035
F14 0.00023 0.00078 -0.00003
F15 -0.00650 0.00104 0.00810
F16 -0.00029 0.00051 0.00132
F17 -0.00128 0.00143 0.00286
F18 -0.00001 -0.00034 -0.00228
F19 0.00085 0.00065 0.00138
F20 -0.00034 0.00195 -0.00836
F21 0.00066 0.00218 -0.00212
F22 -0.00183 -0.00155 0.00060
F23 0.00015 -0.00121 0.00132
F24 -0.00048 -0.00006 0.00122
F25 -0.00022 0.00076 0.00054
F26 0.00149 -0.00011 0.00284
F27 -0.00007 0.00003 -0.00137
F28 0.00112 -0.00168 0.00041
F29 -0.01855 -0.00202 -0.00263
F30 0.00332 0.00269 0.00298
F31 0.00460 0.00496 -0.00366
F32 -0.00215 -0.00164 -0.00088
F33 0.00040 0.00141 0.00113
F34 -0.00051 -0.00022 0.00140
F35 0.00123 -0.00117 -0.00143
F36 0.00120 -0.00104 0.00066
Ti1 -0.00147 -0.00710 -0.00493
Ti2 0.00038 0.00038 -0.00429
Ti3 0.00042 0.01101 -0.00405
Ti4 0.00067 0.00308 0.00369
Ti5 -0.00130 -0.00222 -0.00253
Ti6 -0.06356 0.07593 0.10073
Co1 -0.00076 0.00097 -0.00372
Sb1 0.00532 0.00568 -0.01143
Yb1 -0.00036 -0.00140 0.00409
Au1 0.00241 -0.00459 0.00763

F6 moved by 0.00213 0.00604 -0.01356; energy -82795.496482
F1 0.00270 0.00745 -0.02369
F2 0.00071 -0.00198 0.00087
F3 -0.00087 -0.00068 0.00114
F4 -0.00006 -0.00085 0.00016
F5 0.00048 -0.00088 -0.00051
F6 -0.08230 0.06982 0.13271
F7 -0.00085 0.00162 -0.00360
F8 0.00309 0.00153 -0.00291
F9 0.00055 -0.00120 -0.00150
F10 0.00124 0.00367 -0.01247
F11 0.00090 0.00098 -0.00227
F12 0.00019 0.00145 -0.00003
F13 0.00083 0.00148 0.00121
F14 -0.00085 -0.00075 -0.00093
F15 0.00677 -0.00349 -0.00989
F16 -0.00006 0.00096 -0.00344
F17 -0.00317 -0.00116 0.00324
F18 -0.00233 0.00125 -0.00039
F19 -0.00004 -0.00042 -0.00073
F20 -0.00070 -0.00210 0.00754
F21 0.00051 0.00118 -0.00343
F22 -0.00190 -0.00126 -0.00056
F23 0.00262 0.00078 -0.00208
F24 -0.00058 0.00008 0.00097
F25 0.00075 -0.00079 -0.00049
F26 -0.00077 0.00112 -0.00112
F27 0.00124 -0.00057 0.00156
F28 0.00019 0.00203 -0.00109
F29 0.01588 0.00274 0.00245
F30 0.00174 -0.00083 0.00014
F31 -0.00356 -0.00531 0.00350
F32 -0.00064 0.00198 -0.00068
F33 -0.00150 -0.00108 -0.00072
F34 0.00030 0.00017 -0.00062
F35 0.00162 -0.00157 -0.00171
F36 0.00090 -0.00069 -0.00019
Ti1 0.00155 0.00214 0.00202
Ti2 0.00023 0.00144 0.00370
Ti3 0.00318 -0.01105 0.00388
Ti4 0.00019 0.00157 -0.00288
Ti5 -0.00057 -0.00103 0.00340
Ti6 0.06525 -0.06893 -0.09643
Co1 0.00001 -0.00180 0.00396
Sb1 -0.00395 -0.00395 0.00989
Yb1 -0.00298 0.00759 -0.00287
Au1 -0.00591 -0.00063 -0.00508

F7 moved by 0.01500 0.00004 0.00010; energy -82795.496327
F1 0.00006 -0.00141 0.00082
F2 0.00044 -0.00109 0.00028
F3 -0.00032 -0.00012 0.00041
F4 -0.00008 -0.00064 -0.00006
F5 0.00047 -0.00109 -0.00042
F6 -0.00009 -0.00032 0.00065
F7 -0.12304 0.04233 -0.09117
F8 0.00215 -0.00060 0.00398
F9 0.00555 -0.01382 0.00789
F10 -0.00438 0.00269 -0.00580
F11 0.04346 0.00816 -0.00191
F12 -0.00230 0.00316 0.00584
F13 0.00072 0.00166 0.00086
F14 0.00064 0.00055 0.00051
F15 -0.00011 -0.00108 -0.00031
F16 -0.00040 0.00029 -0.00121
F17 -0.00223 -0.00039 0.00379
F18 -0.00247 0.00029 0.00033
F19 0.00852 0.00867 0.00712
F20 -0.00028 -0.00034 0.00036
F21 0.00100 0.00159 -0.00333
F22 -0.00589 -0.01374 -0.00319
F23 -0.00353 -0.00272 0.00750
F24 -0.00049 0.00045 -0.00005
F25 -0.00011 0.00059 0.00037
F26 0.00231 0.00035 0.00024
F27 0.00068 -0.00005 0.00096
F28 0.00050 0.00093 -0.00061
F29 -0.00121 0.00012 0.00045
F30 0.00180 0.00029 0.00161
F31 0.00061 -0.00008 0.00038
F32 -0.00096 0.00039 0.00075
F33 -0.00149 -0.00169 -0.00080
F34 0.00102 0.00066 -0.00133
F35 0.00119 -0.00087 -0.00085
F36 0.00015 -0.00002 -0.00038
Ti1 0.00002 0.00055 -0.00025
Ti2 0.00483 0.00596 0.00361
Ti3 0.00676 0.00001 -0.00526
Ti4 0.00037 0.00014 -0.00106
Ti5 -0.00482 -0.00604 -0.00033
Ti6 0.00144 0.00293 -0.00121
Co1 0.03062 -0.01784 0.02181
Sb1 0.04225 -0.01896 0.05171
Yb1 -0.00184 0.00232 -0.00157
Au1 -0.00153 -0.00212 -0.00106

F7 moved by -0.01500 -0.00004 -0.00010; energy -82795.496321
F1 -0.00011 0.00199 -0.00173
F2 0.00046 -0.00090 0.00024
F3 0.00039 -0.00012 -0.00103
F4 -0.00060 -0.00287 -0.00127
F5 -0.00107 0.00163 0.00132
F6 0.00043 -0.00049 -0.00088
F7 0.12503 -0.04256 0.08855
F8 -0.00089 0.00046 -0.00307
F9 -0.00585 0.01286 -0.00779
F10 0.00281 -0.00201 0.00675
F11 -0.04280 -0.00822 0.00188
F12 0.00214 -0.00418 -0.00503
F13 0.00019 0.00056 -0.00002
F14 -0.00123 -0.00054 -0.00145
F15 0.00022 -0.00124 -0.00140
F16 0.00006 0.00118 -0.00090
F17 -0.00219 0.00067 0.00226
F18 0.00013 0.00062 -0.00301
F19 -0.00789 -0.00868 -0.00663
F20 -0.00067 0.00013 -0.00121
F21 0.00017 0.00180 -0.00222
F22 0.00225 0.01103 0.00329
F23 0.00646 0.00234 -0.00832
F24 -0.00057 -0.00045 0.00225
F25 0.00066 -0.00060 -0.00035
F26 -0.00155 0.00068 0.00140
F27 0.00049 -0.00054 -0.00076
F28 0.00080 -0.00058 -0.00007
F29 -0.00135 0.00051 -0.00053
F30 0.00326 0.00161 0.00153
F31 0.00050 -0.00012 -0.00044
F32 -0.00181 -0.00002 -0.00234
F33 0.00042 0.00206 0.00123
F34 -0.00125 -0.00072 0.00215
F35 0.00166 -0.00188 -0.00234
F36 0.00195 -0.00170 0.00086
Ti1 0.00002 -0.00561 -0.00266
Ti2 -0.00425 -0.00417 -0.00427
Ti3 -0.00322 -0.00013 0.00506
Ti4 0.00048 0.00458 0.00194
Ti5 0.00304 0.00284 0.00120
Ti6 0.00189 0.00092 0.00532
Co1 -0.03486 0.01904 -0.02342
Sb1 -0.04008 0.02003 -0.05073
Yb1 -0.00168 0.00388 0.00293
Au1 -0.00195 -0.00310 0.00372

F7 moved by -0.00138 0.01494 0.00002; energy -82795.496677
F1 -0.00023 0.00184 -0.00189
F2 0.00009 0.00059 -0.00028
F3 -0.00020 -0.00020 0.00001
F4 -0.00024 -0.00152 -0.00012
F5 -0.00253 0.00385 0.00218
F6 0.00057 -0.00067 -0.00148
F7 0.05355 -0.07353 0.05693
F8 -0.00047 -0.00130 -0.00242
F9 -0.01320 0.01353 -0.01231
F10 0.00160 -0.00016 -0.00934
F11 -0.00732 -0.00885 0.00598
F12 0.00329 -0.00298 0.01140
F13 0.00062 0.00167 0.00050
F14 -0.00012 -0.00004 -0.00005
F15 0.00018 -0.00104 -0.00135
F16 0.00014 0.00203 -0.00205
F17 -0.00177 0.00090 0.00164
F18 0.00016 0.00045 -0.00315
F19 0.00039 -0.00327 0.00074
F20 -0.00056 -0.00020 -0.00082
F21 0.00065 0.00550 -0.00470
F22 -0.00179 0.01847 0.00202
F23 0.00442 0.00127 -0.00787
F24 -0.00107 0.00034 0.00289
F25 0.00009 0.00022 0.00038
F26 -0.00085 -0.00025 -0.00240
F27 0.00067 -0.00038 0.00051
F28 0.00125 -0.00242 0.00048
F29 -0.00130 0.00048 -0.00054
F30 0.00305 0.00218 0.00127
F31 0.00052 -0.00009 -0.00024
F32 -0.00196 -0.00030 -0.00261
F33 0.00177 0.00427 0.00204
F34 -0.00150 -0.00038 0.00253
F35 0.00114 -0.00165 -0.00109
F36 0.00074 0.00064 0.00071
Ti1 -0.00056 -0.01224 -0.00037
Ti2 -0.00359 -0.01302 -0.00386
Ti3 -0.00104 0.00247 0.00764
Ti4 0.00138 0.00108 -0.00142
Ti5 0.00105 0.00061 -0.00381
Ti6 0.00152 0.00149 0.00555
Co1 -0.01958 0.01684 -0.01160
Sb1 -0.01489 0.04400 -0.03387
Yb1 -0.00186 0.00334 0.00019
Au1 -0.00220 -0.00355 0.00409

F7 moved by 0.00138 -0.01494 -0.00002; energy -82795.496665
F1 0.00018 -0.00129 0.00099
F2 0.00081 -0.00260 0.00082
F3 0.00028 -0.00003 -0.00063
F4 -0.00044 -0.00202 -0.00122
F5 0.00193 -0.00330 -0.00129
F6 -0.00023 -0.00014 0.00126
F7 -0.05321 0.07395 -0.05863
F8 0.00174 0.00118 0.00333
F9 0.01345 -0.01480 0.01273
F10 -0.00330 0.00090 0.01043
F11 0.00721 0.00869 -0.00672
F12 -0.00329 0.00196 -0.01039
F13 0.00029 0.00055 0.00034
F14 -0.00043 0.00005 -0.00086
F15 -0.00006 -0.00130 -0.00036
F16 -0.00048 -0.00055 -0.00008
F17 -0.00266 -0.00062 0.00444
F18 -0.00252 0.00046 0.00050
F19 0.00043 0.00352 -0.00001
F20 -0.00040 -0.00001 -0.00002
F21 0.00051 -0.00215 -0.00084
F22 -0.00212 -0.02069 -0.00198
F23 -0.00156 -0.00166 0.00706
F24 0.00000 -0.00034 -0.00067
F25 0.00046 -0.00021 -0.00037
F26 0.00164 0.00120 0.00410
F27 0.00050 -0.00022 -0.00029
F28 0.00006 0.00277 -0.00116
F29 -0.00125 0.00015 0.00046
F30 0.00201 -0.00028 0.00187
F31 0.00060 -0.00010 0.00020
F32 -0.00080 0.00067 0.00104
F33 -0.00285 -0.00391 -0.00161
F34 0.00130 0.00034 -0.00175
F35 0.00171 -0.00110 -0.00210
F36 0.00139 -0.00238 -0.00023
Ti1 0.00060 0.00723 -0.00258
Ti2 0.00411 0.01477 0.00320
Ti3 0.00459 -0.00257 -0.00790
Ti4 -0.00052 0.00368 0.00229
Ti5 -0.00293 -0.00392 0.00466
Ti6 0.00182 0.00236 -0.00147
Co1 0.01786 -0.01749 0.01124
Sb1 0.01658 -0.04192 0.03257
Yb1 -0.00171 0.00287 0.00116
Au1 -0.00128 -0.00166 -0.00146

F7 moved by -0.00213 -0.00604 0.01356; energy -82795.495749
F1 0.00055 -0.00439 0.00300
F2 0.00046 -0.00147 0.00047
F3 -0.00082 -0.00006 0.00146
F4 0.00030 0.00065 0.00055
F5 0.00159 -0.00266 -0.00155
F6 -0.00078 0.00002 0.00315
F7 -0.08285 0.06940 -0.20569
F8 0.00427 -0.00146 0.00670
F9 0.01003 -0.01184 0.00239
F10 -0.00473 -0.00881 0.02001
F11 0.00878 0.00689 -0.01332
F12 0.00418 0.00908 0.01027
F13 0.00105 0.00232 0.00151
F14 0.00145 0.00153 0.00171
F15 -0.00053 -0.00075 0.00067
F16 -0.00030 0.00003 -0.00189
F17 -0.00290 -0.00114 0.00464
F18 -0.00438 -0.00004 0.00314
F19 0.00672 0.00875 0.00498
F20 -0.00026 -0.00037 0.00152
F21 0.00075 -0.00069 -0.00336
F22 -0.00384 -0.01492 -0.00477
F23 -0.00328 -0.00528 0.01278
F24 -0.00033 0.00099 -0.00114
F25 -0.00086 0.00154 0.00101
F26 0.00046 -0.00069 0.00530
F27 0.00084 0.00025 0.00199
F28 -0.00095 0.00177 0.00229
F29 -0.00136 -0.00038 0.00111
F30 0.00167 -0.00087 0.00146
F31 0.00089 0.00021 0.00109
F32 0.00001 0.00060 0.00351
F33 -0.00263 -0.00332 -0.00187
F34 0.00083 0.00165 -0.00160
F35 0.00065 -0.00008 0.00025
F36 0.00103 -0.00159 -0.00122
Ti1 0.00114 0.00648 0.00109
Ti2 0.00380 0.01079 0.00770
Ti3 0.00811 0.00360 -0.01793
Ti4 0.00025 -0.00258 -0.00335
Ti5 -0.00250 -0.01230 -0.00334
Ti6 0.00201 0.00362 -0.00758
Co1 0.00408 -0.00667 0.01611
Sb1 0.05059 -0.04732 0.15633
Yb1 -0.00195 0.00057 -0.00495
Au1 -0.00122 -0.00101 -0.00459

F7 moved by 0.00213 0.00604 -0.01356; energy -82795.495828
F1 -0.00059 0.00495 -0.00389
F2 0.00043 -0.00052 0.00005
F3 0.00090 -0.00017 -0.00208
F4 -0.00099 -0.00418 -0.00189
F5 -0.00217 0.00317 0.00242
F6 0.00111 -0.00082 -0.00335
F7 0.07653 -0.06574 0.19263
F8 -0.00297 0.00133 -0.00577
F9 -0.01004 0.01085 -0.00245
F10 0.00281 0.00911 -0.01822
F11 -0.00876 -0.00695 0.01235
F12 -0.00416 -0.00981 -0.00927
F13 -0.00014 -0.00011 -0.00068
F14 -0.00200 -0.00152 -0.00260
F15 0.00064 -0.00159 -0.00236
F16 -0.00005 0.00143 -0.00021
F17 -0.00152 0.00140 0.00141
F18 0.00204 0.00095 -0.00581
F19 -0.00590 -0.00852 -0.00419
F20 -0.00070 0.00017 -0.00236
F21 0.00042 0.00408 -0.00222
F22 0.00004 0.01207 0.00485
F23 0.00610 0.00505 -0.01381
F24 -0.00073 -0.00098 0.00331
F25 0.00142 -0.00153 -0.00099
F26 0.00041 0.00168 -0.00360
F27 0.00033 -0.00084 -0.00177
F28 0.00229 -0.00145 -0.00301
F29 -0.00120 0.00101 -0.00118
F30 0.00338 0.00275 0.00166
F31 0.00025 -0.00039 -0.00112
F32 -0.00277 -0.00023 -0.00509
F33 0.00154 0.00365 0.00227
F34 -0.00106 -0.00170 0.00241
F35 0.00221 -0.00268 -0.00344
F36 0.00109 -0.00016 0.00170
Ti1 -0.00109 -0.01146 -0.00392
Ti2 -0.00320 -0.00890 -0.00831
Ti3 -0.00463 -0.00372 0.01769
Ti4 0.00062 0.00730 0.00426
Ti5 0.00061 0.00903 0.00410
Ti6 0.00134 0.00020 0.01161
Co1 -0.00540 0.00617 -0.01616
Sb1 -0.04253 0.04616 -0.14642
Yb1 -0.00164 0.00563 0.00628
Au1 -0.00225 -0.00418 0.00724

F8 moved by 0.01500 0.00004 0.00010; energy -82795.496384
F1 0.00024 -0.00044 0.00016
F2 0.00059 -0.00108 0.00001
F3 0.00027 0.00012 -0.00065
F4 0.00013 -0.00142 -0.00092
F5 -0.00005 0.00003 0.00028
F6 0.00360 -0.00058 -0.00221
F7 0.00136 -0.00052 0.00309
F8 -0.11617 0.03953 -0.14655
F9 -0.00425 -0.00010 0.00123
F10 0.02417 0.00155 0.00899
F11 -0.00024 0.00273 -0.00714
F12 0.00098 -0.00896 0.00603
F13 0.00023 0.00062 0.00012
F14 0.00005 0.00034 0.00001
F15 -0.00010 -0.00089 -0.00019
F16 -0.00019 0.00061 -0.00062
F17 -0.00025 -0.00445 0.00094
F18 -0.00156 0.00027 -0.00087
F19 0.00059 0.00029 0.00067
F20 0.00183 0.00392 0.00623
F21 0.00066 0.00286 -0.00323
F22 -0.00177 -0.00172 0.00028
F23 0.00106 -0.00036 0.00022
F24 0.00002 -0.00055 0.00053
F25 0.00004 0.00022 0.00039
F26 0.00051 0.00048 0.00134
F27 0.00059 -0.00029 -0.00047
F28 0.00070 -0.00014 -0.00007
F29 -0.00115 -0.00098 0.00325
F30 0.00302 0.00167 0.00149
F31 0.00116 0.00031 0.00011
F32 -0.00122 0.00009 -0.00042
F33 -0.00071 0.00003 -0.00004
F34 -0.00038 -0.00012 0.00108
F35 0.00119 -0.00119 -0.00124
F36 0.00109 -0.00121 0.00048
Ti1 -0.00253 -0.00315 0.00164
Ti2 0.00016 0.00220 -0.00110
Ti3 0.00211 0.00078 -0.00178
Ti4 -0.00088 0.00277 0.00227
Ti5 -0.00072 -0.00191 -0.00130
Ti6 -0.00323 0.00338 -0.00152
Co1 -0.00183 -0.00008 -0.00053
Sb1 0.09170 -0.03602 0.12939
Yb1 -0.00067 0.00128 -0.00007
Au1 -0.00015 0.00009 0.00078

F8 moved by -0.01500 -0.00004 -0.00010; energy -82795.496362
F1 -0.00028 0.00098 -0.00103
F2 0.00030 -0.00092 0.00051
F3 -0.00022 -0.00041 0.00007
F4 -0.00080 -0.00208 -0.00041
F5 -0.00053 0.00049 0.00059
F6 -0.00330 -0.00025 0.00209
F7 -0.00168 0.00148 -0.00460
F8 0.11798 -0.04115 0.15261
F9 0.00413 -0.00063 -0.00109
F10 -0.02617 -0.00095 -0.00847
F11 0.00029 -0.00289 0.00646
F12 -0.00091 0.00810 -0.00511
F13 0.00068 0.00160 0.00072
F14 -0.00064 -0.00028 -0.00095
F15 0.00018 -0.00134 -0.00149
F16 -0.00015 0.00086 -0.00149
F17 -0.00419 0.00467 0.00511
F18 -0.00081 0.00064 -0.00177
F19 0.00022 -0.00003 0.00001
F20 -0.00284 -0.00399 -0.00692
F21 0.00051 0.00051 -0.00233
F22 -0.00197 -0.00112 -0.00024
F23 0.00171 -0.00007 -0.00096
F24 -0.00108 0.00056 0.00164
F25 0.00046 -0.00022 -0.00032
F26 0.00022 0.00053 0.00041
F27 0.00057 -0.00025 0.00064
F28 0.00061 0.00050 -0.00062
F29 -0.00144 0.00160 -0.00331
F30 0.00205 0.00022 0.00164
F31 -0.00009 -0.00052 -0.00018
F32 -0.00154 0.00028 -0.00114
F33 -0.00038 0.00030 0.00045
F34 0.00016 0.00008 -0.00027
F35 0.00165 -0.00154 -0.00188
F36 0.00101 -0.00053 -0.00001
Ti1 0.00258 -0.00182 -0.00450
Ti2 0.00045 -0.00035 0.00050
Ti3 0.00151 -0.00089 0.00149
Ti4 0.00173 0.00191 -0.00139
Ti5 -0.00114 -0.00139 0.00208
Ti6 0.00655 0.00045 0.00545
Co1 0.00108 -0.00073 0.00072
Sb1 -0.09049 0.03913 -0.13587
Yb1 -0.00266 0.00480 0.00136
Au1 -0.00330 -0.00528 0.00185

F8 moved by -0.00138 0.01494 0.00002; energy -82795.496712
F1 -0.00016 0.00041 -0.00087
F2 -0.00059 0.00205 -0.00082
F3 -0.00032 0.00027 0.00045
F4 0.00068 0.00163 0.00128
F5 -0.00178 0.00249 0.00147
F6 0.00156 -0.00204 -0.00212
F7 -0.00080 -0.00074 -0.00326
F8 0.05114 -0.06803 0.07982
F9 0.00345 -0.00176 0.01337
F10 -0.00180 -0.00667 0.00166
F11 0.00302 -0.00015 -0.00849
F12 -0.01277 0.01363 -0.01292
F13 0.00179 0.00442 0.00135
F14 -0.00011 0.00009 -0.00010
F15 0.00040 -0.00210 -0.00103
F16 -0.00014 0.00126 -0.00168
F17 -0.00735 0.00998 0.00599
F18 -0.00019 0.00077 -0.00263
F19 0.00005 -0.00087 -0.00030
F20 0.00391 0.00015 0.00623
F21 0.00052 0.00120 -0.00194
F22 -0.00136 0.00016 -0.00044
F23 0.00213 -0.00011 -0.00147
F24 -0.00078 0.00183 0.00081
F25 0.00017 -0.00002 0.00027
F26 -0.00036 0.00059 -0.00073
F27 0.00030 0.00056 0.00099
F28 0.00063 0.00048 -0.00062
F29 -0.00370 -0.00058 -0.00569
F30 0.00402 0.00244 0.00277
F31 -0.00031 -0.00132 0.00013
F32 -0.00183 0.00026 -0.00183
F33 0.00097 0.00248 0.00137
F34 -0.00047 -0.00024 0.00122
F35 0.00126 -0.00113 -0.00126
F36 0.00029 0.00067 -0.00035
Ti1 0.00131 -0.00845 -0.00739
Ti2 0.00086 -0.00549 0.00118
Ti3 0.00109 -0.00038 0.00356
Ti4 0.00073 -0.00669 -0.00317
Ti5 -0.00020 -0.00097 -0.00044
Ti6 0.00293 0.00973 0.00396
Co1 -0.00103 -0.00092 0.00396
Sb1 -0.04265 0.05472 -0.07555
Yb1 -0.00182 0.00326 -0.00211
Au1 -0.00264 -0.00685 0.00542

F8 moved by 0.00138 -0.01494 -0.00002; energy -82795.496711
F1 0.00012 0.00014 -0.00001
F2 0.00150 -0.00406 0.00135
F3 0.00037 -0.00057 -0.00103
F4 -0.00136 -0.00515 -0.00261
F5 0.00121 -0.00198 -0.00061
F6 -0.00123 0.00125 0.00191
F7 0.00049 0.00167 0.00179
F8 -0.04972 0.06903 -0.07823
F9 -0.00368 0.00107 -0.01347
F10 0.00024 0.00731 -0.00052
F11 -0.00293 -0.00007 0.00780
F12 0.01234 -0.01415 0.01344
F13 -0.00088 -0.00221 -0.00052
F14 -0.00049 -0.00004 -0.00084
F15 -0.00032 -0.00013 -0.00066
F16 -0.00020 0.00021 -0.00044
F17 0.00316 -0.01015 -0.00005
F18 -0.00219 0.00014 0.00000
F19 0.00077 0.00113 0.00099
F20 -0.00482 -0.00030 -0.00694
F21 0.00065 0.00222 -0.00365
F22 -0.00239 -0.00300 0.00047
F23 0.00063 -0.00032 0.00074
F24 -0.00028 -0.00182 0.00136
F25 0.00033 0.00002 -0.00019
F26 0.00109 0.00042 0.00248
F27 0.00087 -0.00111 -0.00081
F28 0.00068 -0.00013 -0.00006
F29 0.00118 0.00125 0.00573
F30 0.00102 -0.00057 0.00033
F31 0.00138 0.00111 -0.00020
F32 -0.00092 0.00011 0.00029
F33 -0.00208 -0.00215 -0.00097
F34 0.00025 0.00020 -0.00041
F35 0.00158 -0.00160 -0.00186
F36 0.00183 -0.00240 0.00082
Ti1 -0.00129 0.00342 0.00464
Ti2 -0.00025 0.00734 -0.00176
Ti3 0.00255 0.00027 -0.00388
Ti4 0.00014 0.01141 0.00403
Ti5 -0.00166 -0.00234 0.00121
Ti6 0.00038 -0.00595 0.00005
Co1 0.00028 0.00014 -0.00379
Sb1 0.04403 -0.05412 0.07355
Yb1 -0.00152 0.00284 0.00339
Au1 -0.00085 0.00165 -0.00282

F8 moved by -0.00213 -0.00604 0.01356; energy -82795.495246
F1 0.00095 -0.00315 0.00261
F2 0.00062 -0.00154 -0.00043
F3 0.00095 0.00047 -0.00170
F4 -0.00097 -0.00418 -0.00314
F5 0.00073 -0.00098 -0.00051
F6 -0.00328 -0.00015 0.00394
F7 0.00300 -0.00119 0.00530
F8 -0.12714 0.07834 -0.27950
F9 0.00366 0.00801 0.00929
F10 -0.00018 0.00371 -0.00448
F11 -0.00573 -0.00700 0.01513
F12 0.00862 -0.01094 0.00215
F13 -0.00090 -0.00195 -0.00093
F14 0.00113 0.00129 0.00142
F15 -0.00139 0.00092 0.00155
F16 -0.00027 0.00021 0.00058
F17 0.00249 -0.00477 -0.00346
F18 -0.00299 -0.00049 0.00130
F19 0.00139 0.00244 0.00305
F20 0.00205 0.00580 0.00422
F21 0.00052 0.00458 -0.00519
F22 -0.00291 -0.00402 0.00024
F23 -0.00053 -0.00085 0.00254
F24 0.00049 -0.00116 -0.00061
F25 -0.00070 0.00120 0.00149
F26 0.00228 -0.00005 0.00487
F27 -0.00031 0.00066 -0.00191
F28 0.00095 -0.00123 0.00093
F29 0.00231 -0.00397 0.01286
F30 0.00112 0.00027 -0.00102
F31 0.00219 0.00226 0.00138
F32 -0.00056 -0.00022 0.00135
F33 -0.00159 -0.00068 -0.00085
F34 -0.00103 -0.00024 0.00276
F35 0.00053 -0.00076 -0.00007
F36 0.00197 -0.00252 0.00064
Ti1 -0.00102 -0.00305 0.00905
Ti2 -0.00018 0.00606 -0.00167
Ti3 0.00293 0.00394 -0.00958
Ti4 0.00054 0.00677 0.00831
Ti5 -0.00076 -0.00395 -0.00702
Ti6 -0.00148 -0.00314 -0.01004
Co1 0.00107 0.00282 -0.00869
Sb1 0.11349 -0.07058 0.24564
Yb1 -0.00091 -0.00409 -0.00197
Au1 -0.00115 0.00713 0.00020

F8 moved by 0.00213 0.00604 -0.01356; energy -82795.495162
F1 -0.00099 0.00369 -0.00349
F2 0.00028 -0.00046 0.00096
F3 -0.00089 -0.00076 0.00111
F4 0.00027 0.00063 0.00180
F5 -0.00132 0.00151 0.00139
F6 0.00353 -0.00065 -0.00409
F7 -0.00331 0.00212 -0.00676
F8 0.13949 -0.08234 0.29659
F9 -0.00392 -0.00905 -0.00939
F10 -0.00142 -0.00315 0.00576
F11 0.00604 0.00709 -0.01636
F12 -0.00882 0.01019 -0.00109
F13 0.00180 0.00415 0.00176
F14 -0.00173 -0.00124 -0.00237
F15 0.00146 -0.00314 -0.00323
F16 -0.00008 0.00126 -0.00269
F17 -0.00687 0.00506 0.00943
F18 0.00062 0.00139 -0.00394
F19 -0.00058 -0.00220 -0.00238
F20 -0.00304 -0.00587 -0.00507
F21 0.00065 -0.00118 -0.00036
F22 -0.00082 0.00121 -0.00020
F23 0.00329 0.00043 -0.00328
F24 -0.00155 0.00117 0.00279
F25 0.00120 -0.00121 -0.00142
F26 -0.00156 0.00106 -0.00314
F27 0.00147 -0.00120 0.00207
F28 0.00036 0.00158 -0.00161
F29 -0.00468 0.00444 -0.01230
F30 0.00394 0.00163 0.00414
F31 -0.00111 -0.00245 -0.00145
F32 -0.00220 0.00059 -0.00291
F33 0.00051 0.00103 0.00127
F34 0.00081 0.00019 -0.00195
F35 0.00232 -0.00197 -0.00306
F36 0.00013 0.00079 -0.00017
Ti1 0.00106 -0.00202 -0.01195
Ti2 0.00078 -0.00424 0.00104
Ti3 0.00070 -0.00404 0.00929
Ti4 0.00035 -0.00202 -0.00739
Ti5 -0.00110 0.00066 0.00782
Ti6 0.00478 0.00683 0.01406
Co1 -0.00188 -0.00364 0.00893
Sb1 -0.12318 0.07624 -0.26387
Yb1 -0.00243 0.01016 0.00330
Au1 -0.00235 -0.01226 0.00247

F9 moved by 0.01500 0.00004 0.00010; energy -82795.496701
F1 -0.00006 0.00038 -0.00056
F2 0.00079 -0.00133 0.00051
F3 0.00005 -0.00021 -0.00035
F4 -0.00039 -0.00205 -0.00071
F5 -0.00005 -0.00028 0.00044
F6 0.00034 -0.00046 -0.00081
F7 0.00555 -0.01231 0.00539
F8 -0.00359 0.00316 0.00552
F9 -0.07479 0.08516 0.04083
F10 0.01030 -0.00817 -0.00904
F11 0.00329 0.01566 -0.00151
F12 -0.00095 -0.00246 -0.00006
F13 0.00035 0.00096 0.00036
F14 -0.00055 -0.00011 -0.00088
F15 0.00020 -0.00129 -0.00106
F16 -0.00021 0.00056 -0.00109
F17 -0.00093 -0.00177 0.00633
F18 -0.00138 0.00051 -0.00118
F19 0.00104 0.00056 -0.00054
F20 -0.00033 -0.00023 -0.00061
F21 0.01704 -0.00180 -0.00351
F22 -0.00197 -0.00242 -0.00016
F23 0.00113 -0.00036 0.00025
F24 -0.00058 -0.00021 0.00128
F25 0.00039 -0.00015 -0.00021
F26 0.00018 0.00057 0.00082
F27 0.00063 -0.00042 0.00001
F28 0.00037 0.00065 -0.00037
F29 -0.00102 0.00059 0.00006
F30 0.00586 0.00520 -0.00041
F31 0.00040 -0.00028 -0.00017
F32 -0.00131 0.00026 -0.00064
F33 -0.00037 -0.00106 0.00005
F34 -0.00137 0.00050 0.00023
F35 0.00160 -0.00139 -0.00192
F36 0.00099 -0.00099 0.00024
Ti1 -0.00542 -0.00077 -0.00431
Ti2 0.00091 0.00282 -0.00017
Ti3 0.00236 -0.00044 -0.00073
Ti4 0.00030 0.00321 0.00049
Ti5 -0.00083 -0.00188 0.00271
Ti6 0.00105 0.00222 0.00325
Co1 -0.00471 -0.00060 0.00084
Sb1 0.04834 -0.08019 -0.04027
Yb1 -0.00169 0.00352 0.00125
Au1 -0.00093 -0.00281 0.00052

F9 moved by -0.01500 -0.00004 -0.00010; energy -82795.496711
F1 0.00001 0.00018 -0.00033
F2 0.00012 -0.00069 0.00004
F3 0.00000 -0.00009 -0.00022
F4 -0.00029 -0.00147 -0.00062
F5 -0.00052 0.00078 0.00043
F6 -0.00001 -0.00034 0.00061
F7 -0.00587 0.01347 -0.00703
F8 0.00486 -0.00339 -0.00465
F9 0.07325 -0.08594 -0.04093
F10 -0.01221 0.00908 0.01040
F11 -0.00328 -0.01567 0.00084
F12 0.00095 0.00141 0.00099
F13 0.00056 0.00126 0.00049
F14 -0.00006 0.00015 -0.00008
F15 -0.00012 -0.00095 -0.00063
F16 -0.00014 0.00090 -0.00103
F17 -0.00352 0.00202 -0.00016
F18 -0.00100 0.00040 -0.00147
F19 -0.00022 -0.00030 0.00120
F20 -0.00066 0.00004 -0.00021
F21 -0.01555 0.00476 -0.00212
F22 -0.00177 -0.00042 0.00020
F23 0.00165 -0.00006 -0.00099
F24 -0.00048 0.00021 0.00091
F25 0.00011 0.00014 0.00028
F26 0.00056 0.00044 0.00092
F27 0.00054 -0.00013 0.00017
F28 0.00093 -0.00028 -0.00031
F29 -0.00153 0.00005 -0.00013
F30 -0.00078 -0.00336 0.00362
F31 0.00066 0.00006 0.00010
F32 -0.00144 0.00012 -0.00092
F33 -0.00074 0.00136 0.00035
F34 0.00116 -0.00050 0.00064
F35 0.00125 -0.00133 -0.00122
F36 0.00113 -0.00075 0.00023
Ti1 0.00541 -0.00414 0.00129
Ti2 -0.00030 -0.00093 -0.00042
Ti3 0.00126 0.00031 0.00045
Ti4 0.00056 0.00152 0.00037
Ti5 -0.00102 -0.00143 -0.00187
Ti6 0.00231 0.00162 0.00079
Co1 0.00396 -0.00021 -0.00065
Sb1 -0.04553 0.08195 0.03861
Yb1 -0.00166 0.00258 0.00005
Au1 -0.00253 -0.00242 0.00208

F9 moved by -0.00138 0.01494 0.00002; energy -82795.494539
F1 0.00003 0.00035 -0.00043
F2 -0.00072 0.00312 -0.00206
F3 0.00001 0.00038 -0.00019
F4 0.00064 0.00127 0.00099
F5 -0.00251 0.00414 0.00180
F6 0.00002 -0.00085 0.00065
F7 -0.01420 0.01476 -0.01032
F8 0.00130 -0.00186 0.00890
F9 0.09775 -0.35849 -0.14854
F10 -0.00615 -0.00277 0.00413
F11 0.01210 0.01930 -0.00469
F12 -0.00109 0.00433 0.00255
F13 0.00092 0.00261 0.00037
F14 0.00040 0.00032 0.00087
F15 -0.00040 -0.00056 -0.00009
F16 -0.00008 0.00190 -0.00102
F17 -0.00224 0.00131 -0.00471
F18 -0.00019 0.00028 -0.00255
F19 -0.00138 -0.00453 -0.00223
F20 -0.00033 0.00025 0.00088
F21 -0.00475 0.00609 -0.00406
F22 0.00067 0.00448 0.00088
F23 0.00272 0.00010 -0.00269
F24 -0.00025 0.00163 0.00028
F25 -0.00022 0.00023 0.00109
F26 -0.00086 0.00081 -0.00171
F27 0.00020 0.00062 0.00027
F28 0.00140 -0.00192 -0.00032
F29 -0.00178 -0.00104 0.00017
F30 0.00835 0.00593 -0.00423
F31 0.00085 0.00039 0.00049
F32 -0.00188 -0.00022 -0.00212
F33 0.00115 0.00769 0.00196
F34 -0.00246 -0.00101 0.01231
F35 0.00065 -0.00145 -0.00039
F36 -0.00063 0.00217 0.00013
Ti1 0.00001 -0.01418 0.00511
Ti2 -0.00046 -0.01334 -0.00199
Ti3 0.00077 0.00167 0.00471
Ti4 0.00079 -0.00547 0.00019
Ti5 0.00329 0.00515 -0.00581
Ti6 0.00183 0.00196 -0.00128
Co1 0.00127 -0.00348 0.00910
Sb1 -0.09028 0.31786 0.13966
Yb1 -0.00158 0.00104 -0.00204
Au1 -0.00265 -0.00098 0.00604

F9 moved by 0.00138 -0.01494 -0.00002; energy -82795.494665
F1 -0.00008 0.00021 -0.00047
F2 0.00162 -0.00512 0.00260
F3 0.00003 -0.00067 -0.00038
F4 -0.00133 -0.00479 -0.00232
F5 0.00191 -0.00362 -0.00091
F6 0.00032 0.00005 -0.00087
F7 0.01340 -0.01339 0.00839
F8 0.00010 0.00151 -0.00782
F9 -0.09034 0.33519 0.13609
F10 0.00439 0.00322 -0.00305
F11 -0.01149 -0.01883 0.00389
F12 0.00108 -0.00544 -0.00162
F13 -0.00001 -0.00039 0.00047
F14 -0.00101 -0.00028 -0.00183
F15 0.00049 -0.00168 -0.00160
F16 -0.00026 -0.00043 -0.00112
F17 -0.00215 -0.00105 0.01091
F18 -0.00218 0.00064 -0.00010
F19 0.00217 0.00477 0.00293
F20 -0.00066 -0.00045 -0.00171
F21 0.00609 -0.00261 -0.00156
F22 -0.00439 -0.00729 -0.00084
F23 0.00007 -0.00052 0.00192
F24 -0.00081 -0.00162 0.00193
F25 0.00073 -0.00024 -0.00101
F26 0.00159 0.00019 0.00343
F27 0.00098 -0.00117 -0.00008
F28 -0.00009 0.00227 -0.00035
F29 -0.00077 0.00168 -0.00024
F30 -0.00341 -0.00410 0.00752
F31 0.00021 -0.00060 -0.00056
F32 -0.00088 0.00059 0.00056
F33 -0.00219 -0.00751 -0.00155
F34 0.00222 0.00103 -0.01159
F35 0.00219 -0.00126 -0.00274
F36 0.00274 -0.00391 0.00034
Ti1 -0.00005 0.00912 -0.00804
Ti2 0.00108 0.01521 0.00141
Ti3 0.00285 -0.00178 -0.00497
Ti4 0.00007 0.01017 0.00065
Ti5 -0.00514 -0.00848 0.00655
Ti6 0.00152 0.00188 0.00534
Co1 -0.00200 0.00269 -0.00882
Sb1 0.08399 -0.29396 -0.12863
Yb1 -0.00177 0.00506 0.00333
Au1 -0.00081 -0.00425 -0.00342

F9 moved by -0.00213 -0.00604 0.01356; energy -82795.496845
F1 0.00026 -0.00119 0.00075
F2 0.00069 -0.00248 0.00067
F3 -0.00031 -0.00034 0.00042
F4 -0.00046 -0.00209 -0.00106
F5 0.00079 -0.00126 -0.00080
F6 -0.00041 0.00019 0.00130
F7 0.01140 -0.01350 0.00067
F8 0.00213 0.01243 0.01127
F9 0.01302 -0.00021 -0.05903
F10 -0.00727 0.00768 0.00056
F11 -0.00547 -0.01276 -0.00524
F12 0.00009 0.00114 -0.00157
F13 0.00018 0.00023 0.00055
F14 0.00099 0.00084 0.00142
F15 -0.00050 -0.00032 0.00010
F16 -0.00017 0.00063 -0.00143
F17 0.00027 -0.00345 0.00637
F18 -0.00240 0.00014 0.00040
F19 0.00051 0.00134 0.00269
F20 -0.00039 0.00059 0.00066
F21 -0.00102 0.00456 -0.00653
F22 -0.00295 -0.00411 -0.00067
F23 0.00036 -0.00082 0.00129
F24 -0.00038 -0.00027 0.00052
F25 -0.00074 0.00109 0.00097
F26 0.00119 -0.00006 0.00261
F27 0.00088 -0.00036 0.00057
F28 0.00098 -0.00128 0.00076
F29 -0.00086 0.00044 0.00085
F30 -0.00584 -0.00742 0.00500
F31 0.00111 0.00066 0.00058
F32 -0.00079 0.00011 0.00083
F33 -0.00181 -0.00217 -0.00122
F34 -0.00106 0.00501 0.01272
F35 0.00058 -0.00099 0.00009
F36 0.00157 -0.00182 0.00001
Ti1 0.00248 0.00144 0.00751
Ti2 0.00059 0.00518 0.00210
Ti3 0.00265 0.00260 -0.00567
Ti4 0.00022 0.00408 -0.00006
Ti5 0.00057 -0.00352 -0.00690
Ti6 0.00124 0.00059 -0.00273
Co1 -0.00127 0.00355 -0.00291
Sb1 -0.00803 0.00607 0.03665
Yb1 -0.00154 0.00079 -0.00245
Au1 -0.00109 -0.00096 -0.00257

F9 moved by 0.00213 0.00604 -0.01356; energy -82795.496838
F1 -0.00030 0.00175 -0.00165
F2 0.00020 0.00047 -0.00013
F3 0.00037 0.00004 -0.00101
F4 -0.00023 -0.00144 -0.00027
F5 -0.00137 0.00177 0.00167
F6 0.00074 -0.00099 -0.00151
F7 -0.01198 0.01473 -0.00221
F8 -0.00074 -0.01231 -0.01010
F9 -0.01376 0.00166 0.06026
F10 0.00558 -0.00697 0.00044
F11 0.00561 0.01272 0.00472
F12 -0.00011 -0.00219 0.00250
F13 0.00073 0.00200 0.00029
F14 -0.00160 -0.00080 -0.00239
F15 0.00058 -0.00193 -0.00179
F16 -0.00017 0.00083 -0.00068
F17 -0.00460 0.00364 -0.00018
F18 0.00004 0.00078 -0.00305
F19 0.00033 -0.00107 -0.00205
F20 -0.00060 -0.00078 -0.00148
F21 0.00220 -0.00114 0.00099
F22 -0.00079 0.00127 0.00071
F23 0.00240 0.00040 -0.00203
F24 -0.00068 0.00028 0.00166
F25 0.00126 -0.00111 -0.00091
F26 -0.00046 0.00108 -0.00087
F27 0.00029 -0.00018 -0.00040
F28 0.00032 0.00167 -0.00145
F29 -0.00169 0.00020 -0.00092
F30 0.01062 0.00900 -0.00167
F31 -0.00006 -0.00089 -0.00066
F32 -0.00197 0.00027 -0.00239
F33 0.00071 0.00249 0.00163
F34 0.00083 -0.00528 -0.01230
F35 0.00228 -0.00174 -0.00324
F36 0.00055 0.00008 0.00047
Ti1 -0.00240 -0.00648 -0.01034
Ti2 0.00001 -0.00331 -0.00270
Ti3 0.00097 -0.00275 0.00541
Ti4 0.00064 0.00064 0.00093
Ti5 -0.00245 0.00021 0.00774
Ti6 0.00211 0.00325 0.00679
Co1 0.00051 -0.00439 0.00308
Sb1 0.01029 -0.00648 -0.03980
Yb1 -0.00180 0.00532 0.00377
Au1 -0.00239 -0.00426 0.00518

F10 moved by 0.01500 0.00004 0.00010; energy -82795.494739
F1 -0.00005 0.00085 -0.00102
F2 0.00017 -0.00011 -0.00009
F3 0.00003 -0.00008 -0.00030
F4 -0.00046 -0.00211 -0.00063
F5 -0.00118 0.00136 0.00097
F6 -0.00005 -0.00100 -0.00264
F7 -0.00388 0.00252 -0.00446
F8 0.02598 0.00125 0.00589
F9 0.01121 -0.00473 -0.00734
F10 -0.33901 -0.10726 0.10268
F11 0.01458 -0.00207 0.00177
F12 0.00165 0.00788 -0.00015
F13 0.00065 0.00168 0.00054
F14 -0.00053 -0.00016 -0.00082
F15 0.00042 -0.00152 -0.00129
F16 -0.00019 0.00087 -0.00122
F17 0.00010 0.00197 0.00178
F18 -0.00083 0.00052 -0.00182
F19 0.00040 -0.00004 0.00022
F20 0.00039 -0.00044 -0.00014
F21 0.00116 0.00692 0.00051
F22 -0.00184 -0.00072 -0.00002
F23 0.00177 0.00001 -0.00108
F24 -0.00108 0.00082 0.00134
F25 0.00049 -0.00026 -0.00012
F26 0.00023 0.00057 0.00044
F27 0.00026 -0.00004 0.00035
F28 0.00065 0.00051 -0.00064
F29 -0.00089 0.00018 0.00029
F30 0.00095 0.00058 0.00155
F31 0.00010 -0.00063 -0.00021
F32 -0.00154 0.00023 -0.00128
F33 0.00038 0.00085 0.00075
F34 0.00025 0.00001 -0.00060
F35 0.00160 -0.00143 -0.00184
F36 0.00088 -0.00035 -0.00002
Ti1 -0.00060 -0.01204 -0.00284
Ti2 0.00080 -0.00134 0.00010
Ti3 0.00139 -0.00087 0.00171
Ti4 0.00184 0.00125 -0.00021
Ti5 -0.00175 -0.00152 0.00190
Ti6 -0.00054 0.00365 0.00529
Co1 0.00130 -0.00007 -0.00090
Sb1 0.28890 0.10300 -0.09936
Yb1 -0.00184 0.00373 0.00064
Au1 -0.00226 -0.00237 0.00237

F10 moved by -0.01500 -0.00004 -0.00010; energy -82795.494869
F1 0.00001 -0.00029 0.00013
F2 0.00074 -0.00188 0.00062
F3 0.00003 -0.00021 -0.00028
F4 -0.00022 -0.00139 -0.00070
F5 0.00059 -0.00084 -0.00009
F6 0.00043 0.00020 0.00234
F7 0.00334 -0.00159 0.00292
F8 -0.02441 -0.00133 -0.00448
F9 -0.01124 0.00373 0.00707
F10 0.31615 0.09829 -0.09241
F11 -0.01468 0.00213 -0.00268
F12 -0.00184 -0.00867 0.00115
F13 0.00026 0.00055 0.00030
F14 -0.00007 0.00021 -0.00013
F15 -0.00033 -0.00072 -0.00040
F16 -0.00016 0.00060 -0.00090
F17 -0.00455 -0.00178 0.00431
F18 -0.00154 0.00039 -0.00084
F19 0.00041 0.00030 0.00045
F20 -0.00137 0.00026 -0.00065
F21 0.00008 -0.00350 -0.00606
F22 -0.00189 -0.00210 0.00006
F23 0.00100 -0.00043 0.00033
F24 0.00002 -0.00081 0.00083
F25 0.00002 0.00025 0.00019
F26 0.00048 0.00044 0.00128
F27 0.00090 -0.00050 -0.00018
F28 0.00065 -0.00014 -0.00005
F29 -0.00166 0.00045 -0.00034
F30 0.00411 0.00138 0.00160
F31 0.00096 0.00041 0.00013
F32 -0.00122 0.00014 -0.00028
F33 -0.00147 -0.00051 -0.00034
F34 -0.00046 -0.00005 0.00138
F35 0.00125 -0.00130 -0.00129
F36 0.00122 -0.00138 0.00049
Ti1 0.00052 0.00704 -0.00003
Ti2 -0.00018 0.00318 -0.00070
Ti3 0.00224 0.00075 -0.00197
Ti4 -0.00098 0.00344 0.00108
Ti5 -0.00012 -0.00179 -0.00107
Ti6 0.00382 0.00021 -0.00126
Co1 -0.00211 -0.00075 0.00112
Sb1 -0.26605 -0.09190 0.08851
Yb1 -0.00149 0.00237 0.00065
Au1 -0.00119 -0.00283 0.00024

F10 moved by -0.00138 0.01494 0.00002; energy -82795.496745
F1 -0.00006 0.00061 -0.00087
F2 -0.00042 0.00263 -0.00148
F3 -0.00027 0.00020 0.00026
F4 0.00060 0.00148 0.00114
F5 -0.00223 0.00328 0.00178
F6 0.00105 -0.00207 -0.00411
F7 0.00256 -0.00008 -0.01003
F8 -0.00045 -0.00707 0.00090
F9 -0.00973 -0.00374 0.00567
F10 -0.07290 -0.07550 0.02924
F11 -0.00392 0.00036 -0.00485
F12 0.01545 0.01498 -0.00066
F13 0.00130 0.00351 0.00086
F14 -0.00012 0.00005 -0.00011
F15 0.00031 -0.00153 -0.00097
F16 -0.00016 0.00136 -0.00141
F17 0.00035 0.00167 0.00049
F18 -0.00052 0.00051 -0.00221
F19 -0.00007 -0.00120 -0.00020
F20 -0.00021 -0.00114 0.00046
F21 0.00296 0.01068 0.00290
F22 -0.00111 0.00085 -0.00015
F23 0.00205 -0.00001 -0.00150
F24 -0.00075 0.00184 0.00052
F25 0.00024 -0.00009 0.00042
F26 -0.00010 0.00062 -0.00040
F27 0.00038 0.00044 0.00093
F28 0.00083 -0.00006 -0.00054
F29 -0.00163 -0.00040 -0.00035
F30 0.00202 0.01053 0.00162
F31 0.00007 -0.00073 0.00011
F32 -0.00171 0.00016 -0.00165
F33 0.00169 0.00326 0.00150
F34 -0.00057 -0.00053 0.00143
F35 0.00124 -0.00131 -0.00119
F36 0.00015 0.00093 -0.00032
Ti1 -0.00583 -0.01709 -0.00232
Ti2 0.00096 -0.00716 0.00046
Ti3 0.00118 -0.00017 0.00295
Ti4 0.00109 -0.00634 -0.00209
Ti5 -0.00040 0.00000 -0.00116
Ti6 0.00093 0.00559 0.00274
Co1 0.00102 -0.00137 0.00395
Sb1 0.06866 0.06217 -0.02510
Yb1 -0.00189 0.00332 -0.00129
Au1 -0.00204 -0.00338 0.00470

F10 moved by 0.00138 -0.01494 -0.00002; energy -82795.496727
F1 0.00001 -0.00006 -0.00002
F2 0.00132 -0.00464 0.00202
F3 0.00031 -0.00050 -0.00082
F4 -0.00128 -0.00499 -0.00247
F5 0.00166 -0.00278 -0.00092
F6 -0.00072 0.00130 0.00390
F7 -0.00288 0.00095 0.00846
F8 0.00164 0.00691 0.00003
F9 0.00959 0.00306 -0.00572
F10 0.07109 0.07750 -0.02788
F11 0.00384 -0.00055 0.00412
F12 -0.01498 -0.01548 0.00157
F13 -0.00039 -0.00128 -0.00001
F14 -0.00048 0.00000 -0.00083
F15 -0.00023 -0.00071 -0.00072
F16 -0.00018 0.00011 -0.00071
F17 -0.00485 -0.00144 0.00563
F18 -0.00186 0.00040 -0.00043
F19 0.00088 0.00147 0.00089
F20 -0.00079 0.00095 -0.00128
F21 -0.00187 -0.00749 -0.00873
F22 -0.00264 -0.00370 0.00017
F23 0.00071 -0.00041 0.00076
F24 -0.00032 -0.00183 0.00166
F25 0.00026 0.00009 -0.00035
F26 0.00083 0.00039 0.00215
F27 0.00079 -0.00098 -0.00075
F28 0.00047 0.00042 -0.00014
F29 -0.00092 0.00105 0.00027
F30 0.00315 -0.00905 0.00154
F31 0.00099 0.00051 -0.00018
F32 -0.00105 0.00022 0.00010
F33 -0.00280 -0.00294 -0.00110
F34 0.00036 0.00049 -0.00064
F35 0.00161 -0.00141 -0.00194
F36 0.00196 -0.00267 0.00079
Ti1 0.00599 0.01222 -0.00050
Ti2 -0.00036 0.00903 -0.00104
Ti3 0.00245 0.00005 -0.00324
Ti4 -0.00023 0.01105 0.00293
Ti5 -0.00147 -0.00332 0.00195
Ti6 0.00243 -0.00176 0.00131
Co1 -0.00179 0.00058 -0.00375
Sb1 -0.06736 -0.06167 0.02353
Yb1 -0.00145 0.00279 0.00257
Au1 -0.00144 -0.00185 -0.00212

F10 moved by -0.00213 -0.00604 0.01356; energy -82795.496108
F1 0.00035 -0.00226 0.00191
F2 0.00057 -0.00191 0.00023
F3 0.00027 0.00003 -0.00060
F4 -0.00060 -0.00239 -0.00166
F5 0.00072 -0.00122 -0.00070
F6 -0.00191 -0.00060 0.01427
F7 -0.00623 -0.00901 0.01721
F8 0.00442 0.00425 -0.00375
F9 -0.00700 0.00416 -0.00121
F10 0.17162 0.08283 -0.10579
F11 0.00253 -0.00299 0.00152
F12 -0.00535 -0.00653 -0.00497
F13 -0.00009 -0.00028 0.00002
F14 0.00063 0.00085 0.00075
F15 -0.00117 0.00014 0.00082
F16 -0.00022 0.00034 -0.00040
F17 -0.00323 -0.00239 0.00250
F18 -0.00236 0.00005 0.00043
F19 0.00150 0.00209 0.00218
F20 -0.00149 0.00149 -0.00001
F21 0.00108 0.00585 -0.00515
F22 -0.00272 -0.00415 -0.00032
F23 -0.00008 -0.00094 0.00215
F24 0.00015 -0.00073 0.00005
F25 -0.00040 0.00085 0.00088
F26 0.00127 0.00005 0.00331
F27 0.00049 0.00003 -0.00064
F28 0.00063 -0.00045 0.00066
F29 -0.00208 -0.00043 0.00025
F30 0.00210 -0.00517 -0.00059
F31 0.00166 0.00141 0.00080
F32 -0.00083 0.00003 0.00090
F33 -0.00176 -0.00110 -0.00093
F34 -0.00047 0.00013 0.00125
F35 0.00087 -0.00091 -0.00056
F36 0.00162 -0.00205 0.00033
Ti1 0.00350 0.00404 0.00857
Ti2 0.00022 0.00588 0.00011
Ti3 0.00299 0.00284 -0.00724
Ti4 -0.00018 0.00448 0.00332
Ti5 -0.00097 -0.00436 -0.00401
Ti6 0.00587 -0.00251 -0.00763
Co1 -0.00432 0.00323 -0.00470
Sb1 -0.15857 -0.07231 0.08816
Yb1 -0.00132 -0.00041 -0.00089
Au1 -0.00167 0.00010 -0.00079

F10 moved by 0.00213 0.00604 -0.01356; energy -82795.496082
F1 -0.00039 0.00280 -0.00278
F2 0.00033 -0.00008 0.00029
F3 -0.00021 -0.00032 0.00001
F4 -0.00008 -0.00115 0.00032
F5 -0.00131 0.00175 0.00157
F6 0.00224 -0.00027 -0.01392
F7 0.00619 0.01037 -0.01954
F8 -0.00325 -0.00439 0.00469
F9 0.00682 -0.00501 0.00127
F10 -0.18115 -0.08424 0.10728
F11 -0.00261 0.00282 -0.00216
F12 0.00533 0.00560 0.00604
F13 0.00099 0.00249 0.00081
F14 -0.00123 -0.00080 -0.00169
F15 0.00124 -0.00237 -0.00249
F16 -0.00012 0.00113 -0.00171
F17 -0.00122 0.00261 0.00356
F18 0.00000 0.00086 -0.00309
F19 -0.00070 -0.00185 -0.00151
F20 0.00048 -0.00165 -0.00083
F21 0.00010 -0.00242 -0.00039
F22 -0.00101 0.00135 0.00037
F23 0.00285 0.00053 -0.00291
F24 -0.00121 0.00073 0.00213
F25 0.00090 -0.00086 -0.00080
F26 -0.00053 0.00096 -0.00158
F27 0.00067 -0.00057 0.00080
F28 0.00068 0.00081 -0.00135
F29 -0.00049 0.00106 -0.00033
F30 0.00298 0.00699 0.00368
F31 -0.00058 -0.00161 -0.00087
F32 -0.00193 0.00035 -0.00246
F33 0.00068 0.00145 0.00135
F34 0.00025 -0.00018 -0.00044
F35 0.00197 -0.00181 -0.00257
F36 0.00049 0.00031 0.00014
Ti1 -0.00346 -0.00906 -0.01136
Ti2 0.00038 -0.00406 -0.00074
Ti3 0.00062 -0.00294 0.00698
Ti4 0.00105 0.00024 -0.00241
Ti5 -0.00090 0.00108 0.00480
Ti6 -0.00244 0.00627 0.01161
Co1 0.00364 -0.00407 0.00489
Sb1 0.16780 0.07599 -0.09026
Yb1 -0.00201 0.00648 0.00220
Au1 -0.00181 -0.00529 0.00343

F11 moved by 0.01500 0.00004 0.00010; energy -82795.495709
F1 -0.00046 0.00211 -0.00192
F2 0.00044 -0.00076 0.00029
F3 0.00015 -0.00023 -0.00067
F4 0.00067 -0.00035 0.00140
F5 -0.00129 0.00186 0.00150
F6 0.00050 -0.00045 -0.00101
F7 0.04259 -0.00290 0.01384
F8 0.00046 0.00284 -0.00466
F9 0.00329 0.01172 -0.00029
F10 0.01388 -0.00236 0.00461
F11 -0.20523 -0.07122 0.09283
F12 0.01710 -0.00800 -0.01204
F13 0.00045 0.00103 0.00021
F14 -0.00116 -0.00063 -0.00147
F15 0.00030 -0.00135 -0.00157
F16 0.00000 0.00130 -0.00120
F17 -0.00245 0.00084 0.00278
F18 0.00007 0.00063 -0.00316
F19 -0.00149 -0.00714 -0.00547
F20 -0.00079 -0.00005 -0.00141
F21 0.00055 0.00194 -0.00237
F22 0.00449 0.00729 0.00165
F23 0.00233 -0.00070 -0.00288
F24 -0.00037 -0.00088 0.00244
F25 0.00071 -0.00063 -0.00046
F26 -0.00475 0.00159 -0.00471
F27 0.00098 -0.00107 -0.00073
F28 0.00053 -0.00062 -0.00058
F29 -0.00144 0.00078 -0.00087
F30 0.00340 0.00164 0.00167
F31 0.00045 -0.00021 -0.00057
F32 -0.00212 -0.00013 -0.00278
F33 0.00061 0.00237 0.00141
F34 -0.00112 -0.00072 0.00195
F35 0.00172 -0.00192 -0.00244
F36 0.00047 -0.00118 0.00124
Ti1 -0.00021 -0.00571 -0.00329
Ti2 -0.00252 -0.00498 -0.00462
Ti3 0.00234 0.00022 0.00701
Ti4 -0.00145 0.00394 0.00060
Ti5 0.00228 0.00328 0.00222
Ti6 0.00215 0.00106 0.00617
Co1 0.00768 0.01164 -0.02242
Sb1 0.11992 0.05567 -0.06703
Yb1 -0.00160 0.00441 0.00322
Au1 -0.00205 -0.00396 0.00363

F11 moved by -0.01500 -0.00004 -0.00010; energy -82795.495656
F1 0.00042 -0.00157 0.00104
F2 0.00045 -0.00123 0.00023
F3 -0.00008 -0.00001 0.00006
F4 -0.00139 -0.00317 -0.00274
F5 0.00071 -0.00134 -0.00062
F6 -0.00017 -0.00035 0.00081
F7 -0.04352 0.00374 -0.01596
F8 0.00100 -0.00299 0.00567
F9 -0.00333 -0.01265 0.00025
F10 -0.01534 0.00282 -0.00339
F11 0.21588 0.07656 -0.09870
F12 -0.01750 0.00738 0.01345
F13 0.00046 0.00120 0.00063
F14 0.00061 0.00065 0.00057
F15 -0.00019 -0.00098 -0.00012
F16 -0.00034 0.00017 -0.00091
F17 -0.00198 -0.00057 0.00328
F18 -0.00243 0.00027 0.00051
F19 0.00226 0.00737 0.00623
F20 -0.00016 -0.00016 0.00057
F21 0.00063 0.00143 -0.00319
F22 -0.00820 -0.00997 -0.00165
F23 0.00049 0.00028 0.00209
F24 -0.00070 0.00090 -0.00026
F25 -0.00016 0.00064 0.00049
F26 0.00555 -0.00063 0.00651
F27 0.00019 0.00048 0.00096
F28 0.00079 0.00098 -0.00010
F29 -0.00112 -0.00015 0.00080
F30 0.00166 0.00025 0.00146
F31 0.00066 0.00002 0.00053
F32 -0.00063 0.00050 0.00122
F33 -0.00170 -0.00203 -0.00100
F34 0.00090 0.00067 -0.00116
F35 0.00113 -0.00083 -0.00075
F36 0.00170 -0.00063 -0.00077
Ti1 0.00027 0.00072 0.00040
Ti2 0.00304 0.00680 0.00401
Ti3 0.00120 -0.00035 -0.00732
Ti4 0.00234 0.00074 0.00027
Ti5 -0.00416 -0.00659 -0.00141
Ti6 0.00120 0.00280 -0.00213
Co1 -0.00774 -0.01190 0.02125
Sb1 -0.12928 -0.05981 0.07185
Yb1 -0.00197 0.00179 -0.00190
Au1 -0.00143 -0.00125 -0.00101

F11 moved by -0.00138 0.01494 0.00002; energy -82795.496715
F1 -0.00035 0.00142 -0.00160
F2 0.00000 0.00090 -0.00035
F3 -0.00052 -0.00028 0.00055
F4 0.00147 0.00217 0.00379
F5 -0.00245 0.00347 0.00195
F6 0.00061 -0.00068 -0.00123
F7 0.00407 -0.00721 0.00318
F8 0.00351 -0.00011 -0.00619
F9 0.01488 0.01865 -0.00242
F10 -0.00414 0.00084 -0.00322
F11 -0.05346 -0.07750 0.03715
F12 -0.00969 -0.00405 0.00819
F13 0.00108 0.00257 0.00093
F14 -0.00006 -0.00001 -0.00002
F15 0.00024 -0.00121 -0.00136
F16 -0.00010 0.00186 -0.00240
F17 -0.00213 0.00107 0.00224
F18 -0.00026 0.00048 -0.00261
F19 -0.00058 -0.00128 0.00287
F20 -0.00060 -0.00058 -0.00082
F21 0.00063 0.00430 -0.00412
F22 0.00219 0.00422 0.00037
F23 0.00211 -0.00104 -0.00142
F24 -0.00089 0.00041 0.00233
F25 0.00008 0.00022 0.00031
F26 -0.00281 0.00071 -0.00507
F27 0.00111 -0.00064 0.00092
F28 0.00105 -0.00150 -0.00007
F29 -0.00146 0.00056 -0.00075
F30 0.00341 0.00225 0.00139
F31 0.00037 -0.00033 -0.00027
F32 -0.00194 -0.00010 -0.00223
F33 0.00147 0.00403 0.00183
F34 -0.00085 -0.00030 0.00205
F35 0.00117 -0.00148 -0.00098
F36 -0.00385 0.00755 -0.00035
Ti1 -0.00061 -0.01149 -0.00118
Ti2 0.00262 -0.01026 -0.00155
Ti3 0.00238 0.00170 0.00560
Ti4 -0.00013 -0.00123 -0.00324
Ti5 -0.00041 -0.00054 -0.00305
Ti6 0.00188 0.00226 0.00535
Co1 0.00594 0.00809 -0.01302
Sb1 0.03915 0.05261 -0.02485
Yb1 -0.00179 0.00388 -0.00008
Au1 -0.00229 -0.00437 0.00350

F11 moved by 0.00138 -0.01494 -0.00002; energy -82795.496717
F1 0.00031 -0.00087 0.00071
F2 0.00091 -0.00290 0.00089
F3 0.00058 -0.00001 -0.00113
F4 -0.00211 -0.00564 -0.00502
F5 0.00185 -0.00293 -0.00106
F6 -0.00027 -0.00012 0.00102
F7 -0.00430 0.00822 -0.00472
F8 -0.00221 -0.00001 0.00724
F9 -0.01564 -0.02012 0.00248
F10 0.00267 -0.00017 0.00432
F11 0.05463 0.07758 -0.03874
F12 0.00959 0.00305 -0.00717
F13 -0.00016 -0.00035 -0.00008
F14 -0.00055 0.00004 -0.00093
F15 -0.00015 -0.00105 -0.00033
F16 -0.00025 -0.00039 0.00027
F17 -0.00230 -0.00079 0.00384
F18 -0.00211 0.00043 -0.00004
F19 0.00141 0.00153 -0.00218
F20 -0.00038 0.00038 -0.00001
F21 0.00054 -0.00092 -0.00143
F22 -0.00587 -0.00698 -0.00038
F23 0.00067 0.00061 0.00067
F24 -0.00018 -0.00041 -0.00012
F25 0.00043 -0.00022 -0.00025
F26 0.00357 0.00026 0.00680
F27 0.00007 0.00008 -0.00072
F28 0.00026 0.00187 -0.00061
F29 -0.00109 0.00008 0.00068
F30 0.00166 -0.00036 0.00175
F31 0.00071 0.00012 0.00020
F32 -0.00081 0.00047 0.00067
F33 -0.00255 -0.00368 -0.00140
F34 0.00064 0.00027 -0.00127
F35 0.00167 -0.00123 -0.00215
F36 0.00583 -0.00901 0.00078
Ti1 0.00066 0.00647 -0.00175
Ti2 -0.00197 0.01205 0.00093
Ti3 0.00121 -0.00181 -0.00589
Ti4 0.00098 0.00596 0.00407
Ti5 -0.00145 -0.00278 0.00386
Ti6 0.00146 0.00159 -0.00131
Co1 -0.00677 -0.00919 0.01347
Sb1 -0.03838 -0.05046 0.02359
Yb1 -0.00159 0.00222 0.00138
Au1 -0.00118 -0.00085 -0.00089

F11 moved by -0.00213 -0.00604 0.01356; energy -82795.495773
F1 0.00096 -0.00396 0.00300
F2 0.00028 -0.00104 -0.00010
F3 -0.00052 0.00009 0.00096
F4 0.00061 0.00227 0.00108
F5 0.00202 -0.00308 -0.00185
F6 -0.00073 -0.00018 0.00237
F7 -0.01104 0.00981 -0.01557
F8 -0.00680 -0.00873 0.01564
F9 -0.00785 -0.01443 -0.00599
F10 0.00003 -0.00332 0.00175
F11 0.14858 0.08774 -0.15599
F12 -0.01509 0.00981 0.00458
F13 0.00091 0.00205 0.00116
F14 0.00158 0.00144 0.00182
F15 -0.00060 -0.00062 0.00091
F16 -0.00031 -0.00030 -0.00076
F17 -0.00186 -0.00144 0.00317
F18 -0.00405 0.00003 0.00282
F19 0.00295 0.01337 0.01084
F20 0.00008 -0.00017 0.00191
F21 0.00058 0.00050 -0.00353
F22 -0.00979 -0.01309 -0.00357
F23 -0.00227 -0.00041 0.00294
F24 0.00020 0.00122 -0.00225
F25 -0.00075 0.00140 0.00115
F26 0.00886 -0.00250 0.01503
F27 0.00063 0.00047 0.00149
F28 0.00062 0.00168 0.00057
F29 -0.00098 -0.00067 0.00174
F30 0.00122 -0.00058 0.00102
F31 0.00098 0.00037 0.00119
F32 0.00028 0.00073 0.00362
F33 -0.00297 -0.00394 -0.00227
F34 0.00130 0.00123 -0.00182
F35 0.00066 -0.00021 0.00034
F36 0.00446 -0.00645 -0.00114
Ti1 0.00079 0.00506 0.00312
Ti2 0.00128 0.01282 0.00716
Ti3 0.00084 0.00030 -0.01665
Ti4 0.00013 -0.00314 -0.00125
Ti5 -0.00564 -0.01145 -0.00439
Ti6 0.00068 0.00353 -0.00802
Co1 -0.02730 -0.02329 0.06151
Sb1 -0.07996 -0.05327 0.08084
Yb1 -0.00176 0.00002 -0.00487
Au1 -0.00118 0.00035 -0.00365

F11 moved by 0.00213 0.00604 -0.01356; energy -82795.495770
F1 -0.00101 0.00453 -0.00391
F2 0.00063 -0.00096 0.00063
F3 0.00060 -0.00033 -0.00159
F4 -0.00131 -0.00583 -0.00246
F5 -0.00262 0.00363 0.00275
F6 0.00107 -0.00062 -0.00259
F7 0.01109 -0.00891 0.01421
F8 0.00786 0.00828 -0.01413
F9 0.00766 0.01361 0.00580
F10 -0.00154 0.00397 -0.00074
F11 -0.14549 -0.08690 0.15872
F12 0.01498 -0.01058 -0.00373
F13 -0.00001 0.00014 -0.00033
F14 -0.00216 -0.00144 -0.00275
F15 0.00071 -0.00169 -0.00261
F16 -0.00003 0.00177 -0.00135
F17 -0.00255 0.00171 0.00287
F18 0.00171 0.00088 -0.00550
F19 -0.00216 -0.01333 -0.01024
F20 -0.00103 -0.00003 -0.00276
F21 0.00060 0.00292 -0.00203
F22 0.00616 0.01047 0.00369
F23 0.00513 0.00000 -0.00366
F24 -0.00127 -0.00122 0.00446
F25 0.00130 -0.00141 -0.00112
F26 -0.00825 0.00354 -0.01355
F27 0.00054 -0.00106 -0.00129
F28 0.00068 -0.00135 -0.00124
F29 -0.00157 0.00130 -0.00181
F30 0.00385 0.00248 0.00211
F31 0.00015 -0.00055 -0.00124
F32 -0.00306 -0.00037 -0.00523
F33 0.00190 0.00432 0.00271
F34 -0.00153 -0.00129 0.00264
F35 0.00219 -0.00254 -0.00353
F36 -0.00236 0.00475 0.00165
Ti1 -0.00075 -0.01013 -0.00600
Ti2 -0.00075 -0.01108 -0.00785
Ti3 0.00279 -0.00038 0.01650
Ti4 0.00076 0.00794 0.00219
Ti5 0.00382 0.00823 0.00520
Ti6 0.00265 0.00029 0.01209
Co1 0.03063 0.02461 -0.06752
Sb1 0.07411 0.05205 -0.07992
Yb1 -0.00180 0.00615 0.00623
Au1 -0.00229 -0.00553 0.00631

F12 moved by 0.01500 0.00004 0.00010; energy -82795.496791
F1 -0.00001 0.00037 -0.00048
F2 0.00073 -0.00174 0.00056
F3 0.00042 -0.00012 -0.00102
F4 0.01363 -0.00608 -0.00344
F5 -0.00029 0.00015 0.00057
F6 0.00021 -0.00035 -0.00029
F7 -0.00236 0.00363 0.00505
F8 0.00159 -0.01272 0.00469
F9 -0.00107 -0.00149 -0.00054
F10 0.00091 0.01568 0.00172
F11 0.01754 -0.00826 -0.01800
F12 -0.06237 0.06738 0.02825
F13 0.00022 0.00029 0.00000
F14 -0.00050 -0.00006 -0.00078
F15 -0.00002 -0.00098 -0.00080
F16 -0.00032 0.00063 -0.00085
F17 -0.00171 -0.00024 0.00261
F18 -0.00111 0.00041 -0.00146
F19 0.00027 -0.00071 -0.00049
F20 -0.00015 0.00013 -0.00028
F21 0.00067 0.00183 -0.00242
F22 -0.00121 -0.00250 0.00197
F23 0.00148 -0.00019 -0.00043
F24 -0.00048 -0.00370 0.00128
F25 0.00035 -0.00011 -0.00009
F26 -0.00011 0.00068 0.00018
F27 0.00007 -0.00094 -0.00186
F28 0.00060 0.00010 -0.00038
F29 -0.00103 0.00026 0.00040
F30 0.00237 0.00105 0.00154
F31 0.00070 0.00015 -0.00010
F32 -0.00144 0.00009 -0.00099
F33 -0.00063 0.00005 0.00033
F34 -0.00013 -0.00008 0.00031
F35 0.00152 -0.00146 -0.00191
F36 0.00036 0.00168 -0.00126
Ti1 -0.00057 -0.00237 -0.00166
Ti2 0.00285 0.00191 -0.00189
Ti3 0.00209 0.00010 0.00049
Ti4 -0.00042 0.00581 0.00296
Ti5 -0.00066 -0.00100 0.00133
Ti6 0.00063 0.00128 0.00194
Co1 -0.00428 -0.00246 0.00222
Sb1 0.03448 -0.05699 -0.01949
Yb1 -0.00129 0.00237 0.00123
Au1 -0.00150 -0.00145 0.00134

F12 moved by -0.01500 -0.00004 -0.00010; energy -82795.496786
F1 -0.00003 0.00018 -0.00041
F2 0.00016 -0.00022 -0.00005
F3 -0.00038 -0.00018 0.00047
F4 -0.01458 0.00295 0.00234
F5 -0.00030 0.00038 0.00030
F6 0.00013 -0.00046 0.00008
F7 0.00210 -0.00265 -0.00650
F8 -0.00034 0.01242 -0.00366
F9 0.00083 0.00080 0.00059
F10 -0.00252 -0.01526 -0.00067
F11 -0.01705 0.00779 0.01684
F12 0.06344 -0.06945 -0.02760
F13 0.00071 0.00197 0.00085
F14 -0.00010 0.00011 -0.00016
F15 0.00010 -0.00126 -0.00089
F16 -0.00002 0.00084 -0.00128
F17 -0.00272 0.00052 0.00346
F18 -0.00126 0.00050 -0.00118
F19 0.00054 0.00096 0.00116
F20 -0.00083 -0.00033 -0.00054
F21 0.00050 0.00156 -0.00313
F22 -0.00253 -0.00031 -0.00197
F23 0.00130 -0.00023 -0.00032
F24 -0.00055 0.00373 0.00087
F25 0.00015 0.00010 0.00016
F26 0.00084 0.00033 0.00156
F27 0.00113 0.00038 0.00206
F28 0.00070 0.00027 -0.00030
F29 -0.00152 0.00038 -0.00048
F30 0.00270 0.00084 0.00159
F31 0.00036 -0.00037 0.00003
F32 -0.00131 0.00028 -0.00057
F33 -0.00046 0.00030 0.00008
F34 -0.00009 0.00003 0.00049
F35 0.00132 -0.00126 -0.00121
F36 0.00174 -0.00340 0.00170
Ti1 0.00062 -0.00269 -0.00122
Ti2 -0.00226 -0.00009 0.00133
Ti3 0.00153 -0.00022 -0.00077
Ti4 0.00126 -0.00123 -0.00216
Ti5 -0.00119 -0.00231 -0.00054
Ti6 0.00272 0.00259 0.00210
Co1 0.00347 0.00167 -0.00198
Sb1 -0.03423 0.06008 0.01824
Yb1 -0.00206 0.00375 0.00004
Au1 -0.00199 -0.00378 0.00129

F12 moved by -0.00138 0.01494 0.00002; energy -82795.494427
F1 -0.00012 0.00013 -0.00082
F2 -0.00108 0.00373 -0.00150
F3 -0.00180 -0.00035 0.00289
F4 -0.00447 0.00368 0.00415
F5 -0.00252 0.00361 0.00112
F6 0.00107 -0.00137 -0.00251
F7 0.00360 -0.00181 0.00864
F8 -0.00773 0.01396 -0.00683
F9 -0.00200 0.00448 0.00369
F10 0.00699 0.01467 0.00213
F11 -0.00919 -0.00349 0.00932
F12 0.07302 -0.36736 -0.10879
F13 0.00247 0.00630 0.00272
F14 0.00071 0.00046 0.00112
F15 0.00073 -0.00210 -0.00146
F16 -0.00017 0.00190 -0.00365
F17 -0.00253 0.00254 0.00325
F18 -0.00133 0.00063 -0.00101
F19 0.00144 0.00205 0.00242
F20 0.00008 -0.00277 -0.00037
F21 0.00077 0.00515 -0.00387
F22 -0.00434 -0.00264 -0.00419
F23 0.00101 -0.00084 0.00033
F24 -0.00572 0.01801 0.00077
F25 -0.00030 0.00054 0.00080
F26 0.00073 -0.00030 0.00135
F27 0.00032 0.00135 0.00776
F28 0.00058 0.00022 0.00024
F29 -0.00164 0.00050 -0.00128
F30 0.00325 0.00335 0.00194
F31 -0.00056 -0.00178 -0.00012
F32 -0.00128 0.00055 -0.00031
F33 0.00158 0.00371 0.00103
F34 -0.00051 0.00018 0.00138
F35 0.00082 -0.00092 0.00020
F36 0.00126 0.00406 -0.00462
Ti1 -0.00070 -0.01641 -0.00179
Ti2 0.00341 -0.01018 0.00949
Ti3 0.00209 0.00033 -0.00149
Ti4 0.00558 -0.01224 -0.01185
Ti5 -0.00095 -0.00416 -0.00469
Ti6 0.00161 0.00712 0.00665
Co1 -0.00062 0.00685 -0.00294
Sb1 -0.05765 0.31995 0.09336
Yb1 -0.00293 0.00633 -0.00497
Au1 -0.00296 -0.00759 0.00233

F12 moved by 0.00138 -0.01494 -0.00002; energy -82795.494311
F1 0.00007 0.00042 -0.00007
F2 0.00197 -0.00574 0.00204
F3 0.00185 0.00005 -0.00345
F4 0.00361 -0.00730 -0.00549
F5 0.00193 -0.00309 -0.00026
F6 -0.00074 0.00059 0.00231
F7 -0.00405 0.00295 -0.01032
F8 0.00940 -0.01454 0.00820
F9 0.00176 -0.00513 -0.00364
F10 -0.00908 -0.01445 -0.00106
F11 0.00942 0.00355 -0.01009
F12 -0.07864 0.39219 0.12035
F13 -0.00156 -0.00408 -0.00187
F14 -0.00131 -0.00042 -0.00208
F15 -0.00065 -0.00014 -0.00023
F16 -0.00017 -0.00043 0.00152
F17 -0.00190 -0.00228 0.00282
F18 -0.00105 0.00029 -0.00164
F19 -0.00063 -0.00179 -0.00174
F20 -0.00106 0.00260 -0.00046
F21 0.00040 -0.00178 -0.00169
F22 0.00057 -0.00020 0.00418
F23 0.00177 0.00042 -0.00108
F24 0.00442 -0.01712 0.00143
F25 0.00081 -0.00055 -0.00073
F26 0.00001 0.00131 0.00039
F27 0.00086 -0.00192 -0.00744
F28 0.00072 0.00015 -0.00092
F29 -0.00090 0.00015 0.00123
F30 0.00181 -0.00146 0.00119
F31 0.00163 0.00157 0.00004
F32 -0.00148 -0.00017 -0.00125
F33 -0.00267 -0.00337 -0.00063
F34 0.00029 -0.00022 -0.00059
F35 0.00203 -0.00180 -0.00333
F36 0.00091 -0.00575 0.00499
Ti1 0.00075 0.01142 -0.00108
Ti2 -0.00280 0.01203 -0.01001
Ti3 0.00153 -0.00046 0.00119
Ti4 -0.00459 0.01698 0.01262
Ti5 -0.00091 0.00085 0.00550
Ti6 0.00172 -0.00333 -0.00262
Co1 -0.00014 -0.00765 0.00310
Sb1 0.06503 -0.34450 -0.10585
Yb1 -0.00043 -0.00021 0.00629
Au1 -0.00051 0.00240 0.00027

F12 moved by -0.00213 -0.00604 0.01356; energy -82795.496921
F1 0.00035 -0.00156 0.00119
F2 0.00020 -0.00056 -0.00057
F3 0.00035 0.00034 -0.00061
F4 -0.00259 0.00050 -0.00190
F5 0.00118 -0.00171 -0.00083
F6 -0.00025 -0.00059 0.00113
F7 0.00344 0.01112 0.00941
F8 0.00915 -0.01524 0.00004
F9 0.00034 -0.00023 -0.00264
F10 -0.00493 -0.00941 -0.00647
F11 -0.01083 0.00861 0.00385
F12 0.00680 0.03784 -0.03227
F13 0.00043 0.00122 0.00012
F14 0.00052 0.00070 0.00065
F15 -0.00039 -0.00082 0.00034
F16 -0.00021 -0.00008 0.00032
F17 -0.00154 -0.00101 0.00189
F18 -0.00211 0.00023 0.00004
F19 0.00134 0.00204 0.00188
F20 -0.00023 -0.00030 0.00102
F21 0.00052 0.00133 -0.00356
F22 -0.00129 -0.00493 0.00212
F23 0.00017 -0.00045 0.00155
F24 0.00213 -0.00411 -0.00313
F25 -0.00022 0.00048 0.00082
F26 0.00130 0.00051 0.00319
F27 -0.00153 0.00403 0.00304
F28 0.00051 0.00038 0.00024
F29 -0.00155 -0.00058 0.00056
F30 0.00194 0.00013 0.00070
F31 0.00061 0.00005 0.00086
F32 -0.00092 0.00025 0.00053
F33 -0.00192 -0.00192 -0.00112
F34 -0.00025 0.00001 0.00066
F35 0.00096 -0.00082 -0.00054
F36 0.00094 -0.00738 0.00383
Ti1 0.00041 0.00129 0.00295
Ti2 -0.00195 0.01060 0.00030
Ti3 0.00254 0.00084 -0.00579
Ti4 0.00038 -0.00185 0.00562
Ti5 -0.00118 -0.00398 -0.00272
Ti6 0.00212 0.00369 -0.00404
Co1 -0.00216 0.00001 -0.00486
Sb1 0.00117 -0.02862 0.02507
Yb1 -0.00216 0.00058 -0.00313
Au1 -0.00153 -0.00062 0.00030

F12 moved by 0.00213 0.00604 -0.01356; energy -82795.496898
F1 -0.00040 0.00211 -0.00208
F2 0.00069 -0.00142 0.00110
F3 -0.00030 -0.00063 0.00004
F4 0.00190 -0.00404 0.00053
F5 -0.00178 0.00226 0.00172
F6 0.00059 -0.00021 -0.00135
F7 -0.00386 -0.01040 -0.01112
F8 -0.00762 0.01481 0.00088
F9 -0.00058 -0.00046 0.00269
F10 0.00326 0.01000 0.00739
F11 0.01104 -0.00892 -0.00447
F12 -0.00664 -0.04113 0.03311
F13 0.00049 0.00102 0.00072
F14 -0.00112 -0.00065 -0.00159
F15 0.00048 -0.00142 -0.00203
F16 -0.00014 0.00155 -0.00244
F17 -0.00288 0.00129 0.00417
F18 -0.00025 0.00068 -0.00269
F19 -0.00052 -0.00177 -0.00120
F20 -0.00076 0.00010 -0.00183
F21 0.00065 0.00206 -0.00199
F22 -0.00251 0.00214 -0.00218
F23 0.00259 0.00002 -0.00229
F24 -0.00322 0.00418 0.00534
F25 0.00072 -0.00048 -0.00075
F26 -0.00057 0.00049 -0.00146
F27 0.00266 -0.00448 -0.00277
F28 0.00080 -0.00001 -0.00092
F29 -0.00101 0.00121 -0.00064
F30 0.00312 0.00177 0.00244
F31 0.00045 -0.00028 -0.00093
F32 -0.00183 0.00013 -0.00209
F33 0.00084 0.00228 0.00154
F34 0.00003 -0.00005 0.00014
F35 0.00188 -0.00190 -0.00258
F36 0.00126 0.00587 -0.00353
Ti1 -0.00037 -0.00635 -0.00586
Ti2 0.00260 -0.00883 -0.00091
Ti3 0.00109 -0.00095 0.00552
Ti4 0.00054 0.00652 -0.00478
Ti5 -0.00069 0.00066 0.00351
Ti6 0.00125 0.00018 0.00807
Co1 0.00142 -0.00079 0.00505
Sb1 -0.00016 0.03297 -0.02617
Yb1 -0.00118 0.00551 0.00440
Au1 -0.00195 -0.00460 0.00233

F13 moved by 0.01500 0.00004 0.00010; energy -82795.496804
F1 -0.00030 0.00158 -0.00054
F2 0.01614 -0.00596 0.01803
F3 0.01299 0.00926 -0.00710
F4 0.00995 0.01097 0.00889
F5 0.00051 -0.00174 0.00043
F6 -0.00051 0.00163 0.00028
F7 0.00009 0.00067 0.00003
F8 0.00043 0.00126 -0.00047
F9 -0.00022 0.00010 -0.00010
F10 -0.00062 0.00120 0.00033
F11 0.00002 0.00055 0.00046
F12 -0.00027 0.00153 0.00130
F13 -0.06043 -0.07257 -0.03093
F14 -0.00128 -0.00024 -0.00207
F15 -0.00060 0.00100 -0.00033
F16 -0.00027 0.00035 0.00035
F17 0.00734 -0.00135 -0.00994
F18 -0.00789 -0.00034 0.01048
F19 0.00029 -0.00040 0.00037
F20 -0.00163 0.00369 -0.00203
F21 0.00063 0.00135 -0.00257
F22 -0.00168 -0.00092 0.00101
F23 -0.00004 -0.00032 0.00160
F24 -0.00619 -0.00358 0.00276
F25 0.00062 -0.00039 -0.00042
F26 0.00112 0.00058 0.00338
F27 -0.00624 0.00000 -0.00364
F28 0.00101 -0.00233 0.00035
F29 -0.00143 0.00436 -0.00117
F30 0.00022 -0.00164 0.00021
F31 0.00226 0.00231 -0.00011
F32 0.00174 -0.00177 0.00025
F33 -0.00111 -0.00166 0.00022
F34 -0.00020 -0.00028 0.00043
F35 0.00164 -0.00330 -0.00098
F36 0.00161 -0.00116 0.00122
Ti1 -0.00324 0.01020 0.00007
Ti2 -0.00006 0.00309 -0.00553
Ti3 0.00709 0.00129 -0.00641
Ti4 0.01539 0.02070 0.00464
Ti5 -0.00055 0.00104 0.00124
Ti6 -0.00151 -0.00811 0.00204
Co1 -0.00058 -0.00049 -0.00281
Sb1 0.00071 -0.00406 -0.00133
Yb1 -0.00292 -0.00126 0.00705
Au1 0.01796 0.03517 0.01114

F13 moved by -0.01500 -0.00004 -0.00010; energy -82795.496786
F1 0.00025 -0.00103 -0.00034
F2 -0.01557 0.00393 -0.01800
F3 -0.01315 -0.00986 0.00662
F4 -0.01082 -0.01452 -0.01024
F5 -0.00107 0.00225 0.00043
F6 0.00086 -0.00244 -0.00049
F7 -0.00044 0.00029 -0.00157
F8 0.00088 -0.00141 0.00143
F9 0.00000 -0.00082 0.00013
F10 -0.00100 -0.00056 0.00070
F11 0.00005 -0.00071 -0.00114
F12 0.00025 -0.00252 -0.00036
F13 0.06218 0.07504 0.03250
F14 0.00069 0.00029 0.00113
F15 0.00068 -0.00323 -0.00135
F16 -0.00008 0.00111 -0.00245
F17 -0.01176 0.00164 0.01598
F18 0.00552 0.00122 -0.01317
F19 0.00052 0.00065 0.00030
F20 0.00064 -0.00387 0.00121
F21 0.00055 0.00203 -0.00299
F22 -0.00206 -0.00190 -0.00097
F23 0.00281 -0.00010 -0.00234
F24 0.00510 0.00369 -0.00039
F25 -0.00012 0.00039 0.00049
F26 -0.00039 0.00044 -0.00164
F27 0.00738 -0.00029 0.00380
F28 0.00029 0.00269 -0.00103
F29 -0.00118 -0.00358 0.00117
F30 0.00493 0.00350 0.00300
F31 -0.00119 -0.00252 0.00004
F32 -0.00452 0.00216 -0.00177
F33 0.00000 0.00199 0.00018
F34 -0.00002 0.00024 0.00036
F35 0.00118 0.00057 -0.00215
F36 0.00049 -0.00057 -0.00075
Ti1 0.00322 -0.01528 -0.00292
Ti2 0.00068 -0.00123 0.00488
Ti3 -0.00350 -0.00140 0.00614
Ti4 -0.01466 -0.01749 -0.00455
Ti5 -0.00132 -0.00435 -0.00041
Ti6 0.00482 0.01191 0.00198
Co1 -0.00018 -0.00033 0.00303
Sb1 0.00074 0.00583 -0.00032
Yb1 -0.00036 0.00736 -0.00576
Au1 -0.02130 -0.03917 -0.00834

F13 moved by -0.00138 0.01494 0.00002; energy -82795.495856
F1 -0.00066 0.00372 -0.00086
F2 0.00800 -0.01768 0.00908
F3 0.01345 0.00626 -0.00980
F4 0.01210 0.02395 0.01679
F5 0.00302 -0.00523 -0.00079
F6 -0.00294 0.00550 0.00169
F7 0.00033 0.00105 0.00085
F8 0.00019 0.00307 -0.00142
F9 -0.00026 0.00107 -0.00032
F10 -0.00027 0.00268 0.00018
F11 -0.00006 0.00131 0.00127
F12 -0.00085 0.00442 0.00263
F13 -0.06726 -0.19527 -0.04938
F14 -0.00226 -0.00078 -0.00397
F15 -0.00184 0.00359 0.00010
F16 -0.00026 -0.00041 0.00242
F17 0.01321 -0.00296 -0.01870
F18 -0.01279 0.00024 0.02361
F19 0.00000 -0.00153 -0.00030
F20 -0.00306 0.00796 -0.00366
F21 0.00041 0.00233 -0.00432
F22 -0.00128 -0.00023 0.00263
F23 -0.00180 -0.00042 0.00417
F24 -0.00691 -0.00010 0.02676
F25 0.00115 -0.00029 -0.00152
F26 0.00215 0.00072 0.00663
F27 -0.00823 0.03165 -0.00874
F28 0.00184 -0.00602 0.00136
F29 0.00771 0.00532 -0.00174
F30 -0.00613 0.00192 -0.01298
F31 0.00519 0.00636 -0.00052
F32 0.00087 -0.00043 0.00533
F33 -0.00400 -0.00488 -0.00112
F34 0.00028 -0.00002 -0.00044
F35 0.00222 -0.00293 -0.00634
F36 0.00162 -0.00148 0.00230
Ti1 0.00077 0.01751 0.01071
Ti2 0.00024 0.00867 -0.01547
Ti3 0.01157 0.00139 -0.01765
Ti4 0.00921 0.04396 0.00201
Ti5 -0.00265 0.00386 0.00598
Ti6 -0.00313 -0.02101 0.00142
Co1 -0.00084 -0.00045 -0.00586
Sb1 0.00078 -0.01131 -0.00219
Yb1 0.00120 -0.00861 0.01628
Au1 0.03000 0.09358 0.02394

F13 moved by 0.00138 -0.01494 -0.00002; energy -82795.495835
F1 0.00062 -0.00320 -0.00001
F2 -0.00699 0.01590 -0.00838
F3 -0.01362 -0.00648 0.00938
F4 -0.01297 -0.02816 -0.01843
F5 -0.00361 0.00576 0.00168
F6 0.00325 -0.00630 -0.00190
F7 -0.00068 -0.00010 -0.00241
F8 0.00112 -0.00323 0.00236
F9 0.00004 -0.00182 0.00034
F10 -0.00135 -0.00206 0.00085
F11 0.00014 -0.00148 -0.00197
F12 0.00084 -0.00543 -0.00171
F13 0.06696 0.19528 0.05152
F14 0.00168 0.00085 0.00303
F15 0.00191 -0.00582 -0.00177
F16 -0.00009 0.00189 -0.00453
F17 -0.01747 0.00322 0.02456
F18 0.01031 0.00059 -0.02595
F19 0.00080 0.00177 0.00095
F20 0.00207 -0.00816 0.00287
F21 0.00076 0.00103 -0.00121
F22 -0.00244 -0.00258 -0.00260
F23 0.00456 -0.00001 -0.00491
F24 0.00595 0.00029 -0.02478
F25 -0.00065 0.00031 0.00159
F26 -0.00144 0.00030 -0.00490
F27 0.00971 -0.03347 0.00916
F28 -0.00054 0.00637 -0.00206
F29 -0.01016 -0.00479 0.00165
F30 0.01124 0.00001 0.01604
F31 -0.00413 -0.00659 0.00047
F32 -0.00365 0.00075 -0.00697
F33 0.00293 0.00524 0.00156
F34 -0.00049 -0.00002 0.00122
F35 0.00062 0.00028 0.00317
F36 0.00047 -0.00023 -0.00183
Ti1 -0.00083 -0.02242 -0.01376
Ti2 0.00036 -0.00693 0.01487
Ti3 -0.00788 -0.00140 0.01749
Ti4 -0.01138 -0.04367 -0.00392
Ti5 0.00076 -0.00721 -0.00509
Ti6 0.00651 0.02491 0.00255
Co1 0.00009 -0.00036 0.00611
Sb1 0.00068 0.01318 0.00060
Yb1 -0.00457 0.01460 -0.01514
Au1 -0.02942 -0.09057 -0.01972

F13 moved by -0.00213 -0.00604 0.01356; energy -82795.496873
F1 -0.00003 0.00044 -0.00038
F2 0.00611 0.00422 0.00229
F3 -0.00549 -0.00583 -0.00211
F4 -0.00292 -0.00649 -0.00092
F5 -0.00100 0.00133 0.00150
F6 0.00110 -0.00184 -0.00116
F7 -0.00003 0.00032 -0.00036
F8 0.00061 -0.00076 0.00039
F9 -0.00009 -0.00108 0.00026
F10 -0.00096 -0.00038 0.00049
F11 -0.00012 -0.00031 -0.00022
F12 -0.00002 -0.00079 0.00000
F13 0.01023 0.04458 -0.03510
F14 0.00009 -0.00015 0.00067
F15 0.00054 -0.00235 -0.00089
F16 -0.00023 0.00051 0.00045
F17 -0.00571 -0.00082 0.00704
F18 0.00172 0.00405 -0.00518
F19 0.00083 0.00102 0.00153
F20 0.00013 -0.00171 -0.00024
F21 0.00069 0.00030 -0.00094
F22 -0.00123 -0.00019 0.00071
F23 0.00116 0.00008 0.00005
F24 -0.00005 0.01078 0.01287
F25 0.00014 -0.00077 0.00107
F26 0.00075 0.00082 0.00148
F27 0.00183 -0.01223 -0.00306
F28 0.00047 0.00136 0.00005
F29 -0.00047 0.00496 -0.00083
F30 0.00843 -0.00438 0.01079
F31 -0.00046 -0.00151 -0.00002
F32 -0.00243 0.00184 0.00019
F33 0.00047 0.00116 0.00146
F34 -0.00095 -0.00092 0.00194
F35 0.00205 -0.00406 0.00380
F36 0.00053 -0.00025 0.00048
Ti1 -0.00323 -0.00309 -0.00774
Ti2 0.00073 -0.00112 -0.00514
Ti3 0.00060 -0.00346 -0.00251
Ti4 0.00298 0.00054 0.02023
Ti5 0.00057 -0.00054 -0.00645
Ti6 0.00194 0.00597 0.00312
Co1 -0.00061 -0.00137 -0.00103
Sb1 0.00094 0.00345 -0.00095
Yb1 -0.00285 0.00854 -0.00206
Au1 -0.01673 -0.03981 0.00446

F13 moved by 0.00213 0.00604 -0.01356; energy -82795.496878
F1 -0.00001 0.00013 -0.00052
F2 -0.00524 -0.00630 -0.00169
F3 0.00547 0.00547 0.00144
F4 0.00232 0.00312 -0.00021
F5 0.00042 -0.00083 -0.00062
F6 -0.00077 0.00104 0.00095
F7 -0.00031 0.00065 -0.00117
F8 0.00069 0.00062 0.00056
F9 -0.00013 0.00036 -0.00023
F10 -0.00066 0.00104 0.00055
F11 0.00020 0.00016 -0.00045
F12 0.00000 -0.00018 0.00095
F13 -0.00950 -0.04276 0.03549
F14 -0.00070 0.00019 -0.00163
F15 -0.00046 0.00012 -0.00080
F16 -0.00012 0.00095 -0.00255
F17 0.00127 0.00110 -0.00094
F18 -0.00406 -0.00307 0.00250
F19 -0.00002 -0.00076 -0.00084
F20 -0.00113 0.00154 -0.00059
F21 0.00048 0.00307 -0.00461
F22 -0.00250 -0.00263 -0.00067
F23 0.00160 -0.00049 -0.00079
F24 -0.00100 -0.01105 -0.01087
F25 0.00037 0.00074 -0.00100
F26 -0.00002 0.00020 0.00026
F27 -0.00066 0.01157 0.00309
F28 0.00084 -0.00099 -0.00073
F29 -0.00206 -0.00428 0.00086
F30 -0.00357 0.00655 -0.00799
F31 0.00152 0.00129 -0.00005
F32 -0.00035 -0.00145 -0.00174
F33 -0.00157 -0.00084 -0.00105
F34 0.00073 0.00087 -0.00113
F35 0.00086 0.00123 -0.00678
F36 0.00158 -0.00149 -0.00001
Ti1 0.00335 -0.00181 0.00486
Ti2 -0.00012 0.00299 0.00448
Ti3 0.00303 0.00330 0.00220
Ti4 -0.00182 0.00475 -0.01906
Ti5 -0.00241 -0.00273 0.00721
Ti6 0.00141 -0.00218 0.00092
Co1 -0.00015 0.00054 0.00122
Sb1 0.00050 -0.00172 -0.00072
Yb1 -0.00049 -0.00242 0.00341
Au1 0.01322 0.03443 -0.00144

F14 moved by 0.01500 0.00004 0.00010; energy -82795.496248
F1 -0.00101 0.00471 -0.00296
F2 0.00139 -0.00406 0.00276
F3 -0.00350 -0.00536 0.01422
F4 -0.00024 -0.00105 0.00081
F5 -0.00031 -0.00009 0.00114
F6 -0.00101 0.00164 0.00121
F7 0.00074 0.00072 0.00138
F8 0.00098 0.00014 0.00220
F9 -0.00037 0.00031 0.00170
F10 -0.00104 0.00048 0.00158
F11 -0.00089 0.00008 0.00167
F12 -0.00023 0.00052 0.00179
F13 -0.00054 -0.00098 -0.00022
F14 -0.13403 -0.05237 -0.08927
F15 -0.00088 0.01180 0.00024
F16 -0.00030 0.00024 -0.00069
F17 -0.00290 0.00021 0.00437
F18 -0.00004 0.00129 -0.00335
F19 0.01255 0.02167 0.01179
F20 -0.00241 0.00426 0.00089
F21 0.00057 -0.00016 -0.00022
F22 -0.00138 -0.00036 0.00067
F23 0.00262 0.00118 -0.00191
F24 -0.00193 -0.00083 0.00448
F25 0.02937 -0.00965 -0.00276
F26 -0.00070 0.00176 -0.00063
F27 0.00671 -0.00549 0.00593
F28 -0.00616 0.00752 -0.00290
F29 0.00052 0.00320 0.00085
F30 0.00299 0.00079 0.00247
F31 0.00795 0.00420 -0.00199
F32 -0.00206 0.00042 -0.00288
F33 -0.00045 -0.00029 0.00092
F34 -0.00925 -0.00364 0.00781
F35 0.03829 0.00443 -0.01368
F36 0.00106 -0.00077 0.00067
Ti1 -0.00002 0.00095 -0.00733
Ti2 0.00025 0.00163 -0.00360
Ti3 0.00163 -0.00801 0.00702
Ti4 0.00431 0.00773 -0.00904
Ti5 0.04241 0.00994 0.04627
Ti6 0.00545 -0.00972 0.00061
Co1 -0.00101 -0.00669 -0.00272
Sb1 0.00136 -0.00108 -0.00812
Yb1 0.01328 0.02228 0.02718
Au1 -0.00170 -0.00345 0.00172

F14 moved by -0.01500 -0.00004 -0.00010; energy -82795.496248
F1 0.00101 -0.00436 0.00214
F2 -0.00048 0.00204 -0.00224
F3 0.00396 0.00593 -0.01520
F4 -0.00046 -0.00243 -0.00214
F5 -0.00028 0.00062 -0.00027
F6 0.00139 -0.00253 -0.00146
F7 -0.00110 0.00026 -0.00299
F8 0.00032 -0.00030 -0.00128
F9 0.00015 -0.00105 -0.00170
F10 -0.00057 0.00017 -0.00056
F11 0.00090 -0.00024 -0.00240
F12 0.00020 -0.00151 -0.00087
F13 0.00144 0.00322 0.00107
F14 0.13421 0.05111 0.08729
F15 0.00154 -0.01552 -0.00206
F16 -0.00004 0.00124 -0.00142
F17 -0.00152 0.00006 0.00168
F18 -0.00235 -0.00041 0.00075
F19 -0.01153 -0.02131 -0.01104
F20 0.00210 -0.00478 -0.00197
F21 0.00061 0.00354 -0.00535
F22 -0.00237 -0.00241 -0.00062
F23 0.00027 -0.00159 0.00119
F24 0.00087 0.00085 -0.00228
F25 -0.02801 0.00974 0.00246
F26 0.00150 -0.00084 0.00236
F27 -0.00555 0.00422 -0.00520
F28 0.00744 -0.00768 0.00208
F29 -0.00310 -0.00264 -0.00095
F30 0.00207 0.00110 0.00065
F31 -0.00613 -0.00412 0.00241
F32 -0.00068 -0.00008 0.00136
F33 -0.00064 0.00064 -0.00051
F34 0.00879 0.00347 -0.00729
F35 -0.03491 -0.00692 0.00951
F36 0.00106 -0.00097 -0.00020
Ti1 0.00007 -0.00596 0.00448
Ti2 0.00032 0.00016 0.00298
Ti3 0.00192 0.00828 -0.00744
Ti4 -0.00346 -0.00301 0.00990
Ti5 -0.04130 -0.01097 -0.04118
Ti6 -0.00231 0.01384 0.00361
Co1 0.00022 0.00589 0.00295
Sb1 0.00013 0.00284 0.00661
Yb1 -0.02392 -0.01588 -0.02770
Au1 -0.00176 -0.00169 0.00090

F14 moved by -0.00138 0.01494 0.00002; energy -82795.496680
F1 -0.00124 0.00719 -0.00343
F2 0.00083 -0.00180 0.00071
F3 -0.00192 -0.00241 -0.00748
F4 -0.00029 -0.00219 -0.00044
F5 -0.00021 0.00010 0.00045
F6 -0.00129 0.00252 0.00175
F7 0.00028 0.00047 0.00079
F8 0.00092 0.00000 0.00180
F9 -0.00022 -0.00014 0.00087
F10 -0.00098 0.00031 0.00130
F11 -0.00053 -0.00018 0.00091
F12 -0.00008 -0.00016 0.00127
F13 0.00028 0.00045 -0.00013
F14 -0.03906 -0.08095 -0.03387
F15 0.00483 0.02113 0.00331
F16 -0.00014 0.00109 -0.00223
F17 -0.00249 0.00030 0.00352
F18 0.00045 0.00172 -0.00363
F19 0.00200 0.00714 0.00343
F20 -0.00031 0.00262 0.00204
F21 0.00058 0.00092 -0.00183
F22 -0.00134 -0.00031 0.00048
F23 0.00104 0.00128 -0.00046
F24 -0.00074 -0.00023 0.00162
F25 0.00083 -0.00870 -0.00718
F26 0.00081 0.00267 0.00130
F27 0.00323 -0.00348 0.00428
F28 0.00126 0.03651 0.01038
F29 0.00107 0.00429 0.00135
F30 0.00270 0.00099 0.00188
F31 -0.00044 0.00510 0.00179
F32 -0.00217 0.00141 -0.00280
F33 -0.00059 -0.00005 0.00029
F34 -0.00252 -0.00773 0.00220
F35 0.01278 -0.00412 -0.00585
F36 0.00078 -0.00050 0.00038
Ti1 0.00001 -0.00143 -0.00318
Ti2 0.00018 -0.00008 0.00028
Ti3 0.00210 -0.01776 0.00618
Ti4 -0.00166 0.00655 -0.00091
Ti5 0.01725 0.02943 0.02468
Ti6 0.00446 -0.01399 -0.00412
Co1 -0.00091 -0.00309 -0.00258
Sb1 0.00095 0.00055 -0.00585
Yb1 0.00164 0.01985 0.00452
Au1 -0.00210 -0.00527 0.00226

F14 moved by 0.00138 -0.01494 -0.00002; energy -82795.496682
F1 0.00121 -0.00670 0.00257
F2 0.00008 -0.00022 -0.00017
F3 0.00208 0.00241 0.00673
F4 -0.00040 -0.00130 -0.00088
F5 -0.00038 0.00044 0.00043
F6 0.00166 -0.00337 -0.00199
F7 -0.00063 0.00050 -0.00235
F8 0.00038 -0.00015 -0.00087
F9 0.00000 -0.00060 -0.00086
F10 -0.00064 0.00033 -0.00028
F11 0.00060 0.00002 -0.00161
F12 0.00007 -0.00083 -0.00034
F13 0.00062 0.00175 0.00096
F14 0.03833 0.08098 0.03257
F15 -0.00491 -0.02474 -0.00514
F16 -0.00020 0.00038 0.00014
F17 -0.00193 -0.00004 0.00252
F18 -0.00281 -0.00082 0.00097
F19 -0.00129 -0.00706 -0.00287
F20 -0.00045 -0.00298 -0.00305
F21 0.00059 0.00247 -0.00374
F22 -0.00240 -0.00250 -0.00044
F23 0.00172 -0.00170 -0.00025
F24 -0.00033 0.00024 0.00059
F25 0.00000 0.00883 0.00688
F26 -0.00005 -0.00167 0.00046
F27 -0.00197 0.00260 -0.00379
F28 0.00011 -0.03500 -0.01050
F29 -0.00365 -0.00371 -0.00145
F30 0.00236 0.00090 0.00124
F31 0.00203 -0.00515 -0.00173
F32 -0.00060 -0.00105 0.00122
F33 -0.00049 0.00040 0.00012
F34 0.00225 0.00765 -0.00162
F35 -0.00981 0.00117 0.00228
F36 0.00132 -0.00123 0.00010
Ti1 0.00005 -0.00358 0.00033
Ti2 0.00042 0.00189 -0.00093
Ti3 0.00153 0.01765 -0.00645
Ti4 0.00252 -0.00180 0.00173
Ti5 -0.01872 -0.03299 -0.02348
Ti6 -0.00126 0.01798 0.00834
Co1 0.00015 0.00233 0.00279
Sb1 0.00050 0.00122 0.00426
Yb1 -0.00627 -0.01304 -0.00279
Au1 -0.00137 0.00012 0.00039

F14 moved by -0.00213 -0.00604 0.01356; energy -82795.496575
F1 -0.00023 0.00182 -0.00185
F2 0.00141 -0.00456 0.00343
F3 0.00369 -0.00660 0.02477
F4 -0.00014 -0.00050 0.00112
F5 -0.00040 -0.00011 0.00147
F6 0.00008 -0.00004 0.00006
F7 0.00033 0.00089 0.00067
F8 0.00090 0.00023 0.00173
F9 -0.00040 0.00061 0.00173
F10 -0.00102 0.00060 0.00130
F11 -0.00054 0.00026 0.00106
F12 -0.00024 0.00062 0.00161
F13 -0.00074 -0.00156 0.00021
F14 -0.03982 0.00364 -0.10539
F15 -0.00109 -0.00922 -0.00625
F16 -0.00028 -0.00027 0.00052
F17 -0.00292 0.00009 0.00444
F18 -0.00022 0.00051 -0.00281
F19 0.00632 0.01327 0.00834
F20 -0.00058 0.00444 -0.00031
F21 0.00056 -0.00014 -0.00003
F22 -0.00171 -0.00099 0.00057
F23 0.00243 0.00039 -0.00165
F24 -0.00228 -0.00099 0.00547
F25 0.00853 -0.00275 -0.00506
F26 -0.00058 0.00108 -0.00054
F27 0.00051 -0.00210 0.00435
F28 -0.00096 0.00464 -0.00706
F29 -0.00085 0.00087 -0.00021
F30 0.00305 0.00068 0.00259
F31 0.00382 0.00530 -0.00031
F32 -0.00206 -0.00041 -0.00275
F33 -0.00035 -0.00032 0.00117
F34 0.00855 0.00495 0.02753
F35 -0.00443 -0.00657 -0.01340
F36 0.00130 -0.00106 0.00078
Ti1 -0.00006 0.00136 -0.00829
Ti2 0.00032 0.00296 -0.00568
Ti3 0.00163 -0.00218 0.00613
Ti4 0.00583 0.00698 -0.01356
Ti5 0.01728 -0.00454 0.05834
Ti6 -0.00028 -0.00385 0.00680
Co1 -0.00075 -0.00468 -0.00130
Sb1 0.00130 -0.00194 -0.00647
Yb1 -0.00372 0.00023 0.01544
Au1 -0.00118 -0.00101 0.00133

F14 moved by 0.00213 0.00604 -0.01356; energy -82795.496578
F1 0.00022 -0.00141 0.00101
F2 -0.00050 0.00255 -0.00292
F3 -0.00376 0.00733 -0.02661
F4 -0.00056 -0.00300 -0.00246
F5 -0.00018 0.00063 -0.00061
F6 0.00028 -0.00083 -0.00029
F7 -0.00071 0.00006 -0.00223
F8 0.00041 -0.00038 -0.00080
F9 0.00018 -0.00133 -0.00170
F10 -0.00060 0.00005 -0.00027
F11 0.00058 -0.00042 -0.00174
F12 0.00022 -0.00161 -0.00068
F13 0.00165 0.00380 0.00064
F14 0.03863 -0.00523 0.10439
F15 0.00158 0.00556 0.00435
F16 -0.00006 0.00174 -0.00262
F17 -0.00150 0.00018 0.00162
F18 -0.00216 0.00037 0.00019
F19 -0.00549 -0.01304 -0.00763
F20 0.00014 -0.00491 -0.00074
F21 0.00062 0.00353 -0.00554
F22 -0.00203 -0.00184 -0.00055
F23 0.00038 -0.00084 0.00089
F24 0.00122 0.00100 -0.00328
F25 -0.00738 0.00295 0.00436
F26 0.00134 -0.00010 0.00226
F27 0.00095 0.00067 -0.00343
F28 0.00227 -0.00463 0.00631
F29 -0.00170 -0.00028 0.00011
F30 0.00201 0.00121 0.00053
F31 -0.00183 -0.00506 0.00071
F32 -0.00070 0.00075 0.00121
F33 -0.00075 0.00066 -0.00076
F34 -0.00845 -0.00480 -0.02565
F35 0.00733 0.00343 0.00935
F36 0.00081 -0.00068 -0.00031
Ti1 0.00011 -0.00637 0.00544
Ti2 0.00029 -0.00111 0.00506
Ti3 0.00195 0.00236 -0.00648
Ti4 -0.00515 -0.00221 0.01451
Ti5 -0.01831 0.00205 -0.05703
Ti6 0.00341 0.00790 -0.00258
Co1 -0.00001 0.00392 0.00155
Sb1 0.00018 0.00370 0.00490
Yb1 -0.00263 0.00785 -0.01369
Au1 -0.00229 -0.00416 0.00128

F15 moved by 0.01500 0.00004 0.00010; energy -82795.496574
F1 0.00771 -0.01772 0.00424
F2 0.00076 -0.00190 0.00067
F3 -0.00349 -0.00128 0.00297
F4 -0.00001 -0.00090 -0.00027
F5 -0.00001 -0.00021 -0.00023
F6 0.01718 -0.01630 -0.01182
F7 -0.00034 0.00059 -0.00141
F8 0.00052 0.00027 -0.00096
F9 0.00005 -0.00080 -0.00075
F10 -0.00043 0.00063 -0.00061
F11 0.00026 0.00013 -0.00093
F12 -0.00007 0.00019 0.00028
F13 -0.00017 -0.00082 0.00001
F14 -0.00119 0.00453 0.00022
F15 -0.09219 0.03649 0.06689
F16 -0.00004 0.00089 -0.00050
F17 -0.00150 -0.00061 0.00166
F18 -0.00101 -0.00059 -0.00060
F19 -0.00030 -0.00203 -0.00109
F20 -0.01286 0.00859 -0.00650
F21 0.00059 0.00194 -0.00373
F22 -0.00177 -0.00094 0.00004
F23 0.00029 -0.00076 0.00081
F24 -0.00078 -0.00014 0.00151
F25 0.00831 -0.00746 -0.00442
F26 0.00119 0.00018 0.00212
F27 0.00388 -0.00130 0.00381
F28 0.00205 -0.00436 0.00074
F29 -0.00665 0.00339 0.00439
F30 0.00186 0.00028 0.00056
F31 0.03895 0.01115 0.00147
F32 -0.00151 -0.00097 -0.00031
F33 -0.00092 -0.00024 -0.00030
F34 0.00056 -0.00008 -0.00064
F35 0.00386 -0.00503 -0.00474
F36 0.00096 -0.00063 0.00017
Ti1 0.00015 -0.00051 0.00210
Ti2 0.00049 0.00016 0.00090
Ti3 0.00161 0.00996 -0.00534
Ti4 0.00079 0.00387 -0.00287
Ti5 -0.00590 0.00511 0.00321
Ti6 0.04230 -0.02658 -0.05002
Co1 -0.00036 0.00021 0.00026
Sb1 0.00019 -0.00027 0.00302
Yb1 -0.00023 0.00335 -0.00558
Au1 -0.00275 0.00057 0.00166

F15 moved by -0.01500 -0.00004 -0.00010; energy -82795.496573
F1 -0.00765 0.01783 -0.00505
F2 0.00016 -0.00012 -0.00015
F3 0.00372 0.00157 -0.00387
F4 -0.00068 -0.00259 -0.00106
F5 -0.00057 0.00073 0.00110
F6 -0.01650 0.01535 0.01154
F7 -0.00001 0.00039 -0.00016
F8 0.00078 -0.00042 0.00189
F9 -0.00027 0.00006 0.00076
F10 -0.00119 0.00002 0.00163
F11 -0.00021 -0.00030 0.00023
F12 0.00005 -0.00118 0.00064
F13 0.00108 0.00304 0.00082
F14 0.00101 -0.00495 -0.00072
F15 0.09167 -0.03806 -0.06511
F16 -0.00031 0.00058 -0.00162
F17 -0.00292 0.00087 0.00439
F18 -0.00135 0.00148 -0.00204
F19 0.00110 0.00225 0.00174
F20 0.01201 -0.00892 0.00592
F21 0.00058 0.00144 -0.00183
F22 -0.00197 -0.00185 0.00001
F23 0.00250 0.00034 -0.00153
F24 -0.00029 0.00015 0.00068
F25 -0.00747 0.00776 0.00409
F26 -0.00043 0.00080 -0.00037
F27 -0.00259 0.00015 -0.00308
F28 -0.00073 0.00463 -0.00143
F29 0.00411 -0.00267 -0.00436
F30 0.00319 0.00160 0.00256
F31 -0.03725 -0.01095 -0.00168
F32 -0.00125 0.00132 -0.00125
F33 -0.00017 0.00058 0.00071
F34 -0.00075 0.00003 0.00140
F35 -0.00105 0.00202 0.00093
F36 0.00114 -0.00110 0.00030
Ti1 -0.00010 -0.00447 -0.00495
Ti2 0.00010 0.00164 -0.00148
Ti3 0.00200 -0.00987 0.00499
Ti4 0.00002 0.00089 0.00377
Ti5 0.00407 -0.00840 -0.00225
Ti6 -0.03773 0.02846 0.05082
Co1 -0.00041 -0.00101 -0.00005
Sb1 0.00126 0.00203 -0.00459
Yb1 -0.00595 0.00462 0.00675
Au1 -0.00074 -0.00573 0.00097

F15 moved by -0.00138 0.01494 0.00002; energy -82795.496463
F1 -0.01363 0.02277 -0.00496
F2 -0.00032 0.00118 -0.00087
F3 0.00501 0.00257 -0.00593
F4 -0.00059 -0.00236 -0.00143
F5 -0.00061 0.00074 0.00103
F6 -0.00878 0.01678 0.00946
F7 -0.00009 0.00061 -0.00017
F8 0.00089 -0.00108 0.00249
F9 -0.00031 0.00023 0.00121
F10 -0.00126 -0.00016 0.00177
F11 -0.00021 -0.00020 0.00025
F12 0.00013 -0.00155 0.00041
F13 0.00261 0.00621 0.00161
F14 0.01357 0.02428 0.00447
F15 0.04591 -0.10090 -0.03194
F16 -0.00045 -0.00018 -0.00186
F17 -0.00424 0.00143 0.00656
F18 -0.00052 0.00282 -0.00326
F19 0.00235 0.00539 0.00369
F20 0.00987 -0.01806 -0.01405
F21 0.00056 0.00083 -0.00097
F22 -0.00212 -0.00188 -0.00044
F23 0.00281 0.00160 -0.00248
F24 0.00022 0.00056 -0.00053
F25 -0.00818 0.00629 0.00577
F26 -0.00071 0.00185 -0.00136
F27 -0.00582 0.00245 -0.00763
F28 -0.00201 0.01081 -0.00196
F29 0.00719 0.01966 0.01610
F30 0.00356 0.00181 0.00315
F31 -0.01589 -0.01637 -0.00477
F32 -0.00153 0.00258 -0.00167
F33 -0.00013 0.00052 0.00073
F34 -0.00119 -0.00013 0.00316
F35 -0.00108 0.00504 0.00308
F36 0.00119 -0.00110 0.00001
Ti1 0.00033 -0.00511 -0.00702
Ti2 0.00028 0.00214 0.00069
Ti3 0.00177 -0.02031 0.00836
Ti4 -0.00070 -0.00398 0.00768
Ti5 -0.00142 -0.01685 -0.01257
Ti6 -0.02193 0.03966 0.03011
Co1 -0.00050 -0.00325 0.00079
Sb1 0.00118 0.00253 -0.00531
Yb1 -0.00151 0.02276 0.00059
Au1 -0.00374 -0.01264 -0.00191

F15 moved by 0.00138 -0.01494 -0.00002; energy -82795.496521
F1 0.01407 -0.02274 0.00412
F2 0.00122 -0.00317 0.00137
F3 -0.00467 -0.00220 0.00502
F4 -0.00012 -0.00116 0.00008
F5 0.00004 -0.00023 -0.00016
F6 0.00899 -0.01764 -0.00949
F7 -0.00027 0.00036 -0.00139
F8 0.00041 0.00093 -0.00153
F9 0.00008 -0.00095 -0.00118
F10 -0.00036 0.00080 -0.00073
F11 0.00022 0.00003 -0.00093
F12 -0.00015 0.00055 0.00052
F13 -0.00169 -0.00397 -0.00078
F14 -0.01328 -0.02389 -0.00488
F15 -0.04640 0.09594 0.03367
F16 0.00010 0.00167 -0.00033
F17 -0.00017 -0.00116 -0.00051
F18 -0.00184 -0.00192 0.00061
F19 -0.00153 -0.00514 -0.00297
F20 -0.01048 0.01736 0.01333
F21 0.00061 0.00254 -0.00458
F22 -0.00161 -0.00089 0.00047
F23 0.00001 -0.00200 0.00176
F24 -0.00127 -0.00054 0.00269
F25 0.00899 -0.00605 -0.00610
F26 0.00152 -0.00086 0.00312
F27 0.00694 -0.00358 0.00813
F28 0.00332 -0.01044 0.00127
F29 -0.00990 -0.01937 -0.01659
F30 0.00150 0.00008 -0.00002
F31 0.01747 0.01635 0.00521
F32 -0.00123 -0.00221 0.00011
F33 -0.00097 -0.00019 -0.00033
F34 0.00098 0.00006 -0.00235
F35 0.00389 -0.00783 -0.00680
F36 0.00091 -0.00062 0.00045
Ti1 -0.00028 0.00011 0.00416
Ti2 0.00030 -0.00035 -0.00119
Ti3 0.00180 0.02024 -0.00871
Ti4 0.00150 0.00872 -0.00666
Ti5 -0.00051 0.01352 0.01325
Ti6 0.02709 -0.03613 -0.02845
Co1 -0.00029 0.00243 -0.00061
Sb1 0.00031 -0.00077 0.00366
Yb1 -0.00548 -0.01309 -0.00023
Au1 0.00028 0.00743 0.00453

F15 moved by -0.00213 -0.00604 0.01356; energy -82795.496001
F1 0.00543 -0.00610 -0.00624
F2 0.00101 -0.00233 0.00167
F3 -0.00100 -0.00122 0.00058
F4 -0.00073 -0.00303 0.00014
F5 -0.00151 0.00164 0.00239
F6 -0.00786 0.00937 0.01191
F7 0.00029 0.00000 0.00050
F8 0.00115 0.00015 0.00234
F9 -0.00027 0.00014 0.00087
F10 -0.00111 0.00030 0.00173
F11 -0.00061 -0.00061 0.00094
F12 -0.00003 -0.00075 0.00146
F13 0.00016 0.00031 0.00044
F14 -0.00425 -0.00681 -0.00557
F15 0.05794 0.00776 -0.17202
F16 0.00130 -0.00151 0.00778
F17 -0.00297 0.00078 0.00455
F18 0.00043 0.00002 -0.00359
F19 0.00054 0.00015 0.00029
F20 -0.00970 -0.00712 0.04606
F21 0.00059 0.00175 -0.00187
F22 -0.00240 -0.00272 0.00065
F23 0.00200 -0.00117 -0.00070
F24 -0.00190 -0.00075 0.00496
F25 -0.00240 0.00512 -0.00214
F26 0.00017 -0.00040 0.00045
F27 0.00250 -0.00243 0.00275
F28 0.00079 -0.00069 -0.00078
F29 0.00253 0.00703 -0.00125
F30 0.00328 0.00150 0.00274
F31 -0.00470 -0.00044 -0.00268
F32 -0.00215 -0.00038 -0.00285
F33 0.00077 0.00166 0.00193
F34 0.00079 0.00136 -0.00057
F35 0.00406 -0.00385 -0.00675
F36 0.00191 -0.00178 0.00112
Ti1 -0.00028 -0.00470 -0.00719
Ti2 0.00030 0.00300 -0.01202
Ti3 0.00047 0.00624 0.00377
Ti4 0.00155 0.00762 -0.00441
Ti5 -0.00085 -0.00609 0.00618
Ti6 -0.04993 0.02054 0.09385
Co1 -0.00031 0.00155 -0.00147
Sb1 0.00105 0.00128 -0.00675
Yb1 0.00543 -0.02004 0.03455
Au1 -0.00141 -0.00431 0.00231

F15 moved by 0.00213 0.00604 -0.01356; energy -82795.495984
F1 -0.00542 0.00657 0.00533
F2 -0.00009 0.00031 -0.00113
F3 0.00122 0.00148 -0.00141
F4 0.00006 -0.00043 -0.00146
F5 0.00091 -0.00110 -0.00149
F6 0.00824 -0.01015 -0.01232
F7 -0.00065 0.00095 -0.00206
F8 0.00015 -0.00031 -0.00141
F9 0.00005 -0.00088 -0.00086
F10 -0.00051 0.00034 -0.00071
F11 0.00066 0.00044 -0.00163
F12 0.00001 -0.00024 -0.00054
F13 0.00076 0.00194 0.00041
F14 0.00407 0.00646 0.00509
F15 -0.05975 -0.01022 0.17506
F16 -0.00157 0.00294 -0.00971
F17 -0.00146 -0.00051 0.00154
F18 -0.00279 0.00087 0.00093
F19 0.00027 0.00006 0.00035
F20 0.00950 0.00709 -0.04930
F21 0.00059 0.00163 -0.00369
F22 -0.00135 -0.00011 -0.00062
F23 0.00081 0.00073 -0.00006
F24 0.00082 0.00076 -0.00273
F25 0.00334 -0.00497 0.00161
F26 0.00058 0.00138 0.00127
F27 -0.00115 0.00130 -0.00205
F28 0.00054 0.00096 0.00009
F29 -0.00506 -0.00628 0.00131
F30 0.00178 0.00039 0.00039
F31 0.00651 0.00054 0.00302
F32 -0.00061 0.00073 0.00128
F33 -0.00184 -0.00129 -0.00150
F34 -0.00096 -0.00139 0.00131
F35 -0.00121 0.00087 0.00290
F36 0.00021 0.00004 -0.00065
Ti1 0.00033 -0.00033 0.00428
Ti2 0.00030 -0.00116 0.01129
Ti3 0.00311 -0.00618 -0.00401
Ti4 -0.00075 -0.00291 0.00523
Ti5 -0.00107 0.00284 -0.00519
Ti6 0.05589 -0.01975 -0.09166
Co1 -0.00045 -0.00230 0.00170
Sb1 0.00041 0.00051 0.00517
Yb1 -0.01234 0.02932 -0.03362
Au1 -0.00208 -0.00091 0.00030

F16 moved by 0.01500 0.00004 0.00010; energy -82795.497028
F1 -0.00054 -0.00042 -0.00142
F2 0.00080 -0.00081 -0.00030
F3 0.00027 -0.00003 -0.00065
F4 -0.00030 -0.00179 -0.00081
F5 0.00756 -0.00493 -0.01056
F6 0.00018 -0.00043 -0.00023
F7 -0.00040 0.00077 -0.00082
F8 0.00063 -0.00005 0.00039
F9 -0.00015 -0.00027 0.00004
F10 -0.00083 0.00033 0.00047
F11 0.00021 0.00000 -0.00043
F12 -0.00016 -0.00052 0.00040
F13 0.00037 0.00102 0.00031
F14 -0.00043 0.00004 -0.00061
F15 0.00017 -0.00138 0.00067
F16 -0.03066 -0.00708 0.02522
F17 -0.00165 0.00022 0.00262
F18 -0.00108 0.00042 -0.00149
F19 0.00057 0.00044 0.00059
F20 -0.00059 -0.00003 -0.00042
F21 0.00092 0.00127 -0.00244
F22 0.00004 0.00717 -0.00771
F23 0.00083 -0.00006 0.00020
F24 0.00143 0.00024 0.00071
F25 0.00033 0.00076 -0.00029
F26 0.00068 -0.00012 0.00092
F27 0.00040 -0.00013 -0.00016
F28 0.00056 0.00024 -0.00038
F29 -0.00140 0.00022 -0.00014
F30 0.00250 0.00067 0.00132
F31 0.00042 -0.00013 -0.00030
F32 -0.00149 0.00008 -0.00095
F33 0.00034 0.00308 0.00862
F34 -0.00042 0.00009 0.00043
F35 0.00146 -0.00123 -0.00177
F36 -0.00213 -0.00565 0.01364
Ti1 -0.00546 -0.00052 -0.00028
Ti2 0.02593 0.00770 -0.03087
Ti3 0.00279 0.00109 0.00019
Ti4 0.00052 0.00212 0.00158
Ti5 -0.00056 -0.00311 0.00049
Ti6 0.00273 0.00161 0.00273
Co1 -0.00151 -0.00198 -0.00094
Sb1 0.00090 0.00067 -0.00056
Yb1 -0.00202 0.00296 0.00132
Au1 -0.00176 -0.00250 0.00171

F16 moved by -0.01500 -0.00004 -0.00010; energy -82795.497036
F1 0.00048 0.00095 0.00053
F2 0.00010 -0.00120 0.00083
F3 -0.00018 -0.00025 0.00003
F4 -0.00037 -0.00171 -0.00052
F5 -0.00822 0.00551 0.01171
F6 0.00016 -0.00039 0.00001
F7 0.00006 0.00020 -0.00071
F8 0.00067 -0.00010 0.00056
F9 -0.00007 -0.00045 -0.00002
F10 -0.00080 0.00032 0.00057
F11 -0.00013 -0.00016 -0.00025
F12 0.00014 -0.00046 0.00053
F13 0.00054 0.00117 0.00050
F14 -0.00017 0.00002 -0.00035
F15 -0.00008 -0.00085 -0.00243
F16 0.02976 0.00779 -0.02484
F17 -0.00277 0.00005 0.00344
F18 -0.00128 0.00049 -0.00118
F19 0.00025 -0.00016 0.00010
F20 -0.00041 -0.00014 -0.00041
F21 0.00025 0.00209 -0.00309
F22 -0.00367 -0.01006 0.00791
F23 0.00194 -0.00037 -0.00094
F24 -0.00235 -0.00019 0.00102
F25 0.00017 -0.00073 0.00035
F26 0.00005 0.00112 0.00082
F27 0.00074 -0.00038 0.00029
F28 0.00075 0.00013 -0.00031
F29 -0.00117 0.00039 0.00006
F30 0.00256 0.00121 0.00181
F31 0.00063 -0.00009 0.00021
F32 -0.00128 0.00029 -0.00063
F33 -0.00157 -0.00280 -0.00818
F34 0.00021 -0.00012 0.00036
F35 0.00140 -0.00149 -0.00137
F36 0.00412 0.00379 -0.01297
Ti1 0.00556 -0.00444 -0.00265
Ti2 -0.02464 -0.00494 0.02751
Ti3 0.00084 -0.00117 -0.00044
Ti4 0.00022 0.00254 -0.00053
Ti5 -0.00130 -0.00027 0.00034
Ti6 0.00062 0.00225 0.00139
Co1 0.00075 0.00114 0.00110
Sb1 0.00055 0.00108 -0.00110
Yb1 -0.00131 0.00309 0.00005
Au1 -0.00171 -0.00268 0.00095

F16 moved by -0.00138 0.01494 0.00002; energy -82795.496797
F1 -0.00002 -0.00046 0.00215
F2 0.00111 -0.00280 0.00132
F3 0.00140 0.00034 -0.00221
F4 -0.00037 -0.00198 -0.00168
F5 -0.00246 -0.00273 0.00713
F6 0.00054 -0.00106 -0.00058
F7 -0.00060 0.00170 -0.00104
F8 0.00053 0.00043 0.00012
F9 -0.00028 0.00078 0.00039
F10 -0.00068 0.00096 0.00040
F11 0.00058 0.00109 -0.00085
F12 -0.00010 0.00067 0.00008
F13 0.00009 -0.00007 -0.00041
F14 -0.00079 0.00033 -0.00152
F15 0.00021 -0.00201 -0.00381
F16 -0.00522 -0.06326 0.10513
F17 -0.00266 0.00035 0.00400
F18 -0.00164 0.00051 -0.00075
F19 0.00140 0.00267 0.00164
F20 -0.00042 0.00010 -0.00121
F21 0.00055 0.00161 -0.00174
F22 0.00656 0.00851 -0.00885
F23 0.00045 0.00044 0.00117
F24 0.00396 0.00251 -0.01201
F25 0.00017 0.00148 -0.00106
F26 0.00079 0.00166 0.00286
F27 -0.00027 0.00049 -0.00154
F28 -0.00011 0.00285 -0.00077
F29 -0.00173 -0.00045 -0.00034
F30 0.00310 0.00093 0.00233
F31 0.00023 -0.00045 -0.00073
F32 -0.00114 0.00044 -0.00013
F33 0.00143 -0.00253 0.00999
F34 0.00151 0.00491 -0.00182
F35 0.00206 -0.00064 -0.00296
F36 -0.00429 0.00319 -0.01095
Ti1 -0.00077 -0.00241 -0.00658
Ti2 0.00313 0.05539 -0.09097
Ti3 0.00239 -0.00253 -0.00450
Ti4 -0.00315 0.00321 0.00721
Ti5 -0.00294 -0.00995 0.00410
Ti6 0.00091 0.00525 0.00501
Co1 -0.00130 -0.00578 -0.00198
Sb1 0.00070 -0.00368 0.00005
Yb1 -0.00150 0.00177 0.00502
Au1 -0.00138 -0.00172 0.00094

F16 moved by 0.00138 -0.01494 -0.00002; energy -82795.496783
F1 -0.00002 0.00099 -0.00309
F2 -0.00021 0.00079 -0.00080
F3 -0.00132 -0.00062 0.00160
F4 -0.00031 -0.00152 0.00034
F5 0.00190 0.00315 -0.00624
F6 -0.00020 0.00025 0.00036
F7 0.00025 -0.00073 -0.00050
F8 0.00077 -0.00058 0.00084
F9 0.00006 -0.00150 -0.00035
F10 -0.00095 -0.00031 0.00064
F11 -0.00050 -0.00125 0.00017
F12 0.00008 -0.00165 0.00086
F13 0.00081 0.00227 0.00122
F14 0.00017 -0.00028 0.00055
F15 -0.00012 -0.00025 0.00209
F16 0.00507 0.06305 -0.10765
F17 -0.00176 -0.00009 0.00205
F18 -0.00072 0.00040 -0.00191
F19 -0.00058 -0.00238 -0.00095
F20 -0.00057 -0.00028 0.00038
F21 0.00062 0.00174 -0.00379
F22 -0.01049 -0.01144 0.00917
F23 0.00231 -0.00087 -0.00191
F24 -0.00493 -0.00253 0.01392
F25 0.00034 -0.00147 0.00111
F26 -0.00005 -0.00065 -0.00112
F27 0.00141 -0.00101 0.00168
F28 0.00140 -0.00245 0.00008
F29 -0.00083 0.00107 0.00026
F30 0.00196 0.00095 0.00080
F31 0.00082 0.00023 0.00065
F32 -0.00162 -0.00006 -0.00144
F33 -0.00251 0.00278 -0.00950
F34 -0.00169 -0.00478 0.00257
F35 0.00080 -0.00208 -0.00020
F36 0.00645 -0.00489 0.01170
Ti1 0.00083 -0.00250 0.00369
Ti2 -0.00266 -0.05167 0.09037
Ti3 0.00123 0.00239 0.00423
Ti4 0.00393 0.00144 -0.00620
Ti5 0.00103 0.00654 -0.00321
Ti6 0.00244 -0.00138 -0.00093
Co1 0.00055 0.00493 0.00217
Sb1 0.00075 0.00542 -0.00172
Yb1 -0.00183 0.00431 -0.00365
Au1 -0.00210 -0.00346 0.00171

F16 moved by -0.00213 -0.00604 0.01356; energy -82795.493977
F1 -0.00032 0.00644 0.00458
F2 0.00036 -0.00023 0.00217
F3 -0.00410 -0.00191 0.00577
F4 -0.00066 -0.00238 0.00158
F5 -0.01253 0.01141 0.00473
F6 -0.00150 0.00194 0.00318
F7 -0.00009 -0.00097 -0.00193
F8 0.00109 -0.00083 0.00210
F9 -0.00006 -0.00081 -0.00051
F10 -0.00101 -0.00028 0.00106
F11 -0.00033 -0.00181 -0.00039
F12 0.00025 -0.00331 0.00101
F13 0.00187 0.00491 0.00395
F14 0.00035 -0.00123 0.00123
F15 0.00040 -0.00158 0.00856
F16 0.03331 0.13162 -0.42493
F17 -0.00409 0.00162 0.00667
F18 -0.00250 0.00115 0.00036
F19 -0.00128 -0.00337 -0.00239
F20 0.00046 -0.00261 0.00277
F21 0.00090 0.00470 -0.00587
F22 -0.01721 -0.02385 -0.00213
F23 0.00295 0.00113 -0.00313
F24 -0.01220 -0.00336 0.03482
F25 0.00100 -0.00403 0.00114
F26 -0.00185 0.00167 -0.00299
F27 0.00378 -0.00336 0.00558
F28 0.00113 -0.00115 -0.00014
F29 0.00103 0.00342 0.00231
F30 0.00371 0.00229 0.00334
F31 0.00064 -0.00072 0.00244
F32 -0.00070 0.00110 0.00079
F33 0.01033 0.01529 0.00716
F34 -0.00140 -0.00473 0.00140
F35 0.00067 -0.00271 0.00056
F36 0.02125 -0.01488 0.00328
Ti1 -0.00202 -0.01502 -0.00528
Ti2 -0.03294 -0.11699 0.38326
Ti3 0.00305 -0.00922 0.00021
Ti4 0.00850 0.00559 -0.02207
Ti5 0.00115 0.01115 -0.00124
Ti6 0.00193 -0.00173 -0.01579
Co1 0.00133 0.00688 0.00944
Sb1 0.00068 0.00696 -0.00192
Yb1 -0.00317 0.01057 -0.01002
Au1 -0.00211 -0.00677 -0.00467

F16 moved by 0.00213 0.00604 -0.01356; energy -82795.494179
F1 0.00030 -0.00602 -0.00546
F2 0.00051 -0.00170 -0.00167
F3 0.00414 0.00180 -0.00637
F4 -0.00004 -0.00115 -0.00290
F5 0.01182 -0.01073 -0.00401
F6 0.00184 -0.00276 -0.00339
F7 -0.00026 0.00193 0.00035
F8 0.00022 0.00066 -0.00114
F9 -0.00016 0.00006 0.00052
F10 -0.00061 0.00091 -0.00003
F11 0.00038 0.00162 -0.00030
F12 -0.00027 0.00227 -0.00008
F13 -0.00093 -0.00261 -0.00306
F14 -0.00075 0.00115 -0.00196
F15 -0.00028 -0.00105 -0.01037
F16 -0.03136 -0.12119 0.39049
F17 -0.00033 -0.00135 -0.00063
F18 0.00011 -0.00024 -0.00297
F19 0.00209 0.00359 0.00306
F20 -0.00127 0.00233 -0.00363
F21 0.00028 -0.00131 0.00028
F22 0.01308 0.02054 0.00195
F23 -0.00016 -0.00151 0.00240
F24 0.01085 0.00329 -0.03169
F25 -0.00033 0.00408 -0.00125
F26 0.00258 -0.00063 0.00473
F27 -0.00250 0.00255 -0.00513
F28 0.00018 0.00149 -0.00054
F29 -0.00359 -0.00281 -0.00238
F30 0.00134 -0.00040 -0.00023
F31 0.00067 0.00060 -0.00239
F32 -0.00205 -0.00072 -0.00232
F33 -0.01128 -0.01468 -0.00688
F34 0.00116 0.00465 -0.00057
F35 0.00214 -0.00013 -0.00394
F36 -0.01848 0.01278 -0.00293
Ti1 0.00206 0.00998 0.00257
Ti2 0.03117 0.11035 -0.35163
Ti3 0.00059 0.00906 -0.00067
Ti4 -0.00743 -0.00087 0.02261
Ti5 -0.00301 -0.01442 0.00200
Ti6 0.00136 0.00572 0.01982
Co1 -0.00209 -0.00766 -0.00910
Sb1 0.00079 -0.00508 0.00033
Yb1 -0.00108 -0.00391 0.01131
Au1 -0.00138 0.00154 0.00726

F17 moved by 0.01500 0.00004 0.00010; energy -82795.496295
F1 -0.00023 0.00012 -0.00145
F2 0.00536 -0.01740 0.00652
F3 -0.00054 -0.00032 0.00138
F4 0.00052 -0.00128 0.00095
F5 0.01424 -0.01656 -0.00870
F6 0.00118 -0.00144 0.00063
F7 -0.00017 0.00092 -0.00133
F8 0.00261 -0.00512 0.00365
F9 0.00120 -0.00035 0.00292
F10 0.00149 0.00314 0.00101
F11 -0.00020 -0.00003 0.00003
F12 0.00049 -0.00077 0.00116
F13 0.00981 0.01716 0.00523
F14 -0.00098 -0.00031 -0.00151
F15 0.00075 -0.00305 -0.00242
F16 0.00040 0.00034 -0.00319
F17 -0.12727 0.04288 0.09550
F18 0.00178 -0.00021 -0.00046
F19 0.00002 0.00064 -0.00072
F20 0.00008 -0.00197 0.00008
F21 0.00064 0.01043 -0.01269
F22 -0.00287 -0.00441 -0.00092
F23 0.00316 -0.00011 -0.00292
F24 -0.00109 -0.00124 0.00533
F25 0.00035 0.00007 -0.00133
F26 -0.00095 0.00033 -0.00239
F27 0.00157 -0.00046 0.00156
F28 -0.00002 0.00288 -0.00169
F29 -0.00825 -0.01147 -0.00614
F30 0.05738 0.00268 0.01221
F31 -0.00115 -0.00205 -0.00060
F32 -0.00440 0.00046 -0.00516
F33 -0.00516 -0.00041 0.00276
F34 0.00095 0.00125 -0.00162
F35 0.00202 -0.00077 -0.00291
F36 0.00251 -0.00284 0.00042
Ti1 0.05668 -0.03089 -0.07208
Ti2 -0.00580 0.01112 0.00101
Ti3 -0.00050 -0.00090 0.00962
Ti4 -0.00687 0.00191 -0.01330
Ti5 -0.00071 -0.00468 0.00664
Ti6 0.00687 0.00943 0.00413
Co1 0.00024 -0.00025 0.00311
Sb1 -0.00337 -0.00065 -0.00626
Yb1 -0.00181 0.00529 0.00176
Au1 0.00011 -0.00110 -0.01774

F17 moved by -0.01500 -0.00004 -0.00010; energy -82795.496371
F1 0.00018 0.00043 0.00055
F2 -0.00459 0.01541 -0.00598
F3 0.00060 0.00003 -0.00196
F4 -0.00121 -0.00225 -0.00229
F5 -0.01460 0.01692 0.00949
F6 -0.00085 0.00065 -0.00085
F7 -0.00016 0.00003 -0.00019
F8 -0.00127 0.00498 -0.00268
F9 -0.00139 -0.00039 -0.00292
F10 -0.00312 -0.00248 0.00003
F11 0.00027 -0.00015 -0.00069
F12 -0.00051 -0.00024 -0.00022
F13 -0.00896 -0.01506 -0.00440
F14 0.00038 0.00036 0.00056
F15 -0.00067 0.00082 0.00073
F16 -0.00074 0.00112 0.00108
F17 0.12076 -0.03997 -0.08578
F18 -0.00409 0.00111 -0.00210
F19 0.00079 -0.00038 0.00140
F20 -0.00107 0.00179 -0.00090
F21 0.00048 -0.00689 0.00703
F22 -0.00086 0.00159 0.00096
F23 -0.00039 -0.00031 0.00217
F24 0.00002 0.00125 -0.00314
F25 0.00016 -0.00008 0.00140
F26 0.00168 0.00069 0.00413
F27 -0.00042 -0.00008 -0.00139
F28 0.00132 -0.00252 0.00100
F29 0.00575 0.01221 0.00610
F30 -0.05198 -0.00102 -0.00939
F31 0.00222 0.00184 0.00053
F32 0.00159 -0.00009 0.00354
F33 0.00409 0.00085 -0.00223
F34 -0.00117 -0.00129 0.00242
F35 0.00083 -0.00196 -0.00022
F36 -0.00039 0.00110 0.00005
Ti1 -0.05422 0.02349 0.06453
Ti2 0.00630 -0.00929 -0.00164
Ti3 0.00420 0.00079 -0.00989
Ti4 0.00780 0.00279 0.01422
Ti5 -0.00115 0.00137 -0.00583
Ti6 -0.00355 -0.00561 -0.00007
Co1 -0.00100 -0.00056 -0.00292
Sb1 0.00480 0.00247 0.00457
Yb1 -0.00153 0.00080 -0.00045
Au1 -0.00444 -0.00424 0.02166

F17 moved by -0.00138 0.01494 0.00002; energy -82795.496649
F1 0.00017 -0.00024 0.00059
F2 -0.01388 0.02315 -0.00290
F3 0.00104 0.00089 -0.00233
F4 -0.00020 0.00007 -0.00083
F5 -0.00382 0.00587 0.00302
F6 -0.00030 0.00209 0.00227
F7 -0.00070 0.00115 -0.00187
F8 -0.00419 0.01027 -0.00166
F9 -0.00211 0.00063 -0.00405
F10 0.00086 0.00180 -0.00124
F11 0.00077 0.00091 -0.00155
F12 -0.00044 0.00192 0.00013
F13 -0.00186 -0.00357 -0.00274
F14 -0.00016 0.00023 -0.00032
F15 -0.00077 0.00028 0.00044
F16 -0.00016 0.00100 0.00090
F17 0.05018 -0.07721 -0.04573
F18 -0.00255 -0.00219 0.00001
F19 0.00041 -0.00046 0.00036
F20 -0.00100 0.00161 -0.00035
F21 0.00304 -0.00775 0.00112
F22 -0.00060 0.00144 0.00089
F23 0.00068 -0.00021 0.00061
F24 -0.00057 0.00132 -0.00028
F25 0.00028 -0.00007 0.00058
F26 0.00085 0.00076 0.00208
F27 -0.00126 0.00120 -0.00186
F28 0.00092 -0.00104 0.00012
F29 -0.00009 0.00274 0.00242
F30 -0.00850 -0.00575 -0.00448
F31 0.00171 0.00149 0.00052
F32 -0.00079 -0.00024 0.00037
F33 0.00379 0.00739 0.01073
F34 -0.00047 -0.00071 0.00104
F35 0.00129 -0.00152 -0.00141
F36 0.00032 0.00077 0.00040
Ti1 -0.04255 0.04409 0.05117
Ti2 -0.00019 -0.00766 -0.00425
Ti3 0.00294 0.00097 -0.00407
Ti4 0.00667 -0.00456 0.01022
Ti5 -0.00111 0.00010 -0.00120
Ti6 0.00108 -0.00400 -0.00323
Co1 -0.00061 -0.00183 -0.00031
Sb1 0.00284 -0.00429 0.00690
Yb1 -0.00147 0.00001 0.00099
Au1 0.01052 0.00919 -0.01119

F17 moved by 0.00138 -0.01494 -0.00002; energy -82795.496640
F1 -0.00022 0.00079 -0.00147
F2 0.01529 -0.02595 0.00339
F3 -0.00099 -0.00118 0.00176
F4 -0.00047 -0.00358 -0.00049
F5 0.00314 -0.00525 -0.00206
F6 0.00065 -0.00288 -0.00245
F7 0.00035 -0.00018 0.00032
F8 0.00529 -0.00997 0.00261
F9 0.00185 -0.00136 0.00398
F10 -0.00246 -0.00113 0.00225
F11 -0.00069 -0.00107 0.00085
F12 0.00042 -0.00289 0.00079
F13 0.00282 0.00591 0.00361
F14 -0.00044 -0.00018 -0.00062
F15 0.00085 -0.00251 -0.00212
F16 -0.00019 0.00047 -0.00301
F17 -0.05637 0.07709 0.05411
F18 0.00016 0.00306 -0.00253
F19 0.00040 0.00071 0.00031
F20 0.00001 -0.00180 -0.00045
F21 -0.00193 0.01118 -0.00665
F22 -0.00313 -0.00425 -0.00085
F23 0.00209 -0.00021 -0.00136
F24 -0.00047 -0.00129 0.00244
F25 0.00023 0.00006 -0.00051
F26 -0.00012 0.00026 -0.00035
F27 0.00244 -0.00174 0.00204
F28 0.00038 0.00140 -0.00081
F29 -0.00250 -0.00218 -0.00251
F30 0.01355 0.00772 0.00770
F31 -0.00065 -0.00171 -0.00058
F32 -0.00199 0.00062 -0.00196
F33 -0.00491 -0.00706 -0.01048
F34 0.00025 0.00066 -0.00024
F35 0.00156 -0.00120 -0.00171
F36 0.00177 -0.00248 0.00006
Ti1 0.04401 -0.04895 -0.05588
Ti2 0.00083 0.00942 0.00365
Ti3 0.00072 -0.00108 0.00380
Ti4 -0.00589 0.00923 -0.00942
Ti5 -0.00076 -0.00339 0.00201
Ti6 0.00229 0.00784 0.00721
Co1 -0.00015 0.00100 0.00053
Sb1 -0.00135 0.00606 -0.00844
Yb1 -0.00187 0.00608 0.00029
Au1 -0.01378 -0.01404 0.01333

F17 moved by -0.00213 -0.00604 0.01356; energy -82795.496335
F1 0.00020 0.00088 0.00102
F2 0.00251 0.00052 -0.01111
F3 0.00056 -0.00064 -0.00187
F4 -0.00170 -0.00408 -0.00346
F5 -0.01630 0.02110 0.01259
F6 -0.00015 0.00230 0.00011
F7 0.00073 -0.00110 0.00099
F8 0.00038 -0.00072 -0.00481
F9 0.00338 -0.00758 0.00178
F10 -0.00302 -0.00321 -0.00065
F11 -0.00045 -0.00125 -0.00011
F12 -0.00030 -0.00127 -0.00065
F13 -0.01201 -0.02076 -0.00626
F14 0.00097 0.00056 0.00151
F15 -0.00101 0.00175 0.00161
F16 -0.00068 0.00154 0.00251
F17 0.08134 -0.01225 -0.13235
F18 -0.01039 0.00223 -0.00004
F19 0.00105 -0.00034 0.00232
F20 -0.00147 0.00244 -0.00139
F21 -0.00332 -0.00388 0.00955
F22 0.00013 0.00334 0.00144
F23 -0.00193 -0.00038 0.00423
F24 0.00186 0.00192 -0.00681
F25 -0.00003 -0.00009 0.00229
F26 0.00279 0.00076 0.00656
F27 0.00020 -0.00086 -0.00122
F28 0.00181 -0.00432 0.00204
F29 0.00799 0.01734 0.00863
F30 -0.02452 -0.00122 -0.02031
F31 0.00292 0.00272 0.00085
F32 0.00404 0.00005 0.00731
F33 0.00752 0.01442 0.00931
F34 -0.00200 -0.00211 0.00410
F35 0.00031 -0.00236 0.00094
F36 -0.00107 0.00243 -0.00009
Ti1 -0.03512 0.00587 0.07453
Ti2 0.00408 -0.01778 -0.00219
Ti3 0.00513 0.00066 -0.01754
Ti4 0.00518 0.00903 0.01761
Ti5 -0.00093 0.00310 -0.01074
Ti6 -0.00486 -0.01011 -0.00127
Co1 -0.00137 -0.00009 -0.00569
Sb1 0.00245 0.01045 0.00606
Yb1 -0.00147 0.00066 -0.00184
Au1 -0.01344 -0.00959 0.05057

F17 moved by 0.00213 0.00604 -0.01356; energy -82795.496254
F1 -0.00025 -0.00030 -0.00192
F2 -0.00174 -0.00231 0.01157
F3 -0.00050 0.00036 0.00126
F4 0.00100 0.00054 0.00211
F5 0.01592 -0.02079 -0.01194
F6 0.00050 -0.00313 -0.00038
F7 -0.00106 0.00205 -0.00250
F8 0.00096 0.00049 0.00579
F9 -0.00367 0.00689 -0.00182
F10 0.00140 0.00385 0.00170
F11 0.00051 0.00106 -0.00054
F12 0.00029 0.00025 0.00159
F13 0.01274 0.02266 0.00703
F14 -0.00158 -0.00052 -0.00246
F15 0.00110 -0.00397 -0.00329
F16 0.00035 -0.00007 -0.00462
F17 -0.08631 0.01547 0.13778
F18 0.00783 -0.00128 -0.00244
F19 -0.00024 0.00060 -0.00164
F20 0.00047 -0.00260 0.00055
F21 0.00470 0.00723 -0.01543
F22 -0.00386 -0.00617 -0.00139
F23 0.00467 -0.00004 -0.00494
F24 -0.00292 -0.00190 0.00900
F25 0.00054 0.00008 -0.00222
F26 -0.00206 0.00026 -0.00479
F27 0.00095 0.00033 0.00137
F28 -0.00050 0.00466 -0.00271
F29 -0.01041 -0.01641 -0.00858
F30 0.02987 0.00323 0.02387
F31 -0.00185 -0.00292 -0.00092
F32 -0.00682 0.00031 -0.00890
F33 -0.00865 -0.01414 -0.00885
F34 0.00178 0.00206 -0.00329
F35 0.00254 -0.00038 -0.00407
F36 0.00320 -0.00418 0.00057
Ti1 0.03840 -0.01353 -0.08092
Ti2 -0.00357 0.01963 0.00151
Ti3 -0.00138 -0.00077 0.01721
Ti4 -0.00419 -0.00435 -0.01657
Ti5 -0.00093 -0.00638 0.01153
Ti6 0.00812 0.01390 0.00538
Co1 0.00061 -0.00071 0.00585
Sb1 -0.00104 -0.00852 -0.00784
Yb1 -0.00187 0.00542 0.00316
Au1 0.00699 0.00406 -0.04382

F18 moved by 0.01500 0.00004 0.00010; energy -82795.495825
F1 0.01015 -0.02193 0.00531
F2 0.00051 -0.00172 -0.00039
F3 -0.00095 -0.00081 0.00113
F4 -0.00122 -0.00353 -0.00196
F5 0.00155 -0.00208 -0.00157
F6 -0.00140 0.00207 0.00202
F7 -0.00142 0.00171 -0.00394
F8 0.00029 0.00088 -0.00112
F9 -0.00030 0.00061 -0.00092
F10 -0.00045 0.00102 -0.00040
F11 0.00130 0.00095 -0.00284
F12 0.00007 -0.00063 -0.00059
F13 -0.00608 -0.01083 -0.00273
F14 0.00082 0.00174 0.00152
F15 0.00020 -0.00046 0.00123
F16 -0.00006 0.00030 -0.00266
F17 0.00087 -0.00093 -0.00719
F18 -0.18863 -0.00120 0.07483
F19 0.00070 0.00283 0.00098
F20 -0.00015 0.00024 0.00009
F21 0.00068 0.00315 -0.00498
F22 -0.00349 -0.00466 -0.00217
F23 0.03595 -0.00148 -0.01590
F24 0.00028 -0.00037 -0.00165
F25 -0.00104 0.00112 0.00137
F26 -0.00307 -0.00086 -0.01082
F27 0.00137 -0.00152 0.00097
F28 0.00008 0.01620 -0.00643
F29 0.00995 0.01650 0.00206
F30 0.00205 0.00076 0.00006
F31 0.00168 0.00075 0.00119
F32 0.04703 0.00646 0.02068
F33 -0.00228 -0.00203 -0.00180
F34 0.00001 0.00085 -0.00019
F35 0.00055 -0.00311 0.00086
F36 0.00170 -0.00209 -0.00073
Ti1 -0.00251 0.00054 0.00868
Ti2 0.00027 0.00677 0.00599
Ti3 0.09632 0.00032 -0.06055
Ti4 0.00318 0.00989 0.00402
Ti5 0.00449 -0.01068 -0.00261
Ti6 -0.00822 0.00115 -0.01158
Co1 -0.00043 -0.00312 0.00867
Sb1 0.00069 -0.00235 0.00630
Yb1 -0.00234 0.00209 -0.00319
Au1 0.00133 -0.00246 0.00100

F18 moved by -0.01500 -0.00004 -0.00010; energy -82795.495807
F1 -0.01025 0.02291 -0.00627
F2 0.00040 -0.00029 0.00094
F3 0.00102 0.00052 -0.00171
F4 0.00055 0.00004 0.00065
F5 -0.00214 0.00261 0.00246
F6 0.00180 -0.00294 -0.00225
F7 0.00109 -0.00077 0.00244
F8 0.00102 -0.00104 0.00210
F9 0.00008 -0.00134 0.00095
F10 -0.00117 -0.00038 0.00145
F11 -0.00124 -0.00113 0.00218
F12 -0.00009 -0.00037 0.00154
F13 0.00706 0.01324 0.00370
F14 -0.00143 -0.00171 -0.00249
F15 -0.00012 -0.00179 -0.00294
F16 -0.00029 0.00118 0.00055
F17 -0.00514 0.00121 0.01295
F18 0.19703 0.00177 -0.08396
F19 0.00010 -0.00262 -0.00033
F20 -0.00084 -0.00042 -0.00090
F21 0.00049 0.00022 -0.00056
F22 -0.00022 0.00188 0.00224
F23 -0.03389 0.00110 0.01573
F24 -0.00136 0.00039 0.00388
F25 0.00156 -0.00114 -0.00132
F26 0.00400 0.00189 0.01259
F27 -0.00021 0.00100 -0.00080
F28 0.00135 -0.01610 0.00580
F29 -0.01259 -0.01584 -0.00225
F30 0.00309 0.00115 0.00316
F31 -0.00063 -0.00098 -0.00127
F32 -0.05093 -0.00645 -0.02301
F33 0.00120 0.00238 0.00223
F34 -0.00022 -0.00090 0.00098
F35 0.00229 0.00041 -0.00402
F36 0.00040 0.00037 0.00121
Ti1 0.00248 -0.00552 -0.01162
Ti2 0.00033 -0.00500 -0.00666
Ti3 -0.10235 -0.00015 0.06746
Ti4 -0.00238 -0.00530 -0.00325
Ti5 -0.00642 0.00743 0.00352
Ti6 0.01159 0.00271 0.01576
Co1 -0.00028 0.00235 -0.00858
Sb1 0.00076 0.00415 -0.00806
Yb1 -0.00098 0.00401 0.00451
Au1 -0.00452 -0.00273 0.00133

F18 moved by -0.00138 0.01494 0.00002; energy -82795.496991
F1 -0.01426 0.01082 0.00170
F2 0.00051 -0.00110 0.00062
F3 -0.00011 0.00033 0.00011
F4 -0.00009 -0.00113 -0.00025
F5 -0.00054 0.00052 0.00071
F6 -0.00017 0.00021 -0.00088
F7 -0.00022 0.00034 -0.00105
F8 0.00051 0.00014 -0.00030
F9 -0.00003 -0.00063 -0.00032
F10 -0.00078 0.00032 0.00019
F11 0.00010 -0.00014 -0.00052
F12 -0.00006 -0.00032 0.00039
F13 0.00030 0.00205 0.00437
F14 0.00044 0.00120 0.00016
F15 -0.00100 0.00106 -0.00066
F16 -0.00023 0.00082 -0.00012
F17 -0.00311 -0.00246 0.00455
F18 0.01478 -0.03489 -0.00600
F19 0.00017 -0.00024 -0.00058
F20 -0.00157 0.00209 -0.00087
F21 0.00056 0.00182 -0.00293
F22 -0.00181 -0.00136 0.00029
F23 -0.00094 0.00191 0.00046
F24 -0.00078 0.00008 0.00195
F25 -0.00045 0.00161 0.00012
F26 -0.00017 -0.00324 0.00478
F27 0.00051 0.00031 0.00016
F28 0.00734 0.00386 -0.00662
F29 0.00388 0.00604 -0.00469
F30 0.00232 0.00060 0.00137
F31 0.00196 0.00202 0.00000
F32 0.00057 -0.00635 -0.00159
F33 -0.00034 0.00047 0.00046
F34 0.00036 0.00083 -0.00039
F35 0.00045 0.00417 -0.00206
F36 0.00104 -0.00081 0.00041
Ti1 0.00061 -0.00272 -0.00205
Ti2 0.00038 0.00037 -0.00219
Ti3 -0.01328 0.01590 0.01044
Ti4 0.00008 0.00031 -0.00160
Ti5 -0.00103 -0.00787 0.00392
Ti6 0.00263 -0.00618 0.00600
Co1 -0.00043 0.00149 0.00035
Sb1 0.00079 0.00089 0.00076
Yb1 -0.00093 -0.00262 -0.00087
Au1 0.00205 0.00945 -0.00767

F18 moved by 0.00138 -0.01494 -0.00002; energy -82795.496972
F1 0.01377 -0.00998 -0.00246
F2 0.00038 -0.00089 -0.00010
F3 0.00017 -0.00062 -0.00070
F4 -0.00059 -0.00238 -0.00108
F5 -0.00004 -0.00001 0.00016
F6 0.00050 -0.00102 0.00066
F7 -0.00013 0.00064 -0.00051
F8 0.00080 -0.00029 0.00125
F9 -0.00019 -0.00010 0.00035
F10 -0.00084 0.00033 0.00084
F11 -0.00002 -0.00002 -0.00018
F12 0.00005 -0.00068 0.00054
F13 0.00065 0.00025 -0.00361
F14 -0.00104 -0.00115 -0.00110
F15 0.00108 -0.00330 -0.00103
F16 -0.00012 0.00064 -0.00199
F17 -0.00124 0.00272 0.00143
F18 -0.01810 0.03608 0.00347
F19 0.00065 0.00053 0.00127
F20 0.00058 -0.00227 0.00005
F21 0.00061 0.00156 -0.00262
F22 -0.00194 -0.00149 -0.00027
F23 0.00397 -0.00232 -0.00144
F24 -0.00028 -0.00007 0.00022
F25 0.00095 -0.00163 -0.00004
F26 0.00091 0.00422 -0.00315
F27 0.00065 -0.00084 0.00000
F28 -0.00621 -0.00353 0.00608
F29 -0.00629 -0.00533 0.00441
F30 0.00274 0.00129 0.00176
F31 -0.00090 -0.00224 -0.00008
F32 -0.00313 0.00682 0.00009
F33 -0.00076 -0.00014 -0.00005
F34 -0.00058 -0.00088 0.00119
F35 0.00244 -0.00710 -0.00104
F36 0.00107 -0.00093 0.00005
Ti1 -0.00057 -0.00227 -0.00083
Ti2 0.00023 0.00150 0.00160
Ti3 0.01799 -0.01640 -0.01129
Ti4 0.00078 0.00437 0.00250
Ti5 -0.00080 0.00456 -0.00318
Ti6 0.00073 0.00999 -0.00193
Co1 -0.00034 -0.00235 -0.00006
Sb1 0.00066 0.00087 -0.00238
Yb1 -0.00242 0.00873 0.00218
Au1 -0.00581 -0.01481 0.01106

F18 moved by -0.00213 -0.00604 0.01356; energy -82795.496144
F1 -0.00199 0.01514 -0.01223
F2 0.00072 -0.00047 0.00159
F3 0.00172 0.00098 -0.00265
F4 0.00105 0.00105 0.00146
F5 -0.00257 0.00317 0.00311
F6 0.00374 -0.00588 -0.00275
F7 0.00155 -0.00123 0.00397
F8 0.00117 -0.00149 0.00325
F9 0.00002 -0.00154 0.00157
F10 -0.00134 -0.00065 0.00213
F11 -0.00189 -0.00158 0.00352
F12 -0.00014 -0.00027 0.00216
F13 0.01220 0.02622 0.00767
F14 -0.00264 -0.00302 -0.00390
F15 0.00110 -0.00380 -0.00419
F16 -0.00032 0.00129 0.00071
F17 -0.00165 0.00256 0.00605
F18 0.10026 0.01695 -0.13881
F19 -0.00032 -0.00416 -0.00002
F20 -0.00003 -0.00196 -0.00087
F21 0.00057 -0.00050 0.00047
F22 0.00043 0.00318 0.00309
F23 -0.01467 -0.00010 0.01990
F24 -0.00181 0.00051 0.00537
F25 0.00241 -0.00270 -0.00180
F26 -0.00554 0.00550 0.02749
F27 -0.00078 0.00158 -0.00155
F28 -0.00469 -0.01915 0.00729
F29 -0.01870 -0.02551 -0.00698
F30 0.00537 0.00191 0.00623
F31 -0.00216 -0.00280 -0.00192
F32 -0.01510 0.00043 -0.02710
F33 0.00183 0.00304 0.00296
F34 -0.00076 -0.00177 0.00172
F35 0.00328 -0.00474 -0.00497
F36 0.00000 0.00102 0.00174
Ti1 0.00020 -0.00539 -0.01524
Ti2 0.00054 -0.00723 -0.00906
Ti3 -0.03693 -0.00665 0.05589
Ti4 -0.00413 -0.00952 -0.00553
Ti5 -0.00512 0.01550 0.00243
Ti6 0.01159 0.00990 0.01775
Co1 -0.00219 0.00232 -0.01338
Sb1 0.00099 0.00533 -0.01251
Yb1 -0.00174 0.00804 0.00805
Au1 -0.02350 -0.01346 0.06795

F18 moved by 0.00213 0.00604 -0.01356; energy -82795.496159
F1 0.00214 -0.01473 0.01132
F2 0.00018 -0.00153 -0.00106
F3 -0.00169 -0.00127 0.00210
F4 -0.00175 -0.00458 -0.00280
F5 0.00200 -0.00266 -0.00225
F6 -0.00339 0.00505 0.00255
F7 -0.00190 0.00220 -0.00552
F8 0.00013 0.00134 -0.00230
F9 -0.00024 0.00081 -0.00154
F10 -0.00029 0.00130 -0.00109
F11 0.00197 0.00141 -0.00420
F12 0.00012 -0.00072 -0.00122
F13 -0.01148 -0.02438 -0.00683
F14 0.00204 0.00306 0.00294
F15 -0.00102 0.00155 0.00253
F16 -0.00002 0.00018 -0.00285
F17 -0.00277 -0.00236 -0.00001
F18 -0.10091 -0.01731 0.14059
F19 0.00113 0.00439 0.00067
F20 -0.00095 0.00177 0.00007
F21 0.00061 0.00388 -0.00603
F22 -0.00417 -0.00599 -0.00305
F23 0.01741 -0.00037 -0.02043
F24 0.00075 -0.00049 -0.00319
F25 -0.00189 0.00269 0.00186
F26 0.00606 -0.00422 -0.02490
F27 0.00196 -0.00213 0.00175
F28 0.00574 0.01917 -0.00784
F29 0.01647 0.02672 0.00707
F30 -0.00031 -0.00002 -0.00311
F31 0.00325 0.00259 0.00187
F32 0.01248 -0.00009 0.02531
F33 -0.00293 -0.00271 -0.00255
F34 0.00055 0.00173 -0.00094
F35 -0.00042 0.00208 0.00181
F36 0.00211 -0.00275 -0.00127
Ti1 -0.00018 0.00042 0.01239
Ti2 0.00006 0.00905 0.00849
Ti3 0.03666 0.00729 -0.05479
Ti4 0.00502 0.01426 0.00637
Ti5 0.00317 -0.01880 -0.00152
Ti6 -0.00839 -0.00599 -0.01387
Co1 0.00139 -0.00313 0.01362
Sb1 0.00047 -0.00355 0.01086
Yb1 -0.00160 -0.00197 -0.00679
Au1 0.02244 0.00885 -0.07219

F19 moved by 0.01500 0.00004 0.00010; energy -82795.496501
F1 0.00011 0.00114 -0.00121
F2 0.00071 -0.00188 0.00103
F3 -0.00100 -0.00087 0.00202
F4 -0.00007 -0.00101 0.00020
F5 -0.00020 0.00030 0.00022
F6 -0.00030 0.00040 0.00069
F7 0.00810 0.00126 0.00795
F8 0.00084 -0.00043 0.00147
F9 0.00053 -0.00213 -0.00056
F10 -0.00082 -0.00017 0.00155
F11 -0.00190 -0.00124 0.00175
F12 -0.00018 0.00056 0.00196
F13 0.00034 0.00068 0.00069
F14 0.01180 0.00282 0.00933
F15 -0.00067 0.00077 0.00004
F16 0.00000 0.00175 -0.00246
F17 -0.00260 0.00009 0.00367
F18 -0.00085 0.00023 -0.00220
F19 -0.10041 -0.07351 -0.07500
F20 -0.00087 0.00082 0.00027
F21 0.00058 -0.00093 -0.00069
F22 -0.00086 0.00120 0.00049
F23 0.00854 0.00420 -0.00720
F24 -0.00092 0.00004 0.00201
F25 -0.00766 0.00251 -0.00004
F26 -0.00202 -0.00133 -0.00198
F27 0.00147 -0.00091 0.00177
F28 0.02355 -0.01492 0.01693
F29 -0.00066 0.00120 0.00036
F30 0.00279 0.00080 0.00189
F31 0.00158 0.00150 0.00066
F32 -0.00120 -0.00102 -0.00107
F33 -0.00072 0.00035 0.00003
F34 0.00969 0.01066 -0.00313
F35 -0.00378 -0.00469 -0.00207
F36 0.00060 -0.00010 0.00025
Ti1 0.00019 -0.00002 -0.00289
Ti2 -0.00030 -0.00281 0.00065
Ti3 -0.00359 0.00992 0.00544
Ti4 0.00074 0.00273 -0.00387
Ti5 0.06095 0.06900 0.05447
Ti6 0.00174 -0.00242 -0.00003
Co1 0.00327 -0.00779 -0.00132
Sb1 -0.00097 0.00439 -0.00783
Yb1 -0.00388 0.00133 -0.00502
Au1 -0.00165 -0.00244 0.00089

F19 moved by -0.01500 -0.00004 -0.00010; energy -82795.496482
F1 -0.00015 -0.00059 0.00031
F2 0.00019 -0.00012 -0.00050
F3 0.00107 0.00062 -0.00262
F4 -0.00061 -0.00249 -0.00152
F5 -0.00038 0.00023 0.00067
F6 0.00064 -0.00121 -0.00089
F7 -0.00833 -0.00022 -0.00931
F8 0.00047 0.00028 -0.00051
F9 -0.00074 0.00140 0.00057
F10 -0.00080 0.00081 -0.00050
F11 0.00198 0.00107 -0.00250
F12 0.00016 -0.00156 -0.00102
F13 0.00057 0.00154 0.00015
F14 -0.01239 -0.00277 -0.01021
F15 0.00078 -0.00308 -0.00174
F16 -0.00034 -0.00029 0.00036
F17 -0.00183 0.00018 0.00240
F18 -0.00151 0.00068 -0.00045
F19 0.10260 0.07702 0.07893
F20 -0.00007 -0.00104 -0.00110
F21 0.00058 0.00431 -0.00485
F22 -0.00287 -0.00402 -0.00047
F23 -0.00570 -0.00454 0.00644
F24 -0.00015 -0.00003 0.00018
F25 0.00828 -0.00251 0.00012
F26 0.00288 0.00232 0.00377
F27 -0.00028 0.00032 -0.00153
F28 -0.02277 0.01554 -0.01823
F29 -0.00190 -0.00057 -0.00044
F30 0.00227 0.00109 0.00124
F31 -0.00046 -0.00168 -0.00071
F32 -0.00155 0.00141 -0.00050
F33 -0.00036 0.00000 0.00039
F34 -0.01003 -0.01099 0.00391
F35 0.00660 0.00205 -0.00099
F36 0.00151 -0.00164 0.00022
Ti1 -0.00014 -0.00498 -0.00001
Ti2 0.00090 0.00466 -0.00127
Ti3 0.00706 -0.01015 -0.00576
Ti4 0.00011 0.00198 0.00473
Ti5 -0.06369 -0.07555 -0.05649
Ti6 0.00159 0.00627 0.00407
Co1 -0.00406 0.00682 0.00145
Sb1 0.00237 -0.00262 0.00618
Yb1 0.00036 0.00481 0.00636
Au1 -0.00182 -0.00276 0.00174

F19 moved by -0.00138 0.01494 0.00002; energy -82795.496175
F1 -0.00086 0.00567 -0.00401
F2 0.00066 -0.00139 0.00083
F3 -0.00235 -0.00197 0.00443
F4 0.00031 -0.00001 0.00127
F5 -0.00135 0.00196 0.00063
F6 -0.00081 0.00162 0.00118
F7 0.00769 -0.00224 0.00814
F8 0.00079 -0.00104 0.00253
F9 0.00029 -0.00483 -0.00061
F10 -0.00099 -0.00100 0.00197
F11 -0.00721 -0.00212 0.01215
F12 -0.00085 0.00125 0.00313
F13 -0.00005 -0.00055 0.00054
F14 0.01974 0.00869 0.02040
F15 -0.00203 0.00373 0.00105
F16 0.00012 0.00320 -0.00358
F17 -0.00166 -0.00040 0.00228
F18 0.00154 0.00034 -0.00560
F19 -0.06251 -0.15085 -0.08114
F20 -0.00181 0.00270 0.00091
F21 -0.00004 0.00405 -0.00772
F22 0.00148 0.00545 0.00303
F23 0.01258 0.00600 -0.01117
F24 -0.00144 0.00023 0.00326
F25 -0.00461 0.01176 0.00900
F26 -0.01258 0.01053 -0.01166
F27 0.00272 -0.00155 0.00412
F28 -0.00236 -0.01741 -0.00516
F29 0.00019 0.00271 0.00060
F30 0.00189 0.00047 0.00104
F31 0.00345 0.00424 0.00166
F32 -0.00304 -0.00135 -0.00545
F33 0.00036 0.00208 0.00049
F34 0.01339 0.00871 -0.00629
F35 -0.00282 -0.00515 0.00875
F36 -0.00048 0.00161 0.00069
Ti1 -0.00008 -0.00337 0.00233
Ti2 -0.00065 -0.01090 -0.00022
Ti3 0.00047 0.00548 0.02211
Ti4 0.00130 0.00316 -0.00818
Ti5 0.03856 0.09800 0.05343
Ti6 0.00209 -0.01052 -0.00064
Co1 0.00228 0.01901 0.00506
Sb1 0.00387 0.00983 -0.01410
Yb1 -0.00336 -0.00361 -0.01484
Au1 -0.00181 -0.00219 0.00344

F19 moved by 0.00138 -0.01494 -0.00002; energy -82795.496174
F1 0.00082 -0.00512 0.00311
F2 0.00024 -0.00059 -0.00030
F3 0.00242 0.00173 -0.00502
F4 -0.00099 -0.00349 -0.00259
F5 0.00074 -0.00141 0.00027
F6 0.00115 -0.00243 -0.00140
F7 -0.00798 0.00312 -0.00966
F8 0.00051 0.00087 -0.00157
F9 -0.00050 0.00407 0.00059
F10 -0.00063 0.00164 -0.00094
F11 0.00714 0.00190 -0.01273
F12 0.00082 -0.00225 -0.00219
F13 0.00097 0.00277 0.00030
F14 -0.02054 -0.00888 -0.02157
F15 0.00213 -0.00604 -0.00275
F16 -0.00047 -0.00172 0.00147
F17 -0.00276 0.00067 0.00376
F18 -0.00388 0.00056 0.00292
F19 0.06701 0.15113 0.08487
F20 0.00086 -0.00292 -0.00175
F21 0.00123 -0.00064 0.00216
F22 -0.00519 -0.00821 -0.00297
F23 -0.00955 -0.00630 0.01026
F24 0.00037 -0.00022 -0.00105
F25 0.00518 -0.01202 -0.00918
F26 0.01308 -0.00925 0.01318
F27 -0.00154 0.00097 -0.00389
F28 0.00382 0.01754 0.00466
F29 -0.00275 -0.00209 -0.00067
F30 0.00316 0.00142 0.00208
F31 -0.00234 -0.00443 -0.00171
F32 0.00027 0.00170 0.00387
F33 -0.00142 -0.00171 -0.00006
F34 -0.01389 -0.00885 0.00716
F35 0.00567 0.00259 -0.01179
F36 0.00258 -0.00334 -0.00022
Ti1 0.00013 -0.00173 -0.00516
Ti2 0.00124 0.01264 -0.00043
Ti3 0.00309 -0.00530 -0.02225
Ti4 -0.00044 0.00152 0.00902
Ti5 -0.04445 -0.10447 -0.05706
Ti6 0.00125 0.01439 0.00471
Co1 -0.00237 -0.01655 -0.00334
Sb1 -0.00237 -0.00795 0.01251
Yb1 -0.00012 0.00969 0.01618
Au1 -0.00167 -0.00300 -0.00080

F19 moved by -0.00213 -0.00604 0.01356; energy -82795.496867
F1 0.00018 -0.00120 0.00023
F2 0.00093 -0.00252 0.00159
F3 -0.00096 -0.00036 0.00145
F4 0.00002 -0.00094 0.00024
F5 0.00024 -0.00055 0.00019
F6 -0.00012 -0.00014 0.00072
F7 0.00134 0.00235 0.00003
F8 0.00084 -0.00019 0.00200
F9 -0.00121 -0.00069 0.00154
F10 -0.00085 0.00044 0.00135
F11 -0.00215 0.00282 0.00480
F12 -0.00044 0.00044 0.00136
F13 0.00071 0.00129 0.00126
F14 -0.00020 -0.00021 0.00073
F15 -0.00027 -0.00060 -0.00072
F16 -0.00008 0.00075 -0.00195
F17 -0.00334 0.00029 0.00502
F18 -0.00173 -0.00025 -0.00005
F19 -0.02410 -0.00706 -0.06504
F20 -0.00068 0.00024 0.00025
F21 0.00166 -0.00395 0.00296
F22 -0.00181 -0.00026 -0.00124
F23 -0.00030 -0.00368 -0.00068
F24 -0.00094 -0.00016 0.00213
F25 -0.00094 0.00191 -0.00198
F26 0.00079 -0.00232 -0.00139
F27 0.00143 -0.00047 0.00186
F28 0.01400 -0.00280 0.00491
F29 -0.00111 0.00035 0.00040
F30 0.00321 0.00079 0.00265
F31 0.00099 0.00043 0.00028
F32 -0.00117 -0.00044 0.00013
F33 -0.00111 -0.00067 0.00003
F34 -0.00290 -0.00456 -0.00940
F35 0.00104 0.00749 0.01148
F36 0.00101 -0.00079 0.00005
Ti1 0.00022 0.00229 -0.00670
Ti2 0.00018 0.00162 0.00063
Ti3 0.00204 0.00686 -0.00103
Ti4 -0.00009 0.00229 -0.00438
Ti5 0.01386 0.01589 0.04851
Ti6 0.00149 0.00155 -0.00026
Co1 -0.00168 -0.01107 0.00734
Sb1 0.00357 -0.00078 -0.00731
Yb1 -0.00029 -0.00150 -0.00210
Au1 -0.00130 -0.00192 -0.00184

F19 moved by 0.00213 0.00604 -0.01356; energy -82795.496865
F1 -0.00022 0.00175 -0.00112
F2 -0.00003 0.00050 -0.00105
F3 0.00102 0.00012 -0.00203
F4 -0.00070 -0.00256 -0.00156
F5 -0.00082 0.00106 0.00068
F6 0.00045 -0.00066 -0.00092
F7 -0.00170 -0.00135 -0.00162
F8 0.00047 0.00004 -0.00103
F9 0.00095 -0.00005 -0.00148
F10 -0.00077 0.00021 -0.00030
F11 0.00214 -0.00288 -0.00540
F12 0.00042 -0.00143 -0.00042
F13 0.00021 0.00093 -0.00042
F14 -0.00015 0.00029 -0.00145
F15 0.00037 -0.00171 -0.00097
F16 -0.00026 0.00072 -0.00018
F17 -0.00110 -0.00002 0.00106
F18 -0.00064 0.00116 -0.00260
F19 0.02475 0.00739 0.06475
F20 -0.00028 -0.00044 -0.00107
F21 -0.00044 0.00717 -0.00836
F22 -0.00194 -0.00254 0.00126
F23 0.00320 0.00337 -0.00006
F24 -0.00013 0.00017 0.00005
F25 0.00145 -0.00184 0.00204
F26 -0.00002 0.00332 0.00315
F27 -0.00025 -0.00013 -0.00162
F28 -0.01288 0.00308 -0.00557
F29 -0.00143 0.00029 -0.00047
F30 0.00186 0.00110 0.00049
F31 0.00014 -0.00061 -0.00031
F32 -0.00159 0.00081 -0.00168
F33 0.00001 0.00100 0.00038
F34 0.00262 0.00447 0.01010
F35 0.00181 -0.01050 -0.01505
F36 0.00109 -0.00094 0.00041
Ti1 -0.00016 -0.00723 0.00377
Ti2 0.00042 0.00022 -0.00121
Ti3 0.00152 -0.00695 0.00073
Ti4 0.00095 0.00241 0.00521
Ti5 -0.01540 -0.01875 -0.04658
Ti6 0.00185 0.00226 0.00427
Co1 0.00080 0.00986 -0.00717
Sb1 -0.00206 0.00252 0.00562
Yb1 -0.00334 0.00771 0.00334
Au1 -0.00218 -0.00328 0.00445

F20 moved by 0.01500 0.00004 0.00010; energy -82795.496690
F1 0.00499 -0.01244 0.01096
F2 0.00092 -0.00246 0.00117
F3 -0.00332 -0.00366 0.00158
F4 -0.00172 -0.00136 -0.00140
F5 -0.00025 0.00010 0.00050
F6 0.00500 -0.00800 -0.00255
F7 0.00002 0.00042 -0.00053
F8 0.00300 0.00452 0.00572
F9 0.00005 -0.00018 0.00023
F10 0.00008 0.00070 -0.00026
F11 -0.00031 -0.00023 0.00016
F12 0.00033 0.00010 0.00108
F13 -0.00066 -0.00155 -0.00026
F14 -0.00219 -0.00043 -0.00103
F15 -0.01218 0.00729 -0.00939
F16 -0.00027 0.00080 -0.00015
F17 -0.00162 -0.00031 0.00184
F18 -0.00084 -0.00061 -0.00123
F19 0.00002 -0.00126 -0.00056
F20 -0.07560 0.05560 -0.02918
F21 0.00057 0.00188 -0.00315
F22 -0.00177 -0.00125 0.00041
F23 0.00055 -0.00105 0.00075
F24 -0.00122 -0.00053 0.00260
F25 0.00309 0.00068 -0.00423
F26 0.00118 -0.00028 0.00224
F27 0.00674 -0.00066 0.00238
F28 0.00172 -0.00358 0.00032
F29 -0.00704 0.00261 -0.00301
F30 0.00219 0.00055 0.00099
F31 0.03204 0.00616 0.01301
F32 -0.00170 -0.00112 -0.00105
F33 -0.00062 0.00006 0.00024
F34 0.00061 0.00029 -0.00046
F35 0.00609 -0.00783 -0.00584
F36 0.00112 -0.00091 0.00055
Ti1 0.00002 -0.00109 -0.00019
Ti2 0.00029 0.00101 -0.00260
Ti3 0.00159 0.01112 -0.00343
Ti4 0.00351 0.00645 -0.00315
Ti5 -0.00432 0.00086 0.00495
Ti6 0.04362 -0.04658 0.02425
Co1 -0.00044 0.00069 -0.00111
Sb1 -0.00160 -0.00034 -0.00234
Yb1 0.00039 -0.00500 -0.00163
Au1 -0.00200 0.00086 0.00288

F20 moved by -0.01500 -0.00004 -0.00010; energy -82795.496697
F1 -0.00495 0.01296 -0.01187
F2 -0.00001 0.00046 -0.00066
F3 0.00377 0.00414 -0.00262
F4 0.00100 -0.00219 0.00010
F5 -0.00034 0.00043 0.00037
F6 -0.00464 0.00704 0.00235
F7 -0.00040 0.00055 -0.00105
F8 -0.00168 -0.00475 -0.00486
F9 -0.00028 -0.00055 -0.00021
F10 -0.00170 -0.00006 0.00129
F11 0.00034 0.00007 -0.00085
F12 -0.00035 -0.00110 -0.00016
F13 0.00158 0.00380 0.00110
F14 0.00219 0.00000 0.00061
F15 0.01277 -0.01066 0.00719
F16 -0.00007 0.00067 -0.00196
F17 -0.00280 0.00059 0.00422
F18 -0.00153 0.00150 -0.00141
F19 0.00078 0.00146 0.00122
F20 0.07524 -0.05520 0.02602
F21 0.00060 0.00150 -0.00241
F22 -0.00196 -0.00154 -0.00037
F23 0.00228 0.00064 -0.00149
F24 0.00016 0.00055 -0.00041
F25 -0.00205 -0.00043 0.00354
F26 -0.00038 0.00125 -0.00050
F27 -0.00541 -0.00048 -0.00164
F28 -0.00041 0.00388 -0.00101
F29 0.00453 -0.00197 0.00290
F30 0.00287 0.00134 0.00214
F31 -0.02971 -0.00605 -0.01210
F32 -0.00105 0.00149 -0.00050
F33 -0.00046 0.00029 0.00017
F34 -0.00079 -0.00034 0.00122
F35 -0.00320 0.00492 0.00178
F36 0.00099 -0.00083 -0.00008
Ti1 0.00004 -0.00393 -0.00267
Ti2 0.00030 0.00080 0.00199
Ti3 0.00199 -0.01114 0.00310
Ti4 -0.00270 -0.00165 0.00412
Ti5 0.00242 -0.00415 -0.00410
Ti6 -0.04053 0.04890 -0.01890
Co1 -0.00035 -0.00147 0.00134
Sb1 0.00309 0.00212 0.00077
Yb1 -0.00770 0.01321 0.00463
Au1 -0.00148 -0.00606 -0.00027

F20 moved by -0.00138 0.01494 0.00002; energy -82795.495952
F1 -0.00548 0.02277 -0.01878
F2 -0.00117 0.00422 -0.00301
F3 0.00348 0.02041 -0.00528
F4 0.00261 0.00480 -0.00764
F5 -0.00057 0.00104 0.00016
F6 -0.00884 0.00953 0.00508
F7 -0.00045 0.00036 -0.00118
F8 0.00434 0.00010 0.00732
F9 -0.00027 -0.00003 0.00089
F10 -0.00124 -0.00078 0.00180
F11 0.00005 -0.00055 -0.00063
F12 0.00020 -0.00322 -0.00094
F13 0.00427 0.00973 0.00300
F14 0.00456 0.00315 0.00714
F15 0.01017 -0.01904 -0.01419
F16 -0.00009 0.00092 -0.00365
F17 -0.00415 0.00171 0.00628
F18 -0.00088 0.00276 -0.00234
F19 0.00135 0.00312 0.00225
F20 0.05976 -0.16839 0.08363
F21 0.00061 0.00169 -0.00235
F22 -0.00211 -0.00190 -0.00108
F23 0.00310 0.00147 -0.00268
F24 0.00194 0.00174 -0.00398
F25 -0.00232 -0.00072 0.00566
F26 -0.00098 0.00179 -0.00179
F27 -0.00033 0.00411 -0.00279
F28 -0.00120 0.00772 -0.00161
F29 0.01070 0.02261 -0.00098
F30 0.00346 0.00215 0.00282
F31 -0.01863 -0.01906 -0.00367
F32 -0.00122 0.00304 -0.00056
F33 -0.00020 0.00085 0.00005
F34 -0.00122 -0.00064 0.00234
F35 -0.00320 0.00625 0.00330
F36 0.00079 -0.00074 -0.00066
Ti1 0.00039 -0.00810 -0.00349
Ti2 0.00031 -0.00005 0.00653
Ti3 0.00197 -0.02008 0.00674
Ti4 -0.00923 -0.01685 0.01302
Ti5 0.00162 -0.00818 -0.00979
Ti6 -0.04873 0.11845 -0.05198
Co1 -0.00029 -0.00206 0.00253
Sb1 0.00145 0.00712 -0.00257
Yb1 -0.00046 0.02180 -0.00845
Au1 -0.00383 -0.01497 -0.00443

F20 moved by 0.00138 -0.01494 -0.00002; energy -82795.495924
F1 0.00551 -0.02262 0.01819
F2 0.00207 -0.00621 0.00351
F3 -0.00328 -0.01971 0.00446
F4 -0.00329 -0.00836 0.00611
F5 -0.00002 -0.00051 0.00072
F6 0.00942 -0.01057 -0.00540
F7 0.00008 0.00059 -0.00035
F8 -0.00303 -0.00023 -0.00633
F9 0.00005 -0.00067 -0.00084
F10 -0.00038 0.00145 -0.00073
F11 -0.00007 0.00037 0.00000
F12 -0.00021 0.00220 0.00190
F13 -0.00336 -0.00753 -0.00218
F14 -0.00499 -0.00321 -0.00792
F15 -0.01009 0.01694 0.01202
F16 -0.00025 0.00055 0.00154
F17 -0.00025 -0.00143 -0.00025
F18 -0.00149 -0.00186 -0.00030
F19 -0.00054 -0.00291 -0.00155
F20 -0.06441 0.17407 -0.09206
F21 0.00057 0.00170 -0.00321
F22 -0.00162 -0.00090 0.00112
F23 -0.00028 -0.00189 0.00197
F24 -0.00299 -0.00173 0.00614
F25 0.00297 0.00076 -0.00577
F26 0.00181 -0.00080 0.00357
F27 0.00157 -0.00485 0.00310
F28 0.00252 -0.00742 0.00094
F29 -0.01359 -0.02255 0.00102
F30 0.00160 -0.00026 0.00030
F31 0.01991 0.01927 0.00356
F32 -0.00153 -0.00268 -0.00098
F33 -0.00089 -0.00050 0.00036
F34 0.00100 0.00058 -0.00154
F35 0.00613 -0.00898 -0.00666
F36 0.00131 -0.00100 0.00113
Ti1 -0.00034 0.00307 0.00064
Ti2 0.00028 0.00189 -0.00715
Ti3 0.00158 0.02013 -0.00715
Ti4 0.00997 0.02175 -0.01195
Ti5 -0.00347 0.00493 0.01056
Ti6 0.05718 -0.12225 0.06280
Co1 -0.00050 0.00131 -0.00240
Sb1 0.00000 -0.00536 0.00071
Yb1 -0.00499 -0.01435 0.01126
Au1 0.00036 0.00981 0.00714

F20 moved by -0.00213 -0.00604 0.01356; energy -82795.495513
F1 0.00253 -0.01197 0.01000
F2 0.00165 -0.00468 0.00222
F3 0.00076 -0.00941 -0.00219
F4 -0.00491 -0.01498 0.00760
F5 -0.00039 0.00005 0.00124
F6 0.00584 -0.00498 -0.01022
F7 0.00059 0.00023 0.00126
F8 0.00462 0.00553 0.00528
F9 -0.00027 0.00063 0.00118
F10 -0.00057 0.00152 0.00095
F11 -0.00084 -0.00032 0.00169
F12 -0.00004 0.00054 0.00240
F13 -0.00234 -0.00500 -0.00194
F14 -0.00044 0.00111 -0.00174
F15 -0.00776 -0.00894 0.04801
F16 -0.00021 -0.00008 0.00277
F17 -0.00108 -0.00033 0.00106
F18 -0.00091 -0.00067 -0.00149
F19 0.00070 0.00040 0.00104
F20 -0.03813 0.14043 -0.20174
F21 0.00058 0.00175 -0.00227
F22 -0.00190 -0.00161 0.00111
F23 0.00026 -0.00121 0.00136
F24 -0.00245 -0.00160 0.00490
F25 0.00006 0.00140 -0.00052
F26 0.00144 -0.00019 0.00299
F27 -0.00214 -0.00335 -0.00180
F28 0.00111 -0.00207 0.00031
F29 -0.00887 -0.01408 -0.00275
F30 0.00226 0.00059 0.00106
F31 0.01205 0.00705 -0.00070
F32 -0.00165 -0.00133 -0.00146
F33 -0.00041 0.00007 0.00088
F34 -0.00018 0.00011 0.00078
F35 0.00100 -0.00015 -0.00206
F36 0.00162 -0.00145 0.00122
Ti1 -0.00036 -0.00022 -0.00234
Ti2 0.00022 0.00308 -0.00850
Ti3 0.00136 0.01062 -0.00371
Ti4 0.00792 0.02180 -0.00103
Ti5 -0.00111 -0.00237 -0.00001
Ti6 0.05541 -0.11622 0.10936
Co1 -0.00057 0.00052 -0.00401
Sb1 -0.00038 -0.00289 -0.00911
Yb1 -0.02354 0.00885 0.04244
Au1 -0.00049 0.00387 0.00655

F20 moved by 0.00213 0.00604 -0.01356; energy -82795.495559
F1 -0.00259 0.01246 -0.01076
F2 -0.00075 0.00269 -0.00169
F3 -0.00073 0.00924 0.00168
F4 0.00436 0.01197 -0.00942
F5 -0.00020 0.00048 -0.00036
F6 -0.00543 0.00414 0.00983
F7 -0.00095 0.00073 -0.00282
F8 -0.00333 -0.00574 -0.00428
F9 0.00005 -0.00136 -0.00116
F10 -0.00105 -0.00087 0.00007
F11 0.00086 0.00016 -0.00239
F12 0.00002 -0.00154 -0.00147
F13 0.00325 0.00723 0.00279
F14 -0.00016 -0.00116 0.00075
F15 0.00750 0.00633 -0.04760
F16 -0.00014 0.00155 -0.00487
F17 -0.00334 0.00060 0.00500
F18 -0.00145 0.00157 -0.00115
F19 0.00010 -0.00021 -0.00036
F20 0.03307 -0.13374 0.19509
F21 0.00060 0.00164 -0.00329
F22 -0.00185 -0.00120 -0.00109
F23 0.00257 0.00079 -0.00209
F24 0.00140 0.00162 -0.00271
F25 0.00055 -0.00139 0.00041
F26 -0.00066 0.00117 -0.00126
F27 0.00343 0.00272 0.00213
F28 0.00021 0.00237 -0.00098
F29 0.00620 0.01454 0.00262
F30 0.00280 0.00130 0.00207
F31 -0.01077 -0.00698 0.00058
F32 -0.00111 0.00169 -0.00010
F33 -0.00068 0.00027 -0.00046
F34 -0.00002 -0.00015 -0.00002
F35 0.00193 -0.00265 -0.00118
F36 0.00048 -0.00029 -0.00075
Ti1 0.00042 -0.00479 -0.00053
Ti2 0.00037 -0.00126 0.00789
Ti3 0.00222 -0.01063 0.00338
Ti4 -0.00711 -0.01717 0.00172
Ti5 -0.00076 -0.00083 0.00096
Ti6 -0.04696 0.11208 -0.10132
Co1 -0.00021 -0.00130 0.00423
Sb1 0.00184 0.00469 0.00749
Yb1 0.01904 -0.00167 -0.04058
Au1 -0.00299 -0.00905 -0.00392

F21 moved by 0.01500 0.00004 0.00010; energy -82795.496966
F1 -0.00002 0.00026 -0.00041
F2 0.00201 -0.00016 -0.00037
F3 0.00007 -0.00006 -0.00046
F4 -0.00034 -0.00164 -0.00065
F5 0.00201 -0.01111 0.00151
F6 0.00012 -0.00037 -0.00001
F7 0.00023 0.00060 -0.00049
F8 0.00073 -0.00013 0.00040
F9 0.01606 -0.00412 -0.00088
F10 -0.00028 0.00286 0.00229
F11 0.00001 -0.00003 -0.00035
F12 0.00008 -0.00029 0.00050
F13 0.00049 0.00093 0.00047
F14 -0.00032 0.00002 -0.00051
F15 0.00004 -0.00114 -0.00085
F16 0.00016 0.00073 -0.00067
F17 -0.00211 0.00261 -0.00021
F18 -0.00109 0.00044 -0.00134
F19 0.00041 -0.00053 0.00122
F20 -0.00051 -0.00007 -0.00041
F21 -0.03949 -0.00612 0.00213
F22 -0.00132 -0.00110 -0.00004
F23 0.00138 -0.00019 -0.00038
F24 0.00007 0.00026 0.00084
F25 0.00020 -0.00004 0.00013
F26 0.00038 0.00053 0.00090
F27 0.00055 -0.00024 0.00004
F28 0.00066 0.00029 -0.00038
F29 -0.00133 0.00022 -0.00007
F30 0.00228 -0.00579 0.01108
F31 0.00053 -0.00011 -0.00003
F32 -0.00142 0.00019 -0.00082
F33 0.00776 0.01427 -0.00167
F34 0.00171 0.00001 0.00014
F35 0.00151 -0.00137 -0.00166
F36 0.00111 -0.00058 0.00046
Ti1 0.01667 0.00973 -0.01148
Ti2 -0.00558 -0.00104 -0.00176
Ti3 0.00179 -0.00018 -0.00010
Ti4 0.00078 0.00210 0.00080
Ti5 -0.00156 -0.00158 -0.00018
Ti6 0.00178 0.00194 0.00190
Co1 -0.00018 -0.00058 0.00015
Sb1 -0.00167 0.00009 -0.00096
Yb1 -0.00167 0.00301 0.00081
Au1 -0.00268 -0.00250 0.00144

F21 moved by -0.01500 -0.00004 -0.00010; energy -82795.496948
F1 -0.00003 0.00030 -0.00048
F2 -0.00120 -0.00146 0.00067
F3 -0.00001 -0.00021 -0.00016
F4 -0.00034 -0.00184 -0.00066
F5 -0.00273 0.01158 -0.00057
F6 0.00022 -0.00044 -0.00020
F7 -0.00058 0.00039 -0.00106
F8 0.00058 -0.00003 0.00059
F9 -0.01654 0.00376 0.00112
F10 -0.00140 -0.00222 -0.00122
F11 0.00008 -0.00011 -0.00033
F12 -0.00010 -0.00069 0.00045
F13 0.00041 0.00129 0.00036
F14 -0.00030 0.00002 -0.00047
F15 0.00004 -0.00111 -0.00085
F16 -0.00051 0.00073 -0.00143
F17 -0.00222 -0.00240 0.00625
F18 -0.00126 0.00047 -0.00134
F19 0.00040 0.00080 -0.00056
F20 -0.00048 -0.00011 -0.00041
F21 0.04075 0.00721 -0.00553
F22 -0.00241 -0.00171 0.00008
F23 0.00140 -0.00022 -0.00038
F24 -0.00115 -0.00024 0.00137
F25 0.00031 0.00002 -0.00008
F26 0.00033 0.00049 0.00082
F27 0.00058 -0.00027 0.00010
F28 0.00064 0.00010 -0.00032
F29 -0.00124 0.00040 -0.00001
F30 0.00273 0.00757 -0.00773
F31 0.00052 -0.00012 -0.00005
F32 -0.00135 0.00018 -0.00076
F33 -0.00896 -0.01427 0.00218
F34 -0.00189 -0.00003 0.00056
F35 0.00136 -0.00136 -0.00150
F36 0.00100 -0.00115 0.00002
Ti1 -0.01622 -0.01249 0.00611
Ti2 0.00623 0.00286 0.00110
Ti3 0.00183 0.00003 -0.00011
Ti4 0.00021 0.00245 0.00016
Ti5 -0.00032 -0.00175 0.00113
Ti6 0.00158 0.00192 0.00215
Co1 -0.00057 -0.00028 0.00008
Sb1 0.00311 0.00157 -0.00081
Yb1 -0.00167 0.00308 0.00055
Au1 -0.00081 -0.00269 0.00123

F21 moved by -0.00138 0.01494 0.00002; energy -82795.495561
F1 -0.00007 0.00082 -0.00066
F2 -0.00390 0.01512 -0.00891
F3 0.00161 0.00150 -0.00334
F4 0.00025 0.00126 0.00007
F5 -0.01463 0.02374 0.00393
F6 0.00033 -0.00135 0.00005
F7 -0.00031 0.00429 -0.00174
F8 0.00179 -0.00048 0.00365
F9 -0.00496 0.00399 0.00452
F10 0.00430 0.00973 0.01010
F11 0.00027 0.00255 -0.00045
F12 0.00010 0.00297 0.00163
F13 0.00012 0.00175 -0.00088
F14 -0.00212 -0.00091 -0.00319
F15 0.00029 -0.00193 -0.00110
F16 -0.00063 0.00063 0.00208
F17 0.00641 -0.00866 -0.00524
F18 0.00028 0.00073 -0.00338
F19 -0.00219 0.00230 -0.00538
F20 -0.00031 -0.00007 -0.00030
F21 -0.00257 -0.22793 0.18808
F22 0.00022 0.00396 0.00147
F23 0.00222 0.00073 -0.00153
F24 -0.00048 0.00230 -0.00078
F25 0.00112 -0.00142 -0.00224
F26 -0.00030 0.00160 -0.00030
F27 -0.00161 0.00176 -0.00246
F28 -0.00030 0.00323 -0.00201
F29 -0.00246 -0.00152 -0.00066
F30 -0.00995 -0.00643 -0.00664
F31 0.00010 -0.00061 -0.00035
F32 -0.00213 0.00017 -0.00283
F33 0.01275 0.01217 0.00232
F34 0.00078 0.00021 -0.00234
F35 0.00263 -0.00146 -0.00439
F36 -0.00056 0.00192 0.00035
Ti1 0.00962 0.19478 -0.18381
Ti2 0.00395 -0.01296 -0.00728
Ti3 0.00090 -0.00358 0.00508
Ti4 0.00454 -0.00902 0.00855
Ti5 0.00143 -0.00053 0.01393
Ti6 0.00263 0.00393 0.00188
Co1 -0.00005 -0.00861 0.00193
Sb1 -0.00499 -0.01315 -0.01035
Yb1 -0.00183 0.00316 0.00569
Au1 -0.00227 -0.00067 0.00729

F21 moved by 0.00138 -0.01494 -0.00002; energy -82795.495472
F1 0.00002 -0.00026 -0.00023
F2 0.00481 -0.01718 0.00941
F3 -0.00156 -0.00179 0.00278
F4 -0.00093 -0.00478 -0.00139
F5 0.01446 -0.02397 -0.00309
F6 0.00000 0.00056 -0.00025
F7 0.00000 -0.00329 0.00019
F8 -0.00048 0.00032 -0.00269
F9 0.00465 -0.00482 -0.00449
F10 -0.00582 -0.00892 -0.00880
F11 -0.00021 -0.00270 -0.00023
F12 -0.00012 -0.00395 -0.00069
F13 0.00079 0.00048 0.00173
F14 0.00152 0.00096 0.00225
F15 -0.00021 -0.00030 -0.00057
F16 0.00029 0.00085 -0.00423
F17 -0.01097 0.00909 0.01135
F18 -0.00265 0.00018 0.00073
F19 0.00295 -0.00204 0.00592
F20 -0.00068 -0.00011 -0.00051
F21 0.00472 0.23937 -0.20655
F22 -0.00395 -0.00677 -0.00143
F23 0.00056 -0.00114 0.00077
F24 -0.00057 -0.00229 0.00296
F25 -0.00061 0.00139 0.00235
F26 0.00102 -0.00058 0.00203
F27 0.00278 -0.00230 0.00265
F28 0.00160 -0.00289 0.00133
F29 -0.00009 0.00216 0.00060
F30 0.01516 0.00850 0.00972
F31 0.00096 0.00040 0.00028
F32 -0.00063 0.00020 0.00127
F33 -0.01409 -0.01195 -0.00191
F34 -0.00103 -0.00030 0.00319
F35 0.00020 -0.00128 0.00128
F36 0.00267 -0.00364 0.00012
Ti1 -0.01065 -0.20743 0.19375
Ti2 -0.00342 0.01473 0.00675
Ti3 0.00272 0.00347 -0.00535
Ti4 -0.00367 0.01371 -0.00772
Ti5 -0.00325 -0.00262 -0.01318
Ti6 0.00073 -0.00012 0.00210
Co1 -0.00070 0.00775 -0.00168
Sb1 0.00637 0.01495 0.00867
Yb1 -0.00150 0.00293 -0.00445
Au1 -0.00120 -0.00453 -0.00470

F21 moved by -0.00213 -0.00604 0.01356; energy -82795.494288
F1 0.00014 -0.00062 0.00049
F2 0.00710 -0.02832 0.01816
F3 -0.00232 -0.00283 0.00464
F4 -0.00093 -0.00540 -0.00167
F5 0.00894 -0.00838 -0.01174
F6 -0.00063 0.00158 0.00106
F7 -0.00064 -0.00289 -0.00183
F8 -0.00023 0.00083 -0.00297
F9 -0.00162 -0.00273 -0.00605
F10 -0.00005 0.00157 -0.00312
F11 0.00032 -0.00236 -0.00149
F12 0.00026 -0.00292 -0.00118
F13 0.00078 -0.00051 0.00219
F14 0.00275 0.00148 0.00425
F15 -0.00093 0.00075 0.00074
F16 0.00026 0.00174 -0.00500
F17 -0.01489 0.00605 0.01942
F18 -0.00382 0.00002 0.00231
F19 0.00328 -0.00486 0.00643
F20 -0.00090 0.00024 0.00016
F21 0.01374 0.28882 -0.30873
F22 -0.00364 -0.00561 -0.00151
F23 0.00006 -0.00136 0.00139
F24 0.00033 -0.00178 -0.00023
F25 -0.00049 0.00125 0.00534
F26 0.00136 -0.00072 0.00272
F27 0.00396 -0.00313 0.00416
F28 0.00237 -0.00540 0.00232
F29 0.00075 0.00336 0.00146
F30 0.02133 0.00481 0.01532
F31 0.00165 0.00123 0.00103
F32 -0.00006 0.00017 0.00276
F33 -0.01313 -0.00990 -0.00891
F34 -0.00268 -0.00208 0.00635
F35 -0.00078 -0.00163 0.00348
F36 0.00188 -0.00277 -0.00059
Ti1 -0.01592 -0.26839 0.28521
Ti2 -0.00036 0.00954 0.01078
Ti3 0.00335 0.00528 -0.00906
Ti4 -0.00797 0.01871 -0.00974
Ti5 -0.00431 0.00259 -0.02201
Ti6 0.00065 -0.00286 -0.00195
Co1 -0.00064 0.00853 -0.00043
Sb1 0.00298 0.01169 0.01514
Yb1 -0.00113 0.00210 -0.00962
Au1 -0.00013 -0.00486 -0.00943

F21 moved by 0.00213 0.00604 -0.01356; energy -82795.494525
F1 -0.00018 0.00118 -0.00138
F2 -0.00608 0.02558 -0.01713
F3 0.00236 0.00249 -0.00516
F4 0.00024 0.00180 0.00030
F5 -0.00948 0.00907 0.01231
F6 0.00097 -0.00238 -0.00128
F7 0.00035 0.00382 0.00037
F8 0.00151 -0.00099 0.00385
F9 0.00152 0.00179 0.00602
F10 -0.00168 -0.00111 0.00403
F11 -0.00027 0.00214 0.00084
F12 -0.00028 0.00185 0.00209
F13 0.00015 0.00274 -0.00133
F14 -0.00334 -0.00143 -0.00518
F15 0.00102 -0.00299 -0.00242
F16 -0.00061 -0.00027 0.00288
F17 0.01019 -0.00561 -0.01303
F18 0.00143 0.00089 -0.00494
F19 -0.00254 0.00530 -0.00588
F20 -0.00010 -0.00043 -0.00098
F21 -0.01239 -0.26298 0.28255
F22 -0.00009 0.00278 0.00155
F23 0.00269 0.00094 -0.00211
F24 -0.00134 0.00179 0.00231
F25 0.00099 -0.00127 -0.00530
F26 -0.00062 0.00174 -0.00095
F27 -0.00276 0.00255 -0.00395
F28 -0.00107 0.00577 -0.00300
F29 -0.00329 -0.00269 -0.00152
F30 -0.01572 -0.00272 -0.01193
F31 -0.00060 -0.00147 -0.00110
F32 -0.00269 0.00021 -0.00429
F33 0.01195 0.01033 0.00909
F34 0.00245 0.00200 -0.00552
F35 0.00362 -0.00111 -0.00659
F36 0.00022 0.00104 0.00105
Ti1 0.01549 0.24097 -0.26759
Ti2 0.00097 -0.00779 -0.01130
Ti3 0.00029 -0.00543 0.00871
Ti4 0.00862 -0.01373 0.01053
Ti5 0.00253 -0.00587 0.02278
Ti6 0.00269 0.00669 0.00601
Co1 -0.00013 -0.00934 0.00056
Sb1 -0.00144 -0.00949 -0.01674
Yb1 -0.00220 0.00404 0.01088
Au1 -0.00333 -0.00040 0.01195

F22 moved by 0.01500 0.00004 0.00010; energy -82795.496191
F1 0.00023 -0.00215 0.00040
F2 0.00128 -0.00223 0.00202
F3 -0.00071 -0.00051 0.00073
F4 -0.00109 -0.00395 -0.00276
F5 -0.00421 -0.00204 0.00041
F6 0.00023 -0.00049 -0.00009
F7 -0.00431 0.00039 -0.00376
F8 0.00076 0.00046 -0.00043
F9 -0.00022 0.00219 -0.00008
F10 -0.00078 0.00111 -0.00008
F11 0.00639 0.00454 -0.00615
F12 0.00066 -0.00291 0.00018
F13 0.00064 0.00173 0.00144
F14 0.00019 0.00060 0.00006
F15 0.00016 -0.00139 -0.00152
F16 0.00167 0.00949 -0.01384
F17 -0.00325 0.00132 0.00564
F18 -0.00286 0.00036 0.00095
F19 0.00139 0.00358 0.00212
F20 -0.00038 -0.00036 -0.00053
F21 0.00113 0.00386 -0.00371
F22 -0.14033 -0.12214 -0.02653
F23 -0.00429 -0.00064 0.00543
F24 -0.00404 -0.00019 0.01090
F25 -0.00023 0.00109 -0.00004
F26 0.00666 0.00034 0.00702
F27 0.00106 -0.00089 0.00091
F28 0.00010 0.00202 -0.00015
F29 -0.00128 0.00023 0.00011
F30 0.00422 0.00185 0.00344
F31 0.00039 -0.00035 -0.00014
F32 -0.00052 0.00067 0.00166
F33 0.01458 0.01737 0.01098
F34 0.00062 0.00149 -0.00065
F35 0.00129 -0.00071 -0.00120
F36 0.04796 -0.00582 0.00265
Ti1 -0.00701 -0.00963 -0.00835
Ti2 0.07571 0.09282 0.01513
Ti3 0.00377 0.00022 -0.00869
Ti4 0.00388 0.00738 -0.00380
Ti5 -0.00215 -0.00786 -0.00029
Ti6 0.00131 0.00364 0.00237
Co1 0.00651 0.00856 0.00444
Sb1 -0.00180 -0.00265 0.00561
Yb1 -0.00177 0.00288 0.00012
Au1 -0.00153 -0.00325 -0.00184

F22 moved by -0.01500 -0.00004 -0.00010; energy -82795.496262
F1 -0.00028 0.00268 -0.00129
F2 -0.00037 0.00022 -0.00147
F3 0.00077 0.00026 -0.00133
F4 0.00041 0.00043 0.00144
F5 0.00362 0.00245 0.00046
F6 0.00011 -0.00031 -0.00012
F7 0.00390 0.00066 0.00214
F8 0.00054 -0.00060 0.00138
F9 -0.00002 -0.00290 0.00010
F10 -0.00083 -0.00044 0.00111
F11 -0.00642 -0.00477 0.00549
F12 -0.00071 0.00193 0.00074
F13 0.00027 0.00049 -0.00060
F14 -0.00078 -0.00058 -0.00099
F15 -0.00005 -0.00091 -0.00018
F16 -0.00210 -0.00794 0.01148
F17 -0.00118 -0.00104 0.00045
F18 0.00048 0.00055 -0.00358
F19 -0.00059 -0.00336 -0.00140
F20 -0.00057 0.00014 -0.00030
F21 0.00005 -0.00047 -0.00184
F22 0.13368 0.11358 0.02528
F23 0.00708 0.00029 -0.00603
F24 0.00290 0.00015 -0.00872
F25 0.00077 -0.00109 0.00008
F26 -0.00593 0.00060 -0.00536
F27 0.00013 0.00030 -0.00069
F28 0.00119 -0.00164 -0.00053
F29 -0.00127 0.00040 -0.00018
F30 0.00087 0.00004 -0.00028
F31 0.00072 0.00017 0.00009
F32 -0.00224 -0.00029 -0.00320
F33 -0.01542 -0.01682 -0.01042
F34 -0.00083 -0.00153 0.00144
F35 0.00154 -0.00200 -0.00197
F36 -0.04568 0.00448 -0.00184
Ti1 0.00696 0.00457 0.00539
Ti2 -0.07224 -0.08504 -0.01443
Ti3 -0.00010 -0.00034 0.00834
Ti4 -0.00305 -0.00265 0.00467
Ti5 0.00032 0.00456 0.00113
Ti6 0.00202 0.00023 0.00167
Co1 -0.00738 -0.01009 -0.00456
Sb1 0.00338 0.00432 -0.00718
Yb1 -0.00172 0.00327 0.00120
Au1 -0.00194 -0.00195 0.00445

F22 moved by -0.00138 0.01494 0.00002; energy -82795.495790
F1 0.00033 -0.00416 0.00111
F2 0.00173 -0.00344 0.00407
F3 -0.00140 -0.00089 0.00180
F4 -0.00152 -0.00554 -0.00264
F5 -0.01023 0.02368 0.01123
F6 0.00038 -0.00059 -0.00032
F7 -0.01198 0.01868 -0.00904
F8 0.00035 0.00144 -0.00167
F9 -0.00113 0.00522 -0.00050
F10 -0.00011 0.00262 -0.00131
F11 0.00801 0.00589 -0.00855
F12 -0.00111 -0.00160 -0.00415
F13 0.00091 0.00228 0.00229
F14 0.00070 0.00114 0.00064
F15 0.00050 -0.00160 -0.00236
F16 0.00842 0.01079 -0.01836
F17 -0.00518 0.00260 0.00874
F18 -0.00434 0.00023 0.00293
F19 0.00284 0.00684 0.00498
F20 -0.00033 -0.00057 -0.00081
F21 0.00084 0.00690 -0.00485
F22 -0.10854 -0.20571 -0.04168
F23 -0.00803 0.00082 0.01608
F24 -0.00316 -0.00195 0.01683
F25 -0.00084 0.00225 -0.00014
F26 0.00682 -0.00116 0.00864
F27 0.00178 -0.00172 0.00163
F28 -0.00051 0.00332 0.00017
F29 -0.00122 0.00027 0.00014
F30 0.00538 0.00333 0.00546
F31 0.00025 -0.00055 -0.00033
F32 -0.00005 0.00094 0.00359
F33 0.01450 0.02220 0.01339
F34 0.00110 0.00271 -0.00132
F35 0.00115 -0.00016 -0.00084
F36 0.01414 -0.02004 0.00118
Ti1 -0.00274 -0.02080 -0.01804
Ti2 0.07162 0.12262 0.01486
Ti3 0.00821 0.00096 -0.01674
Ti4 0.00448 0.01146 -0.00915
Ti5 -0.00266 -0.01323 -0.00135
Ti6 0.00069 0.00507 0.00349
Co1 0.01151 0.03187 0.00966
Sb1 0.00157 -0.01116 0.01594
Yb1 -0.00183 0.00276 -0.00010
Au1 -0.00130 -0.00396 -0.00457

F22 moved by 0.00138 -0.01494 -0.00002; energy -82795.495840
F1 -0.00036 0.00469 -0.00198
F2 -0.00082 0.00139 -0.00352
F3 0.00144 0.00072 -0.00245
F4 0.00084 0.00203 0.00126
F5 0.00948 -0.02256 -0.01014
F6 -0.00004 -0.00022 0.00011
F7 0.01190 -0.01831 0.00761
F8 0.00095 -0.00159 0.00264
F9 0.00092 -0.00599 0.00053
F10 -0.00152 -0.00197 0.00238
F11 -0.00808 -0.00612 0.00802
F12 0.00109 0.00069 0.00514
F13 -0.00002 -0.00010 -0.00148
F14 -0.00116 -0.00120 -0.00145
F15 -0.00029 -0.00097 0.00063
F16 -0.00858 -0.00921 0.01590
F17 0.00074 -0.00233 -0.00264
F18 0.00198 0.00067 -0.00560
F19 -0.00200 -0.00661 -0.00431
F20 -0.00060 0.00043 0.00000
F21 0.00033 -0.00353 -0.00070
F22 0.09957 0.19989 0.04178
F23 0.01086 -0.00118 -0.01696
F24 0.00210 0.00187 -0.01469
F25 0.00147 -0.00224 0.00016
F26 -0.00608 0.00223 -0.00693
F27 -0.00060 0.00100 -0.00128
F28 0.00182 -0.00297 -0.00086
F29 -0.00133 0.00035 -0.00021
F30 -0.00030 -0.00144 -0.00230
F31 0.00101 0.00039 0.00034
F32 -0.00271 -0.00057 -0.00516
F33 -0.01553 -0.02161 -0.01288
F34 -0.00131 -0.00275 0.00210
F35 0.00163 -0.00269 -0.00245
F36 -0.01190 0.01783 -0.00077
Ti1 0.00278 0.01585 0.01503
Ti2 -0.06401 -0.11382 -0.01351
Ti3 -0.00464 -0.00108 0.01646
Ti4 -0.00364 -0.00669 0.01015
Ti5 0.00077 0.00990 0.00225
Ti6 0.00262 -0.00120 0.00061
Co1 -0.01443 -0.03647 -0.01138
Sb1 -0.00009 0.01288 -0.01777
Yb1 -0.00206 0.00385 0.00118
Au1 -0.00216 -0.00120 0.00719

F22 moved by -0.00213 -0.00604 0.01356; energy -82795.496865
F1 0.00004 0.00028 0.00049
F2 -0.00043 0.00099 -0.00111
F3 -0.00074 -0.00010 0.00093
F4 0.00007 0.00052 0.00303
F5 0.00215 -0.00262 -0.00398
F6 -0.00007 -0.00032 0.00054
F7 0.00250 -0.00541 -0.00150
F8 0.00100 -0.00117 0.00159
F9 0.00015 -0.00230 -0.00013
F10 -0.00113 -0.00089 0.00095
F11 -0.00291 -0.00290 0.00086
F12 0.00217 -0.00331 0.00324
F13 0.00112 0.00301 0.00141
F14 -0.00018 -0.00008 -0.00014
F15 -0.00013 -0.00135 0.00034
F16 -0.01077 -0.01344 0.00103
F17 -0.00170 -0.00035 0.00187
F18 -0.00164 0.00064 -0.00065
F19 -0.00033 -0.00050 -0.00178
F20 -0.00019 -0.00084 0.00049
F21 0.00033 0.00051 -0.00272
F22 0.04143 0.06147 -0.02511
F23 0.00056 0.00462 0.00468
F24 0.00265 0.00578 0.00503
F25 0.00045 -0.00070 0.00039
F26 -0.00022 0.00197 -0.00007
F27 0.00111 -0.00050 0.00120
F28 0.00044 0.00081 -0.00057
F29 -0.00118 0.00030 0.00035
F30 0.00156 0.00047 0.00041
F31 0.00042 -0.00042 0.00046
F32 -0.00126 0.00046 -0.00014
F33 -0.00710 -0.00832 -0.00409
F34 -0.00040 -0.00087 0.00078
F35 0.00127 -0.00143 -0.00117
F36 -0.00813 0.00670 -0.00442
Ti1 0.00247 0.00076 0.00453
Ti2 -0.02686 -0.04576 0.01733
Ti3 0.00408 -0.00260 -0.00212
Ti4 0.00109 -0.00322 -0.00573
Ti5 -0.00022 0.00057 0.00035
Ti6 0.00176 0.00285 -0.00166
Co1 0.00079 -0.00298 0.00937
Sb1 -0.00005 0.00871 -0.00357
Yb1 -0.00188 0.00416 -0.00180
Au1 -0.00207 -0.00315 0.00085

F22 moved by 0.00213 0.00604 -0.01356; energy -82795.496843
F1 -0.00008 0.00026 -0.00137
F2 0.00131 -0.00295 0.00162
F3 0.00080 -0.00014 -0.00152
F4 -0.00076 -0.00399 -0.00424
F5 -0.00271 0.00304 0.00483
F6 0.00041 -0.00049 -0.00074
F7 -0.00285 0.00634 -0.00012
F8 0.00031 0.00101 -0.00062
F9 -0.00038 0.00156 0.00015
F10 -0.00049 0.00152 0.00008
F11 0.00289 0.00269 -0.00156
F12 -0.00211 0.00224 -0.00222
F13 -0.00020 -0.00076 -0.00057
F14 -0.00037 0.00010 -0.00077
F15 0.00024 -0.00097 -0.00204
F16 0.01079 0.01541 -0.00321
F17 -0.00271 0.00062 0.00417
F18 -0.00072 0.00027 -0.00200
F19 0.00114 0.00072 0.00248
F20 -0.00076 0.00063 -0.00132
F21 0.00084 0.00285 -0.00283
F22 -0.04546 -0.06450 0.02433
F23 0.00229 -0.00515 -0.00553
F24 -0.00364 -0.00566 -0.00280
F25 0.00010 0.00070 -0.00036
F26 0.00102 -0.00098 0.00182
F27 0.00006 -0.00008 -0.00098
F28 0.00086 -0.00045 -0.00012
F29 -0.00138 0.00032 -0.00042
F30 0.00349 0.00142 0.00270
F31 0.00069 0.00022 -0.00050
F32 -0.00150 -0.00009 -0.00142
F33 0.00592 0.00856 0.00441
F34 0.00018 0.00082 0.00001
F35 0.00159 -0.00131 -0.00201
F36 0.01012 -0.00846 0.00483
Ti1 -0.00238 -0.00570 -0.00733
Ti2 0.02721 0.04716 -0.01723
Ti3 -0.00052 0.00248 0.00181
Ti4 -0.00026 0.00781 0.00657
Ti5 -0.00165 -0.00387 0.00046
Ti6 0.00158 0.00102 0.00569
Co1 -0.00133 0.00270 -0.00892
Sb1 0.00152 -0.00686 0.00195
Yb1 -0.00166 0.00203 0.00311
Au1 -0.00141 -0.00205 0.00179

F23 moved by 0.01500 0.00004 0.00010; energy -82795.495573
F1 0.00139 0.01639 -0.00960
F2 0.00031 -0.00086 -0.00087
F3 0.00056 -0.00047 -0.00128
F4 -0.00085 -0.00298 -0.00211
F5 0.00105 -0.00166 -0.00097
F6 -0.00011 0.00068 -0.00103
F7 -0.00513 0.00302 -0.00560
F8 0.00033 0.00065 -0.00135
F9 -0.00040 0.00094 -0.00057
F10 -0.00041 0.00105 -0.00074
F11 0.00094 0.00076 -0.00386
F12 0.00007 -0.00088 -0.00104
F13 -0.00094 -0.00219 -0.00151
F14 0.00091 -0.00022 0.00075
F15 -0.00107 0.00013 0.00019
F16 -0.00073 -0.00025 0.00014
F17 -0.00042 -0.00039 -0.00056
F18 0.03401 0.00125 -0.01332
F19 0.00745 0.01175 0.00472
F20 -0.00134 0.00148 -0.00108
F21 0.00058 0.00252 -0.00385
F22 -0.00746 -0.01135 -0.00625
F23 -0.22882 0.00965 0.12594
F24 0.00039 -0.00017 -0.00194
F25 0.00033 0.00008 0.00076
F26 0.05705 0.00044 0.02293
F27 0.00035 -0.00031 -0.00063
F28 0.01022 -0.02031 0.00185
F29 -0.00059 0.00231 0.00006
F30 0.00169 0.00071 0.00000
F31 0.00159 0.00145 -0.00001
F32 -0.00656 -0.00218 -0.00972
F33 -0.00204 -0.00180 -0.00132
F34 -0.00011 -0.00038 0.00138
F35 0.00149 -0.00183 -0.00025
F36 0.00093 -0.00136 -0.00005
Ti1 -0.00029 -0.00117 0.00484
Ti2 0.00448 0.00970 0.00331
Ti3 0.13588 -0.01393 -0.10722
Ti4 0.00058 0.00571 0.00669
Ti5 -0.00962 -0.00047 -0.00903
Ti6 0.00442 -0.00615 0.00536
Co1 0.00234 0.00485 -0.00938
Sb1 0.00110 -0.00296 0.00755
Yb1 -0.00151 0.00209 -0.00003
Au1 -0.00202 -0.00327 0.00873

F23 moved by -0.01500 -0.00004 -0.00010; energy -82795.495584
F1 -0.00157 -0.01559 0.00864
F2 0.00058 -0.00114 0.00138
F3 -0.00049 0.00023 0.00065
F4 0.00017 -0.00054 0.00076
F5 -0.00161 0.00215 0.00182
F6 0.00044 -0.00146 0.00081
F7 0.00472 -0.00199 0.00389
F8 0.00097 -0.00079 0.00229
F9 0.00017 -0.00165 0.00058
F10 -0.00120 -0.00039 0.00176
F11 -0.00091 -0.00094 0.00320
F12 -0.00009 -0.00012 0.00195
F13 0.00183 0.00437 0.00232
F14 -0.00145 0.00023 -0.00165
F15 0.00117 -0.00245 -0.00187
F16 0.00038 0.00169 -0.00228
F17 -0.00397 0.00066 0.00656
F18 -0.03576 -0.00032 0.01019
F19 -0.00661 -0.01157 -0.00397
F20 0.00038 -0.00168 0.00024
F21 0.00059 0.00086 -0.00171
F22 0.00372 0.00847 0.00616
F23 0.22096 -0.00852 -0.11885
F24 -0.00143 0.00018 0.00408
F25 0.00022 -0.00008 -0.00074
F26 -0.05619 0.00067 -0.02069
F27 0.00082 -0.00028 0.00084
F28 -0.00891 0.02032 -0.00248
F29 -0.00195 -0.00164 -0.00012
F30 0.00336 0.00117 0.00311
F31 -0.00047 -0.00163 -0.00003
F32 0.00345 0.00251 0.00808
F33 0.00093 0.00211 0.00171
F34 -0.00012 0.00032 -0.00057
F35 0.00137 -0.00093 -0.00293
F36 0.00117 -0.00037 0.00051
Ti1 0.00033 -0.00380 -0.00764
Ti2 -0.00382 -0.00773 -0.00378
Ti3 -0.12097 0.01269 0.09775
Ti4 0.00029 -0.00097 -0.00573
Ti5 0.00772 -0.00279 0.00978
Ti6 -0.00106 0.00994 -0.00133
Co1 -0.00402 -0.00603 0.01100
Sb1 0.00045 0.00469 -0.00904
Yb1 -0.00206 0.00411 0.00134
Au1 -0.00149 -0.00196 -0.00595

F23 moved by -0.00138 0.01494 0.00002; energy -82795.496921
F1 0.00944 0.00751 -0.01199
F2 0.00051 -0.00101 0.00060
F3 -0.00039 -0.00004 0.00051
F4 -0.00028 -0.00165 -0.00040
F5 -0.00113 0.00146 0.00123
F6 0.00044 -0.00071 -0.00117
F7 -0.00219 0.00145 -0.00579
F8 0.00054 -0.00005 -0.00003
F9 -0.00024 -0.00018 -0.00048
F10 -0.00063 0.00048 -0.00005
F11 -0.00057 -0.00103 -0.00070
F12 0.00002 -0.00110 0.00007
F13 0.00049 0.00123 0.00082
F14 0.00098 0.00164 0.00104
F15 -0.00039 0.00045 -0.00131
F16 0.00002 0.00150 0.00064
F17 -0.00229 0.00020 0.00322
F18 -0.00586 0.00237 0.00075
F19 0.00403 0.00551 -0.00034
F20 -0.00123 0.00135 -0.00086
F21 0.00061 0.00255 -0.00351
F22 -0.00187 0.00042 0.00638
F23 0.03178 -0.04193 -0.00903
F24 -0.00099 -0.00007 0.00271
F25 -0.00105 0.00195 0.00085
F26 -0.00186 -0.00640 0.00055
F27 0.00082 -0.00024 0.00056
F28 -0.01408 0.01251 0.00380
F29 -0.00185 -0.00041 -0.00101
F30 0.00264 0.00110 0.00169
F31 0.00142 0.00142 -0.00016
F32 -0.00293 -0.00279 0.00332
F33 0.00034 0.00143 0.00101
F34 0.00055 0.00127 -0.00051
F35 0.00063 0.00011 -0.00031
F36 0.00138 -0.00103 0.00069
Ti1 -0.00010 -0.00467 -0.00193
Ti2 -0.00137 -0.00280 -0.00570
Ti3 -0.02670 0.01941 0.02133
Ti4 0.00089 0.00227 -0.00187
Ti5 0.00018 -0.01123 -0.00059
Ti6 0.00287 -0.00316 0.00762
Co1 0.00890 0.01156 -0.01377
Sb1 0.00160 0.00111 0.00269
Yb1 -0.00157 -0.00096 -0.00145
Au1 -0.00147 -0.00079 0.00096

F23 moved by 0.00138 -0.01494 -0.00002; energy -82795.496935
F1 -0.00925 -0.00687 0.01087
F2 0.00040 -0.00099 -0.00006
F3 0.00046 -0.00020 -0.00111
F4 -0.00039 -0.00185 -0.00092
F5 0.00053 -0.00092 -0.00033
F6 -0.00009 -0.00011 0.00095
F7 0.00186 -0.00049 0.00429
F8 0.00076 -0.00011 0.00099
F9 0.00002 -0.00055 0.00052
F10 -0.00100 0.00016 0.00109
F11 0.00061 0.00087 0.00000
F12 -0.00003 0.00010 0.00087
F13 0.00044 0.00103 0.00004
F14 -0.00158 -0.00163 -0.00197
F15 0.00050 -0.00276 -0.00040
F16 -0.00036 -0.00003 -0.00271
F17 -0.00215 0.00008 0.00288
F18 0.00322 -0.00149 -0.00318
F19 -0.00335 -0.00541 0.00107
F20 0.00028 -0.00157 0.00002
F21 0.00057 0.00082 -0.00202
F22 -0.00189 -0.00324 -0.00624
F23 -0.02821 0.04081 0.00784
F24 -0.00008 0.00008 -0.00049
F25 0.00160 -0.00196 -0.00082
F26 0.00252 0.00733 0.00111
F27 0.00036 -0.00034 -0.00034
F28 0.01587 -0.01253 -0.00466
F29 -0.00073 0.00100 0.00093
F30 0.00243 0.00079 0.00146
F31 -0.00031 -0.00161 0.00010
F32 0.00018 0.00322 -0.00481
F33 -0.00141 -0.00108 -0.00057
F34 -0.00077 -0.00132 0.00130
F35 0.00222 -0.00284 -0.00288
F36 0.00074 -0.00071 -0.00022
Ti1 0.00016 -0.00036 -0.00103
Ti2 0.00195 0.00461 0.00500
Ti3 0.02916 -0.01875 -0.02086
Ti4 -0.00004 0.00240 0.00269
Ti5 -0.00203 0.00799 0.00145
Ti6 0.00047 0.00705 -0.00353
Co1 -0.00953 -0.01203 0.01372
Sb1 -0.00014 0.00066 -0.00434
Yb1 -0.00194 0.00712 0.00280
Au1 -0.00199 -0.00439 0.00158

F23 moved by -0.00213 -0.00604 0.01356; energy -82795.496004
F1 -0.00927 -0.02024 0.01232
F2 0.00065 -0.00123 0.00188
F3 -0.00073 0.00032 0.00099
F4 0.00042 0.00008 0.00148
F5 -0.00204 0.00277 0.00218
F6 0.00028 -0.00170 0.00167
F7 0.00872 -0.00663 0.01400
F8 0.00127 -0.00118 0.00358
F9 0.00055 -0.00272 0.00116
F10 -0.00161 -0.00096 0.00292
F11 -0.00220 -0.00102 0.00286
F12 -0.00010 0.00044 0.00309
F13 0.00245 0.00596 0.00323
F14 -0.00241 -0.00083 -0.00289
F15 0.00149 -0.00384 -0.00180
F16 0.00038 0.00206 -0.00401
F17 -0.00485 0.00089 0.00814
F18 -0.02002 -0.00090 0.01761
F19 -0.00851 -0.01459 -0.00607
F20 0.00099 -0.00300 0.00088
F21 0.00058 0.00014 -0.00100
F22 0.00421 0.01517 0.01143
F23 0.13987 0.01879 -0.15467
F24 -0.00177 0.00033 0.00513
F25 0.00106 -0.00107 -0.00163
F26 -0.01906 0.00417 -0.02388
F27 0.00097 -0.00035 0.00123
F28 0.00010 0.01061 -0.00879
F29 -0.00223 -0.00225 0.00072
F30 0.00375 0.00121 0.00387
F31 -0.00129 -0.00299 0.00006
F32 -0.00555 0.00542 0.01429
F33 0.00135 0.00265 0.00215
F34 -0.00004 -0.00008 -0.00076
F35 0.00240 -0.00077 -0.00414
F36 0.00093 0.00031 0.00060
Ti1 0.00048 -0.00358 -0.01053
Ti2 -0.00501 -0.01218 -0.00309
Ti3 -0.06663 0.00186 0.08485
Ti4 0.00007 -0.00260 -0.00844
Ti5 0.00564 0.00182 0.01321
Ti6 -0.00073 0.01573 -0.00554
Co1 -0.01971 -0.01603 0.04600
Sb1 -0.00117 0.00663 -0.01631
Yb1 -0.00203 0.00623 0.00215
Au1 -0.00164 -0.00283 -0.01008

F23 moved by 0.00213 0.00604 -0.01356; energy -82795.496030
F1 0.00958 0.02126 -0.01345
F2 0.00026 -0.00077 -0.00134
F3 0.00078 -0.00057 -0.00157
F4 -0.00110 -0.00358 -0.00280
F5 0.00145 -0.00225 -0.00130
F6 0.00005 0.00090 -0.00187
F7 -0.00889 0.00743 -0.01523
F8 0.00004 0.00102 -0.00261
F9 -0.00076 0.00196 -0.00113
F10 -0.00002 0.00159 -0.00186
F11 0.00222 0.00086 -0.00356
F12 0.00008 -0.00141 -0.00213
F13 -0.00154 -0.00373 -0.00238
F14 0.00181 0.00086 0.00196
F15 -0.00140 0.00154 0.00013
F16 -0.00072 -0.00059 0.00183
F17 0.00042 -0.00062 -0.00207
F18 0.01770 0.00190 -0.02049
F19 0.00918 0.01462 0.00665
F20 -0.00193 0.00278 -0.00170
F21 0.00060 0.00322 -0.00455
F22 -0.00790 -0.01774 -0.01126
F23 -0.13979 -0.01692 0.15162
F24 0.00070 -0.00032 -0.00294
F25 -0.00053 0.00108 0.00167
F26 0.01956 -0.00307 0.02545
F27 0.00023 -0.00023 -0.00100
F28 0.00101 -0.01007 0.00814
F29 -0.00033 0.00288 -0.00078
F30 0.00131 0.00068 -0.00073
F31 0.00241 0.00281 -0.00011
F32 0.00293 -0.00526 -0.01631
F33 -0.00244 -0.00231 -0.00174
F34 -0.00017 0.00004 0.00153
F35 0.00044 -0.00192 0.00098
F36 0.00118 -0.00204 -0.00014
Ti1 -0.00043 -0.00140 0.00763
Ti2 0.00557 0.01397 0.00258
Ti3 0.07592 -0.00346 -0.08699
Ti4 0.00078 0.00729 0.00926
Ti5 -0.00740 -0.00517 -0.01228
Ti6 0.00411 -0.01190 0.00955
Co1 0.01575 0.01398 -0.04099
Sb1 0.00262 -0.00484 0.01457
Yb1 -0.00147 -0.00010 -0.00086
Au1 -0.00183 -0.00238 0.01267

F24 moved by 0.01500 0.00004 0.00010; energy -82795.496298
F1 -0.00024 0.00079 -0.00166
F2 0.02838 -0.01710 0.00142
F3 0.01494 0.00125 -0.01259
F4 0.01379 0.01409 -0.00393
F5 0.00076 -0.00418 0.00993
F6 0.00002 -0.00006 0.00008
F7 -0.00013 -0.00002 -0.00080
F8 0.00119 -0.00027 0.00158
F9 -0.00016 -0.00009 0.00029
F10 -0.00136 0.00006 0.00105
F11 0.00022 -0.00041 0.00032
F12 0.00000 -0.00551 0.00114
F13 -0.00510 -0.00568 -0.00290
F14 -0.00166 -0.00030 -0.00272
F15 -0.00019 -0.00041 -0.00203
F16 0.00181 0.00528 -0.01116
F17 -0.00276 0.00003 0.00548
F18 -0.00038 0.00029 -0.00265
F19 0.00003 -0.00079 -0.00058
F20 -0.00117 0.00229 -0.00154
F21 0.00119 0.00178 -0.00174
F22 -0.00525 -0.00423 0.00178
F23 0.00228 -0.00056 -0.00171
F24 -0.12743 -0.01805 0.08259
F25 0.00064 0.00024 -0.00132
F26 -0.00044 -0.00036 -0.00131
F27 -0.00567 0.00235 -0.00228
F28 0.00073 -0.00044 -0.00081
F29 -0.00120 0.00047 -0.00007
F30 0.00328 0.00090 0.00337
F31 0.00126 0.00106 -0.00048
F32 -0.00188 -0.00053 -0.00233
F33 0.01065 0.01572 -0.00568
F34 0.00061 0.00095 -0.00102
F35 0.00250 -0.00161 -0.00376
F36 0.00861 -0.00517 -0.01215
Ti1 -0.00709 -0.00137 -0.01370
Ti2 0.01147 -0.00731 0.02364
Ti3 0.00157 0.00206 0.00513
Ti4 0.05921 0.02587 -0.06319
Ti5 -0.00140 -0.00184 0.00584
Ti6 0.00207 -0.00134 0.00457
Co1 -0.00025 0.00245 0.00150
Sb1 0.00018 0.00208 -0.00332
Yb1 -0.00286 -0.00180 0.00741
Au1 -0.00074 -0.00053 0.00039

F24 moved by -0.01500 -0.00004 -0.00010; energy -82795.496299
F1 0.00020 -0.00024 0.00079
F2 -0.02811 0.01567 -0.00069
F3 -0.01509 -0.00154 0.01211
F4 -0.01482 -0.01812 0.00274
F5 -0.00126 0.00471 -0.00918
F6 0.00031 -0.00074 -0.00029
F7 -0.00022 0.00100 -0.00075
F8 0.00011 0.00012 -0.00064
F9 -0.00006 -0.00064 -0.00027
F10 -0.00026 0.00059 -0.00002
F11 -0.00014 0.00025 -0.00101
F12 -0.00007 0.00457 -0.00021
F13 0.00611 0.00791 0.00362
F14 0.00107 0.00035 0.00180
F15 0.00027 -0.00183 0.00036
F16 -0.00209 -0.00386 0.00918
F17 -0.00166 0.00026 0.00056
F18 -0.00200 0.00063 0.00001
F19 0.00078 0.00106 0.00126
F20 0.00019 -0.00250 0.00075
F21 -0.00001 0.00159 -0.00383
F22 0.00156 0.00147 -0.00167
F23 0.00048 0.00015 0.00098
F24 0.12935 0.01913 -0.08533
F25 -0.00014 -0.00025 0.00140
F26 0.00118 0.00138 0.00306
F27 0.00692 -0.00291 0.00244
F28 0.00057 0.00082 0.00013
F29 -0.00136 0.00016 0.00000
F30 0.00180 0.00098 -0.00025
F31 -0.00021 -0.00130 0.00042
F32 -0.00087 0.00091 0.00079
F33 -0.01177 -0.01521 0.00591
F34 -0.00083 -0.00101 0.00182
F35 0.00034 -0.00111 0.00065
F36 -0.00640 0.00335 0.01225
Ti1 0.00701 -0.00366 0.01102
Ti2 -0.01068 0.00914 -0.02405
Ti3 0.00206 -0.00221 -0.00545
Ti4 -0.06063 -0.02240 0.06886
Ti5 -0.00047 -0.00146 -0.00508
Ti6 0.00127 0.00522 -0.00059
Co1 -0.00053 -0.00332 -0.00130
Sb1 0.00128 -0.00032 0.00169
Yb1 -0.00047 0.00794 -0.00622
Au1 -0.00272 -0.00468 0.00224

F24 moved by -0.00138 0.01494 0.00002; energy -82795.496741
F1 -0.00014 0.00076 -0.00082
F2 -0.00800 -0.00393 0.00690
F3 0.00468 0.00197 -0.00573
F4 0.01170 0.00320 -0.00725
F5 -0.00929 0.00714 -0.01018
F6 -0.00009 0.00035 0.00012
F7 0.00026 0.00092 0.00054
F8 0.00006 0.00171 -0.00020
F9 -0.00032 0.00122 0.00036
F10 0.00004 0.00225 0.00064
F11 -0.00086 0.00028 0.00093
F12 -0.00369 0.01679 0.00289
F13 -0.00273 0.00121 0.01204
F14 -0.00100 -0.00026 -0.00163
F15 -0.00007 -0.00065 -0.00134
F16 -0.00013 0.00282 -0.00251
F17 -0.00342 0.00133 0.00524
F18 -0.00165 0.00051 -0.00069
F19 0.00047 0.00044 0.00035
F20 -0.00097 0.00138 -0.00140
F21 0.00078 0.00400 -0.00377
F22 -0.00176 -0.00305 0.00525
F23 0.00112 -0.00026 0.00005
F24 -0.00730 -0.06993 0.02230
F25 0.00043 0.00007 -0.00078
F26 0.00056 0.00038 0.00129
F27 0.00060 0.00110 -0.00646
F28 0.00065 -0.00004 -0.00032
F29 -0.00053 0.00149 0.00026
F30 0.00178 0.00308 0.00232
F31 0.00109 0.00077 -0.00037
F32 -0.00123 0.00019 -0.00027
F33 0.00964 0.00941 -0.00966
F34 0.00039 0.00068 -0.00054
F35 0.00193 -0.00184 -0.00252
F36 0.00014 -0.00396 0.00546
Ti1 0.00112 -0.01028 -0.00520
Ti2 -0.00210 0.01573 0.00234
Ti3 0.00230 -0.00007 -0.00129
Ti4 0.00795 0.02786 -0.01029
Ti5 -0.00133 -0.00229 0.00298
Ti6 0.00139 -0.00135 0.00333
Co1 -0.00059 -0.00025 -0.00133
Sb1 0.00148 -0.00756 -0.00426
Yb1 -0.00133 0.00160 0.00506
Au1 -0.00201 -0.00490 -0.00181

F24 moved by 0.00138 -0.01494 -0.00002; energy -82795.496738
F1 0.00009 -0.00020 -0.00007
F2 0.00877 0.00184 -0.00631
F3 -0.00450 -0.00228 0.00504
F4 -0.01270 -0.00680 0.00605
F5 0.00848 -0.00654 0.01077
F6 0.00041 -0.00115 -0.00031
F7 -0.00061 0.00005 -0.00210
F8 0.00126 -0.00188 0.00118
F9 0.00010 -0.00194 -0.00034
F10 -0.00168 -0.00162 0.00040
F11 0.00096 -0.00044 -0.00163
F12 0.00385 -0.01857 -0.00200
F13 0.00362 0.00097 -0.01104
F14 0.00039 0.00031 0.00067
F15 0.00015 -0.00158 -0.00034
F16 -0.00022 -0.00139 0.00051
F17 -0.00102 -0.00106 0.00084
F18 -0.00072 0.00040 -0.00196
F19 0.00034 -0.00019 0.00032
F20 -0.00003 -0.00155 0.00059
F21 0.00040 -0.00062 -0.00178
F22 -0.00201 0.00024 -0.00529
F23 0.00165 -0.00015 -0.00080
F24 0.00582 0.07011 -0.01957
F25 0.00008 -0.00008 0.00084
F26 0.00016 0.00064 0.00043
F27 0.00055 -0.00163 0.00672
F28 0.00066 0.00040 -0.00037
F29 -0.00202 -0.00086 -0.00032
F30 0.00323 -0.00112 0.00081
F31 -0.00003 -0.00099 0.00030
F32 -0.00153 0.00018 -0.00129
F33 -0.01046 -0.00888 0.00978
F34 -0.00060 -0.00072 0.00132
F35 0.00093 -0.00089 -0.00062
F36 0.00199 0.00226 -0.00503
Ti1 -0.00105 0.00529 0.00227
Ti2 0.00262 -0.01393 -0.00227
Ti3 0.00133 -0.00005 0.00103
Ti4 -0.00641 -0.02258 0.01022
Ti5 -0.00054 -0.00101 -0.00213
Ti6 0.00197 0.00517 0.00067
Co1 -0.00016 -0.00059 0.00156
Sb1 -0.00004 0.00932 0.00264
Yb1 -0.00202 0.00446 -0.00375
Au1 -0.00146 -0.00030 0.00440

F24 moved by -0.00213 -0.00604 0.01356; energy -82795.495586
F1 0.00051 -0.00103 0.00299
F2 -0.01359 0.01970 -0.01695
F3 -0.02479 -0.00451 0.02681
F4 -0.01797 -0.01975 -0.00773
F5 0.02203 -0.02200 0.00599
F6 0.00033 -0.00117 -0.00030
F7 -0.00137 0.00196 -0.00301
F8 0.00030 -0.00104 -0.00138
F9 0.00015 -0.00177 -0.00104
F10 -0.00080 -0.00089 -0.00086
F11 0.00156 0.00105 -0.00360
F12 0.00170 -0.00690 -0.00497
F13 0.00396 0.02596 0.01894
F14 0.00338 0.00086 0.00571
F15 0.00059 -0.00312 0.00278
F16 -0.00081 -0.01258 0.02898
F17 0.00225 -0.00121 -0.00597
F18 -0.00367 0.00101 0.00278
F19 0.00124 0.00218 0.00258
F20 0.00123 -0.00557 0.00221
F21 0.00018 -0.00098 -0.00460
F22 0.00733 0.01481 0.00965
F23 -0.00136 0.00110 0.00387
F24 0.10586 0.05832 -0.20574
F25 -0.00054 -0.00093 0.00383
F26 0.00265 0.00261 0.00637
F27 0.00731 -0.01165 0.01900
F28 0.00046 0.00161 0.00096
F29 -0.00122 0.00011 0.00027
F30 -0.00058 -0.00038 -0.00469
F31 -0.00134 -0.00355 0.00163
F32 -0.00008 0.00207 0.00357
F33 -0.02375 -0.02622 0.00403
F34 -0.00230 -0.00301 0.00443
F35 -0.00134 -0.00088 0.00457
F36 -0.01358 0.00897 0.00839
Ti1 0.00312 0.00871 0.03453
Ti2 -0.00527 0.00825 0.00843
Ti3 0.00340 -0.00594 -0.01495
Ti4 -0.04708 -0.03258 0.09263
Ti5 0.00058 0.00000 -0.01474
Ti6 0.00123 0.01002 -0.00582
Co1 -0.00199 -0.01037 -0.00312
Sb1 0.00037 0.00490 0.00958
Yb1 -0.00241 0.01536 -0.01905
Au1 -0.00585 -0.01151 0.00304

F24 moved by 0.00213 0.00604 -0.01356; energy -82795.495565
F1 -0.00055 0.00153 -0.00390
F2 0.01468 -0.02178 0.01724
F3 0.02442 0.00422 -0.02692
F4 0.01701 0.01597 0.00603
F5 -0.02321 0.02299 -0.00524
F6 0.00003 0.00032 0.00004
F7 0.00108 -0.00093 0.00148
F8 0.00098 0.00092 0.00230
F9 -0.00038 0.00106 0.00109
F10 -0.00079 0.00157 0.00189
F11 -0.00155 -0.00124 0.00291
F12 -0.00176 0.00614 0.00592
F13 -0.00303 -0.02344 -0.01802
F14 -0.00384 -0.00089 -0.00652
F15 -0.00038 0.00058 -0.00455
F16 0.00051 0.01446 -0.03188
F17 -0.00669 0.00146 0.01208
F18 0.00133 -0.00010 -0.00546
F19 -0.00046 -0.00194 -0.00190
F20 -0.00216 0.00541 -0.00306
F21 0.00100 0.00436 -0.00089
F22 -0.01129 -0.01783 -0.00955
F23 0.00422 -0.00148 -0.00457
F24 -0.09995 -0.05765 0.20675
F25 0.00114 0.00095 -0.00381
F26 -0.00189 -0.00170 -0.00466
F27 -0.00602 0.01071 -0.01827
F28 0.00083 -0.00122 -0.00166
F29 -0.00137 0.00047 -0.00037
F30 0.00575 0.00222 0.00791
F31 0.00253 0.00333 -0.00166
F32 -0.00270 -0.00171 -0.00517
F33 0.02333 0.02739 -0.00373
F34 0.00209 0.00298 -0.00363
F35 0.00411 -0.00193 -0.00784
F36 0.01617 -0.01105 -0.00799
Ti1 -0.00328 -0.01360 -0.03802
Ti2 0.00679 -0.00635 -0.01562
Ti3 0.00021 0.00588 0.01472
Ti4 0.04007 0.03545 -0.08293
Ti5 -0.00242 -0.00337 0.01562
Ti6 0.00209 -0.00605 0.01007
Co1 0.00121 0.00957 0.00330
Sb1 0.00115 -0.00334 -0.01134
Yb1 -0.00136 -0.00875 0.02017
Au1 0.00239 0.00642 -0.00029

F25 moved by 0.01500 0.00004 0.00010; energy -82795.496358
F1 0.00083 -0.00453 0.00163
F2 0.00012 -0.00013 -0.00033
F3 0.00312 0.00362 -0.00223
F4 -0.00042 -0.00184 -0.00116
F5 -0.00020 0.00045 0.00070
F6 0.00133 -0.00242 -0.00136
F7 -0.00055 0.00027 -0.00219
F8 0.00045 -0.00017 -0.00065
F9 0.00004 -0.00082 -0.00127
F10 -0.00057 0.00034 -0.00016
F11 0.00045 -0.00021 -0.00146
F12 0.00010 -0.00103 -0.00027
F13 0.00082 0.00204 0.00076
F14 0.02848 0.00269 0.01413
F15 0.00813 -0.00960 -0.00646
F16 -0.00009 0.00066 -0.00039
F17 -0.00211 0.00017 0.00275
F18 -0.00248 -0.00038 0.00047
F19 -0.00744 -0.00545 -0.00469
F20 0.00235 -0.00277 -0.00162
F21 0.00053 0.00254 -0.00321
F22 -0.00236 -0.00256 -0.00038
F23 0.00148 -0.00153 -0.00007
F24 -0.00015 0.00021 0.00031
F25 -0.12047 0.09936 0.01384
F26 0.00043 -0.00084 0.00097
F27 -0.00218 0.00076 -0.00133
F28 0.00970 -0.01818 0.00608
F29 -0.00261 -0.00190 -0.00077
F30 0.00253 0.00109 0.00137
F31 -0.00103 -0.00005 0.00140
F32 -0.00071 -0.00058 0.00103
F33 -0.00063 0.00049 0.00010
F34 0.01810 -0.00339 -0.01145
F35 -0.01321 0.00183 0.00295
F36 0.00123 -0.00124 0.00015
Ti1 0.00032 -0.00415 -0.00063
Ti2 0.00009 0.00182 -0.00054
Ti3 0.00216 0.01241 -0.00522
Ti4 0.00019 0.00002 0.00305
Ti5 0.08132 -0.07707 -0.01992
Ti6 -0.00115 0.01029 0.00494
Co1 0.00005 0.00311 0.00213
Sb1 0.00030 0.00199 0.00392
Yb1 -0.00460 -0.00379 0.00456
Au1 -0.00164 -0.00148 0.00056

F25 moved by -0.01500 -0.00004 -0.00010; energy -82795.496323
F1 -0.00085 0.00499 -0.00248
F2 0.00079 -0.00188 0.00084
F3 -0.00278 -0.00308 0.00120
F4 -0.00027 -0.00165 -0.00018
F5 -0.00038 0.00008 0.00017
F6 -0.00096 0.00156 0.00112
F7 0.00020 0.00071 0.00063
F8 0.00085 0.00002 0.00159
F9 -0.00026 0.00009 0.00129
F10 -0.00105 0.00031 0.00119
F11 -0.00040 0.00005 0.00076
F12 -0.00012 0.00004 0.00120
F13 0.00010 0.00019 0.00008
F14 -0.02867 -0.00298 -0.01489
F15 -0.00757 0.00597 0.00450
F16 -0.00024 0.00082 -0.00174
F17 -0.00230 0.00010 0.00330
F18 0.00012 0.00127 -0.00312
F19 0.00840 0.00567 0.00540
F20 -0.00276 0.00221 0.00049
F21 0.00064 0.00084 -0.00237
F22 -0.00138 -0.00022 0.00043
F23 0.00133 0.00112 -0.00066
F24 -0.00091 -0.00020 0.00189
F25 0.12539 -0.10522 -0.01534
F26 0.00033 0.00183 0.00077
F27 0.00346 -0.00205 0.00216
F28 -0.00852 0.01863 -0.00683
F29 0.00006 0.00250 0.00067
F30 0.00252 0.00080 0.00175
F31 0.00305 0.00045 -0.00091
F32 -0.00205 0.00094 -0.00260
F33 -0.00046 -0.00015 0.00030
F34 -0.01868 0.00356 0.01259
F35 0.01630 -0.00529 -0.00669
F36 0.00087 -0.00048 0.00032
Ti1 -0.00025 -0.00084 -0.00220
Ti2 0.00048 -0.00004 -0.00006
Ti3 0.00143 -0.01245 0.00494
Ti4 0.00057 0.00475 -0.00214
Ti5 -0.08700 0.07999 0.02166
Ti6 0.00418 -0.00627 -0.00073
Co1 -0.00082 -0.00394 -0.00192
Sb1 0.00117 -0.00023 -0.00552
Yb1 -0.00172 0.01120 -0.00291
Au1 -0.00182 -0.00368 0.00207

F25 moved by -0.00138 0.01494 0.00002; energy -82795.495656
F1 -0.00097 0.00771 -0.00315
F2 0.00054 -0.00140 0.00018
F3 -0.00182 -0.00310 0.00060
F4 -0.00041 -0.00192 -0.00054
F5 0.00003 -0.00041 -0.00067
F6 -0.00131 0.00287 0.00203
F7 0.00043 0.00076 0.00126
F8 0.00088 -0.00007 0.00194
F9 -0.00028 -0.00011 0.00142
F10 -0.00109 0.00021 0.00144
F11 -0.00069 0.00009 0.00129
F12 -0.00014 0.00009 0.00129
F13 0.00004 0.00068 -0.00066
F14 -0.01259 -0.01001 -0.01089
F15 -0.00830 0.00516 0.00640
F16 0.00058 0.00228 -0.00480
F17 -0.00214 0.00007 0.00295
F18 0.00009 0.00226 -0.00353
F19 0.00359 0.01288 0.00876
F20 -0.00027 -0.00050 0.00099
F21 0.00056 0.00020 -0.00199
F22 -0.00074 0.00106 0.00050
F23 0.00150 0.00188 -0.00070
F24 -0.00032 0.00008 0.00022
F25 0.11833 -0.20526 0.02596
F26 0.00028 0.00279 0.00088
F27 0.00215 -0.00221 0.00098
F28 -0.00725 0.02142 -0.00719
F29 0.00116 0.00407 0.00134
F30 0.00235 0.00076 0.00148
F31 0.00684 0.00686 0.00985
F32 -0.00195 0.00173 -0.00261
F33 -0.00096 -0.00061 -0.00052
F34 -0.01206 -0.00920 0.01115
F35 0.00359 0.02658 -0.03939
F36 0.00041 0.00014 0.00003
Ti1 0.00007 0.00040 -0.00052
Ti2 -0.00020 -0.00244 0.00503
Ti3 0.00165 -0.01853 0.00521
Ti4 0.00064 0.00465 0.00116
Ti5 -0.09634 0.14178 0.01674
Ti6 -0.00086 -0.01114 -0.00552
Co1 -0.00127 -0.00681 -0.00336
Sb1 0.00128 0.00014 -0.00706
Yb1 0.00719 0.02987 -0.02064
Au1 -0.00220 -0.00575 0.00272

F25 moved by 0.00138 -0.01494 -0.00002; energy -82795.495705
F1 0.00092 -0.00711 0.00223
F2 0.00037 -0.00062 0.00037
F3 0.00186 0.00280 -0.00115
F4 -0.00027 -0.00158 -0.00077
F5 -0.00062 0.00094 0.00156
F6 0.00165 -0.00367 -0.00223
F7 -0.00079 0.00018 -0.00278
F8 0.00042 -0.00008 -0.00098
F9 0.00006 -0.00063 -0.00139
F10 -0.00053 0.00043 -0.00039
F11 0.00071 -0.00025 -0.00193
F12 0.00011 -0.00108 -0.00035
F13 0.00086 0.00152 0.00148
F14 0.01192 0.00981 0.00985
F15 0.00854 -0.00755 -0.00820
F16 -0.00093 -0.00082 0.00270
F17 -0.00228 0.00020 0.00311
F18 -0.00243 -0.00134 0.00084
F19 -0.00269 -0.01237 -0.00787
F20 -0.00072 0.00037 -0.00182
F21 0.00061 0.00318 -0.00359
F22 -0.00298 -0.00388 -0.00047
F23 0.00131 -0.00229 -0.00006
F24 -0.00075 -0.00007 0.00199
F25 -0.10872 0.19632 -0.02588
F26 0.00048 -0.00176 0.00084
F27 -0.00090 0.00158 -0.00071
F28 0.00845 -0.02074 0.00638
F29 -0.00370 -0.00342 -0.00141
F30 0.00270 0.00113 0.00165
F31 -0.00573 -0.00700 -0.01003
F32 -0.00082 -0.00135 0.00102
F33 -0.00012 0.00095 0.00094
F34 0.01167 0.00887 -0.01017
F35 -0.00064 -0.02856 0.03495
F36 0.00169 -0.00186 0.00044
Ti1 -0.00002 -0.00540 -0.00236
Ti2 0.00082 0.00427 -0.00568
Ti3 0.00194 0.01831 -0.00541
Ti4 0.00023 0.00010 -0.00037
Ti5 0.08533 -0.13651 -0.01446
Ti6 0.00419 0.01488 0.00960
Co1 0.00048 0.00598 0.00352
Sb1 0.00021 0.00164 0.00535
Yb1 -0.01059 -0.02402 0.02174
Au1 -0.00127 0.00055 -0.00007

F25 moved by -0.00213 -0.00604 0.01356; energy -82795.496346
F1 -0.00045 0.00196 -0.00205
F2 0.00144 -0.00373 0.00283
F3 -0.00458 -0.00423 0.00435
F4 -0.00009 -0.00133 0.00058
F5 -0.00024 -0.00004 0.00179
F6 -0.00025 0.00074 0.00058
F7 -0.00006 0.00076 -0.00014
F8 0.00091 0.00018 0.00170
F9 -0.00030 0.00054 0.00099
F10 -0.00089 0.00071 0.00123
F11 -0.00027 0.00009 0.00035
F12 -0.00011 0.00004 0.00133
F13 0.00015 -0.00034 0.00112
F14 -0.00229 -0.00321 -0.00636
F15 -0.00151 0.00189 -0.00308
F16 -0.00079 -0.00090 0.00117
F17 -0.00351 0.00053 0.00535
F18 -0.00024 0.00005 -0.00231
F19 0.00042 0.00417 -0.00049
F20 -0.00419 0.00526 0.00034
F21 0.00068 0.00006 0.00140
F22 -0.00231 -0.00233 0.00018
F23 0.00210 0.00001 -0.00146
F24 -0.00194 -0.00092 0.00487
F25 -0.01028 0.08736 -0.09639
F26 -0.00024 0.00055 -0.00046
F27 0.00394 -0.00210 0.00402
F28 -0.00251 0.00582 -0.00213
F29 -0.00036 0.00166 0.00029
F30 0.00357 0.00106 0.00310
F31 0.00513 0.00630 0.00263
F32 -0.00196 -0.00033 -0.00212
F33 -0.00042 -0.00024 0.00141
F34 -0.00842 0.01152 -0.00137
F35 0.00977 -0.04485 0.01880
F36 0.00156 -0.00160 0.00075
Ti1 -0.00012 0.00004 -0.01096
Ti2 0.00065 0.00518 -0.00631
Ti3 0.00128 -0.00140 0.00533
Ti4 0.00101 0.00618 -0.00909
Ti5 0.02429 -0.05803 0.03877
Ti6 0.00074 -0.00507 0.00452
Co1 -0.00042 -0.00134 0.00022
Sb1 0.00089 -0.00140 -0.00502
Yb1 -0.00852 -0.00737 0.04008
Au1 -0.00125 -0.00186 -0.00028

F25 moved by 0.00213 0.00604 -0.01356; energy -82795.496338
F1 0.00046 -0.00163 0.00124
F2 -0.00053 0.00172 -0.00233
F3 0.00503 0.00500 -0.00547
F4 -0.00060 -0.00216 -0.00192
F5 -0.00035 0.00057 -0.00091
F6 0.00063 -0.00162 -0.00082
F7 -0.00033 0.00019 -0.00146
F8 0.00039 -0.00033 -0.00079
F9 0.00008 -0.00128 -0.00100
F10 -0.00072 -0.00006 -0.00023
F11 0.00026 -0.00025 -0.00108
F12 0.00008 -0.00105 -0.00043
F13 0.00077 0.00259 -0.00028
F14 0.00263 0.00276 0.00631
F15 0.00200 -0.00560 0.00126
F16 0.00043 0.00235 -0.00325
F17 -0.00090 -0.00027 0.00070
F18 -0.00216 0.00083 -0.00029
F19 0.00033 -0.00414 0.00105
F20 0.00402 -0.00601 -0.00154
F21 0.00050 0.00335 -0.00696
F22 -0.00145 -0.00049 -0.00016
F23 0.00077 -0.00046 0.00074
F24 0.00089 0.00093 -0.00268
F25 0.00994 -0.08791 0.09952
F26 0.00107 0.00038 0.00219
F27 -0.00262 0.00068 -0.00309
F28 0.00400 -0.00595 0.00159
F29 -0.00221 -0.00109 -0.00040
F30 0.00148 0.00083 0.00003
F31 -0.00307 -0.00599 -0.00215
F32 -0.00078 0.00068 0.00062
F33 -0.00067 0.00059 -0.00100
F34 0.00808 -0.01135 0.00203
F35 -0.00705 0.04346 -0.02373
F36 0.00055 -0.00015 -0.00028
Ti1 0.00017 -0.00508 0.00811
Ti2 -0.00005 -0.00331 0.00566
Ti3 0.00227 0.00173 -0.00579
Ti4 -0.00028 -0.00143 0.01007
Ti5 -0.02615 0.05410 -0.03730
Ti6 0.00233 0.00928 -0.00033
Co1 -0.00036 0.00069 0.00005
Sb1 0.00061 0.00318 0.00356
Yb1 0.00273 0.01511 -0.04188
Au1 -0.00222 -0.00329 0.00288

F26 moved by 0.01500 0.00004 0.00010; energy -82795.496196
F1 0.00256 -0.00989 0.00677
F2 0.00055 -0.00116 0.00130
F3 -0.00066 0.00029 0.00086
F4 0.00015 -0.00060 0.00070
F5 -0.00135 0.00176 0.00152
F6 0.00007 -0.00115 0.00081
F7 0.00175 -0.00064 -0.00089
F8 0.00079 -0.00080 0.00234
F9 -0.00032 -0.00165 0.00035
F10 -0.00093 -0.00015 0.00128
F11 -0.00525 -0.00378 0.00676
F12 -0.00053 -0.00018 0.00157
F13 0.00122 0.00304 0.00183
F14 -0.00137 0.00036 -0.00155
F15 0.00086 -0.00221 -0.00144
F16 0.00016 0.00120 -0.00327
F17 -0.00357 0.00050 0.00571
F18 -0.00475 -0.00038 -0.00837
F19 -0.00202 -0.01312 -0.00549
F20 0.00031 -0.00148 0.00030
F21 0.00061 0.00102 -0.00195
F22 0.00445 0.00574 0.00350
F23 0.05817 0.00275 -0.01193
F24 -0.00136 0.00013 0.00354
F25 0.00031 -0.00011 -0.00078
F26 -0.14156 0.00196 -0.10442
F27 0.00090 -0.00037 0.00092
F28 -0.00255 0.01627 0.00081
F29 -0.00112 -0.00064 0.00044
F30 0.00314 0.00109 0.00275
F31 -0.00026 -0.00124 0.00001
F32 0.01297 0.00746 0.02124
F33 0.00060 0.00176 0.00136
F34 -0.00016 0.00028 -0.00045
F35 0.00188 -0.00070 -0.00288
F36 -0.00116 0.00070 0.00052
Ti1 0.00018 -0.00335 -0.00640
Ti2 -0.00095 -0.00610 -0.00072
Ti3 0.04061 0.00458 0.05693
Ti4 0.00061 -0.00033 -0.00529
Ti5 0.00662 -0.00202 0.00951
Ti6 -0.00013 0.00885 -0.00163
Co1 0.03093 -0.01325 0.03190
Sb1 0.00488 0.00436 -0.00651
Yb1 -0.00215 0.00355 0.00089
Au1 -0.00310 -0.00231 -0.00235

F26 moved by -0.01500 -0.00004 -0.00010; energy -82795.496192
F1 -0.00254 0.01051 -0.00767
F2 0.00035 -0.00083 -0.00078
F3 0.00073 -0.00052 -0.00147
F4 -0.00083 -0.00291 -0.00202
F5 0.00076 -0.00123 -0.00064
F6 0.00026 0.00035 -0.00101
F7 -0.00209 0.00156 -0.00065
F8 0.00052 0.00065 -0.00138
F9 0.00010 0.00091 -0.00032
F10 -0.00069 0.00080 -0.00024
F11 0.00521 0.00361 -0.00744
F12 0.00051 -0.00081 -0.00064
F13 -0.00030 -0.00080 -0.00098
F14 0.00081 -0.00034 0.00065
F15 -0.00075 -0.00012 -0.00025
F16 -0.00050 0.00026 0.00113
F17 -0.00085 -0.00023 0.00035
F18 0.00236 0.00132 0.00587
F19 0.00276 0.01324 0.00616
F20 -0.00127 0.00127 -0.00113
F21 0.00056 0.00236 -0.00359
F22 -0.00811 -0.00841 -0.00339
F23 -0.05552 -0.00332 0.01063
F24 0.00031 -0.00012 -0.00136
F25 0.00024 0.00011 0.00080
F26 0.14080 0.00157 0.10790
F27 0.00027 -0.00022 -0.00070
F28 0.00400 -0.01590 -0.00144
F29 -0.00143 0.00127 -0.00051
F30 0.00193 0.00080 0.00038
F31 0.00138 0.00105 -0.00005
F32 -0.01609 -0.00713 -0.02295
F33 -0.00169 -0.00141 -0.00094
F34 -0.00006 -0.00033 0.00125
F35 0.00097 -0.00205 -0.00031
F36 0.00331 -0.00248 -0.00010
Ti1 -0.00013 -0.00165 0.00351
Ti2 0.00144 0.00791 0.00015
Ti3 -0.03817 -0.00549 -0.06123
Ti4 0.00025 0.00501 0.00615
Ti5 -0.00844 -0.00130 -0.00866
Ti6 0.00347 -0.00500 0.00566
Co1 -0.02867 0.01093 -0.02895
Sb1 -0.00338 -0.00260 0.00489
Yb1 -0.00142 0.00266 0.00043
Au1 -0.00035 -0.00290 0.00496

F26 moved by -0.00138 0.01494 0.00002; energy -82795.496834
F1 -0.00572 0.00353 -0.01027
F2 0.00056 -0.00106 0.00070
F3 -0.00045 -0.00012 0.00063
F4 -0.00034 -0.00187 -0.00048
F5 -0.00142 0.00170 0.00148
F6 0.00046 -0.00054 -0.00091
F7 -0.00050 -0.00015 -0.00244
F8 0.00063 0.00007 -0.00025
F9 -0.00001 0.00004 -0.00049
F10 -0.00074 0.00047 0.00004
F11 0.00161 0.00056 -0.00396
F12 0.00021 -0.00129 0.00008
F13 0.00046 0.00117 0.00075
F14 0.00109 0.00225 0.00152
F15 -0.00031 0.00023 -0.00123
F16 -0.00085 0.00179 0.00080
F17 -0.00227 0.00033 0.00315
F18 -0.00228 -0.00331 0.00283
F19 -0.00115 0.01087 0.00181
F20 -0.00130 0.00124 -0.00082
F21 0.00061 0.00283 -0.00371
F22 -0.00259 -0.00373 0.00057
F23 -0.00382 -0.00738 0.00151
F24 -0.00134 -0.00021 0.00305
F25 -0.00106 0.00218 0.00091
F26 0.01313 -0.05597 -0.01154
F27 0.00089 -0.00037 0.00066
F28 0.00812 0.01638 0.01106
F29 -0.00191 -0.00027 -0.00077
F30 0.00271 0.00119 0.00175
F31 0.00126 0.00115 -0.00013
F32 -0.00259 0.00394 -0.00220
F33 0.00041 0.00176 0.00114
F34 0.00059 0.00133 -0.00050
F35 0.00063 -0.00039 -0.00017
F36 -0.00131 0.00270 0.00548
Ti1 -0.00025 -0.00543 -0.00211
Ti2 0.00448 -0.00279 -0.00622
Ti3 0.01715 0.02148 0.02332
Ti4 0.00104 0.00283 -0.00212
Ti5 -0.00018 -0.01356 -0.00275
Ti6 0.00307 -0.00225 0.00636
Co1 -0.02280 0.02008 -0.01893
Sb1 -0.00055 0.00086 0.00305
Yb1 -0.00186 -0.00044 -0.00155
Au1 -0.00150 -0.00180 0.00096

F26 moved by 0.00138 -0.01494 -0.00002; energy -82795.496821
F1 0.00556 -0.00296 0.00917
F2 0.00033 -0.00094 -0.00016
F3 0.00052 -0.00010 -0.00124
F4 -0.00034 -0.00164 -0.00084
F5 0.00081 -0.00115 -0.00059
F6 -0.00011 -0.00029 0.00069
F7 0.00015 0.00113 0.00088
F8 0.00068 -0.00022 0.00121
F9 -0.00022 -0.00077 0.00052
F10 -0.00088 0.00018 0.00100
F11 -0.00160 -0.00071 0.00327
F12 -0.00024 0.00029 0.00085
F13 0.00047 0.00110 0.00011
F14 -0.00165 -0.00225 -0.00245
F15 0.00043 -0.00257 -0.00048
F16 0.00048 -0.00030 -0.00288
F17 -0.00217 -0.00005 0.00295
F18 -0.00016 0.00426 -0.00534
F19 0.00207 -0.01096 -0.00109
F20 0.00034 -0.00145 -0.00002
F21 0.00056 0.00054 -0.00183
F22 -0.00121 0.00089 -0.00055
F23 0.00677 0.00699 -0.00222
F24 0.00026 0.00022 -0.00083
F25 0.00162 -0.00218 -0.00091
F26 -0.01341 0.05678 0.01182
F27 0.00028 -0.00022 -0.00044
F28 -0.00714 -0.01653 -0.01214
F29 -0.00067 0.00086 0.00069
F30 0.00236 0.00070 0.00140
F31 -0.00015 -0.00135 0.00008
F32 -0.00003 -0.00343 0.00095
F33 -0.00148 -0.00140 -0.00071
F34 -0.00080 -0.00138 0.00129
F35 0.00223 -0.00235 -0.00304
F36 0.00339 -0.00438 -0.00489
Ti1 0.00030 0.00040 -0.00086
Ti2 -0.00383 0.00459 0.00552
Ti3 -0.01289 -0.02109 -0.02267
Ti4 -0.00018 0.00182 0.00294
Ti5 -0.00168 0.01030 0.00364
Ti6 0.00029 0.00616 -0.00227
Co1 0.02258 -0.02068 0.01969
Sb1 0.00204 0.00091 -0.00469
Yb1 -0.00172 0.00665 0.00291
Au1 -0.00197 -0.00338 0.00159

F26 moved by -0.00213 -0.00604 0.01356; energy -82795.496350
F1 0.00745 -0.01293 0.01036
F2 0.00065 -0.00113 0.00194
F3 -0.00086 0.00039 0.00120
F4 0.00059 0.00038 0.00169
F5 -0.00226 0.00280 0.00222
F6 0.00019 -0.00178 0.00136
F7 -0.00099 -0.00211 0.00298
F8 0.00104 -0.00144 0.00389
F9 -0.00016 -0.00265 0.00085
F10 -0.00120 -0.00085 0.00244
F11 -0.00483 -0.00560 0.01085
F12 -0.00066 0.00015 0.00283
F13 0.00255 0.00618 0.00342
F14 -0.00199 -0.00068 -0.00256
F15 0.00119 -0.00343 -0.00167
F16 0.00010 0.00204 -0.00449
F17 -0.00494 0.00081 0.00808
F18 -0.01077 0.00462 0.02364
F19 -0.00102 -0.01346 -0.00702
F20 0.00095 -0.00272 0.00091
F21 0.00060 0.00028 -0.00118
F22 0.00286 0.00583 0.00245
F23 0.01325 0.00376 -0.01987
F24 -0.00207 0.00027 0.00515
F25 0.00089 -0.00083 -0.00148
F26 -0.07379 0.00516 -0.14335
F27 0.00103 -0.00029 0.00135
F28 -0.00208 0.00895 -0.00881
F29 -0.00212 -0.00227 0.00048
F30 0.00380 0.00122 0.00395
F31 -0.00101 -0.00241 0.00002
F32 0.00669 0.00527 0.02284
F33 0.00130 0.00291 0.00211
F34 0.00015 0.00015 -0.00092
F35 0.00239 -0.00042 -0.00380
F36 -0.00345 0.00712 0.00514
Ti1 0.00028 -0.00393 -0.01048
Ti2 0.00313 -0.01216 -0.00145
Ti3 0.04065 0.00079 0.08164
Ti4 -0.00003 -0.00309 -0.00900
Ti5 0.00428 0.00118 0.01263
Ti6 0.00000 0.01384 -0.00400
Co1 0.01612 -0.01194 0.02658
Sb1 0.00484 0.00853 -0.01508
Yb1 -0.00199 0.00533 0.00149
Au1 -0.00074 -0.00182 -0.00929

F26 moved by 0.00213 0.00604 -0.01356; energy -82795.496325
F1 -0.00770 0.01373 -0.01148
F2 0.00025 -0.00087 -0.00141
F3 0.00091 -0.00066 -0.00178
F4 -0.00127 -0.00388 -0.00302
F5 0.00168 -0.00228 -0.00136
F6 0.00014 0.00099 -0.00156
F7 0.00056 0.00306 -0.00451
F8 0.00026 0.00128 -0.00292
F9 -0.00007 0.00191 -0.00083
F10 -0.00042 0.00150 -0.00140
F11 0.00488 0.00536 -0.01138
F12 0.00063 -0.00114 -0.00189
F13 -0.00165 -0.00399 -0.00259
F14 0.00140 0.00073 0.00163
F15 -0.00111 0.00117 0.00000
F16 -0.00043 -0.00058 0.00232
F17 0.00052 -0.00054 -0.00204
F18 0.00866 -0.00391 -0.02700
F19 0.00183 0.01366 0.00765
F20 -0.00192 0.00252 -0.00173
F21 0.00057 0.00309 -0.00438
F22 -0.00660 -0.00860 -0.00244
F23 -0.01045 -0.00414 0.01940
F24 0.00101 -0.00026 -0.00298
F25 -0.00037 0.00083 0.00155
F26 0.07637 -0.00190 0.14848
F27 0.00016 -0.00028 -0.00114
F28 0.00346 -0.00839 0.00827
F29 -0.00043 0.00292 -0.00054
F30 0.00125 0.00066 -0.00083
F31 0.00212 0.00223 -0.00007
F32 -0.00945 -0.00482 -0.02475
F33 -0.00240 -0.00258 -0.00171
F34 -0.00036 -0.00019 0.00170
F35 0.00044 -0.00228 0.00067
F36 0.00553 -0.00875 -0.00463
Ti1 -0.00022 -0.00104 0.00763
Ti2 -0.00254 0.01400 0.00097
Ti3 -0.04078 -0.00279 -0.08573
Ti4 0.00089 0.00780 0.00986
Ti5 -0.00609 -0.00457 -0.01180
Ti6 0.00335 -0.01007 0.00800
Co1 -0.01508 0.01048 -0.02532
Sb1 -0.00333 -0.00673 0.01339
Yb1 -0.00145 0.00077 -0.00023
Au1 -0.00275 -0.00342 0.01195

F27 moved by 0.01500 0.00004 0.00010; energy -82795.496394
F1 0.00038 -0.00200 0.00066
F2 0.01337 -0.02000 0.01011
F3 0.04339 0.00464 -0.01486
F4 0.00998 0.00455 0.00985
F5 -0.00074 -0.00011 0.00202
F6 0.00118 -0.00278 -0.00175
F7 -0.00008 0.00058 -0.00042
F8 0.00066 -0.00035 -0.00064
F9 -0.00007 -0.00075 0.00018
F10 -0.00112 0.00010 0.00027
F11 0.00035 0.00048 0.00002
F12 -0.00056 -0.00074 -0.00199
F13 -0.00628 -0.00861 -0.00358
F14 0.00585 0.00323 0.00166
F15 0.00330 -0.00721 -0.00103
F16 -0.00036 -0.00014 0.00201
F17 -0.00121 -0.00163 0.00198
F18 -0.00037 0.00046 -0.00272
F19 0.00126 0.00234 0.00244
F20 0.00562 -0.00058 -0.00274
F21 0.00056 -0.00053 -0.00004
F22 -0.00142 -0.00014 0.00123
F23 0.00120 0.00002 0.00011
F24 -0.00682 -0.00063 0.00732
F25 -0.00269 0.00131 0.00387
F26 0.00073 0.00082 0.00155
F27 -0.11510 0.04998 -0.06924
F28 -0.00014 0.00276 -0.00057
F29 -0.00359 -0.00303 -0.00135
F30 0.00200 -0.00042 0.00156
F31 -0.00589 -0.00616 0.00111
F32 -0.00170 0.00000 -0.00193
F33 0.00001 -0.00024 0.00176
F34 -0.00139 -0.00091 0.00255
F35 -0.00156 0.00359 0.00508
F36 0.00130 -0.00063 0.00127
Ti1 0.00017 0.00786 -0.00902
Ti2 0.00048 0.00106 -0.00942
Ti3 0.00132 -0.00051 0.00043
Ti4 0.05343 -0.02950 0.05223
Ti5 0.00263 -0.00579 -0.00833
Ti6 0.00447 0.01192 0.00618
Co1 -0.00061 -0.00245 -0.00220
Sb1 0.00047 0.00095 0.00067
Yb1 -0.00162 -0.00287 0.00839
Au1 -0.00076 0.00208 0.00537

F27 moved by -0.01500 -0.00004 -0.00010; energy -82795.496362
F1 -0.00041 0.00254 -0.00155
F2 -0.01271 0.01819 -0.00966
F3 -0.04336 -0.00443 0.01438
F4 -0.01083 -0.00817 -0.01147
F5 0.00016 0.00064 -0.00114
F6 -0.00083 0.00197 0.00153
F7 -0.00028 0.00038 -0.00113
F8 0.00064 0.00020 0.00159
F9 -0.00016 0.00003 -0.00015
F10 -0.00049 0.00056 0.00077
F11 -0.00036 -0.00064 -0.00070
F12 0.00049 -0.00021 0.00299
F13 0.00729 0.01058 0.00446
F14 -0.00631 -0.00321 -0.00254
F15 -0.00312 0.00471 -0.00066
F16 0.00002 0.00160 -0.00412
F17 -0.00324 0.00192 0.00410
F18 -0.00198 0.00045 0.00006
F19 -0.00046 -0.00213 -0.00175
F20 -0.00645 0.00021 0.00191
F21 0.00061 0.00392 -0.00552
F22 -0.00233 -0.00267 -0.00119
F23 0.00165 -0.00042 -0.00085
F24 0.00587 0.00058 -0.00507
F25 0.00315 -0.00124 -0.00384
F26 0.00007 0.00016 0.00018
F27 0.11899 -0.05414 0.07227
F28 0.00144 -0.00240 -0.00012
F29 0.00103 0.00364 0.00127
F30 0.00308 0.00232 0.00159
F31 0.00702 0.00608 -0.00125
F32 -0.00105 0.00038 0.00037
F33 -0.00110 0.00058 -0.00135
F34 0.00117 0.00087 -0.00177
F35 0.00430 -0.00635 -0.00845
F36 0.00081 -0.00111 -0.00081
Ti1 -0.00013 -0.01295 0.00616
Ti2 0.00012 0.00078 0.00880
Ti3 0.00224 0.00040 -0.00072
Ti4 -0.05606 0.03800 -0.05542
Ti5 -0.00448 0.00244 0.00922
Ti6 -0.00127 -0.00805 -0.00208
Co1 -0.00018 0.00167 0.00241
Sb1 0.00105 0.00075 -0.00234
Yb1 -0.00090 0.00882 -0.00561
Au1 -0.00267 -0.00725 -0.00274

F27 moved by -0.00138 0.01494 0.00002; energy -82795.496412
F1 -0.00051 0.00472 -0.00274
F2 -0.00666 0.01299 -0.00684
F3 -0.01413 -0.00655 0.01009
F4 -0.00296 -0.01440 -0.00327
F5 0.00002 0.00058 -0.00122
F6 -0.00108 0.00319 0.00169
F7 0.00006 0.00042 -0.00020
F8 0.00062 0.00079 0.00196
F9 -0.00027 0.00055 0.00026
F10 -0.00056 0.00108 0.00123
F11 -0.00077 -0.00056 0.00015
F12 -0.00066 0.00112 0.00595
F13 0.00108 0.03514 0.00217
F14 -0.00527 -0.00389 -0.00406
F15 -0.00068 0.00143 -0.00173
F16 -0.00001 0.00158 -0.00419
F17 -0.00249 0.00175 0.00307
F18 -0.00253 0.00091 0.00087
F19 -0.00028 -0.00140 -0.00074
F20 -0.00078 0.00440 -0.00153
F21 0.00061 0.00392 -0.00525
F22 -0.00250 -0.00300 -0.00107
F23 0.00139 -0.00018 -0.00045
F24 0.00276 0.00166 -0.01056
F25 0.00231 -0.00182 -0.00285
F26 0.00026 0.00039 0.00075
F27 0.06482 -0.10729 0.05448
F28 0.00115 -0.00173 0.00002
F29 0.00289 0.00616 0.00173
F30 0.00245 0.00248 0.00074
F31 0.00739 0.01700 -0.01018
F32 -0.00084 0.00097 0.00103
F33 -0.00097 0.00042 -0.00123
F34 0.00046 0.00027 -0.00090
F35 0.00329 -0.00418 0.00214
F36 0.00124 -0.00150 -0.00063
Ti1 0.00040 -0.01132 0.00583
Ti2 -0.00031 0.00159 0.00979
Ti3 0.00279 -0.00263 -0.00218
Ti4 -0.04726 0.06197 -0.04679
Ti5 -0.00086 0.00437 0.00538
Ti6 -0.00623 -0.01656 0.00260
Co1 -0.00026 0.00143 0.00093
Sb1 0.00166 -0.00197 -0.00562
Yb1 0.00688 0.01860 0.00502
Au1 -0.00560 -0.01286 -0.00361

F27 moved by 0.00138 -0.01494 -0.00002; energy -82795.496444
F1 0.00050 -0.00436 0.00192
F2 0.00758 -0.01496 0.00739
F3 0.01430 0.00704 -0.01103
F4 0.00232 0.01076 0.00200
F5 -0.00060 -0.00006 0.00210
F6 0.00145 -0.00407 -0.00194
F7 -0.00041 0.00055 -0.00138
F8 0.00068 -0.00093 -0.00105
F9 0.00005 -0.00129 -0.00027
F10 -0.00105 -0.00042 -0.00022
F11 0.00083 0.00040 -0.00086
F12 0.00065 -0.00207 -0.00508
F13 -0.00025 -0.03175 -0.00136
F14 0.00545 0.00336 0.00379
F15 0.00118 -0.00516 -0.00013
F16 -0.00033 -0.00011 0.00211
F17 -0.00191 -0.00149 0.00294
F18 0.00014 -0.00004 -0.00347
F19 0.00108 0.00160 0.00135
F20 0.00043 -0.00492 0.00045
F21 0.00056 -0.00053 -0.00033
F22 -0.00124 0.00020 0.00111
F23 0.00140 -0.00026 -0.00027
F24 -0.00379 -0.00168 0.01272
F25 -0.00112 0.00210 0.00205
F26 0.00050 0.00058 0.00100
F27 -0.05991 0.10392 -0.05083
F28 0.00019 0.00194 -0.00070
F29 -0.00544 -0.00559 -0.00183
F30 0.00259 -0.00060 0.00236
F31 -0.00538 -0.01707 0.01101
F32 -0.00191 -0.00064 -0.00258
F33 -0.00012 -0.00008 0.00165
F34 -0.00062 -0.00029 0.00162
F35 -0.00040 0.00101 -0.00647
F36 0.00087 -0.00024 0.00111
Ti1 -0.00033 0.00635 -0.00864
Ti2 0.00090 0.00023 -0.01046
Ti3 0.00083 0.00283 0.00181
Ti4 0.04465 -0.05563 0.04451
Ti5 -0.00117 -0.00770 -0.00429
Ti6 0.00943 0.02068 0.00167
Co1 -0.00050 -0.00220 -0.00070
Sb1 -0.00019 0.00372 0.00412
Yb1 -0.01393 -0.01077 -0.00305
Au1 0.00206 0.00770 0.00621

F27 moved by -0.00213 -0.00604 0.01356; energy -82795.496379
F1 0.00046 -0.00408 0.00179
F2 0.01021 -0.02027 0.01155
F3 0.00957 0.00974 -0.01985
F4 0.00844 0.00594 0.00509
F5 -0.00004 -0.00106 0.00263
F6 0.00193 -0.00450 -0.00317
F7 0.00047 0.00092 0.00112
F8 0.00016 0.00041 -0.00169
F9 -0.00013 -0.00052 0.00041
F10 -0.00061 0.00086 -0.00007
F11 -0.00051 0.00068 0.00095
F12 -0.00148 0.00565 0.00430
F13 -0.00191 -0.01913 -0.00687
F14 0.00617 0.00468 0.00760
F15 0.00315 -0.00888 -0.00079
F16 -0.00043 -0.00094 0.00435
F17 -0.00092 -0.00185 0.00137
F18 0.00003 0.00039 -0.00341
F19 0.00199 0.00410 0.00403
F20 0.00080 -0.00468 -0.00269
F21 0.00054 -0.00113 0.00073
F22 -0.00099 0.00046 0.00210
F23 0.00078 0.00007 0.00076
F24 -0.00295 -0.00667 0.01996
F25 -0.00123 0.00137 0.00352
F26 0.00110 0.00102 0.00241
F27 -0.06550 0.07376 -0.10763
F28 -0.00045 0.00429 -0.00046
F29 -0.00552 -0.00568 -0.00227
F30 0.00205 -0.00081 0.00153
F31 -0.00657 -0.02160 0.00898
F32 -0.00183 -0.00004 -0.00236
F33 -0.00048 -0.00096 0.00203
F34 -0.00189 -0.00146 0.00413
F35 0.00111 0.00663 0.00876
F36 0.00114 -0.00066 0.00200
Ti1 -0.00027 0.01019 -0.00938
Ti2 0.00088 0.00295 -0.01756
Ti3 0.00108 -0.00052 -0.00029
Ti4 0.03732 -0.03494 0.06555
Ti5 0.00156 -0.00861 -0.01639
Ti6 0.00943 0.02229 0.00754
Co1 -0.00094 -0.00343 -0.00438
Sb1 0.00130 -0.00445 -0.00074
Yb1 -0.00748 -0.00506 0.01717
Au1 0.00054 0.00558 0.00769

F27 moved by 0.00213 0.00604 -0.01356; energy -82795.496356
F1 -0.00047 0.00444 -0.00261
F2 -0.00934 0.01839 -0.01116
F3 -0.00919 -0.00915 0.01881
F4 -0.00926 -0.00959 -0.00645
F5 -0.00056 0.00160 -0.00175
F6 -0.00154 0.00359 0.00289
F7 -0.00082 0.00004 -0.00266
F8 0.00113 -0.00054 0.00261
F9 -0.00009 -0.00021 -0.00039
F10 -0.00100 -0.00019 0.00110
F11 0.00055 -0.00084 -0.00163
F12 0.00146 -0.00664 -0.00338
F13 0.00280 0.02133 0.00782
F14 -0.00591 -0.00518 -0.00767
F15 -0.00254 0.00493 -0.00112
F16 0.00009 0.00241 -0.00644
F17 -0.00351 0.00212 0.00469
F18 -0.00239 0.00049 0.00076
F19 -0.00117 -0.00385 -0.00337
F20 -0.00111 0.00418 0.00148
F21 0.00063 0.00452 -0.00630
F22 -0.00275 -0.00329 -0.00205
F23 0.00203 -0.00050 -0.00149
F24 0.00188 0.00690 -0.01820
F25 0.00247 -0.00108 -0.00431
F26 -0.00034 -0.00005 -0.00067
F27 0.06998 -0.07734 0.10957
F28 0.00177 -0.00402 -0.00023
F29 0.00293 0.00622 0.00214
F30 0.00302 0.00270 0.00161
F31 0.00864 0.02131 -0.00823
F32 -0.00094 0.00037 0.00079
F33 -0.00059 0.00132 -0.00161
F34 0.00172 0.00142 -0.00339
F35 0.00180 -0.00963 -0.01301
F36 0.00098 -0.00109 -0.00152
Ti1 0.00032 -0.01524 0.00650
Ti2 -0.00031 -0.00110 0.01696
Ti3 0.00251 0.00068 -0.00001
Ti4 -0.04084 0.04261 -0.06699
Ti5 -0.00357 0.00518 0.01730
Ti6 -0.00624 -0.01809 -0.00304
Co1 0.00017 0.00266 0.00459
Sb1 0.00019 0.00611 -0.00091
Yb1 0.00140 0.01276 -0.01392
Au1 -0.00399 -0.01065 -0.00503

F28 moved by 0.01500 0.00004 0.00010; energy -82795.496607
F1 0.00269 -0.00918 0.00314
F2 0.00039 -0.00095 0.00044
F3 0.00064 0.00074 -0.00122
F4 -0.00035 -0.00174 -0.00074
F5 -0.00009 -0.00014 0.00056
F6 0.00035 -0.00139 0.00001
F7 -0.00030 0.00110 -0.00231
F8 0.00070 -0.00010 0.00081
F9 -0.00040 0.00036 0.00066
F10 -0.00082 0.00050 0.00058
F11 -0.00008 0.00030 -0.00023
F12 -0.00006 -0.00057 0.00027
F13 0.00081 0.00235 0.00083
F14 -0.00712 0.00023 -0.00332
F15 0.00144 -0.00365 -0.00162
F16 -0.00027 -0.00003 -0.00090
F17 -0.00290 0.00034 0.00431
F18 -0.00183 0.00721 -0.00423
F19 0.02386 -0.00101 0.01873
F20 0.00058 -0.00187 -0.00053
F21 0.00059 0.00072 -0.00128
F22 -0.00240 -0.00258 -0.00080
F23 0.01094 -0.01408 -0.00564
F24 -0.00045 0.00001 0.00091
F25 0.00947 -0.00706 -0.00526
F26 -0.00296 0.00796 0.00056
F27 -0.00020 0.00015 -0.00109
F28 -0.08770 0.04840 -0.02552
F29 -0.00150 -0.00074 0.00010
F30 0.00289 0.00104 0.00215
F31 -0.00100 -0.00218 -0.00056
F32 0.00039 -0.00771 0.01026
F33 -0.00070 -0.00032 0.00031
F34 -0.00576 -0.00144 0.00438
F35 0.01387 -0.00627 -0.00958
F36 0.00124 -0.00124 0.00010
Ti1 0.00019 -0.00168 -0.00443
Ti2 0.00066 0.00361 0.00006
Ti3 0.01896 0.01852 -0.00355
Ti4 0.00051 0.00082 0.00125
Ti5 0.03370 -0.03536 0.01428
Ti6 0.00071 0.00960 0.00025
Co1 -0.00387 -0.00524 0.00291
Sb1 0.00162 -0.00056 -0.00073
Yb1 -0.00373 0.00566 0.00633
Au1 -0.00270 -0.00250 -0.00059

F28 moved by -0.01500 -0.00004 -0.00010; energy -82795.496595
F1 -0.00274 0.00944 -0.00391
F2 0.00051 -0.00104 0.00009
F3 -0.00057 -0.00102 0.00063
F4 -0.00033 -0.00177 -0.00059
F5 -0.00049 0.00065 0.00032
F6 -0.00002 0.00058 -0.00020
F7 -0.00004 -0.00013 0.00078
F8 0.00061 -0.00005 0.00016
F9 0.00017 -0.00107 -0.00062
F10 -0.00081 0.00015 0.00047
F11 0.00015 -0.00046 -0.00044
F12 0.00004 -0.00042 0.00066
F13 0.00011 -0.00009 0.00003
F14 0.00647 -0.00002 0.00237
F15 -0.00133 0.00136 -0.00008
F16 -0.00008 0.00149 -0.00122
F17 -0.00154 -0.00006 0.00178
F18 -0.00057 -0.00621 0.00153
F19 -0.02236 0.00113 -0.01732
F20 -0.00154 0.00164 -0.00029
F21 0.00058 0.00263 -0.00424
F22 -0.00134 -0.00024 0.00084
F23 -0.00825 0.01406 0.00493
F24 -0.00061 0.00000 0.00127
F25 -0.00883 0.00699 0.00527
F26 0.00355 -0.00699 0.00112
F27 0.00135 -0.00069 0.00125
F28 0.08739 -0.04479 0.02353
F29 -0.00106 0.00136 -0.00016
F30 0.00218 0.00085 0.00099
F31 0.00203 0.00192 0.00049
F32 -0.00302 0.00815 -0.01185
F33 -0.00040 0.00065 0.00010
F34 0.00543 0.00140 -0.00352
F35 -0.01079 0.00332 0.00621
F36 0.00087 -0.00050 0.00037
Ti1 -0.00013 -0.00329 0.00148
Ti2 -0.00007 -0.00174 -0.00065
Ti3 -0.01551 -0.01943 0.00348
Ti4 0.00035 0.00384 -0.00038
Ti5 -0.03454 0.02962 -0.01290
Ti6 0.00260 -0.00561 0.00369
Co1 0.00317 0.00431 -0.00269
Sb1 -0.00017 0.00232 -0.00096
Yb1 0.00034 0.00054 -0.00494
Au1 -0.00077 -0.00272 0.00316

F28 moved by -0.00138 0.01494 0.00002; energy -82795.495341
F1 -0.00619 0.04013 -0.01605
F2 0.00079 -0.00183 0.00024
F3 -0.00280 -0.00281 0.00516
F4 -0.00040 -0.00180 -0.00019
F5 -0.00097 0.00157 0.00012
F6 -0.00085 0.00342 -0.00068
F7 0.00058 -0.00215 0.00011
F8 0.00034 0.00021 -0.00104
F9 0.00039 -0.00247 -0.00252
F10 -0.00048 0.00010 -0.00024
F11 -0.00076 -0.00188 0.00043
F12 -0.00009 -0.00048 0.00068
F13 -0.00205 -0.00544 -0.00156
F14 0.00760 0.03585 0.02193
F15 -0.00458 0.00921 0.00214
F16 -0.00011 0.00346 -0.00130
F17 0.00057 -0.00084 -0.00203
F18 0.01518 0.00497 -0.01739
F19 -0.01674 -0.01839 -0.01532
F20 -0.00429 0.00730 -0.00023
F21 0.00071 0.00487 -0.00768
F22 -0.00001 0.00193 0.00251
F23 -0.02019 0.01181 0.01320
F24 -0.00118 -0.00028 0.00246
F25 -0.01884 0.01982 0.01257
F26 0.01673 0.01796 0.02119
F27 0.00321 -0.00197 0.00451
F28 0.05386 -0.25304 0.04053
F29 0.00086 0.00542 -0.00045
F30 0.00113 0.00052 -0.00074
F31 0.00631 0.00882 0.00170
F32 -0.01247 0.00434 -0.02527
F33 -0.00008 0.00189 -0.00011
F34 0.00232 0.01184 -0.01127
F35 -0.01129 -0.00063 0.01133
F36 -0.00020 0.00094 0.00132
Ti1 -0.00075 -0.00480 0.00897
Ti2 0.00037 -0.00836 -0.00251
Ti3 -0.00696 0.09457 -0.01807
Ti4 0.00250 0.00932 -0.00513
Ti5 -0.00073 0.02980 -0.01467
Ti6 0.00609 -0.02962 0.00964
Co1 -0.00124 0.01480 -0.01057
Sb1 0.00042 0.00512 0.00266
Yb1 -0.00402 -0.01183 -0.02190
Au1 -0.00169 -0.00135 0.01357

F28 moved by 0.00138 -0.01494 -0.00002; energy -82795.495370
F1 0.00603 -0.03883 0.01494
F2 0.00011 -0.00018 0.00031
F3 0.00285 0.00259 -0.00573
F4 -0.00028 -0.00170 -0.00113
F5 0.00037 -0.00104 0.00078
F6 0.00120 -0.00424 0.00043
F7 -0.00094 0.00306 -0.00176
F8 0.00096 -0.00036 0.00197
F9 -0.00062 0.00175 0.00252
F10 -0.00113 0.00055 0.00125
F11 0.00080 0.00171 -0.00111
F12 0.00007 -0.00053 0.00023
F13 0.00294 0.00763 0.00242
F14 -0.00838 -0.03698 -0.02364
F15 0.00465 -0.01146 -0.00384
F16 -0.00024 -0.00200 -0.00076
F17 -0.00499 0.00111 0.00808
F18 -0.01726 -0.00419 0.01455
F19 0.01748 0.01913 0.01596
F20 0.00330 -0.00745 -0.00063
F21 0.00047 -0.00147 0.00211
F22 -0.00372 -0.00480 -0.00248
F23 0.02233 -0.01203 -0.01360
F24 0.00011 0.00029 -0.00024
F25 0.01967 -0.02020 -0.01273
F26 -0.01553 -0.01656 -0.01889
F27 -0.00203 0.00142 -0.00430
F28 -0.05589 0.24650 -0.03874
F29 -0.00345 -0.00482 0.00035
F30 0.00393 0.00137 0.00387
F31 -0.00517 -0.00896 -0.00177
F32 0.00950 -0.00420 0.02320
F33 -0.00100 -0.00154 0.00054
F34 -0.00262 -0.01214 0.01240
F35 0.01417 -0.00178 -0.01452
F36 0.00230 -0.00268 -0.00084
Ti1 0.00079 -0.00023 -0.01186
Ti2 0.00026 0.01024 0.00181
Ti3 0.00975 -0.08158 0.01421
Ti4 -0.00162 -0.00463 0.00592
Ti5 0.00315 -0.03921 0.01718
Ti6 -0.00268 0.03331 -0.00539
Co1 0.00045 -0.01533 0.01076
Sb1 0.00109 -0.00337 -0.00410
Yb1 0.00060 0.01765 0.02325
Au1 -0.00176 -0.00378 -0.01090

F28 moved by -0.00213 -0.00604 0.01356; energy -82795.496429
F1 0.00306 -0.02214 0.00881
F2 0.00050 -0.00117 0.00115
F3 0.00097 0.00149 -0.00202
F4 -0.00004 -0.00103 -0.00013
F5 -0.00022 -0.00015 0.00107
F6 0.00070 -0.00267 0.00047
F7 -0.00072 0.00218 0.00205
F8 0.00101 -0.00042 0.00223
F9 -0.00030 0.00038 0.00202
F10 -0.00121 0.00018 0.00168
F11 0.00016 0.00080 0.00027
F12 -0.00001 0.00003 0.00122
F13 0.00201 0.00512 0.00235
F14 -0.00459 -0.00529 -0.01209
F15 0.00265 -0.00620 -0.00281
F16 -0.00021 -0.00062 -0.00096
F17 -0.00444 0.00080 0.00716
F18 -0.01301 -0.00874 0.00944
F19 0.01919 0.00493 0.00979
F20 0.00144 -0.00385 -0.00022
F21 0.00050 -0.00094 0.00091
F22 -0.00236 -0.00204 -0.00080
F23 0.01025 0.00146 -0.01115
F24 -0.00072 0.00010 0.00183
F25 0.01232 -0.01252 -0.00756
F26 -0.00457 0.00271 -0.01082
F27 -0.00053 0.00065 -0.00148
F28 -0.02790 0.12481 -0.07007
F29 -0.00267 -0.00304 0.00026
F30 0.00366 0.00113 0.00353
F31 -0.00252 -0.00471 -0.00101
F32 0.00939 -0.01339 0.01728
F33 -0.00050 -0.00050 0.00085
F34 0.00223 -0.01069 0.00542
F35 0.00149 0.00392 -0.00803
F36 0.00147 -0.00140 -0.00007
Ti1 0.00054 -0.00033 -0.01034
Ti2 0.00028 0.00436 -0.00067
Ti3 0.00331 -0.05321 0.03473
Ti4 -0.00051 -0.00246 -0.00092
Ti5 -0.00702 -0.01090 0.02825
Ti6 -0.00057 0.01918 -0.00212
Co1 0.00000 -0.01088 0.00397
Sb1 0.00040 -0.00080 -0.00831
Yb1 -0.00140 0.00830 0.01290
Au1 -0.00147 -0.00239 -0.00804

F28 moved by 0.00213 0.00604 -0.01356; energy -82795.496431
F1 -0.00312 0.02289 -0.00983
F2 0.00041 -0.00085 -0.00061
F3 -0.00093 -0.00178 0.00148
F4 -0.00064 -0.00248 -0.00119
F5 -0.00036 0.00067 -0.00020
F6 -0.00037 0.00189 -0.00068
F7 0.00035 -0.00120 -0.00356
F8 0.00029 0.00027 -0.00128
F9 0.00008 -0.00110 -0.00200
F10 -0.00041 0.00047 -0.00064
F11 -0.00009 -0.00096 -0.00096
F12 -0.00001 -0.00102 -0.00028
F13 -0.00112 -0.00294 -0.00152
F14 0.00397 0.00559 0.01114
F15 -0.00257 0.00400 0.00113
F16 -0.00014 0.00209 -0.00115
F17 0.00003 -0.00053 -0.00112
F18 0.01098 0.00995 -0.01231
F19 -0.01810 -0.00460 -0.00915
F20 -0.00244 0.00369 -0.00060
F21 0.00068 0.00432 -0.00647
F22 -0.00137 -0.00078 0.00084
F23 -0.00749 -0.00204 0.01049
F24 -0.00034 -0.00009 0.00036
F25 -0.01173 0.01239 0.00765
F26 0.00528 -0.00193 0.01257
F27 0.00172 -0.00120 0.00169
F28 0.02891 -0.12833 0.07012
F29 0.00013 0.00371 -0.00033
F30 0.00140 0.00076 -0.00040
F31 0.00362 0.00454 0.00095
F32 -0.01258 0.01424 -0.01945
F33 -0.00059 0.00083 -0.00044
F34 -0.00231 0.01031 -0.00454
F35 0.00130 -0.00654 0.00493
F36 0.00064 -0.00034 0.00053
Ti1 -0.00049 -0.00465 0.00746
Ti2 0.00032 -0.00251 0.00007
Ti3 -0.00024 0.05742 -0.03527
Ti4 0.00139 0.00719 0.00173
Ti5 0.00571 0.00668 -0.02729
Ti6 0.00392 -0.01548 0.00614
Co1 -0.00074 0.01007 -0.00371
Sb1 0.00105 0.00255 0.00667
Yb1 -0.00198 -0.00234 -0.01166
Au1 -0.00199 -0.00279 0.01074

F29 moved by 0.01500 0.00004 0.00010; energy -82795.496044
F1 0.01234 -0.01373 0.01460
F2 -0.00011 0.00104 -0.00018
F3 0.00211 0.00282 -0.00297
F4 0.00053 0.00055 -0.00027
F5 -0.00163 0.00196 0.00186
F6 0.04620 -0.00773 -0.01566
F7 -0.00010 0.00046 -0.00086
F8 0.00084 -0.00258 0.00338
F9 0.00015 -0.00085 0.00031
F10 -0.00041 0.00000 -0.00045
F11 -0.00012 -0.00029 -0.00013
F12 0.00025 -0.00086 0.00004
F13 0.00030 0.00996 0.00526
F14 0.00152 0.00259 0.00144
F15 -0.00548 0.00709 0.00620
F16 -0.00031 0.00026 0.00130
F17 -0.00939 0.00072 0.01252
F18 0.01026 0.00656 -0.01638
F19 0.00103 0.00169 0.00131
F20 -0.00641 0.01165 -0.00453
F21 0.00053 0.00048 -0.00106
F22 -0.00188 -0.00136 0.00015
F23 0.00208 -0.00071 -0.00154
F24 -0.00045 0.00077 0.00153
F25 -0.00112 0.00234 0.00191
F26 0.00052 -0.00012 -0.00033
F27 -0.00175 0.00375 -0.00322
F28 0.00043 0.00235 -0.00098
F29 -0.16145 -0.09528 -0.02459
F30 0.00396 0.00131 0.00392
F31 0.02702 0.01534 0.00374
F32 -0.00283 -0.00154 -0.00359
F33 0.00072 0.00165 0.00157
F34 -0.00042 0.00010 0.00129
F35 0.00063 0.00121 -0.00118
F36 0.00109 -0.00076 0.00038
Ti1 0.00175 -0.00548 -0.00907
Ti2 0.00063 -0.00027 -0.00403
Ti3 -0.00711 0.01123 0.00631
Ti4 -0.00238 -0.01000 0.00138
Ti5 -0.00060 -0.00799 -0.00314
Ti6 0.08154 0.06727 0.02090
Co1 -0.00034 -0.00100 0.00040
Sb1 -0.00104 0.00277 -0.00006
Yb1 -0.00137 -0.01089 0.00111
Au1 0.01031 0.00353 0.00145

F29 moved by -0.01500 -0.00004 -0.00010; energy -82795.496120
F1 -0.01221 0.01407 -0.01515
F2 0.00099 -0.00300 0.00070
F3 -0.00204 -0.00309 0.00237
F4 -0.00120 -0.00406 -0.00106
F5 0.00103 -0.00142 -0.00098
F6 -0.04474 0.00688 0.01474
F7 -0.00025 0.00050 -0.00068
F8 0.00054 0.00238 -0.00234
F9 -0.00036 0.00013 -0.00027
F10 -0.00120 0.00064 0.00147
F11 0.00020 0.00012 -0.00055
F12 -0.00026 -0.00015 0.00088
F13 0.00066 -0.00794 -0.00443
F14 -0.00209 -0.00252 -0.00236
F15 0.00535 -0.00937 -0.00785
F16 -0.00004 0.00120 -0.00340
F17 0.00488 -0.00041 -0.00632
F18 -0.01257 -0.00576 0.01370
F19 -0.00020 -0.00141 -0.00062
F20 0.00520 -0.01179 0.00363
F21 0.00064 0.00288 -0.00448
F22 -0.00186 -0.00148 -0.00012
F23 0.00068 0.00029 0.00078
F24 -0.00060 -0.00075 0.00064
F25 0.00161 -0.00232 -0.00181
F26 0.00019 0.00112 0.00205
F27 0.00288 -0.00425 0.00336
F28 0.00087 -0.00196 0.00029
F29 0.15138 0.09007 0.02308
F30 0.00110 0.00058 -0.00080
F31 -0.02545 -0.01526 -0.00373
F32 -0.00002 0.00192 0.00194
F33 -0.00180 -0.00130 -0.00114
F34 0.00020 -0.00014 -0.00049
F35 0.00221 -0.00391 -0.00195
F36 0.00102 -0.00097 0.00009
Ti1 -0.00165 0.00044 0.00610
Ti2 -0.00002 0.00210 0.00341
Ti3 0.01081 -0.01124 -0.00644
Ti4 0.00325 0.01460 -0.00047
Ti5 -0.00127 0.00460 0.00391
Ti6 -0.07167 -0.05695 -0.01497
Co1 -0.00041 0.00017 -0.00018
Sb1 0.00245 -0.00097 -0.00161
Yb1 -0.00201 0.01684 0.00018
Au1 -0.01420 -0.00908 0.00096

F29 moved by -0.00138 0.01494 0.00002; energy -82795.496168
F1 0.00142 -0.01563 0.00519
F2 -0.00047 0.00195 -0.00032
F3 0.00266 0.00420 -0.00362
F4 0.00099 0.00155 -0.00007
F5 -0.00209 0.00256 0.00234
F6 0.00822 -0.01892 -0.00794
F7 -0.00037 0.00064 -0.00149
F8 -0.00059 -0.00091 -0.00500
F9 0.00014 -0.00165 -0.00042
F10 -0.00097 -0.00038 -0.00055
F11 0.00051 0.00022 -0.00124
F12 -0.00008 -0.00031 -0.00041
F13 0.00430 0.00568 0.00801
F14 0.00244 0.00405 0.00237
F15 0.00349 0.01806 0.01538
F16 -0.00027 0.00000 0.00180
F17 -0.01342 0.00144 0.01942
F18 0.01389 0.00703 -0.02277
F19 0.00122 0.00247 0.00153
F20 0.00242 0.02195 -0.00537
F21 0.00049 -0.00005 -0.00045
F22 -0.00196 -0.00147 -0.00004
F23 0.00330 -0.00067 -0.00300
F24 -0.00038 0.00113 0.00140
F25 -0.00182 0.00332 0.00260
F26 -0.00058 -0.00008 -0.00231
F27 -0.00251 0.00491 -0.00419
F28 -0.00038 0.00502 -0.00192
F29 -0.07889 -0.15300 -0.03972
F30 0.00381 0.00139 0.00400
F31 0.01754 0.01726 0.00355
F32 -0.00835 0.00328 -0.00936
F33 0.00107 0.00207 0.00196
F34 -0.00041 0.00033 0.00139
F35 0.00031 0.00249 -0.00091
F36 0.00109 -0.00072 0.00028
Ti1 0.00320 -0.00647 -0.01204
Ti2 0.00074 -0.00053 -0.00451
Ti3 -0.00495 0.00923 0.01434
Ti4 -0.00268 -0.01478 0.00179
Ti5 -0.00020 -0.01171 -0.00417
Ti6 0.02716 0.05614 0.01562
Co1 -0.00028 -0.00164 0.00200
Sb1 0.00077 0.00277 0.00395
Yb1 0.00052 -0.01887 -0.00018
Au1 0.01993 0.06670 0.02318

F29 moved by 0.00138 -0.01494 -0.00002; energy -82795.496137
F1 -0.00162 0.01626 -0.00620
F2 0.00136 -0.00393 0.00084
F3 -0.00261 -0.00449 0.00305
F4 -0.00169 -0.00508 -0.00128
F5 0.00152 -0.00205 -0.00148
F6 -0.00803 0.01795 0.00769
F7 0.00003 0.00032 -0.00004
F8 0.00193 0.00070 0.00604
F9 -0.00036 0.00093 0.00046
F10 -0.00065 0.00103 0.00161
F11 -0.00044 -0.00039 0.00058
F12 0.00007 -0.00071 0.00134
F13 -0.00350 -0.00349 -0.00731
F14 -0.00303 -0.00400 -0.00330
F15 -0.00328 -0.01990 -0.01652
F16 -0.00008 0.00146 -0.00392
F17 0.00911 -0.00114 -0.01352
F18 -0.01651 -0.00624 0.02050
F19 -0.00041 -0.00221 -0.00084
F20 -0.00318 -0.02151 0.00439
F21 0.00068 0.00344 -0.00511
F22 -0.00178 -0.00137 0.00007
F23 -0.00055 0.00027 0.00227
F24 -0.00067 -0.00111 0.00075
F25 0.00233 -0.00333 -0.00252
F26 0.00130 0.00111 0.00405
F27 0.00368 -0.00545 0.00436
F28 0.00167 -0.00464 0.00124
F29 0.07555 0.15712 0.04136
F30 0.00125 0.00050 -0.00088
F31 -0.01650 -0.01730 -0.00361
F32 0.00572 -0.00302 0.00788
F33 -0.00217 -0.00173 -0.00156
F34 0.00019 -0.00037 -0.00059
F35 0.00253 -0.00521 -0.00221
F36 0.00102 -0.00101 0.00019
Ti1 -0.00316 0.00145 0.00918
Ti2 -0.00013 0.00239 0.00395
Ti3 0.00866 -0.00958 -0.01462
Ti4 0.00356 0.01952 -0.00085
Ti5 -0.00168 0.00839 0.00495
Ti6 -0.02079 -0.05093 -0.01086
Co1 -0.00047 0.00082 -0.00178
Sb1 0.00065 -0.00096 -0.00571
Yb1 -0.00380 0.02497 0.00144
Au1 -0.02570 -0.07744 -0.02340

F29 moved by -0.00213 -0.00604 0.01356; energy -82795.496872
F1 0.00779 0.00334 0.00185
F2 0.00047 -0.00122 0.00016
F3 -0.00026 -0.00129 -0.00001
F4 -0.00091 -0.00318 -0.00117
F5 -0.00050 0.00059 0.00069
F6 -0.01712 0.00170 -0.00060
F7 0.00034 0.00000 0.00057
F8 0.00398 -0.00414 0.01279
F9 -0.00018 0.00043 0.00112
F10 -0.00054 0.00041 0.00135
F11 -0.00088 -0.00089 0.00132
F12 0.00037 -0.00161 0.00107
F13 -0.00217 -0.00405 -0.00529
F14 -0.00091 -0.00072 -0.00138
F15 0.00354 0.00490 -0.00248
F16 -0.00022 0.00083 -0.00043
F17 -0.00202 0.00123 0.00324
F18 -0.00744 -0.00742 0.00163
F19 0.00032 -0.00049 0.00044
F20 -0.00319 -0.01200 -0.00130
F21 0.00060 0.00203 -0.00279
F22 -0.00170 -0.00123 0.00050
F23 0.00056 -0.00081 0.00128
F24 -0.00064 -0.00032 0.00131
F25 0.00069 -0.00058 -0.00058
F26 0.00115 0.00023 0.00266
F27 0.00107 -0.00159 0.00070
F28 0.00123 -0.00252 0.00056
F29 0.03694 0.04075 -0.03303
F30 0.00270 0.00127 0.00168
F31 -0.00547 -0.00498 0.00033
F32 0.00071 -0.00201 0.00027
F33 -0.00030 0.00054 0.00045
F34 -0.00022 -0.00025 0.00062
F35 0.00178 -0.00258 -0.00190
F36 0.00107 -0.00090 0.00051
Ti1 -0.00026 -0.00380 -0.00154
Ti2 0.00022 0.00047 -0.00190
Ti3 0.00244 0.00361 -0.00599
Ti4 0.00162 0.00737 0.00113
Ti5 -0.00140 0.00141 0.00055
Ti6 -0.01853 -0.01849 0.01382
Co1 -0.00042 0.00077 -0.00277
Sb1 -0.00047 0.00220 -0.00724
Yb1 -0.00213 0.00753 0.00416
Au1 -0.00166 -0.00449 0.01369

F29 moved by 0.00213 0.00604 -0.01356; energy -82795.496872
F1 -0.00772 -0.00271 -0.00273
F2 0.00043 -0.00077 0.00036
F3 0.00030 0.00099 -0.00055
F4 0.00023 -0.00034 -0.00016
F5 -0.00009 -0.00006 0.00019
F6 0.01769 -0.00257 0.00052
F7 -0.00068 0.00096 -0.00210
F8 -0.00280 0.00420 -0.01237
F9 -0.00004 -0.00117 -0.00110
F10 -0.00110 0.00023 -0.00031
F11 0.00097 0.00073 -0.00201
F12 -0.00040 0.00063 -0.00013
F13 0.00301 0.00613 0.00611
F14 0.00030 0.00076 0.00042
F15 -0.00345 -0.00717 0.00071
F16 -0.00013 0.00064 -0.00169
F17 -0.00246 -0.00096 0.00290
F18 0.00489 0.00804 -0.00428
F19 0.00049 0.00073 0.00022
F20 0.00227 0.01204 0.00053
F21 0.00057 0.00134 -0.00275
F22 -0.00203 -0.00159 -0.00046
F23 0.00221 0.00038 -0.00202
F24 -0.00042 0.00034 0.00087
F25 -0.00018 0.00056 0.00063
F26 -0.00042 0.00078 -0.00093
F27 0.00010 0.00103 -0.00051
F28 0.00008 0.00286 -0.00124
F29 -0.03913 -0.04018 0.03269
F30 0.00236 0.00063 0.00146
F31 0.00635 0.00464 -0.00045
F32 -0.00345 0.00234 -0.00185
F33 -0.00078 -0.00020 -0.00003
F34 0.00001 0.00020 0.00017
F35 0.00107 -0.00016 -0.00123
F36 0.00103 -0.00083 -0.00004
Ti1 0.00033 -0.00121 -0.00138
Ti2 0.00038 0.00134 0.00130
Ti3 0.00119 -0.00373 0.00570
Ti4 -0.00075 -0.00266 -0.00027
Ti5 -0.00048 -0.00466 0.00029
Ti6 0.02132 0.02173 -0.00943
Co1 -0.00033 -0.00158 0.00298
Sb1 0.00194 -0.00041 0.00559
Yb1 -0.00119 -0.00135 -0.00288
Au1 -0.00151 0.00012 -0.01067

F30 moved by 0.01500 0.00004 0.00010; energy -82795.495279
F1 0.00005 0.00015 0.00038
F2 0.00117 0.01527 -0.00705
F3 0.00005 -0.00010 -0.00111
F4 -0.00099 -0.00178 -0.00153
F5 -0.00786 0.00596 0.00336
F6 -0.00121 0.00144 0.00137
F7 -0.00090 0.00093 -0.00161
F8 0.00114 0.00150 -0.00033
F9 0.00321 0.00587 -0.00583
F10 -0.00239 -0.00042 -0.00053
F11 0.00091 0.00088 -0.00122
F12 -0.00018 0.00021 0.00010
F13 -0.00195 -0.00794 0.00270
F14 0.00016 0.00024 0.00027
F15 -0.00064 -0.00015 0.00032
F16 -0.00022 0.00130 0.00051
F17 0.05279 -0.00579 -0.02114
F18 -0.00173 0.00019 0.00167
F19 0.00067 -0.00049 0.00086
F20 -0.00084 0.00082 -0.00036
F21 0.00044 -0.01086 0.01200
F22 -0.00020 0.00159 0.00055
F23 0.00052 -0.00019 0.00085
F24 0.00023 -0.00064 -0.00260
F25 0.00025 -0.00018 0.00111
F26 0.00096 0.00075 0.00249
F27 0.00004 -0.00039 -0.00060
F28 0.00101 -0.00121 0.00035
F29 0.00017 0.00177 0.00102
F30 -0.26288 -0.06733 -0.13001
F31 0.00132 0.00086 0.00044
F32 -0.00124 0.00017 0.00040
F33 0.02681 0.01639 0.00828
F34 -0.00062 -0.00097 0.00157
F35 0.00105 -0.00174 -0.00055
F36 0.00007 0.00102 0.00006
Ti1 0.19612 0.05758 0.13295
Ti2 -0.00202 -0.01008 0.00026
Ti3 0.00361 0.00040 -0.00530
Ti4 0.00809 0.00493 0.00791
Ti5 -0.00135 0.00060 -0.00368
Ti6 0.00173 -0.00193 -0.00131
Co1 -0.00066 -0.00124 -0.00073
Sb1 0.00164 -0.00683 0.00399
Yb1 -0.00164 0.00193 -0.00078
Au1 -0.01460 -0.00243 0.00053

F30 moved by -0.01500 -0.00004 -0.00010; energy -82795.495129
F1 -0.00010 0.00042 -0.00128
F2 -0.00017 -0.01736 0.00764
F3 0.00000 -0.00019 0.00052
F4 0.00031 -0.00172 0.00020
F5 0.00747 -0.00539 -0.00235
F6 0.00156 -0.00227 -0.00163
F7 0.00056 0.00003 0.00010
F8 0.00016 -0.00163 0.00128
F9 -0.00346 -0.00652 0.00579
F10 0.00075 0.00094 0.00162
F11 -0.00083 -0.00105 0.00056
F12 0.00015 -0.00122 0.00084
F13 0.00278 0.01013 -0.00188
F14 -0.00077 -0.00019 -0.00124
F15 0.00073 -0.00210 -0.00202
F16 -0.00013 0.00015 -0.00264
F17 -0.05707 0.00627 0.02751
F18 -0.00062 0.00072 -0.00428
F19 0.00014 0.00075 -0.00019
F20 -0.00015 -0.00100 -0.00046
F21 0.00092 0.01458 -0.01779
F22 -0.00356 -0.00446 -0.00052
F23 0.00225 -0.00023 -0.00161
F24 -0.00132 0.00064 0.00483
F25 0.00025 0.00017 -0.00105
F26 -0.00024 0.00027 -0.00077
F27 0.00112 -0.00014 0.00076
F28 0.00029 0.00158 -0.00104
F29 -0.00270 -0.00110 -0.00108
F30 0.28268 0.07472 0.14511
F31 -0.00026 -0.00109 -0.00052
F32 -0.00154 0.00020 -0.00200
F33 -0.02838 -0.01641 -0.00808
F34 0.00041 0.00093 -0.00079
F35 0.00180 -0.00099 -0.00260
F36 0.00205 -0.00278 0.00041
Ti1 -0.21105 -0.06826 -0.14784
Ti2 0.00277 0.01209 -0.00086
Ti3 0.00006 -0.00052 0.00507
Ti4 -0.00718 -0.00036 -0.00702
Ti5 -0.00051 -0.00392 0.00454
Ti6 0.00157 0.00579 0.00541
Co1 -0.00009 0.00044 0.00094
Sb1 -0.00005 0.00870 -0.00573
Yb1 -0.00169 0.00417 0.00210
Au1 0.01102 -0.00278 0.00206

F30 moved by -0.00138 0.01494 0.00002; energy -82795.496872
F1 0.00007 -0.00005 0.00014
F2 0.01074 0.01551 -0.00395
F3 0.00095 0.00082 -0.00207
F4 0.00000 0.00031 -0.00023
F5 0.00142 0.00708 0.01119
F6 -0.00111 0.00148 0.00242
F7 -0.00076 0.00160 -0.00227
F8 0.00134 0.00137 0.00061
F9 0.00394 0.00451 -0.00550
F10 -0.00113 0.01032 -0.00184
F11 0.00065 0.00120 -0.00122
F12 0.00011 0.00186 0.00069
F13 -0.00182 0.00261 -0.00577
F14 -0.00049 0.00004 -0.00083
F15 -0.00056 -0.00040 -0.00008
F16 -0.00044 0.00064 0.00023
F17 -0.00532 -0.00593 0.00009
F18 -0.00133 0.00011 -0.00072
F19 0.00024 -0.00031 -0.00012
F20 -0.00086 0.00100 -0.00034
F21 -0.00601 -0.00529 -0.00462
F22 -0.00111 0.00079 0.00068
F23 0.00123 -0.00008 -0.00018
F24 -0.00063 0.00214 0.00089
F25 0.00040 -0.00016 0.00002
F26 0.00045 0.00075 0.00117
F27 -0.00073 0.00115 -0.00136
F28 0.00072 -0.00011 -0.00037
F29 -0.00105 0.00066 0.00049
F30 -0.04343 -0.05643 -0.01687
F31 0.00120 0.00081 0.00025
F32 -0.00126 -0.00009 -0.00065
F33 -0.00301 0.00219 0.00088
F34 -0.00006 -0.00025 0.00017
F35 0.00154 -0.00139 -0.00202
F36 0.00048 0.00021 0.00042
Ti1 0.04374 0.03190 0.02469
Ti2 0.00341 -0.00370 -0.00422
Ti3 0.00220 0.00034 -0.00101
Ti4 0.00338 -0.00611 0.00671
Ti5 -0.00109 -0.00075 0.00151
Ti6 0.00277 -0.00104 -0.00149
Co1 -0.00036 -0.00223 0.00066
Sb1 -0.00331 -0.00924 0.00319
Yb1 -0.00154 0.00094 0.00171
Au1 -0.00352 0.00125 -0.00104

F30 moved by 0.00138 -0.01494 -0.00002; energy -82795.496855
F1 -0.00012 0.00060 -0.00102
F2 -0.01029 -0.01791 0.00455
F3 -0.00090 -0.00111 0.00150
F4 -0.00068 -0.00382 -0.00110
F5 -0.00210 -0.00660 -0.01056
F6 0.00141 -0.00224 -0.00257
F7 0.00041 -0.00063 0.00071
F8 -0.00001 -0.00149 0.00035
F9 -0.00402 -0.00516 0.00535
F10 -0.00059 -0.00931 0.00280
F11 -0.00057 -0.00136 0.00052
F12 -0.00012 -0.00283 0.00024
F13 0.00279 -0.00047 0.00681
F14 -0.00011 0.00001 -0.00011
F15 0.00064 -0.00183 -0.00160
F16 0.00010 0.00083 -0.00233
F17 0.00096 0.00609 0.00586
F18 -0.00103 0.00079 -0.00193
F19 0.00057 0.00055 0.00079
F20 -0.00013 -0.00118 -0.00047
F21 0.00717 0.00855 -0.00094
F22 -0.00260 -0.00357 -0.00064
F23 0.00154 -0.00033 -0.00057
F24 -0.00040 -0.00218 0.00124
F25 0.00011 0.00015 0.00006
F26 0.00028 0.00026 0.00056
F27 0.00189 -0.00169 0.00154
F28 0.00058 0.00047 -0.00031
F29 -0.00151 -0.00004 -0.00057
F30 0.04746 0.05739 0.01930
F31 -0.00013 -0.00103 -0.00032
F32 -0.00150 0.00046 -0.00091
F33 0.00229 -0.00157 -0.00032
F34 -0.00016 0.00020 0.00063
F35 0.00131 -0.00134 -0.00111
F36 0.00161 -0.00191 0.00005
Ti1 -0.04239 -0.03573 -0.02661
Ti2 -0.00288 0.00535 0.00361
Ti3 0.00142 -0.00046 0.00074
Ti4 -0.00254 0.01078 -0.00585
Ti5 -0.00077 -0.00253 -0.00073
Ti6 0.00061 0.00487 0.00546
Co1 -0.00039 0.00139 -0.00043
Sb1 0.00469 0.01092 -0.00475
Yb1 -0.00179 0.00515 -0.00044
Au1 -0.00009 -0.00646 0.00353

F30 moved by -0.00213 -0.00604 0.01356; energy -82795.496730
F1 0.00004 0.00026 0.00036
F2 -0.00812 -0.01101 -0.00411
F3 -0.00036 -0.00098 0.00015
F4 -0.00100 -0.00390 -0.00219
F5 -0.00101 0.01068 0.00590
F6 -0.00097 0.00186 0.00124
F7 0.00023 -0.00033 -0.00022
F8 0.00023 0.00017 -0.00154
F9 -0.00404 -0.00881 0.00373
F10 -0.00044 -0.00348 -0.00047
F11 -0.00027 -0.00093 -0.00042
F12 -0.00005 -0.00123 -0.00028
F13 0.00060 -0.01146 0.00597
F14 0.00052 0.00034 0.00087
F15 -0.00051 -0.00023 0.00028
F16 -0.00029 0.00134 0.00021
F17 -0.00075 -0.00095 -0.01423
F18 -0.00246 0.00033 0.00225
F19 0.00072 -0.00003 0.00136
F20 -0.00081 0.00041 -0.00054
F21 0.01154 0.00008 0.00716
F22 -0.00079 0.00085 0.00040
F23 0.00017 -0.00029 0.00140
F24 0.00106 0.00011 -0.00388
F25 0.00002 -0.00001 0.00131
F26 0.00128 0.00063 0.00314
F27 0.00120 -0.00157 0.00043
F28 0.00109 -0.00151 0.00068
F29 0.00051 0.00234 0.00109
F30 -0.05400 0.00915 -0.08317
F31 0.00119 0.00063 0.00041
F32 -0.00078 0.00035 0.00142
F33 0.00977 0.01016 0.00732
F34 -0.00111 -0.00113 0.00241
F35 0.00077 -0.00176 0.00011
F36 0.00003 0.00072 -0.00020
Ti1 0.04631 0.00186 0.06144
Ti2 0.00100 -0.01000 0.00102
Ti3 0.00357 0.00026 -0.00735
Ti4 0.00065 0.01211 0.00559
Ti5 -0.00067 0.00039 -0.00590
Ti6 0.00137 -0.00181 -0.00044
Co1 -0.00080 -0.00014 -0.00210
Sb1 0.00167 0.00668 0.00408
Yb1 -0.00167 0.00302 -0.00196
Au1 -0.00461 -0.00311 0.00731

F30 moved by 0.00213 0.00604 -0.01356; energy -82795.496716
F1 -0.00009 0.00030 -0.00124
F2 0.00887 0.00888 0.00450
F3 0.00041 0.00068 -0.00074
F4 0.00031 0.00036 0.00084
F5 0.00038 -0.01020 -0.00499
F6 0.00128 -0.00262 -0.00143
F7 -0.00057 0.00129 -0.00131
F8 0.00107 -0.00032 0.00248
F9 0.00401 0.00835 -0.00393
F10 -0.00121 0.00413 0.00152
F11 0.00035 0.00076 -0.00026
F12 0.00003 0.00023 0.00121
F13 0.00039 0.01320 -0.00484
F14 -0.00111 -0.00029 -0.00181
F15 0.00059 -0.00200 -0.00196
F16 -0.00006 0.00013 -0.00230
F17 -0.00353 0.00123 0.01997
F18 0.00008 0.00058 -0.00483
F19 0.00009 0.00029 -0.00068
F20 -0.00019 -0.00059 -0.00028
F21 -0.01080 0.00329 -0.01299
F22 -0.00293 -0.00364 -0.00036
F23 0.00259 -0.00012 -0.00213
F24 -0.00210 -0.00008 0.00599
F25 0.00049 0.00000 -0.00123
F26 -0.00055 0.00039 -0.00138
F27 -0.00003 0.00101 -0.00026
F28 0.00022 0.00186 -0.00136
F29 -0.00304 -0.00169 -0.00114
F30 0.05893 -0.00672 0.08509
F31 -0.00012 -0.00084 -0.00048
F32 -0.00198 0.00003 -0.00296
F33 -0.01063 -0.00963 -0.00687
F34 0.00088 0.00107 -0.00160
F35 0.00207 -0.00097 -0.00322
F36 0.00206 -0.00243 0.00067
Ti1 -0.04628 -0.00727 -0.06295
Ti2 -0.00041 0.01167 -0.00165
Ti3 0.00008 -0.00038 0.00700
Ti4 0.00028 -0.00734 -0.00456
Ti5 -0.00119 -0.00367 0.00666
Ti6 0.00199 0.00561 0.00444
Co1 0.00004 -0.00068 0.00229
Sb1 -0.00019 -0.00483 -0.00574
Yb1 -0.00167 0.00308 0.00323
Au1 0.00119 -0.00205 -0.00437

F31 moved by 0.01500 0.00004 0.00010; energy -82795.495997
F1 -0.00162 0.01153 -0.00760
F2 -0.00036 0.00131 -0.00110
F3 0.00595 0.00484 -0.00846
F4 -0.00092 -0.00286 -0.00144
F5 -0.00065 0.00086 0.00079
F6 -0.00564 0.00767 0.00700
F7 -0.00013 0.00044 -0.00044
F8 0.00126 -0.00087 0.00201
F9 -0.00024 -0.00007 0.00076
F10 -0.00124 -0.00018 0.00146
F11 -0.00010 -0.00027 0.00001
F12 0.00016 -0.00157 0.00010
F13 0.00215 0.00593 0.00173
F14 0.00716 -0.00100 0.00376
F15 0.03839 -0.01499 -0.00694
F16 -0.00027 0.00043 -0.00124
F17 -0.00391 0.00115 0.00584
F18 -0.00003 0.00198 -0.00343
F19 0.00141 0.00311 0.00229
F20 0.03054 -0.01691 0.00913
F21 0.00059 0.00127 -0.00175
F22 -0.00203 -0.00173 -0.00030
F23 0.00245 0.00074 -0.00182
F24 0.00021 0.00064 -0.00070
F25 -0.00157 0.00637 0.00661
F26 -0.00041 0.00112 -0.00070
F27 -0.00568 0.00496 -0.00622
F28 -0.00085 0.00572 -0.00146
F29 0.02467 0.01966 0.00615
F30 0.00330 0.00168 0.00273
F31 -0.16757 -0.09456 -0.03536
F32 -0.00173 0.00175 -0.00169
F33 -0.00013 0.00068 0.00059
F34 -0.00124 -0.00045 0.00205
F35 -0.00195 0.00264 0.00000
F36 0.00109 -0.00096 0.00003
Ti1 0.00029 -0.00531 -0.00508
Ti2 0.00036 0.00105 0.00078
Ti3 0.00170 -0.01070 0.00577
Ti4 0.00103 -0.00332 0.00805
Ti5 0.00436 -0.01051 -0.00684
Ti6 0.07616 0.06517 0.02367
Co1 -0.00043 -0.00179 0.00056
Sb1 0.00096 0.00303 -0.00332
Yb1 -0.00301 0.02385 0.00630
Au1 -0.00250 -0.01150 -0.00222

F31 moved by -0.01500 -0.00004 -0.00010; energy -82795.495934
F1 0.00176 -0.01108 0.00681
F2 0.00128 -0.00335 0.00161
F3 -0.00545 -0.00405 0.00725
F4 0.00023 -0.00062 0.00010
F5 0.00007 -0.00034 0.00007
F6 0.00639 -0.00849 -0.00730
F7 -0.00023 0.00052 -0.00112
F8 0.00003 0.00072 -0.00112
F9 0.00002 -0.00068 -0.00076
F10 -0.00038 0.00083 -0.00044
F11 0.00015 0.00011 -0.00071
F12 -0.00019 0.00060 0.00083
F13 -0.00126 -0.00376 -0.00092
F14 -0.00683 0.00041 -0.00397
F15 -0.03780 0.01110 0.00546
F16 -0.00006 0.00105 -0.00087
F17 -0.00049 -0.00090 0.00018
F18 -0.00237 -0.00110 0.00083
F19 -0.00060 -0.00290 -0.00165
F20 -0.03123 0.01654 -0.01075
F21 0.00059 0.00212 -0.00384
F22 -0.00171 -0.00109 0.00033
F23 0.00034 -0.00118 0.00108
F24 -0.00127 -0.00063 0.00291
F25 0.00276 -0.00617 -0.00751
F26 0.00117 -0.00013 0.00245
F27 0.00703 -0.00670 0.00740
F28 0.00219 -0.00550 0.00079
F29 -0.02775 -0.01946 -0.00638
F30 0.00174 0.00020 0.00038
F31 0.17659 0.09998 0.03795
F32 -0.00102 -0.00140 0.00016
F33 -0.00097 -0.00035 -0.00018
F34 0.00108 0.00040 -0.00133
F35 0.00480 -0.00572 -0.00424
F36 0.00102 -0.00077 0.00044
Ti1 -0.00024 0.00033 0.00229
Ti2 0.00023 0.00077 -0.00138
Ti3 0.00190 0.01079 -0.00615
Ti4 -0.00040 0.00821 -0.00716
Ti5 -0.00635 0.00736 0.00780
Ti6 -0.08137 -0.06802 -0.02147
Co1 -0.00034 0.00103 -0.00033
Sb1 0.00052 -0.00129 0.00178
Yb1 -0.00262 -0.01383 -0.00417
Au1 -0.00095 0.00647 0.00490

F31 moved by -0.00138 0.01494 0.00002; energy -82795.496430
F1 0.00406 0.01930 -0.01019
F2 -0.00077 0.00236 -0.00171
F3 0.00438 0.00434 -0.00713
F4 -0.00100 -0.00284 -0.00189
F5 -0.00060 0.00085 0.00062
F6 0.00619 0.01523 0.01293
F7 -0.00017 0.00049 -0.00047
F8 0.00100 -0.00118 0.00247
F9 -0.00028 0.00009 0.00098
F10 -0.00129 -0.00030 0.00171
F11 -0.00010 -0.00031 0.00001
F12 0.00024 -0.00205 0.00000
F13 0.00269 0.00739 0.00212
F14 0.00313 0.00556 0.00795
F15 0.00758 -0.01515 -0.00598
F16 -0.00018 0.00043 -0.00200
F17 -0.00402 0.00146 0.00620
F18 -0.00041 0.00253 -0.00298
F19 0.00186 0.00431 0.00298
F20 0.00294 -0.01738 -0.00108
F21 0.00059 0.00123 -0.00162
F22 -0.00210 -0.00185 -0.00057
F23 0.00285 0.00137 -0.00245
F24 0.00061 0.00095 -0.00194
F25 0.00021 0.00639 0.00918
F26 -0.00067 0.00158 -0.00121
F27 -0.00486 0.01588 -0.01670
F28 -0.00125 0.00835 -0.00177
F29 0.01154 0.01717 0.00480
F30 0.00342 0.00189 0.00287
F31 -0.07926 -0.11829 -0.01587
F32 -0.00155 0.00245 -0.00137
F33 -0.00016 0.00065 0.00045
F34 -0.00130 -0.00051 0.00275
F35 -0.00028 0.00307 0.00056
F36 0.00108 -0.00098 -0.00018
Ti1 0.00033 -0.00609 -0.00527
Ti2 0.00029 0.00115 0.00265
Ti3 0.00185 -0.01729 0.00729
Ti4 0.00319 -0.00748 0.01137
Ti5 0.00189 -0.01452 -0.01121
Ti6 0.03295 0.05949 0.01564
Co1 -0.00042 -0.00251 0.00108
Sb1 0.00101 0.00366 -0.00445
Yb1 0.00765 0.03210 0.00456
Au1 -0.00282 -0.01297 -0.00309

F31 moved by 0.00138 -0.01494 -0.00002; energy -82795.496433
F1 -0.00427 -0.01908 0.00950
F2 0.00167 -0.00433 0.00221
F3 -0.00411 -0.00421 0.00625
F4 0.00030 -0.00070 0.00054
F5 0.00002 -0.00032 0.00025
F6 -0.00606 -0.01643 -0.01358
F7 -0.00020 0.00047 -0.00109
F8 0.00031 0.00104 -0.00149
F9 0.00005 -0.00081 -0.00095
F10 -0.00033 0.00096 -0.00067
F11 0.00011 0.00014 -0.00069
F12 -0.00026 0.00104 0.00094
F13 -0.00176 -0.00512 -0.00127
F14 -0.00352 -0.00556 -0.00860
F15 -0.00736 0.01260 0.00423
F16 -0.00016 0.00105 -0.00015
F17 -0.00042 -0.00118 -0.00013
F18 -0.00194 -0.00161 0.00032
F19 -0.00105 -0.00408 -0.00227
F20 -0.00349 0.01684 0.00009
F21 0.00059 0.00215 -0.00394
F22 -0.00164 -0.00095 0.00060
F23 -0.00002 -0.00177 0.00172
F24 -0.00165 -0.00093 0.00409
F25 0.00062 -0.00631 -0.00934
F26 0.00146 -0.00059 0.00295
F27 0.00603 -0.01628 0.01663
F28 0.00256 -0.00799 0.00109
F29 -0.01398 -0.01661 -0.00485
F30 0.00165 0.00001 0.00027
F31 0.08208 0.11809 0.01700
F32 -0.00121 -0.00207 -0.00019
F33 -0.00093 -0.00031 -0.00005
F34 0.00109 0.00044 -0.00195
F35 0.00328 -0.00574 -0.00392
F36 0.00103 -0.00076 0.00065
Ti1 -0.00027 0.00106 0.00240
Ti2 0.00030 0.00066 -0.00320
Ti3 0.00170 0.01717 -0.00759
Ti4 -0.00236 0.01218 -0.01035
Ti5 -0.00377 0.01125 0.01190
Ti6 -0.03279 -0.05658 -0.01233
Co1 -0.00036 0.00170 -0.00088
Sb1 0.00047 -0.00190 0.00276
Yb1 -0.01070 -0.02431 -0.00255
Au1 -0.00066 0.00770 0.00570

F31 moved by -0.00213 -0.00604 0.01356; energy -82795.496859
F1 -0.00458 -0.01628 0.00408
F2 0.00140 -0.00339 0.00179
F3 -0.00087 -0.00167 0.00106
F4 -0.00002 -0.00172 0.00011
F5 -0.00050 0.00035 0.00107
F6 0.00458 0.00311 -0.00433
F7 0.00018 0.00031 0.00014
F8 0.00053 0.00067 0.00091
F9 -0.00015 -0.00014 0.00029
F10 -0.00070 0.00078 0.00073
F11 -0.00040 -0.00022 0.00047
F12 -0.00020 0.00024 0.00158
F13 -0.00081 -0.00271 -0.00069
F14 -0.00494 -0.00070 -0.00485
F15 -0.00849 0.00268 -0.00230
F16 -0.00039 0.00027 0.00141
F17 -0.00170 -0.00013 0.00226
F18 -0.00056 -0.00051 -0.00195
F19 0.00025 -0.00052 0.00002
F20 0.00398 0.00748 -0.00184
F21 0.00059 0.00167 -0.00249
F22 -0.00185 -0.00147 0.00064
F23 0.00062 -0.00114 0.00076
F24 -0.00153 -0.00082 0.00402
F25 0.00163 0.00547 0.00174
F26 0.00096 -0.00014 0.00199
F27 0.00495 -0.01695 0.01231
F28 0.00122 -0.00260 0.00007
F29 -0.00767 -0.00636 -0.00054
F30 0.00247 0.00073 0.00148
F31 0.03058 0.04650 -0.03305
F32 -0.00174 -0.00105 -0.00180
F33 -0.00031 0.00033 0.00076
F34 0.00018 0.00044 -0.00015
F35 0.00340 -0.00329 -0.00431
F36 0.00129 -0.00110 0.00082
Ti1 -0.00026 -0.00127 -0.00254
Ti2 0.00045 0.00171 -0.00582
Ti3 0.00111 0.01027 -0.00204
Ti4 -0.00320 0.01087 -0.00634
Ti5 -0.00058 -0.00221 0.00486
Ti6 -0.00966 -0.01542 0.01914
Co1 -0.00049 0.00057 -0.00180
Sb1 0.00096 -0.00089 -0.00412
Yb1 -0.00861 -0.01259 0.01208
Au1 -0.00107 0.00090 0.00444

F31 moved by 0.00213 0.00604 -0.01356; energy -82795.496858
F1 0.00439 0.01645 -0.00490
F2 -0.00052 0.00143 -0.00127
F3 0.00090 0.00136 -0.00159
F4 -0.00067 -0.00180 -0.00144
F5 -0.00009 0.00018 -0.00019
F6 -0.00421 -0.00383 0.00422
F7 -0.00052 0.00065 -0.00167
F8 0.00078 -0.00083 0.00006
F9 -0.00007 -0.00059 -0.00026
F10 -0.00092 -0.00014 0.00031
F11 0.00048 0.00005 -0.00115
F12 0.00019 -0.00125 -0.00065
F13 0.00173 0.00499 0.00155
F14 0.00440 0.00074 0.00390
F15 0.00843 -0.00491 0.00054
F16 0.00005 0.00120 -0.00353
F17 -0.00274 0.00041 0.00383
F18 -0.00178 0.00143 -0.00073
F19 0.00056 0.00078 0.00066
F20 -0.00495 -0.00774 0.00108
F21 0.00058 0.00171 -0.00305
F22 -0.00189 -0.00136 -0.00061
F23 0.00215 0.00071 -0.00151
F24 0.00048 0.00084 -0.00186
F25 -0.00110 -0.00542 -0.00165
F26 -0.00024 0.00115 -0.00027
F27 -0.00387 0.01701 -0.01251
F28 0.00008 0.00296 -0.00075
F29 0.00530 0.00716 0.00059
F30 0.00260 0.00116 0.00166
F31 -0.03030 -0.04794 0.03304
F32 -0.00103 0.00143 0.00022
F33 -0.00077 0.00002 -0.00034
F34 -0.00039 -0.00049 0.00094
F35 -0.00056 0.00058 0.00119
F36 0.00081 -0.00063 -0.00035
Ti1 0.00031 -0.00376 -0.00037
Ti2 0.00016 0.00011 0.00522
Ti3 0.00249 -0.01035 0.00181
Ti4 0.00416 -0.00626 0.00726
Ti5 -0.00127 -0.00108 -0.00404
Ti6 0.01366 0.01991 -0.01533
Co1 -0.00027 -0.00138 0.00202
Sb1 0.00049 0.00270 0.00246
Yb1 0.00543 0.01888 -0.01063
Au1 -0.00242 -0.00620 -0.00184

F32 moved by 0.01500 0.00004 0.00010; energy -82795.496403
F1 -0.00357 0.01011 -0.00320
F2 0.00026 -0.00066 0.00084
F3 -0.00030 0.00094 -0.00016
F4 0.00000 -0.00094 0.00002
F5 -0.00126 0.00146 0.00151
F6 0.00016 -0.00076 -0.00110
F7 0.00026 -0.00007 0.00061
F8 0.00081 -0.00052 0.00122
F9 -0.00005 -0.00087 0.00046
F10 -0.00097 -0.00003 0.00095
F11 -0.00071 -0.00073 0.00112
F12 -0.00008 -0.00040 0.00101
F13 0.00355 0.00364 0.00089
F14 -0.00099 -0.00083 -0.00173
F15 -0.00008 -0.00128 -0.00180
F16 -0.00028 0.00096 -0.00022
F17 -0.00522 0.00045 0.00866
F18 0.04835 0.00701 -0.00585
F19 0.00058 -0.00154 -0.00016
F20 -0.00082 0.00005 -0.00070
F21 0.00055 0.00092 -0.00166
F22 -0.00100 0.00002 0.00093
F23 -0.00366 -0.00222 -0.00659
F24 -0.00105 0.00011 0.00253
F25 0.00094 -0.00051 -0.00075
F26 0.01492 0.00055 0.01217
F27 0.00025 0.00025 -0.00023
F28 0.00232 -0.01081 0.00724
F29 -0.00265 -0.00682 -0.00117
F30 0.00269 0.00108 0.00233
F31 0.00018 -0.00031 -0.00058
F32 -0.11169 -0.03189 -0.12533
F33 0.00036 0.00129 0.00124
F34 -0.00006 -0.00041 0.00054
F35 0.00330 -0.00044 -0.00347
F36 0.00058 -0.00013 0.00080
Ti1 0.00111 -0.00371 -0.00674
Ti2 0.00062 -0.00208 -0.00358
Ti3 0.05241 0.03167 0.10329
Ti4 0.00097 -0.00053 -0.00191
Ti5 -0.00441 0.00384 0.00280
Ti6 0.00661 0.00308 0.00780
Co1 -0.00308 0.00131 -0.00351
Sb1 0.00096 0.00256 -0.00439
Yb1 -0.00159 0.00191 0.00268
Au1 0.00080 -0.00464 0.01319

F32 moved by -0.01500 -0.00004 -0.00010; energy -82795.496445
F1 0.00346 -0.00969 0.00229
F2 0.00064 -0.00135 -0.00031
F3 0.00035 -0.00122 -0.00039
F4 -0.00069 -0.00258 -0.00135
F5 0.00069 -0.00096 -0.00065
F6 0.00017 -0.00005 0.00090
F7 -0.00061 0.00104 -0.00217
F8 0.00049 0.00038 -0.00027
F9 -0.00017 0.00015 -0.00044
F10 -0.00065 0.00068 0.00008
F11 0.00080 0.00057 -0.00182
F12 0.00006 -0.00060 -0.00008
F13 -0.00270 -0.00155 -0.00012
F14 0.00039 0.00089 0.00079
F15 0.00016 -0.00096 0.00012
F16 -0.00006 0.00050 -0.00191
F17 0.00091 -0.00019 -0.00279
F18 -0.04998 -0.00575 0.00395
F19 0.00022 0.00181 0.00083
F20 -0.00016 -0.00023 -0.00011
F21 0.00063 0.00247 -0.00391
F22 -0.00274 -0.00287 -0.00091
F23 0.00641 0.00179 0.00589
F24 0.00000 -0.00010 -0.00037
F25 -0.00044 0.00051 0.00082
F26 -0.01428 0.00044 -0.01070
F27 0.00092 -0.00080 0.00041
F28 -0.00115 0.01124 -0.00796
F29 0.00015 0.00766 0.00112
F30 0.00238 0.00082 0.00081
F31 0.00088 0.00009 0.00051
F32 0.10875 0.03067 0.12006
F33 -0.00146 -0.00097 -0.00085
F34 -0.00016 0.00037 0.00024
F35 -0.00048 -0.00232 0.00036
F36 0.00154 -0.00162 -0.00034
Ti1 -0.00111 -0.00124 0.00394
Ti2 -0.00002 0.00396 0.00302
Ti3 -0.04875 -0.03064 -0.09974
Ti4 -0.00008 0.00527 0.00277
Ti5 0.00260 -0.00721 -0.00199
Ti6 -0.00337 0.00079 -0.00385
Co1 0.00237 -0.00215 0.00375
Sb1 0.00048 -0.00081 0.00277
Yb1 -0.00176 0.00418 -0.00141
Au1 -0.00465 -0.00043 -0.01095

F32 moved by -0.00138 0.01494 0.00002; energy -82795.496873
F1 0.00502 0.01614 0.00687
F2 0.00056 -0.00161 0.00136
F3 -0.00103 0.00269 0.00197
F4 -0.00010 -0.00085 0.00013
F5 -0.00062 0.00057 0.00086
F6 0.00055 0.00159 -0.00110
F7 0.00000 0.00007 -0.00062
F8 0.00055 0.00003 -0.00002
F9 -0.00004 -0.00071 -0.00029
F10 -0.00075 0.00033 0.00030
F11 -0.00018 -0.00033 -0.00006
F12 -0.00010 -0.00016 0.00062
F13 -0.00177 0.00013 0.00153
F14 0.00002 0.00135 -0.00038
F15 -0.00109 0.00115 -0.00053
F16 -0.00028 0.00095 -0.00003
F17 -0.00166 -0.00029 0.00224
F18 0.00066 -0.00615 -0.00227
F19 -0.00079 -0.00132 -0.00122
F20 -0.00176 0.00263 -0.00102
F21 0.00059 0.00174 -0.00291
F22 -0.00148 -0.00077 0.00066
F23 -0.00052 -0.00328 0.00426
F24 -0.00121 -0.00006 0.00289
F25 -0.00056 0.00151 0.00008
F26 0.00609 0.00490 0.00833
F27 0.00042 0.00046 0.00022
F28 -0.00723 0.00472 -0.01570
F29 -0.00293 0.00403 -0.00129
F30 0.00250 0.00066 0.00155
F31 0.00214 0.00231 -0.00003
F32 -0.02188 -0.05364 -0.05859
F33 -0.00024 0.00055 0.00060
F34 0.00039 0.00085 -0.00054
F35 0.00242 0.00099 -0.00256
F36 0.00081 -0.00047 0.00073
Ti1 -0.00024 -0.00160 -0.00221
Ti2 0.00054 -0.00048 -0.00319
Ti3 0.02616 0.03446 0.05759
Ti4 0.00252 -0.00007 -0.00492
Ti5 0.00120 -0.00697 0.00467
Ti6 0.00328 -0.00862 0.00621
Co1 -0.00095 0.00238 -0.00143
Sb1 0.00083 0.00102 -0.00025
Yb1 -0.00198 -0.00436 0.00007
Au1 -0.00784 0.00354 -0.00252

F32 moved by 0.00138 -0.01494 -0.00002; energy -82795.496857
F1 -0.00484 -0.01511 -0.00739
F2 0.00034 -0.00037 -0.00085
F3 0.00112 -0.00311 -0.00263
F4 -0.00058 -0.00268 -0.00148
F5 0.00004 -0.00006 0.00001
F6 -0.00019 -0.00235 0.00086
F7 -0.00035 0.00091 -0.00095
F8 0.00076 -0.00018 0.00097
F9 -0.00018 -0.00001 0.00031
F10 -0.00087 0.00032 0.00073
F11 0.00027 0.00018 -0.00065
F12 0.00008 -0.00084 0.00030
F13 0.00272 0.00213 -0.00071
F14 -0.00061 -0.00130 -0.00055
F15 0.00117 -0.00339 -0.00115
F16 -0.00007 0.00051 -0.00208
F17 -0.00277 0.00057 0.00382
F18 -0.00328 0.00699 -0.00035
F19 0.00162 0.00163 0.00192
F20 0.00077 -0.00282 0.00021
F21 0.00058 0.00163 -0.00265
F22 -0.00228 -0.00209 -0.00064
F23 0.00334 0.00282 -0.00508
F24 0.00016 0.00008 -0.00075
F25 0.00106 -0.00152 0.00001
F26 -0.00564 -0.00379 -0.00692
F27 0.00074 -0.00100 -0.00005
F28 0.00867 -0.00436 0.01536
F29 0.00028 -0.00325 0.00118
F30 0.00256 0.00124 0.00158
F31 -0.00108 -0.00254 -0.00004
F32 0.01932 0.05522 0.05745
F33 -0.00086 -0.00023 -0.00020
F34 -0.00061 -0.00090 0.00135
F35 0.00039 -0.00375 -0.00053
F36 0.00131 -0.00127 -0.00027
Ti1 0.00030 -0.00342 -0.00065
Ti2 0.00006 0.00237 0.00263
Ti3 -0.02262 -0.03625 -0.05853
Ti4 -0.00171 0.00476 0.00590
Ti5 -0.00308 0.00364 -0.00395
Ti6 0.00009 0.01248 -0.00217
Co1 0.00024 -0.00326 0.00173
Sb1 0.00061 0.00074 -0.00135
Yb1 -0.00134 0.01051 0.00120
Au1 0.00438 -0.00890 0.00507

F32 moved by -0.00213 -0.00604 0.01356; energy -82795.496150
F1 -0.00275 0.00959 -0.01187
F2 0.00017 -0.00029 0.00172
F3 0.00043 0.00189 -0.00108
F4 0.00037 -0.00001 0.00080
F5 -0.00210 0.00250 0.00257
F6 0.00115 -0.00672 -0.00197
F7 0.00106 -0.00080 0.00277
F8 0.00098 -0.00097 0.00231
F9 -0.00003 -0.00134 0.00114
F10 -0.00127 -0.00045 0.00177
F11 -0.00155 -0.00136 0.00278
F12 -0.00016 -0.00024 0.00177
F13 0.00168 0.00670 0.00351
F14 -0.00220 -0.00236 -0.00346
F15 0.00096 -0.00276 -0.00313
F16 -0.00027 0.00118 0.00016
F17 -0.00586 0.00094 0.01008
F18 0.00903 0.00302 -0.02272
F19 0.00063 -0.00324 0.00001
F20 -0.00018 -0.00105 -0.00075
F21 0.00055 -0.00007 -0.00024
F22 0.00000 0.00222 0.00242
F23 -0.00522 0.00439 0.01437
F24 -0.00161 0.00034 0.00439
F25 0.00212 -0.00202 -0.00162
F26 0.01520 -0.00092 0.02296
F27 -0.00033 0.00089 -0.00095
F28 0.01374 -0.02106 0.01534
F29 -0.00285 -0.00787 -0.00222
F30 0.00359 0.00126 0.00390
F31 -0.00088 -0.00166 -0.00135
F32 -0.08524 -0.03683 -0.19313
F33 0.00128 0.00235 0.00234
F34 -0.00046 -0.00126 0.00117
F35 0.00277 -0.00258 -0.00457
F36 0.00014 0.00069 0.00141
Ti1 0.00074 -0.00408 -0.01313
Ti2 0.00046 -0.00556 -0.00693
Ti3 0.05901 0.04098 0.16300
Ti4 0.00060 -0.00596 -0.00476
Ti5 -0.00602 0.01177 0.00389
Ti6 0.00446 0.01024 0.01349
Co1 -0.00262 0.00212 -0.00870
Sb1 0.00125 0.00431 -0.00957
Yb1 -0.00187 0.00500 0.00645
Au1 0.00110 -0.00087 0.00567

F32 moved by 0.00213 0.00604 -0.01356; energy -82795.496188
F1 0.00265 -0.00919 0.01090
F2 0.00074 -0.00173 -0.00119
F3 -0.00039 -0.00216 0.00055
F4 -0.00105 -0.00350 -0.00212
F5 0.00152 -0.00199 -0.00171
F6 -0.00081 0.00605 0.00177
F7 -0.00140 0.00176 -0.00432
F8 0.00032 0.00083 -0.00135
F9 -0.00019 0.00061 -0.00112
F10 -0.00035 0.00110 -0.00073
F11 0.00163 0.00119 -0.00346
F12 0.00014 -0.00075 -0.00083
F13 -0.00077 -0.00452 -0.00267
F14 0.00159 0.00241 0.00250
F15 -0.00088 0.00053 0.00146
F16 -0.00008 0.00029 -0.00229
F17 0.00148 -0.00067 -0.00411
F18 -0.01166 -0.00222 0.02002
F19 0.00019 0.00348 0.00065
F20 -0.00082 0.00087 -0.00006
F21 0.00063 0.00345 -0.00532
F22 -0.00373 -0.00503 -0.00238
F23 0.00782 -0.00463 -0.01476
F24 0.00054 -0.00033 -0.00220
F25 -0.00160 0.00202 0.00168
F26 -0.01445 0.00183 -0.02102
F27 0.00150 -0.00144 0.00114
F28 -0.01208 0.02095 -0.01559
F29 0.00027 0.00861 0.00220
F30 0.00148 0.00063 -0.00076
F31 0.00195 0.00145 0.00129
F32 0.07754 0.03338 0.18456
F33 -0.00238 -0.00202 -0.00193
F34 0.00025 0.00122 -0.00039
F35 0.00010 -0.00010 0.00142
F36 0.00196 -0.00242 -0.00094
Ti1 -0.00071 -0.00089 0.01031
Ti2 0.00014 0.00740 0.00634
Ti3 -0.05026 -0.03685 -0.15687
Ti4 0.00028 0.01069 0.00556
Ti5 0.00410 -0.01506 -0.00296
Ti6 -0.00111 -0.00642 -0.00961
Co1 0.00186 -0.00293 0.00892
Sb1 0.00020 -0.00254 0.00792
Yb1 -0.00147 0.00103 -0.00518
Au1 -0.00467 -0.00433 -0.00324

F33 moved by 0.01500 0.00004 0.00010; energy -82795.496133
F1 0.00014 0.00017 0.00110
F2 0.00984 -0.01337 0.01247
F3 0.00079 -0.00083 -0.00061
F4 -0.00012 -0.00287 -0.00221
F5 0.06344 -0.01684 -0.01062
F6 -0.00063 0.00107 0.00149
F7 -0.00115 0.00272 -0.00223
F8 0.00049 0.00146 -0.00004
F9 0.00008 0.00136 -0.00061
F10 0.00012 0.00269 0.00035
F11 0.00121 0.00207 -0.00191
F12 -0.00010 0.00166 -0.00014
F13 -0.00009 -0.00246 -0.00011
F14 -0.00020 -0.00002 -0.00025
F15 -0.00036 -0.00072 0.00074
F16 0.00083 0.00288 0.01203
F17 -0.00702 0.00413 0.01317
F18 -0.00297 0.00050 0.00109
F19 0.00023 0.00101 0.00008
F20 -0.00058 0.00025 -0.00012
F21 0.00902 0.01622 -0.00919
F22 0.01317 0.01521 0.00251
F23 -0.00014 0.00052 0.00183
F24 0.01084 0.01107 -0.01824
F25 0.00017 -0.00045 -0.00002
F26 0.00150 0.00159 0.00360
F27 0.00115 -0.00066 0.00008
F28 0.00050 0.00062 -0.00011
F29 -0.00001 0.00209 0.00122
F30 0.03046 0.00084 0.01739
F31 0.00096 0.00033 0.00049
F32 -0.00047 0.00058 0.00159
F33 -0.14964 -0.08221 -0.05187
F34 -0.00033 -0.00094 0.00067
F35 0.00129 -0.00153 -0.00122
F36 -0.00704 -0.00007 -0.00166
Ti1 0.03214 0.04358 0.02163
Ti2 0.00247 0.01775 0.01546
Ti3 0.00327 -0.00264 -0.00750
Ti4 -0.01005 0.01079 0.00752
Ti5 0.00013 -0.00092 0.00084
Ti6 0.00143 -0.00077 -0.00295
Co1 -0.00138 -0.00772 -0.00200
Sb1 -0.00074 -0.00919 0.00262
Yb1 -0.00172 0.00326 -0.00019
Au1 -0.00093 -0.00216 -0.00613

F33 moved by -0.01500 -0.00004 -0.00010; energy -82795.496171
F1 -0.00019 0.00038 -0.00198
F2 -0.00892 0.01121 -0.01175
F3 -0.00073 0.00053 0.00003
F4 -0.00056 -0.00065 0.00086
F5 -0.06389 0.01689 0.01119
F6 0.00096 -0.00185 -0.00168
F7 0.00081 -0.00174 0.00068
F8 0.00082 -0.00160 0.00099
F9 -0.00028 -0.00210 0.00061
F10 -0.00173 -0.00202 0.00069
F11 -0.00113 -0.00223 0.00122
F12 0.00008 -0.00263 0.00107
F13 0.00100 0.00464 0.00094
F14 -0.00040 0.00007 -0.00069
F15 0.00043 -0.00151 -0.00241
F16 -0.00102 -0.00134 -0.01424
F17 0.00236 -0.00390 -0.00704
F18 0.00059 0.00041 -0.00372
F19 0.00057 -0.00076 0.00058
F20 -0.00041 -0.00043 -0.00070
F21 -0.00775 -0.01239 0.00337
F22 -0.01696 -0.01795 -0.00246
F23 0.00291 -0.00094 -0.00256
F24 -0.01178 -0.01117 0.02048
F25 0.00034 0.00043 0.00010
F26 -0.00077 -0.00057 -0.00185
F27 0.00002 0.00011 0.00010
F28 0.00081 -0.00027 -0.00057
F29 -0.00253 -0.00144 -0.00128
F30 -0.02473 0.00108 -0.01388
F31 0.00011 -0.00054 -0.00055
F32 -0.00228 -0.00021 -0.00313
F33 0.14410 0.08142 0.04998
F34 0.00010 0.00087 0.00015
F35 0.00155 -0.00120 -0.00190
F36 0.00930 -0.00147 0.00223
Ti1 -0.02730 -0.04508 -0.02141
Ti2 -0.00322 -0.01832 -0.01700
Ti3 0.00036 0.00252 0.00717
Ti4 0.01085 -0.00604 -0.00657
Ti5 -0.00196 -0.00232 -0.00007
Ti6 0.00192 0.00456 0.00693
Co1 0.00062 0.00687 0.00221
Sb1 0.00215 0.01088 -0.00423
Yb1 -0.00163 0.00283 0.00147
Au1 -0.00256 -0.00303 0.00867

F33 moved by -0.00138 0.01494 0.00002; energy -82795.496176
F1 0.00021 0.00001 0.00132
F2 -0.00074 -0.00836 -0.00112
F3 0.00148 -0.00016 -0.00200
F4 -0.00032 -0.00231 -0.00254
F5 0.01080 -0.01785 -0.00779
F6 -0.00069 0.00120 0.00174
F7 -0.00194 0.00422 -0.00305
F8 0.00053 0.00208 0.00058
F9 -0.00138 0.00701 0.00065
F10 -0.00023 0.00326 0.00063
F11 0.00208 0.00377 -0.00261
F12 -0.00013 0.00283 -0.00024
F13 -0.00130 -0.00379 -0.00105
F14 -0.00062 -0.00034 -0.00109
F15 -0.00024 -0.00114 0.00067
F16 0.00259 -0.00175 0.01351
F17 -0.00252 0.00693 0.02102
F18 -0.00323 0.00054 0.00132
F19 0.00057 0.00191 0.00033
F20 -0.00053 0.00055 -0.00028
F21 0.01422 0.01388 -0.00519
F22 0.01356 0.02039 0.00360
F23 -0.00037 0.00082 0.00234
F24 0.01380 0.00951 -0.01929
F25 0.00070 -0.00070 -0.00079
F26 0.00186 0.00207 0.00463
F27 0.00016 -0.00018 -0.00098
F28 0.00017 0.00180 -0.00044
F29 0.00005 0.00217 0.00138
F30 0.01623 0.00440 0.01512
F31 0.00118 0.00044 0.00048
F32 -0.00036 0.00063 0.00180
F33 -0.06634 -0.15038 -0.04335
F34 0.00073 0.00114 -0.00229
F35 0.00178 -0.00156 -0.00244
F36 -0.00313 0.02224 0.00509
Ti1 -0.00798 0.02611 -0.00591
Ti2 0.01531 0.07357 0.02872
Ti3 0.00328 -0.00383 -0.00876
Ti4 -0.00578 0.00807 0.01170
Ti5 -0.00177 -0.00344 0.00529
Ti6 0.00137 -0.00099 -0.00325
Co1 -0.00132 -0.01080 -0.00294
Sb1 0.00014 -0.01613 0.00152
Yb1 -0.00229 0.00345 0.00173
Au1 0.00044 -0.00125 -0.00774

F33 moved by 0.00138 -0.01494 -0.00002; energy -82795.496144
F1 -0.00025 0.00052 -0.00222
F2 0.00150 0.00651 0.00152
F3 -0.00144 0.00000 0.00135
F4 -0.00036 -0.00116 0.00124
F5 -0.01163 0.01865 0.00877
F6 0.00103 -0.00202 -0.00197
F7 0.00162 -0.00322 0.00146
F8 0.00078 -0.00225 0.00038
F9 0.00112 -0.00766 -0.00061
F10 -0.00140 -0.00263 0.00040
F11 -0.00205 -0.00396 0.00190
F12 0.00011 -0.00384 0.00118
F13 0.00220 0.00602 0.00187
F14 0.00016 0.00029 0.00027
F15 0.00043 -0.00140 -0.00240
F16 -0.00292 0.00342 -0.01588
F17 -0.00185 -0.00664 -0.01474
F18 0.00088 0.00037 -0.00399
F19 0.00020 -0.00173 0.00033
F20 -0.00039 -0.00072 -0.00055
F21 -0.01262 -0.01026 -0.00040
F22 -0.01757 -0.02355 -0.00357
F23 0.00324 -0.00120 -0.00307
F24 -0.01515 -0.00962 0.02186
F25 -0.00007 0.00070 0.00077
F26 -0.00109 -0.00115 -0.00295
F27 0.00102 -0.00051 0.00130
F28 0.00113 -0.00145 -0.00026
F29 -0.00262 -0.00156 -0.00147
F30 -0.01118 -0.00237 -0.01193
F31 0.00006 -0.00060 -0.00048
F32 -0.00241 -0.00027 -0.00339
F33 0.06826 0.15606 0.04596
F34 -0.00096 -0.00120 0.00309
F35 0.00102 -0.00127 -0.00087
F36 0.00549 -0.02501 -0.00485
Ti1 0.00893 -0.03096 0.00334
Ti2 -0.01854 -0.07679 -0.03200
Ti3 0.00031 0.00377 0.00855
Ti4 0.00676 -0.00355 -0.01082
Ti5 -0.00007 0.00020 -0.00441
Ti6 0.00195 0.00489 0.00740
Co1 0.00054 0.01006 0.00323
Sb1 0.00134 0.01797 -0.00320
Yb1 -0.00161 0.00310 -0.00051
Au1 -0.00390 -0.00390 0.01043

F33 moved by -0.00213 -0.00604 0.01356; energy -82795.496847
F1 0.00004 0.00026 0.00011
F2 0.01028 -0.00497 0.00897
F3 -0.00165 -0.00110 0.00209
F4 -0.00123 -0.00340 -0.00090
F5 -0.00636 0.00330 -0.00483
F6 -0.00002 -0.00001 0.00027
F7 -0.00020 0.00015 -0.00112
F8 0.00051 -0.00018 -0.00010
F9 0.00023 -0.00204 -0.00087
F10 -0.00072 -0.00007 -0.00002
F11 0.00009 -0.00045 -0.00077
F12 0.00017 -0.00147 -0.00012
F13 0.00128 0.00253 0.00183
F14 0.00051 0.00027 0.00091
F15 -0.00020 -0.00087 0.00008
F16 0.00598 0.01084 0.00307
F17 0.00093 0.00657 0.00783
F18 -0.00187 0.00047 -0.00033
F19 0.00020 -0.00053 0.00030
F20 -0.00041 -0.00055 0.00010
F21 -0.00794 -0.00389 -0.00911
F22 -0.00116 -0.00035 0.00111
F23 0.00100 -0.00016 0.00014
F24 -0.01386 -0.01546 0.01197
F25 0.00004 -0.00031 0.00122
F26 0.00060 0.00060 0.00135
F27 0.00207 -0.00148 0.00210
F28 0.00096 -0.00084 0.00018
F29 -0.00083 0.00095 0.00035
F30 -0.00068 0.00082 0.00206
F31 0.00060 -0.00013 0.00042
F32 -0.00103 0.00038 0.00024
F33 0.00758 0.03183 -0.04536
F34 -0.00092 -0.00208 0.00292
F35 0.00075 -0.00155 -0.00002
F36 0.00063 -0.00265 -0.00436
Ti1 0.00936 -0.00530 0.02258
Ti2 -0.00743 -0.02219 0.01275
Ti3 0.00225 -0.00012 -0.00275
Ti4 0.00188 0.00705 -0.00759
Ti5 0.00010 0.00159 -0.00462
Ti6 0.00147 0.00146 -0.00021
Co1 -0.00050 -0.00026 0.00046
Sb1 0.00055 0.00369 0.00192
Yb1 -0.00165 0.00401 -0.00325
Au1 -0.00140 -0.00436 -0.00094

F33 moved by 0.00213 0.00604 -0.01356; energy -82795.496841
F1 -0.00009 0.00029 -0.00100
F2 -0.00910 0.00287 -0.00821
F3 0.00168 0.00080 -0.00265
F4 0.00053 -0.00014 -0.00044
F5 0.00583 -0.00278 0.00575
F6 0.00036 -0.00080 -0.00048
F7 -0.00015 0.00082 -0.00043
F8 0.00079 0.00003 0.00106
F9 -0.00045 0.00132 0.00090
F10 -0.00091 0.00071 0.00106
F11 0.00000 0.00030 0.00008
F12 -0.00019 0.00047 0.00105
F13 -0.00036 -0.00027 -0.00098
F14 -0.00111 -0.00022 -0.00186
F15 0.00029 -0.00138 -0.00177
F16 -0.00647 -0.00959 -0.00529
F17 -0.00530 -0.00617 -0.00172
F18 -0.00049 0.00044 -0.00232
F19 0.00062 0.00081 0.00039
F20 -0.00058 0.00036 -0.00091
F21 0.00929 0.00742 0.00368
F22 -0.00246 -0.00233 -0.00103
F23 0.00175 -0.00026 -0.00087
F24 0.01233 0.01490 -0.00942
F25 0.00047 0.00031 -0.00116
F26 0.00012 0.00042 0.00040
F27 -0.00089 0.00094 -0.00192
F28 0.00034 0.00122 -0.00087
F29 -0.00173 -0.00033 -0.00043
F30 0.00557 0.00107 0.00097
F31 0.00045 -0.00010 -0.00049
F32 -0.00173 0.00000 -0.00180
F33 -0.00835 -0.03178 0.04575
F34 0.00070 0.00208 -0.00218
F35 0.00211 -0.00118 -0.00312
F36 0.00147 0.00099 0.00481
Ti1 -0.01005 0.00000 -0.02604
Ti2 0.00855 0.02500 -0.01331
Ti3 0.00137 -0.00003 0.00247
Ti4 -0.00098 -0.00235 0.00840
Ti5 -0.00199 -0.00495 0.00547
Ti6 0.00188 0.00240 0.00425
Co1 -0.00027 -0.00061 -0.00027
Sb1 0.00089 -0.00192 -0.00357
Yb1 -0.00168 0.00210 0.00453
Au1 -0.00207 -0.00086 0.00358

F34 moved by 0.01500 0.00004 0.00010; energy -82795.496113
F1 -0.00012 0.00071 -0.00042
F2 -0.00011 0.00064 -0.00135
F3 0.00167 0.00035 -0.00239
F4 -0.00051 -0.00204 -0.00133
F5 -0.00016 0.00105 -0.00047
F6 0.00041 -0.00080 -0.00069
F7 0.00096 -0.00079 -0.00013
F8 0.00040 -0.00045 -0.00073
F9 -0.00135 -0.00278 -0.00224
F10 -0.00046 -0.00011 -0.00001
F11 -0.00098 -0.00092 0.00067
F12 -0.00002 -0.00089 0.00013
F13 0.00037 0.00148 -0.00035
F14 -0.00931 -0.00324 0.00635
F15 0.00068 -0.00208 -0.00023
F16 -0.00048 0.00232 -0.00184
F17 -0.00115 -0.00012 0.00101
F18 -0.00107 0.00094 -0.00182
F19 0.01023 0.01482 0.00524
F20 0.00018 -0.00112 -0.00085
F21 0.00237 0.00274 -0.00478
F22 -0.00115 -0.00012 0.00038
F23 0.00141 0.00046 -0.00001
F24 0.00020 0.00057 -0.00096
F25 0.01877 -0.01025 -0.01086
F26 0.00031 0.00118 0.00143
F27 -0.00068 0.00018 -0.00191
F28 -0.00496 0.00211 0.00217
F29 -0.00158 0.00000 -0.00035
F30 0.00203 0.00094 0.00039
F31 -0.00065 -0.00142 -0.00049
F32 -0.00133 0.00069 -0.00094
F33 -0.00076 0.00098 -0.00036
F34 -0.15377 -0.10745 0.16740
F35 0.01670 -0.00304 -0.01596
F36 0.00046 -0.00013 0.00011
Ti1 -0.00085 -0.00440 0.00495
Ti2 0.00069 -0.00423 0.00237
Ti3 0.00178 -0.00315 -0.00062
Ti4 0.00057 0.00090 0.00587
Ti5 0.12844 0.10437 -0.15629
Ti6 0.00234 0.00360 0.00267
Co1 -0.00159 -0.00324 -0.00338
Sb1 0.00082 0.00604 0.00212
Yb1 -0.00656 0.00903 0.00486
Au1 -0.00214 -0.00331 0.00370

F34 moved by -0.01500 -0.00004 -0.00010; energy -82795.496130
F1 0.00007 -0.00016 -0.00047
F2 0.00101 -0.00264 0.00188
F3 -0.00161 -0.00064 0.00181
F4 -0.00017 -0.00147 0.00001
F5 -0.00042 -0.00054 0.00136
F6 -0.00007 0.00000 0.00048
F7 -0.00129 0.00176 -0.00139
F8 0.00091 0.00030 0.00168
F9 0.00114 0.00199 0.00215
F10 -0.00116 0.00075 0.00105
F11 0.00105 0.00074 -0.00135
F12 0.00001 -0.00010 0.00080
F13 0.00054 0.00074 0.00119
F14 0.00877 0.00323 -0.00710
F15 -0.00058 -0.00017 -0.00147
F16 0.00015 -0.00083 -0.00029
F17 -0.00328 0.00039 0.00505
F18 -0.00129 -0.00002 -0.00084
F19 -0.00934 -0.01432 -0.00456
F20 -0.00117 0.00093 0.00003
F21 -0.00124 0.00062 -0.00070
F22 -0.00258 -0.00270 -0.00035
F23 0.00136 -0.00088 -0.00074
F24 -0.00126 -0.00055 0.00313
F25 -0.01799 0.01007 0.01056
F26 0.00041 -0.00016 0.00030
F27 0.00184 -0.00071 0.00209
F28 0.00623 -0.00173 -0.00282
F29 -0.00098 0.00063 0.00028
F30 0.00304 0.00095 0.00274
F31 0.00170 0.00119 0.00042
F32 -0.00143 -0.00032 -0.00062
F33 -0.00033 -0.00064 0.00076
F34 0.15083 0.10254 -0.15869
F35 -0.01372 0.00028 0.01287
F36 0.00165 -0.00160 0.00036
Ti1 0.00094 -0.00059 -0.00785
Ti2 -0.00011 0.00604 -0.00295
Ti3 0.00184 0.00301 0.00037
Ti4 0.00029 0.00379 -0.00501
Ti5 -0.12806 -0.10273 0.14927
Ti6 0.00101 0.00024 0.00136
Co1 0.00084 0.00240 0.00358
Sb1 0.00061 -0.00422 -0.00378
Yb1 0.00320 -0.00295 -0.00351
Au1 -0.00133 -0.00190 -0.00107

F34 moved by -0.00138 0.01494 0.00002; energy -82795.496626
F1 -0.00031 0.00274 -0.00111
F2 -0.00014 0.00041 -0.00137
F3 0.00111 -0.00013 -0.00182
F4 -0.00042 -0.00178 -0.00112
F5 0.00011 0.00059 -0.00091
F6 0.00008 -0.00018 -0.00019
F7 0.00040 0.00030 0.00097
F8 0.00058 -0.00027 0.00024
F9 0.00048 -0.00113 0.00557
F10 -0.00081 -0.00014 0.00052
F11 -0.00057 -0.00036 0.00068
F12 -0.00006 -0.00027 0.00061
F13 0.00021 0.00105 -0.00054
F14 -0.00297 -0.00767 0.00032
F15 -0.00009 -0.00111 0.00055
F16 -0.00003 0.00536 -0.00394
F17 -0.00103 -0.00040 0.00088
F18 -0.00032 0.00135 -0.00265
F19 0.01035 0.00857 0.00089
F20 -0.00025 -0.00057 -0.00043
F21 0.00046 0.00186 -0.00471
F22 -0.00046 0.00133 0.00057
F23 0.00104 0.00099 0.00004
F24 0.00039 0.00074 -0.00148
F25 -0.00491 -0.00837 0.00888
F26 0.00067 0.00181 0.00166
F27 -0.00017 -0.00011 -0.00134
F28 -0.00022 0.01196 -0.00717
F29 -0.00112 0.00071 -0.00007
F30 0.00165 0.00064 0.00019
F31 0.00022 -0.00049 0.00022
F32 -0.00177 0.00098 -0.00182
F33 -0.00140 0.00118 -0.00166
F34 -0.09212 -0.09296 0.10624
F35 0.01118 0.00060 -0.01591
F36 -0.00002 0.00054 -0.00001
Ti1 0.00050 -0.00214 0.00632
Ti2 -0.00036 -0.00721 0.00559
Ti3 0.00189 -0.00995 0.00170
Ti4 0.00046 0.00116 0.00542
Ti5 0.08158 0.08458 -0.10000
Ti6 0.00228 0.00049 0.00107
Co1 -0.00103 -0.00462 -0.00313
Sb1 0.00081 0.00315 -0.00255
Yb1 -0.00365 0.01019 0.00081
Au1 -0.00215 -0.00338 0.00407

F34 moved by 0.00138 -0.01494 -0.00002; energy -82795.496619
F1 0.00027 -0.00218 0.00021
F2 0.00104 -0.00242 0.00192
F3 -0.00107 -0.00017 0.00128
F4 -0.00026 -0.00174 -0.00019
F5 -0.00071 -0.00006 0.00182
F6 0.00025 -0.00062 -0.00001
F7 -0.00074 0.00065 -0.00252
F8 0.00073 0.00011 0.00071
F9 -0.00068 0.00036 -0.00550
F10 -0.00081 0.00079 0.00052
F11 0.00065 0.00018 -0.00136
F12 0.00005 -0.00073 0.00033
F13 0.00070 0.00117 0.00139
F14 0.00241 0.00776 -0.00102
F15 0.00016 -0.00111 -0.00226
F16 -0.00031 -0.00406 0.00189
F17 -0.00340 0.00068 0.00520
F18 -0.00204 -0.00044 0.00000
F19 -0.00932 -0.00826 -0.00030
F20 -0.00075 0.00040 -0.00038
F21 0.00072 0.00154 -0.00085
F22 -0.00330 -0.00419 -0.00053
F23 0.00173 -0.00141 -0.00079
F24 -0.00146 -0.00074 0.00371
F25 0.00548 0.00846 -0.00885
F26 0.00005 -0.00081 0.00007
F27 0.00135 -0.00043 0.00155
F28 0.00154 -0.01139 0.00628
F29 -0.00143 -0.00007 0.00000
F30 0.00342 0.00126 0.00296
F31 0.00085 0.00029 -0.00030
F32 -0.00099 -0.00061 0.00025
F33 0.00034 -0.00085 0.00212
F34 0.08948 0.09414 -0.10327
F35 -0.00843 -0.00319 0.01290
F36 0.00215 -0.00230 0.00049
Ti1 -0.00046 -0.00292 -0.00928
Ti2 0.00099 0.00915 -0.00632
Ti3 0.00173 0.00983 -0.00195
Ti4 0.00042 0.00356 -0.00464
Ti5 -0.08127 -0.08941 0.09856
Ti6 0.00107 0.00332 0.00298
Co1 0.00028 0.00384 0.00335
Sb1 0.00064 -0.00134 0.00093
Yb1 0.00030 -0.00418 0.00043
Au1 -0.00133 -0.00182 -0.00146

F34 moved by -0.00213 -0.00604 0.01356; energy -82795.494518
F1 0.00017 -0.00145 -0.00025
F2 0.00190 -0.00499 0.00415
F3 -0.00292 -0.00147 0.00523
F4 0.00003 -0.00110 0.00092
F5 -0.00026 -0.00149 0.00206
F6 -0.00049 0.00063 0.00141
F7 -0.00217 0.00257 -0.00305
F8 0.00132 0.00087 0.00360
F9 -0.00043 0.01131 0.01563
F10 -0.00179 0.00144 0.00169
F11 0.00188 0.00182 -0.00222
F12 -0.00007 0.00036 0.00111
F13 0.00059 0.00033 0.00215
F14 0.00892 0.00592 0.02640
F15 -0.00094 0.00142 -0.00151
F16 -0.00013 -0.00344 0.00033
F17 -0.00473 0.00081 0.00785
F18 -0.00209 -0.00076 0.00020
F19 -0.00837 -0.01221 -0.01369
F20 -0.00146 0.00197 0.00072
F21 0.00009 -0.00108 0.00314
F22 -0.00351 -0.00441 -0.00077
F23 0.00240 -0.00156 -0.00194
F24 -0.00234 -0.00137 0.00589
F25 -0.01177 0.01375 -0.00110
F26 -0.00051 -0.00102 -0.00137
F27 0.00305 -0.00141 0.00467
F28 0.00555 -0.01523 0.00284
F29 -0.00049 0.00119 0.00082
F30 0.00403 0.00096 0.00446
F31 0.00241 0.00256 0.00066
F32 -0.00109 -0.00107 0.00010
F33 0.00009 -0.00283 0.00260
F34 0.20415 0.15993 -0.29699
F35 -0.01450 -0.00038 0.02321
F36 0.00233 -0.00260 0.00048
Ti1 -0.00015 0.00254 -0.01736
Ti2 0.00086 0.01309 -0.00573
Ti3 0.00163 0.01193 0.00047
Ti4 0.00049 0.00599 -0.01266
Ti5 -0.18397 -0.16104 0.24790
Ti6 0.00086 -0.00242 -0.00058
Co1 0.00107 0.00327 0.00663
Sb1 0.00186 -0.01057 -0.00527
Yb1 -0.00067 -0.00948 -0.00834
Au1 -0.00082 -0.00128 -0.00445

F34 moved by 0.00213 0.00604 -0.01356; energy -82795.494390
F1 -0.00022 0.00202 -0.00064
F2 -0.00101 0.00301 -0.00364
F3 0.00299 0.00118 -0.00583
F4 -0.00072 -0.00243 -0.00226
F5 -0.00033 0.00200 -0.00118
F6 0.00082 -0.00142 -0.00161
F7 0.00184 -0.00162 0.00148
F8 -0.00001 -0.00102 -0.00263
F9 0.00025 -0.01179 -0.01528
F10 0.00016 -0.00080 -0.00066
F11 -0.00180 -0.00198 0.00152
F12 0.00005 -0.00137 -0.00018
F13 0.00032 0.00191 -0.00132
F14 -0.00982 -0.00611 -0.02812
F15 0.00102 -0.00366 -0.00013
F16 -0.00021 0.00491 -0.00251
F17 0.00031 -0.00054 -0.00180
F18 -0.00029 0.00168 -0.00285
F19 0.00924 0.01258 0.01474
F20 0.00048 -0.00218 -0.00153
F21 0.00106 0.00450 -0.00871
F22 -0.00023 0.00159 0.00080
F23 0.00036 0.00114 0.00120
F24 0.00129 0.00138 -0.00374
F25 0.01238 -0.01408 0.00138
F26 0.00124 0.00203 0.00312
F27 -0.00189 0.00087 -0.00453
F28 -0.00437 0.01577 -0.00351
F29 -0.00206 -0.00055 -0.00089
F30 0.00103 0.00093 -0.00133
F31 -0.00136 -0.00280 -0.00072
F32 -0.00166 0.00145 -0.00165
F33 -0.00116 0.00313 -0.00215
F34 -0.22203 -0.17206 0.31532
F35 0.01774 -0.00235 -0.02706
F36 -0.00023 0.00087 -0.00001
Ti1 0.00020 -0.00761 0.01452
Ti2 -0.00026 -0.01124 0.00521
Ti3 0.00200 -0.01209 -0.00079
Ti4 0.00037 -0.00131 0.01360
Ti5 0.19967 0.16970 -0.26409
Ti6 0.00250 0.00625 0.00456
Co1 -0.00184 -0.00409 -0.00643
Sb1 -0.00040 0.01240 0.00374
Yb1 -0.00275 0.01577 0.00958
Au1 -0.00267 -0.00396 0.00709

F35 moved by 0.01500 0.00004 0.00010; energy -82795.496700
F1 0.00058 -0.00225 0.00110
F2 -0.00010 0.00084 -0.00140
F3 0.00813 0.00053 -0.00777
F4 -0.00043 -0.00222 -0.00169
F5 -0.00023 0.00056 -0.00017
F6 0.00066 -0.00132 -0.00065
F7 -0.00040 0.00019 -0.00181
F8 0.00043 -0.00026 -0.00061
F9 0.00007 -0.00111 -0.00121
F10 -0.00063 0.00016 -0.00013
F11 0.00027 -0.00030 -0.00124
F12 0.00009 -0.00109 -0.00028
F13 0.00069 0.00192 0.00151
F14 0.03586 0.01439 0.00518
F15 0.00245 -0.00339 0.00138
F16 -0.00014 0.00137 -0.00164
F17 -0.00162 0.00006 0.00188
F18 -0.00203 -0.00063 0.00008
F19 -0.00473 -0.00458 -0.00288
F20 0.00415 -0.00431 -0.00210
F21 0.00067 0.00290 -0.00462
F22 -0.00200 -0.00166 -0.00030
F23 0.00152 -0.00096 0.00038
F24 0.00056 0.00061 -0.00140
F25 -0.01446 0.00079 0.00712
F26 0.00088 -0.00028 0.00166
F27 -0.00227 0.00135 0.00013
F28 0.01285 -0.01124 -0.00339
F29 -0.00206 -0.00086 -0.00029
F30 0.00217 0.00103 0.00084
F31 -0.00280 -0.00217 0.00068
F32 0.00048 0.00139 0.00149
F33 -0.00067 0.00056 -0.00038
F34 0.01492 0.01112 -0.00990
F35 -0.07591 0.00637 0.04923
F36 0.00094 -0.00078 -0.00007
Ti1 -0.00004 -0.00474 0.00318
Ti2 0.00031 -0.00047 0.00242
Ti3 -0.00097 0.00738 -0.00683
Ti4 -0.00267 -0.00038 0.00639
Ti5 0.01922 -0.00634 -0.02731
Ti6 0.00069 0.00772 0.00047
Co1 -0.00009 0.00201 0.00097
Sb1 0.00044 0.00272 0.00353
Yb1 0.00662 -0.01158 -0.01316
Au1 -0.00138 -0.00303 0.00169

F35 moved by -0.01500 -0.00004 -0.00010; energy -82795.496650
F1 -0.00061 0.00280 -0.00199
F2 0.00101 -0.00284 0.00193
F3 -0.00791 -0.00070 0.00695
F4 -0.00024 -0.00128 0.00037
F5 -0.00036 -0.00003 0.00106
F6 -0.00032 0.00051 0.00043
F7 0.00003 0.00078 0.00024
F8 0.00087 0.00010 0.00157
F9 -0.00030 0.00038 0.00124
F10 -0.00099 0.00049 0.00116
F11 -0.00032 0.00014 0.00053
F12 -0.00012 0.00009 0.00121
F13 0.00024 0.00032 -0.00064
F14 -0.03696 -0.01498 -0.00598
F15 -0.00232 0.00099 -0.00309
F16 -0.00021 0.00010 -0.00047
F17 -0.00281 0.00021 0.00419
F18 -0.00029 0.00151 -0.00273
F19 0.00562 0.00481 0.00351
F20 -0.00504 0.00405 0.00124
F21 0.00050 0.00047 -0.00092
F22 -0.00176 -0.00112 0.00033
F23 0.00137 0.00058 -0.00109
F24 -0.00162 -0.00060 0.00360
F25 0.01508 -0.00038 -0.00754
F26 -0.00003 0.00124 0.00006
F27 0.00350 -0.00195 0.00022
F28 -0.01178 0.01187 0.00290
F29 -0.00051 0.00147 0.00021
F30 0.00290 0.00086 0.00230
F31 0.00394 0.00203 -0.00068
F32 -0.00324 -0.00100 -0.00306
F33 -0.00042 -0.00022 0.00080
F34 -0.01538 -0.01120 0.01068
F35 0.08027 -0.00743 -0.05447
F36 0.00117 -0.00096 0.00054
Ti1 0.00009 -0.00027 -0.00609
Ti2 0.00027 0.00229 -0.00304
Ti3 0.00446 -0.00760 0.00657
Ti4 0.00341 0.00507 -0.00555
Ti5 -0.02207 0.00234 0.03074
Ti6 0.00263 -0.00383 0.00359
Co1 -0.00072 -0.00278 -0.00077
Sb1 0.00108 -0.00097 -0.00515
Yb1 -0.01004 0.01678 0.01422
Au1 -0.00208 -0.00214 0.00092

F35 moved by -0.00138 0.01494 0.00002; energy -82795.496151
F1 -0.00135 0.00691 -0.00323
F2 0.00086 -0.00234 0.00068
F3 -0.00289 -0.00454 0.00263
F4 -0.00047 -0.00238 -0.00043
F5 -0.00018 0.00008 0.00016
F6 -0.00117 0.00250 0.00122
F7 0.00034 0.00028 0.00072
F8 0.00084 0.00019 0.00137
F9 -0.00016 -0.00040 0.00048
F10 -0.00089 0.00038 0.00108
F11 -0.00055 -0.00024 0.00085
F12 -0.00012 -0.00001 0.00131
F13 -0.00147 -0.00075 -0.00369
F14 0.00227 -0.00340 -0.00631
F15 -0.00355 0.00468 -0.00151
F16 -0.00004 0.00142 -0.00208
F17 -0.00166 0.00004 0.00209
F18 -0.00291 0.00612 -0.00305
F19 -0.00252 -0.00372 0.00814
F20 -0.00707 0.00728 0.00323
F21 0.00058 0.00149 -0.00294
F22 -0.00122 -0.00010 0.00065
F23 0.00092 0.00130 0.00077
F24 -0.00088 -0.00054 0.00170
F25 0.00545 0.02743 -0.03571
F26 0.00100 0.00161 0.00240
F27 0.00577 -0.00275 0.00901
F28 -0.00536 0.00132 0.00506
F29 0.00133 0.00450 0.00087
F30 0.00219 0.00088 0.00111
F31 0.00518 0.00487 0.00058
F32 -0.00061 0.00254 -0.00111
F33 -0.00069 0.00003 -0.00002
F34 -0.00308 0.00079 0.00286
F35 0.01432 -0.14450 0.02523
F36 0.00076 -0.00041 0.00042
Ti1 -0.00004 -0.00141 -0.00013
Ti2 0.00007 -0.00088 0.00020
Ti3 0.00365 -0.01383 -0.00247
Ti4 0.00058 0.01121 -0.00149
Ti5 0.01917 0.04588 -0.02706
Ti6 0.00256 -0.01410 0.00170
Co1 -0.00067 -0.00205 -0.00377
Sb1 0.00092 0.00060 -0.00484
Yb1 -0.02656 0.07155 0.01746
Au1 -0.00261 -0.00748 0.00590

F35 moved by 0.00138 -0.01494 -0.00002; energy -82795.496172
F1 0.00133 -0.00650 0.00240
F2 0.00005 0.00033 -0.00017
F3 0.00308 0.00482 -0.00344
F4 -0.00022 -0.00110 -0.00091
F5 -0.00040 0.00045 0.00072
F6 0.00155 -0.00338 -0.00147
F7 -0.00070 0.00068 -0.00230
F8 0.00045 -0.00034 -0.00046
F9 -0.00006 -0.00035 -0.00049
F10 -0.00072 0.00027 -0.00007
F11 0.00060 0.00007 -0.00156
F12 0.00010 -0.00099 -0.00039
F13 0.00235 0.00295 0.00448
F14 -0.00219 0.00329 0.00598
F15 0.00398 -0.00800 -0.00023
F16 -0.00030 0.00006 -0.00002
F17 -0.00274 0.00022 0.00393
F18 0.00045 -0.00505 0.00042
F19 0.00332 0.00376 -0.00754
F20 0.00666 -0.00778 -0.00429
F21 0.00060 0.00191 -0.00266
F22 -0.00251 -0.00270 -0.00061
F23 0.00187 -0.00173 -0.00147
F24 -0.00018 0.00056 0.00049
F25 -0.00460 -0.02815 0.03659
F26 -0.00021 -0.00064 -0.00063
F27 -0.00448 0.00164 -0.00835
F28 0.00657 -0.00115 -0.00563
F29 -0.00390 -0.00393 -0.00098
F30 0.00286 0.00100 0.00199
F31 -0.00351 -0.00484 -0.00034
F32 -0.00212 -0.00217 -0.00042
F33 -0.00039 0.00032 0.00042
F34 0.00312 -0.00058 -0.00235
F35 -0.01432 0.14683 -0.02813
F36 0.00135 -0.00132 0.00005
Ti1 0.00009 -0.00361 -0.00265
Ti2 0.00052 0.00267 -0.00083
Ti3 -0.00001 0.01396 0.00201
Ti4 0.00024 -0.00645 0.00236
Ti5 -0.02156 -0.04899 0.02838
Ti6 0.00060 0.01824 0.00249
Co1 -0.00010 0.00134 0.00398
Sb1 0.00055 0.00120 0.00335
Yb1 0.02386 -0.06909 -0.01840
Au1 -0.00086 0.00233 -0.00320

F35 moved by -0.00213 -0.00604 0.01356; energy -82795.495927
F1 -0.00020 0.00098 -0.00172
F2 0.00199 -0.00465 0.00399
F3 -0.00708 0.00181 0.00586
F4 0.00076 0.00019 0.00175
F5 -0.00049 -0.00016 0.00205
F6 0.00027 -0.00070 -0.00013
F7 0.00030 0.00113 0.00098
F8 0.00090 0.00015 0.00200
F9 -0.00046 0.00083 0.00213
F10 -0.00107 0.00065 0.00152
F11 -0.00060 0.00048 0.00136
F12 -0.00032 0.00099 0.00194
F13 0.00167 -0.00254 0.00529
F14 -0.01791 -0.00599 -0.01388
F15 -0.00116 0.00018 -0.00439
F16 -0.00042 -0.00094 0.00121
F17 -0.00379 0.00021 0.00596
F18 0.00188 -0.00186 -0.00404
F19 0.00191 0.01188 0.01526
F20 -0.00171 0.00181 -0.00069
F21 0.00049 -0.00106 0.00152
F22 -0.00177 -0.00116 0.00061
F23 0.00283 0.00061 -0.00277
F24 -0.00262 -0.00094 0.00681
F25 0.00578 -0.04558 0.02027
F26 -0.00110 0.00138 -0.00180
F27 0.00507 0.00433 0.01070
F28 -0.00634 0.01291 -0.00466
F29 -0.00183 -0.00053 -0.00036
F30 0.00366 0.00063 0.00355
F31 0.00174 0.00068 -0.00172
F32 -0.00372 -0.00204 -0.00480
F33 -0.00016 -0.00045 0.00174
F34 -0.01488 -0.01692 0.01821
F35 0.06020 0.08643 -0.14876
F36 0.00141 -0.00122 0.00093
Ti1 -0.00003 0.00229 -0.01257
Ti2 0.00041 0.00428 -0.00772
Ti3 0.00100 -0.00377 0.01374
Ti4 -0.00231 0.00367 -0.01584
Ti5 -0.03366 -0.02008 0.08130
Ti6 0.00275 0.00133 0.00530
Co1 -0.00103 -0.00630 -0.00104
Sb1 0.00149 -0.00283 -0.00809
Yb1 0.00858 -0.02370 0.02013
Au1 -0.00040 0.00365 -0.00105

F35 moved by 0.00213 0.00604 -0.01356; energy -82795.496014
F1 0.00018 -0.00054 0.00085
F2 -0.00106 0.00260 -0.00345
F3 0.00758 -0.00126 -0.00694
F4 -0.00146 -0.00368 -0.00307
F5 -0.00010 0.00069 -0.00116
F6 0.00009 -0.00015 -0.00009
F7 -0.00067 -0.00016 -0.00254
F8 0.00041 -0.00030 -0.00105
F9 0.00023 -0.00154 -0.00210
F10 -0.00055 0.00001 -0.00049
F11 0.00061 -0.00064 -0.00205
F12 0.00030 -0.00197 -0.00100
F13 -0.00083 0.00482 -0.00459
F14 0.01782 0.00549 0.01324
F15 0.00160 -0.00378 0.00251
F16 0.00008 0.00239 -0.00329
F17 -0.00065 0.00006 0.00013
F18 -0.00426 0.00275 0.00143
F19 -0.00104 -0.01139 -0.01424
F20 0.00133 -0.00234 -0.00042
F21 0.00069 0.00442 -0.00705
F22 -0.00197 -0.00165 -0.00057
F23 0.00002 -0.00104 0.00202
F24 0.00155 0.00094 -0.00457
F25 -0.00429 0.04418 -0.02055
F26 0.00188 -0.00041 0.00350
F27 -0.00366 -0.00590 -0.00977
F28 0.00761 -0.01255 0.00388
F29 -0.00070 0.00116 0.00027
F30 0.00141 0.00126 -0.00041
F31 0.00038 -0.00025 0.00215
F32 0.00097 0.00240 0.00325
F33 -0.00092 0.00079 -0.00131
F34 0.01439 0.01632 -0.01691
F35 -0.05162 -0.08636 0.13701
F36 0.00070 -0.00052 -0.00046
Ti1 0.00009 -0.00727 0.00962
Ti2 0.00019 -0.00241 0.00704
Ti3 0.00257 0.00391 -0.01402
Ti4 0.00306 0.00122 0.01665
Ti5 0.02620 0.01547 -0.07353
Ti6 0.00036 0.00261 -0.00106
Co1 0.00024 0.00548 0.00128
Sb1 0.00001 0.00454 0.00645
Yb1 -0.01566 0.03146 -0.01814
Au1 -0.00307 -0.00885 0.00363

F36 moved by 0.01500 0.00004 0.00010; energy -82795.495128
F1 -0.00032 0.00160 -0.00058
F2 0.00145 0.00144 -0.00023
F3 0.00026 -0.00006 -0.00021
F4 0.00274 0.00068 0.00324
F5 0.02572 -0.01290 -0.00943
F6 0.00006 -0.00032 0.00009
F7 -0.00106 0.00007 -0.00110
F8 0.00069 -0.00083 0.00115
F9 -0.00018 -0.00204 -0.00019
F10 -0.00097 -0.00059 0.00070
F11 -0.00058 -0.00499 0.00117
F12 -0.00069 -0.00036 0.00022
F13 0.00102 0.00175 0.00022
F14 -0.00030 -0.00024 -0.00032
F15 -0.00005 -0.00099 0.00014
F16 -0.00320 -0.00504 0.01762
F17 -0.00076 -0.00044 0.00067
F18 -0.00054 0.00050 -0.00235
F19 -0.00003 -0.00142 -0.00049
F20 -0.00043 -0.00035 0.00012
F21 0.00064 0.00009 -0.00258
F22 0.04492 0.01569 0.00481
F23 0.00124 0.00009 -0.00041
F24 0.00701 -0.00019 -0.01410
F25 0.00043 -0.00062 0.00034
F26 -0.00187 -0.00195 -0.00546
F27 0.00083 -0.00007 0.00032
F28 0.00084 -0.00104 -0.00041
F29 -0.00124 0.00036 0.00001
F30 0.00157 0.00030 0.00002
F31 0.00056 -0.00008 0.00025
F32 -0.00184 -0.00010 -0.00197
F33 -0.00860 -0.00489 -0.00378
F34 -0.00070 -0.00116 0.00120
F35 0.00130 -0.00166 -0.00132
F36 -0.28275 0.16210 -0.02515
Ti1 -0.00209 0.00107 0.00745
Ti2 0.22650 -0.15530 0.02212
Ti3 0.00414 0.00017 0.00505
Ti4 -0.00687 -0.00381 0.00066
Ti5 -0.00031 0.00194 -0.00034
Ti6 0.00195 0.00133 0.00031
Co1 -0.00887 0.00344 0.00358
Sb1 0.00415 0.00802 -0.00320
Yb1 -0.00172 0.00353 -0.00066
Au1 -0.00203 -0.00266 0.00291

F36 moved by -0.01500 -0.00004 -0.00010; energy -82795.495017
F1 0.00027 -0.00106 -0.00031
F2 -0.00055 -0.00347 0.00080
F3 -0.00020 -0.00024 -0.00038
F4 -0.00342 -0.00421 -0.00454
F5 -0.02676 0.01378 0.01053
F6 0.00028 -0.00048 -0.00030
F7 0.00074 0.00091 -0.00042
F8 0.00061 0.00071 -0.00021
F9 -0.00005 0.00133 0.00022
F10 -0.00063 0.00126 0.00034
F11 0.00060 0.00480 -0.00181
F12 0.00070 -0.00054 0.00069
F13 -0.00011 0.00046 0.00062
F14 -0.00031 0.00029 -0.00063
F15 0.00014 -0.00125 -0.00184
F16 0.00312 0.00650 -0.02015
F17 -0.00370 0.00073 0.00544
F18 -0.00184 0.00041 -0.00029
F19 0.00084 0.00169 0.00116
F20 -0.00056 0.00017 -0.00094
F21 0.00052 0.00331 -0.00297
F22 -0.04858 -0.01893 -0.00506
F23 0.00155 -0.00051 -0.00034
F24 -0.00803 0.00020 0.01644
F25 0.00007 0.00062 -0.00028
F26 0.00255 0.00301 0.00726
F27 0.00033 -0.00047 -0.00015
F28 0.00046 0.00142 -0.00028
F29 -0.00131 0.00028 -0.00008
F30 0.00351 0.00160 0.00314
F31 0.00050 -0.00014 -0.00033
F32 -0.00091 0.00048 0.00042
F33 0.00769 0.00507 0.00422
F34 0.00049 0.00113 -0.00042
F35 0.00155 -0.00106 -0.00182
F36 0.30072 -0.17776 0.02773
Ti1 0.00229 -0.00618 -0.01052
Ti2 -0.24194 0.17124 -0.02459
Ti3 -0.00056 -0.00030 -0.00540
Ti4 0.00770 0.00856 0.00022
Ti5 -0.00156 -0.00529 0.00117
Ti6 0.00140 0.00252 0.00375
Co1 0.00812 -0.00410 -0.00332
Sb1 -0.00267 -0.00647 0.00155
Yb1 -0.00162 0.00256 0.00198
Au1 -0.00144 -0.00254 -0.00030

F36 moved by -0.00138 0.01494 0.00002; energy -82795.495845
F1 0.00032 -0.00162 0.00009
F2 0.00138 -0.00402 0.00309
F3 -0.00030 -0.00054 -0.00001
F4 -0.00284 -0.00503 -0.00400
F5 -0.01406 0.01457 0.00907
F6 0.00028 -0.00039 -0.00029
F7 0.00073 0.00211 -0.00071
F8 0.00031 0.00150 -0.00078
F9 -0.00024 0.00280 0.00032
F10 -0.00028 0.00225 0.00011
F11 -0.00019 0.00845 -0.00297
F12 0.00256 0.00462 -0.00405
F13 0.00011 0.00039 0.00078
F14 -0.00021 0.00042 -0.00052
F15 0.00029 -0.00134 -0.00199
F16 -0.00450 0.00488 -0.01725
F17 -0.00434 0.00163 0.00723
F18 -0.00247 0.00040 0.00062
F19 0.00119 0.00278 0.00176
F20 -0.00054 0.00007 -0.00105
F21 0.00086 0.00464 -0.00360
F22 -0.01116 -0.02236 -0.00153
F23 0.00093 -0.00043 0.00076
F24 -0.00547 -0.00351 0.01124
F25 -0.00013 0.00101 -0.00042
F26 0.00209 0.00438 0.01197
F27 0.00080 -0.00089 0.00006
F28 0.00026 0.00207 -0.00019
F29 -0.00118 0.00047 0.00001
F30 0.00449 0.00223 0.00429
F31 0.00043 -0.00024 -0.00039
F32 -0.00061 0.00068 0.00135
F33 0.00073 0.02472 0.00933
F34 0.00068 0.00157 -0.00081
F35 0.00153 -0.00088 -0.00176
F36 0.20274 -0.17042 0.02225
Ti1 -0.00366 -0.01284 -0.01511
Ti2 -0.17522 0.14937 -0.02027
Ti3 -0.00029 -0.00077 -0.00915
Ti4 0.00390 0.01098 -0.00087
Ti5 -0.00166 -0.00732 0.00120
Ti6 0.00116 0.00284 0.00381
Co1 0.00697 -0.00560 -0.00524
Sb1 -0.00256 -0.01340 0.00351
Yb1 -0.00161 0.00276 0.00205
Au1 -0.00119 -0.00294 -0.00188

F36 moved by 0.00138 -0.01494 -0.00002; energy -82795.495899
F1 -0.00037 0.00219 -0.00099
F2 -0.00049 0.00200 -0.00258
F3 0.00037 0.00025 -0.00059
F4 0.00217 0.00155 0.00268
F5 0.01346 -0.01395 -0.00818
F6 0.00005 -0.00040 0.00009
F7 -0.00110 -0.00116 -0.00084
F8 0.00099 -0.00165 0.00176
F9 0.00001 -0.00356 -0.00029
F10 -0.00134 -0.00162 0.00093
F11 0.00032 -0.00896 0.00240
F12 -0.00266 -0.00565 0.00511
F13 0.00079 0.00181 0.00004
F14 -0.00040 -0.00038 -0.00044
F15 -0.00021 -0.00089 0.00031
F16 0.00411 -0.00341 0.01490
F17 -0.00009 -0.00136 -0.00115
F18 0.00012 0.00051 -0.00329
F19 -0.00039 -0.00257 -0.00111
F20 -0.00045 -0.00025 0.00023
F21 0.00032 -0.00128 -0.00195
F22 0.00758 0.01961 0.00160
F23 0.00185 0.00003 -0.00151
F24 0.00453 0.00347 -0.00917
F25 0.00065 -0.00103 0.00049
F26 -0.00139 -0.00339 -0.01045
F27 0.00036 0.00036 0.00010
F28 0.00104 -0.00171 -0.00050
F29 -0.00138 0.00017 -0.00008
F30 0.00057 -0.00035 -0.00115
F31 0.00064 0.00002 0.00032
F32 -0.00215 -0.00031 -0.00294
F33 -0.00191 -0.02357 -0.00867
F34 -0.00090 -0.00162 0.00160
F35 0.00132 -0.00185 -0.00138
F36 -0.18970 0.16449 -0.02081
Ti1 0.00364 0.00800 0.01220
Ti2 0.16498 -0.14398 0.01863
Ti3 0.00393 0.00063 0.00895
Ti4 -0.00307 -0.00635 0.00187
Ti5 -0.00020 0.00407 -0.00035
Ti6 0.00219 0.00098 0.00019
Co1 -0.00787 0.00480 0.00556
Sb1 0.00410 0.01528 -0.00528
Yb1 -0.00173 0.00332 -0.00073
Au1 -0.00228 -0.00225 0.00452

F36 moved by -0.00213 -0.00604 0.01356; energy -82795.496872
F1 0.00017 0.00011 0.00045
F2 -0.00009 0.00188 -0.00056
F3 -0.00111 -0.00028 0.00135
F4 0.00143 -0.00088 0.00221
F5 0.00772 -0.00800 -0.00370
F6 -0.00001 -0.00036 0.00037
F7 -0.00095 0.00026 -0.00212
F8 0.00101 -0.00109 0.00109
F9 -0.00004 -0.00145 -0.00035
F10 -0.00123 -0.00083 0.00048
F11 0.00116 -0.00318 -0.00096
F12 -0.00234 -0.00720 0.00391
F13 0.00138 0.00326 0.00157
F14 0.00005 0.00008 0.00020
F15 -0.00011 -0.00125 0.00023
F16 0.01398 -0.00895 0.00290
F17 -0.00144 -0.00020 0.00152
F18 -0.00167 0.00055 -0.00053
F19 0.00018 -0.00027 -0.00007
F20 -0.00021 -0.00090 0.00044
F21 0.00067 0.00090 -0.00321
F22 -0.00430 0.00509 -0.00405
F23 0.00135 0.00022 -0.00032
F24 -0.01109 0.00527 0.00789
F25 0.00030 -0.00050 0.00058
F26 0.00029 0.00408 0.00447
F27 0.00139 -0.00076 0.00165
F28 0.00065 0.00060 -0.00028
F29 -0.00120 0.00030 0.00026
F30 0.00175 0.00069 0.00034
F31 0.00038 -0.00046 0.00044
F32 -0.00110 0.00054 0.00004
F33 -0.00139 -0.00440 -0.00565
F34 -0.00044 -0.00071 0.00086
F35 0.00112 -0.00136 -0.00081
F36 -0.05014 0.05456 -0.04117
Ti1 -0.00017 -0.00051 0.00696
Ti2 0.04389 -0.04175 0.03247
Ti3 0.00136 -0.00198 -0.00296
Ti4 0.00154 -0.00113 -0.00667
Ti5 -0.00051 -0.00027 -0.00083
Ti6 0.00165 0.00294 -0.00114
Co1 -0.00105 -0.00214 0.00365
Sb1 0.00114 0.00884 0.00067
Yb1 -0.00181 0.00419 -0.00244
Au1 -0.00214 -0.00351 0.00089

F36 moved by 0.00213 0.00604 -0.01356; energy -82795.496868
F1 -0.00022 0.00044 -0.00133
F2 0.00097 -0.00382 0.00106
F3 0.00116 -0.00001 -0.00191
F4 -0.00205 -0.00262 -0.00345
F5 -0.00806 0.00836 0.00442
F6 0.00034 -0.00044 -0.00057
F7 0.00059 0.00070 0.00056
F8 0.00030 0.00092 -0.00012
F9 -0.00018 0.00071 0.00037
F10 -0.00040 0.00146 0.00056
F11 -0.00106 0.00296 0.00026
F12 0.00220 0.00597 -0.00282
F13 -0.00046 -0.00100 -0.00072
F14 -0.00065 -0.00003 -0.00114
F15 0.00019 -0.00099 -0.00191
F16 -0.01478 0.01072 -0.00517
F17 -0.00297 0.00046 0.00451
F18 -0.00070 0.00036 -0.00212
F19 0.00063 0.00052 0.00074
F20 -0.00078 0.00071 -0.00125
F21 0.00051 0.00246 -0.00234
F22 0.00074 -0.00781 0.00414
F23 0.00142 -0.00063 -0.00042
F24 0.00979 -0.00509 -0.00558
F25 0.00021 0.00049 -0.00050
F26 0.00044 -0.00314 -0.00282
F27 -0.00022 0.00022 -0.00147
F28 0.00065 -0.00024 -0.00040
F29 -0.00136 0.00033 -0.00033
F30 0.00330 0.00119 0.00276
F31 0.00068 0.00024 -0.00051
F32 -0.00166 -0.00016 -0.00161
F33 0.00027 0.00460 0.00604
F34 0.00022 0.00065 -0.00006
F35 0.00172 -0.00136 -0.00231
F36 0.05146 -0.05486 0.04029
Ti1 0.00022 -0.00441 -0.00970
Ti2 -0.04210 0.04216 -0.03182
Ti3 0.00228 0.00185 0.00269
Ti4 -0.00069 0.00574 0.00749
Ti5 -0.00136 -0.00302 0.00162
Ti6 0.00171 0.00092 0.00515
Co1 0.00026 0.00129 -0.00343
Sb1 0.00031 -0.00695 -0.00228
Yb1 -0.00153 0.00191 0.00371
Au1 -0.00134 -0.00171 0.00175

Ti1 moved by 0.01500 0.00004 0.00010; energy -82795.494086
F1 -0.00006 0.00073 -0.00092
F2 0.01558 0.00278 -0.00077
F3 0.00035 0.00018 -0.00103
F4 -0.00039 -0.00156 -0.00058
F5 0.00724 -0.00767 -0.01644
F6 0.00182 -0.00153 -0.00206
F7 -0.00014 -0.00013 0.00026
F8 -0.00188 0.00093 -0.00055
F9 -0.00552 -0.00097 0.00174
F10 -0.00135 -0.00570 0.00170
F11 -0.00025 -0.00079 0.00023
F12 -0.00060 -0.00131 0.00049
F13 -0.00269 0.00176 -0.00348
F14 -0.00038 -0.00002 -0.00065
F15 0.00019 -0.00084 -0.00108
F16 -0.00561 -0.00058 -0.00484
F17 0.05202 -0.03647 -0.04296
F18 -0.00362 0.00081 -0.00139
F19 0.00056 0.00007 0.00050
F20 -0.00050 0.00025 -0.00069
F21 0.01691 0.01175 -0.01020
F22 -0.00891 -0.00500 0.00006
F23 0.00112 -0.00037 -0.00005
F24 -0.00762 0.00044 0.00395
F25 0.00054 0.00008 -0.00012
F26 0.00048 0.00024 0.00097
F27 0.00071 0.00014 -0.00007
F28 0.00079 -0.00051 -0.00012
F29 0.00034 0.00358 0.00134
F30 0.21420 0.06610 0.11911
F31 0.00076 0.00018 -0.00019
F32 -0.00033 0.00001 0.00001
F33 0.02673 -0.00696 0.01178
F34 -0.00097 0.00042 0.00017
F35 0.00139 -0.00142 -0.00174
F36 -0.00099 -0.00483 -0.00199
Ti1 -0.42396 -0.04745 -0.06162
Ti2 0.08495 0.02830 0.01126
Ti3 0.00220 0.00048 -0.00083
Ti4 -0.00080 -0.00711 0.00482
Ti5 -0.00112 -0.00203 0.00094
Ti6 -0.00137 0.00052 0.00392
Co1 -0.00085 0.00106 -0.00062
Sb1 0.01070 0.01069 -0.00363
Yb1 -0.00164 0.00262 0.00128
Au1 0.03196 -0.00087 -0.00585

Ti1 moved by -0.01500 -0.00004 -0.00010; energy -82795.494129
F1 0.00001 -0.00017 0.00002
F2 -0.01467 -0.00373 0.00071
F3 -0.00027 -0.00047 0.00042
F4 -0.00028 -0.00194 -0.00075
F5 -0.00642 0.00627 0.01567
F6 -0.00149 0.00074 0.00185
F7 -0.00016 0.00108 -0.00176
F8 0.00319 -0.00110 0.00149
F9 0.00537 -0.00004 -0.00169
F10 -0.00018 0.00637 -0.00062
F11 0.00028 0.00059 -0.00088
F12 0.00059 0.00034 0.00045
F13 0.00363 0.00045 0.00429
F14 -0.00023 0.00006 -0.00032
F15 -0.00011 -0.00140 -0.00061
F16 0.00532 0.00210 0.00272
F17 -0.05868 0.03920 0.05348
F18 0.00121 0.00008 -0.00115
F19 0.00023 0.00020 0.00014
F20 -0.00050 -0.00043 -0.00013
F21 -0.01597 -0.01019 0.00704
F22 0.00517 0.00216 -0.00001
F23 0.00165 -0.00005 -0.00069
F24 0.00668 -0.00031 -0.00183
F25 -0.00003 -0.00009 0.00015
F26 0.00024 0.00079 0.00077
F27 0.00045 -0.00066 0.00022
F28 0.00050 0.00089 -0.00057
F29 -0.00290 -0.00294 -0.00142
F30 -0.19337 -0.05847 -0.10385
F31 0.00030 -0.00040 0.00012
F32 -0.00246 0.00036 -0.00159
F33 -0.03312 0.00434 -0.01441
F34 0.00074 -0.00049 0.00064
F35 0.00146 -0.00131 -0.00141
F36 0.00320 0.00312 0.00251
Ti1 0.41529 0.04050 0.04510
Ti2 -0.08507 -0.02712 -0.01234
Ti3 0.00148 -0.00062 0.00056
Ti4 0.00146 0.01175 -0.00382
Ti5 -0.00067 -0.00125 -0.00004
Ti6 0.00473 0.00330 0.00012
Co1 0.00009 -0.00192 0.00081
Sb1 -0.00941 -0.00872 0.00196
Yb1 -0.00169 0.00347 0.00007
Au1 -0.03557 -0.00430 0.00862

Ti1 moved by -0.00138 0.01494 0.00002; energy -82795.493891
F1 -0.00033 -0.00016 -0.00290
F2 0.02222 0.02010 0.00175
F3 -0.00683 -0.00703 0.01439
F4 -0.00118 -0.01284 -0.00068
F5 -0.02393 0.05834 0.03939
F6 0.00285 -0.00516 -0.00675
F7 0.00289 -0.00889 0.00528
F8 0.00025 -0.00613 -0.00279
F9 0.00215 -0.01181 -0.00062
F10 -0.01038 -0.01483 -0.00077
F11 -0.00313 -0.00929 0.00332
F12 0.00023 -0.01430 -0.00147
F13 0.01321 0.02201 0.01138
F14 0.00308 0.00140 0.00492
F15 0.00203 -0.00356 -0.00399
F16 0.00236 0.00108 -0.01405
F17 -0.03593 0.04794 0.03494
F18 0.00203 0.00048 -0.00396
F19 0.00281 -0.00045 0.00568
F20 0.00094 -0.00557 -0.00011
F21 0.01131 0.20703 -0.19658
F22 -0.00824 -0.02001 -0.00591
F23 0.00275 -0.00220 -0.00225
F24 0.00118 -0.00772 0.00989
F25 -0.00144 0.00273 0.00379
F26 -0.00045 -0.00249 -0.00217
F27 0.01084 -0.00820 0.01217
F28 0.00144 -0.00197 0.00117
F29 -0.00429 -0.00414 -0.00390
F30 0.04570 0.03429 0.02343
F31 -0.00225 -0.00393 -0.00080
F32 -0.00269 0.00100 -0.00243
F33 0.04032 0.03356 0.01736
F34 -0.00196 0.00016 0.00578
F35 -0.00082 -0.00046 0.00372
F36 0.00498 -0.01065 -0.00130
Ti1 -0.00450 -0.44907 0.07584
Ti2 -0.02211 0.04754 0.02811
Ti3 -0.00051 0.00499 0.00611
Ti4 -0.03638 0.04828 -0.05881
Ti5 -0.00257 -0.00511 -0.02169
Ti6 0.00072 0.01599 0.01562
Co1 -0.00013 0.01931 -0.00058
Sb1 0.01178 0.05591 -0.00072
Yb1 -0.00157 0.01136 -0.01226
Au1 -0.01642 -0.01751 0.02351

Ti1 moved by 0.00138 -0.01494 -0.00002; energy -82795.493974
F1 0.00029 0.00068 0.00204
F2 -0.02165 -0.02551 0.00143
F3 0.00689 0.00686 -0.01510
F4 0.00041 0.00931 -0.00076
F5 0.02634 -0.06073 -0.04226
F6 -0.00254 0.00442 0.00655
F7 -0.00321 0.00993 -0.00684
F8 0.00102 0.00607 0.00364
F9 -0.00228 0.01109 0.00064
F10 0.00843 0.01514 0.00177
F11 0.00321 0.00914 -0.00406
F12 -0.00028 0.01332 0.00240
F13 -0.01251 -0.02015 -0.01068
F14 -0.00358 -0.00144 -0.00577
F15 -0.00186 0.00109 0.00229
F16 -0.00272 0.00036 0.01196
F17 0.02920 -0.04713 -0.02617
F18 -0.00454 0.00043 0.00149
F19 -0.00203 0.00070 -0.00498
F20 -0.00189 0.00547 -0.00076
F21 -0.00922 -0.19521 0.17775
F22 0.00443 0.01732 0.00606
F23 0.00005 0.00184 0.00166
F24 -0.00231 0.00775 -0.00775
F25 0.00205 -0.00273 -0.00379
F26 0.00127 0.00343 0.00402
F27 -0.00970 0.00751 -0.01191
F28 -0.00014 0.00231 -0.00183
F29 0.00184 0.00493 0.00389
F30 -0.04184 -0.03347 -0.02126
F31 0.00352 0.00382 0.00079
F32 -0.00003 -0.00063 0.00097
F33 -0.04203 -0.03264 -0.01730
F34 0.00173 -0.00020 -0.00499
F35 0.00362 -0.00236 -0.00700
F36 -0.00272 0.00883 0.00183
Ti1 0.00433 0.44245 -0.06551
Ti2 0.02294 -0.04556 -0.02904
Ti3 0.00423 -0.00510 -0.00675
Ti4 0.03782 -0.04383 0.06052
Ti5 0.00074 0.00181 0.02258
Ti6 0.00253 -0.01233 -0.01155
Co1 -0.00067 -0.02022 0.00068
Sb1 -0.01002 -0.05419 -0.00086
Yb1 -0.00224 -0.00492 0.01352
Au1 0.01315 0.01239 -0.02152

Ti1 moved by -0.00213 -0.00604 0.01356; energy -82795.492892
F1 -0.00059 0.00155 -0.00454
F2 -0.02856 -0.00172 0.01240
F3 0.00533 0.00884 -0.01341
F4 0.00160 0.01266 0.00535
F5 0.00314 -0.00961 0.03404
F6 0.00225 -0.00648 -0.00365
F7 -0.00034 0.00549 -0.00027
F8 0.00400 -0.00301 0.01057
F9 -0.00262 0.01001 0.01097
F10 0.00174 0.00647 0.01012
F11 -0.00033 0.00384 0.00239
F12 -0.00023 0.00489 0.00547
F13 -0.00287 0.00371 -0.00443
F14 -0.00695 -0.00259 -0.01127
F15 0.00245 -0.00490 -0.00688
F16 0.00091 -0.00373 -0.00104
F17 -0.06345 0.03222 0.08817
F18 0.00720 0.00068 -0.01244
F19 -0.00189 0.00362 -0.00581
F20 0.00003 0.00032 -0.00200
F21 -0.01513 -0.24307 0.26245
F22 -0.00426 -0.00892 0.00045
F23 0.00661 0.00076 -0.00778
F24 -0.01140 -0.00144 0.02966
F25 0.00164 -0.00022 -0.01041
F26 -0.00373 0.00075 -0.00812
F27 -0.01043 0.00882 -0.01113
F28 -0.00235 0.01036 -0.00619
F29 -0.00713 -0.00870 -0.00442
F30 0.07473 0.01148 0.06954
F31 -0.00169 -0.00239 -0.00300
F32 -0.00579 -0.00126 -0.01326
F33 -0.00279 -0.01433 0.01730
F34 0.00661 0.00745 -0.01332
F35 0.00657 -0.00015 -0.01337
F36 0.00808 -0.00798 0.00571
Ti1 0.03296 0.23505 -0.52931
Ti2 -0.02197 0.04659 -0.02864
Ti3 -0.00259 -0.00434 0.03197
Ti4 0.04861 -0.06543 0.02336
Ti5 -0.00028 -0.01548 0.04515
Ti6 0.00436 0.01406 0.01622
Co1 0.00144 -0.00701 0.00651
Sb1 -0.00603 -0.02587 -0.03485
Yb1 -0.00266 0.00028 0.02597
Au1 -0.01418 0.00872 0.03579

Ti1 moved by 0.00213 0.00604 -0.01356; energy -82795.492784
F1 0.00054 -0.00101 0.00365
F2 0.02936 -0.00470 -0.00885
F3 -0.00533 -0.00910 0.01289
F4 -0.00231 -0.01618 -0.00670
F5 -0.00301 0.00934 -0.03379
F6 -0.00193 0.00570 0.00347
F7 -0.00001 -0.00459 -0.00130
F8 -0.00269 0.00289 -0.00963
F9 0.00247 -0.01086 -0.01109
F10 -0.00340 -0.00587 -0.00918
F11 0.00041 -0.00405 -0.00308
F12 0.00021 -0.00589 -0.00453
F13 0.00373 -0.00152 0.00527
F14 0.00638 0.00266 0.01036
F15 -0.00238 0.00270 0.00520
F16 -0.00124 0.00521 -0.00129
F17 0.05519 -0.02860 -0.07865
F18 -0.00956 0.00021 0.00983
F19 0.00272 -0.00345 0.00653
F20 -0.00103 -0.00048 0.00118
F21 0.01670 0.26924 -0.28899
F22 0.00043 0.00586 -0.00046
F23 -0.00383 -0.00120 0.00702
F24 0.01026 0.00141 -0.02730
F25 -0.00112 0.00021 0.01055
F26 0.00445 0.00023 0.00982
F27 0.01163 -0.00939 0.01137
F28 0.00367 -0.01009 0.00553
F29 0.00458 0.00934 0.00436
F30 -0.06957 -0.00866 -0.06786
F31 0.00278 0.00221 0.00294
F32 0.00301 0.00160 0.01164
F33 0.00260 0.01528 -0.01661
F34 -0.00689 -0.00754 0.01424
F35 -0.00376 -0.00257 0.01028
F36 -0.00582 0.00607 -0.00519
Ti1 -0.03101 -0.26258 0.54258
Ti2 0.02238 -0.04399 0.02821
Ti3 0.00623 0.00437 -0.03218
Ti4 -0.04736 0.06974 -0.02246
Ti5 -0.00162 0.01228 -0.04463
Ti6 -0.00099 -0.01030 -0.01223
Co1 -0.00218 0.00641 -0.00625
Sb1 0.00750 0.02776 0.03344
Yb1 -0.00069 0.00572 -0.02476
Au1 0.01054 -0.01376 -0.03330

Ti2 moved by 0.01500 0.00004 0.00010; energy -82795.493860
F1 0.00045 0.00089 -0.00013
F2 -0.00635 -0.00246 0.00228
F3 -0.00015 -0.00043 0.00000
F4 -0.00295 -0.00299 -0.00121
F5 0.01487 -0.00063 0.01801
F6 0.00008 -0.00020 0.00002
F7 0.00437 -0.00304 0.00233
F8 0.00050 0.00046 0.00017
F9 0.00051 -0.00115 0.00011
F10 -0.00033 0.00100 0.00084
F11 -0.00283 0.00193 0.00132
F12 0.00253 0.00293 -0.00010
F13 0.00004 0.00091 0.00069
F14 -0.00036 -0.00012 -0.00054
F15 0.00026 -0.00114 -0.00091
F16 0.02491 0.00497 -0.02677
F17 -0.00823 -0.00099 0.00574
F18 -0.00114 0.00050 -0.00114
F19 -0.00018 -0.00091 -0.00032
F20 -0.00049 -0.00005 -0.00055
F21 -0.00531 0.00474 -0.00300
F22 0.07073 0.07103 0.01466
F23 0.00565 -0.00155 -0.00622
F24 0.01088 -0.00123 -0.00475
F25 0.00008 -0.00049 0.00012
F26 -0.00085 0.00451 0.00554
F27 0.00070 -0.00082 0.00043
F28 0.00105 0.00021 -0.00025
F29 -0.00099 0.00074 0.00009
F30 0.00013 0.00381 0.00322
F31 0.00065 -0.00006 0.00011
F32 -0.00110 0.00042 -0.00054
F33 0.00306 0.01899 0.00028
F34 0.00031 -0.00062 0.00078
F35 0.00146 -0.00158 -0.00161
F36 0.24365 -0.15697 0.01915
Ti1 0.08497 -0.01658 -0.01886
Ti2 -0.45523 0.05875 -0.00455
Ti3 -0.00500 -0.00223 -0.00191
Ti4 0.00711 0.00636 -0.00823
Ti5 -0.00048 0.00025 0.00030
Ti6 0.00109 0.00143 0.00166
Co1 0.01881 0.01545 0.00516
Sb1 -0.00334 -0.00491 -0.00333
Yb1 -0.00166 0.00343 0.00090
Au1 -0.00187 -0.00253 0.00106

Ti2 moved by -0.01500 -0.00004 -0.00010; energy -82795.493902
F1 -0.00049 -0.00040 -0.00079
F2 0.00722 0.00045 -0.00189
F3 0.00023 0.00021 -0.00065
F4 0.00222 -0.00054 -0.00018
F5 -0.02000 0.00449 -0.01633
F6 0.00027 -0.00062 -0.00025
F7 -0.00474 0.00399 -0.00388
F8 0.00080 -0.00061 0.00078
F9 -0.00074 0.00042 -0.00009
F10 -0.00129 -0.00035 0.00019
F11 0.00285 -0.00208 -0.00201
F12 -0.00254 -0.00391 0.00102
F13 0.00085 0.00129 0.00013
F14 -0.00022 0.00013 -0.00039
F15 -0.00015 -0.00118 -0.00083
F16 -0.02563 -0.00461 0.02712
F17 0.00381 0.00126 0.00034
F18 -0.00122 0.00040 -0.00151
F19 0.00099 0.00114 0.00103
F20 -0.00045 -0.00016 -0.00031
F21 0.00654 -0.00138 -0.00261
F22 -0.07732 -0.07964 -0.01581
F23 -0.00282 0.00112 0.00550
F24 -0.01164 0.00131 0.00593
F25 0.00047 0.00050 -0.00009
F26 0.00168 -0.00351 -0.00376
F27 0.00046 0.00024 -0.00022
F28 0.00026 0.00016 -0.00043
F29 -0.00158 -0.00013 -0.00018
F30 0.00503 -0.00196 -0.00009
F31 0.00049 -0.00010 -0.00017
F32 -0.00166 -0.00005 -0.00103
F33 -0.00283 -0.01632 0.00125
F34 -0.00052 0.00061 0.00000
F35 0.00137 -0.00113 -0.00157
F36 -0.22477 0.14112 -0.01696
Ti1 -0.08569 0.01224 0.01637
Ti2 0.44565 -0.04205 -0.00019
Ti3 0.00853 0.00222 0.00160
Ti4 -0.00600 -0.00169 0.00926
Ti5 -0.00139 -0.00360 0.00054
Ti6 0.00224 0.00244 0.00250
Co1 -0.01956 -0.01641 -0.00505
Sb1 0.00481 0.00663 0.00171
Yb1 -0.00189 0.00268 0.00049
Au1 -0.00160 -0.00264 0.00159

Ti2 moved by -0.00138 0.01494 0.00002; energy -82795.493543
F1 -0.00103 0.00686 -0.00425
F2 -0.00803 0.02102 -0.01737
F3 -0.00225 0.00131 0.00223
F4 0.00333 0.00726 0.00919
F5 -0.03531 0.03345 -0.00659
F6 0.00050 -0.00152 -0.00115
F7 0.00444 -0.01263 0.00459
F8 0.00192 -0.00643 0.00356
F9 0.00176 -0.01447 -0.00132
F10 -0.00309 -0.00805 0.00192
F11 -0.00564 -0.01196 0.00656
F12 0.00071 -0.01172 0.00643
F13 0.00261 0.00911 0.00200
F14 0.00043 -0.00089 0.00151
F15 -0.00072 0.00001 0.00181
F16 0.00436 0.05347 -0.09777
F17 0.00868 -0.00734 -0.01962
F18 0.00476 0.00042 -0.00943
F19 -0.00318 -0.01190 -0.00475
F20 -0.00038 -0.00108 0.00154
F21 -0.00080 -0.01262 0.00019
F22 0.07569 0.11425 0.01650
F23 0.00982 -0.00300 -0.01415
F24 -0.00981 0.01418 0.01422
F25 0.00119 -0.00320 0.00337
F26 -0.00634 -0.00419 -0.01696
F27 0.00071 0.00044 0.00264
F28 0.00334 -0.00893 -0.00014
F29 -0.00249 -0.00131 -0.00143
F30 -0.00811 -0.00485 -0.01469
F31 0.00070 0.00018 0.00097
F32 -0.00436 -0.00154 -0.00920
F33 0.01898 0.07818 0.01269
F34 -0.00531 -0.00866 0.00914
F35 0.00003 -0.00324 0.00103
F36 -0.17778 0.14248 -0.01390
Ti1 0.01917 0.04785 0.07633
Ti2 0.09057 -0.48891 0.03043
Ti3 -0.00285 0.00707 0.03482
Ti4 0.01261 -0.02998 -0.01745
Ti5 0.00418 0.02301 -0.01087
Ti6 0.00357 -0.00015 0.00116
Co1 0.00923 0.04360 0.02054
Sb1 0.00134 0.05328 -0.01547
Yb1 -0.00188 0.00437 -0.00773
Au1 -0.00524 -0.00323 0.01894

Ti2 moved by 0.00138 -0.01494 -0.00002; energy -82795.493483
F1 0.00099 -0.00637 0.00332
F2 0.00887 -0.02289 0.01780
F3 0.00227 -0.00155 -0.00278
F4 -0.00406 -0.01085 -0.01058
F5 0.03137 -0.03136 0.00807
F6 -0.00015 0.00069 0.00091
F7 -0.00478 0.01362 -0.00615
F8 -0.00063 0.00629 -0.00263
F9 -0.00197 0.01365 0.00131
F10 0.00148 0.00870 -0.00090
F11 0.00563 0.01180 -0.00724
F12 -0.00076 0.01086 -0.00560
F13 -0.00168 -0.00683 -0.00114
F14 -0.00099 0.00092 -0.00239
F15 0.00083 -0.00232 -0.00355
F16 -0.00453 -0.05386 0.09577
F17 -0.01312 0.00761 0.02564
F18 -0.00712 0.00048 0.00678
F19 0.00399 0.01212 0.00548
F20 -0.00056 0.00085 -0.00240
F21 0.00197 0.01606 -0.00586
F22 -0.08707 -0.12475 -0.01862
F23 -0.00698 0.00257 0.01346
F24 0.00880 -0.01418 -0.01279
F25 -0.00067 0.00323 -0.00330
F26 0.00712 0.00517 0.01877
F27 0.00052 -0.00107 -0.00236
F28 -0.00203 0.00924 -0.00052
F29 -0.00008 0.00192 0.00133
F30 0.01329 0.00676 0.01785
F31 0.00043 -0.00034 -0.00103
F32 0.00159 0.00190 0.00762
F33 -0.01592 -0.07232 -0.00952
F34 0.00503 0.00853 -0.00823
F35 0.00278 0.00053 -0.00416
F36 0.19083 -0.14826 0.01546
Ti1 -0.01910 -0.05285 -0.07879
Ti2 -0.09447 0.49703 -0.03261
Ti3 0.00641 -0.00703 -0.03518
Ti4 -0.01151 0.03473 0.01804
Ti5 -0.00596 -0.02628 0.01150
Ti6 -0.00025 0.00403 0.00302
Co1 -0.01007 -0.04433 -0.02044
Sb1 0.00018 -0.05161 0.01393
Yb1 -0.00167 0.00176 0.00902
Au1 0.00174 -0.00199 -0.01626

Ti2 moved by -0.00213 -0.00604 0.01356; energy -82795.493190
F1 -0.00047 -0.00430 -0.00734
F2 0.00878 -0.01820 0.00716
F3 0.01357 0.00402 -0.01838
F4 0.00429 0.00295 -0.00570
F5 -0.01427 0.00429 0.02631
F6 0.00237 -0.00290 -0.00463
F7 0.00070 0.00353 0.00378
F8 -0.00056 0.00368 -0.00161
F9 -0.00088 0.00393 0.00226
F10 0.00039 0.00432 0.00070
F11 -0.00119 0.00284 0.00281
F12 -0.00230 0.01229 0.00243
F13 -0.00494 -0.01634 -0.01217
F14 -0.00341 0.00060 -0.00684
F15 0.00156 -0.00090 -0.01295
F16 -0.03368 -0.10297 0.35192
F17 -0.00436 -0.00009 0.00859
F18 0.00221 -0.00072 -0.00651
F19 0.00278 0.00526 0.00363
F20 -0.00253 0.00637 -0.00701
F21 0.00088 0.00049 0.00396
F22 -0.03467 -0.04875 0.01535
F23 0.00059 -0.00338 0.00186
F24 0.02227 -0.00167 0.01738
F25 -0.00018 0.00621 -0.00525
F26 0.00296 -0.00374 0.00350
F27 -0.00761 0.00783 -0.01565
F28 -0.00016 0.00188 -0.00162
F29 -0.00416 -0.00324 -0.00346
F30 0.00788 -0.00073 0.00778
F31 0.00163 0.00258 -0.00454
F32 -0.00316 -0.00208 -0.00584
F33 0.00616 -0.00480 0.02380
F34 0.00431 0.00914 -0.00577
F35 0.00444 0.00003 -0.00945
F36 0.05413 -0.04804 0.03050
Ti1 -0.01237 0.00651 -0.04479
Ti2 0.04423 0.21593 -0.49061
Ti3 -0.00065 0.01583 0.01102
Ti4 -0.05029 -0.00132 0.08695
Ti5 -0.00611 -0.02295 0.01510
Ti6 0.00158 0.00103 0.03139
Co1 -0.00422 -0.00719 -0.01686
Sb1 0.00317 -0.02567 -0.00859
Yb1 -0.00053 -0.01085 0.02893
Au1 0.00182 0.00931 0.00852

Ti2 moved by 0.00213 0.00604 -0.01356; energy -82795.493058
F1 0.00046 0.00484 0.00654
F2 -0.00774 0.01599 -0.00651
F3 -0.01328 -0.00351 0.01742
F4 -0.00494 -0.00644 0.00431
F5 0.01456 -0.00414 -0.02594
F6 -0.00202 0.00207 0.00444
F7 -0.00103 -0.00259 -0.00533
F8 0.00186 -0.00380 0.00257
F9 0.00064 -0.00464 -0.00225
F10 -0.00199 -0.00363 0.00034
F11 0.00112 -0.00305 -0.00345
F12 0.00222 -0.01307 -0.00144
F13 0.00584 0.01846 0.01294
F14 0.00346 -0.00109 0.00651
F15 -0.00109 -0.00271 0.01124
F16 0.03581 0.11322 -0.38708
F17 -0.00017 0.00041 -0.00232
F18 -0.00457 0.00162 0.00385
F19 -0.00203 -0.00518 -0.00302
F20 0.00212 -0.00684 0.00594
F21 0.00031 0.00303 -0.00959
F22 0.03116 0.04651 -0.01637
F23 0.00237 0.00298 -0.00269
F24 -0.02415 0.00122 -0.00809
F25 0.00134 -0.00608 0.00454
F26 -0.00221 0.00465 -0.00194
F27 0.00903 -0.00922 0.01654
F28 0.00150 -0.00167 0.00093
F29 0.00164 0.00389 0.00340
F30 -0.00269 0.00264 -0.00448
F31 0.00039 -0.00229 0.00495
F32 0.00039 0.00242 0.00426
F33 -0.00758 0.00450 -0.02381
F34 -0.00451 -0.00930 0.00653
F35 -0.00154 -0.00317 0.00528
F36 -0.05293 0.04770 -0.03183
Ti1 0.01219 -0.01194 0.04115
Ti2 -0.04471 -0.22325 0.51943
Ti3 0.00420 -0.01585 -0.01117
Ti4 0.05049 0.00615 -0.08530
Ti5 0.00418 0.01993 -0.01405
Ti6 0.00156 0.00290 -0.02731
Co1 0.00346 0.00681 0.01720
Sb1 -0.00160 0.02725 0.00680
Yb1 -0.00627 0.01873 -0.02711
Au1 -0.00525 -0.01443 -0.00599

Ti3 moved by 0.01500 0.00004 0.00010; energy -82795.494176
F1 0.01542 -0.00142 -0.00258
F2 0.00072 -0.00057 0.00023
F3 0.00146 -0.00084 -0.00207
F4 0.00032 -0.00055 0.00015
F5 -0.00143 0.00192 0.00164
F6 0.00280 -0.00188 -0.00190
F7 0.00474 -0.00183 0.00587
F8 0.00094 -0.00075 0.00137
F9 0.00045 -0.00129 0.00057
F10 -0.00123 -0.00034 0.00142
F11 0.00066 0.00057 -0.00119
F12 0.00030 -0.00022 0.00140
F13 0.00567 0.01125 0.00439
F14 -0.00041 0.00025 -0.00049
F15 -0.00015 -0.00118 -0.00227
F16 0.00079 0.00137 0.00071
F17 -0.00445 0.00101 0.00642
F18 0.10303 -0.00619 -0.03218
F19 -0.00479 -0.00143 -0.00088
F20 -0.00067 0.00009 -0.00087
F21 0.00056 0.00081 -0.00154
F22 -0.00008 0.00506 0.00573
F23 0.12335 -0.01566 -0.06106
F24 -0.00076 0.00045 0.00291
F25 0.00067 -0.00011 -0.00048
F26 0.04002 0.01981 0.06281
F27 0.00016 0.00061 -0.00033
F28 0.01786 -0.00583 0.00129
F29 -0.01018 -0.00725 -0.00410
F30 0.00427 0.00149 0.00397
F31 0.00051 0.00000 -0.00075
F32 0.04907 0.02931 0.08034
F33 0.00084 0.00173 0.00159
F34 -0.00013 0.00004 0.00026
F35 -0.00130 0.00022 -0.00212
F36 0.00344 -0.00280 -0.00078
Ti1 0.00040 -0.00477 -0.00701
Ti2 -0.00641 -0.00403 -0.00614
Ti3 -0.41243 -0.00977 -0.01787
Ti4 -0.00395 -0.00317 -0.00137
Ti5 0.00079 -0.00761 0.00435
Ti6 0.00506 -0.00403 0.01373
Co1 0.04444 0.00093 -0.01702
Sb1 -0.00292 0.00294 -0.00647
Yb1 -0.00062 0.00431 0.00179
Au1 0.02320 -0.00065 -0.03141

Ti3 moved by -0.01500 -0.00004 -0.00010; energy -82795.494114
F1 -0.01524 0.00069 0.00194
F2 0.00020 -0.00144 0.00030
F3 -0.00139 0.00059 0.00145
F4 -0.00100 -0.00296 -0.00148
F5 0.00086 -0.00143 -0.00077
F6 -0.00244 0.00107 0.00164
F7 -0.00515 0.00281 -0.00747
F8 0.00036 0.00061 -0.00042
F9 -0.00068 0.00057 -0.00055
F10 -0.00039 0.00100 -0.00040
F11 -0.00064 -0.00071 0.00046
F12 -0.00032 -0.00078 -0.00048
F13 -0.00473 -0.00900 -0.00352
F14 -0.00017 -0.00027 -0.00043
F15 0.00021 -0.00112 0.00060
F16 -0.00114 0.00009 -0.00281
F17 0.00018 -0.00075 -0.00058
F18 -0.09518 0.00665 0.02324
F19 0.00571 0.00179 0.00164
F20 -0.00029 -0.00029 0.00002
F21 0.00062 0.00257 -0.00402
F22 -0.00372 -0.00794 -0.00574
F23 -0.13299 0.01632 0.06952
F24 -0.00030 -0.00045 -0.00074
F25 -0.00010 0.00011 0.00050
F26 -0.03865 -0.01795 -0.05764
F27 0.00104 -0.00120 0.00056
F28 -0.01663 0.00748 -0.00225
F29 0.00750 0.00780 0.00407
F30 0.00081 0.00040 -0.00082
F31 0.00065 -0.00014 0.00070
F32 -0.05235 -0.02984 -0.08530
F33 -0.00195 -0.00141 -0.00119
F34 -0.00007 -0.00010 0.00054
F35 0.00417 -0.00284 -0.00107
F36 -0.00133 0.00106 0.00124
Ti1 -0.00040 -0.00019 0.00421
Ti2 0.00704 0.00598 0.00558
Ti3 0.41774 0.00910 0.01486
Ti4 0.00475 0.00789 0.00226
Ti5 -0.00301 0.00442 -0.00357
Ti6 -0.00147 0.00768 -0.00950
Co1 -0.04519 -0.00185 0.01764
Sb1 0.00441 -0.00122 0.00490
Yb1 -0.00289 0.00181 -0.00048
Au1 -0.02642 -0.00456 0.03345

Ti3 moved by -0.00138 0.01494 0.00002; energy -82795.494601
F1 0.00441 0.10493 0.00980
F2 0.00016 -0.00057 -0.00167
F3 0.00254 -0.00308 -0.00663
F4 -0.00133 -0.00450 -0.00250
F5 0.00260 -0.00347 -0.00209
F6 -0.00265 0.00143 0.01259
F7 -0.00062 0.00317 0.00377
F8 0.00143 -0.00026 0.00480
F9 -0.00055 0.00139 0.00358
F10 -0.00160 0.00019 0.00340
F11 0.00022 0.00163 0.00095
F12 0.00011 -0.00010 0.00158
F13 0.00129 0.00160 -0.00282
F14 -0.00833 -0.01840 -0.01248
F15 0.00992 -0.02033 -0.00086
F16 0.00096 -0.00168 -0.01226
F17 -0.00281 0.00098 0.00371
F18 -0.01098 0.01734 0.00124
F19 0.01076 0.00655 0.01240
F20 0.01057 -0.01918 0.00454
F21 0.00046 -0.00176 0.00138
F22 -0.00172 -0.00092 -0.00280
F23 -0.02300 0.01877 0.01394
F24 0.00167 0.00016 -0.00521
F25 0.01266 -0.01728 -0.00732
F26 0.00117 0.02044 0.00708
F27 0.00022 -0.00310 -0.00183
F28 0.01827 0.08368 -0.01660
F29 0.01069 0.01151 0.01082
F30 0.00280 0.00132 0.00192
F31 -0.01011 -0.01830 0.00164
F32 0.02478 0.03661 0.05709
F33 -0.00325 -0.00405 -0.00220
F34 -0.00322 -0.01021 0.00862
F35 0.00921 -0.01462 -0.01033
F36 0.00106 -0.00134 -0.00206
Ti1 0.00054 0.00286 -0.00321
Ti2 -0.00145 0.00818 0.02059
Ti3 0.03211 -0.35304 -0.03439
Ti4 -0.00249 0.00859 0.01488
Ti5 -0.04959 0.09011 -0.01529
Ti6 -0.03232 0.07943 -0.06869
Co1 0.00016 -0.02484 0.00194
Sb1 0.00028 -0.00209 -0.01563
Yb1 -0.00164 0.04599 0.01955
Au1 -0.00338 -0.02372 0.00511

Ti3 moved by 0.00138 -0.01494 -0.00002; energy -82795.494614
F1 -0.00554 -0.09012 -0.01405
F2 0.00075 -0.00145 0.00219
F3 -0.00250 0.00285 0.00610
F4 0.00064 0.00099 0.00118
F5 -0.00316 0.00397 0.00293
F6 0.00301 -0.00223 -0.01272
F7 0.00026 -0.00234 -0.00523
F8 -0.00012 0.00011 -0.00382
F9 0.00034 -0.00215 -0.00357
F10 -0.00003 0.00045 -0.00235
F11 -0.00020 -0.00182 -0.00153
F12 -0.00014 -0.00088 -0.00062
F13 -0.00044 0.00048 0.00362
F14 0.00774 0.01846 0.01157
F15 -0.00983 0.01797 -0.00071
F16 -0.00128 0.00314 0.00994
F17 -0.00157 -0.00073 0.00228
F18 0.00703 -0.01621 -0.00308
F19 -0.01002 -0.00639 -0.01180
F20 -0.01152 0.01903 -0.00537
F21 0.00071 0.00515 -0.00697
F22 -0.00194 -0.00187 0.00282
F23 0.02752 -0.01992 -0.01584
F24 -0.00273 -0.00015 0.00737
F25 -0.01207 0.01722 0.00732
F26 -0.00156 -0.01963 -0.00697
F27 0.00101 0.00244 0.00215
F28 -0.01610 -0.09721 0.01973
F29 -0.01315 -0.01076 -0.01079
F30 0.00223 0.00055 0.00116
F31 0.01135 0.01817 -0.00160
F32 -0.02718 -0.03441 -0.05752
F33 0.00213 0.00437 0.00258
F34 0.00296 0.01016 -0.00782
F35 -0.00641 0.01192 0.00713
F36 0.00100 -0.00034 0.00253
Ti1 -0.00049 -0.00780 0.00048
Ti2 0.00209 -0.00645 -0.02097
Ti3 -0.02774 0.35164 0.03458
Ti4 0.00337 -0.00376 -0.01407
Ti5 0.04805 -0.09398 0.01640
Ti6 0.03542 -0.07528 0.07208
Co1 -0.00092 0.02423 -0.00205
Sb1 0.00122 0.00393 0.01391
Yb1 -0.00205 -0.03979 -0.01838
Au1 -0.00015 0.01845 -0.00215

Ti3 moved by -0.00213 -0.00604 0.01356; energy -82795.493370
F1 -0.00358 -0.05561 0.01873
F2 0.00005 -0.00101 -0.00493
F3 0.00011 -0.00331 0.00010
F4 -0.00262 -0.00687 -0.00654
F5 0.00531 -0.00690 -0.00605
F6 -0.00218 0.00963 -0.00467
F7 -0.00547 0.00649 -0.01950
F8 -0.00115 0.00337 -0.00965
F9 -0.00055 0.00344 -0.00523
F10 0.00127 0.00347 -0.00633
F11 0.00637 0.00494 -0.01372
F12 0.00050 -0.00185 -0.00622
F13 -0.00641 -0.01743 -0.00957
F14 0.00943 0.01370 0.01457
F15 -0.00863 0.01386 0.00586
F16 -0.00050 -0.00236 0.00185
F17 0.00742 -0.00309 -0.01511
F18 -0.07133 -0.00108 0.05044
F19 0.00211 0.01847 0.00481
F20 -0.00784 0.01362 -0.00369
F21 0.00068 0.00801 -0.01148
F22 -0.00985 -0.01852 -0.01005
F23 -0.10742 0.00604 0.08233
F24 0.00352 -0.00072 -0.01103
F25 -0.00940 0.01137 0.00982
F26 0.04738 0.01561 0.09278
F27 0.00138 -0.00114 0.00018
F28 -0.01246 -0.05242 0.03474
F29 0.00122 0.01086 -0.00252
F30 -0.00252 -0.00052 -0.00747
F31 0.01033 0.01455 0.00160
F32 0.06698 0.03957 0.15952
F33 -0.00628 -0.00686 -0.00648
F34 0.00066 0.00569 -0.00159
F35 -0.00738 0.00109 0.01377
F36 0.00540 -0.00811 -0.00421
Ti1 -0.00114 0.00144 0.03485
Ti2 0.00035 0.03051 0.01723
Ti3 0.05400 0.11264 -0.51413
Ti4 0.00279 0.02187 0.02284
Ti5 0.02590 -0.07025 -0.02422
Ti6 0.01682 -0.07040 0.02347
Co1 0.00411 -0.00801 0.04424
Sb1 0.00018 -0.01336 0.04405
Yb1 -0.00188 -0.01925 -0.01962
Au1 -0.00567 -0.00112 0.04629

Ti3 moved by 0.00213 0.00604 -0.01356; energy -82795.493379
F1 0.00295 0.06061 -0.01983
F2 0.00084 -0.00097 0.00546
F3 -0.00003 0.00308 -0.00072
F4 0.00193 0.00333 0.00518
F5 -0.00590 0.00743 0.00694
F6 0.00261 -0.01060 0.00440
F7 0.00512 -0.00546 0.01775
F8 0.00246 -0.00353 0.01061
F9 0.00031 -0.00416 0.00525
F10 -0.00290 -0.00281 0.00735
F11 -0.00636 -0.00509 0.01296
F12 -0.00053 0.00084 0.00713
F13 0.00730 0.01964 0.01041
F14 -0.01004 -0.01373 -0.01552
F15 0.00872 -0.01615 -0.00756
F16 0.00015 0.00382 -0.00394
F17 -0.01184 0.00339 0.02118
F18 0.07331 0.00124 -0.05424
F19 -0.00128 -0.01814 -0.00403
F20 0.00689 -0.01383 0.00283
F21 0.00050 -0.00460 0.00591
F22 0.00607 0.01569 0.01007
F23 0.10459 -0.00509 -0.08122
F24 -0.00457 0.00073 0.01322
F25 0.00998 -0.01142 -0.00981
F26 -0.04297 -0.01284 -0.08705
F27 -0.00019 0.00054 0.00004
F28 0.01424 0.04818 -0.03503
F29 -0.00378 -0.01024 0.00245
F30 0.00760 0.00243 0.01063
F31 -0.00918 -0.01471 -0.00166
F32 -0.07480 -0.04316 -0.16763
F33 0.00520 0.00721 0.00691
F34 -0.00094 -0.00576 0.00245
F35 0.01022 -0.00382 -0.01695
F36 -0.00326 0.00633 0.00467
Ti1 0.00118 -0.00651 -0.03778
Ti2 0.00022 -0.02863 -0.01790
Ti3 -0.04756 -0.11109 0.51553
Ti4 -0.00193 -0.01715 -0.02191
Ti5 -0.02771 0.06692 0.02485
Ti6 -0.01359 0.07447 -0.01913
Co1 -0.00498 0.00728 -0.04395
Sb1 0.00135 0.01506 -0.04550
Yb1 -0.00168 0.02544 0.02098
Au1 0.00229 -0.00416 -0.04376

Ti4 moved by 0.01500 0.00004 0.00010; energy -82795.494402
F1 0.00042 -0.00007 0.00032
F2 0.05118 -0.01587 0.01025
F3 0.06407 -0.00985 -0.05249
F4 0.07346 0.10949 0.07232
F5 0.01060 -0.00656 -0.00413
F6 0.00112 -0.00128 -0.00005
F7 -0.00025 0.00140 -0.00061
F8 -0.00065 0.00006 0.00051
F9 -0.00023 -0.00004 -0.00010
F10 0.00060 0.00107 0.00042
F11 -0.00186 -0.00085 -0.00134
F12 -0.00085 0.00447 0.00249
F13 0.01545 0.01326 0.01108
F14 0.00354 -0.00174 0.00535
F15 0.00043 -0.00223 0.00001
F16 -0.00005 -0.00275 0.00603
F17 -0.00973 0.00579 0.00975
F18 0.00168 0.00035 -0.00608
F19 0.00070 0.00097 0.00016
F20 0.00264 -0.00944 0.00427
F21 0.00091 0.00589 -0.01009
F22 0.00154 0.00292 0.00315
F23 0.00159 0.00025 -0.00063
F24 0.06070 0.01337 -0.03375
F25 0.00011 0.00021 0.00066
F26 0.00050 0.00111 0.00055
F27 0.05728 -0.04343 0.03593
F28 0.00073 0.00224 -0.00049
F29 -0.00410 -0.00311 -0.00067
F30 0.01022 0.00464 0.00471
F31 0.00134 0.00283 -0.00269
F32 -0.00090 0.00230 0.00034
F33 -0.01088 -0.00698 -0.00306
F34 0.00007 0.00005 0.00042
F35 -0.00152 -0.00146 -0.00527
F36 -0.00624 0.00196 0.00153
Ti1 -0.00122 -0.04019 0.03457
Ti2 0.00706 0.01349 -0.04878
Ti3 -0.00257 -0.00326 0.00062
Ti4 -0.38073 -0.07548 -0.03413
Ti5 -0.00454 -0.00430 0.00097
Ti6 -0.00327 0.00814 -0.00259
Co1 -0.00133 -0.00305 0.00230
Sb1 0.00423 -0.00243 -0.00140
Yb1 0.04699 0.02179 -0.00227
Au1 0.01180 0.01637 0.00195

Ti4 moved by -0.01500 -0.00004 -0.00010; energy -82795.494386
F1 -0.00046 0.00061 -0.00121
F2 -0.05287 0.01737 -0.01215
F3 -0.06870 0.00905 0.05812
F4 -0.07379 -0.11617 -0.07564
F5 -0.01120 0.00709 0.00501
F6 -0.00078 0.00047 -0.00015
F7 -0.00010 -0.00044 -0.00093
F8 0.00194 -0.00021 0.00045
F9 0.00001 -0.00069 0.00012
F10 -0.00221 -0.00043 0.00062
F11 0.00190 0.00068 0.00067
F12 0.00083 -0.00534 -0.00149
F13 -0.01457 -0.01039 -0.00974
F14 -0.00414 0.00179 -0.00632
F15 -0.00035 -0.00001 -0.00169
F16 -0.00029 0.00426 -0.00822
F17 0.00524 -0.00552 -0.00360
F18 -0.00403 0.00056 0.00340
F19 0.00011 -0.00074 0.00051
F20 -0.00363 0.00928 -0.00508
F21 0.00026 -0.00247 0.00447
F22 -0.00528 -0.00576 -0.00314
F23 0.00121 -0.00067 -0.00014
F24 -0.05878 -0.01217 0.03132
F25 0.00040 -0.00020 -0.00060
F26 0.00023 -0.00011 0.00115
F27 -0.05253 0.03921 -0.03176
F28 0.00058 -0.00188 -0.00020
F29 0.00156 0.00376 0.00062
F30 -0.00511 -0.00276 -0.00152
F31 -0.00027 -0.00304 0.00262
F32 -0.00188 -0.00195 -0.00194
F33 0.00979 0.00734 0.00350
F34 -0.00028 -0.00008 0.00035
F35 0.00439 -0.00124 0.00206
F36 0.00839 -0.00372 -0.00104
Ti1 0.00131 0.03516 -0.03752
Ti2 -0.00655 -0.01170 0.04816
Ti3 0.00618 0.00319 -0.00081
Ti4 0.38206 0.08211 0.03304
Ti5 0.00266 0.00097 -0.00008
Ti6 0.00661 -0.00429 0.00660
Co1 0.00057 0.00227 -0.00204
Sb1 -0.00275 0.00417 -0.00027
Yb1 -0.05038 -0.01595 0.00391
Au1 -0.01531 -0.02139 0.00067

Ti4 moved by -0.00138 0.01494 0.00002; energy -82795.493686
F1 0.00160 -0.00937 0.00405
F2 -0.05825 0.06713 -0.02659
F3 -0.00107 0.02571 0.00627
F4 0.10502 0.20860 0.12454
F5 -0.00975 0.00745 0.01217
F6 0.00416 -0.01070 -0.00328
F7 -0.00233 -0.00113 -0.00721
F8 0.00123 -0.00910 0.00139
F9 0.00078 -0.00814 -0.00138
F10 -0.00201 -0.00854 -0.00120
F11 0.00184 -0.00346 -0.00758
F12 0.00362 -0.01515 -0.01003
F13 0.01941 0.04786 0.02192
F14 0.00462 0.00486 0.00694
F15 0.00146 -0.00716 0.00232
F16 -0.00042 0.00194 0.00212
F17 -0.00198 -0.00733 0.00667
F18 0.00623 -0.00085 -0.01341
F19 0.00076 0.00091 0.00074
F20 0.00324 -0.01812 0.01270
F21 0.00033 -0.01008 0.01065
F22 0.00278 0.00768 -0.00137
F23 0.00475 -0.00001 -0.00520
F24 0.01759 0.02598 -0.01679
F25 -0.00218 0.00203 0.00476
F26 -0.00226 0.00073 -0.00542
F27 -0.03600 0.05814 -0.02435
F28 -0.00087 0.00685 -0.00284
F29 -0.01320 -0.01761 -0.00449
F30 0.00451 -0.00762 0.00884
F31 -0.00537 -0.01079 0.00409
F32 -0.00424 -0.00269 -0.01175
F33 0.00876 0.00746 0.00992
F34 -0.00159 -0.00137 0.00359
F35 -0.00108 0.00728 0.00358
F36 -0.00443 0.00696 -0.00106
Ti1 -0.00912 0.04621 -0.06075
Ti2 0.00386 -0.03231 -0.01315
Ti3 -0.00350 0.00587 0.02302
Ti4 -0.03850 -0.48345 -0.03945
Ti5 0.00096 -0.01036 -0.01067
Ti6 0.00631 0.05063 -0.01089
Co1 -0.00054 -0.00391 0.01185
Sb1 -0.00025 0.04404 0.01829
Yb1 -0.01788 0.00129 -0.04201
Au1 0.01305 0.04368 0.02051

Ti4 moved by 0.00138 -0.01494 -0.00002; energy -82795.493599
F1 -0.00165 0.00991 -0.00495
F2 0.05428 -0.06518 0.02361
F3 0.00229 -0.02605 -0.00812
F4 -0.11424 -0.22269 -0.13570
F5 0.00906 -0.00681 -0.01124
F6 -0.00379 0.00984 0.00301
F7 0.00201 0.00208 0.00571
F8 0.00009 0.00896 -0.00042
F9 -0.00100 0.00740 0.00143
F10 0.00036 0.00919 0.00227
F11 -0.00178 0.00329 0.00696
F12 -0.00378 0.01434 0.01114
F13 -0.01542 -0.04106 -0.01810
F14 -0.00514 -0.00480 -0.00777
F15 -0.00134 0.00484 -0.00405
F16 0.00007 -0.00044 -0.00431
F17 -0.00243 0.00757 -0.00058
F18 -0.00856 0.00176 0.01072
F19 0.00007 -0.00060 -0.00003
F20 -0.00410 0.01803 -0.01375
F21 0.00084 0.01346 -0.01616
F22 -0.00654 -0.01056 0.00137
F23 -0.00197 -0.00041 0.00444
F24 -0.01940 -0.02656 0.01987
F25 0.00267 -0.00203 -0.00465
F26 0.00298 0.00028 0.00713
F27 0.04114 -0.06092 0.02804
F28 0.00216 -0.00643 0.00215
F29 0.01063 0.01829 0.00443
F30 0.00067 0.00946 -0.00555
F31 0.00634 0.01047 -0.00419
F32 0.00148 0.00305 0.01009
F33 -0.00977 -0.00702 -0.00946
F34 0.00135 0.00131 -0.00275
F35 0.00390 -0.00995 -0.00663
F36 0.00657 -0.00872 0.00150
Ti1 0.00892 -0.05110 0.05728
Ti2 -0.00331 0.03394 0.01296
Ti3 0.00711 -0.00602 -0.02316
Ti4 0.04532 0.49238 0.04753
Ti5 -0.00283 0.00697 0.01128
Ti6 -0.00289 -0.04676 0.01516
Co1 -0.00021 0.00313 -0.01167
Sb1 0.00175 -0.04239 -0.02011
Yb1 0.01447 0.00524 0.04301
Au1 -0.01635 -0.04866 -0.01769

Ti4 moved by -0.00213 -0.00604 0.01356; energy -82795.493818
F1 -0.00134 0.00605 -0.00638
F2 0.03932 -0.03672 0.04180
F3 -0.07791 -0.00062 0.09105
F4 0.01484 0.02124 0.04077
F5 -0.00450 0.01035 -0.00733
F6 -0.00337 0.00697 0.00554
F7 -0.00063 -0.00084 -0.00306
F8 0.00227 0.00040 0.00682
F9 -0.00039 0.00248 0.00000
F10 -0.00117 0.00141 0.00296
F11 -0.00024 -0.00188 -0.00040
F12 0.00098 -0.00632 0.00508
F13 -0.00561 -0.01670 0.01191
F14 -0.01100 -0.00390 -0.02042
F15 -0.00340 0.00690 -0.00488
F16 0.00098 0.00712 -0.02311
F17 -0.01357 0.00989 0.01895
F18 -0.00135 -0.00057 -0.00171
F19 -0.00360 -0.00856 -0.00881
F20 -0.00538 0.01968 -0.00383
F21 0.00095 0.01315 -0.01373
F22 -0.00811 -0.01496 -0.01082
F23 0.00574 -0.00192 -0.00704
F24 -0.07476 -0.02697 0.08177
F25 0.00412 0.00025 -0.01143
F26 -0.00363 -0.00250 -0.00802
F27 0.05729 -0.05609 0.06372
F28 0.00205 -0.00793 -0.00271
F29 0.00489 0.00946 0.00328
F30 0.00709 0.01004 0.00704
F31 0.01026 0.01460 -0.00196
F32 -0.00236 -0.00416 -0.00432
F33 0.00390 0.00936 -0.00530
F34 0.00547 0.00554 -0.01105
F35 0.00860 -0.00624 -0.01965
F36 0.00484 -0.00575 -0.00709
Ti1 0.00787 -0.06925 0.01566
Ti2 -0.01064 -0.00498 0.09084
Ti3 0.00281 0.01122 0.01821
Ti4 0.05688 0.17076 -0.42151
Ti5 -0.00253 0.00572 0.04746
Ti6 0.00007 -0.03821 0.00645
Co1 0.00223 0.01294 0.01334
Sb1 -0.00012 0.00234 -0.00997
Yb1 -0.00987 -0.03916 0.06101
Au1 0.00204 -0.00360 -0.01910

Ti4 moved by 0.00213 0.00604 -0.01356; energy -82795.493832
F1 0.00132 -0.00558 0.00552
F2 -0.04152 0.03760 -0.04254
F3 0.07045 0.00120 -0.08526
F4 -0.01430 -0.02250 -0.03975
F5 0.00396 -0.00991 0.00821
F6 0.00372 -0.00780 -0.00575
F7 0.00023 0.00177 0.00146
F8 -0.00096 -0.00058 -0.00586
F9 0.00017 -0.00326 -0.00001
F10 -0.00045 -0.00081 -0.00194
F11 0.00024 0.00171 -0.00029
F12 -0.00100 0.00535 -0.00418
F13 0.00578 0.01738 -0.01153
F14 0.01091 0.00357 0.01985
F15 0.00376 -0.01013 0.00310
F16 -0.00132 -0.00562 0.02096
F17 0.00915 -0.00961 -0.01291
F18 -0.00103 0.00145 -0.00091
F19 0.00442 0.00873 0.00951
F20 0.00492 -0.01997 0.00278
F21 0.00022 -0.00975 0.00810
F22 0.00437 0.01217 0.01083
F23 -0.00291 0.00148 0.00629
F24 0.08220 0.02877 -0.08837
F25 -0.00311 -0.00009 0.01085
F26 0.00445 0.00349 0.00976
F27 -0.05132 0.05192 -0.06060
F28 -0.00072 0.00816 0.00203
F29 -0.00742 -0.00882 -0.00335
F30 -0.00198 -0.00818 -0.00392
F31 -0.00847 -0.01436 0.00225
F32 -0.00040 0.00450 0.00279
F33 -0.00504 -0.00904 0.00572
F34 -0.00566 -0.00561 0.01181
F35 -0.00571 0.00324 0.01574
F36 -0.00273 0.00403 0.00754
Ti1 -0.00800 0.06442 -0.01832
Ti2 0.01150 0.00678 -0.09189
Ti3 0.00073 -0.01117 -0.01859
Ti4 -0.05885 -0.16865 0.42175
Ti5 0.00061 -0.00892 -0.04648
Ti6 0.00313 0.04204 -0.00230
Co1 -0.00303 -0.01368 -0.01309
Sb1 0.00163 -0.00039 0.00850
Yb1 0.00362 0.04634 -0.05909
Au1 -0.00554 -0.00167 0.02163

Ti5 moved by 0.01500 0.00004 0.00010; energy -82795.494008
F1 -0.00086 0.00840 -0.00329
F2 0.00090 -0.00143 0.00069
F3 -0.00395 -0.00041 -0.00285
F4 -0.00014 -0.00195 -0.00061
F5 -0.00114 0.00008 0.00109
F6 0.00010 0.00041 -0.00019
F7 -0.00411 0.00212 -0.00247
F8 0.00085 0.00067 0.00097
F9 -0.00006 0.00386 0.00352
F10 -0.00161 0.00079 0.00051
F11 0.00326 0.00073 -0.00477
F12 0.00027 -0.00054 0.00019
F13 0.00084 -0.00052 0.00137
F14 0.04049 0.02092 0.03430
F15 -0.00477 -0.00252 -0.00198
F16 0.00019 -0.00122 0.00048
F17 -0.00197 -0.00002 0.00295
F18 0.00426 0.00085 -0.00481
F19 0.06363 0.04977 0.04964
F20 -0.00376 0.00212 -0.00014
F21 -0.00002 0.00409 -0.00574
F22 -0.00314 -0.00325 -0.00021
F23 -0.00732 0.00008 0.00571
F24 -0.00099 -0.00042 0.00243
F25 0.08641 -0.08608 0.00387
F26 0.00794 0.00185 0.00851
F27 0.00407 0.00006 0.00375
F28 0.03400 0.00263 -0.00152
F29 -0.00099 0.00102 -0.00018
F30 0.00210 0.00076 0.00167
F31 0.00598 0.00315 0.00270
F32 -0.00484 0.00202 -0.00604
F33 0.00052 -0.00055 0.00119
F34 0.12679 0.09111 -0.14482
F35 0.02236 0.02114 -0.02215
F36 0.00170 -0.00156 0.00050
Ti1 -0.00020 -0.00434 -0.00132
Ti2 0.00075 0.00602 -0.00370
Ti3 0.00379 -0.04869 0.00775
Ti4 -0.00314 0.00384 -0.00088
Ti5 -0.43270 -0.07154 0.08836
Ti6 -0.00055 -0.00170 0.00529
Co1 0.00389 0.02208 0.00719
Sb1 -0.00037 -0.00643 -0.00050
Yb1 0.06278 -0.01682 -0.02849
Au1 -0.00124 -0.00057 0.00207

Ti5 moved by -0.01500 -0.00004 -0.00010; energy -82795.494035
F1 0.00081 -0.00781 0.00237
F2 0.00001 -0.00060 -0.00014
F3 0.00392 0.00020 0.00232
F4 -0.00053 -0.00154 -0.00069
F5 0.00054 0.00045 -0.00020
F6 0.00024 -0.00122 -0.00002
F7 0.00376 -0.00115 0.00091
F8 0.00046 -0.00082 0.00001
F9 -0.00019 -0.00459 -0.00348
F10 -0.00001 -0.00015 0.00053
F11 -0.00328 -0.00089 0.00412
F12 -0.00030 -0.00044 0.00075
F13 0.00006 0.00272 -0.00052
F14 -0.04349 -0.02331 -0.03905
F15 0.00494 0.00005 0.00028
F16 -0.00054 0.00268 -0.00260
F17 -0.00246 0.00029 0.00313
F18 -0.00659 0.00005 0.00214
F19 -0.06122 -0.04627 -0.04596
F20 0.00280 -0.00224 -0.00066
F21 0.00121 -0.00071 0.00017
F22 -0.00059 0.00049 0.00027
F23 0.01018 -0.00048 -0.00646
F24 -0.00010 0.00043 -0.00019
F25 -0.08177 0.07979 -0.00447
F26 -0.00716 -0.00087 -0.00681
F27 -0.00286 -0.00076 -0.00338
F28 -0.03423 0.00015 0.00042
F29 -0.00156 -0.00039 0.00010
F30 0.00297 0.00113 0.00147
F31 -0.00474 -0.00331 -0.00270
F32 0.00205 -0.00169 0.00443
F33 -0.00160 0.00089 -0.00076
F34 -0.12971 -0.09560 0.15286
F35 -0.01860 -0.02329 0.01685
F36 0.00041 -0.00017 -0.00003
Ti1 0.00024 -0.00064 -0.00161
Ti2 -0.00016 -0.00422 0.00304
Ti3 -0.00017 0.04870 -0.00794
Ti4 0.00403 0.00088 0.00159
Ti5 0.43109 0.07530 -0.09014
Ti6 0.00389 0.00549 -0.00121
Co1 -0.00476 -0.02303 -0.00702
Sb1 0.00192 0.00816 -0.00120
Yb1 -0.06663 0.02299 0.02902
Au1 -0.00223 -0.00460 0.00055

Ti5 moved by -0.00138 0.01494 0.00002; energy -82795.493676
F1 0.00414 -0.02836 0.01126
F2 0.00040 -0.00041 0.00126
F3 0.00340 0.00782 -0.00791
F4 -0.00050 -0.00245 -0.00197
F5 -0.00023 -0.00072 0.00347
F6 0.00356 -0.00850 -0.00380
F7 -0.00417 0.00227 -0.01231
F8 0.00039 0.00052 -0.00187
F9 -0.00038 0.00607 0.00063
F10 -0.00059 0.00197 -0.00173
F11 0.00468 0.00146 -0.00937
F12 0.00065 -0.00297 -0.00308
F13 0.00308 0.00709 0.00454
F14 0.00589 0.03001 0.00828
F15 0.00743 -0.01592 -0.01108
F16 -0.00165 -0.00744 0.00884
F17 -0.00529 0.00162 0.00844
F18 -0.01080 -0.00668 0.01340
F19 0.06815 0.10503 0.07676
F20 0.00245 -0.00666 -0.00371
F21 0.00069 0.00252 0.00261
F22 -0.00792 -0.01334 -0.00390
F23 0.00342 -0.00972 -0.00103
F24 -0.00067 -0.00060 0.00247
F25 -0.08124 0.13493 -0.01620
F26 -0.00052 -0.01171 -0.00198
F27 -0.00382 0.00523 -0.00589
F28 -0.03734 0.03454 -0.00169
F29 -0.00756 -0.01042 -0.00239
F30 0.00480 0.00206 0.00463
F31 -0.00865 -0.01412 -0.00830
F32 0.00439 -0.00481 0.01323
F33 0.00004 -0.00151 0.00303
F34 0.09050 0.08874 -0.10707
F35 -0.00524 0.04342 0.00134
F36 0.00463 -0.00619 -0.00011
Ti1 -0.00021 -0.00583 -0.01830
Ti2 0.00214 0.02525 -0.01214
Ti3 -0.00453 0.09630 -0.03688
Ti4 -0.00188 -0.00675 0.00432
Ti5 -0.03581 -0.48165 -0.00629
Ti6 0.00235 0.04742 0.01309
Co1 0.00679 0.02589 0.02474
Sb1 -0.00055 -0.00818 0.02030
Yb1 -0.00429 -0.01793 0.06497
Au1 -0.00007 0.00272 -0.01253

Ti5 moved by 0.00138 -0.01494 -0.00002; energy -82795.493727
F1 -0.00415 0.02879 -0.01206
F2 0.00049 -0.00156 -0.00075
F3 -0.00328 -0.00793 0.00715
F4 -0.00018 -0.00107 0.00062
F5 -0.00034 0.00122 -0.00262
F6 -0.00320 0.00764 0.00358
F7 0.00379 -0.00120 0.01061
F8 0.00092 -0.00067 0.00283
F9 0.00014 -0.00674 -0.00056
F10 -0.00104 -0.00131 0.00276
F11 -0.00465 -0.00158 0.00856
F12 -0.00067 0.00196 0.00398
F13 -0.00215 -0.00480 -0.00367
F14 -0.00711 -0.03026 -0.00995
F15 -0.00724 0.01330 0.00943
F16 0.00133 0.00896 -0.01107
F17 0.00085 -0.00134 -0.00235
F18 0.00841 0.00751 -0.01593
F19 -0.06291 -0.10180 -0.07134
F20 -0.00328 0.00632 0.00285
F21 0.00048 0.00081 -0.00814
F22 0.00414 0.01059 0.00394
F23 -0.00057 0.00931 0.00039
F24 -0.00037 0.00063 -0.00034
F25 0.09129 -0.14429 0.01498
F26 0.00140 0.01252 0.00376
F27 0.00498 -0.00590 0.00612
F28 0.03389 -0.02825 -0.00040
F29 0.00497 0.01099 0.00232
F30 0.00027 -0.00017 -0.00148
F31 0.00984 0.01391 0.00837
F32 -0.00711 0.00515 -0.01473
F33 -0.00115 0.00183 -0.00264
F34 -0.09273 -0.08716 0.11022
F35 0.00762 -0.04636 -0.00368
F36 -0.00251 0.00443 0.00056
Ti1 0.00028 0.00087 0.01537
Ti2 -0.00161 -0.02343 0.01170
Ti3 0.00784 -0.09571 0.03615
Ti4 0.00269 0.01136 -0.00329
Ti5 0.02782 0.47670 0.00262
Ti6 0.00089 -0.04330 -0.00913
Co1 -0.00751 -0.02665 -0.02430
Sb1 0.00207 0.00978 -0.02182
Yb1 0.00075 0.02482 -0.06361
Au1 -0.00339 -0.00793 0.01505

Ti5 moved by -0.00213 -0.00604 0.01356; energy -82795.493043
F1 -0.00072 0.00587 -0.00019
F2 -0.00360 0.01015 -0.01061
F3 0.00801 0.00073 -0.01477
F4 -0.00209 -0.00526 -0.00621
F5 -0.00101 0.00398 -0.00338
F6 0.00122 -0.00166 -0.00316
F7 0.00154 -0.00441 -0.00137
F8 -0.00075 -0.00133 -0.00673
F9 0.00214 -0.00919 -0.01033
F10 0.00063 -0.00171 -0.00336
F11 -0.00082 -0.00383 -0.00176
F12 0.00056 -0.00405 -0.00307
F13 0.00009 0.00409 -0.00583
F14 0.02815 0.00878 0.06459
F15 0.00053 -0.00665 0.00441
F16 0.00043 0.00777 -0.00546
F17 0.00471 -0.00136 -0.00981
F18 -0.00103 0.00619 -0.00379
F19 0.01216 0.00439 0.04141
F20 0.00307 -0.00667 -0.00291
F21 0.00012 0.01326 -0.02155
F22 0.00016 0.00215 0.00076
F23 -0.00636 0.00192 0.00950
F24 0.00462 0.00313 -0.01288
F25 0.00067 -0.02883 0.04603
F26 0.00758 0.00298 0.01320
F27 -0.00611 0.00104 -0.01447
F28 0.02057 -0.02560 0.02399
F29 -0.00199 0.00003 -0.00143
F30 -0.00199 0.00122 -0.00625
F31 -0.00323 -0.00615 0.00133
F32 -0.00099 0.00595 0.00006
F33 -0.00053 0.00545 -0.00413
F34 -0.20857 -0.16176 0.26835
F35 -0.02368 -0.05018 0.05836
F36 -0.00118 0.00205 -0.00072
Ti1 0.00043 -0.02101 0.04145
Ti2 -0.00072 -0.02017 0.01512
Ti3 0.00770 -0.04420 -0.01683
Ti4 0.00222 -0.00428 0.04165
Ti5 0.18122 0.21445 -0.50187
Ti6 0.00254 0.00926 0.00364
Co1 -0.00061 0.01323 -0.01003
Sb1 -0.00231 0.02214 0.02256
Yb1 -0.01762 0.06844 0.00942
Au1 -0.00513 -0.01029 0.01710

Ti5 moved by 0.00213 0.00604 -0.01356; energy -82795.493086
F1 0.00067 -0.00531 -0.00072
F2 0.00449 -0.01212 0.01112
F3 -0.00797 -0.00093 0.01420
F4 0.00142 0.00178 0.00489
F5 0.00041 -0.00341 0.00427
F6 -0.00086 0.00081 0.00291
F7 -0.00182 0.00535 -0.00009
F8 0.00206 0.00116 0.00768
F9 -0.00233 0.00830 0.01021
F10 -0.00225 0.00232 0.00439
F11 0.00078 0.00363 0.00116
F12 -0.00059 0.00307 0.00403
F13 0.00081 -0.00191 0.00671
F14 -0.02966 -0.00976 -0.06543
F15 -0.00032 0.00414 -0.00618
F16 -0.00077 -0.00624 0.00336
F17 -0.00912 0.00162 0.01584
F18 -0.00122 -0.00534 0.00105
F19 -0.01166 -0.00427 -0.04127
F20 -0.00405 0.00657 0.00210
F21 0.00101 -0.00981 0.01580
F22 -0.00386 -0.00485 -0.00068
F23 0.00922 -0.00225 -0.01027
F24 -0.00569 -0.00310 0.01509
F25 -0.00061 0.02955 -0.04634
F26 -0.00684 -0.00194 -0.01152
F27 0.00727 -0.00163 0.01480
F28 -0.02030 0.02689 -0.02437
F29 -0.00061 0.00053 0.00132
F30 0.00704 0.00067 0.00936
F31 0.00435 0.00587 -0.00144
F32 -0.00182 -0.00564 -0.00174
F33 -0.00054 -0.00503 0.00453
F34 0.19050 0.14973 -0.24981
F35 0.03187 0.04959 -0.06867
F36 0.00327 -0.00375 0.00120
Ti1 -0.00036 0.01588 -0.04415
Ti2 0.00128 0.02176 -0.01579
Ti3 -0.00422 0.04400 0.01699
Ti4 -0.00137 0.00890 -0.04090
Ti5 -0.16786 -0.20764 0.49236
Ti6 0.00083 -0.00527 0.00062
Co1 -0.00025 -0.01440 0.01002
Sb1 0.00378 -0.02012 -0.02424
Yb1 0.01423 -0.06256 -0.00794
Au1 0.00168 0.00520 -0.01442

Ti6 moved by 0.01500 0.00004 0.00010; energy -82795.494224
F1 0.01548 0.01291 0.00164
F2 0.00065 -0.00128 0.00001
F3 -0.00027 0.00107 0.00086
F4 0.00050 -0.00053 -0.00165
F5 0.00022 -0.00025 0.00013
F6 0.07437 -0.07457 -0.09305
F7 -0.00041 0.00034 -0.00057
F8 -0.00422 0.00079 -0.00341
F9 -0.00073 -0.00028 -0.00057
F10 -0.00298 -0.00062 0.00426
F11 0.00054 0.00020 -0.00129
F12 -0.00106 -0.00062 0.00070
F13 -0.00273 -0.00416 -0.00209
F14 0.00364 0.00311 -0.00038
F15 0.03954 -0.02096 -0.06001
F16 0.00089 0.00010 -0.00100
F17 0.00308 -0.00002 -0.00345
F18 -0.01122 0.00048 0.00830
F19 0.00045 0.00050 0.00030
F20 0.04160 -0.04861 0.04069
F21 0.00069 0.00265 -0.00351
F22 -0.00222 -0.00241 -0.00041
F23 0.00411 0.00127 -0.00196
F24 -0.00011 -0.00025 0.00054
F25 -0.00222 -0.00289 -0.00267
F26 -0.00143 0.00176 -0.00071
F27 0.00351 -0.00808 0.00601
F28 -0.00028 0.00442 -0.00103
F29 0.07188 0.02876 0.00311
F30 0.00256 0.00200 0.00166
F31 0.08393 0.04406 0.01870
F32 0.00360 0.00224 0.00410
F33 -0.00083 -0.00017 -0.00024
F34 0.00057 0.00063 -0.00015
F35 0.00045 -0.00059 -0.00014
F36 0.00131 -0.00134 0.00001
Ti1 -0.00302 -0.00357 0.00073
Ti2 -0.00029 0.00276 0.00059
Ti3 0.00518 -0.03391 0.00199
Ti4 -0.00456 0.00657 -0.00016
Ti5 -0.00317 -0.00085 0.00138
Ti6 -0.40710 0.06773 0.06738
Co1 -0.00020 -0.00013 0.00159
Sb1 0.00842 0.00134 -0.00172
Yb1 0.06242 -0.00580 -0.00118
Au1 0.01943 0.02623 0.01677

Ti6 moved by -0.01500 -0.00004 -0.00010; energy -82795.494181
F1 -0.01563 -0.01244 -0.00263
F2 0.00025 -0.00072 0.00051
F3 0.00034 -0.00125 -0.00149
F4 -0.00117 -0.00297 0.00030
F5 -0.00080 0.00076 0.00073
F6 -0.07289 0.07027 0.08897
F7 0.00006 0.00063 -0.00098
F8 0.00554 -0.00095 0.00447
F9 0.00051 -0.00044 0.00060
F10 0.00138 0.00128 -0.00324
F11 -0.00054 -0.00037 0.00060
F12 0.00104 -0.00039 0.00024
F13 0.00359 0.00623 0.00290
F14 -0.00415 -0.00313 -0.00050
F15 -0.04073 0.02052 0.06128
F16 -0.00123 0.00138 -0.00114
F17 -0.00750 0.00030 0.00950
F18 0.00891 0.00044 -0.01094
F19 0.00035 -0.00029 0.00040
F20 -0.04244 0.05009 -0.04249
F21 0.00048 0.00073 -0.00205
F22 -0.00153 -0.00038 0.00044
F23 -0.00132 -0.00168 0.00126
F24 -0.00094 0.00026 0.00163
F25 0.00283 0.00282 0.00264
F26 0.00224 -0.00077 0.00247
F27 -0.00229 0.00738 -0.00572
F28 0.00160 -0.00414 0.00037
F29 -0.08170 -0.03416 -0.00492
F30 0.00248 -0.00011 0.00145
F31 -0.07400 -0.03718 -0.01655
F32 -0.00639 -0.00188 -0.00568
F33 -0.00027 0.00050 0.00064
F34 -0.00078 -0.00069 0.00093
F35 0.00240 -0.00217 -0.00305
F36 0.00079 -0.00039 0.00046
Ti1 0.00308 -0.00142 -0.00355
Ti2 0.00088 -0.00095 -0.00115
Ti3 -0.00168 0.03401 -0.00237
Ti4 0.00536 -0.00184 0.00104
Ti5 0.00126 -0.00231 -0.00055
Ti6 0.40914 -0.06531 -0.06156
Co1 -0.00057 -0.00067 -0.00140
Sb1 -0.00699 0.00042 0.00001
Yb1 -0.06583 0.01269 0.00247
Au1 -0.02313 -0.03169 -0.01432

Ti6 moved by -0.00138 0.01494 0.00002; energy -82795.493200
F1 -0.01123 0.01198 -0.01996
F2 0.00431 -0.01234 0.00542
F3 -0.00825 -0.01490 0.01056
F4 -0.00304 -0.00933 0.00208
F5 0.00200 -0.00325 -0.00194
F6 -0.09748 0.12903 0.12513
F7 0.00083 0.00017 0.00105
F8 0.00255 0.00783 -0.00091
F9 0.00026 -0.00031 -0.00134
F10 0.00112 0.00425 -0.00272
F11 -0.00090 0.00015 0.00147
F12 -0.00061 0.00469 0.00455
F13 -0.00912 -0.02231 -0.00703
F14 -0.01193 -0.01762 -0.01616
F15 -0.03216 0.03596 0.03930
F16 -0.00057 0.00409 -0.00375
F17 0.00491 -0.00506 -0.01073
F18 -0.00107 -0.00772 0.00282
F19 -0.00386 -0.01279 -0.00646
F20 -0.05407 0.12423 -0.08945
F21 0.00061 0.00364 -0.00707
F22 -0.00018 0.00200 0.00280
F23 -0.00692 -0.00620 0.01112
F24 -0.00388 -0.00355 0.00789
F25 0.00912 -0.01183 -0.01213
F26 0.00738 -0.00323 0.01366
F27 0.01031 -0.01768 0.01580
F28 0.00836 -0.03105 0.00628
F29 0.05155 0.05604 0.01313
F30 -0.00127 -0.00245 -0.00459
F31 0.06132 0.06109 0.01840
F32 -0.00073 -0.01044 0.00341
F33 -0.00314 -0.00301 -0.00211
F34 0.00156 -0.00133 -0.00465
F35 0.00740 -0.01719 -0.00892
F36 0.00043 0.00005 0.00167
Ti1 -0.00125 0.01164 0.01779
Ti2 -0.00014 -0.00139 -0.00238
Ti3 -0.00415 0.07997 -0.04661
Ti4 0.00706 0.05136 -0.02091
Ti5 -0.00466 0.04326 0.02789
Ti6 0.10801 -0.53585 -0.08990
Co1 -0.00079 0.00593 -0.00986
Sb1 -0.00258 -0.01228 -0.00268
Yb1 -0.03127 0.08828 0.01831
Au1 0.00618 0.03751 0.02179

Ti6 moved by 0.00138 -0.01494 -0.00002; energy -82795.493157
F1 0.01258 -0.01418 0.02245
F2 -0.00340 0.01030 -0.00486
F3 0.00838 0.01507 -0.01135
F4 0.00234 0.00580 -0.00338
F5 -0.00260 0.00380 0.00284
F6 0.10361 -0.13309 -0.13309
F7 -0.00118 0.00083 -0.00265
F8 -0.00123 -0.00796 0.00186
F9 -0.00048 -0.00043 0.00135
F10 -0.00274 -0.00360 0.00373
F11 0.00094 -0.00031 -0.00220
F12 0.00058 -0.00565 -0.00362
F13 0.01000 0.02446 0.00788
F14 0.01180 0.01723 0.01555
F15 0.03086 -0.03841 -0.03929
F16 0.00023 -0.00263 0.00170
F17 -0.00932 0.00533 0.01680
F18 -0.00129 0.00861 -0.00547
F19 0.00465 0.01300 0.00711
F20 0.04817 -0.11657 0.08105
F21 0.00056 -0.00027 0.00151
F22 -0.00358 -0.00477 -0.00273
F23 0.00973 0.00579 -0.01184
F24 0.00280 0.00355 -0.00562
F25 -0.00822 0.01200 0.01174
F26 -0.00659 0.00416 -0.01191
F27 -0.00903 0.01652 -0.01507
F28 -0.00705 0.03131 -0.00698
F29 -0.05752 -0.05665 -0.01396
F30 0.00634 0.00434 0.00775
F31 -0.05639 -0.06002 -0.01755
F32 -0.00210 0.01084 -0.00515
F33 0.00207 0.00337 0.00255
F34 -0.00176 0.00129 0.00540
F35 -0.00458 0.01417 0.00507
F36 0.00169 -0.00179 -0.00118
Ti1 0.00129 -0.01664 -0.02075
Ti2 0.00071 0.00320 0.00161
Ti3 0.00791 -0.07991 0.04671
Ti4 -0.00617 -0.04647 0.02162
Ti5 0.00281 -0.04659 -0.02681
Ti6 -0.10420 0.53706 0.10389
Co1 0.00000 -0.00673 0.01009
Sb1 0.00405 0.01399 0.00117
Yb1 0.02506 -0.08070 -0.01665
Au1 -0.00970 -0.04260 -0.01927

Ti6 moved by -0.00213 -0.00604 0.01356; energy -82795.494464
F1 0.01530 -0.00990 0.06479
F2 -0.00138 0.00367 -0.00295
F3 0.00000 0.00781 0.00071
F4 0.00279 0.00742 -0.00117
F5 0.00268 -0.00317 -0.00403
F6 -0.05903 0.05438 0.09144
F7 -0.00346 0.00358 -0.01034
F8 -0.00228 -0.00189 -0.01014
F9 0.00101 -0.00330 -0.00522
F10 0.00181 -0.00013 -0.00760
F11 0.00408 0.00318 -0.00890
F12 0.00035 0.00165 -0.00542
F13 0.00488 0.01094 0.00474
F14 0.00249 0.00067 0.00787
F15 -0.04179 0.01107 0.09030
F16 0.00051 0.00227 -0.01654
F17 -0.00406 -0.00232 0.00464
F18 -0.01198 0.00621 0.01034
F19 0.00030 0.00268 -0.00058
F20 0.02920 -0.08628 0.11015
F21 0.00047 0.00063 -0.00497
F22 -0.00217 -0.00120 -0.00406
F23 0.00734 0.00738 -0.00941
F24 0.00314 0.00292 -0.00858
F25 -0.00019 -0.00130 0.00519
F26 -0.00535 0.00542 -0.00891
F27 -0.00015 0.00876 -0.00099
F28 -0.00387 0.01874 -0.00429
F29 -0.02057 -0.01419 0.01399
F30 0.00104 -0.00131 -0.00044
F31 -0.01757 -0.01757 0.01671
F32 0.00263 0.00842 0.01096
F33 -0.00389 -0.00380 -0.00408
F34 -0.00029 -0.00043 -0.00030
F35 -0.00225 0.00440 0.00375
F36 -0.00028 0.00035 -0.00304
Ti1 0.00264 0.00455 0.01057
Ti2 -0.00001 0.00061 0.02947
Ti3 0.01445 -0.08983 0.01320
Ti4 -0.00548 -0.03033 0.00751
Ti5 0.00382 -0.00965 -0.00435
Ti6 0.09430 0.12330 -0.34342
Co1 0.00046 -0.00821 0.01769
Sb1 -0.00302 -0.00241 0.03852
Yb1 0.00182 -0.00972 -0.06077
Au1 -0.00843 -0.00406 -0.02199

Ti6 moved by 0.00213 0.00604 -0.01356; energy -82795.494441
F1 -0.01265 0.00554 -0.06011
F2 0.00227 -0.00567 0.00345
F3 0.00007 -0.00802 -0.00135
F4 -0.00348 -0.01100 -0.00020
F5 -0.00321 0.00363 0.00484
F6 0.06102 -0.05790 -0.09260
F7 0.00308 -0.00260 0.00876
F8 0.00367 0.00179 0.01111
F9 -0.00124 0.00258 0.00524
F10 -0.00346 0.00083 0.00863
F11 -0.00404 -0.00332 0.00819
F12 -0.00039 -0.00264 0.00636
F13 -0.00402 -0.00880 -0.00393
F14 -0.00299 -0.00063 -0.00867
F15 0.03992 -0.01101 -0.09079
F16 -0.00085 -0.00081 0.01418
F17 -0.00031 0.00256 0.00132
F18 0.00949 -0.00525 -0.01282
F19 0.00052 -0.00239 0.00131
F20 -0.03539 0.09460 -0.11577
F21 0.00070 0.00276 -0.00061
F22 -0.00157 -0.00160 0.00406
F23 -0.00455 -0.00766 0.00867
F24 -0.00417 -0.00291 0.01066
F25 0.00073 0.00130 -0.00501
F26 0.00614 -0.00435 0.01068
F27 0.00127 -0.00935 0.00115
F28 0.00515 -0.01829 0.00361
F29 0.01882 0.01559 -0.01398
F30 0.00399 0.00318 0.00351
F31 0.01777 0.01662 -0.01641
F32 -0.00537 -0.00799 -0.01240
F33 0.00275 0.00407 0.00443
F34 0.00005 0.00037 0.00113
F35 0.00499 -0.00710 -0.00686
F36 0.00239 -0.00208 0.00348
Ti1 -0.00258 -0.00945 -0.01324
Ti2 0.00059 0.00127 -0.02973
Ti3 -0.01061 0.08866 -0.01357
Ti4 0.00635 0.03513 -0.00646
Ti5 -0.00563 0.00624 0.00501
Ti6 -0.08803 -0.12224 0.34606
Co1 -0.00125 0.00734 -0.01744
Sb1 0.00452 0.00410 -0.04014
Yb1 -0.00544 0.01572 0.06165
Au1 0.00498 -0.00076 0.02460

Co1 moved by 0.01500 0.00004 0.00010; energy -82795.496019
F1 -0.00217 0.00127 -0.00142
F2 0.00037 -0.00064 -0.00028
F3 0.00044 0.00000 -0.00099
F4 0.00005 -0.00138 -0.00069
F5 0.00023 -0.00129 -0.00018
F6 0.00027 -0.00043 -0.00055
F7 0.03457 -0.01638 0.00361
F8 -0.00082 -0.00085 0.00148
F9 -0.00444 0.00093 -0.00110
F10 0.00091 0.00193 -0.00294
F11 0.00747 0.00663 -0.02669
F12 -0.00387 -0.00108 -0.00243
F13 0.00024 0.00058 -0.00012
F14 -0.00096 -0.00062 -0.00128
F15 0.00009 -0.00126 -0.00081
F16 -0.00131 -0.00033 0.00025
F17 -0.00156 -0.00004 0.00192
F18 -0.00118 0.00042 -0.00342
F19 0.00407 0.00282 0.00077
F20 -0.00052 0.00001 -0.00062
F21 0.00078 0.00202 -0.00286
F22 0.00511 0.01287 0.00869
F23 0.00495 0.00953 -0.01571
F24 -0.00036 -0.00020 -0.00078
F25 0.00074 -0.00087 -0.00033
F26 0.02880 -0.01884 0.01259
F27 0.00037 -0.00019 -0.00053
F28 -0.00287 -0.00101 -0.00099
F29 -0.00124 0.00042 -0.00005
F30 0.00224 0.00093 0.00104
F31 0.00052 -0.00012 -0.00018
F32 -0.00411 -0.00068 -0.00413
F33 -0.00156 -0.00089 -0.00054
F34 -0.00137 -0.00083 0.00152
F35 0.00176 -0.00165 -0.00239
F36 -0.00740 0.00569 0.00113
Ti1 -0.00046 -0.00224 0.00063
Ti2 0.01939 0.01266 0.00354
Ti3 0.04625 0.00457 0.01405
Ti4 -0.00054 0.00217 0.00326
Ti5 0.00357 0.00622 0.00441
Ti6 0.00184 0.00150 0.00292
Co1 -0.16487 -0.02346 -0.01105
Sb1 0.04049 0.00132 0.01648
Yb1 -0.00176 0.00342 0.00187
Au1 -0.00210 -0.00262 0.00296

Co1 moved by -0.01500 -0.00004 -0.00010; energy -82795.496036
F1 0.00214 -0.00071 0.00054
F2 0.00054 -0.00136 0.00081
F3 -0.00037 -0.00024 0.00038
F4 -0.00073 -0.00213 -0.00063
F5 -0.00082 0.00181 0.00107
F6 0.00006 -0.00038 0.00034
F7 -0.03117 0.01525 -0.00332
F8 0.00210 0.00069 -0.00051
F9 0.00419 -0.00167 0.00109
F10 -0.00252 -0.00125 0.00394
F11 -0.00803 -0.00746 0.02771
F12 0.00380 0.00010 0.00333
F13 0.00067 0.00165 0.00096
F14 0.00035 0.00063 0.00033
F15 0.00002 -0.00105 -0.00089
F16 0.00098 0.00180 -0.00239
F17 -0.00286 0.00031 0.00415
F18 -0.00115 0.00049 0.00078
F19 -0.00318 -0.00264 -0.00013
F20 -0.00042 -0.00024 -0.00022
F21 0.00039 0.00136 -0.00269
F22 -0.00871 -0.01476 -0.00824
F23 -0.00146 -0.00948 0.01340
F24 -0.00070 0.00021 0.00298
F25 -0.00020 0.00086 0.00036
F26 -0.03109 0.02148 -0.01370
F27 0.00082 -0.00040 0.00075
F28 0.00415 0.00140 0.00037
F29 -0.00131 0.00021 -0.00002
F30 0.00282 0.00096 0.00210
F31 0.00060 -0.00006 0.00013
F32 0.00134 0.00105 0.00256
F33 0.00049 0.00124 0.00098
F34 0.00112 0.00078 -0.00070
F35 0.00108 -0.00107 -0.00079
F36 0.00959 -0.00757 -0.00070
Ti1 0.00051 -0.00278 -0.00353
Ti2 -0.01902 -0.01077 -0.00414
Ti3 -0.04290 -0.00462 -0.01467
Ti4 0.00139 0.00253 -0.00240
Ti5 -0.00522 -0.00945 -0.00351
Ti6 0.00149 0.00236 0.00112
Co1 0.16301 0.02253 0.01161
Sb1 -0.03868 0.00026 -0.01765
Yb1 -0.00176 0.00275 -0.00053
Au1 -0.00137 -0.00259 -0.00033

Co1 moved by -0.00138 0.01494 0.00002; energy -82795.496204
F1 0.00089 -0.00163 0.00301
F2 0.00022 -0.00187 -0.00109
F3 0.00229 0.00117 -0.00404
F4 -0.00026 -0.00070 -0.00227
F5 0.00634 -0.00991 -0.00506
F6 -0.00005 -0.00096 0.00118
F7 -0.02097 0.01725 -0.00381
F8 0.00108 -0.00053 0.00379
F9 0.00009 -0.00369 0.00304
F10 -0.00067 -0.00079 0.00449
F11 0.01096 0.00920 -0.01779
F12 -0.00182 0.00669 0.00401
F13 0.00039 0.00107 -0.00064
F14 -0.00634 -0.00327 -0.00745
F15 0.00072 -0.00411 0.00010
F16 -0.00166 -0.00471 0.00415
F17 -0.00208 -0.00127 0.00282
F18 -0.00385 0.00210 0.00209
F19 -0.00751 0.01532 -0.00545
F20 0.00061 -0.00165 0.00009
F21 0.00040 -0.00654 0.00336
F22 0.00775 0.03424 0.01409
F23 0.00658 0.01103 -0.00919
F24 0.00242 0.00048 -0.00911
F25 0.00382 -0.00598 -0.00321
F26 -0.01471 0.02153 -0.00633
F27 -0.00142 0.00123 -0.00267
F28 -0.00370 0.01480 -0.00597
F29 -0.00186 -0.00097 0.00059
F30 0.00171 -0.00097 0.00090
F31 -0.00072 -0.00230 -0.00011
F32 0.00054 0.00322 0.00382
F33 -0.00769 -0.01086 -0.00563
F34 -0.00280 -0.00444 0.00192
F35 0.00375 -0.00288 -0.00832
F36 0.00569 -0.00639 -0.00335
Ti1 0.00148 0.01741 0.00019
Ti2 0.01422 0.04541 0.01441
Ti3 -0.00085 -0.02477 -0.02024
Ti4 -0.00222 -0.00143 0.01274
Ti5 0.02078 0.02586 0.03124
Ti6 0.00194 0.00828 -0.00367
Co1 -0.00915 -0.14177 0.03681
Sb1 -0.00036 0.00061 -0.03109
Yb1 -0.00252 0.00890 0.00845
Au1 -0.00146 -0.00140 -0.00072

Co1 moved by 0.00138 -0.01494 -0.00002; energy -82795.496215
F1 -0.00093 0.00223 -0.00392
F2 0.00068 -0.00013 0.00160
F3 -0.00226 -0.00136 0.00343
F4 -0.00041 -0.00277 0.00095
F5 -0.00691 0.01039 0.00590
F6 0.00039 0.00015 -0.00139
F7 0.02183 -0.01652 0.00289
F8 0.00022 0.00035 -0.00280
F9 -0.00029 0.00285 -0.00305
F10 -0.00098 0.00141 -0.00345
F11 -0.01110 -0.00904 0.01720
F12 0.00176 -0.00761 -0.00303
F13 0.00051 0.00112 0.00146
F14 0.00589 0.00321 0.00666
F15 -0.00054 0.00160 -0.00180
F16 0.00129 0.00616 -0.00627
F17 -0.00232 0.00152 0.00320
F18 0.00156 -0.00120 -0.00482
F19 0.00766 -0.01837 0.00461
F20 -0.00154 0.00150 -0.00090
F21 0.00077 0.00997 -0.00898
F22 -0.00928 -0.03330 -0.01213
F23 -0.00374 -0.01172 0.00846
F24 -0.00347 -0.00047 0.01124
F25 -0.00321 0.00599 0.00326
F26 0.01469 -0.02069 0.00736
F27 0.00263 -0.00194 0.00304
F28 0.00506 -0.01460 0.00534
F29 -0.00069 0.00160 -0.00066
F30 0.00333 0.00284 0.00220
F31 0.00199 0.00216 0.00012
F32 -0.00334 -0.00288 -0.00548
F33 0.00659 0.01118 0.00602
F34 0.00258 0.00440 -0.00111
F35 -0.00099 0.00007 0.00510
F36 -0.00345 0.00458 0.00378
Ti1 -0.00144 -0.02237 -0.00293
Ti2 -0.01357 -0.04333 -0.01488
Ti3 0.00432 0.02478 0.02031
Ti4 0.00307 0.00612 -0.01185
Ti5 -0.02281 -0.02933 -0.03066
Ti6 0.00138 -0.00449 0.00776
Co1 0.00645 0.14069 -0.03703
Sb1 0.00199 0.00139 0.02932
Yb1 -0.00133 -0.00238 -0.00742
Au1 -0.00202 -0.00377 0.00342

Co1 moved by -0.00213 -0.00604 0.01356; energy -82795.495558
F1 -0.00117 0.01212 -0.00900
F2 0.00049 -0.00099 -0.00080
F3 0.00195 -0.00047 -0.00386
F4 -0.00299 -0.00867 -0.00623
F5 -0.00127 0.00193 0.00188
F6 0.00112 0.00006 -0.00416
F7 0.02343 -0.01215 0.01557
F8 0.00022 0.00373 -0.00839
F9 0.00126 0.00894 -0.00026
F10 -0.00211 0.00392 -0.00390
F11 -0.02810 -0.02007 0.07002
F12 0.00337 -0.00585 -0.00624
F13 -0.00208 -0.00445 -0.00312
F14 -0.00025 -0.00127 -0.00049
F15 -0.00004 0.00062 -0.00252
F16 -0.00034 0.00115 0.00482
F17 0.00038 0.00062 -0.00207
F18 0.00782 0.00073 -0.01420
F19 0.00144 -0.00349 0.01096
F20 -0.00198 0.00265 -0.00393
F21 0.00065 0.00663 -0.00501
F22 -0.00261 -0.00769 0.00737
F23 -0.00908 -0.01929 0.03951
F24 -0.00048 -0.00135 0.00205
F25 0.00064 -0.00040 0.00044
F26 0.02743 -0.01919 0.02436
F27 -0.00060 -0.00043 -0.00316
F28 0.00558 -0.01496 0.00207
F29 -0.00078 0.00256 -0.00235
F30 0.00218 0.00216 -0.00019
F31 0.00154 0.00174 -0.00138
F32 -0.00491 -0.00262 -0.01218
F33 0.00067 0.00188 0.00147
F34 -0.00198 -0.00134 0.00420
F35 0.00121 -0.00417 -0.00133
F36 0.00385 -0.00445 0.00351
Ti1 -0.00117 -0.01129 0.00349
Ti2 -0.00419 -0.00018 -0.01478
Ti3 -0.02099 0.00939 0.04725
Ti4 0.00350 0.01481 0.01330
Ti5 -0.00407 0.00877 -0.01153
Ti6 0.00280 -0.00951 0.01800
Co1 0.02427 0.09419 -0.20547
Sb1 -0.02036 -0.02368 0.03432
Yb1 -0.00155 0.00304 0.00640
Au1 -0.00264 -0.00368 0.01564

Co1 moved by 0.00213 0.00604 -0.01356; energy -82795.495554
F1 0.00110 -0.01157 0.00811
F2 0.00042 -0.00102 0.00135
F3 -0.00188 0.00023 0.00325
F4 0.00229 0.00509 0.00486
F5 0.00063 -0.00133 -0.00094
F6 -0.00078 -0.00088 0.00393
F7 -0.02289 0.01290 -0.01705
F8 0.00109 -0.00388 0.00936
F9 -0.00143 -0.00967 0.00029
F10 0.00042 -0.00324 0.00491
F11 0.02394 0.01782 -0.06438
F12 -0.00337 0.00485 0.00717
F13 0.00300 0.00669 0.00396
F14 -0.00039 0.00126 -0.00049
F15 0.00016 -0.00296 0.00081
F16 0.00000 0.00033 -0.00700
F17 -0.00482 -0.00033 0.00817
F18 -0.01015 0.00019 0.01158
F19 -0.00076 0.00373 -0.01036
F20 0.00106 -0.00290 0.00307
F21 0.00052 -0.00322 -0.00054
F22 -0.00117 0.00474 -0.00739
F23 0.01518 0.02016 -0.04505
F24 -0.00061 0.00134 0.00023
F25 -0.00007 0.00036 -0.00043
F26 -0.02860 0.02078 -0.02367
F27 0.00179 -0.00018 0.00339
F28 -0.00433 0.01541 -0.00278
F29 -0.00178 -0.00193 0.00228
F30 0.00290 -0.00025 0.00334
F31 -0.00042 -0.00194 0.00132
F32 0.00211 0.00299 0.01057
F33 -0.00170 -0.00146 -0.00100
F34 0.00174 0.00128 -0.00338
F35 0.00165 0.00146 -0.00188
F36 -0.00174 0.00273 -0.00300
Ti1 0.00122 0.00616 -0.00649
Ti2 0.00464 0.00171 0.01410
Ti3 0.02486 -0.00960 -0.04761
Ti4 -0.00261 -0.01002 -0.01246
Ti5 0.00239 -0.01190 0.01259
Ti6 0.00053 0.01342 -0.01393
Co1 -0.02282 -0.09425 0.20519
Sb1 0.02154 0.02525 -0.03587
Yb1 -0.00200 0.00317 -0.00500
Au1 -0.00083 -0.00154 -0.01305

Sb1 moved by 0.01500 0.00004 0.00010; energy -82795.492385
F1 0.00006 -0.00025 0.00018
F2 0.00032 -0.00189 0.00083
F3 -0.00012 -0.00029 -0.00002
F4 -0.00248 -0.00375 -0.00239
F5 0.00080 -0.00103 -0.00053
F6 -0.00147 0.00066 0.00514
F7 0.04075 -0.01133 0.05138
F8 0.09183 -0.03638 0.13377
F9 0.04608 -0.08161 -0.03866
F10 0.26567 0.08972 -0.08957
F11 0.13017 0.05352 -0.04647
F12 0.03490 -0.05791 -0.01882
F13 0.00041 0.00110 0.00066
F14 0.00027 0.00025 0.00029
F15 -0.00047 -0.00080 -0.00048
F16 0.00000 0.00072 -0.00107
F17 -0.00634 0.00189 0.00516
F18 -0.00117 0.00053 -0.00108
F19 -0.00133 0.00300 0.00446
F20 -0.00281 0.00039 -0.00185
F21 -0.00177 -0.00426 -0.00326
F22 -0.00443 -0.00071 -0.00096
F23 0.00182 0.00073 -0.00212
F24 -0.00111 0.00068 0.00096
F25 -0.00014 0.00044 0.00026
F26 0.00448 -0.00041 0.00552
F27 0.00027 0.00059 0.00105
F28 0.00157 -0.00004 -0.00071
F29 -0.00299 0.00025 -0.00170
F30 0.00337 -0.00299 0.00102
F31 0.00076 0.00019 0.00036
F32 -0.00115 0.00033 -0.00015
F33 -0.00197 -0.00060 -0.00052
F34 0.00002 0.00006 0.00163
F35 0.00113 -0.00123 -0.00082
F36 0.00449 -0.00392 -0.00011
Ti1 0.01006 0.00943 -0.00228
Ti2 -0.00381 0.00112 0.00166
Ti3 -0.00191 -0.00099 -0.00146
Ti4 0.00397 0.00196 -0.00023
Ti5 -0.00209 -0.00296 -0.00349
Ti6 0.00941 -0.00074 -0.00182
Co1 0.03951 0.00195 -0.01575
Sb1 -0.64907 0.04665 0.02039
Yb1 -0.00255 0.00343 0.00000
Au1 -0.00289 -0.00550 0.00165

Sb1 moved by -0.01500 -0.00004 -0.00010; energy -82795.492309
F1 -0.00010 0.00080 -0.00108
F2 0.00059 -0.00011 -0.00030
F3 0.00020 0.00005 -0.00061
F4 0.00175 0.00010 0.00098
F5 -0.00141 0.00159 0.00143
F6 0.00181 -0.00146 -0.00541
F7 -0.04148 0.01301 -0.05543
F8 -0.09036 0.03485 -0.12789
F9 -0.04775 0.08097 0.03869
F10 -0.28932 -0.09858 0.09994
F11 -0.11868 -0.04759 0.03910
F12 -0.03375 0.05555 0.01929
F13 0.00048 0.00110 0.00017
F14 -0.00085 -0.00024 -0.00122
F15 0.00058 -0.00151 -0.00122
F16 -0.00035 0.00075 -0.00104
F17 0.00195 -0.00162 0.00087
F18 -0.00119 0.00038 -0.00158
F19 0.00214 -0.00277 -0.00372
F20 0.00189 -0.00061 0.00099
F21 0.00296 0.00781 -0.00234
F22 0.00068 -0.00207 0.00101
F23 0.00104 -0.00113 0.00134
F24 0.00001 -0.00066 0.00126
F25 0.00069 -0.00045 -0.00022
F26 -0.00369 0.00140 -0.00380
F27 0.00088 -0.00116 -0.00082
F28 -0.00026 0.00039 0.00002
F29 0.00045 0.00038 0.00165
F30 0.00163 0.00489 0.00209
F31 0.00036 -0.00036 -0.00041
F32 -0.00161 0.00004 -0.00142
F33 0.00092 0.00096 0.00095
F34 -0.00022 -0.00011 -0.00087
F35 0.00171 -0.00150 -0.00235
F36 -0.00238 0.00220 0.00057
Ti1 -0.01000 -0.01463 -0.00052
Ti2 0.00443 0.00064 -0.00228
Ti3 0.00545 0.00087 0.00123
Ti4 -0.00299 0.00285 0.00116
Ti5 0.00018 -0.00034 0.00432
Ti6 -0.00611 0.00458 0.00592
Co1 -0.04006 -0.00260 0.01570
Sb1 0.66140 -0.03969 -0.02642
Yb1 -0.00100 0.00272 0.00132
Au1 -0.00059 0.00035 0.00098

Sb1 moved by -0.00138 0.01494 0.00002; energy -82795.490785
F1 0.00050 -0.00182 0.00222
F2 0.00500 -0.01777 0.00767
F3 0.00286 -0.00092 -0.00549
F4 -0.00507 -0.01803 -0.01166
F5 0.00922 -0.01498 -0.00544
F6 -0.00279 0.00365 0.00609
F7 -0.02329 0.04257 -0.04185
F8 -0.04457 0.05477 -0.07471
F9 -0.08306 0.29431 0.12421
F10 0.07047 0.06321 -0.02554
F11 0.04637 0.05193 -0.02023
F12 -0.06616 0.34491 0.11011
F13 -0.00442 -0.01160 -0.00320
F14 -0.00230 -0.00054 -0.00419
F15 -0.00105 0.00035 0.00005
F16 -0.00042 -0.00385 0.00352
F17 -0.00344 -0.00533 0.01062
F18 -0.00442 0.00015 0.00285
F19 0.00397 0.00897 0.00274
F20 -0.00148 0.00600 -0.00192
F21 0.00010 -0.01190 0.00256
F22 -0.00503 -0.01369 0.00272
F23 -0.00243 -0.00040 0.00539
F24 0.00075 -0.00839 0.00212
F25 0.00145 -0.00070 -0.00264
F26 0.00340 0.00086 0.00944
F27 0.00077 -0.00320 -0.00706
F28 -0.00086 0.00431 -0.00056
F29 0.00071 0.00233 0.00275
F30 -0.00515 -0.00940 0.00194
F31 0.00269 0.00287 -0.00038
F32 0.00023 0.00046 0.00327
F33 -0.01031 -0.01769 -0.00617
F34 0.00505 0.00269 -0.01031
F35 0.00332 -0.00151 -0.00550
F36 0.00797 -0.01432 0.00404
Ti1 0.00853 0.05225 -0.00458
Ti2 -0.00525 0.05283 -0.00752
Ti3 0.00428 -0.00280 -0.01645
Ti4 -0.00342 0.04531 0.02069
Ti5 -0.00812 -0.01106 0.01868
Ti6 0.00151 -0.01092 -0.00697
Co1 -0.00330 -0.00116 -0.02527
Sb1 0.10573 -0.85890 -0.05589
Yb1 0.00008 -0.00025 0.01340
Au1 0.00141 0.00643 -0.01346

Sb1 moved by 0.00138 -0.01494 -0.00002; energy -82795.490788
F1 -0.00053 0.00236 -0.00310
F2 -0.00411 0.01583 -0.00719
F3 -0.00276 0.00070 0.00483
F4 0.00434 0.01444 0.01023
F5 -0.00982 0.01553 0.00635
F6 0.00312 -0.00448 -0.00626
F7 0.02267 -0.04205 0.03969
F8 0.04601 -0.05370 0.07621
F9 0.09074 -0.31756 -0.13710
F10 -0.07217 -0.06124 0.02656
F11 -0.04541 -0.05245 0.01899
F12 0.06017 -0.31921 -0.09813
F13 0.00531 0.01379 0.00399
F14 0.00169 0.00055 0.00323
F15 0.00114 -0.00264 -0.00172
F16 0.00007 0.00531 -0.00557
F17 -0.00101 0.00564 -0.00465
F18 0.00208 0.00075 -0.00554
F19 -0.00322 -0.00887 -0.00214
F20 0.00054 -0.00617 0.00112
F21 0.00113 0.01528 -0.00807
F22 0.00139 0.01099 -0.00257
F23 0.00529 0.00003 -0.00619
F24 -0.00178 0.00841 0.00001
F25 -0.00090 0.00068 0.00268
F26 -0.00265 0.00017 -0.00775
F27 0.00039 0.00264 0.00722
F28 0.00217 -0.00395 -0.00015
F29 -0.00329 -0.00176 -0.00280
F30 0.01041 0.01146 0.00118
F31 -0.00156 -0.00302 0.00034
F32 -0.00301 -0.00009 -0.00488
F33 0.00924 0.01807 0.00661
F34 -0.00530 -0.00277 0.01119
F35 -0.00048 -0.00122 0.00232
F36 -0.00582 0.01245 -0.00349
Ti1 -0.00868 -0.05741 0.00160
Ti2 0.00572 -0.05091 0.00673
Ti3 -0.00074 0.00266 0.01629
Ti4 0.00431 -0.04059 -0.01956
Ti5 0.00634 0.00795 -0.01782
Ti6 0.00184 0.01476 0.01083
Co1 0.00255 -0.00002 0.02567
Sb1 -0.10697 0.85490 0.05662
Yb1 -0.00358 0.00631 -0.01203
Au1 -0.00488 -0.01153 0.01625

Sb1 moved by -0.00213 -0.00604 0.01356; energy -82795.491687
F1 -0.00260 0.01366 -0.01165
F2 0.00019 0.00200 0.00107
F3 -0.00029 -0.00131 -0.00072
F4 0.00013 -0.00154 0.00350
F5 -0.00699 0.00972 0.00717
F6 0.00643 -0.00300 -0.01391
F7 0.04392 -0.03915 0.14721
F8 0.12707 -0.07478 0.26439
F9 -0.01043 0.01013 0.04018
F10 -0.16862 -0.07266 0.09079
F11 -0.10032 -0.05670 0.07223
F12 0.00180 -0.03686 0.02404
F13 0.00200 0.00498 0.00108
F14 -0.00620 -0.00501 -0.00818
F15 0.00408 -0.00551 -0.00837
F16 0.00015 0.00342 -0.00364
F17 -0.00600 0.00858 0.00870
F18 0.00669 0.00262 -0.01281
F19 -0.00697 -0.01666 -0.01444
F20 -0.00101 -0.00429 -0.00879
F21 0.00110 -0.00047 0.00726
F22 0.00559 0.01927 0.00430
F23 0.01051 0.00364 -0.01491
F24 -0.00326 -0.00006 0.00929
F25 0.00417 -0.00506 -0.00487
F26 -0.00663 0.00356 -0.01707
F27 0.00196 -0.00354 0.00122
F28 0.00122 0.00167 -0.00629
F29 -0.00106 0.00397 -0.00518
F30 0.00992 0.00992 0.00895
F31 -0.00264 -0.00484 -0.00516
F32 -0.00525 0.00027 -0.01169
F33 0.00674 0.00992 0.00722
F34 0.00048 -0.00246 -0.00018
F35 0.00469 -0.00465 -0.00823
F36 -0.00450 0.00882 0.00158
Ti1 -0.00759 -0.02684 -0.03480
Ti2 0.00107 -0.03358 -0.01177
Ti3 -0.00395 -0.01279 0.04444
Ti4 0.00081 0.00239 -0.00929
Ti5 0.00224 0.02149 0.02570
Ti6 -0.00076 0.00576 0.04475
Co1 0.00908 -0.02664 0.03916
Sb1 0.09889 0.29157 -0.67540
Yb1 -0.00273 0.02086 0.01690
Au1 -0.00312 -0.01983 0.01626

Sb1 moved by 0.00213 0.00604 -0.01356; energy -82795.491737
F1 0.00255 -0.01310 0.01075
F2 0.00071 -0.00399 -0.00053
F3 0.00033 0.00106 0.00018
F4 -0.00078 -0.00188 -0.00476
F5 0.00642 -0.00922 -0.00630
F6 -0.00596 0.00217 0.01352
F7 -0.05108 0.04310 -0.16088
F8 -0.11445 0.07063 -0.24650
F9 0.00950 -0.00873 -0.03882
F10 0.15895 0.07139 -0.08930
F11 0.10768 0.05941 -0.07527
F12 -0.00139 0.03342 -0.02360
F13 -0.00106 -0.00267 -0.00021
F14 0.00561 0.00501 0.00725
F15 -0.00395 0.00317 0.00667
F16 -0.00049 -0.00195 0.00148
F17 0.00151 -0.00825 -0.00254
F18 -0.00905 -0.00170 0.01017
F19 0.00776 0.01694 0.01519
F20 0.00008 0.00402 0.00794
F21 0.00008 0.00374 -0.01277
F22 -0.00934 -0.02214 -0.00430
F23 -0.00768 -0.00404 0.01420
F24 0.00220 0.00011 -0.00713
F25 -0.00362 0.00505 0.00489
F26 0.00742 -0.00261 0.01890
F27 -0.00074 0.00293 -0.00092
F28 0.00006 -0.00128 0.00564
F29 -0.00149 -0.00332 0.00512
F30 -0.00475 -0.00793 -0.00571
F31 0.00376 0.00463 0.00510
F32 0.00249 0.00011 0.01013
F33 -0.00783 -0.00963 -0.00682
F34 -0.00069 0.00244 0.00093
F35 -0.00185 0.00194 0.00507
F36 0.00665 -0.01066 -0.00114
Ti1 0.00755 0.02199 0.03164
Ti2 -0.00053 0.03553 0.01130
Ti3 0.00749 0.01263 -0.04484
Ti4 0.00002 0.00211 0.00995
Ti5 -0.00409 -0.02489 -0.02486
Ti6 0.00395 -0.00175 -0.04058
Co1 -0.00974 0.02588 -0.03893
Sb1 -0.10105 -0.28958 0.67006
Yb1 -0.00081 -0.01462 -0.01563
Au1 -0.00033 0.01455 -0.01368

Yb1 moved by 0.01500 0.00004 0.00010; energy -82795.495818
F1 -0.00257 0.00151 -0.00186
F2 -0.00163 0.00002 0.00119
F3 0.00287 0.01331 -0.00110
F4 -0.00356 -0.00316 -0.00010
F5 -0.00031 0.00027 0.00043
F6 -0.00412 0.00094 0.00129
F7 -0.00027 0.00040 -0.00101
F8 0.00166 -0.00015 0.00149
F9 -0.00014 -0.00026 0.00021
F10 -0.00100 0.00008 0.00079
F11 0.00020 -0.00015 -0.00034
F12 0.00038 -0.00177 -0.00058
F13 -0.00080 0.00393 0.00020
F14 0.01989 0.00698 0.00564
F15 0.00317 0.00097 0.01075
F16 -0.00052 0.00088 -0.00201
F17 -0.00237 0.00034 0.00334
F18 -0.00188 0.00119 -0.00121
F19 -0.00177 -0.00181 0.00091
F20 0.00389 0.00298 -0.02154
F21 0.00059 0.00151 -0.00224
F22 -0.00192 -0.00143 -0.00016
F23 0.00171 0.00005 -0.00056
F24 -0.00170 0.00026 0.00056
F25 -0.00160 0.00850 -0.00154
F26 0.00003 0.00041 0.00046
F27 -0.00119 0.01066 -0.00159
F28 -0.00143 -0.00225 -0.00147
F29 -0.00101 0.00253 0.00055
F30 0.00257 0.00108 0.00164
F31 -0.00114 0.00729 -0.00397
F32 -0.00128 -0.00008 -0.00111
F33 -0.00059 0.00011 0.00018
F34 -0.00514 -0.00246 -0.00025
F35 0.00891 -0.02498 0.00286
F36 0.00100 -0.00081 0.00008
Ti1 0.00006 -0.00239 -0.00251
Ti2 0.00040 0.00078 0.00160
Ti3 0.00293 0.00001 0.00011
Ti4 0.04947 -0.00985 -0.00330
Ti5 0.06454 0.00253 -0.00483
Ti6 0.06610 -0.01997 0.00577
Co1 -0.00039 -0.00087 0.00019
Sb1 -0.00002 0.00272 -0.00124
Yb1 -0.18888 0.00525 0.01313
Au1 -0.00308 -0.00506 0.00116

Yb1 moved by -0.01500 -0.00004 -0.00010; energy -82795.495905
F1 0.00255 -0.00096 0.00098
F2 0.00249 -0.00201 -0.00065
F3 -0.00190 -0.01246 0.00024
F4 0.00287 -0.00037 -0.00124
F5 -0.00027 0.00025 0.00045
F6 0.00450 -0.00174 -0.00151
F7 -0.00009 0.00057 -0.00054
F8 -0.00035 0.00001 -0.00053
F9 -0.00009 -0.00047 -0.00019
F10 -0.00062 0.00057 0.00025
F11 -0.00019 -0.00001 -0.00035
F12 -0.00040 0.00078 0.00152
F13 0.00173 -0.00173 0.00064
F14 -0.01675 -0.00606 -0.00459
F15 -0.00267 -0.00373 -0.01260
F16 0.00018 0.00059 -0.00012
F17 -0.00205 -0.00007 0.00272
F18 -0.00049 -0.00026 -0.00145
F19 0.00256 0.00201 -0.00020
F20 -0.00392 -0.00399 0.01956
F21 0.00059 0.00186 -0.00330
F22 -0.00182 -0.00136 0.00019
F23 0.00113 -0.00045 -0.00018
F24 0.00065 -0.00026 0.00164
F25 0.00177 -0.00800 0.00218
F26 0.00076 0.00057 0.00128
F27 0.00044 -0.01107 0.00001
F28 0.00269 0.00256 0.00076
F29 -0.00155 -0.00191 -0.00062
F30 0.00250 0.00080 0.00149
F31 0.00043 -0.00974 0.00449
F32 -0.00147 0.00046 -0.00045
F33 -0.00050 0.00023 0.00024
F34 0.00483 0.00238 0.00101
F35 -0.00695 0.02383 -0.00566
F36 0.00110 -0.00092 0.00039
Ti1 0.00000 -0.00260 -0.00041
Ti2 0.00019 0.00104 -0.00221
Ti3 0.00064 -0.00014 -0.00042
Ti4 -0.04872 0.01471 0.00391
Ti5 -0.06544 -0.00538 0.00629
Ti6 -0.06312 0.02332 -0.00179
Co1 -0.00040 0.00006 0.00000
Sb1 0.00152 -0.00097 -0.00042
Yb1 0.18408 0.00022 -0.01229
Au1 -0.00039 -0.00013 0.00148

Yb1 moved by -0.00138 0.01494 0.00002; energy -82795.495440
F1 0.00477 -0.02659 0.01240
F2 0.00257 -0.00858 0.00725
F3 0.00296 0.03314 -0.00601
F4 0.00245 0.00737 0.00494
F5 -0.00068 0.00008 0.00197
F6 0.00844 -0.01667 -0.01116
F7 -0.00094 0.00066 -0.00363
F8 -0.00114 -0.00001 -0.00774
F9 0.00039 -0.00234 -0.00332
F10 -0.00009 0.00068 -0.00307
F11 0.00133 0.00088 -0.00311
F12 -0.00073 0.00283 -0.00086
F13 -0.00368 -0.01112 0.00050
F14 0.01747 0.01672 0.00635
F15 0.00004 0.01487 -0.02056
F16 -0.00025 -0.00057 0.00648
F17 0.00007 -0.00272 -0.00053
F18 -0.00208 -0.00543 0.00150
F19 -0.00101 -0.00647 -0.00812
F20 -0.00914 0.01580 0.01268
F21 0.00056 0.00183 -0.00386
F22 -0.00206 -0.00176 0.00102
F23 0.00039 -0.00439 0.00114
F24 -0.00534 -0.00191 0.01258
F25 -0.00695 0.02594 -0.00191
F26 0.00087 -0.00304 0.00191
F27 -0.00504 0.01229 -0.00376
F28 0.00342 -0.01419 -0.00046
F29 -0.01506 -0.02317 -0.00772
F30 0.00142 -0.00128 0.00036
F31 0.01881 0.02862 -0.00012
F32 -0.00252 -0.00741 -0.00211
F33 -0.00032 0.00014 0.00128
F34 0.00644 0.00800 -0.00914
F35 -0.01527 0.07241 -0.00333
F36 0.00154 -0.00112 0.00147
Ti1 -0.00042 0.00579 -0.00069
Ti2 0.00075 0.00228 -0.01557
Ti3 0.00287 0.04327 -0.00545
Ti4 0.01501 0.00321 -0.04366
Ti5 -0.02759 -0.02602 0.05967
Ti6 -0.01386 0.08749 0.02344
Co1 -0.00009 0.00515 0.00256
Sb1 0.00104 -0.00255 0.01747
Yb1 0.01833 -0.24589 -0.01680
Au1 0.00235 0.02379 0.00575

Yb1 moved by 0.00138 -0.01494 -0.00002; energy -82795.495321
F1 -0.00479 0.02708 -0.01327
F2 -0.00170 0.00663 -0.00675
F3 -0.00142 -0.03147 0.00369
F4 -0.00317 -0.01087 -0.00628
F5 0.00009 0.00045 -0.00109
F6 -0.00808 0.01580 0.01095
F7 0.00057 0.00031 0.00205
F8 0.00245 -0.00015 0.00874
F9 -0.00061 0.00162 0.00335
F10 -0.00154 -0.00004 0.00411
F11 -0.00131 -0.00104 0.00242
F12 0.00072 -0.00385 0.00177
F13 0.00465 0.01343 0.00044
F14 -0.01755 -0.01758 -0.00672
F15 0.00171 -0.02056 0.02017
F16 -0.00009 0.00203 -0.00862
F17 -0.00453 0.00300 0.00665
F18 -0.00026 0.00632 -0.00415
F19 0.00190 0.00682 0.00884
F20 0.00997 -0.01747 -0.01477
F21 0.00061 0.00153 -0.00166
F22 -0.00168 -0.00104 -0.00100
F23 0.00247 0.00399 -0.00191
F24 0.00431 0.00195 -0.01042
F25 0.00784 -0.02540 0.00157
F26 -0.00010 0.00402 -0.00022
F27 0.00591 -0.01350 0.00414
F28 -0.00220 0.01469 -0.00029
F29 0.01244 0.02382 0.00768
F30 0.00366 0.00317 0.00279
F31 -0.01927 -0.03029 0.00046
F32 -0.00029 0.00771 0.00049
F33 -0.00076 0.00020 -0.00086
F34 -0.00664 -0.00799 0.00995
F35 0.01502 -0.07007 0.00142
F36 0.00057 -0.00062 -0.00101
Ti1 0.00048 -0.01082 -0.00228
Ti2 -0.00016 -0.00045 0.01501
Ti3 0.00074 -0.04333 0.00532
Ti4 -0.01407 0.00115 0.04459
Ti5 0.02547 0.02171 -0.05862
Ti6 0.01760 -0.08375 -0.01966
Co1 -0.00070 -0.00597 -0.00231
Sb1 0.00043 0.00435 -0.01911
Yb1 -0.02284 0.25344 0.01775
Au1 -0.00584 -0.02897 -0.00322

Yb1 moved by -0.00213 -0.00604 0.01356; energy -82795.495660
F1 -0.00054 0.00539 0.00080
F2 -0.00480 0.01547 -0.01277
F3 -0.00815 -0.03114 0.02198
F4 -0.00085 -0.00580 -0.00872
F5 0.00027 0.00125 -0.00431
F6 -0.00393 0.00728 0.00797
F7 -0.00185 -0.00018 -0.00581
F8 0.00057 -0.00264 -0.00030
F9 0.00027 -0.00198 -0.00278
F10 -0.00105 -0.00153 -0.00043
F11 0.00180 -0.00089 -0.00462
F12 0.00081 -0.00666 -0.00474
F13 0.00811 0.02037 0.00520
F14 0.01439 -0.00271 0.01703
F15 -0.00549 -0.01031 0.03875
F16 0.00055 0.00528 -0.01303
F17 -0.00208 0.00166 0.00223
F18 -0.00423 0.00097 0.00365
F19 -0.00366 -0.01145 -0.00633
F20 0.00034 -0.01736 0.03412
F21 0.00076 0.00631 -0.01065
F22 -0.00225 -0.00197 -0.00321
F23 0.00116 -0.00055 -0.00040
F24 0.00792 0.00535 -0.01999
F25 0.00638 -0.03073 0.03569
F26 0.00050 -0.00009 0.00054
F27 0.00847 -0.00330 0.01977
F28 0.00505 -0.01369 0.00409
F29 0.00460 0.00866 0.00624
F30 0.00167 0.00267 -0.00039
F31 -0.00217 -0.00977 0.01478
F32 0.00087 0.00292 0.00577
F33 -0.00136 0.00119 -0.00380
F34 0.00199 -0.00236 -0.00374
F35 -0.00628 -0.01080 0.02212
F36 -0.00032 0.00039 -0.00298
Ti1 0.00064 -0.01764 0.01877
Ti2 0.00012 -0.00729 0.03061
Ti3 0.00222 -0.00009 -0.01054
Ti4 -0.01720 -0.03469 0.06062
Ti5 -0.02844 0.06379 0.00677
Ti6 -0.00500 -0.01286 -0.06211
Co1 0.00049 0.00485 0.00826
Sb1 -0.00002 0.01338 0.01323
Yb1 0.03464 0.08907 -0.19028
Au1 -0.00491 -0.01773 -0.00701

Yb1 moved by 0.00213 0.00604 -0.01356; energy -82795.495659
F1 0.00055 -0.00502 -0.00159
F2 0.00569 -0.01753 0.01332
F3 0.01103 0.03493 -0.02568
F4 0.00009 0.00228 0.00741
F5 -0.00085 -0.00075 0.00518
F6 0.00433 -0.00820 -0.00826
F7 0.00146 0.00112 0.00426
F8 0.00072 0.00250 0.00120
F9 -0.00050 0.00123 0.00279
F10 -0.00057 0.00218 0.00145
F11 -0.00185 0.00074 0.00397
F12 -0.00084 0.00574 0.00571
F13 -0.00724 -0.01828 -0.00439
F14 -0.01424 0.00250 -0.01751
F15 0.00680 0.00532 -0.03968
F16 -0.00090 -0.00378 0.01090
F17 -0.00231 -0.00141 0.00378
F18 0.00187 -0.00008 -0.00631
F19 0.00452 0.01168 0.00712
F20 -0.00027 0.01640 -0.03554
F21 0.00042 -0.00295 0.00508
F22 -0.00147 -0.00081 0.00325
F23 0.00170 0.00014 -0.00032
F24 -0.00900 -0.00535 0.02223
F25 -0.00682 0.03056 -0.03232
F26 0.00037 0.00108 0.00124
F27 -0.00886 0.00268 -0.02062
F28 -0.00373 0.01403 -0.00473
F29 -0.00726 -0.00816 -0.00635
F30 0.00337 -0.00081 0.00351
F31 0.00333 0.00942 -0.01462
F32 -0.00364 -0.00258 -0.00735
F33 0.00026 -0.00086 0.00421
F34 -0.00227 0.00219 0.00464
F35 0.00920 0.00752 -0.02582
F36 0.00243 -0.00212 0.00347
Ti1 -0.00060 0.01275 -0.02160
Ti2 0.00047 0.00911 -0.03126
Ti3 0.00131 0.00007 0.01018
Ti4 0.01839 0.03968 -0.06005
Ti5 0.02614 -0.06648 -0.00663
Ti6 0.00828 0.01732 0.06612
Co1 -0.00130 -0.00561 -0.00814
Sb1 0.00155 -0.01171 -0.01481
Yb1 -0.04120 -0.08338 0.19292
Au1 0.00145 0.01270 0.00973

Au1 moved by 0.01500 0.00004 0.00010; energy -82795.496497
F1 -0.00263 0.00161 -0.00123
F2 -0.00480 0.00434 -0.00269
F3 -0.00202 -0.00075 0.00095
F4 -0.00197 -0.00534 -0.00334
F5 -0.00288 0.00330 0.00167
F6 -0.00562 0.00044 0.00391
F7 0.00003 0.00005 -0.00040
F8 0.00222 -0.00081 0.00107
F9 0.00068 -0.00118 0.00047
F10 -0.00134 -0.00002 0.00037
F11 -0.00026 -0.00066 -0.00006
F12 0.00024 -0.00172 0.00019
F13 0.02004 0.03222 0.00100
F14 -0.00027 -0.00033 -0.00001
F15 -0.00093 -0.00325 -0.00158
F16 -0.00019 0.00109 -0.00137
F17 0.00054 0.01254 -0.00307
F18 0.00204 0.00463 -0.02359
F19 0.00049 0.00009 0.00080
F20 -0.00073 -0.00229 0.00001
F21 -0.00035 0.00111 -0.00150
F22 -0.00168 -0.00101 -0.00014
F23 0.00117 0.00003 -0.00030
F24 0.00050 -0.00020 -0.00343
F25 0.00033 -0.00046 0.00038
F26 -0.00107 0.00061 0.00171
F27 0.00159 -0.00409 0.00112
F28 -0.00034 0.00023 -0.00028
F29 0.01090 0.02528 0.01298
F30 -0.01004 -0.00189 -0.00475
F31 -0.00028 -0.00132 0.00007
F32 0.00160 -0.00588 0.00038
F33 0.00021 0.00237 0.00165
F34 -0.00050 -0.00045 0.00113
F35 0.00178 -0.00219 -0.00039
F36 0.00077 -0.00037 -0.00004
Ti1 0.03365 -0.01409 -0.01472
Ti2 0.00015 -0.00250 0.00217
Ti3 0.02665 0.00062 0.00015
Ti4 0.01399 0.01864 0.01389
Ti5 -0.00041 -0.00003 -0.00247
Ti6 0.02282 0.01217 0.00243
Co1 -0.00073 -0.00017 -0.00073
Sb1 -0.00042 0.00389 -0.00115
Yb1 -0.00301 0.00711 -0.00137
Au1 -0.09990 -0.08134 0.02018

Au1 moved by -0.01500 -0.00004 -0.00010; energy -82795.496558
F1 0.00259 -0.00112 0.00034
F2 0.00568 -0.00626 0.00322
F3 0.00204 0.00047 -0.00150
F4 0.00125 0.00177 0.00197
F5 0.00233 -0.00280 -0.00080
F6 0.00600 -0.00130 -0.00433
F7 -0.00037 0.00091 -0.00115
F8 -0.00093 0.00066 -0.00013
F9 -0.00091 0.00044 -0.00045
F10 -0.00029 0.00064 0.00068
F11 0.00034 0.00049 -0.00063
F12 -0.00026 0.00071 0.00074
F13 -0.01936 -0.03179 -0.00038
F14 -0.00032 0.00039 -0.00093
F15 0.00105 0.00104 -0.00010
F16 -0.00015 0.00038 -0.00075
F17 -0.00375 -0.01216 0.00711
F18 -0.00408 -0.00381 0.02143
F19 0.00032 0.00017 -0.00012
F20 -0.00025 0.00212 -0.00083
F21 0.00153 0.00227 -0.00405
F22 -0.00205 -0.00182 0.00017
F23 0.00161 -0.00046 -0.00048
F24 -0.00154 0.00021 0.00557
F25 0.00017 0.00046 -0.00030
F26 0.00175 0.00040 -0.00001
F27 -0.00040 0.00353 -0.00093
F28 0.00161 0.00017 -0.00043
F29 -0.01333 -0.02339 -0.01250
F30 0.01549 0.00391 0.00817
F31 0.00138 0.00112 -0.00015
F32 -0.00401 0.00591 -0.00171
F33 -0.00128 -0.00200 -0.00123
F34 0.00029 0.00041 -0.00033
F35 0.00107 -0.00053 -0.00273
F36 0.00134 -0.00136 0.00050
Ti1 -0.03403 0.00911 0.01175
Ti2 0.00044 0.00432 -0.00275
Ti3 -0.02255 -0.00061 0.00001
Ti4 -0.01296 -0.01386 -0.01289
Ti5 -0.00144 -0.00330 0.00327
Ti6 -0.02005 -0.00822 0.00180
Co1 -0.00003 -0.00065 0.00096
Sb1 0.00191 -0.00206 -0.00048
Yb1 -0.00034 -0.00104 0.00263
Au1 0.09456 0.07658 -0.01723

Au1 moved by -0.00138 0.01494 0.00002; energy -82795.495583
F1 -0.00349 0.01182 -0.00862
F2 -0.00107 0.00193 -0.00667
F3 -0.00396 -0.00776 0.00405
F4 -0.00529 -0.01203 -0.00660
F5 -0.00055 0.00180 -0.00076
F6 -0.00246 -0.00252 -0.00411
F7 0.00030 -0.00037 0.00061
F8 0.00316 -0.00401 0.00979
F9 -0.00041 0.00135 0.00248
F10 -0.00054 -0.00039 0.00322
F11 -0.00130 -0.00192 0.00182
F12 0.00114 -0.00528 0.00070
F13 0.03313 0.08965 0.00695
F14 -0.00121 -0.00272 -0.00020
F15 0.00331 -0.01060 -0.00648
F16 -0.00006 0.00159 -0.00521
F17 -0.00070 0.01065 0.00138
F18 -0.00145 0.01221 -0.00579
F19 0.00053 0.00053 0.00124
F20 0.00297 -0.01200 0.00181
F21 0.00078 0.00371 -0.00451
F22 -0.00252 -0.00287 -0.00130
F23 0.00073 0.00152 0.00006
F24 0.00153 -0.00206 -0.00895
F25 0.00133 -0.00302 -0.00040
F26 0.00077 0.00131 0.00209
F27 0.00516 -0.00977 0.00527
F28 0.00084 0.00139 0.00043
F29 0.00474 0.07344 0.03117
F30 0.00394 0.00508 0.00343
F31 -0.00832 -0.01116 -0.00252
F32 -0.00380 0.00680 0.00333
F33 -0.00021 0.00129 -0.00120
F34 -0.00077 -0.00083 0.00130
F35 0.00095 -0.00619 0.00293
F36 0.00104 -0.00127 -0.00089
Ti1 -0.00151 -0.01609 0.00602
Ti2 0.00027 0.00063 0.01229
Ti3 0.00177 -0.02106 -0.00746
Ti4 0.01770 0.04876 0.02232
Ti5 0.00103 0.00373 -0.00502
Ti6 0.02833 0.04381 0.02379
Co1 -0.00036 0.00074 -0.00047
Sb1 -0.00203 0.00933 -0.01639
Yb1 -0.00391 0.02874 -0.00462
Au1 -0.06953 -0.22788 -0.05026

Au1 moved by 0.00138 -0.01494 -0.00002; energy -82795.495646
F1 0.00341 -0.01115 0.00765
F2 0.00199 -0.00396 0.00724
F3 0.00395 0.00747 -0.00458
F4 0.00457 0.00845 0.00525
F5 0.00003 -0.00136 0.00159
F6 0.00258 0.00181 0.00381
F7 -0.00063 0.00132 -0.00212
F8 -0.00180 0.00388 -0.00870
F9 0.00018 -0.00204 -0.00243
F10 -0.00107 0.00104 -0.00214
F11 0.00135 0.00174 -0.00246
F12 -0.00115 0.00427 0.00025
F13 -0.03682 -0.09548 -0.00773
F14 0.00059 0.00275 -0.00078
F15 -0.00323 0.00835 0.00478
F16 -0.00029 -0.00012 0.00308
F17 -0.00333 -0.01055 0.00439
F18 -0.00118 -0.01128 0.00353
F19 0.00027 -0.00031 -0.00058
F20 -0.00398 0.01181 -0.00265
F21 0.00040 -0.00030 -0.00109
F22 -0.00121 0.00005 0.00135
F23 0.00199 -0.00193 -0.00074
F24 -0.00257 0.00210 0.01117
F25 -0.00081 0.00300 0.00044
F26 -0.00005 -0.00028 -0.00028
F27 -0.00394 0.00920 -0.00505
F28 0.00047 -0.00110 -0.00111
F29 -0.00484 -0.06734 -0.02805
F30 0.00127 -0.00318 -0.00009
F31 0.00941 0.01094 0.00243
F32 0.00096 -0.00632 -0.00500
F33 -0.00092 -0.00099 0.00159
F34 0.00057 0.00079 -0.00052
F35 0.00191 0.00349 -0.00614
F36 0.00107 -0.00047 0.00137
Ti1 0.00133 0.01130 -0.00869
Ti2 0.00032 0.00125 -0.01290
Ti3 0.00228 0.02086 0.00704
Ti4 -0.01686 -0.04405 -0.02150
Ti5 -0.00293 -0.00697 0.00593
Ti6 -0.02494 -0.03973 -0.01945
Co1 -0.00040 -0.00153 0.00063
Sb1 0.00343 -0.00754 0.01449
Yb1 0.00059 -0.02261 0.00595
Au1 0.06808 0.22478 0.05088

Au1 moved by -0.00213 -0.00604 0.01356; energy -82795.495790
F1 0.00457 -0.01334 0.00491
F2 0.00651 -0.01370 0.00797
F3 -0.00223 0.00050 0.00392
F4 0.00143 0.00116 0.00324
F5 0.00679 -0.00990 -0.00586
F6 -0.00278 0.00454 0.00820
F7 -0.00252 0.00325 -0.00662
F8 -0.00110 0.00535 -0.00295
F9 -0.00083 0.00331 -0.00315
F10 0.00013 0.00384 -0.00108
F11 0.00275 0.00295 -0.00495
F12 -0.00049 0.00257 -0.00017
F13 -0.00883 -0.02195 0.01057
F14 0.00043 0.00209 -0.00018
F15 -0.00079 0.00023 0.00136
F16 0.00017 0.00002 -0.00538
F17 -0.01976 -0.01909 0.04133
F18 -0.00350 -0.01391 0.07443
F19 -0.00004 0.00186 -0.00247
F20 -0.00045 -0.00001 0.00178
F21 0.00082 0.00646 -0.01056
F22 -0.00445 -0.00647 -0.00281
F23 0.00837 -0.00059 -0.01070
F24 -0.00235 -0.00200 0.00616
F25 -0.00088 0.00251 -0.00100
F26 -0.00276 -0.00042 -0.01115
F27 0.00223 0.00008 0.00292
F28 -0.00093 0.01064 -0.00544
F29 -0.00524 -0.01134 0.00755
F30 0.00338 -0.00240 0.00654
F31 0.00108 0.00031 0.00169
F32 0.01024 -0.00388 0.00253
F33 -0.00744 -0.00951 -0.00672
F34 0.00241 0.00310 -0.00432
F35 0.00189 0.00496 -0.00403
F36 0.00258 -0.00356 -0.00070
Ti1 -0.01226 0.02475 0.04013
Ti2 -0.00006 0.01754 0.00850
Ti3 -0.03224 0.00887 0.04354
Ti4 -0.00823 -0.00174 -0.02316
Ti5 -0.00118 -0.01663 0.01344
Ti6 0.00101 0.00311 -0.01902
Co1 0.00107 -0.00270 0.01428
Sb1 0.00229 -0.01645 0.01448
Yb1 -0.00062 -0.00404 -0.00348
Au1 0.06186 0.05968 -0.18354

Au1 moved by 0.00213 0.00604 -0.01356; energy -82795.495732
F1 -0.00456 0.01383 -0.00577
F2 -0.00569 0.01187 -0.00755
F3 0.00225 -0.00081 -0.00447
F4 -0.00218 -0.00479 -0.00465
F5 -0.00741 0.01048 0.00675
F6 0.00319 -0.00541 -0.00847
F7 0.00218 -0.00230 0.00510
F8 0.00245 -0.00551 0.00387
F9 0.00063 -0.00409 0.00321
F10 -0.00176 -0.00324 0.00212
F11 -0.00268 -0.00314 0.00428
F12 0.00048 -0.00361 0.00110
F13 0.00909 0.02298 -0.01026
F14 -0.00100 -0.00201 -0.00073
F15 0.00086 -0.00240 -0.00298
F16 -0.00051 0.00145 0.00327
F17 0.01827 0.01961 -0.03913
F18 -0.00131 0.01437 -0.06989
F19 0.00087 -0.00160 0.00316
F20 -0.00056 -0.00014 -0.00262
F21 0.00035 -0.00307 0.00501
F22 0.00072 0.00365 0.00284
F23 -0.00567 0.00016 0.00999
F24 0.00133 0.00204 -0.00408
F25 0.00137 -0.00249 0.00110
F26 0.00353 0.00144 0.01293
F27 -0.00104 -0.00069 -0.00274
F28 0.00226 -0.01031 0.00476
F29 0.00290 0.01194 -0.00723
F30 0.00133 0.00419 -0.00390
F31 0.00006 -0.00046 -0.00173
F32 -0.01249 0.00421 -0.00389
F33 0.00637 0.00992 0.00717
F34 -0.00264 -0.00315 0.00514
F35 0.00094 -0.00760 0.00091
F36 -0.00048 0.00184 0.00116
Ti1 0.01249 -0.03006 -0.04336
Ti2 0.00066 -0.01580 -0.00908
Ti3 0.03565 -0.00889 -0.04365
Ti4 0.00932 0.00669 0.02441
Ti5 -0.00072 0.01325 -0.01268
Ti6 0.00199 0.00052 0.02300
Co1 -0.00183 0.00191 -0.01408
Sb1 -0.00088 0.01844 -0.01620
Yb1 -0.00270 0.01004 0.00466
Au1 -0.06541 -0.06326 0.18322
```

The force constants are Φ(iα, jβ) = −ΔF(jβ)/Δu(iα), with the forces at rest taken off. In the first cell the force on F1 changes by -0.05435 eV/Å along its shift, so its spring that way is 0.05435/0.015 = 3.623 eV/Å² from this one sense. The two senses are averaged, and symmetry supplies the other atoms.

An exact Φ is symmetric, and each row sums to zero over the atoms, since moving the whole crystal costs nothing. The raw one is asymmetric by 0.0034 eV/Å² in root mean square and 0.093 at most, and its sums miss zero by up to 0.0062. Both faults were taken out. That repair, weighted by the masses and applied to a mode's eigenvector, measures the mode's noise, which is taken as no less than the root-mean-square asymmetry divided by the mode's mean mass, weighted by the squared displacements. For the lowest mode its size is 0.000284 eV/Å²/amu, which is worth 521.47 × √0.000284 = 8.8 cm⁻¹. A mode whose frequency is under its own noise can't be told from zero.

Each site's own block of Φ gives the springs that hold it when all other atoms stand still, and the frequencies at which it would rattle alone:

| Site | Atoms | Principal springs (eV/Å²) | Lone frequencies (cm⁻¹) |
| --- | --- | --- | --- |
| F1 | 1 | 3.24 6.23 16.18 | 215 299 481 |
| F2 | 1 | 3.74 6.07 15.83 | 231 295 476 |
| F3 | 1 | 3.36 4.80 16.72 | 219 262 489 |
| F4 | 1 | 2.35 3.05 29.22 | 183 209 647 |
| F5 | 1 | 3.60 5.27 15.97 | 227 275 478 |
| F6 | 1 | 2.10 2.77 24.71 | 173 199 595 |
| F7 | 1 | 3.12 4.84 19.08 | 211 263 523 |
| F8 | 1 | 2.38 3.28 27.26 | 184 217 625 |
| F9 | 1 | 3.22 3.59 28.91 | 215 227 643 |
| F10 | 1 | 3.18 3.43 26.72 | 213 222 618 |
| F11 | 1 | 3.36 4.77 20.77 | 219 261 545 |
| F12 | 1 | 2.70 3.37 28.57 | 197 220 640 |
| F13 | 1 | 1.82 3.35 16.92 | 161 219 492 |
| F14 | 1 | 3.15 4.45 16.90 | 212 252 492 |
| F15 | 1 | 3.11 6.38 15.91 | 211 302 477 |
| F16 | 1 | 1.89 2.09 28.84 | 164 173 643 |
| F17 | 1 | 2.94 3.75 16.76 | 205 232 490 |
| F18 | 1 | 2.38 5.50 16.77 | 185 281 490 |
| F19 | 1 | 2.36 3.74 19.44 | 184 231 527 |
| F20 | 1 | 3.16 6.77 18.57 | 213 311 516 |
| F21 | 1 | 2.44 2.73 29.05 | 187 198 645 |
| F22 | 1 | 2.60 3.61 20.59 | 193 227 543 |
| F23 | 1 | 2.50 4.07 21.10 | 189 241 550 |
| F24 | 1 | 4.39 4.84 17.62 | 251 263 502 |
| F25 | 1 | 2.37 7.11 17.80 | 184 319 505 |
| F26 | 1 | 2.82 4.63 18.17 | 201 258 510 |
| F27 | 1 | 2.88 4.11 14.90 | 203 243 462 |
| F28 | 1 | 3.26 5.42 17.89 | 216 279 506 |
| F29 | 1 | 2.82 4.93 17.53 | 201 266 501 |
| F30 | 1 | 2.35 3.68 24.87 | 183 230 597 |
| F31 | 1 | 2.58 3.64 17.13 | 192 228 495 |
| F32 | 1 | 2.19 3.12 23.04 | 177 211 574 |
| F33 | 1 | 3.50 4.87 17.49 | 224 264 500 |
| F34 | 1 | 1.26 2.99 30.15 | 134 207 657 |
| F35 | 1 | 2.80 8.95 12.23 | 200 358 418 |
| F36 | 1 | 2.44 2.63 27.27 | 187 194 625 |
| Ti1 | 1 | 23.94 31.81 40.36 | 369 425 479 |
| Ti2 | 1 | 27.49 33.90 37.60 | 395 439 462 |
| Ti3 | 1 | 23.25 27.64 39.55 | 363 396 474 |
| Ti4 | 1 | 22.81 30.33 38.16 | 360 415 466 |
| Ti5 | 1 | 23.33 33.23 40.33 | 364 434 479 |
| Ti6 | 1 | 22.69 26.03 41.43 | 359 385 485 |
| Co1 | 1 | 7.69 11.78 15.21 | 188 233 265 |
| Sb1 | 1 | 42.86 49.31 59.50 | 309 332 365 |
| Yb1 | 1 | 12.06 14.35 17.18 | 138 150 164 |
| Au1 | 1 | 3.51 13.99 19.36 | 70 139 163 |

### The modes

Dividing Φ by the square roots of the two masses gives the dynamical matrix, whose eigenvalues are the squared frequencies. Three are the crystal's rigid translations, which leaves 135 optical modes. The matrix was first split by the point group's representations, so that each mode has a label however close two frequencies lie. By symmetry the optical modes are 135A, allowed in both Raman and infrared spectra.

For the highest mode the eigenvalue is 2.3066 eV/Å²/amu, and 521.47 × √2.3066 = 792.0 cm⁻¹. These are transverse frequencies, without the field of a long polar wave. The number of atoms that take part is the inverse of the sum of the squares of their shares of the kinetic energy.

| Mode | cm⁻¹ | THz | Symmetry | Allowed in | Atoms taking part | Kinetic energy and motion |
| --- | --- | --- | --- | --- | --- | --- |
| 1 | 41.7 | 1.25 | A | Raman and infrared | 18.1 | F 63% |
| 2 | 45.3 | 1.36 | A | Raman and infrared | 18.2 | F 67% |
| 3 | 47.6 | 1.43 | A | Raman and infrared | 14.5 | F 43%, Au 16% |
| 4 | 55.3 | 1.66 | A | Raman and infrared | 26.3 | F 60%, Ti 18% |
| 5 | 56.9 | 1.71 | A | Raman and infrared | 14.8 | F 47%, Sb 18% |
| 6 | 62.7 | 1.88 | A | Raman and infrared | 5.2 | Au 42%, F 40% |
| 7 | 68.7 | 2.06 | A | Raman and infrared | 15.6 | F 74% |
| 8 | 70.9 | 2.12 | A | Raman and infrared | 27.1 | F 71% |
| 9 | 72.1 | 2.16 | A | Raman and infrared | 18.2 | F 72% |
| 10 | 75.1 | 2.25 | A | Raman and infrared | 18.3 | F 59% |
| 11 | 75.8 | 2.27 | A | Raman and infrared | 27.7 | F 73% |
| 12 | 85.4 | 2.56 | A | Raman and infrared | 26.4 | F 83% |
| 13 | 87.6 | 2.63 | A | Raman and infrared | 16.8 | F 71% |
| 14 | 89.1 | 2.67 | A | Raman and infrared | 31.7 | F 69%, Ti 17% |
| 15 | 92.5 | 2.77 | A | Raman and infrared | 16.5 | F 87% |
| 16 | 93.9 | 2.82 | A | Raman and infrared | 28.7 | F 66%, Ti 18% |
| 17 | 97.5 | 2.92 | A | Raman and infrared | 20.7 | F 77% |
| 18 | 101.8 | 3.05 | A | Raman and infrared | 22.9 | F 87% |
| 19 | 104.3 | 3.13 | A | Raman and infrared | 23.1 | F 67% |
| 20 | 105.6 | 3.17 | A | Raman and infrared | 26.5 | F 77% |
| 21 | 108.5 | 3.25 | A | Raman and infrared | 30.6 | F 74% |
| 22 | 111.7 | 3.35 | A | Raman and infrared | 18.2 | F 85% |
| 23 | 114.8 | 3.44 | A | Raman and infrared | 25.3 | F 85% |
| 24 | 118.8 | 3.56 | A | Raman and infrared | 23.5 | F 82% |
| 25 | 125.0 | 3.75 | A | Raman and infrared | 21.4 | F 83% |
| 26 | 125.6 | 3.77 | A | Raman and infrared | 27.6 | F 75% |
| 27 | 128.5 | 3.85 | A | Raman and infrared | 12.5 | F 81% |
| 28 | 131.0 | 3.93 | A | Raman and infrared | 21.2 | F 66% |
| 29 | 133.0 | 3.99 | A | Raman and infrared | 22.9 | F 83% |
| 30 | 136.8 | 4.10 | A | Raman and infrared | 21.7 | F 72% |
| 31 | 138.7 | 4.16 | A | Raman and infrared | 18.2 | F 83% |
| 32 | 142.3 | 4.27 | A | Raman and infrared | 18.6 | F 86% |
| 33 | 150.1 | 4.50 | A | Raman and infrared | 24.2 | F 82% |
| 34 | 151.1 | 4.53 | A | Raman and infrared | 13.0 | F 72%, Yb 20% |
| 35 | 152.2 | 4.56 | A | Raman and infrared | 19.7 | F 79% |
| 36 | 153.3 | 4.59 | A | Raman and infrared | 27.6 | F 82% |
| 37 | 158.5 | 4.75 | A | Raman and infrared | 18.9 | F 84% |
| 38 | 162.5 | 4.87 | A | Raman and infrared | 16.7 | F 84% |
| 39 | 163.5 | 4.90 | A | Raman and infrared | 18.3 | F 76% |
| 40 | 165.1 | 4.95 | A | Raman and infrared | 22.4 | F 83% |
| 41 | 169.0 | 5.07 | A | Raman and infrared | 21.7 | F 86% |
| 42 | 173.0 | 5.19 | A | Raman and infrared | 15.8 | F 88% |
| 43 | 177.8 | 5.33 | A | Raman and infrared | 24.8 | F 87% |
| 44 | 180.0 | 5.40 | A | Raman and infrared | 22.9 | F 82% |
| 45 | 183.6 | 5.50 | A | Raman and infrared | 28.4 | F 81% |
| 46 | 185.1 | 5.55 | A | Raman and infrared | 18.0 | F 83% |
| 47 | 191.4 | 5.74 | A | Raman and infrared | 17.4 | F 74%, Co 17% |
| 48 | 193.2 | 5.79 | A | Raman and infrared | 23.6 | F 79% |
| 49 | 196.2 | 5.88 | A | Raman and infrared | 14.3 | F 94% |
| 50 | 197.3 | 5.92 | A | Raman and infrared | 21.0 | F 87% |
| 51 | 198.9 | 5.96 | A | Raman and infrared | 13.2 | F 89% |
| 52 | 205.6 | 6.16 | A | Raman and infrared | 21.3 | F 86% |
| 53 | 209.5 | 6.28 | A | Raman and infrared | 22.3 | F 81% |
| 54 | 212.8 | 6.38 | A | Raman and infrared | 28.2 | F 88% |
| 55 | 217.4 | 6.52 | A | Raman and infrared | 19.3 | F 83% |
| 56 | 221.0 | 6.63 | A | Raman and infrared | 21.3 | F 89% |
| 57 | 222.2 | 6.66 | A | Raman and infrared | 12.5 | F 88% |
| 58 | 225.4 | 6.76 | A | Raman and infrared | 22.9 | F 80%, Ti 16% |
| 59 | 230.2 | 6.90 | A | Raman and infrared | 22.1 | F 76%, Ti 17% |
| 60 | 233.5 | 7.00 | A | Raman and infrared | 22.2 | F 89% |
| 61 | 238.2 | 7.14 | A | Raman and infrared | 15.3 | F 92% |
| 62 | 241.2 | 7.23 | A | Raman and infrared | 24.9 | F 75% |
| 63 | 241.8 | 7.25 | A | Raman and infrared | 27.4 | F 82% |
| 64 | 248.2 | 7.44 | A | Raman and infrared | 19.6 | F 83% |
| 65 | 250.7 | 7.52 | A | Raman and infrared | 24.0 | F 70%, Ti 18% |
| 66 | 252.5 | 7.57 | A | Raman and infrared | 13.0 | F 85% |
| 67 | 257.6 | 7.72 | A | Raman and infrared | 26.8 | F 81% |
| 68 | 261.4 | 7.84 | A | Raman and infrared | 24.3 | F 77% |
| 69 | 264.7 | 7.94 | A | Raman and infrared | 19.9 | F 87% |
| 70 | 270.4 | 8.11 | A | Raman and infrared | 13.1 | F 81% |
| 71 | 273.0 | 8.18 | A | Raman and infrared | 19.5 | F 80% |
| 72 | 277.2 | 8.31 | A | Raman and infrared | 27.6 | F 82%, Ti 16% |
| 73 | 280.0 | 8.39 | A | Raman and infrared | 29.7 | F 81%, Ti 16% |
| 74 | 281.5 | 8.44 | A | Raman and infrared | 20.1 | F 84% |
| 75 | 286.1 | 8.58 | A | Raman and infrared | 22.0 | F 79%, Ti 17% |
| 76 | 287.4 | 8.62 | A | Raman and infrared | 24.6 | F 87% |
| 77 | 291.3 | 8.73 | A | Raman and infrared | 22.4 | F 80%, Ti 17% |
| 78 | 292.5 | 8.77 | A | Raman and infrared | 21.6 | F 81% |
| 79 | 296.1 | 8.88 | A | Raman and infrared | 19.5 | F 86% |
| 80 | 297.7 | 8.92 | A | Raman and infrared | 27.9 | F 84% |
| 81 | 298.7 | 8.95 | A | Raman and infrared | 29.5 | F 79%, Ti 16% |
| 82 | 301.7 | 9.04 | A | Raman and infrared | 21.8 | F 81% |
| 83 | 304.6 | 9.13 | A | Raman and infrared | 15.2 | F 83% |
| 84 | 308.2 | 9.24 | A | Raman and infrared | 14.3 | F 91% |
| 85 | 314.4 | 9.43 | A | Raman and infrared | 20.1 | F 83% |
| 86 | 316.6 | 9.49 | A | Raman and infrared | 18.8 | F 78% |
| 87 | 317.7 | 9.52 | A | Raman and infrared | 19.7 | F 79%, Ti 18% |
| 88 | 322.0 | 9.65 | A | Raman and infrared | 9.0 | F 85% |
| 89 | 326.4 | 9.78 | A | Raman and infrared | 12.9 | F 71% |
| 90 | 327.3 | 9.81 | A | Raman and infrared | 20.1 | F 77%, Ti 17% |
| 91 | 335.1 | 10.04 | A | Raman and infrared | 13.1 | F 82% |
| 92 | 340.1 | 10.20 | A | Raman and infrared | 13.3 | F 80% |
| 93 | 340.8 | 10.22 | A | Raman and infrared | 17.8 | F 75%, Ti 16% |
| 94 | 350.1 | 10.50 | A | Raman and infrared | 12.1 | F 76%, Ti 20% |
| 95 | 353.4 | 10.59 | A | Raman and infrared | 12.4 | F 81%, Ti 16% |
| 96 | 356.8 | 10.70 | A | Raman and infrared | 6.6 | F 85% |
| 97 | 379.6 | 11.38 | A | Raman and infrared | 10.4 | F 55%, Ti 43% |
| 98 | 384.9 | 11.54 | A | Raman and infrared | 5.5 | F 85% |
| 99 | 389.6 | 11.68 | A | Raman and infrared | 11.8 | F 75%, Ti 24% |
| 100 | 433.1 | 12.98 | A | Raman and infrared | 3.3 | F 92%; stretches Ti–F |
| 101 | 438.0 | 13.13 | A | Raman and infrared | 7.8 | F 96%; stretches Ti–F |
| 102 | 444.2 | 13.32 | A | Raman and infrared | 5.6 | F 96%; stretches Ti–F |
| 103 | 447.1 | 13.40 | A | Raman and infrared | 8.2 | F 90%; stretches Ti–F |
| 104 | 466.9 | 14.00 | A | Raman and infrared | 9.7 | F 86%; stretches Ti–F |
| 105 | 474.6 | 14.23 | A | Raman and infrared | 8.3 | F 83%, Ti 17%; stretches Ti–F |
| 106 | 484.0 | 14.51 | A | Raman and infrared | 9.4 | F 76%, Ti 24%; stretches Ti–F |
| 107 | 490.4 | 14.70 | A | Raman and infrared | 9.5 | F 89%; stretches Ti–F |
| 108 | 494.7 | 14.83 | A | Raman and infrared | 10.7 | F 81%, Ti 19%; stretches Ti–F |
| 109 | 507.2 | 15.21 | A | Raman and infrared | 9.0 | F 70%, Ti 30%; stretches Ti–F |
| 110 | 510.1 | 15.29 | A | Raman and infrared | 3.0 | F 93%; stretches Sb–F |
| 111 | 526.9 | 15.80 | A | Raman and infrared | 8.5 | F 73%, Ti 27%; stretches Ti–F |
| 112 | 532.4 | 15.96 | A | Raman and infrared | 6.2 | F 78%, Ti 21%; stretches Ti–F |
| 113 | 543.4 | 16.29 | A | Raman and infrared | 14.2 | F 72%, Ti 27%; stretches Ti–F |
| 114 | 559.6 | 16.78 | A | Raman and infrared | 6.9 | F 82%, Ti 17%; stretches Ti–F and Sb–F |
| 115 | 566.3 | 16.98 | A | Raman and infrared | 13.8 | F 73%, Ti 27%; stretches Ti–F |
| 116 | 573.5 | 17.19 | A | Raman and infrared | 14.1 | F 72%, Ti 28%; stretches Ti–F |
| 117 | 589.1 | 17.66 | A | Raman and infrared | 16.4 | F 77%, Ti 22%; stretches Ti–F |
| 118 | 608.6 | 18.25 | A | Raman and infrared | 12.8 | F 89%; stretches Ti–F |
| 119 | 612.1 | 18.35 | A | Raman and infrared | 20.8 | F 76%, Ti 24%; stretches Ti–F |
| 120 | 621.5 | 18.63 | A | Raman and infrared | 15.5 | F 78%, Ti 22%; stretches Ti–F |
| 121 | 625.0 | 18.74 | A | Raman and infrared | 11.0 | F 89%; stretches Ti–F |
| 122 | 646.9 | 19.39 | A | Raman and infrared | 8.8 | F 82%, Ti 18%; stretches Ti–F |
| 123 | 652.8 | 19.57 | A | Raman and infrared | 6.1 | F 90%; stretches Sb–F |
| 124 | 657.5 | 19.71 | A | Raman and infrared | 2.4 | F 85%; stretches Sb–F |
| 125 | 664.0 | 19.91 | A | Raman and infrared | 9.7 | F 94%; stretches Ti–F |
| 126 | 676.9 | 20.29 | A | Raman and infrared | 4.7 | F 89%; stretches Sb–F |
| 127 | 699.4 | 20.97 | A | Raman and infrared | 5.9 | F 74%, Ti 25%; stretches Ti–F |
| 128 | 705.3 | 21.14 | A | Raman and infrared | 11.2 | F 68%, Ti 28%; stretches Ti–F |
| 129 | 715.7 | 21.46 | A | Raman and infrared | 5.9 | F 77%, Sb 15%; stretches Sb–F |
| 130 | 728.3 | 21.83 | A | Raman and infrared | 11.5 | F 70%, Ti 28%; stretches Ti–F |
| 131 | 741.3 | 22.22 | A | Raman and infrared | 4.6 | F 72%, Ti 28%; stretches Ti–F |
| 132 | 754.4 | 22.61 | A | Raman and infrared | 6.0 | F 72%, Ti 27%; stretches Ti–F |
| 133 | 768.1 | 23.03 | A | Raman and infrared | 5.9 | F 70%, Ti 30%; stretches Ti–F |
| 134 | 772.6 | 23.16 | A | Raman and infrared | 6.5 | F 68%, Ti 30%; stretches Ti–F |
| 135 | 792.0 | 23.74 | A | Raman and infrared | 6.2 | F 65%, Ti 34%; stretches Ti–F |

The eigenvectors of the lowest and highest modes follow, weighted by mass and of unit length, with one partner of any degenerate set:

| Atom | 42 cm⁻¹ (A) | 45 cm⁻¹ (A) | 48 cm⁻¹ (A) | 773 cm⁻¹ (A) | 792 cm⁻¹ (A) |
| --- | --- | --- | --- | --- | --- |
| F1 | 0.059 -0.009 -0.006 | -0.022 0.075 0.035 | 0.075 0.077 -0.025 | -0.001 0.014 -0.005 | 0.001 -0.014 -0.008 |
| F2 | -0.028 -0.052 -0.065 | 0.016 -0.090 -0.148 | -0.042 -0.031 -0.027 | -0.005 0.027 -0.001 | -0.009 0.002 0.009 |
| F3 | -0.012 -0.074 -0.097 | -0.047 0.008 -0.115 | -0.090 -0.026 -0.048 | 0.019 0.020 -0.017 | 0.017 0.017 -0.021 |
| F4 | 0.101 -0.060 -0.102 | 0.149 -0.069 -0.044 | 0.015 -0.052 -0.048 | 0.227 0.433 0.286 | 0.086 0.165 0.105 |
| F5 | -0.026 0.139 -0.032 | 0.075 -0.001 -0.065 | -0.011 -0.009 0.012 | -0.026 0.031 0.011 | -0.017 0.009 0.033 |
| F6 | 0.021 -0.109 0.004 | -0.029 -0.007 0.038 | -0.013 0.113 -0.036 | 0.035 -0.044 -0.042 | 0.042 -0.050 -0.052 |
| F7 | -0.029 0.124 0.081 | 0.003 0.046 0.133 | 0.123 -0.062 -0.059 | 0.015 -0.016 0.018 | 0.003 0.005 0.011 |
| F8 | 0.020 -0.016 0.017 | 0.070 -0.301 0.010 | 0.116 0.036 -0.024 | 0.022 -0.025 0.048 | 0.023 -0.016 0.053 |
| F9 | -0.210 0.019 0.042 | -0.063 -0.081 -0.066 | 0.114 -0.041 0.039 | 0.034 -0.129 -0.059 | -0.027 0.097 0.066 |
| F10 | -0.034 0.253 0.160 | 0.028 -0.065 0.080 | 0.112 0.000 -0.034 | -0.029 -0.024 0.017 | -0.008 -0.001 0.018 |
| F11 | 0.006 -0.077 -0.047 | 0.041 -0.138 0.059 | 0.111 -0.021 -0.044 | -0.031 -0.028 0.015 | -0.005 0.001 0.005 |
| F12 | 0.211 0.120 0.055 | 0.188 -0.141 0.250 | 0.082 0.006 -0.087 | 0.024 -0.125 -0.037 | -0.012 0.058 0.023 |
| F13 | -0.065 -0.044 0.015 | -0.084 0.059 -0.028 | -0.056 -0.057 0.032 | -0.002 0.004 0.004 | -0.003 -0.003 -0.001 |
| F14 | -0.003 0.032 -0.021 | 0.024 0.120 -0.110 | -0.159 0.067 0.029 | -0.016 -0.012 -0.016 | 0.001 0.007 -0.012 |
| F15 | 0.057 -0.009 -0.046 | 0.020 0.105 -0.001 | -0.104 -0.001 -0.018 | 0.005 -0.005 0.001 | 0.008 -0.003 -0.028 |
| F16 | -0.103 0.068 -0.072 | 0.018 -0.217 -0.051 | -0.036 -0.003 0.016 | 0.014 0.068 -0.199 | -0.014 -0.063 0.191 |
| F17 | -0.123 -0.069 0.042 | -0.004 -0.147 -0.030 | 0.005 -0.029 0.032 | -0.013 0.001 0.016 | -0.040 0.010 0.059 |
| F18 | 0.035 -0.070 0.076 | -0.052 0.075 -0.002 | 0.100 -0.029 0.052 | 0.046 0.003 -0.047 | 0.036 -0.003 -0.033 |
| F19 | 0.095 0.022 -0.098 | 0.005 0.018 0.007 | 0.000 0.022 -0.047 | -0.020 -0.033 -0.021 | -0.015 -0.013 -0.035 |
| F20 | 0.044 -0.058 -0.054 | -0.066 -0.007 -0.042 | -0.109 0.032 -0.002 | 0.015 -0.037 0.034 | -0.001 0.000 0.002 |
| F21 | -0.113 0.169 0.175 | -0.018 0.003 -0.013 | 0.062 0.003 0.013 | -0.006 -0.122 0.119 | -0.012 -0.324 0.338 |
| F22 | -0.071 0.086 0.001 | -0.031 -0.051 0.138 | 0.060 -0.035 0.049 | 0.051 0.068 0.007 | 0.001 0.003 0.008 |
| F23 | 0.007 0.052 0.015 | 0.004 0.067 0.095 | 0.080 0.130 0.009 | 0.060 0.002 -0.052 | 0.043 -0.004 -0.038 |
| F24 | -0.009 0.086 -0.052 | 0.083 0.001 0.006 | -0.017 0.007 0.018 | -0.041 0.005 0.064 | -0.017 -0.005 0.047 |
| F25 | 0.036 -0.014 -0.078 | -0.021 0.052 -0.061 | -0.137 0.047 0.000 | 0.017 -0.029 0.005 | -0.013 0.030 -0.024 |
| F26 | -0.006 0.021 0.031 | 0.015 0.020 0.032 | 0.097 0.053 0.009 | -0.041 -0.005 -0.061 | -0.025 -0.007 -0.038 |
| F27 | 0.000 -0.022 -0.049 | -0.012 0.063 0.031 | -0.076 -0.045 -0.025 | -0.019 0.027 -0.010 | -0.020 0.024 -0.017 |
| F28 | 0.000 0.004 0.053 | -0.005 0.069 0.021 | -0.050 0.091 0.032 | -0.004 0.014 -0.007 | -0.002 0.014 -0.016 |
| F29 | 0.029 -0.063 0.032 | -0.020 0.022 0.067 | -0.001 -0.064 0.000 | -0.032 -0.040 -0.013 | -0.034 -0.042 -0.016 |
| F30 | -0.121 0.051 0.110 | 0.001 -0.039 -0.034 | -0.003 -0.040 0.035 | 0.028 0.004 0.020 | 0.081 0.014 0.065 |
| F31 | 0.045 -0.049 -0.077 | -0.014 0.045 -0.055 | -0.115 0.066 0.030 | -0.012 -0.012 0.000 | -0.001 0.000 -0.006 |
| F32 | 0.037 -0.020 0.023 | -0.079 0.064 0.079 | 0.114 0.097 -0.004 | -0.053 -0.026 -0.105 | -0.042 -0.025 -0.081 |
| F33 | -0.036 0.069 -0.066 | 0.063 -0.060 -0.132 | -0.016 0.039 0.002 | 0.032 0.043 0.017 | 0.016 -0.001 0.023 |
| F34 | 0.144 -0.004 0.002 | -0.026 0.009 -0.108 | -0.127 0.119 0.018 | -0.192 -0.150 0.253 | 0.279 0.216 -0.372 |
| F35 | 0.023 -0.023 -0.081 | 0.040 0.092 -0.007 | -0.148 0.022 -0.048 | 0.012 -0.008 -0.019 | 0.001 0.033 -0.017 |
| F36 | -0.060 0.084 -0.090 | -0.006 -0.132 0.038 | 0.050 0.072 0.019 | -0.176 0.127 -0.023 | 0.032 -0.023 0.012 |
| Ti1 | -0.105 0.044 0.066 | 0.029 -0.071 -0.091 | 0.006 0.001 0.008 | -0.013 0.053 -0.107 | -0.021 0.187 -0.322 |
| Ti2 | -0.091 0.141 -0.102 | 0.052 -0.122 -0.014 | 0.017 0.013 0.040 | 0.075 -0.193 0.118 | -0.008 0.059 -0.158 |
| Ti3 | 0.013 -0.003 0.050 | -0.041 0.137 0.070 | 0.128 0.172 0.024 | -0.003 0.001 0.148 | -0.008 0.034 0.111 |
| Ti4 | 0.022 -0.053 -0.113 | 0.032 0.002 -0.075 | -0.101 -0.048 -0.034 | -0.117 -0.311 -0.201 | -0.037 -0.131 -0.058 |
| Ti5 | 0.091 0.020 -0.092 | -0.008 0.117 -0.084 | -0.183 0.100 -0.008 | 0.132 0.137 -0.127 | -0.167 -0.163 0.280 |
| Ti6 | 0.054 -0.080 -0.065 | -0.039 0.070 -0.002 | -0.128 0.059 -0.049 | -0.013 0.075 0.013 | -0.015 0.058 0.055 |
| Co1 | -0.003 0.061 0.001 | -0.025 -0.031 0.120 | 0.215 -0.048 -0.058 | -0.004 0.002 0.011 | 0.002 -0.005 0.008 |
| Sb1 | -0.023 0.185 0.147 | 0.102 -0.284 0.182 | 0.289 -0.019 -0.082 | -0.012 0.126 0.000 | 0.009 -0.053 -0.061 |
| Yb1 | 0.103 -0.127 -0.200 | -0.004 0.196 -0.092 | -0.374 0.078 0.020 | -0.002 0.001 0.001 | 0.006 -0.022 0.010 |
| Au1 | -0.044 -0.267 0.259 | -0.151 0.157 -0.028 | 0.133 -0.351 0.127 | 0.004 0.010 0.007 | 0.003 0.010 0.003 |

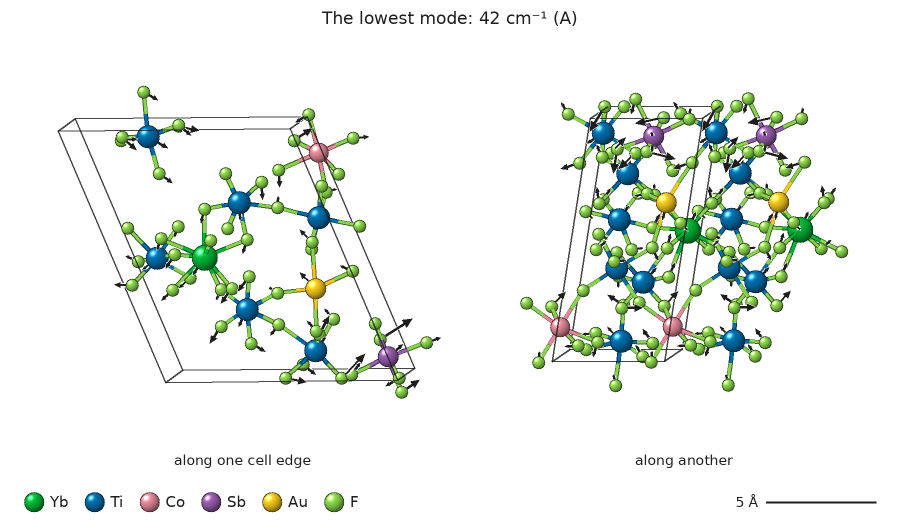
The lowest mode of polymorph F3 of YbTi6CoSbAuF36, at 42 cm⁻¹ (A). Its kinetic energy and motion: F 63%. The arrows give the atoms' displacements, much enlarged and seen along two edges of the cell. Those under 15% of the largest are left out.

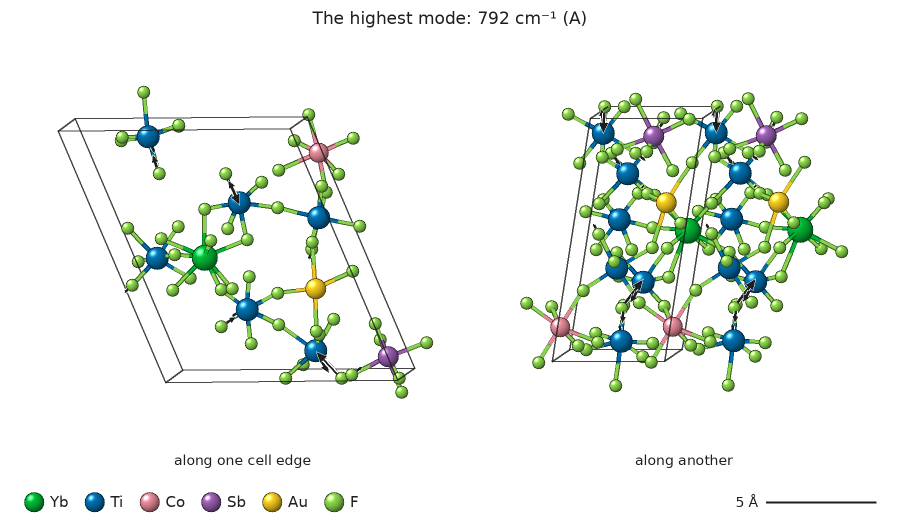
The highest mode of polymorph F3 of YbTi6CoSbAuF36, at 792 cm⁻¹ (A). Its kinetic energy and motion: F 65%, Ti 34%; stretches Ti–F. The arrows give the atoms' displacements, much enlarged and seen along two edges of the cell. Those under 15% of the largest are left out.

### Convergence and error bars

To test the settings, a mode was frozen in, by 0.03 Å for the atom that moves most, in both senses. The table has its normal coordinate Q in Å √amu, and the returned forces projected on it, in eV/(Å √amu). The frequency is 521.47 times the root of (F₋ − F₊)/2Q.

| Mode | k-mesh | Cutoff (eV) | Q | F₊ | F₋ | cm⁻¹ |
| --- | --- | --- | --- | --- | --- | --- |
| 139 cm⁻¹ (A) | 6×3×3 | 500 | 0.34661 | -0.024592 | 0.024474 | 138.74 |
| 139 cm⁻¹ (A) | 7×4×3 | 500 | 0.34661 | -0.024594 | 0.024474 | 138.74 |
| 139 cm⁻¹ (A) | 6×3×3 | 650 | 0.34661 | -0.024581 | 0.024648 | 138.96 |
| 792 cm⁻¹ (A) | 6×3×3 | 500 | 0.25503 | -0.640740 | 0.540980 | 793.74 |
| 792 cm⁻¹ (A) | 7×4×3 | 500 | 0.25503 | -0.640742 | 0.540979 | 793.74 |
| 792 cm⁻¹ (A) | 6×3×3 | 650 | 0.25503 | -0.635953 | 0.543633 | 793.02 |

So the mode at 139 cm⁻¹ (A) moves by 0.00 for the finer mesh, 0.23 for the higher cutoff, 0.07 for freezing the mode in place of single atoms and 0.69 for the noise in the force constants, which add in quadrature to ±0.8 cm⁻¹.

So the mode at 792 cm⁻¹ (A) moves by 0.00 for the finer mesh, 0.72 for the higher cutoff, 1.75 for freezing the mode in place of single atoms and 0.09 for the noise in the force constants, which add in quadrature to ±1.9 cm⁻¹.

The error bars are numerical, and rounded up. They leave out the functional's own error, which is usually the larger, and all effects of temperature.

### Against the learned potential

The search kept no frequencies for this cell, so they can't be compared.


```
Our DFT code, r²SCAN+rVV10+U with spin, the search for a lower electronic state: 46 atoms (P1 at rest), 4×2×2 k-points, 500 eV, 111 s on one NVIDIA GB200 GPU
Our DFT code, r²SCAN+rVV10+U with spin, a relaxation of the cell and the atoms: 46 atoms (P1 at rest), 6×3×3 k-points, 500 eV, 7.0 min on one NVIDIA GB200 GPU
Our DFT code, r²SCAN+rVV10+U with spin, the forces and stress at rest: 46 atoms (P1 at rest), 6×3×3 k-points, 500 eV, 20 s on one NVIDIA GB200 GPU
Our DFT code, r²SCAN+rVV10+U with spin, the forces of a displaced cell: 46 atoms (P1 at rest), 6×3×3 k-points, 500 eV, 21 s (median of 277 runs) on one NVIDIA GB200 GPU
Our DFT code, r²SCAN+rVV10+U with spin, the forces of a frozen mode: 46 atoms (P1 at rest), 6×3×3 k-points, 500 eV, 72 s (median of 4 runs) on one NVIDIA GB200 GPU
Our DFT code, r²SCAN+rVV10+U with spin, the forces of a frozen mode: 46 atoms (P1 at rest), 7×4×3 k-points, 500 eV, 102 s (median of 4 runs) on one NVIDIA GB200 GPU
Our DFT code, r²SCAN+rVV10+U with spin, the forces of a frozen mode: 46 atoms (P1 at rest), 6×3×3 k-points, 650 eV, 96 s (median of 4 runs) on one NVIDIA GB200 GPU
```

### Limits

Only Γ was calculated, so these modes say nothing of distortions that enlarge the cell. They are harmonic, at 0 K.

## Permittivity and Born charges: polymorph F3 of YbTi6CoSbAuF36

The state of this polymorph that was run is F3-1.

### The electrons' response

A steady field polarises the electrons while the nuclei stay where they are. Density-functional perturbation theory gives that response, local fields included, here in HSE06 in our DFT code, starting from a mesh of 3×2×2 k-points. The cell is the one that was relaxed for the vibrations, in r²SCAN+rVV10 with a Hubbard U of 1.29 eV on Au, 4.57 eV on Co and 3.39 eV on Yb, and the axes are its Cartesian ones. The gap in this run is 2.57 eV.

It printed the following, with the sites numbered from 0 in the order F1, F2, F3, F4, F5, F6, F7, F8, F9, F10, F11, F12, F13, F14, F15, F16, F17, F18, F19, F20, F21, F22, F23, F24, F25, F26, F27, F28, F29, F30, F31, F32, F33, F34, F35, F36, Ti1, Ti2, Ti3, Ti4, Ti5, Ti6, Co1, Sb1, Yb1, Au1.

```
  ε∞ (high-frequency dielectric tensor):
        2.411844     0.036846    -0.024900
        0.036847     2.414179     0.037276
       -0.024897     0.037264     2.403729
  Born effective charges Z* (e; rows j = field, columns β = displacement):
    site 0:
        -0.63925    0.45918   -0.29982
         0.33124   -2.22376    0.91553
        -0.20109    0.80034   -1.05974
    site 1:
        -1.00154    0.59409   -0.36994
         0.48273   -1.61682    0.72873
        -0.31773    0.77632   -1.09590
    site 2:
        -1.44172   -0.33617    0.84249
        -0.37777   -0.87408    0.44311
         0.87140    0.38296   -1.52083
    site 3:
        -0.73164   -0.41834   -0.27996
        -0.44775   -1.33702   -0.50565
        -0.22580   -0.45511   -0.82819
    site 4:
        -1.65552    0.94032    0.56226
         0.85052   -1.35465   -0.49977
         0.56174   -0.60105   -0.96448
    site 5:
        -1.09235    0.59076    0.48840
         0.45470   -1.14159   -0.42437
         0.37786   -0.42552   -0.95191
    site 6:
        -1.10012    0.23649   -0.45594
         0.22739   -0.75784    0.23262
        -0.48751    0.28841   -1.36762
    site 7:
        -0.77986    0.06487   -0.23708
         0.07682   -0.74629    0.19731
        -0.21161    0.15575   -1.11782
    site 8:
        -0.70467    0.12079    0.08431
         0.13290   -1.05978   -0.12053
         0.04882   -0.05435   -0.71698
    site 9:
        -1.06345   -0.19356    0.14438
        -0.19616   -0.79982    0.04037
         0.16493    0.10322   -0.68273
    site 10:
        -1.32296   -0.33081    0.52993
        -0.30820   -0.80399    0.23261
         0.55472    0.29306   -1.16889
    site 11:
        -0.64485    0.11454    0.01956
         0.12349   -1.17451   -0.16079
         0.06582   -0.20777   -0.73267
    site 12:
        -0.90144   -0.76372   -0.34327
        -0.82482   -2.11393   -0.62640
        -0.34311   -0.63533   -0.82850
    site 13:
        -1.64995   -0.44831   -0.78446
        -0.52074   -0.93008   -0.53197
        -0.82979   -0.44068   -1.30158
    site 14:
        -1.16836    0.53690    0.28102
         0.65026   -1.49034   -0.32176
         0.31887   -0.31056   -1.01634
    site 15:
        -0.45301   -0.07216    0.09655
        -0.03802   -0.62309    0.30327
         0.09906    0.32274   -1.77007
    site 16:
        -1.47105    0.35461    1.23118
         0.26252   -0.63937   -0.35803
         0.97443   -0.31534   -1.82390
    site 17:
        -1.68761   -0.00961    0.94701
        -0.05129   -0.51565    0.13008
         1.03141    0.08641   -1.54659
    site 18:
        -0.89027   -0.55194   -0.39481
        -0.45229   -1.51523   -0.65140
        -0.43203   -0.69487   -1.09046
    site 19:
        -0.98365    0.51603   -0.03964
         0.68517   -1.73367    0.31488
        -0.09102    0.22367   -0.79372
    site 20:
        -0.51489    0.01432   -0.03464
        -0.03944   -1.18229    0.71427
         0.01315    0.72447   -1.28280
    site 21:
        -1.17114   -0.80351   -0.18088
        -0.79450   -1.78974   -0.41835
        -0.32485   -0.59705   -0.74495
    site 22:
        -1.72942   -0.00457    0.92372
        -0.01475   -0.58624    0.04401
         0.93073    0.05861   -1.40478
    site 23:
        -1.01474   -0.15017    0.77358
        -0.09596   -0.65641    0.24444
         0.76233    0.24782   -2.18996
    site 24:
        -1.16316    0.53084    0.37084
         0.61865   -1.14843   -0.29804
         0.34260   -0.19292   -0.98748
    site 25:
        -1.31409    0.06743   -0.80199
         0.01530   -0.64744   -0.08635
        -0.80430   -0.09333   -1.80204
    site 26:
        -1.43357    0.48051   -0.74849
         0.61744   -1.08138    0.61830
        -0.74436    0.48351   -1.34439
    site 27:
        -0.82298    0.64151   -0.17663
         0.61226   -2.42377    0.44427
        -0.12828    0.46262   -0.63644
    site 28:
        -1.46526   -0.95912   -0.35981
        -1.08906   -1.80093   -0.43824
        -0.36583   -0.36846   -0.61632
    site 29:
        -1.56008   -0.23109   -0.78171
        -0.27998   -0.66038   -0.19687
        -0.60487   -0.14750   -1.01538
    site 30:
        -1.88601   -1.00756   -0.21074
        -1.08442   -1.58645   -0.14841
        -0.20350   -0.16783   -0.55384
    site 31:
        -1.08971   -0.09474   -0.80442
        -0.04433   -0.62375   -0.09594
        -0.55634   -0.19784   -1.54195
    site 32:
        -1.73731   -0.98501   -0.61317
        -0.86130   -1.47927   -0.54086
        -0.63098   -0.60859   -0.93190
    site 33:
        -0.88202   -0.32503    0.47127
        -0.26042   -0.69591    0.32309
         0.58522    0.51253   -1.24127
    site 34:
        -1.17004    0.18762    0.60072
         0.17720   -1.02279   -0.10121
         0.56853   -0.12220   -1.32078
    site 35:
        -1.42633    0.58302   -0.08734
         0.54168   -0.94266    0.00061
        -0.03822   -0.09059   -0.52710
    site 36:
         4.90234   -0.45711   -0.07342
         0.17628    4.35982    0.07421
         0.00019    0.00260    4.69251
    site 37:
         4.53539    0.29758   -0.07218
         0.00467    4.45257    0.08495
        -0.01410    0.58469    4.50951
    site 38:
         4.86803   -0.41218    0.19442
        -0.02478    4.50724   -0.38645
        -0.59757   -0.24275    5.00438
    site 39:
         4.47565    0.14374    0.13928
         0.23460    4.87478   -0.06389
        -0.07344   -0.12078    4.77586
    site 40:
         4.27595    0.20995   -0.03091
        -0.11981    4.43920    0.38220
        -0.13331    0.11730    4.48763
    site 41:
         4.89542   -0.11290   -0.02399
         0.14797    5.61231   -0.00647
         0.14310    0.27516    3.67932
    site 42:
         2.63998    0.22652   -0.11997
         0.11796    2.42884    0.20856
         0.27447    0.05980    2.78123
    site 43:
         4.31647    0.10096    0.08367
         0.10673    4.32349   -0.20626
        -0.16164   -0.29571    4.33534
    site 44:
         4.52281    0.02780   -0.18750
        -0.22198    4.09284    0.12923
         0.02126    0.16748    3.42390
    site 45:
         2.33198    0.62721   -0.27188
         0.49930    2.68826    0.38136
        -0.18935    0.25665    2.83060
  Z* charge neutrality: 1.108e-3 e pre-enforcement
```

The principal values of the electronic permittivity ε∞ are 2.344, 2.433 and 2.453, with a mean of 2.410. Their square roots, 1.531, 1.560 and 1.566, are the refractive indices well below the gap and above the vibrations.

The log of the vibrations tells of the spins and the U.

With spin, this code has no perturbation theory for an electric field in r²SCAN, so that is in the hybrid HSE06, without a U, on the same structure and in the same spin order.

### Born charges

A Born charge Z*(αβ) is the dipole along α that appears for each Å that the atom moves along β, which is also the force along β in a field along α. The charges have to sum to zero over the cell. Our DFT code's raw ones missed that by 0.0011 e, which it took off itself. The printed tensors come to the following in e, for one atom of each site:

| Site | Atoms | Mean | Principal values of the symmetric part |
| --- | --- | --- | --- |
| F1 | 1 | -1.308 | -2.78 -0.62 -0.52 |
| F2 | 1 | -1.238 | -2.44 -0.72 -0.55 |
| F3 | 1 | -1.279 | -2.52 -0.70 -0.61 |
| F4 | 1 | -0.966 | -1.85 -0.54 -0.51 |
| F5 | 1 | -1.325 | -2.76 -0.66 -0.56 |
| F6 | 1 | -1.062 | -1.99 -0.61 -0.58 |
| F7 | 1 | -1.075 | -1.84 -0.75 -0.64 |
| F8 | 1 | -0.881 | -1.30 -0.69 -0.66 |
| F9 | 1 | -0.827 | -1.13 -0.72 -0.64 |
| F10 | 1 | -0.849 | -1.22 -0.70 -0.63 |
| F11 | 1 | -1.099 | -1.94 -0.70 -0.65 |
| F12 | 1 | -0.851 | -1.27 -0.67 -0.62 |
| F13 | 1 | -1.281 | -2.77 -0.57 -0.50 |
| F14 | 1 | -1.294 | -2.58 -0.72 -0.58 |
| F15 | 1 | -1.225 | -2.12 -0.86 -0.70 |
| F16 | 1 | -0.949 | -1.86 -0.55 -0.44 |
| F17 | 1 | -1.311 | -2.86 -0.56 -0.52 |
| F18 | 1 | -1.250 | -2.61 -0.65 -0.49 |
| F19 | 1 | -1.165 | -2.31 -0.63 -0.56 |
| F20 | 1 | -1.170 | -2.12 -0.78 -0.61 |
| F21 | 1 | -0.993 | -1.95 -0.53 -0.50 |
| F22 | 1 | -1.235 | -2.52 -0.67 -0.52 |
| F23 | 1 | -1.240 | -2.51 -0.64 -0.57 |
| F24 | 1 | -1.287 | -2.61 -0.64 -0.62 |
| F25 | 1 | -1.100 | -1.93 -0.81 -0.56 |
| F26 | 1 | -1.255 | -2.40 -0.78 -0.59 |
| F27 | 1 | -1.286 | -2.55 -0.68 -0.63 |
| F28 | 1 | -1.294 | -2.75 -0.61 -0.53 |
| F29 | 1 | -1.294 | -2.81 -0.60 -0.48 |
| F30 | 1 | -1.079 | -2.10 -0.59 -0.54 |
| F31 | 1 | -1.342 | -2.82 -0.68 -0.52 |
| F32 | 1 | -1.085 | -2.05 -0.63 -0.57 |
| F33 | 1 | -1.383 | -2.90 -0.68 -0.56 |
| F34 | 1 | -0.940 | -1.85 -0.50 -0.47 |
| F35 | 1 | -1.171 | -1.88 -0.99 -0.64 |
| F36 | 1 | -0.965 | -1.80 -0.63 -0.47 |
| Ti1 | 1 | 4.652 | 4.32 4.69 4.94 |
| Ti2 | 1 | 4.499 | 4.10 4.56 4.84 |
| Ti3 | 1 | 4.793 | 4.23 4.96 5.19 |
| Ti4 | 1 | 4.709 | 4.39 4.76 4.98 |
| Ti5 | 1 | 4.401 | 4.15 4.34 4.72 |
| Ti6 | 1 | 4.729 | 3.67 4.90 5.62 |
| Co1 | 1 | 2.617 | 2.32 2.63 2.90 |
| Sb1 | 1 | 4.325 | 4.07 4.29 4.61 |
| Yb1 | 1 | 4.013 | 3.39 4.10 4.56 |
| Au1 | 1 | 2.617 | 1.78 2.90 3.17 |

The mean Born charges are -1.15 on F (nominally -1), +4.63 on Ti (nominally +4), +2.62 on Co (nominally +3), +4.33 on Sb (nominally +3), +4.01 on Yb (nominally +3) and +2.62 on Au (nominally +3). A Born charge differs from the ion's own charge because electrons shift along the bonds as their lengths change. The nominal charges are only those assumed for the formula, and needn't be the ions' own.

### The lattice's part

In a slow field the ions move too, along the modes that were calculated for the vibrations at Γ. A mode with the mass-weighted eigenvector e has the dipole p(α) = Σ Z*(αβ) e(β)/√m, summed over the atoms, and adds 4π(e²/4πε₀) p(α) p(β)/(V ω²) to the permittivity, where e²/4πε₀ = 14.400 eV Å.

For the mode that adds most, at 139 cm⁻¹ (A), |p|² is 0.11728 e²/amu, ω² is 0.07071 eV/Å²/amu and V is 614.06 Å³. So it adds 4π × 14.400 × 0.11728/(614.06 × 0.07071) = 0.489 to the trace, or 0.163 to the mean. All the real modes that carry a dipole follow.

| cm⁻¹ | Symmetry | Dipole p (e/√amu) | Δε xx | yy | zz | yz | xz | xy | Mean |
| --- | --- | --- | --- | --- | --- | --- | --- | --- | --- |
| 41.7 | A | 0.0218 -0.0441 -0.0283 | 0.022 | 0.090 | 0.037 | 0.058 | -0.029 | -0.044 | 0.050 |
| 45.3 | A | -0.0377 0.0994 -0.0202 | 0.056 | 0.386 | 0.016 | -0.078 | 0.030 | -0.146 | 0.153 |
| 47.6 | A | -0.0238 -0.0088 -0.0138 | 0.020 | 0.003 | 0.007 | 0.004 | 0.012 | 0.007 | 0.010 |
| 55.3 | A | -0.0717 0.0163 -0.0090 | 0.135 | 0.007 | 0.002 | -0.004 | 0.017 | -0.031 | 0.048 |
| 56.9 | A | -0.0107 0.0275 0.0314 | 0.003 | 0.019 | 0.024 | 0.021 | -0.008 | -0.007 | 0.015 |
| 62.7 | A | -0.0829 -0.0205 -0.0010 | 0.140 | 0.009 | 0.000 | 0.000 | 0.002 | 0.035 | 0.050 |
| 68.7 | A | 0.0004 0.0904 -0.0791 | 0.000 | 0.139 | 0.106 | -0.122 | 0.000 | 0.001 | 0.082 |
| 70.9 | A | -0.0187 0.0243 -0.0094 | 0.006 | 0.009 | 0.001 | -0.004 | 0.003 | -0.007 | 0.005 |
| 72.1 | A | 0.0452 0.0609 0.0317 | 0.031 | 0.057 | 0.016 | 0.030 | 0.022 | 0.042 | 0.035 |
| 75.1 | A | -0.0141 -0.0970 -0.0612 | 0.003 | 0.134 | 0.053 | 0.084 | 0.012 | 0.019 | 0.063 |
| 75.8 | A | 0.0408 -0.0010 0.0534 | 0.023 | 0.000 | 0.040 | -0.001 | 0.030 | -0.001 | 0.021 |
| 85.4 | A | -0.0620 0.0250 -0.0098 | 0.042 | 0.007 | 0.001 | -0.003 | 0.007 | -0.017 | 0.017 |
| 87.6 | A | 0.0730 0.0120 0.0009 | 0.056 | 0.002 | 0.000 | 0.000 | 0.001 | 0.009 | 0.019 |
| 89.1 | A | 0.0291 -0.0137 0.0466 | 0.009 | 0.002 | 0.022 | -0.006 | 0.014 | -0.004 | 0.011 |
| 92.5 | A | -0.0057 -0.0030 0.0743 | 0.000 | 0.000 | 0.052 | -0.002 | -0.004 | 0.000 | 0.017 |
| 93.9 | A | -0.0058 0.0525 -0.0136 | 0.000 | 0.025 | 0.002 | -0.006 | 0.001 | -0.003 | 0.009 |
| 97.5 | A | 0.1203 -0.0394 0.0919 | 0.122 | 0.013 | 0.071 | -0.030 | 0.093 | -0.040 | 0.069 |
| 101.8 | A | 0.0019 -0.0347 -0.0127 | 0.000 | 0.009 | 0.001 | 0.003 | 0.000 | -0.001 | 0.004 |
| 104.3 | A | 0.1083 -0.1608 0.0413 | 0.086 | 0.190 | 0.013 | -0.049 | 0.033 | -0.128 | 0.096 |
| 105.6 | A | -0.0452 0.0178 0.0199 | 0.015 | 0.002 | 0.003 | 0.003 | -0.006 | -0.006 | 0.007 |
| 108.5 | A | 0.0325 -0.1944 -0.0706 | 0.007 | 0.257 | 0.034 | 0.093 | -0.016 | -0.043 | 0.099 |
| 111.7 | A | 0.0915 -0.0683 0.0044 | 0.054 | 0.030 | 0.000 | -0.002 | 0.003 | -0.040 | 0.028 |
| 114.8 | A | -0.1025 0.0691 -0.0303 | 0.064 | 0.029 | 0.006 | -0.013 | 0.019 | -0.043 | 0.033 |
| 118.8 | A | -0.0015 -0.0951 0.0389 | 0.000 | 0.051 | 0.009 | -0.021 | 0.000 | 0.001 | 0.020 |
| 125.0 | A | 0.1584 -0.2419 -0.0327 | 0.129 | 0.300 | 0.005 | 0.041 | -0.027 | -0.197 | 0.145 |
| 125.6 | A | -0.0851 0.1159 0.0787 | 0.037 | 0.068 | 0.031 | 0.046 | -0.034 | -0.050 | 0.045 |
| 128.5 | A | 0.1586 -0.0538 -0.0717 | 0.122 | 0.014 | 0.025 | 0.019 | -0.055 | -0.041 | 0.054 |
| 131.0 | A | -0.0887 0.1375 -0.0448 | 0.037 | 0.088 | 0.009 | -0.029 | 0.019 | -0.057 | 0.045 |
| 133.0 | A | -0.0393 -0.2163 -0.0984 | 0.007 | 0.212 | 0.044 | 0.096 | 0.018 | 0.038 | 0.088 |
| 136.8 | A | -0.0146 0.0376 0.0170 | 0.001 | 0.006 | 0.001 | 0.003 | -0.001 | -0.002 | 0.003 |
| 138.7 | A | 0.2503 -0.1976 0.1249 | 0.261 | 0.163 | 0.065 | -0.103 | 0.130 | -0.206 | 0.163 |
| 142.3 | A | -0.1756 -0.0765 -0.0517 | 0.122 | 0.023 | 0.011 | 0.016 | 0.036 | 0.053 | 0.052 |
| 150.1 | A | 0.1756 -0.1881 0.0550 | 0.110 | 0.126 | 0.011 | -0.037 | 0.034 | -0.118 | 0.082 |
| 151.1 | A | 0.2939 -0.1327 -0.0187 | 0.303 | 0.062 | 0.001 | 0.009 | -0.019 | -0.137 | 0.122 |
| 152.2 | A | 0.2744 -0.0737 -0.0791 | 0.260 | 0.019 | 0.022 | 0.020 | -0.075 | -0.070 | 0.100 |
| 153.3 | A | 0.1665 0.0125 -0.0102 | 0.095 | 0.001 | 0.000 | 0.000 | -0.006 | 0.007 | 0.032 |
| 158.5 | A | 0.0061 -0.1695 0.0352 | 0.000 | 0.092 | 0.004 | -0.019 | 0.001 | -0.003 | 0.032 |
| 162.5 | A | 0.0562 -0.0297 -0.0765 | 0.010 | 0.003 | 0.018 | 0.007 | -0.013 | -0.005 | 0.010 |
| 163.5 | A | 0.2356 0.1688 0.1822 | 0.167 | 0.086 | 0.100 | 0.092 | 0.129 | 0.119 | 0.117 |
| 165.1 | A | 0.0199 -0.0145 -0.0621 | 0.001 | 0.001 | 0.011 | 0.003 | -0.004 | -0.001 | 0.004 |
| 169.0 | A | 0.0240 0.0421 0.2104 | 0.002 | 0.005 | 0.124 | 0.025 | 0.014 | 0.003 | 0.044 |
| 173.0 | A | 0.0999 0.1948 -0.1373 | 0.027 | 0.102 | 0.051 | -0.072 | -0.037 | 0.052 | 0.060 |
| 177.8 | A | 0.1676 0.2855 0.0215 | 0.071 | 0.207 | 0.001 | 0.016 | 0.009 | 0.121 | 0.093 |
| 180.0 | A | -0.1614 0.0666 0.0838 | 0.064 | 0.011 | 0.017 | 0.014 | -0.033 | -0.027 | 0.031 |
| 183.6 | A | 0.1764 -0.0970 -0.0726 | 0.074 | 0.022 | 0.013 | 0.017 | -0.030 | -0.041 | 0.036 |
| 185.1 | A | -0.0566 0.1845 -0.1097 | 0.007 | 0.080 | 0.028 | -0.047 | 0.015 | -0.024 | 0.038 |
| 191.4 | A | 0.3484 0.1483 0.1984 | 0.265 | 0.048 | 0.086 | 0.064 | 0.151 | 0.113 | 0.133 |
| 193.2 | A | -0.0252 0.2310 -0.2559 | 0.001 | 0.114 | 0.140 | -0.127 | 0.014 | -0.013 | 0.085 |
| 196.2 | A | 0.0103 -0.1515 0.0594 | 0.000 | 0.048 | 0.007 | -0.019 | 0.001 | -0.003 | 0.018 |
| 197.3 | A | -0.1155 -0.1832 -0.0107 | 0.027 | 0.069 | 0.000 | 0.004 | 0.003 | 0.044 | 0.032 |
| 198.9 | A | -0.1036 -0.1875 0.0277 | 0.022 | 0.071 | 0.002 | -0.011 | -0.006 | 0.039 | 0.031 |
| 205.6 | A | -0.1502 -0.0501 0.1787 | 0.043 | 0.005 | 0.061 | -0.017 | -0.051 | 0.014 | 0.036 |
| 209.5 | A | -0.2509 -0.2289 -0.1765 | 0.115 | 0.096 | 0.057 | 0.074 | 0.081 | 0.105 | 0.089 |
| 212.8 | A | 0.0355 0.1514 0.1829 | 0.002 | 0.041 | 0.059 | 0.049 | 0.012 | 0.010 | 0.034 |
| 217.4 | A | 0.1526 -0.1021 0.1238 | 0.039 | 0.018 | 0.026 | -0.021 | 0.032 | -0.026 | 0.028 |
| 221.0 | A | 0.2743 -0.0100 -0.2281 | 0.123 | 0.000 | 0.085 | 0.004 | -0.103 | -0.004 | 0.070 |
| 222.2 | A | -0.0854 -0.0180 0.0563 | 0.012 | 0.001 | 0.005 | -0.002 | -0.008 | 0.002 | 0.006 |
| 225.4 | A | -0.0416 0.2881 -0.2240 | 0.003 | 0.131 | 0.079 | -0.102 | 0.015 | -0.019 | 0.071 |
| 230.2 | A | -0.1437 0.1420 -0.0620 | 0.031 | 0.031 | 0.006 | -0.013 | 0.013 | -0.031 | 0.023 |
| 233.5 | A | -0.1871 -0.2587 0.0917 | 0.051 | 0.098 | 0.012 | -0.035 | -0.025 | 0.071 | 0.054 |
| 238.2 | A | -0.2092 0.2236 -0.1951 | 0.062 | 0.071 | 0.054 | -0.062 | 0.058 | -0.066 | 0.062 |
| 241.2 | A | 0.1212 0.3749 -0.3571 | 0.020 | 0.194 | 0.176 | -0.184 | -0.060 | 0.063 | 0.130 |
| 241.8 | A | -0.1805 0.4996 0.1373 | 0.045 | 0.342 | 0.026 | 0.094 | -0.034 | -0.124 | 0.137 |
| 248.2 | A | -0.0737 0.2843 -0.0673 | 0.007 | 0.105 | 0.006 | -0.025 | 0.006 | -0.027 | 0.039 |
| 250.7 | A | 0.1496 -0.1445 -0.1027 | 0.029 | 0.027 | 0.013 | 0.019 | -0.020 | -0.028 | 0.023 |
| 252.5 | A | 0.0348 -0.1712 0.0836 | 0.002 | 0.037 | 0.009 | -0.018 | 0.004 | -0.008 | 0.016 |
| 257.6 | A | -0.0556 -0.1155 -0.3471 | 0.004 | 0.016 | 0.145 | 0.048 | 0.023 | 0.008 | 0.055 |
| 261.4 | A | -0.0606 -0.0180 0.0853 | 0.004 | 0.000 | 0.009 | -0.002 | -0.006 | 0.001 | 0.004 |
| 264.7 | A | 0.0146 0.0149 0.3954 | 0.000 | 0.000 | 0.179 | 0.007 | 0.007 | 0.000 | 0.060 |
| 270.4 | A | 0.0114 -0.2114 -0.0017 | 0.000 | 0.049 | 0.000 | 0.000 | 0.000 | -0.003 | 0.016 |
| 273.0 | A | 0.0372 0.0721 0.0440 | 0.001 | 0.006 | 0.002 | 0.003 | 0.002 | 0.003 | 0.003 |
| 277.2 | A | -0.2470 0.0862 0.1440 | 0.064 | 0.008 | 0.022 | 0.013 | -0.037 | -0.022 | 0.031 |
| 280.0 | A | -0.0653 -0.1592 0.1272 | 0.004 | 0.026 | 0.017 | -0.021 | -0.008 | 0.011 | 0.016 |
| 281.5 | A | 0.0186 0.0384 0.0725 | 0.000 | 0.001 | 0.005 | 0.003 | 0.001 | 0.001 | 0.002 |
| 286.1 | A | 0.1617 0.0833 0.0755 | 0.026 | 0.007 | 0.006 | 0.006 | 0.012 | 0.013 | 0.013 |
| 287.4 | A | -0.1566 0.1118 0.0224 | 0.024 | 0.012 | 0.000 | 0.002 | -0.003 | -0.017 | 0.012 |
| 291.3 | A | -0.0039 0.1708 0.1090 | 0.000 | 0.028 | 0.011 | 0.018 | 0.000 | -0.001 | 0.013 |
| 292.5 | A | 0.1621 0.0098 -0.0263 | 0.025 | 0.000 | 0.001 | 0.000 | -0.004 | 0.001 | 0.008 |
| 296.1 | A | 0.0843 -0.0851 0.1786 | 0.006 | 0.007 | 0.029 | -0.014 | 0.014 | -0.007 | 0.014 |
| 297.7 | A | 0.0133 0.1196 0.0309 | 0.000 | 0.013 | 0.001 | 0.003 | 0.000 | 0.001 | 0.005 |
| 298.7 | A | -0.1084 0.2420 0.0698 | 0.011 | 0.053 | 0.004 | 0.015 | -0.007 | -0.024 | 0.023 |
| 301.7 | A | 0.0350 0.0180 -0.0107 | 0.001 | 0.000 | 0.000 | 0.000 | 0.000 | 0.001 | 0.000 |
| 304.6 | A | 0.0351 0.0942 0.2532 | 0.001 | 0.008 | 0.055 | 0.021 | 0.008 | 0.003 | 0.021 |
| 308.2 | A | -0.0497 0.2632 -0.0119 | 0.002 | 0.058 | 0.000 | -0.003 | 0.000 | -0.011 | 0.020 |
| 314.4 | A | -0.1192 0.2002 -0.2147 | 0.012 | 0.033 | 0.037 | -0.035 | 0.021 | -0.019 | 0.027 |
| 316.6 | A | -0.1532 0.1163 0.0544 | 0.019 | 0.011 | 0.002 | 0.005 | -0.007 | -0.014 | 0.011 |
| 317.7 | A | -0.0498 -0.1028 -0.2688 | 0.002 | 0.008 | 0.057 | 0.022 | 0.011 | 0.004 | 0.023 |
| 322.0 | A | -0.1007 -0.0895 0.0475 | 0.008 | 0.006 | 0.002 | -0.003 | -0.004 | 0.007 | 0.005 |
| 326.4 | A | -0.1989 -0.0055 0.0378 | 0.030 | 0.000 | 0.001 | 0.000 | -0.006 | 0.001 | 0.010 |
| 327.3 | A | -0.0458 -0.1680 0.0438 | 0.002 | 0.021 | 0.001 | -0.006 | -0.002 | 0.006 | 0.008 |
| 335.1 | A | 0.1764 -0.0847 -0.2717 | 0.022 | 0.005 | 0.053 | 0.016 | -0.034 | -0.011 | 0.027 |
| 340.1 | A | -0.2978 0.1812 -0.0275 | 0.061 | 0.023 | 0.001 | -0.003 | 0.006 | -0.037 | 0.028 |
| 340.8 | A | -0.3520 0.2186 -0.0165 | 0.085 | 0.033 | 0.000 | -0.002 | 0.004 | -0.053 | 0.040 |
| 350.1 | A | 0.0217 0.0444 0.0165 | 0.000 | 0.001 | 0.000 | 0.000 | 0.000 | 0.001 | 0.001 |
| 353.4 | A | -0.1926 0.3847 0.1408 | 0.024 | 0.095 | 0.013 | 0.035 | -0.017 | -0.048 | 0.044 |
| 356.8 | A | -0.0521 -0.1651 0.0011 | 0.002 | 0.017 | 0.000 | 0.000 | 0.000 | 0.005 | 0.006 |
| 379.6 | A | -0.2771 -0.0523 0.1963 | 0.043 | 0.002 | 0.021 | -0.006 | -0.030 | 0.008 | 0.022 |
| 384.9 | A | -0.2064 -0.1093 0.1170 | 0.023 | 0.006 | 0.007 | -0.007 | -0.013 | 0.012 | 0.012 |
| 389.6 | A | -0.1104 0.0383 -0.1887 | 0.006 | 0.001 | 0.019 | -0.004 | 0.011 | -0.002 | 0.009 |
| 433.1 | A | 0.0193 0.6096 -0.0696 | 0.000 | 0.159 | 0.002 | -0.018 | -0.001 | 0.005 | 0.054 |
| 438.0 | A | -0.2386 0.1075 0.1307 | 0.024 | 0.005 | 0.007 | 0.006 | -0.013 | -0.011 | 0.012 |
| 444.2 | A | 0.5568 -0.0282 0.0903 | 0.126 | 0.000 | 0.003 | -0.001 | 0.020 | -0.006 | 0.043 |
| 447.1 | A | -0.1869 -0.0327 0.0822 | 0.014 | 0.000 | 0.003 | -0.001 | -0.006 | 0.002 | 0.006 |
| 466.9 | A | 0.3675 0.0603 0.0850 | 0.050 | 0.001 | 0.003 | 0.002 | 0.011 | 0.008 | 0.018 |
| 474.6 | A | -0.1266 -0.6933 -0.2626 | 0.006 | 0.171 | 0.025 | 0.065 | 0.012 | 0.031 | 0.067 |
| 484.0 | A | -0.5490 0.5148 -0.3447 | 0.103 | 0.091 | 0.041 | -0.061 | 0.065 | -0.097 | 0.078 |
| 490.4 | A | -0.2980 0.4885 0.4555 | 0.030 | 0.080 | 0.069 | 0.074 | -0.045 | -0.049 | 0.059 |
| 494.7 | A | 0.2635 0.0931 0.0047 | 0.023 | 0.003 | 0.000 | 0.000 | 0.000 | 0.008 | 0.009 |
| 507.2 | A | 0.5995 0.8495 -0.4207 | 0.112 | 0.225 | 0.055 | -0.111 | -0.079 | 0.159 | 0.131 |
| 510.1 | A | 0.0730 0.1617 0.4734 | 0.002 | 0.008 | 0.069 | 0.024 | 0.011 | 0.004 | 0.026 |
| 526.9 | A | -0.3646 -0.0131 -0.8922 | 0.038 | 0.000 | 0.230 | 0.003 | 0.094 | 0.001 | 0.089 |
| 532.4 | A | 0.5841 -0.3363 0.6060 | 0.096 | 0.032 | 0.104 | -0.058 | 0.100 | -0.056 | 0.077 |
| 543.4 | A | 0.7629 -0.1792 -0.6219 | 0.158 | 0.009 | 0.105 | 0.030 | -0.129 | -0.037 | 0.091 |
| 559.6 | A | -1.0066 -0.3171 0.2399 | 0.259 | 0.026 | 0.015 | -0.019 | -0.062 | 0.082 | 0.100 |
| 566.3 | A | 0.3088 0.0586 -0.4513 | 0.024 | 0.001 | 0.051 | -0.007 | -0.035 | 0.005 | 0.025 |
| 573.5 | A | -0.0481 -0.2585 -0.3827 | 0.001 | 0.016 | 0.036 | 0.024 | 0.004 | 0.003 | 0.018 |
| 589.1 | A | -0.7053 -1.0182 -0.3357 | 0.115 | 0.239 | 0.026 | 0.079 | 0.055 | 0.166 | 0.127 |
| 608.6 | A | -0.0565 -0.3561 -0.4939 | 0.001 | 0.027 | 0.053 | 0.038 | 0.006 | 0.004 | 0.027 |
| 612.1 | A | 0.1278 -0.3591 0.0093 | 0.003 | 0.028 | 0.000 | -0.001 | 0.000 | -0.010 | 0.010 |
| 621.5 | A | 0.5763 -0.2981 -0.3062 | 0.069 | 0.018 | 0.019 | 0.019 | -0.037 | -0.036 | 0.036 |
| 625.0 | A | -0.2901 0.2478 -0.1217 | 0.017 | 0.013 | 0.003 | -0.006 | 0.007 | -0.015 | 0.011 |
| 646.9 | A | 0.0111 0.2637 -0.2287 | 0.000 | 0.013 | 0.010 | -0.012 | 0.000 | 0.001 | 0.008 |
| 652.8 | A | 0.0034 -0.0789 0.5353 | 0.000 | 0.001 | 0.054 | -0.008 | 0.000 | 0.000 | 0.018 |
| 657.5 | A | -0.4250 -0.0202 0.1865 | 0.033 | 0.000 | 0.006 | -0.001 | -0.015 | 0.002 | 0.013 |
| 664.0 | A | -0.1714 0.0223 0.1174 | 0.005 | 0.000 | 0.003 | 0.000 | -0.004 | -0.001 | 0.003 |
| 676.9 | A | -0.1520 0.0569 -0.4088 | 0.004 | 0.001 | 0.029 | -0.004 | 0.011 | -0.002 | 0.011 |
| 699.4 | A | 0.1687 0.1587 0.6378 | 0.005 | 0.004 | 0.067 | 0.017 | 0.018 | 0.004 | 0.025 |
| 705.3 | A | 0.1054 0.1559 -0.0996 | 0.002 | 0.004 | 0.002 | -0.003 | -0.002 | 0.003 | 0.002 |
| 715.7 | A | 0.1675 -0.4068 -0.1381 | 0.004 | 0.026 | 0.003 | 0.009 | -0.004 | -0.011 | 0.011 |
| 728.3 | A | -0.0274 0.3253 0.6031 | 0.000 | 0.016 | 0.055 | 0.030 | -0.003 | -0.001 | 0.024 |
| 741.3 | A | -0.4681 0.3523 -0.2761 | 0.032 | 0.018 | 0.011 | -0.014 | 0.019 | -0.024 | 0.020 |
| 754.4 | A | -0.2125 -0.3144 0.0349 | 0.006 | 0.014 | 0.000 | -0.002 | -0.001 | 0.009 | 0.007 |
| 768.1 | A | 0.2576 0.4502 -0.5077 | 0.009 | 0.028 | 0.035 | -0.031 | -0.018 | 0.016 | 0.024 |
| 772.6 | A | 0.0452 -0.1999 -0.1950 | 0.000 | 0.005 | 0.005 | 0.005 | -0.001 | -0.001 | 0.004 |
| 792.0 | A | -0.3112 -0.0021 -0.1556 | 0.012 | 0.000 | 0.003 | 0.000 | 0.006 | 0.000 | 0.005 |

With ε∞, the static permittivity is:

```
 8.007  -0.905   0.290
-0.905   8.952  -0.037
 0.290  -0.037   6.323
```

Its principal values are 6.27, 7.50 and 9.51, with a mean of 7.76, of which the lattice gives 69%. It is the value at fixed cell shape, harmonic and at 0 K.

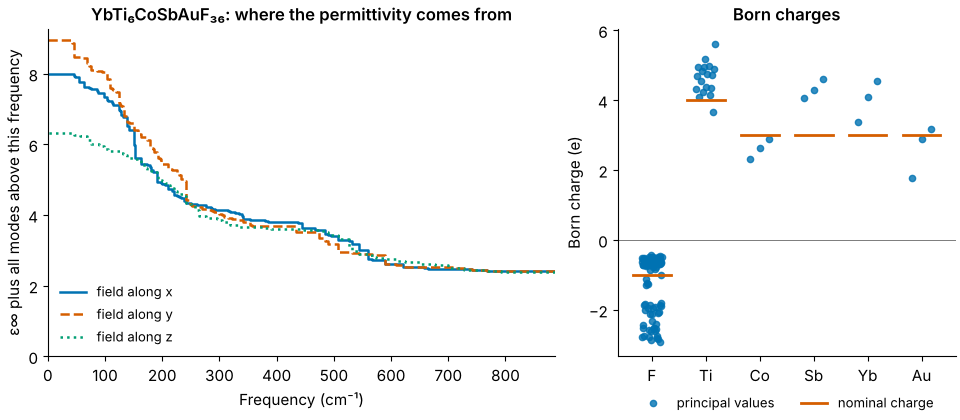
Left: the diagonal entries of the permittivity of polymorph F3 of YbTi6CoSbAuF36, as ε∞ plus what each real polar mode adds, summed from the highest mode down, so that they reach the static values at zero frequency. Right: the three principal values of the Born charge of each site, by element.

### Longitudinal modes

A long longitudinal wave of polarisation carries its own field, which stiffens it. For a wave along the unit vector q, the dynamical matrix gains 4π(e²/4πε₀) (q·p)(q·p)′/(V q·ε∞·q) between any two polar modes. The table has the polar modes' frequencies in cm⁻¹, in order, without that field and for waves along each axis. A row needn't be one mode throughout, since the field mixes them.

| No field | q along x | q along y | q along z |
| --- | --- | --- | --- |
| 41.7 | 41.7 | 41.8 | 41.8 |
| 45.3 | 45.4 | 46.3 | 45.3 |
| 47.6 | 47.7 | 47.6 | 47.7 |
| 55.3 | 55.7 | 55.3 | 55.3 |
| 56.9 | 56.9 | 57.0 | 57.0 |
| 62.7 | 63.2 | 62.7 | 62.7 |
| 68.7 | 68.7 | 69.1 | 69.2 |
| 70.9 | 70.9 | 70.9 | 70.9 |
| 72.1 | 72.3 | 72.3 | 72.2 |
| 75.1 | 75.1 | 75.7 | 75.3 |
| 75.8 | 75.9 | 75.8 | 76.2 |
| 85.4 | 85.5 | 85.4 | 85.4 |
| 87.6 | 87.9 | 87.6 | 87.6 |
| 89.1 | 89.1 | 89.1 | 89.2 |
| 92.5 | 92.5 | 92.5 | 92.8 |
| 93.9 | 93.9 | 94.0 | 93.9 |
| 97.5 | 98.1 | 97.6 | 98.1 |
| 101.8 | 101.8 | 101.8 | 101.8 |
| 104.3 | 104.8 | 105.0 | 104.4 |
| 105.6 | 105.7 | 105.6 | 105.6 |
| 108.5 | 108.6 | 109.9 | 108.8 |
| 111.7 | 112.0 | 112.0 | 111.7 |
| 114.8 | 115.2 | 115.0 | 114.8 |
| 118.8 | 118.8 | 119.0 | 118.8 |
| 125.0 | 125.4 | 125.5 | 125.0 |
| 125.6 | 126.0 | 127.0 | 125.9 |
| 128.5 | 129.2 | 128.6 | 128.7 |
| 131.0 | 131.3 | 131.4 | 131.1 |
| 133.0 | 133.0 | 134.8 | 133.4 |
| 136.8 | 136.8 | 136.9 | 136.8 |
| 138.7 | 139.9 | 140.4 | 139.3 |
| 142.3 | 143.2 | 142.7 | 142.4 |
| 150.1 | 150.3 | 150.6 | 150.2 |
| 151.1 | 151.7 | 151.9 | 151.2 |
| 152.2 | 153.0 | 152.9 | 152.4 |
| 153.3 | 158.4 | 153.3 | 153.3 |
| 158.5 | 158.5 | 159.4 | 158.5 |
| 162.5 | 162.5 | 162.5 | 162.6 |
| 163.5 | 165.1 | 164.5 | 164.3 |
| 165.1 | 167.0 | 165.1 | 165.3 |
| 169.0 | 169.0 | 169.0 | 170.4 |
| 173.0 | 173.4 | 173.8 | 173.9 |
| 177.8 | 178.5 | 179.6 | 177.8 |
| 180.0 | 180.9 | 180.5 | 180.2 |
| 183.6 | 184.6 | 183.8 | 183.7 |
| 185.1 | 185.4 | 186.2 | 185.4 |
| 191.4 | 193.2 | 191.8 | 191.9 |
| 193.2 | 195.5 | 194.4 | 195.5 |
| 196.2 | 196.2 | 196.6 | 196.6 |
| 197.3 | 198.1 | 198.1 | 197.3 |
| 198.9 | 200.1 | 201.3 | 199.0 |
| 205.6 | 206.3 | 205.6 | 206.3 |
| 209.5 | 212.1 | 210.8 | 210.3 |
| 212.8 | 213.0 | 213.7 | 213.9 |
| 217.4 | 218.1 | 217.7 | 217.8 |
| 221.0 | 222.1 | 221.0 | 222.0 |
| 222.2 | 224.8 | 222.2 | 222.6 |
| 225.4 | 225.8 | 226.8 | 227.3 |
| 230.2 | 230.9 | 230.5 | 230.3 |
| 233.5 | 234.9 | 234.4 | 233.7 |
| 238.2 | 239.6 | 238.6 | 238.7 |
| 241.2 | 241.4 | 241.4 | 241.7 |
| 241.8 | 245.6 | 246.8 | 245.7 |
| 248.2 | 248.6 | 250.4 | 248.4 |
| 250.7 | 252.2 | 252.0 | 251.1 |
| 252.5 | 253.2 | 257.1 | 252.7 |
| 257.6 | 257.9 | 261.4 | 260.1 |
| 261.4 | 261.7 | 264.3 | 261.7 |
| 264.7 | 264.7 | 264.8 | 270.4 |
| 270.4 | 270.4 | 272.5 | 272.3 |
| 273.0 | 273.0 | 274.4 | 273.5 |
| 277.2 | 279.0 | 277.6 | 278.3 |
| 280.0 | 280.3 | 281.3 | 281.0 |
| 281.5 | 281.5 | 282.0 | 282.6 |
| 286.1 | 286.6 | 286.3 | 286.4 |
| 287.4 | 288.7 | 288.0 | 287.4 |
| 291.3 | 291.3 | 292.4 | 291.7 |
| 292.5 | 293.7 | 292.6 | 292.6 |
| 296.1 | 296.5 | 296.3 | 297.2 |
| 297.7 | 297.7 | 297.9 | 297.8 |
| 298.7 | 299.3 | 301.3 | 299.0 |
| 301.7 | 301.8 | 301.8 | 301.7 |
| 304.6 | 304.6 | 304.9 | 307.0 |
| 308.2 | 308.3 | 310.9 | 308.2 |
| 314.4 | 314.7 | 315.7 | 315.4 |
| 316.6 | 317.2 | 317.2 | 316.7 |
| 317.7 | 317.8 | 319.4 | 321.6 |
| 322.0 | 322.3 | 322.6 | 322.9 |
| 326.4 | 327.1 | 326.4 | 326.4 |
| 327.3 | 327.5 | 328.7 | 327.4 |
| 335.1 | 335.5 | 335.3 | 339.0 |
| 340.1 | 340.4 | 340.4 | 340.2 |
| 340.8 | 347.0 | 343.2 | 340.9 |
| 350.1 | 350.2 | 350.2 | 350.1 |
| 353.4 | 355.3 | 356.1 | 354.3 |
| 356.8 | 357.1 | 362.4 | 356.8 |
| 379.6 | 381.3 | 379.7 | 380.7 |
| 384.9 | 386.4 | 385.3 | 385.3 |
| 389.6 | 390.1 | 389.6 | 390.9 |
| 433.1 | 433.1 | 437.6 | 433.2 |
| 438.0 | 438.5 | 440.3 | 438.3 |
| 444.2 | 446.6 | 444.2 | 444.3 |
| 447.1 | 450.2 | 447.1 | 447.2 |
| 466.9 | 468.8 | 467.0 | 467.0 |
| 474.6 | 474.8 | 478.7 | 475.3 |
| 484.0 | 487.1 | 486.8 | 485.0 |
| 490.4 | 491.8 | 494.3 | 492.9 |
| 494.7 | 496.1 | 495.8 | 494.7 |
| 507.2 | 510.0 | 510.0 | 508.1 |
| 510.1 | 512.5 | 526.2 | 512.8 |
| 526.9 | 527.8 | 527.0 | 530.4 |
| 532.4 | 535.5 | 538.9 | 539.0 |
| 543.4 | 549.3 | 545.5 | 556.0 |
| 559.6 | 565.7 | 562.0 | 561.5 |
| 566.3 | 573.4 | 566.3 | 570.7 |
| 573.5 | 580.3 | 574.4 | 583.1 |
| 589.1 | 608.2 | 604.8 | 595.6 |
| 608.6 | 609.9 | 610.7 | 612.1 |
| 612.1 | 613.3 | 619.3 | 616.2 |
| 621.5 | 624.4 | 624.1 | 624.5 |
| 625.0 | 646.9 | 642.7 | 629.0 |
| 646.9 | 648.3 | 652.5 | 647.6 |
| 652.8 | 652.8 | 657.4 | 656.8 |
| 657.5 | 663.2 | 663.8 | 662.3 |
| 664.0 | 675.2 | 666.5 | 665.5 |
| 676.9 | 689.1 | 677.3 | 682.3 |
| 699.4 | 702.1 | 700.2 | 705.1 |
| 705.3 | 706.9 | 706.1 | 711.3 |
| 715.7 | 717.9 | 720.6 | 716.7 |
| 728.3 | 728.3 | 732.5 | 738.4 |
| 741.3 | 750.0 | 746.3 | 751.1 |
| 754.4 | 759.1 | 758.4 | 754.5 |
| 768.1 | 772.3 | 771.8 | 772.0 |
| 772.6 | 774.6 | 790.1 | 788.2 |
| 792.0 | 799.9 | 792.0 | 799.9 |

The Lyddane–Sachs–Teller relation checks the bookkeeping: the product of the squared frequencies with the field, over that without it, has to equal ε(0)/ε∞ along q. Along x the product is 3.320, and 8.007/2.412 = 3.320. Along y the product is 3.708, and 8.952/2.414 = 3.708. Along z the product is 2.630, and 6.323/2.404 = 2.630.

Over all directions the highest polar vibration reaches 802 cm⁻¹, against 792 without the field.

### Error bars

The response was calculated again on the same structure on a mesh of 4×2×2, to see how much rests on the k-points. That run printed:

```
  ε∞ (high-frequency dielectric tensor):
        2.413366     0.036823    -0.025141
        0.036824     2.414316     0.037326
       -0.025139     0.037313     2.403958
  Born effective charges Z* (e; rows j = field, columns β = displacement):
    site 0:
        -0.63926    0.45927   -0.29989
         0.33124   -2.22377    0.91553
        -0.20109    0.80031   -1.05972
    site 1:
        -1.00153    0.59415   -0.36999
         0.48271   -1.61678    0.72874
        -0.31773    0.77633   -1.09588
    site 2:
        -1.44168   -0.33618    0.84250
        -0.37777   -0.87408    0.44312
         0.87136    0.38296   -1.52079
    site 3:
        -0.73159   -0.41828   -0.27994
        -0.44775   -1.33701   -0.50564
        -0.22580   -0.45513   -0.82819
    site 4:
        -1.65539    0.94035    0.56229
         0.85038   -1.35453   -0.49974
         0.56169   -0.60106   -0.96445
    site 5:
        -1.09230    0.59073    0.48838
         0.45468   -1.14158   -0.42436
         0.37785   -0.42550   -0.95189
    site 6:
        -1.10002    0.23644   -0.45586
         0.22740   -0.75785    0.23263
        -0.48752    0.28841   -1.36765
    site 7:
        -0.77987    0.06486   -0.23706
         0.07683   -0.74631    0.19733
        -0.21161    0.15576   -1.11784
    site 8:
        -0.70464    0.12074    0.08431
         0.13289   -1.05980   -0.12052
         0.04882   -0.05434   -0.71699
    site 9:
        -1.06345   -0.19360    0.14438
        -0.19616   -0.79983    0.04037
         0.16492    0.10322   -0.68273
    site 10:
        -1.32306   -0.33089    0.53006
        -0.30820   -0.80400    0.23262
         0.55472    0.29307   -1.16892
    site 11:
        -0.64485    0.11456    0.01957
         0.12347   -1.17451   -0.16078
         0.06582   -0.20780   -0.73269
    site 12:
        -0.90133   -0.76360   -0.34327
        -0.82480   -2.11389   -0.62639
        -0.34313   -0.63537   -0.82849
    site 13:
        -1.64997   -0.44839   -0.78459
        -0.52074   -0.93009   -0.53198
        -0.82978   -0.44069   -1.30158
    site 14:
        -1.16841    0.53694    0.28106
         0.65027   -1.49036   -0.32180
         0.31886   -0.31055   -1.01634
    site 15:
        -0.45302   -0.07217    0.09660
        -0.03802   -0.62306    0.30323
         0.09906    0.32275   -1.77012
    site 16:
        -1.47116    0.35468    1.23155
         0.26252   -0.63936   -0.35804
         0.97438   -0.31534   -1.82392
    site 17:
        -1.68711   -0.00961    0.94701
        -0.05126   -0.51564    0.13007
         1.03123    0.08640   -1.54660
    site 18:
        -0.89032   -0.55215   -0.39490
        -0.45230   -1.51526   -0.65142
        -0.43201   -0.69484   -1.09043
    site 19:
        -0.98366    0.51607   -0.03966
         0.68517   -1.73369    0.31490
        -0.09102    0.22367   -0.79371
    site 20:
        -0.51489    0.01429   -0.03460
        -0.03944   -1.18232    0.71431
         0.01316    0.72450   -1.28281
    site 21:
        -1.17102   -0.80330   -0.18078
        -0.79446   -1.78975   -0.41837
        -0.32489   -0.59716   -0.74499
    site 22:
        -1.72905   -0.00446    0.92352
        -0.01473   -0.58624    0.04399
         0.93063    0.05860   -1.40473
    site 23:
        -1.01467   -0.15015    0.77356
        -0.09597   -0.65640    0.24449
         0.76230    0.24782   -2.18994
    site 24:
        -1.16309    0.53081    0.37081
         0.61863   -1.14842   -0.29804
         0.34258   -0.19292   -0.98747
    site 25:
        -1.31427    0.06745   -0.80217
         0.01528   -0.64745   -0.08638
        -0.80428   -0.09333   -1.80199
    site 26:
        -1.43355    0.48055   -0.74851
         0.61744   -1.08138    0.61830
        -0.74434    0.48350   -1.34437
    site 27:
        -0.82293    0.64144   -0.17666
         0.61224   -2.42378    0.44426
        -0.12828    0.46264   -0.63642
    site 28:
        -1.46526   -0.95931   -0.35988
        -1.08906   -1.80096   -0.43826
        -0.36579   -0.36841   -0.61630
    site 29:
        -1.55995   -0.23105   -0.78157
        -0.27999   -0.66037   -0.19687
        -0.60482   -0.14747   -1.01533
    site 30:
        -1.88593   -1.00763   -0.21074
        -1.08442   -1.58646   -0.14840
        -0.20349   -0.16784   -0.55382
    site 31:
        -1.08976   -0.09479   -0.80463
        -0.04433   -0.62376   -0.09595
        -0.55627   -0.19784   -1.54189
    site 32:
        -1.73728   -0.98507   -0.61314
        -0.86120   -1.47918   -0.54081
        -0.63094   -0.60855   -0.93187
    site 33:
        -0.88203   -0.32505    0.47127
        -0.26042   -0.69591    0.32309
         0.58522    0.51254   -1.24128
    site 34:
        -1.17004    0.18759    0.60074
         0.17719   -1.02278   -0.10123
         0.56853   -0.12219   -1.32077
    site 35:
        -1.42618    0.58302   -0.08737
         0.54157   -0.94262    0.00063
        -0.03822   -0.09062   -0.52710
    site 36:
         4.90216   -0.45726   -0.07379
         0.17633    4.35970    0.07413
         0.00018    0.00251    4.69245
    site 37:
         4.53509    0.29761   -0.07213
         0.00475    4.45238    0.08487
        -0.01408    0.58477    4.50954
    site 38:
         4.86752   -0.41215    0.19482
        -0.02479    4.50727   -0.38642
        -0.59743   -0.24274    5.00425
    site 39:
         4.47550    0.14354    0.13926
         0.23463    4.87473   -0.06394
        -0.07341   -0.12074    4.77580
    site 40:
         4.27595    0.21025   -0.03076
        -0.11979    4.43918    0.38225
        -0.13332    0.11726    4.48762
    site 41:
         4.89538   -0.11286   -0.02394
         0.14797    5.61235   -0.00645
         0.14306    0.27515    3.67925
    site 42:
         2.63993    0.22642   -0.11998
         0.11796    2.42887    0.20860
         0.27450    0.05985    2.78125
    site 43:
         4.31647    0.10108    0.08358
         0.10672    4.32358   -0.20630
        -0.16164   -0.29571    4.33540
    site 44:
         4.52276    0.02783   -0.18746
        -0.22196    4.09285    0.12925
         0.02127    0.16748    3.42387
    site 45:
         2.33178    0.62729   -0.27201
         0.49929    2.68824    0.38137
        -0.18927    0.25666    2.83059
  Z* charge neutrality: 1.078e-3 e pre-enforcement
```

Its mean ε∞ is 2.4105, and its Born charges differ from the first run's by at most 0.001 e.

The mean of ε∞ is 2.41 ± 0.01. Worked out again, it changes by 0.001 with the field's response from the other k-mesh.

The mean static permittivity is 7.76 ± 0.06. Worked out again, it changes by 0.054 with every frequency raised by 0.17%, as the tests moved the first frozen mode, with its noise added in quadrature.

The error bars are numerical, and rounded up. They leave out the functional's own error, which is usually the larger, and all effects of temperature.


```
Our DFT code, HSE06 with spin, ε∞ and the Born charges: 46 atoms (P1 at rest), 3×2×2 k-points, 500 eV, 12.7 min on one NVIDIA GB200 GPU
Our DFT code, HSE06 with spin, ε∞ and the Born charges on the finer mesh: 46 atoms (P1 at rest), 4×2×2 k-points, 500 eV, 18.0 min on one NVIDIA GB200 GPU
```

### Limits

The static value is harmonic, at 0 K and fixed cell shape, and leaves out any conduction by ions or electrons.

## Infrared spectrum and reflectivity: polymorph F3 of YbTi6CoSbAuF36

The state of this polymorph that was run is F3-1.

### The lines

A vibration absorbs infrared light if it moves charge. Its dipole p is the sum over the atoms of the Born charge times the mass-weighted eigenvector over the root of the mass. The modes are from r²SCAN+rVV10 with a Hubbard U of 1.29 eV on Au, 4.57 eV on Co and 3.39 eV on Yb and the Born charges from HSE06, both in our DFT code. A line's strength, averaged over directions, is 974.88 |p|² in km/mol of cells, with p in e/√amu. For the strongest, at 589 cm⁻¹ (A), that is 974.88 × 1.64680 = 1605.4 km/mol, and the cell holds one formula unit.

The log of the vibrations tells of the spins and the U.

| cm⁻¹ | µm | Symmetry | Strength (km/mol per formula unit) | Share of all (%) | Share along x, y, z (%) | Kinetic energy and motion |
| --- | --- | --- | --- | --- | --- | --- |
| 41.7 | 240.1 | A | 3.14 | 0.0 | 15 60 25 | F 63% |
| 45.3 | 220.8 | A | 11.4 | 0.1 | 12 84 3 | F 67% |
| 47.6 | 209.9 | A | 0.813 | 0.0 | 68 9 23 | F 43%, Au 16% |
| 55.3 | 180.9 | A | 5.35 | 0.0 | 94 5 1 | F 60%, Ti 18% |
| 56.9 | 175.7 | A | 1.81 | 0.0 | 6 41 53 | F 47%, Sb 18% |
| 62.7 | 159.6 | A | 7.11 | 0.0 | 94 6 0 | Au 42%, F 40% |
| 68.7 | 145.6 | A | 14.1 | 0.1 | 0 57 43 | F 74% |
| 70.9 | 141.1 | A | 1.00 | 0.0 | 34 57 9 | F 71% |
| 72.1 | 138.6 | A | 6.59 | 0.0 | 30 55 15 | F 72% |
| 75.1 | 133.1 | A | 13.0 | 0.1 | 1 70 28 | F 59% |
| 75.8 | 131.9 | A | 4.40 | 0.0 | 37 0 63 | F 73% |
| 85.4 | 117.1 | A | 4.45 | 0.0 | 84 14 2 | F 83% |
| 87.6 | 114.2 | A | 5.34 | 0.0 | 97 3 0 | F 71% |
| 89.1 | 112.3 | A | 3.13 | 0.0 | 26 6 68 | F 69%, Ti 17% |
| 92.5 | 108.2 | A | 5.43 | 0.0 | 1 0 99 | F 87% |
| 93.9 | 106.5 | A | 2.90 | 0.0 | 1 93 6 | F 66%, Ti 18% |
| 97.5 | 102.5 | A | 23.8 | 0.1 | 59 6 35 | F 77% |
| 101.8 | 98.3 | A | 1.33 | 0.0 | 0 88 12 | F 87% |
| 104.3 | 95.9 | A | 38.3 | 0.2 | 30 66 4 | F 67% |
| 105.6 | 94.7 | A | 2.68 | 0.0 | 74 11 14 | F 77% |
| 108.5 | 92.1 | A | 42.7 | 0.2 | 2 86 11 | F 74% |
| 111.7 | 89.5 | A | 12.7 | 0.1 | 64 36 0 | F 85% |
| 114.8 | 87.1 | A | 15.8 | 0.1 | 65 29 6 | F 85% |
| 118.8 | 84.2 | A | 10.3 | 0.1 | 0 86 14 | F 82% |
| 125.0 | 80.0 | A | 82.5 | 0.4 | 30 69 1 | F 83% |
| 125.6 | 79.6 | A | 26.2 | 0.1 | 27 50 23 | F 75% |
| 128.5 | 77.8 | A | 32.4 | 0.2 | 76 9 15 | F 81% |
| 131.0 | 76.3 | A | 28.1 | 0.1 | 27 66 7 | F 66% |
| 133.0 | 75.2 | A | 56.5 | 0.3 | 3 81 17 | F 83% |
| 136.8 | 73.1 | A | 1.87 | 0.0 | 11 74 15 | F 72% |
| 138.7 | 72.1 | A | 114 | 0.6 | 53 33 13 | F 83% |
| 142.3 | 70.3 | A | 38.4 | 0.2 | 78 15 7 | F 86% |
| 150.1 | 66.6 | A | 67.5 | 0.3 | 45 51 4 | F 82% |
| 151.1 | 66.2 | A | 102 | 0.5 | 83 17 0 | F 72%, Yb 20% |
| 152.2 | 65.7 | A | 84.8 | 0.4 | 87 6 7 | F 79% |
| 153.3 | 65.2 | A | 27.3 | 0.1 | 99 1 0 | F 82% |
| 158.5 | 63.1 | A | 29.2 | 0.1 | 0 96 4 | F 84% |
| 162.5 | 61.5 | A | 9.64 | 0.0 | 32 9 59 | F 84% |
| 163.5 | 61.2 | A | 114 | 0.6 | 47 24 28 | F 76% |
| 165.1 | 60.6 | A | 4.35 | 0.0 | 9 5 86 | F 83% |
| 169.0 | 59.2 | A | 45.5 | 0.2 | 1 4 95 | F 86% |
| 173.0 | 57.8 | A | 65.1 | 0.3 | 15 57 28 | F 88% |
| 177.8 | 56.2 | A | 107 | 0.5 | 26 74 0 | F 87% |
| 180.0 | 55.6 | A | 36.6 | 0.2 | 69 12 19 | F 82% |
| 183.6 | 54.5 | A | 44.7 | 0.2 | 68 21 12 | F 81% |
| 185.1 | 54.0 | A | 48.1 | 0.2 | 6 69 24 | F 83% |
| 191.4 | 52.2 | A | 178 | 0.9 | 66 12 22 | F 74%, Co 17% |
| 193.2 | 51.7 | A | 116 | 0.6 | 1 45 55 | F 79% |
| 196.2 | 51.0 | A | 25.9 | 0.1 | 0 86 13 | F 94% |
| 197.3 | 50.7 | A | 45.8 | 0.2 | 28 71 0 | F 87% |
| 198.9 | 50.3 | A | 45.5 | 0.2 | 23 75 2 | F 89% |
| 205.6 | 48.6 | A | 55.6 | 0.3 | 40 4 56 | F 86% |
| 209.5 | 47.7 | A | 143 | 0.7 | 43 36 21 | F 81% |
| 212.8 | 47.0 | A | 56.2 | 0.3 | 2 40 58 | F 88% |
| 217.4 | 46.0 | A | 47.8 | 0.2 | 48 21 31 | F 83% |
| 221.0 | 45.2 | A | 124 | 0.6 | 59 0 41 | F 89% |
| 222.2 | 45.0 | A | 10.5 | 0.1 | 68 3 29 | F 88% |
| 225.4 | 44.4 | A | 132 | 0.7 | 1 62 37 | F 80%, Ti 16% |
| 230.2 | 43.4 | A | 43.5 | 0.2 | 46 45 9 | F 76%, Ti 17% |
| 233.5 | 42.8 | A | 108 | 0.5 | 32 61 8 | F 89% |
| 238.2 | 42.0 | A | 128 | 0.6 | 33 38 29 | F 92% |
| 241.2 | 41.5 | A | 276 | 1.4 | 5 50 45 | F 75% |
| 241.8 | 41.4 | A | 293 | 1.5 | 11 83 6 | F 82% |
| 248.2 | 40.3 | A | 88.5 | 0.4 | 6 89 5 | F 83% |
| 250.7 | 39.9 | A | 52.5 | 0.3 | 42 39 20 | F 70%, Ti 18% |
| 252.5 | 39.6 | A | 36.6 | 0.2 | 3 78 19 | F 85% |
| 257.6 | 38.8 | A | 133 | 0.7 | 2 10 88 | F 81% |
| 261.4 | 38.2 | A | 11.0 | 0.1 | 33 3 65 | F 77% |
| 264.7 | 37.8 | A | 153 | 0.8 | 0 0 100 | F 87% |
| 270.4 | 37.0 | A | 43.7 | 0.2 | 0 100 0 | F 81% |
| 273.0 | 36.6 | A | 8.31 | 0.0 | 16 61 23 | F 80% |
| 277.2 | 36.1 | A | 86.9 | 0.4 | 68 8 23 | F 82%, Ti 16% |
| 280.0 | 35.7 | A | 44.6 | 0.2 | 9 55 35 | F 81%, Ti 16% |
| 281.5 | 35.5 | A | 6.89 | 0.0 | 5 21 74 | F 84% |
| 286.1 | 35.0 | A | 37.8 | 0.2 | 67 18 15 | F 79%, Ti 17% |
| 287.4 | 34.8 | A | 36.6 | 0.2 | 65 33 1 | F 87% |
| 291.3 | 34.3 | A | 40.0 | 0.2 | 0 71 29 | F 80%, Ti 17% |
| 292.5 | 34.2 | A | 26.4 | 0.1 | 97 0 3 | F 81% |
| 296.1 | 33.8 | A | 45.1 | 0.2 | 15 16 69 | F 86% |
| 297.7 | 33.6 | A | 15.0 | 0.1 | 1 93 6 | F 84% |
| 298.7 | 33.5 | A | 73.3 | 0.4 | 16 78 6 | F 79%, Ti 16% |
| 301.7 | 33.1 | A | 1.62 | 0.0 | 74 19 7 | F 81% |
| 304.6 | 32.8 | A | 72.3 | 0.4 | 2 12 86 | F 83% |
| 308.2 | 32.4 | A | 70.1 | 0.3 | 3 96 0 | F 91% |
| 314.4 | 31.8 | A | 97.9 | 0.5 | 14 40 46 | F 83% |
| 316.6 | 31.6 | A | 39.0 | 0.2 | 59 34 7 | F 78% |
| 317.7 | 31.5 | A | 83.2 | 0.4 | 3 12 85 | F 79%, Ti 18% |
| 322.0 | 31.1 | A | 19.9 | 0.1 | 50 39 11 | F 85% |
| 326.4 | 30.6 | A | 40.0 | 0.2 | 96 0 3 | F 71% |
| 327.3 | 30.6 | A | 31.4 | 0.2 | 7 88 6 | F 77%, Ti 17% |
| 335.1 | 29.8 | A | 109 | 0.5 | 28 6 66 | F 82% |
| 340.1 | 29.4 | A | 119 | 0.6 | 73 27 1 | F 80% |
| 340.8 | 29.3 | A | 168 | 0.8 | 72 28 0 | F 75%, Ti 16% |
| 350.1 | 28.6 | A | 2.65 | 0.0 | 17 73 10 | F 76%, Ti 20% |
| 353.4 | 28.3 | A | 200 | 1.0 | 18 72 10 | F 81%, Ti 16% |
| 356.8 | 28.0 | A | 29.2 | 0.1 | 9 91 0 | F 85% |
| 379.6 | 26.3 | A | 115 | 0.6 | 65 2 33 | F 55%, Ti 43% |
| 384.9 | 26.0 | A | 66.5 | 0.3 | 62 17 20 | F 85% |
| 389.6 | 25.7 | A | 48.0 | 0.2 | 25 3 72 | F 75%, Ti 24% |
| 433.1 | 23.1 | A | 367 | 1.8 | 0 99 1 | F 92%; stretches Ti–F |
| 438.0 | 22.8 | A | 83.4 | 0.4 | 67 14 20 | F 96%; stretches Ti–F |
| 444.2 | 22.5 | A | 311 | 1.5 | 97 0 3 | F 96%; stretches Ti–F |
| 447.1 | 22.4 | A | 41.7 | 0.2 | 82 2 16 | F 90%; stretches Ti–F |
| 466.9 | 21.4 | A | 142 | 0.7 | 93 2 5 | F 86%; stretches Ti–F |
| 474.6 | 21.1 | A | 551 | 2.7 | 3 85 12 | F 83%, Ti 17%; stretches Ti–F |
| 484.0 | 20.7 | A | 668 | 3.3 | 44 39 17 | F 76%, Ti 24%; stretches Ti–F |
| 490.4 | 20.4 | A | 521 | 2.6 | 17 45 39 | F 89%; stretches Ti–F |
| 494.7 | 20.2 | A | 76.1 | 0.4 | 89 11 0 | F 81%, Ti 19%; stretches Ti–F |
| 507.2 | 19.7 | A | 1227 | 6.1 | 29 57 14 | F 70%, Ti 30%; stretches Ti–F |
| 510.1 | 19.6 | A | 249 | 1.2 | 2 10 88 | F 93%; stretches Sb–F |
| 526.9 | 19.0 | A | 906 | 4.5 | 14 0 86 | F 73%, Ti 27%; stretches Ti–F |
| 532.4 | 18.8 | A | 801 | 4.0 | 42 14 45 | F 78%, Ti 21%; stretches Ti–F |
| 543.4 | 18.4 | A | 976 | 4.9 | 58 3 39 | F 72%, Ti 27%; stretches Ti–F |
| 559.6 | 17.9 | A | 1142 | 5.7 | 87 9 5 | F 82%, Ti 17%; stretches Ti–F and Sb–F |
| 566.3 | 17.7 | A | 295 | 1.5 | 32 1 67 | F 73%, Ti 27%; stretches Ti–F |
| 573.5 | 17.4 | A | 210 | 1.0 | 1 31 68 | F 72%, Ti 28%; stretches Ti–F |
| 589.1 | 17.0 | A | 1605 | 8.0 | 30 63 7 | F 77%, Ti 22%; stretches Ti–F |
| 608.6 | 16.4 | A | 365 | 1.8 | 1 34 65 | F 89%; stretches Ti–F |
| 612.1 | 16.3 | A | 142 | 0.7 | 11 89 0 | F 76%, Ti 24%; stretches Ti–F |
| 621.5 | 16.1 | A | 502 | 2.5 | 65 17 18 | F 78%, Ti 22%; stretches Ti–F |
| 625.0 | 16.0 | A | 156 | 0.8 | 52 38 9 | F 89%; stretches Ti–F |
| 646.9 | 15.5 | A | 119 | 0.6 | 0 57 43 | F 82%, Ti 18%; stretches Ti–F |
| 652.8 | 15.3 | A | 285 | 1.4 | 0 2 98 | F 90%; stretches Sb–F |
| 657.5 | 15.2 | A | 210 | 1.0 | 84 0 16 | F 85%; stretches Sb–F |
| 664.0 | 15.1 | A | 42.5 | 0.2 | 67 1 32 | F 94%; stretches Ti–F |
| 676.9 | 14.8 | A | 189 | 0.9 | 12 2 86 | F 89%; stretches Sb–F |
| 699.4 | 14.3 | A | 449 | 2.2 | 6 5 88 | F 74%, Ti 25%; stretches Ti–F |
| 705.3 | 14.2 | A | 44.2 | 0.2 | 24 54 22 | F 68%, Ti 28%; stretches Ti–F |
| 715.7 | 14.0 | A | 207 | 1.0 | 13 78 9 | F 77%, Sb 15%; stretches Sb–F |
| 728.3 | 13.7 | A | 459 | 2.3 | 0 23 77 | F 70%, Ti 28%; stretches Ti–F |
| 741.3 | 13.5 | A | 409 | 2.0 | 52 30 18 | F 72%, Ti 28%; stretches Ti–F |
| 754.4 | 13.3 | A | 142 | 0.7 | 31 68 1 | F 72%, Ti 27%; stretches Ti–F |
| 768.1 | 13.0 | A | 514 | 2.6 | 13 38 49 | F 70%, Ti 30%; stretches Ti–F |
| 772.6 | 12.9 | A | 78.0 | 0.4 | 3 50 48 | F 68%, Ti 30%; stretches Ti–F |
| 792.0 | 12.6 | A | 118 | 0.6 | 80 0 20 | F 65%, Ti 34%; stretches Ti–F |

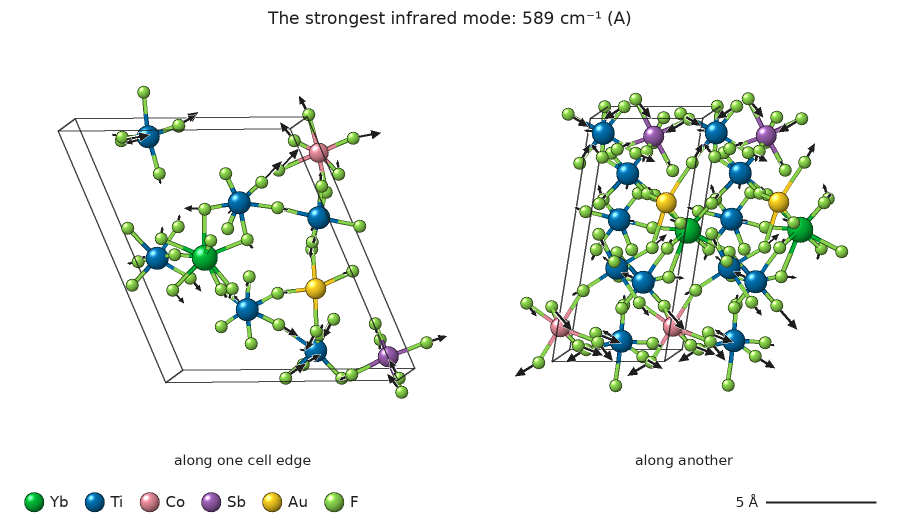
The strongest infrared mode of polymorph F3 of YbTi6CoSbAuF36, at 589 cm⁻¹ (A). Its kinetic energy and motion: F 77%, Ti 22%; stretches Ti–F. The arrows give the atoms' displacements, much enlarged and seen along two edges of the cell. Those under 15% of the largest are left out.

### The spectrum

A line's oscillator tensor is S(αβ) = 4π(e²/4πε₀) p(α) p(β)/V, with e²/4πε₀ = 14.400 eV Å and V = 614.06 Å³, times 521.47² to put it in cm⁻². With ε∞, from the permittivity's run, in the last row:

| cm⁻¹ | S xx | yy | zz | yz | xz | xy |
| --- | --- | --- | --- | --- | --- | --- |
| 41.7 | 38 | 156 | 64 | 100 | -49 | -77 |
| 45.3 | 114 | 792 | 33 | -161 | 61 | -300 |
| 47.6 | 45 | 6 | 15 | 10 | 26 | 17 |
| 55.3 | 412 | 21 | 7 | -12 | 52 | -94 |
| 56.9 | 9 | 61 | 79 | 69 | -27 | -24 |
| 62.7 | 551 | 34 | 0 | 2 | 7 | 136 |
| 68.7 | 0 | 655 | 502 | -574 | -2 | 3 |
| 70.9 | 28 | 47 | 7 | -18 | 14 | -36 |
| 72.1 | 164 | 297 | 81 | 155 | 115 | 221 |
| 75.1 | 16 | 754 | 300 | 476 | 69 | 110 |
| 75.8 | 134 | 0 | 228 | -4 | 175 | -3 |
| 85.4 | 308 | 50 | 8 | -20 | 48 | -124 |
| 87.6 | 427 | 12 | 0 | 1 | 5 | 70 |
| 89.1 | 68 | 15 | 174 | -51 | 109 | -32 |
| 92.5 | 3 | 1 | 443 | -18 | -34 | 1 |
| 93.9 | 3 | 221 | 15 | -57 | 6 | -25 |
| 97.5 | 1159 | 124 | 676 | -290 | 886 | -380 |
| 101.8 | 0 | 96 | 13 | 35 | -2 | -5 |
| 104.3 | 939 | 2072 | 137 | -532 | 358 | -1395 |
| 105.6 | 163 | 25 | 32 | 28 | -72 | -64 |
| 108.5 | 85 | 3028 | 399 | 1099 | -184 | -506 |
| 111.7 | 671 | 374 | 2 | -24 | 32 | -501 |
| 114.8 | 842 | 382 | 74 | -168 | 249 | -567 |
| 118.8 | 0 | 725 | 122 | -297 | -5 | 11 |
| 125.0 | 2011 | 4688 | 86 | 633 | -415 | -3071 |
| 125.6 | 581 | 1076 | 497 | 731 | -537 | -790 |
| 128.5 | 2017 | 232 | 412 | 309 | -912 | -685 |
| 131.0 | 631 | 1516 | 161 | -493 | 318 | -978 |
| 133.0 | 124 | 3749 | 776 | 1705 | 310 | 681 |
| 136.8 | 17 | 113 | 23 | 51 | -20 | -44 |
| 138.7 | 5019 | 3128 | 1251 | -1978 | 2506 | -3962 |
| 142.3 | 2471 | 469 | 214 | 317 | 727 | 1077 |
| 150.1 | 2471 | 2836 | 243 | -830 | 774 | -2647 |
| 151.1 | 6923 | 1411 | 28 | 199 | -441 | -3125 |
| 152.2 | 6031 | 435 | 501 | 467 | -1739 | -1620 |
| 153.3 | 2222 | 13 | 8 | -10 | -136 | 167 |
| 158.5 | 3 | 2302 | 99 | -478 | 17 | -82 |
| 162.5 | 253 | 71 | 469 | 182 | -344 | -134 |
| 163.5 | 4449 | 2284 | 2661 | 2465 | 3441 | 3188 |
| 165.1 | 32 | 17 | 309 | 72 | -99 | -23 |
| 169.0 | 46 | 142 | 3548 | 710 | 404 | 81 |
| 173.0 | 800 | 3040 | 1511 | -2144 | -1100 | 1559 |
| 177.8 | 2252 | 6531 | 37 | 493 | 289 | 3835 |
| 180.0 | 2087 | 356 | 563 | 448 | -1084 | -862 |
| 183.6 | 2495 | 754 | 423 | 564 | -1027 | -1371 |
| 185.1 | 257 | 2728 | 965 | -1623 | 498 | -837 |
| 191.4 | 9727 | 1761 | 3153 | 2357 | 5538 | 4139 |
| 193.2 | 51 | 4274 | 5246 | -4735 | 517 | -467 |
| 196.2 | 8 | 1840 | 283 | -721 | 49 | -125 |
| 197.3 | 1068 | 2691 | 9 | 157 | 99 | 1695 |
| 198.9 | 860 | 2816 | 62 | -417 | -230 | 1556 |
| 205.6 | 1809 | 201 | 2558 | -717 | -2151 | 603 |
| 209.5 | 5043 | 4199 | 2497 | 3238 | 3549 | 4602 |
| 212.8 | 101 | 1837 | 2682 | 2219 | 521 | 431 |
| 217.4 | 1867 | 836 | 1227 | -1013 | 1514 | -1249 |
| 221.0 | 6029 | 8 | 4169 | 183 | -5014 | -220 |
| 222.2 | 584 | 26 | 254 | -81 | -385 | 123 |
| 225.4 | 139 | 6650 | 4021 | -5171 | 747 | -960 |
| 230.2 | 1654 | 1617 | 308 | -706 | 714 | -1635 |
| 233.5 | 2804 | 5362 | 673 | -1900 | -1374 | 3878 |
| 238.2 | 3507 | 4006 | 3049 | -3495 | 3270 | -3748 |
| 241.2 | 1178 | 11260 | 10218 | -10726 | -3469 | 3641 |
| 241.8 | 2610 | 20002 | 1511 | 5497 | -1986 | -7226 |
| 248.2 | 435 | 6475 | 363 | -1534 | 398 | -1678 |
| 250.7 | 1793 | 1674 | 845 | 1189 | -1231 | -1732 |
| 252.5 | 97 | 2348 | 561 | -1147 | 234 | -478 |
| 257.6 | 248 | 1069 | 9652 | 3213 | 1547 | 515 |
| 261.4 | 294 | 26 | 583 | -123 | -414 | 88 |
| 264.7 | 17 | 18 | 12528 | 471 | 464 | 17 |
| 270.4 | 10 | 3583 | 0 | 29 | -2 | -193 |
| 273.0 | 111 | 417 | 155 | 254 | 131 | 215 |
| 277.2 | 4890 | 595 | 1662 | 994 | -2851 | -1706 |
| 280.0 | 342 | 2031 | 1296 | -1623 | -666 | 833 |
| 281.5 | 28 | 118 | 421 | 223 | 108 | 57 |
| 286.1 | 2096 | 556 | 457 | 504 | 979 | 1079 |
| 287.4 | 1964 | 1002 | 40 | 201 | -281 | -1403 |
| 291.3 | 1 | 2337 | 953 | 1492 | -34 | -53 |
| 292.5 | 2105 | 8 | 56 | -21 | -342 | 127 |
| 296.1 | 570 | 580 | 2557 | -1218 | 1207 | -575 |
| 297.7 | 14 | 1146 | 76 | 296 | 33 | 127 |
| 298.7 | 942 | 4692 | 390 | 1353 | -606 | -2102 |
| 301.7 | 98 | 26 | 9 | -15 | -30 | 50 |
| 304.6 | 99 | 712 | 5136 | 1912 | 711 | 265 |
| 308.2 | 198 | 5553 | 11 | -250 | 47 | -1049 |
| 314.4 | 1138 | 3213 | 3694 | -3445 | 2051 | -1912 |
| 316.6 | 1880 | 1084 | 237 | 507 | -668 | -1428 |
| 317.7 | 199 | 846 | 5791 | 2214 | 1073 | 410 |
| 322.0 | 813 | 642 | 180 | -340 | -383 | 723 |
| 326.4 | 3170 | 2 | 115 | -17 | -603 | 88 |
| 327.3 | 168 | 2262 | 154 | -590 | -161 | 616 |
| 335.1 | 2493 | 575 | 5917 | 1844 | -3841 | -1197 |
| 340.1 | 7109 | 2630 | 61 | -399 | 656 | -4324 |
| 340.8 | 9929 | 3829 | 22 | -289 | 465 | -6166 |
| 350.1 | 38 | 158 | 22 | 59 | 29 | 77 |
| 353.4 | 2974 | 11861 | 1589 | 4341 | -2174 | -5939 |
| 356.8 | 217 | 2184 | 0 | -14 | -4 | 689 |
| 379.6 | 6155 | 220 | 3087 | -823 | -4359 | 1162 |
| 384.9 | 3415 | 957 | 1096 | -1024 | -1935 | 1808 |
| 389.6 | 977 | 117 | 2854 | -579 | 1670 | -339 |
| 433.1 | 30 | 29775 | 388 | -3400 | -108 | 942 |
| 438.0 | 4560 | 927 | 1370 | 1127 | -2499 | -2056 |
| 444.2 | 24843 | 64 | 654 | -204 | 4029 | -1260 |
| 447.1 | 2799 | 86 | 542 | -215 | -1231 | 489 |
| 466.9 | 10822 | 291 | 579 | 411 | 2502 | 1776 |
| 474.6 | 1284 | 38516 | 5525 | 14587 | 2664 | 7034 |
| 484.0 | 24156 | 21235 | 9521 | -14219 | 15165 | -22648 |
| 490.4 | 7116 | 19125 | 16623 | 17830 | -10876 | -11666 |
| 494.7 | 5563 | 694 | 2 | 35 | 100 | 1965 |
| 507.2 | 28802 | 57832 | 14185 | -28641 | -20212 | 40812 |
| 510.1 | 427 | 2095 | 17957 | 6133 | 2769 | 946 |
| 526.9 | 10654 | 14 | 63785 | 940 | 26068 | 384 |
| 532.4 | 27337 | 9062 | 29430 | -16331 | 28364 | -15739 |
| 543.4 | 46636 | 2572 | 30990 | 8928 | -38016 | -10952 |
| 559.6 | 81190 | 8056 | 4612 | -6095 | -19350 | 25574 |
| 566.3 | 7641 | 275 | 16322 | -2119 | -11168 | 1450 |
| 573.5 | 186 | 5354 | 11734 | 7926 | 1476 | 997 |
| 589.1 | 39862 | 83069 | 9032 | 27391 | 18974 | 57544 |
| 608.6 | 255 | 10159 | 19551 | 14093 | 2235 | 1611 |
| 612.1 | 1309 | 10332 | 7 | -267 | 95 | -3678 |
| 621.5 | 26614 | 7122 | 7512 | 7315 | -14140 | -13768 |
| 625.0 | 6744 | 4920 | 1187 | -2417 | 2830 | -5760 |
| 646.9 | 10 | 5570 | 4193 | -4833 | -204 | 235 |
| 652.8 | 1 | 499 | 22964 | -3383 | 145 | -21 |
| 657.5 | 14472 | 33 | 2787 | -302 | -6351 | 688 |
| 664.0 | 2353 | 40 | 1104 | 210 | -1612 | -307 |
| 676.9 | 1851 | 259 | 13393 | -1863 | 4979 | -692 |
| 699.4 | 2279 | 2019 | 32595 | 8111 | 8620 | 2145 |
| 705.3 | 890 | 1949 | 795 | -1244 | -841 | 1317 |
| 715.7 | 2248 | 13264 | 1529 | 4503 | -1854 | -5461 |
| 728.3 | 60 | 8482 | 29148 | 15723 | -1326 | -716 |
| 741.3 | 17556 | 9945 | 6107 | -7793 | 10354 | -13213 |
| 754.4 | 3617 | 7919 | 98 | -880 | -595 | 5352 |
| 768.1 | 5317 | 16244 | 20656 | -18318 | -10480 | 9293 |
| 772.6 | 164 | 3201 | 3046 | 3123 | -706 | -724 |
| 792.0 | 7758 | 0 | 1939 | 26 | 3879 | 51 |
| ε∞ | 2.412 | 2.414 | 2.404 | 0.037 | -0.025 | 0.037 |

Each line is a damped oscillator, which adds S/(ω₀² − ω² − iγω) to ε∞. A harmonic calculation gives no γ, so for drawing and tabulating the curves it is set to 3 cm⁻¹ plus 2% of ω₀, which is a setting and not a result. The peaks' heights rest on that, and their areas don't. With the complex index N = √ε, the reflectivity at normal incidence is |(N − 1)/(N + 1)|² and the absorption coefficient is 4πω Im N, with ω in cm⁻¹. Where a line is strong enough for its longitudinal frequency to lie well above it compared with the damping, the real part of the permittivity along its polarisation is negative over much of the range between the two, so light of that polarisation is strongly reflected there (a reststrahlen band), with a peak reflectivity that depends on the assumed damping. The permittivity has off-diagonal entries, which mix the polarisations, so these curves from its diagonal are approximate.

| cm⁻¹ | ε xx (real, imaginary) | ε yy (real, imaginary) | ε zz (real, imaginary) | Reflectivity along x, y, z (%) | Mean absorption (cm⁻¹) |
| --- | --- | --- | --- | --- | --- |
| 10 | 8.04, 0.02 | 9.00, 0.03 | 6.34, 0.01 | 22.9 25.0 18.6 | 0.371 |
| 20 | 8.14, 0.04 | 9.18, 0.06 | 6.39, 0.02 | 23.1 25.4 18.8 | 1.71 |
| 30 | 8.35, 0.07 | 9.59, 0.15 | 6.51, 0.04 | 23.6 26.2 19.1 | 5.60 |
| 40 | 8.88, 0.33 | 11.05, 1.20 | 6.82, 0.31 | 24.8 29.1 19.9 | 49.6 |
| 50 | 8.84, 0.58 | 7.72, 0.87 | 6.60, 0.18 | 24.7 22.3 19.3 | 60.7 |
| 60 | 8.80, 1.26 | 9.36, 0.55 | 6.88, 0.31 | 24.9 25.8 20.1 | 90.3 |
| 70 | 8.42, 0.77 | 9.37, 2.77 | 6.49, 1.68 | 23.9 27.0 20.0 | 266 |
| 80 | 8.94, 0.61 | 8.31, 0.82 | 5.95, 0.54 | 25.0 23.7 17.6 | 119 |
| 90 | 8.83, 1.33 | 10.32, 0.76 | 7.03, 1.15 | 25.0 27.7 20.8 | 210 |
| 100 | 8.96, 2.14 | 12.78, 2.20 | 5.77, 1.09 | 25.8 32.1 17.5 | 372 |
| 110 | 9.84, 2.20 | 7.67, 6.02 | 6.12, 0.88 | 27.4 29.1 18.3 | 713 |
| 120 | 11.16, 2.15 | 11.50, 4.08 | 7.07, 0.69 | 29.6 31.5 20.7 | 524 |
| 130 | 9.20, 5.32 | 8.41, 7.40 | 7.14, 1.73 | 29.7 32.2 21.6 | 1279 |
| 140 | 9.30, 8.90 | 4.27, 5.58 | 6.13, 1.97 | 35.1 25.6 19.5 | 1702 |
| 150 | 11.61, 16.23 | 7.21, 6.20 | 7.50, 1.30 | 45.0 29.0 22.1 | 2105 |
| 160 | 2.22, 5.06 | 6.44, 4.31 | 9.24, 2.46 | 24.7 24.3 26.5 | 1672 |
| 170 | 3.46, 2.83 | 8.76, 3.81 | 5.70, 4.80 | 15.8 27.1 24.5 | 1621 |
| 180 | 4.98, 5.52 | 5.07, 6.58 | 6.71, 2.21 | 25.7 28.6 21.1 | 2111 |
| 190 | 5.52, 8.01 | 7.49, 5.68 | 8.48, 5.16 | 32.0 28.3 28.6 | 2609 |
| 200 | 2.17, 3.49 | 2.67, 5.79 | 5.23, 2.61 | 18.1 26.8 18.5 | 2430 |
| 210 | 2.71, 5.17 | 5.39, 5.14 | 5.96, 4.55 | 24.6 25.0 24.2 | 2764 |
| 220 | 3.09, 5.65 | 7.60, 3.63 | 5.89, 5.03 | 26.0 24.9 25.2 | 2672 |
| 230 | 2.82, 3.50 | 8.72, 6.92 | 4.81, 3.29 | 17.9 31.6 19.4 | 2625 |
| 240 | 1.46, 4.41 | 7.42, 18.27 | 5.52, 8.07 | 23.5 47.5 32.2 | 5229 |
| 250 | 1.37, 2.13 | -4.84, 8.23 | 3.88, 3.77 | 11.7 54.9 19.6 | 4521 |
| 260 | 2.42, 0.98 | -1.85, 2.55 | 2.86, 6.92 | 6.5 44.0 30.2 | 3716 |
| 270 | 3.98, 1.12 | 0.89, 2.87 | -0.83, 3.43 | 12.1 17.9 32.1 | 3146 |
| 280 | 3.24, 2.49 | 1.52, 2.36 | 1.17, 2.27 | 14.1 12.8 13.1 | 2680 |
| 290 | 2.86, 2.32 | 2.58, 2.62 | 2.58, 1.70 | 12.8 13.9 9.7 | 2292 |
| 300 | 2.94, 1.33 | 1.96, 3.47 | 2.96, 2.33 | 9.2 18.2 13.0 | 2539 |
| 310 | 4.23, 1.15 | 1.63, 3.38 | 2.74, 2.43 | 12.9 18.3 13.1 | 2578 |
| 320 | 4.46, 1.84 | 1.36, 2.12 | 0.99, 2.75 | 15.0 11.6 16.8 | 2912 |
| 330 | 4.86, 2.37 | 2.31, 1.69 | 2.29, 1.57 | 17.1 9.1 8.5 | 2132 |
| 340 | 3.48, 5.87 | 2.97, 2.87 | 1.36, 1.30 | 26.6 15.3 6.2 | 3653 |
| 350 | 1.77, 2.04 | 3.24, 3.28 | 2.35, 0.74 | 10.6 17.2 5.5 | 2565 |
| 360 | 2.42, 1.01 | 0.40, 2.03 | 2.60, 0.49 | 6.6 16.0 5.9 | 2086 |
| 370 | 3.74, 0.88 | 1.81, 0.69 | 3.32, 0.49 | 10.8 3.5 8.8 | 946 |
| 380 | 3.80, 2.34 | 2.75, 0.61 | 3.48, 1.26 | 14.7 6.7 10.7 | 1737 |
| 390 | 2.90, 1.27 | 3.21, 0.54 | 2.95, 1.15 | 8.9 8.4 8.7 | 1378 |
| 400 | 3.75, 0.56 | 3.97, 0.47 | 3.22, 0.40 | 10.5 11.2 8.3 | 628 |
| 410 | 4.60, 0.51 | 4.86, 0.64 | 3.74, 0.28 | 13.4 14.4 10.2 | 576 |
| 420 | 5.52, 0.68 | 6.17, 1.30 | 4.20, 0.29 | 16.5 18.8 11.9 | 838 |
| 430 | 6.84, 1.41 | 7.02, 5.05 | 4.69, 0.45 | 20.6 26.6 13.7 | 2295 |
| 440 | 7.36, 4.60 | 2.23, 3.14 | 4.90, 0.72 | 26.2 16.3 14.6 | 3453 |
| 450 | 3.04, 3.64 | 4.25, 1.49 | 5.25, 0.64 | 18.6 13.6 15.6 | 2674 |
| 460 | 5.10, 2.23 | 6.45, 1.94 | 6.11, 0.77 | 17.4 20.2 18.2 | 1961 |
| 470 | 5.26, 3.16 | 8.68, 5.68 | 7.14, 1.63 | 19.8 29.6 21.5 | 3710 |
| 480 | 6.66, 4.48 | 4.01, 7.79 | 7.53, 3.04 | 25.0 31.8 24.0 | 5852 |
| 490 | 4.05, 5.00 | 1.79, 7.19 | 6.29, 4.68 | 23.8 32.4 24.9 | 7489 |
| 500 | 4.99, 4.15 | 3.25, 6.11 | 7.06, 3.77 | 22.0 27.4 24.3 | 6090 |
| 510 | 3.27, 5.36 | -2.65, 8.66 | 6.32, 6.72 | 25.0 47.5 29.4 | 10362 |
| 520 | 5.34, 3.76 | -1.95, 2.82 | 7.84, 7.29 | 21.4 44.0 31.5 | 7861 |
| 530 | 6.13, 7.14 | 0.02, 2.41 | 1.26, 12.63 | 30.3 21.5 44.3 | 10580 |
| 540 | 4.71, 8.72 | 0.44, 1.78 | -1.42, 7.67 | 33.7 14.1 42.2 | 10390 |
| 550 | 2.35, 8.01 | 1.61, 1.50 | -2.29, 4.33 | 33.8 7.4 44.1 | 9608 |
| 560 | -1.02, 12.42 | 2.42, 2.21 | -0.06, 3.54 | 47.6 11.8 26.5 | 10774 |
| 570 | -4.29, 5.35 | 3.47, 2.49 | -0.66, 3.91 | 55.3 14.5 31.8 | 10781 |
| 580 | -1.16, 3.69 | 5.03, 4.64 | -0.65, 2.36 | 35.3 23.4 29.0 | 9190 |
| 590 | -2.22, 5.64 | -0.07, 10.07 | 0.11, 2.19 | 43.6 42.4 19.7 | 13117 |
| 600 | -2.48, 2.46 | -2.55, 4.16 | 0.98, 1.91 | 51.9 46.3 11.4 | 11107 |
| 610 | -0.65, 2.11 | -1.62, 3.68 | 0.48, 2.89 | 29.1 39.2 20.1 | 10178 |
| 620 | -0.55, 3.86 | -1.84, 2.64 | 0.37, 2.01 | 30.9 43.5 16.2 | 10383 |
| 630 | -2.34, 2.28 | -1.75, 1.52 | 0.71, 1.33 | 51.7 51.4 8.7 | 9840 |
| 640 | -1.26, 1.13 | -0.85, 1.00 | 1.79, 1.48 | 48.6 41.3 7.3 | 7424 |
| 650 | -0.32, 1.31 | -0.66, 0.95 | 1.79, 2.97 | 24.1 36.7 15.9 | 7564 |
| 660 | -0.85, 1.80 | -0.27, 0.52 | 0.37, 2.24 | 33.0 33.1 17.5 | 7791 |
| 670 | -0.84, 0.92 | 0.22, 0.38 | 1.13, 1.72 | 42.7 11.4 9.6 | 5720 |
| 680 | -0.42, 0.61 | 0.63, 0.37 | 1.03, 1.97 | 36.9 2.5 11.6 | 5017 |
| 690 | 0.03, 0.47 | 1.05, 0.46 | 1.73, 1.99 | 19.2 1.2 10.4 | 3949 |
| 700 | 0.30, 0.57 | 1.38, 0.79 | 0.78, 3.36 | 8.9 3.0 20.9 | 5543 |
| 710 | 0.50, 0.54 | 1.53, 1.28 | 0.20, 1.90 | 5.0 6.0 17.3 | 5204 |
| 720 | 0.71, 0.56 | 0.98, 1.56 | 1.02, 2.00 | 2.9 8.9 11.9 | 5268 |
| 730 | 1.10, 0.75 | 0.83, 1.46 | 0.02, 2.81 | 2.8 8.9 23.2 | 6654 |
| 740 | 0.89, 1.55 | 0.80, 1.47 | -0.37, 1.66 | 9.3 9.2 24.7 | 7285 |
| 750 | 0.22, 1.09 | 0.70, 1.35 | 0.05, 1.06 | 12.8 8.9 16.1 | 6350 |
| 760 | 0.34, 0.77 | 0.64, 1.43 | 0.65, 1.29 | 9.1 10.0 8.9 | 5774 |
| 770 | 0.37, 0.70 | 0.03, 1.63 | -0.09, 1.86 | 8.1 18.1 20.6 | 7563 |
| 780 | 0.52, 0.50 | -0.22, 0.75 | -0.41, 0.90 | 4.4 25.5 29.9 | 6095 |
| 790 | 0.58, 0.67 | 0.12, 0.35 | -0.07, 0.52 | 4.9 16.4 22.9 | 4280 |
| 800 | 0.38, 0.42 | 0.38, 0.21 | 0.14, 0.32 | 6.5 5.8 15.2 | 2636 |
| 810 | 0.55, 0.20 | 0.57, 0.14 | 0.37, 0.20 | 2.6 2.1 6.0 | 1303 |
| 820 | 0.71, 0.13 | 0.72, 0.11 | 0.56, 0.14 | 0.9 0.8 2.3 | 798 |
| 830 | 0.83, 0.09 | 0.83, 0.09 | 0.70, 0.11 | 0.3 0.3 0.9 | 567 |
| 840 | 0.93, 0.07 | 0.93, 0.07 | 0.82, 0.09 | 0.1 0.1 0.3 | 437 |
| 850 | 1.01, 0.06 | 1.01, 0.06 | 0.92, 0.08 | 0.0 0.0 0.1 | 354 |
| 860 | 1.08, 0.05 | 1.09, 0.05 | 1.00, 0.06 | 0.1 0.1 0.0 | 297 |
| 870 | 1.14, 0.05 | 1.15, 0.05 | 1.08, 0.06 | 0.1 0.1 0.1 | 255 |
| 880 | 1.20, 0.04 | 1.21, 0.04 | 1.14, 0.05 | 0.2 0.2 0.1 | 223 |
| 890 | 1.25, 0.04 | 1.26, 0.04 | 1.20, 0.04 | 0.3 0.3 0.2 | 198 |
| 900 | 1.30, 0.03 | 1.31, 0.03 | 1.26, 0.04 | 0.4 0.5 0.3 | 177 |
| 910 | 1.34, 0.03 | 1.35, 0.03 | 1.31, 0.04 | 0.5 0.6 0.5 | 161 |
| 920 | 1.38, 0.03 | 1.39, 0.03 | 1.35, 0.03 | 0.7 0.7 0.6 | 147 |
| 930 | 1.42, 0.03 | 1.43, 0.03 | 1.39, 0.03 | 0.8 0.8 0.7 | 135 |

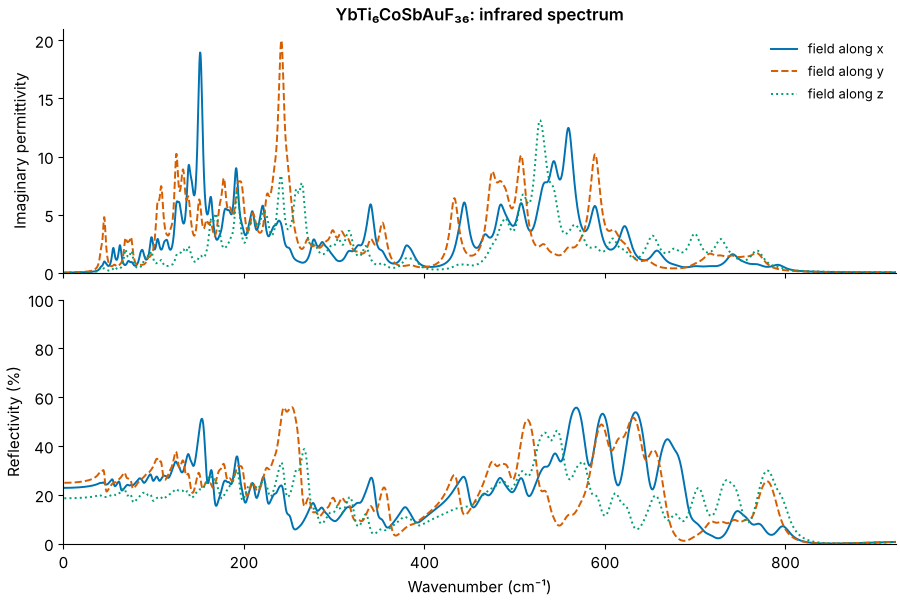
The imaginary permittivity (top) and the reflectivity at normal incidence (bottom) of polymorph F3 of YbTi6CoSbAuF36, for light polarised along each Cartesian axis. Each line has an assumed width of 3 cm⁻¹ plus 2% of its frequency.

Without damping, the widest bands of negative permittivity are 625–648 cm⁻¹ along x; 507–526 cm⁻¹ along y; 773–788 cm⁻¹ along z.

### Error bars

The whole strength is 20088 ± 1 km/mol per formula unit. Worked out again, it changes by 0.6 with the field's response from the other k-mesh.

The error bars are numerical, and rounded up. They leave out the functional's own error, which is usually the larger, and all effects of temperature.

### Limits

Widths are assumed. Overtones, combinations, free carriers and the shifts that a powder's grains cause are left out.

## Raman spectrum: polymorph F3 of YbTi6CoSbAuF36

The state of this polymorph that was run is F3-1.

### The Raman tensors

A vibration scatters light if it changes the polarisability. The modes are from r²SCAN+rVV10 with a Hubbard U of 1.29 eV on Au, 4.57 eV on Co and 3.39 eV on Yb. Each allowed mode was frozen in, by 0.03 Å for the atom that moves most and in both senses, and ε∞ was calculated for both in HSE06, in our DFT code, on a mesh of 3×2×2 k-points. The slope of the polarisability is V/4π times that of ε∞, and was averaged over the symmetry. This took the place of third-order perturbation theory, which was used only without spin.

The log of the vibrations tells of the spins and the U.

Our DFT code returned these values of ε∞, as xx, yy, zz, yz, xz and xy, with the normal coordinate Q in Å √amu:

| cm⁻¹ | Symmetry | Q | At +Q | At −Q |
| --- | --- | --- | --- | --- |
| 41.7 | A | 0.4343 | 2.410904 2.414501 2.403547 0.037361 -0.024572 0.036532 | 2.412887 2.413991 2.404023 0.037188 -0.025241 0.037162 |
| 45.3 | A | 0.3812 | 2.411608 2.414470 2.403727 0.037656 -0.024805 0.036583 | 2.412152 2.413989 2.403827 0.036893 -0.024989 0.037108 |
| 47.6 | A | 0.7477 | 2.411391 2.412792 2.403555 0.037530 -0.024873 0.037222 | 2.412435 2.415759 2.404002 0.037028 -0.024959 0.036468 |
| 55.3 | A | 0.4795 | 2.412563 2.415031 2.403671 0.037314 -0.024873 0.036810 | 2.411166 2.413415 2.403840 0.037251 -0.024891 0.036876 |
| 56.9 | A | 0.6355 | 2.412685 2.413902 2.403226 0.037397 -0.024913 0.036914 | 2.411070 2.414575 2.404307 0.037116 -0.024843 0.036782 |
| 62.7 | A | 0.5860 | 2.412495 2.414607 2.402780 0.037425 -0.024960 0.036186 | 2.411386 2.413958 2.404815 0.037151 -0.024807 0.037497 |
| 68.7 | A | 0.3321 | 2.411420 2.414425 2.404768 0.036906 -0.024701 0.036977 | 2.412358 2.414002 2.402790 0.037609 -0.025068 0.036728 |
| 70.9 | A | 0.5595 | 2.411910 2.415205 2.403809 0.037144 -0.024596 0.036212 | 2.411942 2.413360 2.403909 0.037363 -0.025180 0.037514 |
| 72.1 | A | 0.4311 | 2.411827 2.414556 2.403519 0.037174 -0.025166 0.036972 | 2.412010 2.413964 2.404103 0.037325 -0.024598 0.036761 |
| 75.1 | A | 0.4250 | 2.412651 2.414354 2.402773 0.037600 -0.024638 0.036617 | 2.411121 2.414128 2.404798 0.036939 -0.025171 0.037075 |
| 75.8 | A | 0.5389 | 2.409872 2.414271 2.403999 0.038437 -0.024508 0.036309 | 2.414078 2.414350 2.403667 0.036108 -0.025265 0.037401 |
| 85.4 | A | 0.4922 | 2.410903 2.413983 2.404114 0.037097 -0.024768 0.036519 | 2.412950 2.414615 2.403593 0.037384 -0.024946 0.037244 |
| 87.6 | A | 0.3354 | 2.412060 2.414364 2.403052 0.037368 -0.024554 0.036740 | 2.411708 2.414076 2.404496 0.037154 -0.025230 0.036956 |
| 89.1 | A | 0.5916 | 2.411522 2.414964 2.406021 0.037133 -0.025506 0.037226 | 2.412272 2.413476 2.401678 0.037350 -0.024219 0.036619 |
| 92.5 | A | 0.3066 | 2.412224 2.413865 2.404299 0.037549 -0.024878 0.036519 | 2.411584 2.414615 2.403287 0.036984 -0.024906 0.037169 |
| 93.9 | A | 0.5152 | 2.412148 2.414220 2.403234 0.038645 -0.025126 0.036141 | 2.411691 2.414312 2.404371 0.035906 -0.024692 0.037545 |
| 97.5 | A | 0.4180 | 2.412131 2.414111 2.404445 0.037940 -0.025114 0.036865 | 2.411722 2.414425 2.403196 0.036622 -0.024658 0.036831 |
| 101.8 | A | 0.3870 | 2.410928 2.413939 2.404476 0.037164 -0.024693 0.036864 | 2.412894 2.414592 2.403109 0.037400 -0.025099 0.036813 |
| 104.3 | A | 0.5082 | 2.411497 2.414055 2.404279 0.036779 -0.024778 0.036283 | 2.412307 2.414371 2.403348 0.037757 -0.025029 0.037463 |
| 105.6 | A | 0.4125 | 2.412532 2.413842 2.403272 0.036452 -0.025336 0.036284 | 2.411307 2.414655 2.404331 0.038102 -0.024465 0.037410 |
| 108.5 | A | 0.5419 | 2.412068 2.412408 2.403335 0.037550 -0.025055 0.037083 | 2.411844 2.416202 2.404378 0.037020 -0.024746 0.036608 |
| 111.7 | A | 0.3636 | 2.412165 2.413175 2.404508 0.037165 -0.025091 0.037095 | 2.411675 2.415360 2.403142 0.037416 -0.024730 0.036575 |
| 114.8 | A | 0.4649 | 2.411278 2.415061 2.405202 0.037394 -0.024417 0.037096 | 2.412696 2.413559 2.402521 0.037130 -0.025392 0.036584 |
| 118.8 | A | 0.4226 | 2.411220 2.414027 2.404817 0.037311 -0.025272 0.037118 | 2.412632 2.414521 2.402842 0.037188 -0.024494 0.036611 |
| 125.0 | A | 0.4048 | 2.413288 2.413613 2.402955 0.038194 -0.024798 0.036675 | 2.410569 2.414857 2.404742 0.036300 -0.024995 0.037052 |
| 125.6 | A | 0.5180 | 2.412493 2.414159 2.404167 0.036850 -0.025236 0.036619 | 2.411434 2.414412 2.403625 0.037658 -0.024606 0.037071 |
| 128.5 | A | 0.2726 | 2.411762 2.414416 2.403158 0.037245 -0.024669 0.036993 | 2.412008 2.414064 2.404408 0.037319 -0.025137 0.036711 |
| 131.0 | A | 0.4479 | 2.412729 2.414228 2.403098 0.037235 -0.024995 0.035840 | 2.411086 2.414302 2.404511 0.037266 -0.024785 0.037850 |
| 133.0 | A | 0.4346 | 2.411712 2.414367 2.405393 0.036133 -0.024513 0.036928 | 2.412122 2.414047 2.402247 0.038336 -0.025263 0.036894 |
| 136.8 | A | 0.4667 | 2.410936 2.415662 2.405010 0.037132 -0.025693 0.036417 | 2.412972 2.412985 2.402675 0.037423 -0.024118 0.037291 |
| 138.7 | A | 0.3466 | 2.412040 2.413812 2.404367 0.037533 -0.024538 0.036605 | 2.411779 2.414676 2.403255 0.036986 -0.025229 0.037108 |
| 142.3 | A | 0.3345 | 2.410692 2.414374 2.403331 0.036817 -0.025812 0.036706 | 2.413124 2.414189 2.404270 0.037751 -0.023990 0.036968 |
| 150.1 | A | 0.4577 | 2.410716 2.413684 2.404397 0.036825 -0.024518 0.037213 | 2.413173 2.414705 2.403276 0.037672 -0.025270 0.036644 |
| 151.1 | A | 0.3852 | 2.412471 2.415601 2.403202 0.036630 -0.025235 0.036727 | 2.411382 2.412912 2.404471 0.037973 -0.024596 0.036906 |
| 152.2 | A | 0.3853 | 2.411761 2.415095 2.404965 0.036964 -0.024303 0.037248 | 2.412063 2.413490 2.402621 0.037580 -0.025490 0.036472 |
| 153.3 | A | 0.4843 | 2.412161 2.414142 2.404044 0.038082 -0.025958 0.036449 | 2.411733 2.414420 2.403673 0.036398 -0.023832 0.037340 |
| 158.5 | A | 0.3349 | 2.411962 2.413844 2.404418 0.036543 -0.024981 0.037397 | 2.411872 2.414668 2.403205 0.038022 -0.024825 0.036296 |
| 162.5 | A | 0.3363 | 2.412357 2.414574 2.403125 0.036648 -0.024463 0.036497 | 2.411544 2.413939 2.404518 0.037883 -0.025363 0.037185 |
| 163.5 | A | 0.3788 | 2.411620 2.413693 2.403285 0.036961 -0.024893 0.036976 | 2.412162 2.414790 2.404296 0.037550 -0.024901 0.036703 |
| 165.1 | A | 0.4288 | 2.412600 2.413805 2.404352 0.037727 -0.024619 0.037829 | 2.411305 2.414912 2.403400 0.036906 -0.025170 0.035958 |
| 169.0 | A | 0.3495 | 2.412162 2.413561 2.404579 0.037238 -0.025541 0.037824 | 2.411695 2.414979 2.403031 0.037309 -0.024268 0.035856 |
| 173.0 | A | 0.3503 | 2.411804 2.414500 2.403803 0.037037 -0.024559 0.036076 | 2.412042 2.414061 2.403847 0.037474 -0.025178 0.037667 |
| 177.8 | A | 0.4002 | 2.411434 2.415510 2.402402 0.037326 -0.025187 0.037452 | 2.412422 2.413208 2.405299 0.037217 -0.024538 0.036317 |
| 180.0 | A | 0.4052 | 2.413633 2.415739 2.403447 0.036268 -0.023559 0.036061 | 2.410307 2.412895 2.404243 0.038281 -0.026236 0.037626 |
| 183.6 | A | 0.5131 | 2.413477 2.415207 2.404431 0.036004 -0.024007 0.036758 | 2.410588 2.413660 2.403385 0.038560 -0.025795 0.036940 |
| 185.1 | A | 0.3786 | 2.412052 2.413168 2.404431 0.037544 -0.024595 0.037551 | 2.411871 2.415429 2.403244 0.036945 -0.025220 0.036108 |
| 191.4 | A | 0.4747 | 2.410948 2.412694 2.402900 0.037644 -0.023865 0.036127 | 2.412951 2.416031 2.404898 0.036857 -0.025908 0.037595 |
| 193.2 | A | 0.4391 | 2.412065 2.414274 2.403859 0.037352 -0.025300 0.037861 | 2.411851 2.414402 2.403771 0.037143 -0.024452 0.035822 |
| 196.2 | A | 0.3434 | 2.411033 2.414455 2.403073 0.037325 -0.024034 0.037438 | 2.412820 2.414116 2.404648 0.037226 -0.025818 0.036247 |
| 197.3 | A | 0.3890 | 2.412872 2.412269 2.404021 0.037160 -0.026126 0.036535 | 2.411045 2.416364 2.403645 0.037397 -0.023706 0.037171 |
| 198.9 | A | 0.3349 | 2.412697 2.413400 2.404270 0.038534 -0.025365 0.037441 | 2.411153 2.415124 2.403388 0.035990 -0.024389 0.036261 |
| 205.6 | A | 0.3893 | 2.411632 2.413623 2.406025 0.036979 -0.025293 0.037266 | 2.412302 2.414992 2.401665 0.037590 -0.024518 0.036394 |
| 209.5 | A | 0.3890 | 2.411428 2.412486 2.405355 0.038219 -0.024179 0.036191 | 2.412426 2.416076 2.402218 0.036344 -0.025598 0.037540 |
| 212.8 | A | 0.4523 | 2.413962 2.412839 2.405036 0.036707 -0.024502 0.036153 | 2.409952 2.415840 2.402763 0.037768 -0.025245 0.037595 |
| 217.4 | A | 0.3866 | 2.411022 2.414514 2.404173 0.038203 -0.026300 0.037765 | 2.412853 2.414078 2.403581 0.036360 -0.023480 0.035932 |
| 221.0 | A | 0.3897 | 2.411450 2.411612 2.404824 0.037153 -0.025057 0.037157 | 2.412474 2.417008 2.402918 0.037389 -0.024735 0.036481 |
| 222.2 | A | 0.2756 | 2.412198 2.413549 2.404824 0.037944 -0.024592 0.036402 | 2.411655 2.414913 2.402789 0.036555 -0.025183 0.037271 |
| 225.4 | A | 0.4196 | 2.410515 2.419415 2.404006 0.038646 -0.026882 0.036468 | 2.413430 2.409321 2.403706 0.035943 -0.022939 0.037223 |
| 230.2 | A | 0.4673 | 2.412535 2.414262 2.403495 0.036435 -0.025052 0.035887 | 2.411502 2.414495 2.404396 0.038120 -0.024757 0.037796 |
| 233.5 | A | 0.4023 | 2.412450 2.415367 2.401481 0.035427 -0.025954 0.038142 | 2.411473 2.413271 2.406243 0.039128 -0.023804 0.035580 |
| 238.2 | A | 0.3366 | 2.413001 2.413011 2.402271 0.036167 -0.025933 0.037974 | 2.410928 2.415579 2.405430 0.038394 -0.023921 0.035702 |
| 241.2 | A | 0.4856 | 2.411427 2.414834 2.404739 0.035397 -0.023589 0.036733 | 2.412817 2.414254 2.403241 0.039081 -0.026160 0.037082 |
| 241.8 | A | 0.4494 | 2.410174 2.413941 2.405493 0.039095 -0.023255 0.036756 | 2.413967 2.414823 2.402305 0.035429 -0.026452 0.037001 |
| 248.2 | A | 0.3987 | 2.412789 2.413234 2.401735 0.036351 -0.024092 0.036711 | 2.411224 2.415456 2.406146 0.038201 -0.025735 0.037048 |
| 250.7 | A | 0.4558 | 2.412560 2.414466 2.404206 0.037379 -0.022707 0.037410 | 2.411572 2.414354 2.403769 0.037129 -0.027063 0.036241 |
| 252.5 | A | 0.3030 | 2.410609 2.415715 2.404610 0.037545 -0.024503 0.037366 | 2.413230 2.412759 2.402998 0.036992 -0.025283 0.036323 |
| 257.6 | A | 0.4725 | 2.412960 2.414504 2.405387 0.035569 -0.025038 0.038625 | 2.411268 2.414488 2.402603 0.039028 -0.024853 0.035066 |
| 261.4 | A | 0.4671 | 2.413644 2.414233 2.403599 0.037760 -0.025417 0.036537 | 2.410643 2.414759 2.404438 0.036803 -0.024385 0.037190 |
| 264.7 | A | 0.3825 | 2.410778 2.412937 2.402900 0.036512 -0.023370 0.036482 | 2.413217 2.415784 2.404926 0.038056 -0.026358 0.037290 |
| 270.4 | A | 0.3326 | 2.412701 2.413234 2.405080 0.036605 -0.025041 0.035505 | 2.411289 2.415405 2.402742 0.037901 -0.024778 0.038200 |
| 273.0 | A | 0.3844 | 2.410771 2.412332 2.406156 0.038563 -0.026170 0.037728 | 2.413251 2.416290 2.401574 0.035914 -0.023594 0.035970 |
| 277.2 | A | 0.4471 | 2.414647 2.414024 2.403345 0.039007 -0.024948 0.037135 | 2.409552 2.415065 2.404642 0.035597 -0.024917 0.036608 |
| 280.0 | A | 0.5197 | 2.415117 2.416420 2.404445 0.037078 -0.023412 0.038627 | 2.409338 2.412675 2.403652 0.037498 -0.026352 0.035067 |
| 281.5 | A | 0.3523 | 2.412858 2.414992 2.403267 0.035778 -0.025733 0.035974 | 2.411155 2.413738 2.404538 0.038777 -0.024063 0.037724 |
| 286.1 | A | 0.4229 | 2.410094 2.414895 2.405956 0.038728 -0.026037 0.037030 | 2.414111 2.414059 2.401962 0.035849 -0.023710 0.036699 |
| 287.4 | A | 0.4366 | 2.409064 2.416460 2.405871 0.036644 -0.024810 0.038107 | 2.415196 2.412400 2.402058 0.037878 -0.024978 0.035567 |
| 291.3 | A | 0.3848 | 2.412902 2.414619 2.403388 0.038113 -0.024007 0.036630 | 2.411246 2.414256 2.404453 0.036466 -0.025788 0.037096 |
| 292.5 | A | 0.3823 | 2.411365 2.415956 2.401815 0.036672 -0.025227 0.038680 | 2.412674 2.412943 2.406071 0.037924 -0.024599 0.035100 |
| 296.1 | A | 0.3863 | 2.410867 2.414781 2.405206 0.037055 -0.024848 0.035104 | 2.413225 2.414115 2.402649 0.037472 -0.024924 0.038616 |
| 297.7 | A | 0.4975 | 2.411984 2.415032 2.403738 0.036549 -0.026899 0.036257 | 2.412254 2.413992 2.404359 0.038018 -0.022806 0.037508 |
| 298.7 | A | 0.4468 | 2.410766 2.410944 2.404611 0.036540 -0.025388 0.036010 | 2.413398 2.417918 2.403475 0.038011 -0.024406 0.037781 |
| 301.7 | A | 0.4546 | 2.412639 2.413210 2.403684 0.037383 -0.022757 0.035106 | 2.411751 2.415772 2.404425 0.037069 -0.027071 0.038622 |
| 304.6 | A | 0.3287 | 2.413453 2.413974 2.401260 0.036720 -0.025153 0.038111 | 2.410532 2.414671 2.406441 0.037860 -0.024654 0.035593 |
| 308.2 | A | 0.3186 | 2.411208 2.414660 2.403385 0.036446 -0.025644 0.037851 | 2.412756 2.414008 2.404323 0.038110 -0.024145 0.035840 |
| 314.4 | A | 0.4328 | 2.413999 2.414052 2.400198 0.037376 -0.023597 0.036903 | 2.409991 2.414618 2.407756 0.037192 -0.026206 0.036789 |
| 316.6 | A | 0.3834 | 2.411931 2.413400 2.408142 0.038666 -0.025933 0.037078 | 2.412107 2.415252 2.399760 0.035808 -0.023862 0.036598 |
| 317.7 | A | 0.4057 | 2.413686 2.413828 2.403427 0.037167 -0.025096 0.037186 | 2.410210 2.414825 2.404299 0.037331 -0.024613 0.036596 |
| 322.0 | A | 0.2698 | 2.411227 2.414900 2.403487 0.037538 -0.025599 0.036579 | 2.412625 2.413641 2.404169 0.036984 -0.024194 0.037099 |
| 326.4 | A | 0.2973 | 2.411626 2.414678 2.405511 0.037516 -0.025839 0.037209 | 2.412271 2.413866 2.402236 0.037002 -0.023873 0.036491 |
| 327.3 | A | 0.3996 | 2.412326 2.415172 2.403575 0.037923 -0.025580 0.036762 | 2.411777 2.413755 2.404368 0.036678 -0.024143 0.037057 |
| 335.1 | A | 0.3191 | 2.413057 2.414814 2.404609 0.037765 -0.025405 0.037361 | 2.410917 2.413756 2.403169 0.036749 -0.024393 0.036357 |
| 340.1 | A | 0.2957 | 2.408969 2.412960 2.402689 0.036500 -0.024761 0.036779 | 2.414983 2.415823 2.405035 0.038167 -0.025027 0.037017 |
| 340.8 | A | 0.3861 | 2.413773 2.413761 2.404783 0.037280 -0.024977 0.037610 | 2.410262 2.414763 2.403369 0.037315 -0.024885 0.036149 |
| 350.1 | A | 0.3151 | 2.412856 2.413587 2.405111 0.036780 -0.024478 0.036971 | 2.411116 2.415004 2.402618 0.037790 -0.025302 0.036692 |
| 353.4 | A | 0.3355 | 2.410614 2.413075 2.405139 0.037727 -0.025322 0.037943 | 2.413328 2.415341 2.402609 0.036856 -0.024512 0.035685 |
| 356.8 | A | 0.2269 | 2.411534 2.415009 2.403085 0.036894 -0.025014 0.036164 | 2.412275 2.413451 2.404493 0.037629 -0.024790 0.037528 |
| 379.6 | A | 0.4519 | 2.407114 2.411272 2.401105 0.038102 -0.026162 0.035889 | 2.417107 2.417708 2.406960 0.036571 -0.023703 0.037816 |
| 384.9 | A | 0.2102 | 2.412302 2.414596 2.403262 0.038383 -0.024754 0.036277 | 2.411345 2.413734 2.404178 0.036135 -0.025028 0.037376 |
| 389.6 | A | 0.2946 | 2.410726 2.414269 2.403408 0.036996 -0.024978 0.037141 | 2.413053 2.414144 2.404217 0.037492 -0.024865 0.036463 |
| 433.1 | A | 0.1807 | 2.411583 2.412881 2.403046 0.038341 -0.025239 0.036420 | 2.412017 2.415337 2.404357 0.036213 -0.024571 0.037282 |
| 438.0 | A | 0.2719 | 2.413795 2.416585 2.406334 0.036936 -0.025336 0.037710 | 2.409236 2.410948 2.400667 0.037494 -0.024438 0.035887 |
| 444.2 | A | 0.2426 | 2.409099 2.414149 2.401978 0.037370 -0.025043 0.036705 | 2.413891 2.413628 2.405012 0.037148 -0.024768 0.036894 |
| 447.1 | A | 0.2491 | 2.414137 2.412675 2.402110 0.036806 -0.024515 0.035834 | 2.408789 2.414984 2.404888 0.037565 -0.025126 0.037832 |
| 466.9 | A | 0.2771 | 2.410704 2.414407 2.405368 0.037263 -0.024212 0.037584 | 2.412260 2.412570 2.401582 0.037125 -0.025600 0.035678 |
| 474.6 | A | 0.2426 | 2.410430 2.411942 2.402416 0.036482 -0.025317 0.037432 | 2.412701 2.415618 2.404564 0.038000 -0.024417 0.036178 |
| 484.0 | A | 0.2891 | 2.410907 2.412532 2.401204 0.037965 -0.023935 0.036281 | 2.411958 2.414998 2.405565 0.036733 -0.026051 0.037543 |
| 490.4 | A | 0.2716 | 2.409798 2.412780 2.401432 0.037123 -0.025156 0.037340 | 2.413419 2.415076 2.405606 0.037190 -0.024551 0.036285 |
| 494.7 | A | 0.2878 | 2.411973 2.414381 2.403002 0.037491 -0.025047 0.037484 | 2.411229 2.413474 2.403970 0.037158 -0.024821 0.036309 |
| 507.2 | A | 0.2987 | 2.410989 2.415697 2.402221 0.037500 -0.024305 0.036339 | 2.411560 2.411763 2.404592 0.037077 -0.025268 0.037001 |
| 510.1 | A | 0.1811 | 2.412039 2.414518 2.404535 0.037225 -0.023737 0.036341 | 2.411544 2.413784 2.402852 0.037287 -0.025990 0.037345 |
| 526.9 | A | 0.2676 | 2.410988 2.413453 2.403525 0.036415 -0.024667 0.036148 | 2.412094 2.414296 2.403398 0.037997 -0.025223 0.037460 |
| 532.4 | A | 0.2450 | 2.411238 2.412362 2.405196 0.036259 -0.025744 0.036194 | 2.412058 2.415546 2.402044 0.038312 -0.024107 0.037491 |
| 543.4 | A | 0.3532 | 2.411995 2.412704 2.400356 0.035719 -0.025517 0.037266 | 2.410456 2.414628 2.406388 0.038638 -0.023968 0.036104 |
| 559.6 | A | 0.2267 | 2.413436 2.413581 2.405392 0.035903 -0.024898 0.037207 | 2.409975 2.414608 2.401911 0.038633 -0.024797 0.036478 |
| 566.3 | A | 0.3189 | 2.408574 2.411199 2.402539 0.036811 -0.026936 0.035669 | 2.414770 2.417204 2.404478 0.037963 -0.022628 0.038104 |
| 573.5 | A | 0.3637 | 2.411990 2.413013 2.401170 0.037000 -0.024293 0.037604 | 2.411461 2.415130 2.406113 0.037532 -0.025446 0.036025 |
| 589.1 | A | 0.3708 | 2.413781 2.415432 2.405491 0.037137 -0.024148 0.036890 | 2.409600 2.412327 2.401893 0.037233 -0.025879 0.036472 |
| 608.6 | A | 0.3396 | 2.411534 2.413721 2.403545 0.035888 -0.025009 0.037476 | 2.412476 2.415470 2.404249 0.038760 -0.024680 0.036437 |
| 612.1 | A | 0.4575 | 2.417431 2.417582 2.409920 0.036483 -0.025200 0.036413 | 2.406624 2.411653 2.397508 0.038173 -0.024403 0.037883 |
| 621.5 | A | 0.3911 | 2.406548 2.412544 2.398211 0.038493 -0.022142 0.040308 | 2.417349 2.416145 2.409487 0.036019 -0.027698 0.033568 |
| 625.0 | A | 0.2963 | 2.407407 2.409069 2.398408 0.036896 -0.026035 0.035101 | 2.416683 2.419990 2.409442 0.038014 -0.023550 0.038841 |
| 646.9 | A | 0.2694 | 2.417528 2.421319 2.406200 0.037536 -0.025717 0.037365 | 2.406522 2.407780 2.401362 0.037072 -0.024052 0.036375 |
| 652.8 | A | 0.2581 | 2.412584 2.418365 2.403713 0.038379 -0.025264 0.036262 | 2.411455 2.410393 2.404073 0.036244 -0.024578 0.037374 |
| 657.5 | A | 0.1668 | 2.410790 2.414789 2.404327 0.037323 -0.024650 0.036128 | 2.413010 2.413628 2.403222 0.037204 -0.025198 0.037586 |
| 664.0 | A | 0.2729 | 2.401409 2.406597 2.392362 0.037250 -0.025224 0.036903 | 2.424025 2.422163 2.417053 0.037129 -0.024722 0.036769 |
| 676.9 | A | 0.2075 | 2.411828 2.416605 2.404162 0.036957 -0.025503 0.036484 | 2.412374 2.411949 2.403799 0.037550 -0.024234 0.037184 |
| 699.4 | A | 0.2191 | 2.412097 2.415029 2.403789 0.036583 -0.025274 0.035456 | 2.411874 2.413424 2.403801 0.038037 -0.024481 0.038236 |
| 705.3 | A | 0.2878 | 2.415529 2.415172 2.406307 0.036319 -0.022428 0.037252 | 2.408417 2.413385 2.401504 0.038311 -0.027340 0.036407 |
| 715.7 | A | 0.2532 | 2.413802 2.415690 2.406294 0.036643 -0.024297 0.036922 | 2.410155 2.413144 2.401502 0.037998 -0.025553 0.036676 |
| 728.3 | A | 0.3119 | 2.419214 2.419944 2.411046 0.038341 -0.023559 0.037547 | 2.405310 2.409431 2.397224 0.036638 -0.026241 0.036554 |
| 741.3 | A | 0.2036 | 2.419745 2.419191 2.409363 0.038679 -0.025337 0.036622 | 2.404308 2.409461 2.398292 0.036011 -0.024478 0.037106 |
| 754.4 | A | 0.2528 | 2.409828 2.411580 2.399478 0.035377 -0.025005 0.035707 | 2.413871 2.416934 2.408251 0.039040 -0.024756 0.038021 |
| 768.1 | A | 0.2365 | 2.411737 2.412892 2.401494 0.038083 -0.025671 0.037202 | 2.412078 2.415658 2.406437 0.036415 -0.024198 0.036568 |
| 772.6 | A | 0.2307 | 2.410239 2.409579 2.403517 0.035616 -0.025970 0.036097 | 2.413687 2.419092 2.404285 0.039035 -0.023844 0.037746 |
| 792.0 | A | 0.2550 | 2.408457 2.407396 2.394779 0.039081 -0.023122 0.035738 | 2.415423 2.421276 2.413235 0.035321 -0.026807 0.038068 |

So the Raman tensors, in Å²/√amu, are as follows, with one for each partner of a degenerate mode.

| cm⁻¹ | Symmetry | xx | yy | zz | yz | xz | xy |
| --- | --- | --- | --- | --- | --- | --- | --- |
| 41.7 | A | -0.112 | 0.029 | -0.027 | 0.010 | 0.038 | -0.035 |
| 45.3 | A | -0.035 | 0.031 | -0.006 | 0.049 | 0.012 | -0.034 |
| 47.6 | A | -0.034 | -0.097 | -0.015 | 0.016 | 0.003 | 0.025 |
| 55.3 | A | 0.071 | 0.082 | -0.009 | 0.003 | 0.001 | -0.003 |
| 56.9 | A | 0.062 | -0.026 | -0.042 | 0.012 | -0.003 | 0.005 |
| 62.7 | A | 0.046 | 0.027 | -0.085 | 0.012 | -0.006 | -0.055 |
| 68.7 | A | -0.069 | 0.031 | 0.146 | -0.051 | 0.026 | 0.018 |
| 70.9 | A | -0.001 | 0.081 | -0.004 | -0.009 | 0.025 | -0.057 |
| 72.1 | A | -0.010 | 0.034 | -0.033 | -0.010 | -0.032 | 0.012 |
| 75.1 | A | 0.088 | 0.013 | -0.116 | 0.038 | 0.031 | -0.026 |
| 75.8 | A | -0.191 | -0.004 | 0.015 | 0.104 | 0.035 | -0.050 |
| 85.4 | A | -0.102 | -0.031 | 0.026 | -0.013 | 0.008 | -0.036 |
| 87.6 | A | 0.026 | 0.021 | -0.105 | 0.014 | 0.050 | -0.016 |
| 89.1 | A | -0.031 | 0.061 | 0.179 | -0.009 | -0.053 | 0.025 |
| 92.5 | A | 0.051 | -0.060 | 0.081 | 0.044 | 0.003 | -0.052 |
| 93.9 | A | 0.022 | -0.004 | -0.054 | 0.130 | -0.021 | -0.066 |
| 97.5 | A | 0.024 | -0.018 | 0.073 | 0.077 | -0.027 | 0.002 |
| 101.8 | A | -0.124 | -0.041 | 0.086 | -0.015 | 0.026 | 0.004 |
| 104.3 | A | -0.039 | -0.015 | 0.045 | -0.047 | 0.013 | -0.057 |
| 105.6 | A | 0.073 | -0.048 | -0.063 | -0.097 | -0.052 | -0.067 |
| 108.5 | A | 0.010 | -0.171 | -0.047 | 0.024 | -0.014 | 0.021 |
| 111.7 | A | 0.033 | -0.147 | 0.092 | -0.017 | -0.024 | 0.035 |
| 114.8 | A | -0.075 | 0.079 | 0.141 | 0.015 | 0.051 | 0.027 |
| 118.8 | A | -0.082 | -0.029 | 0.114 | 0.006 | -0.044 | 0.029 |
| 125.0 | A | 0.164 | -0.075 | -0.108 | 0.113 | 0.013 | -0.022 |
| 125.6 | A | 0.050 | -0.012 | 0.026 | -0.037 | -0.030 | -0.021 |
| 128.5 | A | -0.022 | 0.032 | -0.112 | -0.007 | 0.042 | 0.025 |
| 131.0 | A | 0.090 | -0.004 | -0.077 | -0.001 | -0.012 | -0.110 |
| 133.0 | A | -0.023 | 0.018 | 0.177 | -0.125 | 0.043 | 0.002 |
| 136.8 | A | -0.107 | 0.140 | 0.122 | -0.015 | -0.083 | -0.046 |
| 138.7 | A | 0.018 | -0.061 | 0.078 | 0.038 | 0.050 | -0.035 |
| 142.3 | A | -0.178 | 0.014 | -0.069 | -0.069 | -0.133 | -0.020 |
| 150.1 | A | -0.131 | -0.055 | 0.060 | -0.045 | 0.040 | 0.030 |
| 151.1 | A | 0.069 | 0.171 | -0.080 | -0.085 | -0.040 | -0.011 |
| 152.2 | A | -0.019 | 0.102 | 0.149 | -0.039 | 0.075 | 0.049 |
| 153.3 | A | 0.022 | -0.014 | 0.019 | 0.084 | -0.107 | -0.045 |
| 158.5 | A | 0.007 | -0.060 | 0.088 | -0.108 | -0.011 | 0.081 |
| 162.5 | A | 0.059 | 0.046 | -0.101 | -0.090 | 0.066 | -0.050 |
| 163.5 | A | -0.035 | -0.071 | -0.065 | -0.039 | 0.001 | 0.018 |
| 165.1 | A | 0.074 | -0.063 | 0.054 | 0.047 | 0.031 | 0.107 |
| 169.0 | A | 0.033 | -0.099 | 0.108 | -0.004 | -0.090 | 0.137 |
| 173.0 | A | -0.017 | 0.031 | -0.003 | -0.030 | 0.043 | -0.111 |
| 177.8 | A | -0.060 | 0.141 | -0.177 | 0.008 | -0.041 | 0.069 |
| 180.0 | A | 0.201 | 0.171 | -0.048 | -0.122 | 0.161 | -0.095 |
| 183.6 | A | 0.138 | 0.074 | 0.050 | -0.121 | 0.085 | -0.009 |
| 185.1 | A | 0.012 | -0.146 | 0.077 | 0.038 | 0.041 | 0.093 |
| 191.4 | A | -0.103 | -0.172 | -0.103 | 0.042 | 0.104 | -0.075 |
| 193.2 | A | 0.012 | -0.007 | 0.005 | 0.013 | -0.048 | 0.113 |
| 196.2 | A | -0.127 | 0.024 | -0.112 | 0.007 | 0.127 | 0.085 |
| 197.3 | A | 0.115 | -0.257 | 0.024 | -0.014 | -0.152 | -0.040 |
| 198.9 | A | 0.113 | -0.126 | 0.064 | 0.187 | -0.073 | 0.086 |
| 205.6 | A | -0.042 | -0.086 | 0.274 | -0.039 | -0.049 | 0.054 |
| 209.5 | A | -0.063 | -0.225 | 0.197 | 0.118 | 0.089 | -0.085 |
| 212.8 | A | 0.217 | -0.162 | 0.123 | -0.056 | 0.039 | -0.078 |
| 217.4 | A | -0.116 | 0.028 | 0.037 | 0.117 | -0.178 | 0.116 |
| 221.0 | A | -0.064 | -0.338 | 0.119 | -0.015 | -0.020 | 0.043 |
| 222.2 | A | 0.048 | -0.121 | 0.180 | 0.122 | 0.053 | -0.077 |
| 225.4 | A | -0.170 | 0.588 | 0.017 | 0.158 | -0.230 | -0.044 |
| 230.2 | A | 0.054 | -0.012 | -0.047 | -0.088 | -0.015 | -0.100 |
| 233.5 | A | 0.059 | 0.127 | -0.289 | -0.225 | -0.130 | 0.156 |
| 238.2 | A | 0.150 | -0.186 | -0.229 | -0.162 | -0.145 | 0.165 |
| 241.2 | A | -0.070 | 0.029 | 0.075 | -0.186 | 0.130 | -0.017 |
| 241.8 | A | -0.206 | -0.048 | 0.173 | 0.201 | 0.172 | -0.013 |
| 248.2 | A | 0.096 | -0.136 | -0.270 | -0.114 | 0.101 | -0.020 |
| 250.7 | A | 0.053 | 0.006 | 0.023 | 0.013 | 0.234 | 0.063 |
| 252.5 | A | -0.211 | 0.238 | 0.130 | 0.044 | 0.063 | 0.084 |
| 257.6 | A | 0.087 | 0.001 | 0.144 | -0.179 | -0.010 | 0.184 |
| 261.4 | A | 0.157 | -0.028 | -0.044 | 0.051 | -0.055 | -0.034 |
| 264.7 | A | -0.156 | -0.182 | -0.129 | -0.100 | 0.192 | -0.052 |
| 270.4 | A | 0.104 | -0.159 | 0.172 | -0.097 | -0.019 | -0.198 |
| 273.0 | A | -0.158 | -0.252 | 0.291 | 0.170 | -0.164 | 0.112 |
| 277.2 | A | 0.278 | -0.057 | -0.071 | 0.187 | -0.002 | 0.029 |
| 280.0 | A | 0.272 | 0.176 | 0.037 | -0.021 | 0.139 | 0.167 |
| 281.5 | A | 0.118 | 0.087 | -0.088 | -0.208 | -0.116 | -0.121 |
| 286.1 | A | -0.232 | 0.048 | 0.231 | 0.167 | -0.136 | 0.019 |
| 287.4 | A | -0.343 | 0.227 | 0.213 | -0.068 | 0.009 | 0.142 |
| 291.3 | A | 0.105 | 0.023 | -0.068 | 0.105 | 0.113 | -0.030 |
| 292.5 | A | -0.084 | 0.193 | -0.272 | -0.080 | -0.040 | 0.229 |
| 296.1 | A | -0.149 | 0.042 | 0.162 | -0.028 | 0.006 | -0.222 |
| 297.7 | A | -0.013 | 0.051 | -0.030 | -0.071 | -0.202 | -0.061 |
| 298.7 | A | -0.144 | -0.381 | 0.062 | -0.081 | -0.053 | -0.096 |
| 301.7 | A | 0.048 | -0.138 | -0.040 | 0.017 | 0.232 | -0.189 |
| 304.6 | A | 0.217 | -0.052 | -0.385 | -0.084 | -0.037 | 0.187 |
| 308.2 | A | -0.119 | 0.050 | -0.072 | -0.128 | -0.115 | 0.154 |
| 314.4 | A | 0.226 | -0.032 | -0.427 | 0.010 | 0.147 | 0.006 |
| 316.6 | A | -0.011 | -0.118 | 0.534 | 0.183 | -0.133 | 0.030 |
| 317.7 | A | 0.209 | -0.060 | -0.053 | -0.011 | -0.028 | 0.036 |
| 322.0 | A | -0.127 | 0.114 | -0.062 | 0.049 | -0.127 | -0.047 |
| 326.4 | A | -0.053 | 0.067 | 0.269 | 0.041 | -0.160 | 0.059 |
| 327.3 | A | 0.034 | 0.087 | -0.048 | 0.075 | -0.087 | -0.018 |
| 335.1 | A | 0.164 | 0.081 | 0.110 | 0.076 | -0.077 | 0.077 |
| 340.1 | A | -0.497 | -0.237 | -0.194 | -0.138 | 0.022 | -0.020 |
| 340.8 | A | 0.222 | -0.063 | 0.089 | -0.002 | -0.006 | 0.092 |
| 350.1 | A | 0.135 | -0.110 | 0.193 | -0.079 | 0.064 | 0.022 |
| 353.4 | A | -0.198 | -0.165 | 0.184 | 0.063 | -0.060 | 0.165 |
| 356.8 | A | -0.080 | 0.168 | -0.152 | -0.080 | -0.024 | -0.147 |
| 379.6 | A | -0.540 | -0.348 | -0.317 | 0.083 | -0.133 | -0.104 |
| 384.9 | A | 0.111 | 0.100 | -0.106 | 0.261 | 0.032 | -0.128 |
| 389.6 | A | -0.193 | 0.010 | -0.067 | -0.042 | -0.009 | 0.056 |
| 433.1 | A | -0.059 | -0.332 | -0.177 | 0.287 | -0.090 | -0.117 |
| 438.0 | A | 0.410 | 0.507 | 0.509 | -0.050 | -0.081 | 0.164 |
| 444.2 | A | -0.483 | 0.052 | -0.306 | 0.022 | -0.028 | -0.019 |
| 447.1 | A | 0.525 | -0.226 | -0.272 | -0.073 | 0.059 | -0.196 |
| 466.9 | A | -0.137 | 0.162 | 0.334 | 0.013 | 0.122 | 0.168 |
| 474.6 | A | -0.229 | -0.370 | -0.216 | -0.154 | -0.091 | 0.126 |
| 484.0 | A | -0.089 | -0.208 | -0.369 | 0.105 | 0.178 | -0.107 |
| 490.4 | A | -0.326 | -0.207 | -0.375 | -0.004 | -0.055 | 0.095 |
| 494.7 | A | 0.063 | 0.077 | -0.082 | 0.027 | -0.019 | 0.100 |
| 507.2 | A | -0.047 | 0.322 | -0.194 | 0.034 | 0.079 | -0.054 |
| 510.1 | A | 0.067 | 0.099 | 0.227 | -0.011 | 0.305 | -0.135 |
| 526.9 | A | -0.101 | -0.077 | 0.012 | -0.144 | 0.050 | -0.120 |
| 532.4 | A | -0.082 | -0.317 | 0.314 | -0.206 | -0.161 | -0.129 |
| 543.4 | A | 0.106 | -0.133 | -0.417 | -0.203 | -0.107 | 0.081 |
| 559.6 | A | 0.373 | -0.111 | 0.375 | -0.294 | -0.011 | 0.079 |
| 566.3 | A | -0.475 | -0.460 | -0.149 | -0.088 | -0.330 | -0.187 |
| 573.5 | A | 0.036 | -0.142 | -0.332 | -0.035 | 0.078 | 0.107 |
| 589.1 | A | 0.276 | 0.205 | 0.237 | -0.006 | 0.114 | 0.028 |
| 608.6 | A | -0.068 | -0.126 | -0.051 | -0.208 | -0.023 | 0.074 |
| 612.1 | A | 0.577 | 0.317 | 0.663 | -0.092 | -0.041 | -0.078 |
| 621.5 | A | -0.675 | -0.225 | -0.704 | 0.154 | 0.348 | 0.421 |
| 625.0 | A | -0.765 | -0.901 | -0.910 | -0.092 | -0.205 | -0.308 |
| 646.9 | A | 0.998 | 1.228 | 0.439 | 0.044 | -0.152 | 0.090 |
| 652.8 | A | 0.107 | 0.755 | -0.034 | 0.201 | -0.065 | -0.106 |
| 657.5 | A | -0.325 | 0.170 | 0.162 | 0.018 | 0.080 | -0.213 |
| 664.0 | A | -2.025 | -1.394 | -2.211 | 0.011 | -0.045 | 0.012 |
| 676.9 | A | -0.064 | 0.548 | 0.043 | -0.071 | -0.149 | -0.083 |
| 699.4 | A | 0.025 | 0.179 | -0.001 | -0.162 | -0.088 | -0.310 |
| 705.3 | A | 0.604 | 0.152 | 0.408 | -0.169 | 0.417 | 0.072 |
| 715.7 | A | 0.352 | 0.246 | 0.462 | -0.130 | 0.121 | 0.024 |
| 728.3 | A | 1.089 | 0.824 | 1.083 | 0.134 | 0.210 | 0.078 |
| 741.3 | A | 1.852 | 1.167 | 1.328 | 0.319 | -0.103 | -0.058 |
| 754.4 | A | -0.391 | -0.518 | -0.848 | -0.353 | -0.025 | -0.224 |
| 768.1 | A | -0.035 | -0.286 | -0.511 | 0.172 | -0.152 | 0.066 |
| 772.6 | A | -0.365 | -1.008 | -0.081 | -0.361 | -0.225 | -0.174 |
| 792.0 | A | -0.667 | -1.330 | -1.768 | 0.360 | 0.353 | -0.223 |

### The lines of a powder

A powder sees only a tensor's mean a and its anisotropy γ, summed in squares over any partners. The activity, here for each primitive cell, is 45a² + 7γ², and the depolarisation ratio is 3γ²/(45a² + 4γ²), which is 0.75 unless the mode keeps the whole symmetry. For the strongest line, at 664 cm⁻¹ (A), a² = 3.5209 and γ² = 0.5571 Å⁴/amu, so 45a² + 7γ² = 162.34. A line's area is the activity times (ν₀ − ν)⁴ (n + 1)/ν, where ν₀ is the laser's 18,797 cm⁻¹ and n is the mode's occupation, here 0.043 at 300 K. These modes include polar ones. Light that is sent straight back makes a wave along its own path, whose field mixes those modes and moves some of their scattering to other frequencies. So the waves were found for 300 directions, and each one's scattering was shared among the modes that it is made of, with a weight of 1/(1 + (Δ/15 cm⁻¹)⁴) for its distance Δ from each. That usually lowers a polar line's activity, and mixing can raise it. The depolarisation ratios are those of the plain tensors. For this line the activity that is seen becomes 120.69. As the share of the light that is sent straight back, this line's is 19.5 × 10⁻⁹ per cm and steradian.

| cm⁻¹ | Symmetry | a² | γ² | Activity (Å⁴/amu) | Activity seen | Depolarisation | Area (strongest = 100) | Kinetic energy and motion |
| --- | --- | --- | --- | --- | --- | --- | --- | --- |
| 41.7 | A | 0.0013 | 0.0232 | 0.223 | 0.232 | 0.46 | 18.6 | F 63% |
| 45.3 | A | 0 | 0.0142 | 0.0999 | 0.0947 | 0.74 | 6.5 | F 67% |
| 47.6 | A | 0.0024 | 0.0082 | 0.164 | 0.167 | 0.18 | 10.3 | F 43%, Au 16% |
| 55.3 | A | 0.0023 | 0.0074 | 0.157 | 0.153 | 0.17 | 7.1 | F 60%, Ti 18% |
| 56.9 | A | 0 | 0.0099 | 0.0694 | 0.0745 | 0.75 | 3.3 | F 47%, Sb 18% |
| 62.7 | A | 0 | 0.0245 | 0.172 | 0.172 | 0.74 | 6.3 | Au 42%, F 40% |
| 68.7 | A | 0.0013 | 0.0454 | 0.376 | 0.385 | 0.57 | 12.0 | F 74% |
| 70.9 | A | 0.0006 | 0.0188 | 0.159 | 0.164 | 0.55 | 4.8 | F 71% |
| 72.1 | A | 0 | 0.0072 | 0.0507 | 0.0487 | 0.74 | 1.4 | F 72% |
| 75.1 | A | 0 | 0.0413 | 0.291 | 0.380 | 0.74 | 10.0 | F 59% |
| 75.8 | A | 0.0036 | 0.0827 | 0.739 | 0.658 | 0.50 | 17.1 | F 73% |
| 85.4 | A | 0.0013 | 0.0167 | 0.174 | 0.171 | 0.40 | 3.6 | F 83% |
| 87.6 | A | 0.0004 | 0.0253 | 0.195 | 0.213 | 0.64 | 4.2 | F 71% |
| 89.1 | A | 0.0049 | 0.0439 | 0.527 | 0.507 | 0.33 | 9.8 | F 69%, Ti 17% |
| 92.5 | A | 0.0006 | 0.0303 | 0.238 | 0.233 | 0.62 | 4.2 | F 87% |
| 93.9 | A | 0.0001 | 0.0698 | 0.495 | 0.486 | 0.73 | 8.5 | F 66%, Ti 18% |
| 97.5 | A | 0.0007 | 0.0261 | 0.214 | 0.218 | 0.58 | 3.6 | F 77% |
| 101.8 | A | 0.0007 | 0.0364 | 0.286 | 0.280 | 0.62 | 4.2 | F 87% |
| 104.3 | A | 0 | 0.0225 | 0.158 | 0.208 | 0.75 | 3.0 | F 67% |
| 105.6 | A | 0.0002 | 0.0663 | 0.471 | 0.439 | 0.73 | 6.2 | F 77% |
| 108.5 | A | 0.0048 | 0.0294 | 0.422 | 0.405 | 0.26 | 5.5 | F 74% |
| 111.7 | A | 0.0001 | 0.0527 | 0.371 | 0.383 | 0.74 | 4.9 | F 85% |
| 114.8 | A | 0.0023 | 0.0475 | 0.438 | 0.450 | 0.48 | 5.5 | F 85% |
| 118.8 | A | 0 | 0.0392 | 0.275 | 0.279 | 0.75 | 3.2 | F 82% |
| 125.0 | A | 0 | 0.107 | 0.748 | 0.534 | 0.75 | 5.6 | F 83% |
| 125.6 | A | 0.0004 | 0.0112 | 0.0985 | 0.329 | 0.52 | 3.4 | F 75% |
| 128.5 | A | 0.0012 | 0.0230 | 0.213 | 0.370 | 0.48 | 3.7 | F 81% |
| 131.0 | A | 0 | 0.0574 | 0.402 | 0.410 | 0.75 | 4.0 | F 66% |
| 133.0 | A | 0.0033 | 0.0857 | 0.747 | 0.534 | 0.52 | 5.0 | F 83% |
| 136.8 | A | 0.0027 | 0.0842 | 0.711 | 0.700 | 0.55 | 6.3 | F 72% |
| 138.7 | A | 0.0001 | 0.0301 | 0.217 | 0.297 | 0.71 | 2.6 | F 83% |
| 142.3 | A | 0.0060 | 0.0960 | 0.943 | 0.938 | 0.44 | 7.9 | F 86% |
| 150.1 | A | 0.0018 | 0.0414 | 0.369 | 0.463 | 0.51 | 3.5 | F 82% |
| 151.1 | A | 0.0028 | 0.0750 | 0.651 | 0.458 | 0.53 | 3.5 | F 72%, Yb 20% |
| 152.2 | A | 0.0059 | 0.0513 | 0.626 | 0.541 | 0.33 | 4.0 | F 79% |
| 153.3 | A | 0.0001 | 0.0630 | 0.444 | 0.530 | 0.74 | 3.9 | F 82% |
| 158.5 | A | 0.0001 | 0.0713 | 0.505 | 0.479 | 0.73 | 3.3 | F 84% |
| 162.5 | A | 0 | 0.0689 | 0.482 | 0.454 | 0.75 | 3.0 | F 84% |
| 163.5 | A | 0.0032 | 0.0066 | 0.192 | 0.256 | 0.11 | 1.7 | F 76% |
| 165.1 | A | 0.0005 | 0.0604 | 0.444 | 0.439 | 0.69 | 2.9 | F 83% |
| 169.0 | A | 0.0002 | 0.113 | 0.802 | 0.757 | 0.74 | 4.7 | F 86% |
| 173.0 | A | 0 | 0.0469 | 0.329 | 0.511 | 0.75 | 3.1 | F 88% |
| 177.8 | A | 0.0010 | 0.0970 | 0.726 | 0.984 | 0.67 | 5.7 | F 87% |
| 180.0 | A | 0.0117 | 0.205 | 1.96 | 1.62 | 0.46 | 9.1 | F 82% |
| 183.6 | A | 0.0076 | 0.0721 | 0.845 | 0.757 | 0.34 | 4.1 | F 81% |
| 185.1 | A | 0.0004 | 0.0746 | 0.539 | 0.558 | 0.71 | 3.0 | F 83% |
| 191.4 | A | 0.0159 | 0.0595 | 1.13 | 0.897 | 0.19 | 4.6 | F 74%, Co 17% |
| 193.2 | A | 0 | 0.0462 | 0.324 | 0.592 | 0.75 | 3.0 | F 79% |
| 196.2 | A | 0.0051 | 0.0912 | 0.870 | 0.967 | 0.46 | 4.7 | F 94% |
| 197.3 | A | 0.0016 | 0.188 | 1.38 | 1.18 | 0.69 | 5.7 | F 87% |
| 198.9 | A | 0.0003 | 0.191 | 1.35 | 1.02 | 0.74 | 4.9 | F 89% |
| 205.6 | A | 0.0024 | 0.136 | 1.06 | 0.956 | 0.63 | 4.3 | F 86% |
| 209.5 | A | 0.0009 | 0.223 | 1.60 | 1.79 | 0.72 | 7.9 | F 81% |
| 212.8 | A | 0.0035 | 0.149 | 1.20 | 1.34 | 0.59 | 5.7 | F 88% |
| 217.4 | A | 0.0003 | 0.199 | 1.40 | 1.64 | 0.74 | 6.8 | F 83% |
| 221.0 | A | 0.0089 | 0.167 | 1.57 | 1.93 | 0.47 | 7.8 | F 89% |
| 222.2 | A | 0.0013 | 0.139 | 1.03 | 1.59 | 0.68 | 6.4 | F 88% |
| 225.4 | A | 0.0211 | 0.706 | 5.89 | 4.36 | 0.56 | 17.0 | F 80%, Ti 16% |
| 230.2 | A | 0 | 0.0621 | 0.435 | 0.849 | 0.75 | 3.2 | F 76%, Ti 17% |
| 233.5 | A | 0.0012 | 0.425 | 3.03 | 2.99 | 0.73 | 11.0 | F 89% |
| 238.2 | A | 0.0078 | 0.354 | 2.83 | 2.60 | 0.60 | 9.3 | F 92% |
| 241.2 | A | 0.0001 | 0.172 | 1.21 | 1.46 | 0.74 | 5.1 | F 75% |
| 241.8 | A | 0.0007 | 0.320 | 2.27 | 1.55 | 0.73 | 5.4 | F 82% |
| 248.2 | A | 0.0107 | 0.174 | 1.70 | 1.59 | 0.44 | 5.3 | F 83% |
| 250.7 | A | 0.0008 | 0.178 | 1.28 | 1.34 | 0.72 | 4.4 | F 70%, Ti 18% |
| 252.5 | A | 0.0027 | 0.204 | 1.55 | 1.26 | 0.65 | 4.1 | F 85% |
| 257.6 | A | 0.0060 | 0.213 | 1.76 | 1.41 | 0.57 | 4.4 | F 81% |
| 261.4 | A | 0.0008 | 0.0576 | 0.440 | 0.754 | 0.65 | 2.3 | F 77% |
| 264.7 | A | 0.0242 | 0.150 | 2.14 | 1.94 | 0.27 | 5.9 | F 87% |
| 270.4 | A | 0.0015 | 0.239 | 1.74 | 1.99 | 0.70 | 5.8 | F 81% |
| 273.0 | A | 0.0015 | 0.458 | 3.27 | 2.91 | 0.72 | 8.4 | F 80% |
| 277.2 | A | 0.0025 | 0.224 | 1.68 | 1.98 | 0.67 | 5.6 | F 82%, Ti 16% |
| 280.0 | A | 0.0261 | 0.185 | 2.47 | 1.76 | 0.29 | 4.9 | F 81%, Ti 16% |
| 281.5 | A | 0.0015 | 0.251 | 1.82 | 1.91 | 0.70 | 5.3 | F 84% |
| 286.1 | A | 0.0002 | 0.303 | 2.13 | 1.99 | 0.74 | 5.3 | F 79%, Ti 17% |
| 287.4 | A | 0.0011 | 0.392 | 2.79 | 3.00 | 0.73 | 8.0 | F 87% |
| 291.3 | A | 0.0004 | 0.0962 | 0.692 | 1.08 | 0.72 | 2.8 | F 80%, Ti 17% |
| 292.5 | A | 0.0030 | 0.345 | 2.55 | 1.97 | 0.68 | 5.1 | F 81% |
| 296.1 | A | 0.0003 | 0.224 | 1.58 | 1.80 | 0.74 | 4.6 | F 86% |
| 297.7 | A | 0 | 0.154 | 1.08 | 1.10 | 0.75 | 2.8 | F 84% |
| 298.7 | A | 0.0238 | 0.204 | 2.50 | 2.39 | 0.32 | 6.0 | F 79%, Ti 16% |
| 301.7 | A | 0.0019 | 0.295 | 2.15 | 1.97 | 0.70 | 4.9 | F 81% |
| 304.6 | A | 0.0054 | 0.404 | 3.07 | 2.81 | 0.65 | 6.9 | F 83% |
| 308.2 | A | 0.0022 | 0.183 | 1.38 | 1.54 | 0.66 | 3.7 | F 91% |
| 314.4 | A | 0.0060 | 0.390 | 3.00 | 3.14 | 0.64 | 7.3 | F 83% |
| 316.6 | A | 0.0182 | 0.523 | 4.48 | 3.64 | 0.54 | 8.4 | F 78% |
| 317.7 | A | 0.0010 | 0.0771 | 0.586 | 0.801 | 0.65 | 1.8 | F 79%, Ti 18% |
| 322.0 | A | 0.0006 | 0.108 | 0.787 | 0.672 | 0.71 | 1.5 | F 85% |
| 326.4 | A | 0.0089 | 0.172 | 1.60 | 1.45 | 0.47 | 3.2 | F 71% |
| 327.3 | A | 0.0006 | 0.0542 | 0.405 | 0.900 | 0.67 | 2.0 | F 77%, Ti 17% |
| 335.1 | A | 0.0140 | 0.0584 | 1.04 | 0.993 | 0.20 | 2.1 | F 82% |
| 340.1 | A | 0.0956 | 0.141 | 5.29 | 4.10 | 0.09 | 8.5 | F 80% |
| 340.8 | A | 0.0068 | 0.0870 | 0.917 | 1.90 | 0.40 | 3.9 | F 75%, Ti 16% |
| 350.1 | A | 0.0053 | 0.110 | 1.01 | 0.988 | 0.49 | 2.0 | F 76%, Ti 20% |
| 353.4 | A | 0.0035 | 0.238 | 1.83 | 1.63 | 0.64 | 3.2 | F 81%, Ti 16% |
| 356.8 | A | 0.0005 | 0.170 | 1.21 | 1.38 | 0.73 | 2.7 | F 85% |
| 379.6 | A | 0.161 | 0.150 | 8.31 | 8.17 | 0.06 | 14.4 | F 55%, Ti 43% |
| 384.9 | A | 0.0012 | 0.301 | 2.16 | 2.85 | 0.72 | 4.9 | F 85% |
| 389.6 | A | 0.0069 | 0.0466 | 0.638 | 0.644 | 0.28 | 1.1 | F 75%, Ti 24% |
| 433.1 | A | 0.0358 | 0.369 | 4.20 | 5.53 | 0.36 | 8.1 | F 92%; stretches Ti–F |
| 438.0 | A | 0.226 | 0.117 | 11.0 | 8.61 | 0.03 | 12.4 | F 96%; stretches Ti–F |
| 444.2 | A | 0.0602 | 0.228 | 4.30 | 4.39 | 0.19 | 6.2 | F 96%; stretches Ti–F |
| 447.1 | A | 0.0001 | 0.743 | 5.20 | 5.82 | 0.75 | 8.2 | F 90%; stretches Ti–F |
| 466.9 | A | 0.0143 | 0.300 | 2.74 | 2.60 | 0.49 | 3.4 | F 86%; stretches Ti–F |
| 474.6 | A | 0.0739 | 0.165 | 4.48 | 4.63 | 0.12 | 6.0 | F 83%, Ti 17%; stretches Ti–F |
| 484.0 | A | 0.0493 | 0.222 | 3.77 | 2.62 | 0.21 | 3.3 | F 76%, Ti 24%; stretches Ti–F |
| 490.4 | A | 0.0915 | 0.0590 | 4.53 | 3.35 | 0.04 | 4.1 | F 89%; stretches Ti–F |
| 494.7 | A | 0.0004 | 0.0565 | 0.412 | 1.14 | 0.70 | 1.4 | F 81%, Ti 19%; stretches Ti–F |
| 507.2 | A | 0.0007 | 0.243 | 1.73 | 1.95 | 0.73 | 2.3 | F 70%, Ti 30%; stretches Ti–F |
| 510.1 | A | 0.0171 | 0.356 | 3.26 | 2.91 | 0.49 | 3.4 | F 93%; stretches Sb–F |
| 526.9 | A | 0.0031 | 0.123 | 1.00 | 1.72 | 0.59 | 1.9 | F 73%, Ti 27%; stretches Ti–F |
| 532.4 | A | 0.0008 | 0.562 | 3.97 | 3.00 | 0.74 | 3.3 | F 78%, Ti 21%; stretches Ti–F |
| 543.4 | A | 0.0219 | 0.383 | 3.67 | 3.23 | 0.46 | 3.5 | F 72%, Ti 27%; stretches Ti–F |
| 559.6 | A | 0.0452 | 0.513 | 5.63 | 4.15 | 0.38 | 4.3 | F 82%, Ti 17%; stretches Ti–F and Sb–F |
| 566.3 | A | 0.130 | 0.557 | 9.77 | 6.08 | 0.21 | 6.2 | F 73%, Ti 27%; stretches Ti–F |
| 573.5 | A | 0.0214 | 0.157 | 2.06 | 2.78 | 0.30 | 2.8 | F 72%, Ti 28%; stretches Ti–F |
| 589.1 | A | 0.0572 | 0.0453 | 2.89 | 1.47 | 0.05 | 1.4 | F 77%, Ti 22%; stretches Ti–F |
| 608.6 | A | 0.0066 | 0.153 | 1.37 | 3.53 | 0.50 | 3.3 | F 89%; stretches Ti–F |
| 612.1 | A | 0.269 | 0.146 | 13.1 | 10.2 | 0.03 | 9.4 | F 76%, Ti 24%; stretches Ti–F |
| 621.5 | A | 0.286 | 1.18 | 21.1 | 18.4 | 0.20 | 16.6 | F 78%, Ti 22%; stretches Ti–F |
| 625.0 | A | 0.737 | 0.456 | 36.4 | 33.8 | 0.04 | 30.3 | F 89%; stretches Ti–F |
| 646.9 | A | 0.789 | 0.593 | 39.7 | 34.6 | 0.05 | 29.6 | F 82%, Ti 18%; stretches Ti–F |
| 652.8 | A | 0.0761 | 0.699 | 8.32 | 14.3 | 0.34 | 12.1 | F 90%; stretches Sb–F |
| 657.5 | A | 0 | 0.398 | 2.78 | 16.6 | 0.75 | 13.9 | F 85%; stretches Sb–F |
| 664.0 | A | 3.52 | 0.557 | 162 | 121 | 0.01 | 100.0 | F 94%; stretches Ti–F |
| 676.9 | A | 0.0308 | 0.424 | 4.35 | 10.8 | 0.41 | 8.7 | F 89%; stretches Sb–F |
| 699.4 | A | 0.0046 | 0.418 | 3.13 | 4.26 | 0.67 | 3.3 | F 74%, Ti 25%; stretches Ti–F |
| 705.3 | A | 0.150 | 0.777 | 12.2 | 9.62 | 0.24 | 7.4 | F 68%, Ti 28%; stretches Ti–F |
| 715.7 | A | 0.125 | 0.132 | 6.54 | 20.6 | 0.06 | 15.5 | F 77%, Sb 15%; stretches Sb–F |
| 728.3 | A | 0.997 | 0.273 | 46.8 | 35.6 | 0.02 | 26.2 | F 70%, Ti 28%; stretches Ti–F |
| 741.3 | A | 2.10 | 0.733 | 99.6 | 54.2 | 0.02 | 39.0 | F 72%, Ti 28%; stretches Ti–F |
| 754.4 | A | 0.343 | 0.693 | 20.3 | 27.1 | 0.11 | 19.1 | F 72%, Ti 27%; stretches Ti–F |
| 768.1 | A | 0.0768 | 0.341 | 5.85 | 14.5 | 0.21 | 10.0 | F 70%, Ti 30%; stretches Ti–F |
| 772.6 | A | 0.235 | 1.31 | 19.7 | 22.1 | 0.25 | 15.1 | F 68%, Ti 30%; stretches Ti–F |
| 792.0 | A | 1.58 | 1.83 | 83.7 | 51.4 | 0.07 | 34.0 | F 65%, Ti 34%; stretches Ti–F |

The Raman tensors are static ones, which hold for a laser well below the crystal's electronic transitions. On its k-mesh, r²SCAN+rVV10+U gives a gap of 2.08 eV and a smallest direct gap of 2.21 eV. The HSE06 run for the field gives a gap of 2.57 eV on its own mesh. The laser's 2.33 eV lies within the range of these gaps, so the light may be absorbed, and the scattering may be resonant or nearly so.

These gaps are only a guide to where absorption starts, since semilocal functionals tend to make gaps too small, a k-mesh can miss the band edges, and excitons are left out. The modes' frequencies and symmetries don't depend on the laser, but the strengths are those of scattering far from resonance, and a spectrum measured with this laser may have different ones.

A band gap doesn't give the energies of any transitions within the d shell of Au, the d shell of Co and the f shell of Yb, which can lie below it. One near the laser's energy could change the lines' strengths.

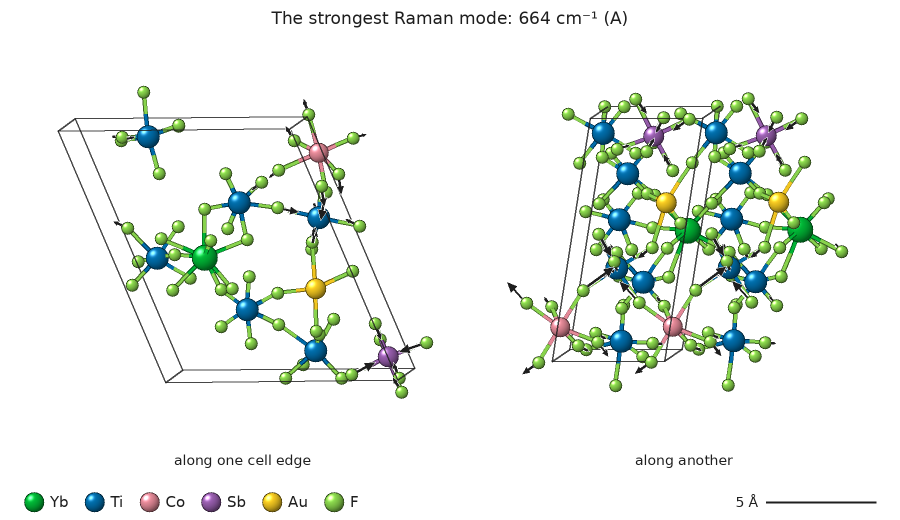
The strongest Raman mode of polymorph F3 of YbTi6CoSbAuF36, at 664 cm⁻¹ (A). Its kinetic energy and motion: F 94%; stretches Ti–F. The arrows give the atoms' displacements, much enlarged and seen along two edges of the cell. Those under 15% of the largest are left out.

With each line a Lorentzian of 6 cm⁻¹, an assumed width, the spectrum's peaks are as follows, in % of the tallest.

| cm⁻¹ | Height |
| --- | --- |
| 42 | 23.7 |
| 56 | 14.6 |
| 63 | 13.7 |
| 75 | 32.0 |
| 89 | 21.4 |
| 93 | 20.2 |
| 106 | 17.0 |
| 126 | 15.0 |
| 132 | 15.1 |
| 137 | 14.9 |
| 142 | 13.8 |
| 152 | 15.9 |
| 158 | 9.8 |
| 164 | 11.2 |
| 169 | 10.7 |
| 180 | 17.6 |
| 197 | 18.0 |
| 210 | 16.0 |
| 225 | 27.0 |
| 234 | 20.1 |
| 239 | 20.1 |
| 250 | 14.5 |
| 258 | 10.6 |
| 265 | 12.0 |
| 273 | 17.2 |
| 280 | 17.5 |
| 287 | 19.2 |
| 292 | 16.5 |
| 298 | 18.5 |
| 316 | 17.4 |
| 326 | 8.3 |
| 340 | 13.7 |
| 353 | 6.4 |
| 380 | 15.5 |
| 438 | 16.1 |
| 446 | 13.5 |
| 467 | 4.9 |
| 474 | 7.1 |
| 484 | 5.0 |
| 490 | 5.7 |
| 509 | 5.2 |
| 528 | 3.3 |
| 532 | 4.4 |
| 543 | 4.2 |
| 560 | 5.8 |
| 566 | 7.6 |
| 573 | 4.4 |
| 589 | 2.6 |
| 612 | 14.1 |
| 625 | 38.0 |
| 647 | 35.6 |
| 654 | 28.8 |
| 664 | 100.0 |
| 676 | 14.7 |
| 705 | 10.5 |
| 716 | 18.1 |
| 728 | 28.5 |
| 741 | 40.2 |
| 754 | 21.7 |
| 772 | 19.4 |
| 792 | 33.3 |

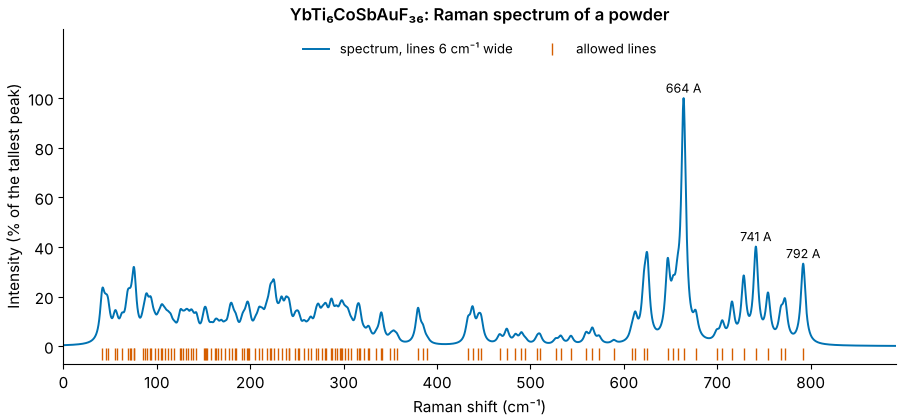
The Stokes Raman spectrum of a powder of polymorph F3 of YbTi6CoSbAuF36, for a laser at 532 nm and 300 K, with resonance left out, with an assumed width of 6 cm⁻¹. The ticks mark every real line that symmetry allows.

### Error bars

Strong modes were repeated from a mesh of 4×3×2, which returned:

| cm⁻¹ | Symmetry | Q | At +Q | At −Q |
| --- | --- | --- | --- | --- |
| 664.0 | A | 0.2729 | 2.402952 2.406976 2.392623 0.037359 -0.025464 0.036805 | 2.425739 2.422560 2.417354 0.037236 -0.025024 0.036677 |
| 741.3 | A | 0.2036 | 2.421419 2.419587 2.409647 0.038793 -0.025606 0.036517 | 2.405878 2.409843 2.398565 0.036116 -0.024742 0.037021 |

For the mode at 664 cm⁻¹ (A), the tensor above, which is averaged over the symmetry, has a summed square of 10.93 Å⁴/amu. Times (8πQ/V)², with V = 614.06 Å³, that is 0.001364 for the change in ε∞. The repeat gives 0.001374, which differs by 1%, rounded up. For the mode at 741 cm⁻¹ (A), the tensor above, which is averaged over the symmetry, has a summed square of 6.789 Å⁴/amu. Times (8πQ/V)², with V = 614.06 Å³, that is 0.0004717 for the change in ε∞. The repeat gives 0.0004755, which differs by 1%, rounded up. The areas are uncertain by about as much.

The error bars are numerical, and rounded up. They leave out the functional's own error, which is usually the larger, and all effects of temperature.


```
Our DFT code, HSE06 with spin, ε∞ of a frozen mode: 46 atoms (P1 at rest), 3×2×2 k-points, 500 eV, 11.0 min (median of 20 runs) on one NVIDIA GB200 GPU
Our DFT code, HSE06 with spin, ε∞ of a frozen mode, from a finer mesh: 46 atoms (P1 at rest), 4×3×2 k-points, 500 eV, 21.0 min (median of 4 runs) on one NVIDIA GB200 GPU
```

### Limits

The polarisability is the static one. Widths are assumed, and overtones and longitudinal lines are left out.

## The vibrations under pressure: polymorph F3 of YbTi6CoSbAuF36

The state of this polymorph that was run is F3-1.

The modes are from r²SCAN+rVV10 with a Hubbard U of 1.29 eV on Au, 4.57 eV on Co and 3.39 eV on Yb, in our DFT code. The log of the vibrations tells of the spins and the U.

Pressure shortens bonds and usually raises their frequencies, and a mode that falls instead may point to a coming distortion. The elastic constants and the atoms' shifts under strain, from strained cells, gave the cell and the atoms for a small pressure of each sign. Each of those cells then had its force constants calculated as the relaxed one had, by displacements of 0.015 Å in r²SCAN+rVV10 with a Hubbard U of 1.29 eV on Au, 4.57 eV on Co and 3.39 eV on Yb, in our DFT code.

### The squeezed cell

Its vectors, as rows in Å, are:

```
 5.1058   0.0139   0.0428
-0.9691  10.5319   0.0283
-1.7482  -5.0183  11.2479
```

It returned this stress in GPa, positive in tension:

```
-0.2924   0.0011  -0.0074
 0.0011  -0.2927   0.0079
-0.0074   0.0079  -0.2962
```

So its pressure is +0.2928 GPa from the relaxed cell's 0.0010, at a volume -1.20% from it. The largest force left on an atom is 21.9 meV/Å. Its displaced cells returned these forces in eV/Å, with the shifts in Å:

```
at rest
F1 -0.00007 -0.00146 -0.00112
F2 0.00145 0.00002 -0.00018
F3 0.00149 -0.00045 -0.00068
F4 0.00300 0.00621 0.00547
F5 -0.00007 0.00094 0.00159
F6 -0.00193 0.00099 0.00232
F7 -0.00005 -0.00013 0.00407
F8 -0.00128 -0.00001 -0.00679
F9 -0.00772 0.01870 0.00837
F10 0.01738 0.00835 -0.00640
F11 -0.01024 -0.00635 0.00191
F12 0.00261 -0.01582 -0.00555
F13 0.00032 0.00010 -0.00035
F14 0.00179 0.00084 0.00178
F15 0.00030 -0.00149 -0.00137
F16 0.00004 -0.00060 0.00484
F17 -0.00271 -0.00432 0.00430
F18 -0.00530 0.00018 -0.00335
F19 -0.00054 0.00248 -0.00332
F20 -0.00022 -0.00129 -0.00058
F21 -0.00247 -0.00591 0.00674
F22 -0.00051 -0.00282 -0.00154
F23 0.00613 -0.00085 -0.00020
F24 -0.00138 -0.00070 0.00072
F25 -0.00071 0.00133 -0.00082
F26 0.00044 0.00041 -0.00105
F27 0.00071 0.00034 -0.00027
F28 0.00171 0.00040 -0.00116
F29 -0.00073 -0.00139 0.00010
F30 -0.00152 -0.00132 0.00060
F31 -0.00005 -0.00067 -0.00047
F32 0.00035 0.00182 0.00334
F33 0.00061 -0.00086 -0.00078
F34 0.00693 0.00418 -0.00541
F35 0.00027 -0.00162 0.00007
F36 -0.00419 0.00233 -0.00229
Ti1 0.00207 0.00600 -0.00438
Ti2 0.00348 -0.00024 -0.00378
Ti3 0.00072 -0.00085 -0.00013
Ti4 -0.00300 -0.00286 -0.00258
Ti5 -0.00403 -0.00360 0.00445
Ti6 0.00234 0.00121 0.00200
Co1 -0.00115 0.00117 0.00117
Sb1 -0.00004 -0.00515 -0.00296
Yb1 -0.00230 0.00457 0.00132
Au1 -0.00193 -0.00175 0.00239

F1 moved by 0.01500 0.00004 0.00013
F1 -0.05497 0.01994 -0.02210
F2 0.00155 -0.00023 0.00002
F3 0.00116 -0.00111 -0.00042
F4 0.00284 0.00583 0.00561
F5 -0.00027 0.00120 0.00183
F6 -0.00721 0.00462 0.00043
F7 0.00001 -0.00034 0.00463
F8 -0.00103 -0.00013 -0.00571
F9 -0.00776 0.01875 0.00870
F10 0.01735 0.00831 -0.00600
F11 -0.01069 -0.00672 0.00278
F12 0.00262 -0.01592 -0.00516
F13 0.00005 -0.00056 -0.00070
F14 0.00081 -0.00047 0.00079
F15 0.00788 -0.01435 -0.00029
F16 -0.00055 -0.00063 0.00453
F17 -0.00293 -0.00414 0.00462
F18 0.00483 -0.01299 -0.00981
F19 -0.00041 0.00164 -0.00345
F20 0.00491 -0.00665 0.00085
F21 -0.00246 -0.00595 0.00691
F22 -0.00028 -0.00247 -0.00127
F23 0.00803 0.00896 -0.00635
F24 -0.00162 -0.00085 0.00124
F25 0.00013 0.00048 -0.00157
F26 0.00298 -0.00537 0.00566
F27 0.00110 -0.00015 0.00009
F28 0.00440 -0.00534 0.00011
F29 0.01175 0.00118 0.01166
F30 -0.00144 -0.00122 0.00073
F31 -0.00174 0.00357 -0.00397
F32 -0.00306 0.00641 0.00185
F33 0.00079 -0.00060 -0.00057
F34 0.00684 0.00389 -0.00535
F35 0.00087 -0.00292 -0.00061
F36 -0.00447 0.00265 -0.00197
Ti1 0.00204 0.00566 -0.00519
Ti2 0.00400 -0.00122 -0.00478
Ti3 0.01573 0.00765 0.00121
Ti4 -0.00254 -0.00115 -0.00329
Ti5 -0.00487 0.00040 0.00536
Ti6 0.01834 -0.01059 0.01688
Co1 -0.00335 0.00191 -0.00007
Sb1 0.00006 -0.00460 -0.00563
Yb1 -0.00487 0.00912 0.00242
Au1 -0.00451 -0.00548 0.00534

F1 moved by -0.01500 -0.00004 -0.00013
F1 0.05472 -0.02393 0.02022
F2 0.00136 0.00028 -0.00037
F3 0.00183 0.00021 -0.00095
F4 0.00316 0.00659 0.00534
F5 0.00014 0.00067 0.00136
F6 0.00334 -0.00270 0.00429
F7 -0.00012 0.00008 0.00349
F8 -0.00154 0.00012 -0.00789
F9 -0.00768 0.01865 0.00803
F10 0.01740 0.00839 -0.00680
F11 -0.00979 -0.00597 0.00104
F12 0.00261 -0.01572 -0.00593
F13 0.00059 0.00075 -0.00001
F14 0.00279 0.00219 0.00279
F15 -0.00740 0.01169 -0.00251
F16 0.00064 -0.00059 0.00515
F17 -0.00248 -0.00451 0.00397
F18 -0.01528 0.01299 0.00303
F19 -0.00068 0.00332 -0.00319
F20 -0.00535 0.00400 -0.00200
F21 -0.00247 -0.00587 0.00657
F22 -0.00074 -0.00318 -0.00181
F23 0.00424 -0.01083 0.00607
F24 -0.00114 -0.00056 0.00019
F25 -0.00156 0.00220 -0.00005
F26 -0.00213 0.00610 -0.00770
F27 0.00031 0.00082 -0.00064
F28 -0.00101 0.00635 -0.00249
F29 -0.01351 -0.00397 -0.01186
F30 -0.00160 -0.00142 0.00046
F31 0.00163 -0.00487 0.00302
F32 0.00384 -0.00273 0.00487
F33 0.00043 -0.00112 -0.00100
F34 0.00702 0.00448 -0.00547
F35 -0.00033 -0.00032 0.00076
F36 -0.00391 0.00201 -0.00261
Ti1 0.00210 0.00635 -0.00355
Ti2 0.00297 0.00075 -0.00280
Ti3 -0.01430 -0.00825 -0.00168
Ti4 -0.00345 -0.00456 -0.00188
Ti5 -0.00313 -0.00769 0.00354
Ti6 -0.01331 0.01311 -0.01282
Co1 0.00104 0.00043 0.00242
Sb1 -0.00014 -0.00571 -0.00026
Yb1 0.00027 -0.00003 0.00023
Au1 0.00064 0.00205 -0.00053

F1 moved by -0.00137 0.01494 0.00004
F1 0.02703 -0.20991 0.05954
F2 0.00088 0.00151 -0.00072
F3 0.00273 0.00350 -0.00150
F4 0.00366 0.00804 0.00495
F5 -0.00001 0.00071 0.00155
F6 0.00474 -0.01137 -0.00986
F7 -0.00169 0.00130 -0.00079
F8 -0.00196 0.00006 -0.01078
F9 -0.00760 0.01879 0.00676
F10 0.01793 0.00873 -0.00896
F11 -0.00836 -0.00501 -0.00197
F12 0.00274 -0.01595 -0.00768
F13 0.00162 0.00374 0.00164
F14 0.00626 0.00836 0.00768
F15 -0.01825 0.02080 -0.00151
F16 -0.00069 -0.00123 0.01179
F17 -0.00284 -0.00488 0.00465
F18 -0.02834 0.00967 0.01361
F19 0.00028 0.00806 -0.00238
F20 -0.01335 0.02122 -0.00659
F21 -0.00247 -0.00534 0.00593
F22 -0.00295 -0.00759 -0.00400
F23 0.02213 0.00711 -0.01595
F24 -0.00084 -0.00016 -0.00036
F25 -0.00554 0.00824 0.00356
F26 -0.00984 0.00358 -0.01728
F27 -0.00160 0.00480 -0.00347
F28 -0.00749 0.03928 -0.01067
F29 -0.01559 -0.01893 -0.00739
F30 -0.00164 -0.00164 0.00042
F31 0.01171 0.02000 -0.00761
F32 0.01001 0.01736 0.02254
F33 0.00052 -0.00109 -0.00091
F34 0.00737 0.00670 -0.00613
F35 -0.00229 0.00500 0.00344
F36 -0.00282 0.00048 -0.00308
Ti1 0.00246 0.00558 -0.00301
Ti2 0.00411 0.00662 -0.00592
Ti3 -0.00107 0.08970 -0.01855
Ti4 -0.00337 -0.01281 -0.00050
Ti5 0.00425 -0.03154 -0.00048
Ti6 0.01204 0.01893 -0.00254
Co1 0.00007 -0.00060 0.01370
Sb1 -0.00070 -0.00738 0.01110
Yb1 -0.00087 -0.02271 -0.00488
Au1 -0.00037 0.01031 -0.00738

F1 moved by 0.00137 -0.01494 -0.00004
F1 -0.02680 0.21819 -0.06180
F2 0.00203 -0.00144 0.00034
F3 0.00028 -0.00439 0.00009
F4 0.00233 0.00437 0.00598
F5 -0.00010 0.00114 0.00162
F6 -0.00845 0.01299 0.01472
F7 0.00160 -0.00155 0.00895
F8 -0.00060 -0.00009 -0.00278
F9 -0.00785 0.01862 0.00999
F10 0.01681 0.00796 -0.00383
F11 -0.01213 -0.00769 0.00581
F12 0.00249 -0.01569 -0.00341
F13 -0.00098 -0.00355 -0.00236
F14 -0.00268 -0.00673 -0.00415
F15 0.01832 -0.02338 -0.00124
F16 0.00079 0.00002 -0.00224
F17 -0.00258 -0.00376 0.00394
F18 0.01834 -0.00944 -0.02064
F19 -0.00135 -0.00310 -0.00422
F20 0.01291 -0.02367 0.00545
F21 -0.00246 -0.00650 0.00756
F22 0.00196 0.00200 0.00092
F23 -0.01031 -0.00872 0.01588
F24 -0.00189 -0.00124 0.00173
F25 0.00418 -0.00566 -0.00522
F26 0.01093 -0.00264 0.01552
F27 0.00300 -0.00412 0.00290
F28 0.01107 -0.03932 0.00854
F29 0.01424 0.01603 0.00784
F30 -0.00140 -0.00100 0.00077
F31 -0.01152 -0.02098 0.00646
F32 -0.00964 -0.01411 -0.01646
F33 0.00068 -0.00066 -0.00068
F34 0.00647 0.00162 -0.00464
F35 0.00286 -0.00828 -0.00334
F36 -0.00558 0.00420 -0.00152
Ti1 0.00169 0.00646 -0.00571
Ti2 0.00282 -0.00714 -0.00138
Ti3 0.00346 -0.10468 0.02146
Ti4 -0.00266 0.00709 -0.00455
Ti5 -0.01246 0.02465 0.00931
Ti6 -0.00874 -0.01366 0.00320
Co1 -0.00239 0.00286 -0.01146
Sb1 0.00061 -0.00292 -0.01711
Yb1 -0.00378 0.03195 0.00757
Au1 -0.00350 -0.01401 0.01218

F1 moved by -0.00211 -0.00605 0.01356
F1 -0.01851 0.13460 -0.13000
F2 0.00204 -0.00132 0.00097
F3 0.00034 -0.00365 0.00022
F4 0.00245 0.00464 0.00645
F5 -0.00136 0.00257 0.00300
F6 -0.00573 0.00250 0.02967
F7 0.00170 -0.00187 0.00901
F8 -0.00056 -0.00037 -0.00238
F9 -0.00788 0.01865 0.01014
F10 0.01664 0.00776 -0.00338
F11 -0.01226 -0.00800 0.00605
F12 0.00251 -0.01609 -0.00327
F13 -0.00023 -0.00162 -0.00120
F14 -0.00204 -0.00487 -0.00350
F15 0.01041 -0.01163 -0.00824
F16 -0.00051 0.00227 0.00824
F17 -0.00354 -0.00327 0.00582
F18 0.00761 0.00110 -0.01890
F19 -0.00156 -0.00294 -0.00454
F20 0.01424 -0.02507 0.00645
F21 -0.00244 -0.00634 0.00790
F22 0.00121 0.00055 0.00110
F23 -0.00943 -0.01727 0.01389
F24 -0.00268 -0.00133 0.00408
F25 0.00295 -0.00352 -0.00476
F26 0.01102 -0.00869 0.01331
F27 0.00255 -0.00338 0.00239
F28 0.00799 -0.02789 0.00630
F29 0.01627 0.01135 0.00823
F30 -0.00076 -0.00064 0.00180
F31 -0.01078 -0.01912 0.00216
F32 -0.00534 0.00115 -0.01315
F33 0.00197 0.00091 0.00076
F34 0.00679 0.00262 -0.00517
F35 0.00258 -0.00648 -0.00329
F36 -0.00481 0.00351 -0.00096
Ti1 0.00156 0.00399 -0.00992
Ti2 0.00354 -0.00630 -0.01099
Ti3 -0.00298 -0.03262 0.03119
Ti4 -0.00224 0.00495 -0.00724
Ti5 -0.00983 0.01720 0.01064
Ti6 -0.00307 -0.02163 0.05309
Co1 -0.00220 0.00473 -0.01103
Sb1 0.00087 -0.00182 -0.01819
Yb1 -0.00380 0.02618 0.00973
Au1 -0.00275 -0.01344 0.00755

F1 moved by 0.00211 0.00605 -0.01356
F1 0.02066 -0.13841 0.13340
F2 0.00086 0.00138 -0.00135
F3 0.00266 0.00280 -0.00160
F4 0.00356 0.00782 0.00449
F5 0.00124 -0.00072 0.00016
F6 0.00204 -0.00061 -0.02620
F7 -0.00182 0.00162 -0.00091
F8 -0.00201 0.00034 -0.01124
F9 -0.00755 0.01875 0.00658
F10 0.01812 0.00893 -0.00946
F11 -0.00820 -0.00469 -0.00224
F12 0.00272 -0.01554 -0.00784
F13 0.00089 0.00186 0.00051
F14 0.00566 0.00658 0.00711
F15 -0.00988 0.00856 0.00574
F16 0.00059 -0.00343 0.00137
F17 -0.00189 -0.00539 0.00278
F18 -0.01833 -0.00047 0.01223
F19 0.00048 0.00790 -0.00210
F20 -0.01499 0.02307 -0.00787
F21 -0.00249 -0.00549 0.00557
F22 -0.00221 -0.00618 -0.00419
F23 0.02122 0.01513 -0.01404
F24 -0.00006 -0.00006 -0.00270
F25 -0.00437 0.00619 0.00315
F26 -0.00988 0.00928 -0.01513
F27 -0.00115 0.00410 -0.00296
F28 -0.00461 0.02872 -0.00855
F29 -0.01802 -0.01439 -0.00799
F30 -0.00229 -0.00201 -0.00061
F31 0.01099 0.01823 -0.00308
F32 0.00603 0.00277 0.01976
F33 -0.00077 -0.00266 -0.00235
F34 0.00707 0.00574 -0.00564
F35 -0.00205 0.00327 0.00343
F36 -0.00358 0.00117 -0.00365
Ti1 0.00260 0.00807 0.00122
Ti2 0.00341 0.00580 0.00363
Ti3 0.00495 0.02653 -0.03099
Ti4 -0.00379 -0.01081 0.00212
Ti5 0.00179 -0.02443 -0.00175
Ti6 0.00546 0.02882 -0.05442
Co1 -0.00012 -0.00245 0.01337
Sb1 -0.00098 -0.00850 0.01239
Yb1 -0.00086 -0.01719 -0.00722
Au1 -0.00110 0.01001 -0.00293

F2 moved by 0.01500 0.00004 0.00013
F1 0.00002 -0.00203 -0.00070
F2 -0.11628 0.05088 -0.02854
F3 -0.00490 0.00133 0.00060
F4 -0.00258 -0.00031 0.00169
F5 -0.00110 0.00432 -0.00437
F6 -0.00161 0.00010 0.00167
F7 -0.00006 -0.00049 0.00391
F8 -0.00113 -0.00104 -0.00706
F9 -0.00736 0.01758 0.00818
F10 0.01704 0.00743 -0.00671
F11 -0.01024 -0.00681 0.00148
F12 0.00293 -0.01735 -0.00644
F13 0.01662 0.00898 0.01268
F14 0.00272 0.00129 0.00322
F15 0.00059 -0.00223 -0.00104
F16 0.00038 0.00010 0.00516
F17 0.00209 -0.01841 0.00121
F18 -0.00525 0.00025 -0.00299
F19 -0.00028 0.00268 -0.00264
F20 0.00025 -0.00289 0.00011
F21 -0.00098 -0.01002 0.01247
F22 0.00032 -0.00145 -0.00175
F23 0.00599 -0.00081 0.00002
F24 0.02692 -0.00676 -0.01307
F25 -0.00105 0.00138 0.00027
F26 0.00054 0.00053 -0.00075
F27 0.01362 -0.00561 0.00989
F28 0.00166 0.00071 -0.00096
F29 -0.00125 -0.00232 -0.00039
F30 -0.00035 0.00987 -0.00419
F31 -0.00085 -0.00196 -0.00011
F32 0.00016 0.00192 0.00304
F33 0.00996 -0.00122 0.01153
F34 0.00634 0.00351 -0.00416
F35 -0.00031 -0.00128 0.00183
F36 -0.00319 0.00340 -0.00228
Ti1 0.01743 0.02934 -0.02374
Ti2 -0.00323 -0.00947 0.00015
Ti3 0.00100 -0.00111 -0.00067
Ti4 0.04946 -0.05660 0.02849
Ti5 -0.00355 -0.00353 -0.00002
Ti6 0.00251 0.00507 0.00174
Co1 -0.00125 0.00093 0.00111
Sb1 -0.00019 -0.00059 -0.00122
Yb1 -0.00430 0.00655 -0.00397
Au1 -0.00724 -0.00382 0.00735

F2 moved by -0.01500 -0.00004 -0.00013
F1 -0.00017 -0.00089 -0.00154
F2 0.11679 -0.04722 0.02599
F3 0.00785 -0.00211 -0.00204
F4 0.00843 0.01275 0.00915
F5 0.00079 -0.00239 0.00763
F6 -0.00224 0.00187 0.00295
F7 -0.00005 0.00023 0.00422
F8 -0.00144 0.00100 -0.00654
F9 -0.00809 0.01980 0.00855
F10 0.01770 0.00924 -0.00610
F11 -0.01024 -0.00590 0.00233
F12 0.00231 -0.01432 -0.00466
F13 -0.01565 -0.00861 -0.01295
F14 0.00089 0.00039 0.00037
F15 0.00002 -0.00079 -0.00170
F16 -0.00031 -0.00129 0.00451
F17 -0.00739 0.00991 0.00733
F18 -0.00534 0.00012 -0.00370
F19 -0.00080 0.00227 -0.00398
F20 -0.00067 0.00028 -0.00128
F21 -0.00402 -0.00193 0.00120
F22 -0.00134 -0.00419 -0.00134
F23 0.00626 -0.00089 -0.00041
F24 -0.02903 0.00493 0.01405
F25 -0.00036 0.00129 -0.00190
F26 0.00034 0.00028 -0.00135
F27 -0.01202 0.00622 -0.01033
F28 0.00177 0.00009 -0.00136
F29 -0.00022 -0.00047 0.00058
F30 -0.00268 -0.01233 0.00535
F31 0.00076 0.00061 -0.00081
F32 0.00054 0.00172 0.00364
F33 -0.00879 -0.00037 -0.01334
F34 0.00751 0.00485 -0.00663
F35 0.00085 -0.00197 -0.00168
F36 -0.00518 0.00126 -0.00234
Ti1 -0.01368 -0.01742 0.01493
Ti2 0.01031 0.00885 -0.00752
Ti3 0.00045 -0.00058 0.00039
Ti4 -0.05355 0.04733 -0.03133
Ti5 -0.00450 -0.00365 0.00885
Ti6 0.00215 -0.00262 0.00228
Co1 -0.00107 0.00141 0.00123
Sb1 0.00011 -0.00961 -0.00466
Yb1 -0.00038 0.00263 0.00655
Au1 0.00337 0.00024 -0.00255

F2 moved by -0.00137 0.01494 0.00004
F1 -0.00033 0.00004 -0.00202
F2 0.05837 -0.17558 0.07150
F3 0.00816 0.00794 -0.02297
F4 -0.00206 0.03344 0.00600
F5 0.00995 -0.01002 -0.00720
F6 -0.00314 0.00381 0.00451
F7 -0.00016 0.00153 0.00424
F8 -0.00140 0.00315 -0.00599
F9 -0.00813 0.02291 0.00850
F10 0.01836 0.01223 -0.00560
F11 -0.00999 -0.00435 0.00284
F12 0.00172 -0.01094 -0.00304
F13 -0.00632 -0.01802 -0.00433
F14 -0.00129 -0.00024 -0.00328
F15 -0.00058 0.00062 -0.00207
F16 0.00016 -0.00244 0.00489
F17 -0.01982 0.02128 0.01368
F18 -0.00600 0.00001 -0.00303
F19 -0.00145 0.00208 -0.00542
F20 -0.00169 0.00395 -0.00270
F21 -0.00159 0.01042 -0.01666
F22 -0.00176 -0.00541 -0.00068
F23 0.00629 -0.00084 -0.00045
F24 -0.02035 -0.00419 0.02017
F25 0.00021 0.00102 -0.00400
F26 0.00027 0.00035 -0.00127
F27 -0.01923 0.01306 -0.01994
F28 0.00174 -0.00035 -0.00176
F29 0.00127 0.00175 0.00160
F30 0.01527 0.01594 0.00052
F31 0.00232 0.00298 -0.00120
F32 0.00072 0.00119 0.00396
F33 -0.01248 -0.00954 -0.01219
F34 0.00875 0.00586 -0.00900
F35 0.00223 -0.00278 -0.00437
F36 -0.00180 -0.00054 0.00014
Ti1 0.00353 0.02981 0.00848
Ti2 0.00265 0.02242 -0.01365
Ti3 0.00110 -0.00040 0.00022
Ti4 -0.02211 0.06499 -0.01837
Ti5 -0.00459 -0.00322 0.01754
Ti6 0.00207 -0.01042 0.00205
Co1 -0.00076 0.00024 0.00080
Sb1 -0.00088 -0.02262 -0.00745
Yb1 -0.00122 -0.00316 0.01684
Au1 0.00402 0.00207 -0.00986

F2 moved by 0.00137 -0.01494 -0.00004
F1 0.00018 -0.00297 -0.00020
F2 -0.06032 0.17583 -0.07252
F3 -0.00528 -0.00874 0.02187
F4 0.00829 -0.02214 0.00495
F5 -0.01015 0.01167 0.01060
F6 -0.00071 -0.00184 0.00014
F7 0.00005 -0.00176 0.00387
F8 -0.00117 -0.00315 -0.00759
F9 -0.00732 0.01452 0.00822
F10 0.01640 0.00448 -0.00721
F11 -0.01048 -0.00833 0.00096
F12 0.00351 -0.02066 -0.00806
F13 0.00669 0.01818 0.00340
F14 0.00489 0.00192 0.00685
F15 0.00118 -0.00364 -0.00067
F16 -0.00009 0.00122 0.00483
F17 0.01378 -0.02893 -0.00489
F18 -0.00459 0.00035 -0.00369
F19 0.00036 0.00288 -0.00124
F20 0.00127 -0.00655 0.00154
F21 -0.00333 -0.02178 0.02965
F22 0.00076 -0.00020 -0.00237
F23 0.00598 -0.00086 0.00005
F24 0.01779 0.00298 -0.01887
F25 -0.00161 0.00165 0.00234
F26 0.00060 0.00048 -0.00083
F27 0.02092 -0.01266 0.01966
F28 0.00168 0.00118 -0.00059
F29 -0.00274 -0.00454 -0.00140
F30 -0.01769 -0.01817 0.00066
F31 -0.00241 -0.00434 0.00028
F32 -0.00002 0.00242 0.00269
F33 0.01359 0.00762 0.01054
F34 0.00512 0.00251 -0.00183
F35 -0.00167 -0.00045 0.00447
F36 -0.00654 0.00520 -0.00469
Ti1 0.00066 -0.01415 -0.01983
Ti2 0.00432 -0.02287 0.00589
Ti3 0.00035 -0.00129 -0.00043
Ti4 0.02069 -0.07507 0.01663
Ti5 -0.00346 -0.00400 -0.00857
Ti6 0.00260 0.01289 0.00191
Co1 -0.00155 0.00202 0.00156
Sb1 0.00078 0.01219 0.00156
Yb1 -0.00347 0.01229 -0.01421
Au1 -0.00780 -0.00537 0.01454

F2 moved by -0.00211 -0.00605 0.01356
F1 0.00018 -0.00244 0.00015
F2 -0.02762 0.12530 -0.11371
F3 -0.00324 -0.02079 0.02932
F4 0.00303 -0.00948 -0.00242
F5 -0.01867 0.00466 0.02646
F6 -0.00109 -0.00085 0.00062
F7 0.00001 -0.00123 0.00401
F8 -0.00147 -0.00211 -0.00826
F9 -0.00738 0.01513 0.00785
F10 0.01669 0.00528 -0.00747
F11 -0.01030 -0.00763 0.00095
F12 0.00324 -0.01912 -0.00790
F13 0.01644 0.01521 0.00762
F14 0.00514 0.00178 0.00747
F15 0.00097 -0.00322 -0.00010
F16 -0.00061 0.00089 0.00705
F17 0.00894 -0.01445 -0.01035
F18 -0.00563 0.00050 -0.00219
F19 0.00046 0.00312 -0.00091
F20 0.00113 -0.00604 0.00096
F21 -0.00375 -0.01974 0.02899
F22 0.00142 0.00160 -0.00134
F23 0.00506 -0.00066 0.00140
F24 0.00251 0.00798 -0.01899
F25 -0.00154 0.00130 0.00277
F26 0.00141 0.00090 0.00104
F27 0.01543 -0.00954 0.01633
F28 0.00187 0.00058 -0.00004
F29 -0.00183 -0.00303 -0.00083
F30 -0.01502 -0.01472 -0.00571
F31 -0.00208 -0.00383 0.00026
F32 0.00073 0.00312 0.00519
F33 0.01516 0.00241 0.01211
F34 0.00473 0.00193 -0.00120
F35 -0.00198 -0.00099 0.00516
F36 -0.00578 0.00588 -0.00304
Ti1 -0.00193 -0.00578 0.00276
Ti2 0.00695 -0.02359 -0.00055
Ti3 0.00056 -0.00274 -0.00623
Ti4 0.00774 -0.04535 0.03366
Ti5 -0.00340 -0.00267 -0.01059
Ti6 0.00219 0.00987 0.00083
Co1 -0.00179 0.00031 -0.00032
Sb1 0.00080 0.00791 0.00246
Yb1 -0.00156 0.01392 -0.01416
Au1 -0.00609 -0.00952 0.01089

F2 moved by 0.00211 0.00605 -0.01356
F1 -0.00034 -0.00043 -0.00241
F2 0.02725 -0.12660 0.11491
F3 0.00603 0.01882 -0.02953
F4 0.00293 0.02191 0.01316
F5 0.01919 -0.00286 -0.02429
F6 -0.00278 0.00285 0.00403
F7 -0.00009 0.00106 0.00409
F8 -0.00109 0.00211 -0.00531
F9 -0.00809 0.02236 0.00892
F10 0.01810 0.01146 -0.00532
F11 -0.01021 -0.00506 0.00286
F12 0.00199 -0.01250 -0.00318
F13 -0.01581 -0.01501 -0.00845
F14 -0.00180 0.00015 -0.00415
F15 -0.00049 0.00074 -0.00258
F16 0.00070 -0.00214 0.00264
F17 -0.01451 0.00577 0.01930
F18 -0.00495 -0.00013 -0.00454
F19 -0.00157 0.00184 -0.00569
F20 -0.00182 0.00359 -0.00200
F21 -0.00113 0.00819 -0.01607
F22 -0.00248 -0.00720 -0.00170
F23 0.00727 -0.00100 -0.00178
F24 -0.00543 -0.00925 0.02057
F25 -0.00013 0.00125 -0.00410
F26 -0.00050 -0.00015 -0.00316
F27 -0.01418 0.01057 -0.01709
F28 0.00152 0.00032 -0.00231
F29 0.00035 0.00025 0.00104
F30 0.01231 0.01224 0.00723
F31 0.00159 0.00227 -0.00144
F32 -0.00003 0.00051 0.00145
F33 -0.01434 -0.00418 -0.01397
F34 0.00913 0.00645 -0.00962
F35 0.00251 -0.00213 -0.00464
F36 -0.00253 -0.00127 -0.00149
Ti1 0.00599 0.02204 -0.01401
Ti2 -0.00017 0.02346 -0.00733
Ti3 0.00086 0.00092 0.00602
Ti4 -0.01043 0.03658 -0.03737
Ti5 -0.00457 -0.00455 0.01951
Ti6 0.00258 -0.00752 0.00312
Co1 -0.00054 0.00195 0.00266
Sb1 -0.00088 -0.01842 -0.00844
Yb1 -0.00165 -0.00540 0.01663
Au1 0.00225 0.00615 -0.00614

F3 moved by 0.01500 0.00004 0.00013
F1 -0.00040 -0.00025 -0.00192
F2 -0.00495 0.00599 -0.00335
F3 -0.12953 -0.01173 0.09584
F4 -0.00396 -0.00242 -0.00044
F5 -0.00067 0.00216 0.00057
F6 -0.00298 0.00287 0.00398
F7 -0.00039 -0.00040 0.00295
F8 -0.00104 -0.00034 -0.00590
F9 -0.00770 0.01868 0.00798
F10 0.01737 0.00808 -0.00627
F11 -0.01014 -0.00691 0.00108
F12 0.00303 -0.01761 -0.00593
F13 0.01372 0.01496 0.00203
F14 -0.00168 -0.00173 0.00460
F15 -0.00329 0.00296 -0.00120
F16 0.00034 0.00079 0.00088
F17 -0.00325 -0.00337 0.00517
F18 -0.00628 -0.00008 -0.00173
F19 -0.00152 0.00004 -0.00565
F20 -0.00361 0.00170 0.00095
F21 -0.00240 -0.00432 0.00481
F22 -0.00123 -0.00433 -0.00314
F23 0.00665 -0.00124 -0.00110
F24 0.01394 0.00521 -0.02129
F25 0.00222 -0.00007 -0.00631
F26 -0.00023 -0.00015 -0.00237
F27 0.04395 -0.01019 0.01213
F28 0.00230 -0.00234 -0.00126
F29 0.00128 0.00139 0.00136
F30 -0.00153 -0.00041 0.00055
F31 0.00561 0.00416 0.00167
F32 0.00001 0.00068 0.00325
F33 0.00136 0.00068 -0.00181
F34 0.00863 0.00547 -0.00782
F35 0.00845 -0.00371 -0.00803
F36 -0.00397 0.00203 -0.00369
Ti1 0.00233 -0.00077 -0.00137
Ti2 0.00316 -0.00262 0.01010
Ti3 0.00214 0.00187 0.00133
Ti4 0.06533 0.00120 -0.07516
Ti5 -0.00817 -0.00086 0.01395
Ti6 0.00200 -0.00706 -0.00180
Co1 -0.00078 0.00348 0.00430
Sb1 -0.00021 -0.00235 -0.00209
Yb1 -0.00004 0.00670 -0.00761
Au1 -0.00389 -0.00584 -0.00222

F3 moved by -0.01500 -0.00004 -0.00013
F1 0.00026 -0.00267 -0.00033
F2 0.00774 -0.00602 0.00321
F3 0.12875 0.01142 -0.09195
F4 0.00967 0.01474 0.01149
F5 0.00051 -0.00027 0.00263
F6 -0.00088 -0.00089 0.00066
F7 0.00028 0.00014 0.00517
F8 -0.00152 0.00031 -0.00768
F9 -0.00775 0.01872 0.00875
F10 0.01738 0.00862 -0.00653
F11 -0.01034 -0.00579 0.00274
F12 0.00220 -0.01405 -0.00517
F13 -0.01288 -0.01442 -0.00274
F14 0.00516 0.00343 -0.00121
F15 0.00395 -0.00601 -0.00156
F16 -0.00026 -0.00199 0.00877
F17 -0.00216 -0.00527 0.00342
F18 -0.00433 0.00043 -0.00495
F19 0.00043 0.00490 -0.00100
F20 0.00316 -0.00408 -0.00216
F21 -0.00254 -0.00749 0.00868
F22 0.00020 -0.00134 0.00005
F23 0.00562 -0.00048 0.00068
F24 -0.01639 -0.00653 0.02243
F25 -0.00366 0.00277 0.00469
F26 0.00110 0.00095 0.00025
F27 -0.04238 0.01040 -0.01277
F28 0.00111 0.00312 -0.00108
F29 -0.00274 -0.00416 -0.00116
F30 -0.00152 -0.00224 0.00064
F31 -0.00573 -0.00552 -0.00259
F32 0.00069 0.00290 0.00339
F33 -0.00012 -0.00238 0.00024
F34 0.00523 0.00290 -0.00302
F35 -0.00804 0.00050 0.00832
F36 -0.00441 0.00262 -0.00091
Ti1 0.00182 0.01278 -0.00742
Ti2 0.00380 0.00210 -0.01752
Ti3 -0.00066 -0.00350 -0.00153
Ti4 -0.06700 -0.00660 0.06396
Ti5 0.00026 -0.00629 -0.00495
Ti6 0.00269 0.00942 0.00587
Co1 -0.00152 -0.00113 -0.00194
Sb1 0.00012 -0.00792 -0.00382
Yb1 -0.00533 0.00158 0.01099
Au1 0.00001 0.00230 0.00695

F3 moved by -0.00137 0.01494 0.00004
F1 -0.00069 0.00231 -0.00295
F2 0.00391 0.00793 -0.01784
F3 0.00302 -0.07355 0.01485
F4 -0.00390 0.00332 0.01551
F5 0.00091 0.00055 -0.00005
F6 -0.00324 0.00363 0.00377
F7 -0.00001 -0.00018 0.00421
F8 -0.00106 0.00049 -0.00601
F9 -0.00779 0.01921 0.00840
F10 0.01746 0.00876 -0.00608
F11 -0.01036 -0.00644 0.00216
F12 0.00259 -0.01578 -0.00504
F13 0.00859 0.00582 -0.00228
F14 -0.00354 -0.00193 -0.00858
F15 -0.00090 0.00034 -0.00220
F16 0.00015 -0.00024 0.00338
F17 -0.00280 -0.00341 0.00403
F18 -0.00585 0.00060 -0.00219
F19 -0.00117 0.00078 -0.00435
F20 -0.00360 0.01703 -0.00295
F21 -0.00237 -0.00444 0.00469
F22 -0.00079 -0.00345 -0.00175
F23 0.00568 -0.00078 0.00040
F24 -0.00157 0.00093 -0.00048
F25 0.00244 -0.00096 -0.00608
F26 0.00094 0.00051 -0.00019
F27 0.00107 -0.00498 0.00688
F28 0.00256 -0.00205 -0.00033
F29 0.00196 0.00288 0.00122
F30 -0.00150 -0.00046 0.00008
F31 0.00410 0.00382 0.00078
F32 0.00146 0.00526 0.00735
F33 -0.00015 -0.00122 -0.00193
F34 0.00732 0.00414 -0.00656
F35 0.00010 -0.00598 0.00043
F36 -0.00413 0.00199 -0.00244
Ti1 0.00229 -0.00011 0.00236
Ti2 0.00312 0.00137 -0.00022
Ti3 -0.00015 -0.00413 -0.00563
Ti4 -0.02010 0.02211 0.01394
Ti5 -0.00414 0.00399 0.00800
Ti6 0.00330 -0.01294 0.00450
Co1 -0.00108 0.00218 0.00096
Sb1 -0.00018 -0.00633 -0.00470
Yb1 0.01037 0.03839 -0.01723
Au1 -0.00225 -0.00903 0.00015

F3 moved by 0.00137 -0.01494 -0.00004
F1 0.00055 -0.00524 0.00073
F2 -0.00094 -0.00792 0.01721
F3 0.00178 0.07348 -0.01814
F4 0.00994 0.00918 -0.00472
F5 -0.00103 0.00130 0.00324
F6 -0.00060 -0.00167 0.00085
F7 -0.00009 -0.00007 0.00394
F8 -0.00151 -0.00050 -0.00760
F9 -0.00765 0.01820 0.00834
F10 0.01730 0.00795 -0.00673
F11 -0.01011 -0.00625 0.00168
F12 0.00263 -0.01582 -0.00604
F13 -0.00785 -0.00566 0.00149
F14 0.00714 0.00368 0.01220
F15 0.00148 -0.00333 -0.00055
F16 -0.00008 -0.00099 0.00636
F17 -0.00261 -0.00524 0.00454
F18 -0.00474 -0.00024 -0.00451
F19 0.00010 0.00420 -0.00227
F20 0.00326 -0.02028 0.00179
F21 -0.00257 -0.00740 0.00881
F22 -0.00021 -0.00218 -0.00131
F23 0.00656 -0.00093 -0.00078
F24 -0.00139 -0.00243 0.00226
F25 -0.00390 0.00367 0.00456
F26 -0.00005 0.00032 -0.00188
F27 0.00030 0.00580 -0.00756
F28 0.00086 0.00285 -0.00199
F29 -0.00344 -0.00569 -0.00103
F30 -0.00155 -0.00220 0.00111
F31 -0.00423 -0.00523 -0.00170
F32 -0.00074 -0.00157 -0.00062
F33 0.00135 -0.00053 0.00037
F34 0.00653 0.00422 -0.00423
F35 0.00042 0.00278 -0.00031
F36 -0.00426 0.00268 -0.00213
Ti1 0.00186 0.01220 -0.01110
Ti2 0.00385 -0.00180 -0.00754
Ti3 0.00157 0.00241 0.00528
Ti4 0.01337 -0.02737 -0.01831
Ti5 -0.00389 -0.01122 0.00086
Ti6 0.00134 0.01545 -0.00053
Co1 -0.00124 0.00013 0.00133
Sb1 0.00010 -0.00404 -0.00122
Yb1 -0.01600 -0.03020 0.02118
Au1 -0.00158 0.00555 0.00467

F3 moved by -0.00211 -0.00605 0.01356
F1 0.00047 -0.00392 0.00040
F2 0.00265 -0.02425 0.02767
F3 0.10799 0.05636 -0.17782
F4 0.00179 0.02215 0.01981
F5 -0.00032 -0.00051 0.00474
F6 0.00008 -0.00269 -0.00082
F7 0.00062 0.00030 0.00625
F8 -0.00173 0.00050 -0.00845
F9 -0.00776 0.01861 0.00919
F10 0.01734 0.00869 -0.00664
F11 -0.01051 -0.00543 0.00351
F12 0.00182 -0.01267 -0.00485
F13 -0.01164 -0.01418 -0.00681
F14 0.01812 -0.00329 0.03129
F15 0.00462 -0.00786 -0.00166
F16 -0.00047 -0.00281 0.01148
F17 -0.00110 -0.00657 0.00224
F18 -0.00359 0.00058 -0.00609
F19 0.00195 0.00813 0.00162
F20 0.00370 -0.01332 -0.00343
F21 -0.00271 -0.00960 0.01170
F22 0.00065 -0.00030 0.00107
F23 0.00534 -0.00015 0.00112
F24 -0.01555 -0.00828 0.02770
F25 -0.00404 0.00307 0.00732
F26 0.00138 0.00143 0.00092
F27 -0.02021 0.01281 -0.02303
F28 0.00042 0.00678 -0.00120
F29 -0.00457 -0.00684 -0.00214
F30 -0.00222 -0.00352 0.00046
F31 -0.00998 -0.01034 -0.00430
F32 0.00005 0.00284 0.00183
F33 0.00050 -0.00254 0.00153
F34 0.00442 0.00230 0.00003
F35 -0.00822 0.00259 0.00803
F36 -0.00415 0.00276 -0.00016
Ti1 0.00142 0.02300 -0.01530
Ti2 0.00413 0.00201 -0.02486
Ti3 -0.00076 -0.00610 -0.00059
Ti4 -0.05542 -0.01116 0.08263
Ti5 -0.00512 -0.01407 -0.01692
Ti6 0.00316 0.01843 0.00751
Co1 -0.00183 -0.00312 -0.00445
Sb1 0.00032 -0.00989 -0.00490
Yb1 -0.01067 -0.01587 0.03414
Au1 -0.00040 0.00598 0.01028

F3 moved by 0.00211 0.00605 -0.01356
F1 -0.00063 0.00103 -0.00265
F2 0.00020 0.02507 -0.02898
F3 -0.11028 -0.05434 0.18015
F4 0.00413 -0.01013 -0.00902
F5 0.00019 0.00239 -0.00156
F6 -0.00394 0.00467 0.00546
F7 -0.00072 -0.00055 0.00190
F8 -0.00083 -0.00052 -0.00512
F9 -0.00770 0.01884 0.00758
F10 0.01743 0.00802 -0.00616
F11 -0.01001 -0.00728 0.00035
F12 0.00341 -0.01898 -0.00622
F13 0.01233 0.01439 0.00622
F14 -0.01428 0.00506 -0.02711
F15 -0.00412 0.00538 -0.00101
F16 0.00055 0.00160 -0.00181
F17 -0.00436 -0.00206 0.00643
F18 -0.00699 -0.00021 -0.00064
F19 -0.00301 -0.00312 -0.00817
F20 -0.00438 0.01094 0.00228
F21 -0.00223 -0.00223 0.00179
F22 -0.00168 -0.00537 -0.00419
F23 0.00695 -0.00156 -0.00156
F24 0.01288 0.00703 -0.02658
F25 0.00228 -0.00047 -0.00852
F26 -0.00050 -0.00063 -0.00306
F27 0.02153 -0.01167 0.02228
F28 0.00296 -0.00587 -0.00116
F29 0.00307 0.00403 0.00233
F30 -0.00079 0.00089 0.00078
F31 0.00921 0.00854 0.00303
F32 0.00063 0.00073 0.00475
F33 0.00073 0.00082 -0.00309
F34 0.00941 0.00606 -0.01079
F35 0.00859 -0.00557 -0.00742
F36 -0.00422 0.00189 -0.00443
Ti1 0.00273 -0.01109 0.00650
Ti2 0.00281 -0.00245 0.01736
Ti3 0.00220 0.00436 0.00053
Ti4 0.05689 0.00503 -0.09401
Ti5 -0.00288 0.00669 0.02565
Ti6 0.00169 -0.01601 -0.00346
Co1 -0.00049 0.00546 0.00679
Sb1 -0.00039 -0.00045 -0.00109
Yb1 0.00504 0.02104 -0.02877
Au1 -0.00346 -0.00938 -0.00553

F4 moved by 0.01500 0.00004 0.00013
F1 -0.00023 -0.00080 -0.00146
F2 -0.00403 -0.00563 -0.00361
F3 -0.00529 -0.00795 -0.00619
F4 -0.10831 -0.12546 -0.07609
F5 0.00013 0.00049 0.00080
F6 -0.00219 0.00160 0.00222
F7 0.00020 0.00001 0.00487
F8 -0.00081 0.00110 -0.00695
F9 -0.00779 0.01974 0.00867
F10 0.01725 0.00933 -0.00629
F11 -0.00912 -0.00412 0.00429
F12 0.01714 -0.01932 -0.00742
F13 0.01122 0.01453 0.00469
F14 0.00192 0.00090 0.00211
F15 0.00065 -0.00170 -0.00185
F16 0.00009 -0.00066 0.00453
F17 -0.00181 -0.00409 0.00297
F18 -0.00623 0.00036 -0.00178
F19 -0.00027 0.00321 -0.00253
F20 -0.00167 0.00161 -0.00472
F21 -0.00247 -0.00531 0.00633
F22 -0.00125 -0.00410 -0.00170
F23 0.00558 -0.00084 0.00061
F24 0.01344 0.01260 -0.01070
F25 -0.00079 0.00125 -0.00057
F26 0.00095 0.00047 0.00016
F27 0.01122 -0.00176 0.01028
F28 0.00170 0.00034 -0.00083
F29 0.00018 0.00012 0.00026
F30 -0.00220 -0.00101 -0.00016
F31 -0.00062 -0.00140 -0.00053
F32 0.00071 0.00211 0.00439
F33 0.00079 -0.00087 -0.00175
F34 0.00676 0.00409 -0.00506
F35 0.00016 -0.00179 0.00123
F36 -0.00084 -0.00012 -0.00054
Ti1 0.00204 0.00511 -0.00235
Ti2 0.00055 0.00349 0.00242
Ti3 0.00145 -0.00186 -0.00317
Ti4 0.07460 0.12069 0.08200
Ti5 -0.00383 -0.00375 0.00240
Ti6 0.00314 -0.00156 0.00452
Co1 -0.00071 0.00124 -0.00182
Sb1 -0.00226 -0.01039 -0.00498
Yb1 -0.00552 0.00727 0.00149
Au1 -0.00361 -0.00715 0.00184

F4 moved by -0.01500 -0.00004 -0.00013
F1 0.00008 -0.00212 -0.00078
F2 0.00700 0.00559 0.00323
F3 0.00835 0.00703 0.00481
F4 0.11422 0.13403 0.08483
F5 -0.00028 0.00139 0.00240
F6 -0.00166 0.00037 0.00241
F7 -0.00032 -0.00027 0.00325
F8 -0.00176 -0.00114 -0.00663
F9 -0.00766 0.01766 0.00806
F10 0.01749 0.00736 -0.00651
F11 -0.01132 -0.00859 -0.00048
F12 -0.01172 -0.01265 -0.00388
F13 -0.01060 -0.01452 -0.00548
F14 0.00168 0.00078 0.00146
F15 -0.00005 -0.00131 -0.00090
F16 -0.00001 -0.00055 0.00514
F17 -0.00362 -0.00456 0.00565
F18 -0.00434 0.00001 -0.00494
F19 -0.00082 0.00175 -0.00410
F20 0.00129 -0.00418 0.00351
F21 -0.00247 -0.00652 0.00715
F22 0.00022 -0.00156 -0.00137
F23 0.00668 -0.00087 -0.00102
F24 -0.01594 -0.01360 0.01197
F25 -0.00062 0.00142 -0.00107
F26 -0.00008 0.00034 -0.00227
F27 -0.00970 0.00248 -0.01061
F28 0.00172 0.00047 -0.00150
F29 -0.00165 -0.00291 -0.00006
F30 -0.00083 -0.00163 0.00137
F31 0.00053 0.00005 -0.00040
F32 -0.00001 0.00152 0.00228
F33 0.00045 -0.00083 0.00018
F34 0.00711 0.00428 -0.00576
F35 0.00039 -0.00146 -0.00111
F36 -0.00757 0.00480 -0.00410
Ti1 0.00210 0.00690 -0.00645
Ti2 0.00648 -0.00399 -0.00994
Ti3 -0.00002 0.00016 0.00294
Ti4 -0.08129 -0.12248 -0.08458
Ti5 -0.00423 -0.00345 0.00652
Ti6 0.00153 0.00399 -0.00050
Co1 -0.00160 0.00109 0.00416
Sb1 0.00222 0.00016 -0.00090
Yb1 0.00082 0.00189 0.00112
Au1 -0.00022 0.00370 0.00292

F4 moved by -0.00137 0.01494 0.00004
F1 -0.00043 0.00028 -0.00208
F2 -0.00469 0.02821 -0.00612
F3 -0.00661 -0.00357 0.01467
F4 -0.11873 -0.25516 -0.14405
F5 0.00131 -0.00018 -0.00057
F6 -0.00246 0.00258 0.00200
F7 0.00102 0.00025 0.00696
F8 -0.00104 0.00333 -0.00790
F9 -0.00802 0.02161 0.00924
F10 0.01725 0.01135 -0.00583
F11 -0.00877 -0.00192 0.00885
F12 -0.00390 -0.00998 -0.00123
F13 0.01185 0.02596 0.00784
F14 0.00244 0.00042 0.00306
F15 0.00112 -0.00198 -0.00287
F16 0.00002 -0.00085 0.00411
F17 -0.00234 -0.00243 0.00282
F18 -0.00699 0.00061 -0.00050
F19 0.00015 0.00426 -0.00158
F20 0.00027 0.00540 -0.01238
F21 -0.00234 -0.00303 0.00418
F22 -0.00257 -0.00659 -0.00117
F23 0.00495 -0.00085 0.00154
F24 0.01320 0.00401 -0.01239
F25 -0.00079 0.00116 -0.00051
F26 0.00153 0.00042 0.00139
F27 0.00614 -0.01150 0.00302
F28 0.00172 0.00036 -0.00041
F29 0.00146 0.00199 0.00046
F30 -0.00147 0.00072 -0.00079
F31 -0.00109 -0.00178 -0.00111
F32 0.00110 0.00279 0.00578
F33 -0.00052 -0.00158 -0.00297
F34 0.00668 0.00416 -0.00482
F35 -0.00020 -0.00229 0.00168
F36 -0.00201 -0.00056 -0.00249
Ti1 0.00218 -0.00495 0.00657
Ti2 0.00221 0.00836 0.00438
Ti3 0.00192 -0.00345 -0.00652
Ti4 0.10859 0.21249 0.13481
Ti5 -0.00421 -0.00434 0.00049
Ti6 0.00349 -0.00609 0.00877
Co1 -0.00073 0.00218 -0.00564
Sb1 -0.00198 -0.02132 -0.00991
Yb1 -0.00349 0.01339 0.00079
Au1 -0.00522 -0.01184 0.00044

F4 moved by 0.00137 -0.01494 -0.00004
F1 0.00029 -0.00320 -0.00015
F2 0.00739 -0.02724 0.00566
F3 0.00950 0.00254 -0.01597
F4 0.11604 0.25737 0.14542
F5 -0.00142 0.00200 0.00373
F6 -0.00140 -0.00060 0.00264
F7 -0.00113 -0.00049 0.00116
F8 -0.00155 -0.00337 -0.00569
F9 -0.00742 0.01579 0.00749
F10 0.01753 0.00534 -0.00700
F11 -0.01177 -0.01084 -0.00518
F12 0.00924 -0.02155 -0.00988
F13 -0.01113 -0.02545 -0.00850
F14 0.00115 0.00126 0.00051
F15 -0.00053 -0.00101 0.00014
F16 0.00005 -0.00038 0.00561
F17 -0.00308 -0.00621 0.00575
F18 -0.00361 -0.00025 -0.00619
F19 -0.00123 0.00069 -0.00506
F20 -0.00075 -0.00802 0.01139
F21 -0.00260 -0.00880 0.00928
F22 0.00154 0.00096 -0.00186
F23 0.00729 -0.00085 -0.00192
F24 -0.01577 -0.00546 0.01365
F25 -0.00061 0.00150 -0.00114
F26 -0.00064 0.00040 -0.00348
F27 -0.00469 0.01201 -0.00358
F28 0.00170 0.00043 -0.00191
F29 -0.00291 -0.00477 -0.00025
F30 -0.00158 -0.00337 0.00196
F31 0.00102 0.00045 0.00019
F32 -0.00040 0.00084 0.00091
F33 0.00172 -0.00019 0.00138
F34 0.00718 0.00420 -0.00600
F35 0.00075 -0.00096 -0.00156
F36 -0.00631 0.00519 -0.00206
Ti1 0.00197 0.01699 -0.01518
Ti2 0.00473 -0.00870 -0.01203
Ti3 -0.00047 0.00175 0.00621
Ti4 -0.10588 -0.20875 -0.13035
Ti5 -0.00385 -0.00284 0.00841
Ti6 0.00117 0.00850 -0.00480
Co1 -0.00159 0.00009 0.00797
Sb1 0.00191 0.01097 0.00406
Yb1 -0.00117 -0.00426 0.00190
Au1 0.00133 0.00831 0.00431

F4 moved by -0.00211 -0.00605 0.01356
F1 0.00022 -0.00275 0.00013
F2 0.00157 -0.00998 -0.00533
F3 0.00036 0.01094 0.01167
F4 -0.00070 -0.00404 -0.04965
F5 0.00076 -0.00054 0.00127
F6 -0.00137 0.00005 0.00160
F7 0.00001 0.00025 0.00429
F8 -0.00171 0.00019 -0.00808
F9 -0.00763 0.01885 0.00821
F10 0.01755 0.00856 -0.00692
F11 -0.00897 -0.00377 0.00308
F12 -0.00022 -0.01330 -0.00679
F13 0.00218 0.00362 0.00377
F14 0.00282 0.00131 0.00336
F15 0.00024 -0.00191 -0.00009
F16 -0.00011 -0.00144 0.00704
F17 -0.00157 -0.00515 0.00261
F18 -0.00561 0.00024 -0.00276
F19 -0.00012 0.00346 -0.00233
F20 -0.00084 -0.01145 0.01122
F21 -0.00251 -0.00659 0.00722
F22 -0.00126 -0.00285 0.00055
F23 0.00540 -0.00074 0.00091
F24 -0.01257 -0.01097 -0.00206
F25 -0.00111 0.00147 0.00022
F26 0.00111 0.00069 0.00043
F27 0.00597 0.00390 0.00284
F28 0.00164 0.00084 -0.00082
F29 -0.00145 -0.00246 -0.00027
F30 -0.00219 -0.00188 -0.00018
F31 -0.00020 -0.00125 -0.00005
F32 0.00057 0.00216 0.00409
F33 -0.00030 -0.00241 -0.00098
F34 0.00645 0.00372 -0.00446
F35 -0.00047 -0.00120 0.00150
F36 -0.00180 0.00102 0.00008
Ti1 0.00209 0.01074 -0.00324
Ti2 0.00367 0.00448 -0.00945
Ti3 0.00089 -0.00123 -0.00346
Ti4 0.00745 0.01180 0.03296
Ti5 -0.00388 -0.00442 0.00038
Ti6 0.00080 0.00713 -0.00081
Co1 -0.00135 -0.00073 -0.00170
Sb1 -0.00052 -0.00774 -0.00024
Yb1 -0.00070 0.00567 -0.00413
Au1 -0.00265 -0.00226 0.00436

F4 moved by 0.00211 0.00605 -0.01356
F1 -0.00038 -0.00012 -0.00238
F2 0.00134 0.01008 0.00514
F3 0.00246 -0.01191 -0.01265
F4 0.00785 0.01840 0.06196
F5 -0.00093 0.00245 0.00195
F6 -0.00250 0.00194 0.00305
F7 -0.00010 -0.00047 0.00382
F8 -0.00086 -0.00023 -0.00549
F9 -0.00783 0.01858 0.00854
F10 0.01723 0.00814 -0.00589
F11 -0.01155 -0.00898 0.00072
F12 0.00544 -0.01838 -0.00427
F13 -0.00179 -0.00391 -0.00462
F14 0.00047 0.00069 -0.00011
F15 0.00018 -0.00044 -0.00255
F16 0.00019 0.00024 0.00262
F17 -0.00389 -0.00350 0.00605
F18 -0.00495 0.00014 -0.00399
F19 -0.00099 0.00150 -0.00430
F20 0.00004 0.00860 -0.01168
F21 -0.00243 -0.00526 0.00631
F22 0.00028 -0.00274 -0.00369
F23 0.00690 -0.00094 -0.00130
F24 0.01008 0.00978 0.00364
F25 -0.00062 0.00106 -0.00149
F26 -0.00022 0.00010 -0.00257
F27 -0.00457 -0.00268 -0.00374
F28 0.00176 0.00003 -0.00152
F29 -0.00005 -0.00035 0.00047
F30 -0.00084 -0.00077 0.00142
F31 -0.00035 -0.00033 -0.00116
F32 0.00013 0.00148 0.00257
F33 0.00156 0.00072 -0.00056
F34 0.00740 0.00464 -0.00634
F35 0.00100 -0.00189 -0.00088
F36 -0.00668 0.00369 -0.00475
Ti1 0.00206 0.00127 -0.00566
Ti2 0.00327 -0.00511 0.00189
Ti3 0.00053 -0.00056 0.00328
Ti4 -0.01452 -0.01946 -0.04033
Ti5 -0.00409 -0.00275 0.00844
Ti6 0.00397 -0.00474 0.00468
Co1 -0.00096 0.00304 0.00410
Sb1 0.00045 -0.00252 -0.00570
Yb1 -0.00233 0.00260 0.00657
Au1 -0.00116 -0.00113 0.00041

F5 moved by 0.01500 0.00004 0.00013
F1 -0.00026 -0.00143 -0.00257
F2 0.00063 0.00999 -0.01656
F3 0.00089 0.00046 -0.00063
F4 0.00319 0.00758 0.00704
F5 -0.13980 0.07950 0.03603
F6 -0.00129 -0.00022 0.00102
F7 0.00070 -0.00229 0.00528
F8 -0.00106 -0.00148 -0.00632
F9 -0.00745 0.01649 0.00859
F10 0.01649 0.00627 -0.00637
F11 -0.01127 -0.00862 0.00332
F12 0.00262 -0.01801 -0.00492
F13 0.00109 0.00344 0.00047
F14 0.00180 0.00094 0.00174
F15 0.00056 -0.00177 -0.00280
F16 0.00807 -0.00173 -0.00812
F17 0.01149 -0.00655 -0.01195
F18 -0.00347 0.00011 -0.00555
F19 -0.00043 0.00139 -0.00314
F20 -0.00018 -0.00154 -0.00080
F21 -0.00021 -0.02026 0.01076
F22 -0.00449 -0.01317 -0.00406
F23 0.00745 -0.00157 -0.00221
F24 -0.00056 -0.00959 0.02201
F25 -0.00059 0.00167 -0.00052
F26 -0.00057 -0.00085 -0.00393
F27 0.00027 0.00060 0.00008
F28 0.00193 -0.00031 -0.00131
F29 -0.00201 -0.00328 -0.00119
F30 -0.00882 -0.00011 -0.00062
F31 -0.00037 -0.00098 -0.00090
F32 -0.00059 0.00141 0.00101
F33 0.06458 0.01637 0.01017
F34 0.00702 0.00464 -0.00515
F35 0.00032 -0.00152 -0.00005
F36 0.02270 -0.00903 0.00608
Ti1 0.00656 -0.01556 -0.00769
Ti2 0.02631 -0.03574 -0.03226
Ti3 -0.00047 0.00200 0.00700
Ti4 0.00782 -0.01138 -0.00915
Ti5 -0.00493 -0.00357 0.00333
Ti6 0.00282 0.00348 0.00638
Co1 -0.00065 0.00792 0.00316
Sb1 0.00110 0.00450 -0.00578
Yb1 -0.00234 0.00413 0.00167
Au1 -0.00459 -0.00232 0.00943

F5 moved by -0.01500 -0.00004 -0.00013
F1 0.00011 -0.00148 0.00031
F2 0.00238 -0.00991 0.01620
F3 0.00209 -0.00135 -0.00074
F4 0.00282 0.00486 0.00392
F5 0.13580 -0.07544 -0.03341
F6 -0.00256 0.00220 0.00360
F7 -0.00080 0.00202 0.00286
F8 -0.00150 0.00145 -0.00727
F9 -0.00799 0.02088 0.00814
F10 0.01826 0.01041 -0.00643
F11 -0.00923 -0.00411 0.00052
F12 0.00261 -0.01364 -0.00616
F13 -0.00044 -0.00323 -0.00118
F14 0.00179 0.00074 0.00183
F15 0.00003 -0.00123 0.00005
F16 -0.00787 0.00052 0.01735
F17 -0.01695 -0.00211 0.02048
F18 -0.00710 0.00026 -0.00117
F19 -0.00066 0.00355 -0.00350
F20 -0.00026 -0.00104 -0.00037
F21 -0.00456 0.00852 0.00262
F22 0.00324 0.00745 0.00098
F23 0.00482 -0.00014 0.00178
F24 -0.00229 0.00806 -0.02031
F25 -0.00081 0.00099 -0.00111
F26 0.00144 0.00165 0.00178
F27 0.00114 0.00008 -0.00062
F28 0.00150 0.00108 -0.00102
F29 0.00054 0.00048 0.00138
F30 0.00590 -0.00268 0.00172
F31 0.00029 -0.00036 -0.00003
F32 0.00128 0.00221 0.00565
F33 -0.06328 -0.01765 -0.01135
F34 0.00682 0.00371 -0.00565
F35 0.00023 -0.00173 0.00018
F36 -0.03044 0.01339 -0.01049
Ti1 -0.00378 0.02934 0.00060
Ti2 -0.01504 0.03143 0.02339
Ti3 0.00190 -0.00365 -0.00718
Ti4 -0.01376 0.00554 0.00403
Ti5 -0.00311 -0.00357 0.00554
Ti6 0.00186 -0.00107 -0.00233
Co1 -0.00166 -0.00550 -0.00079
Sb1 -0.00118 -0.01470 -0.00017
Yb1 -0.00234 0.00500 0.00098
Au1 0.00073 -0.00117 -0.00461

F5 moved by -0.00137 0.01494 0.00004
F1 0.00019 -0.00165 0.00078
F2 0.00492 -0.01143 0.00121
F3 0.00278 -0.00079 -0.00221
F4 0.00256 0.00496 0.00312
F5 0.09057 -0.14171 -0.05108
F6 -0.00293 0.00290 0.00437
F7 -0.00145 0.00355 0.00208
F8 -0.00153 0.00235 -0.00725
F9 -0.00834 0.02272 0.00830
F10 0.01859 0.01179 -0.00643
F11 -0.00852 -0.00277 -0.00019
F12 0.00249 -0.01230 -0.00631
F13 -0.00172 -0.00589 -0.00206
F14 0.00142 0.00060 0.00119
F15 -0.00021 -0.00105 0.00045
F16 -0.00596 -0.00399 0.01577
F17 -0.02093 0.00013 0.02830
F18 -0.00782 0.00023 -0.00031
F19 -0.00056 0.00433 -0.00352
F20 -0.00038 -0.00053 -0.00047
F21 -0.01433 0.01965 0.00479
F22 -0.00258 0.02105 0.00535
F23 0.00409 0.00026 0.00290
F24 -0.00558 0.00647 -0.02382
F25 -0.00051 0.00057 -0.00151
F26 0.00197 0.00215 0.00297
F27 0.00040 0.00059 -0.00169
F28 0.00128 0.00179 -0.00114
F29 0.00104 0.00123 0.00196
F30 0.00497 0.00605 0.01654
F31 0.00056 -0.00003 0.00006
F32 0.00162 0.00226 0.00645
F33 -0.02203 -0.02230 -0.00979
F34 0.00783 0.00459 -0.00714
F35 0.00059 -0.00179 -0.00046
F36 -0.01945 0.01651 -0.00864
Ti1 -0.00646 0.06857 0.01171
Ti2 -0.00085 0.03489 0.01746
Ti3 0.00261 -0.00482 -0.00998
Ti4 -0.01092 0.00462 0.01098
Ti5 -0.00415 -0.00456 0.00844
Ti6 0.00183 -0.00256 -0.00394
Co1 -0.00273 -0.00988 -0.00196
Sb1 -0.00153 -0.02152 0.00062
Yb1 -0.00230 0.00452 0.00234
Au1 0.00147 0.00024 -0.00819

F5 moved by 0.00137 -0.01494 -0.00004
F1 -0.00034 -0.00125 -0.00302
F2 -0.00195 0.01154 -0.00188
F3 0.00022 -0.00009 0.00082
F4 0.00345 0.00748 0.00783
F5 -0.09078 0.14186 0.05140
F6 -0.00093 -0.00090 0.00028
F7 0.00135 -0.00382 0.00606
F8 -0.00103 -0.00237 -0.00633
F9 -0.00711 0.01467 0.00842
F10 0.01617 0.00492 -0.00637
F11 -0.01197 -0.00994 0.00403
F12 0.00274 -0.01932 -0.00476
F13 0.00233 0.00603 0.00133
F14 0.00217 0.00108 0.00238
F15 0.00079 -0.00193 -0.00318
F16 0.00604 0.00296 -0.00624
F17 0.01522 -0.00864 -0.01934
F18 -0.00277 0.00013 -0.00638
F19 -0.00054 0.00060 -0.00314
F20 -0.00006 -0.00204 -0.00069
F21 0.00890 -0.03045 0.00862
F22 0.00170 -0.02751 -0.00868
F23 0.00817 -0.00197 -0.00332
F24 0.00299 -0.00787 0.02552
F25 -0.00089 0.00208 -0.00012
F26 -0.00110 -0.00133 -0.00509
F27 0.00100 0.00010 0.00113
F28 0.00215 -0.00102 -0.00118
F29 -0.00249 -0.00399 -0.00175
F30 -0.00782 -0.00864 -0.01502
F31 -0.00064 -0.00130 -0.00099
F32 -0.00092 0.00136 0.00023
F33 0.02300 0.02043 0.00810
F34 0.00601 0.00374 -0.00365
F35 -0.00004 -0.00147 0.00060
F36 0.01129 -0.01220 0.00414
Ti1 0.00771 -0.05321 -0.01708
Ti2 0.01093 -0.03710 -0.02574
Ti3 -0.00118 0.00313 0.00975
Ti4 0.00502 -0.01047 -0.01600
Ti5 -0.00387 -0.00253 0.00046
Ti6 0.00284 0.00491 0.00791
Co1 0.00046 0.01228 0.00434
Sb1 0.00142 0.01119 -0.00656
Yb1 -0.00236 0.00459 0.00031
Au1 -0.00529 -0.00369 0.01289

F5 moved by -0.00211 -0.00605 0.01356
F1 0.00006 -0.00140 -0.00018
F2 -0.00556 -0.00587 0.02329
F3 0.00013 -0.00206 0.00223
F4 0.00244 0.00445 0.00479
F5 0.02047 0.00078 -0.07695
F6 -0.00237 0.00176 0.00315
F7 -0.00039 0.00029 0.00322
F8 -0.00135 0.00023 -0.00722
F9 -0.00752 0.01872 0.00767
F10 0.01752 0.00865 -0.00688
F11 -0.00978 -0.00593 0.00100
F12 0.00280 -0.01624 -0.00631
F13 0.00102 0.00084 0.00077
F14 0.00257 0.00096 0.00321
F15 -0.00017 -0.00116 0.00025
F16 -0.00876 0.00582 0.00743
F17 -0.00606 -0.00412 0.00909
F18 -0.00642 0.00025 -0.00179
F19 -0.00080 0.00206 -0.00354
F20 -0.00009 -0.00183 0.00012
F21 0.00294 -0.01053 -0.00363
F22 0.00090 -0.00093 -0.00403
F23 0.00545 -0.00058 0.00069
F24 0.00917 -0.01108 0.01058
F25 -0.00054 0.00054 0.00031
F26 0.00094 0.00098 0.00023
F27 0.00234 -0.00122 0.00209
F28 0.00195 -0.00034 -0.00063
F29 0.00004 -0.00028 0.00086
F30 -0.00013 0.00571 0.00473
F31 0.00009 -0.00069 0.00018
F32 0.00095 0.00217 0.00502
F33 -0.01122 -0.00361 -0.00963
F34 0.00568 0.00253 -0.00383
F35 -0.00043 -0.00190 0.00166
F36 -0.01177 0.00564 -0.00381
Ti1 -0.00996 0.02071 0.03676
Ti2 0.01691 -0.01353 0.01886
Ti3 0.00134 -0.00195 -0.00465
Ti4 -0.00570 0.00593 -0.01089
Ti5 -0.00315 -0.00024 0.00067
Ti6 0.00223 0.00014 -0.00189
Co1 -0.00117 -0.00062 0.00122
Sb1 -0.00059 -0.00575 0.00020
Yb1 -0.00235 0.00616 -0.00331
Au1 -0.00166 -0.00341 -0.00110

F5 moved by 0.00211 0.00605 -0.01356
F1 -0.00020 -0.00152 -0.00205
F2 0.00809 0.00573 -0.02270
F3 0.00286 0.00116 -0.00358
F4 0.00356 0.00795 0.00613
F5 -0.01984 0.00035 0.07926
F6 -0.00148 0.00022 0.00148
F7 0.00029 -0.00053 0.00491
F8 -0.00122 -0.00025 -0.00637
F9 -0.00792 0.01868 0.00906
F10 0.01723 0.00805 -0.00593
F11 -0.01070 -0.00676 0.00282
F12 0.00243 -0.01539 -0.00479
F13 -0.00036 -0.00062 -0.00148
F14 0.00103 0.00071 0.00036
F15 0.00078 -0.00187 -0.00301
F16 0.00908 -0.00722 0.00221
F17 0.00073 -0.00456 -0.00060
F18 -0.00417 0.00012 -0.00491
F19 -0.00028 0.00292 -0.00309
F20 -0.00033 -0.00077 -0.00130
F21 -0.00791 -0.00124 0.01717
F22 -0.00192 -0.00462 0.00099
F23 0.00679 -0.00112 -0.00108
F24 -0.01156 0.00940 -0.00885
F25 -0.00087 0.00214 -0.00197
F26 -0.00005 -0.00016 -0.00231
F27 -0.00091 0.00187 -0.00261
F28 0.00147 0.00116 -0.00170
F29 -0.00151 -0.00252 -0.00067
F30 -0.00287 -0.00825 -0.00353
F31 -0.00017 -0.00066 -0.00111
F32 -0.00025 0.00146 0.00166
F33 0.01237 0.00183 0.00802
F34 0.00821 0.00586 -0.00700
F35 0.00098 -0.00134 -0.00155
F36 0.00328 -0.00090 -0.00086
Ti1 0.01389 -0.00811 -0.04567
Ti2 -0.01055 0.01358 -0.02649
Ti3 0.00010 0.00023 0.00435
Ti4 -0.00040 -0.01157 0.00576
Ti5 -0.00491 -0.00700 0.00824
Ti6 0.00243 0.00231 0.00592
Co1 -0.00115 0.00291 0.00109
Sb1 0.00050 -0.00458 -0.00610
Yb1 -0.00236 0.00303 0.00598
Au1 -0.00221 -0.00011 0.00590

F6 moved by 0.01500 0.00004 0.00013
F1 -0.00533 0.00458 -0.00340
F2 0.00176 -0.00115 0.00025
F3 0.00045 -0.00186 0.00071
F4 0.00273 0.00564 0.00578
F5 0.00057 0.00001 0.00079
F6 -0.12258 0.08470 0.11015
F7 -0.00030 0.00025 0.00317
F8 0.00281 0.00198 -0.00974
F9 -0.00755 0.01856 0.00769
F10 0.01702 0.00914 -0.00817
F11 -0.00989 -0.00586 0.00117
F12 0.00262 -0.01491 -0.00562
F13 -0.00034 -0.00304 -0.00083
F14 0.00064 -0.00073 0.00078
F15 0.01690 -0.00857 -0.01064
F16 0.00007 -0.00023 0.00317
F17 -0.00161 -0.00463 0.00399
F18 -0.00692 -0.00029 0.00007
F19 -0.00099 0.00147 -0.00415
F20 0.00452 -0.00996 0.00228
F21 -0.00251 -0.00576 0.00592
F22 -0.00044 -0.00259 -0.00169
F23 0.00585 -0.00061 0.00000
F24 -0.00152 -0.00095 0.00071
F25 0.00043 0.00000 -0.00174
F26 0.00035 0.00070 -0.00092
F27 0.00167 -0.00083 0.00125
F28 0.00189 -0.00058 -0.00100
F29 0.04405 0.01082 -0.00636
F30 -0.00285 -0.00263 -0.00141
F31 -0.00588 0.00494 0.00600
F32 0.00032 0.00220 0.00455
F33 -0.00015 -0.00178 -0.00151
F34 0.00718 0.00413 -0.00611
F35 0.00075 -0.00291 -0.00036
F36 -0.00431 0.00245 -0.00245
Ti1 0.00364 0.00878 -0.00062
Ti2 0.00335 0.00002 -0.00122
Ti3 0.00331 -0.00337 -0.00342
Ti4 -0.00203 0.00115 -0.00447
Ti5 -0.00415 -0.00030 0.00708
Ti6 0.07312 -0.08787 -0.09062
Co1 -0.00106 0.00093 0.00212
Sb1 -0.00158 -0.00831 0.00238
Yb1 -0.00656 0.01229 -0.00027
Au1 -0.00752 -0.00497 -0.00325

F6 moved by -0.01500 -0.00004 -0.00013
F1 0.00522 -0.00742 0.00094
F2 0.00115 0.00119 -0.00061
F3 0.00253 0.00095 -0.00207
F4 0.00326 0.00676 0.00516
F5 -0.00070 0.00185 0.00239
F6 0.11996 -0.08636 -0.11012
F7 0.00019 -0.00050 0.00496
F8 -0.00526 -0.00192 -0.00399
F9 -0.00790 0.01885 0.00904
F10 0.01769 0.00755 -0.00457
F11 -0.01059 -0.00684 0.00265
F12 0.00260 -0.01673 -0.00548
F13 0.00096 0.00317 0.00010
F14 0.00295 0.00240 0.00278
F15 -0.01636 0.00544 0.00774
F16 0.00001 -0.00098 0.00649
F17 -0.00377 -0.00404 0.00454
F18 -0.00374 0.00063 -0.00665
F19 -0.00010 0.00348 -0.00248
F20 -0.00494 0.00741 -0.00345
F21 -0.00243 -0.00606 0.00755
F22 -0.00058 -0.00306 -0.00138
F23 0.00641 -0.00109 -0.00039
F24 -0.00124 -0.00046 0.00071
F25 -0.00183 0.00265 0.00010
F26 0.00053 0.00012 -0.00117
F27 -0.00024 0.00149 -0.00178
F28 0.00153 0.00138 -0.00132
F29 -0.04626 -0.01357 0.00726
F30 -0.00022 -0.00002 0.00257
F31 0.00577 -0.00627 -0.00696
F32 0.00039 0.00145 0.00213
F33 0.00136 0.00004 -0.00006
F34 0.00668 0.00424 -0.00471
F35 -0.00020 -0.00034 0.00049
F36 -0.00408 0.00221 -0.00214
Ti1 0.00051 0.00323 -0.00810
Ti2 0.00361 -0.00050 -0.00632
Ti3 -0.00178 0.00157 0.00316
Ti4 -0.00395 -0.00680 -0.00068
Ti5 -0.00390 -0.00686 0.00183
Ti6 -0.06905 0.09399 0.09898
Co1 -0.00125 0.00141 0.00022
Sb1 0.00155 -0.00201 -0.00825
Yb1 0.00188 -0.00310 0.00290
Au1 0.00363 0.00150 0.00800

F6 moved by -0.00137 0.01494 0.00004
F1 0.00413 -0.01381 -0.00395
F2 0.00055 0.00288 -0.00116
F3 0.00348 0.00251 -0.00331
F4 0.00363 0.00789 0.00523
F5 -0.00135 0.00280 0.00312
F6 0.09894 -0.14156 -0.13761
F7 0.00005 -0.00045 0.00455
F8 -0.00171 -0.00193 -0.00709
F9 -0.00781 0.01828 0.00890
F10 0.01675 0.00638 -0.00716
F11 -0.01032 -0.00670 0.00210
F12 0.00270 -0.01693 -0.00619
F13 0.00239 0.00644 0.00111
F14 0.00394 0.00417 0.00407
F15 -0.01733 0.01503 0.01497
F16 -0.00001 -0.00133 0.00736
F17 -0.00382 -0.00176 0.00845
F18 -0.00260 0.00105 -0.00879
F19 0.00029 0.00467 -0.00188
F20 -0.00833 0.00916 -0.00272
F21 -0.00245 -0.00687 0.00861
F22 -0.00062 -0.00309 -0.00153
F23 0.00722 -0.00109 -0.00156
F24 -0.00103 0.00009 0.00033
F25 -0.00283 0.00450 0.00164
F26 -0.00028 0.00016 -0.00279
F27 -0.00172 0.00387 -0.00372
F28 0.00072 0.00421 -0.00219
F29 -0.01193 -0.02152 -0.00673
F30 0.00039 0.00069 0.00427
F31 0.00846 0.01502 0.01134
F32 0.00007 0.00389 -0.00311
F33 0.00211 0.00099 0.00074
F34 0.00648 0.00436 -0.00419
F35 -0.00069 0.00135 0.00097
F36 -0.00409 0.00231 -0.00222
Ti1 0.00102 0.00084 -0.01384
Ti2 0.00376 -0.00127 -0.00734
Ti3 -0.00100 0.00101 0.01183
Ti4 -0.00401 -0.01356 0.00098
Ti5 -0.00310 -0.01184 -0.00068
Ti6 -0.07876 0.13495 0.12164
Co1 -0.00119 0.00070 0.00135
Sb1 0.00126 -0.00049 -0.00439
Yb1 -0.00058 -0.01232 0.00294
Au1 -0.00077 -0.00364 0.00766

F6 moved by 0.00137 -0.01494 -0.00004
F1 -0.00423 0.01104 0.00147
F2 0.00237 -0.00285 0.00080
F3 -0.00049 -0.00342 0.00193
F4 0.00236 0.00449 0.00569
F5 0.00122 -0.00094 0.00006
F6 -0.09731 0.13970 0.13420
F7 -0.00015 0.00018 0.00362
F8 -0.00086 0.00191 -0.00643
F9 -0.00764 0.01915 0.00786
F10 0.01798 0.01030 -0.00556
F11 -0.01017 -0.00601 0.00176
F12 0.00253 -0.01473 -0.00489
F13 -0.00177 -0.00632 -0.00184
F14 -0.00034 -0.00248 -0.00051
F15 0.01776 -0.01768 -0.01758
F16 0.00009 0.00011 0.00232
F17 -0.00157 -0.00690 0.00008
F18 -0.00803 -0.00070 0.00224
F19 -0.00136 0.00030 -0.00474
F20 0.00773 -0.01159 0.00154
F21 -0.00248 -0.00493 0.00485
F22 -0.00040 -0.00257 -0.00154
F23 0.00502 -0.00060 0.00118
F24 -0.00172 -0.00150 0.00109
F25 0.00141 -0.00182 -0.00327
F26 0.00117 0.00067 0.00072
F27 0.00314 -0.00322 0.00317
F28 0.00270 -0.00341 -0.00013
F29 0.01081 0.01884 0.00681
F30 -0.00345 -0.00336 -0.00314
F31 -0.00834 -0.01608 -0.01194
F32 0.00060 -0.00033 0.00992
F33 -0.00090 -0.00272 -0.00231
F34 0.00738 0.00401 -0.00662
F35 0.00123 -0.00460 -0.00083
F36 -0.00429 0.00234 -0.00237
Ti1 0.00315 0.01116 0.00517
Ti2 0.00320 0.00083 -0.00022
Ti3 0.00249 -0.00289 -0.01222
Ti4 -0.00198 0.00794 -0.00610
Ti5 -0.00495 0.00464 0.00954
Ti6 0.07769 -0.12925 -0.10976
Co1 -0.00112 0.00165 0.00095
Sb1 -0.00129 -0.00978 -0.00171
Yb1 -0.00411 0.02147 -0.00022
Au1 -0.00310 0.00001 -0.00300

F6 moved by -0.00211 -0.00605 0.01356
F1 -0.00280 -0.00896 0.02345
F2 0.00119 0.00101 -0.00079
F3 0.00239 0.00008 -0.00211
F4 0.00272 0.00533 0.00465
F5 -0.00085 0.00209 0.00255
F6 0.08245 -0.07278 -0.13471
F7 0.00061 -0.00128 0.00690
F8 -0.00412 -0.00177 -0.00310
F9 -0.00840 0.01953 0.00989
F10 0.01538 0.00514 0.00683
F11 -0.01111 -0.00744 0.00386
F12 0.00245 -0.01778 -0.00502
F13 -0.00005 -0.00024 -0.00113
F14 0.00234 0.00164 0.00225
F15 -0.00648 0.00076 0.00786
F16 -0.00009 -0.00083 0.00729
F17 -0.00176 -0.00291 0.00426
F18 -0.00414 -0.00059 -0.00432
F19 -0.00009 0.00303 -0.00223
F20 0.00000 0.00068 -0.00859
F21 -0.00239 -0.00541 0.00745
F22 -0.00048 -0.00300 -0.00095
F23 0.00489 -0.00187 0.00149
F24 -0.00133 -0.00078 0.00085
F25 -0.00121 0.00212 -0.00028
F26 0.00157 -0.00023 0.00097
F27 0.00005 0.00065 -0.00176
F28 0.00216 -0.00148 -0.00038
F29 -0.01811 -0.00382 -0.00234
F30 -0.00076 0.00035 0.00191
F31 0.00409 0.00450 -0.00393
F32 -0.00043 -0.00010 0.00325
F33 0.00157 0.00041 0.00016
F34 0.00652 0.00398 -0.00439
F35 0.00008 -0.00141 0.00024
F36 -0.00402 0.00214 -0.00186
Ti1 0.00068 0.00129 -0.00795
Ti2 0.00359 -0.00075 -0.00789
Ti3 -0.00063 0.01039 -0.00399
Ti4 -0.00276 -0.00212 0.00071
Ti5 -0.00438 -0.00423 0.00136
Ti6 -0.06262 0.07610 0.10255
Co1 -0.00155 0.00258 -0.00272
Sb1 0.00465 -0.00015 -0.01390
Yb1 -0.00106 -0.00004 0.00481
Au1 0.00225 -0.00379 0.00880

F6 moved by 0.00211 0.00605 -0.01356
F1 0.00253 0.00598 -0.02475
F2 0.00172 -0.00097 0.00044
F3 0.00059 -0.00098 0.00076
F4 0.00329 0.00711 0.00630
F5 0.00071 -0.00022 0.00064
F6 -0.08447 0.07157 0.13902
F7 -0.00072 0.00105 0.00119
F8 0.00168 0.00179 -0.01057
F9 -0.00703 0.01786 0.00682
F10 0.01936 0.01169 -0.02025
F11 -0.00936 -0.00525 -0.00006
F12 0.00278 -0.01383 -0.00607
F13 0.00070 0.00047 0.00044
F14 0.00123 0.00003 0.00131
F15 0.00727 -0.00396 -0.01070
F16 0.00017 -0.00037 0.00239
F17 -0.00368 -0.00574 0.00437
F18 -0.00642 0.00095 -0.00240
F19 -0.00100 0.00191 -0.00442
F20 -0.00048 -0.00324 0.00741
F21 -0.00254 -0.00643 0.00603
F22 -0.00053 -0.00264 -0.00212
F23 0.00737 0.00016 -0.00189
F24 -0.00143 -0.00062 0.00059
F25 -0.00019 0.00052 -0.00138
F26 -0.00069 0.00104 -0.00308
F27 0.00138 0.00002 0.00123
F28 0.00126 0.00226 -0.00195
F29 0.01653 0.00112 0.00244
F30 -0.00228 -0.00302 -0.00072
F31 -0.00420 -0.00597 0.00291
F32 0.00111 0.00369 0.00342
F33 -0.00035 -0.00214 -0.00173
F34 0.00735 0.00438 -0.00643
F35 0.00047 -0.00184 -0.00011
F36 -0.00436 0.00252 -0.00273
Ti1 0.00349 0.01075 -0.00082
Ti2 0.00338 0.00025 0.00034
Ti3 0.00205 -0.01200 0.00382
Ti4 -0.00325 -0.00364 -0.00593
Ti5 -0.00367 -0.00291 0.00759
Ti6 0.06556 -0.07040 -0.09817
Co1 -0.00076 -0.00026 0.00509
Sb1 -0.00483 -0.01021 0.00810
Yb1 -0.00359 0.00929 -0.00224
Au1 -0.00614 0.00027 -0.00410

F7 moved by 0.01500 0.00004 0.00013
F1 -0.00001 -0.00313 0.00011
F2 0.00145 -0.00008 -0.00016
F3 0.00115 -0.00044 0.00002
F4 0.00326 0.00733 0.00609
F5 0.00069 -0.00039 0.00074
F6 -0.00218 0.00107 0.00306
F7 -0.12148 0.04098 -0.08503
F8 0.00015 -0.00049 -0.00330
F9 -0.00156 0.00500 0.01652
F10 0.01390 0.01085 -0.01293
F11 0.03183 0.00200 0.00068
F12 0.00005 -0.01236 -0.00065
F13 0.00058 0.00063 0.00007
F14 0.00268 0.00137 0.00273
F15 0.00014 -0.00143 -0.00084
F16 -0.00018 -0.00104 0.00471
F17 -0.00269 -0.00489 0.00508
F18 -0.00656 0.00002 -0.00172
F19 0.00787 0.01112 0.00327
F20 -0.00003 -0.00152 0.00018
F21 -0.00201 -0.00593 0.00611
F22 -0.00462 -0.01499 -0.00458
F23 0.00123 -0.00333 0.00786
F24 -0.00131 -0.00027 -0.00042
F25 -0.00108 0.00190 -0.00049
F26 0.00251 0.00047 -0.00207
F27 0.00082 0.00057 0.00057
F28 0.00152 0.00116 -0.00149
F29 -0.00066 -0.00158 0.00059
F30 -0.00226 -0.00197 0.00063
F31 0.00000 -0.00066 -0.00007
F32 0.00075 0.00201 0.00486
F33 -0.00032 -0.00274 -0.00179
F34 0.00803 0.00484 -0.00712
F35 0.00005 -0.00113 0.00077
F36 -0.00506 0.00313 -0.00291
Ti1 0.00198 0.00906 -0.00312
Ti2 0.00785 0.00476 0.00009
Ti3 0.00593 -0.00081 -0.00514
Ti4 -0.00309 -0.00505 -0.00406
Ti5 -0.00781 -0.00789 0.00387
Ti6 0.00211 0.00221 -0.00119
Co1 0.02946 -0.01600 0.02207
Sb1 0.04106 -0.02492 0.04923
Yb1 -0.00239 0.00382 -0.00084
Au1 -0.00172 -0.00124 0.00002

F7 moved by -0.01500 -0.00004 -0.00013
F1 -0.00014 0.00025 -0.00238
F2 0.00146 0.00013 -0.00020
F3 0.00185 -0.00045 -0.00140
F4 0.00274 0.00508 0.00485
F5 -0.00084 0.00228 0.00246
F6 -0.00167 0.00091 0.00155
F7 0.12381 -0.04245 0.09213
F8 -0.00276 0.00049 -0.01034
F9 -0.01394 0.03215 0.00030
F10 0.02091 0.00588 0.00004
F11 -0.05172 -0.01457 0.00381
F12 0.00504 -0.01930 -0.01057
F13 0.00006 -0.00044 -0.00079
F14 0.00089 0.00030 0.00081
F15 0.00047 -0.00158 -0.00192
F16 0.00026 -0.00017 0.00498
F17 -0.00272 -0.00375 0.00351
F18 -0.00400 0.00035 -0.00501
F19 -0.00914 -0.00641 -0.01012
F20 -0.00040 -0.00107 -0.00137
F21 -0.00293 -0.00588 0.00738
F22 0.00372 0.00944 0.00157
F23 0.01113 0.00165 -0.00834
F24 -0.00145 -0.00115 0.00186
F25 -0.00032 0.00075 -0.00117
F26 -0.00163 0.00039 -0.00012
F27 0.00060 0.00009 -0.00112
F28 0.00189 -0.00037 -0.00083
F29 -0.00080 -0.00120 -0.00040
F30 -0.00078 -0.00065 0.00057
F31 -0.00009 -0.00068 -0.00087
F32 -0.00005 0.00161 0.00179
F33 0.00156 0.00104 0.00024
F34 0.00581 0.00351 -0.00367
F35 0.00050 -0.00213 -0.00066
F36 -0.00332 0.00154 -0.00167
Ti1 0.00215 0.00288 -0.00565
Ti2 -0.00090 -0.00528 -0.00771
Ti3 -0.00454 -0.00089 0.00496
Ti4 -0.00292 -0.00063 -0.00108
Ti5 -0.00017 0.00080 0.00508
Ti6 0.00255 0.00019 0.00527
Co1 -0.03524 0.02034 -0.02149
Sb1 -0.04052 0.01396 -0.05261
Yb1 -0.00226 0.00535 0.00353
Au1 -0.00215 -0.00227 0.00479

F7 moved by -0.00137 0.01494 0.00004
F1 -0.00028 0.00010 -0.00255
F2 0.00110 0.00164 -0.00075
F3 0.00125 -0.00053 -0.00036
F4 0.00311 0.00649 0.00602
F5 -0.00231 0.00454 0.00334
F6 -0.00152 0.00071 0.00091
F7 0.05255 -0.07435 0.06110
F8 -0.00234 -0.00126 -0.00967
F9 -0.02101 0.03233 -0.00393
F10 0.01994 0.00814 -0.01654
F11 -0.01703 -0.01493 0.00829
F12 0.00573 -0.01820 0.00566
F13 0.00050 0.00068 -0.00027
F14 0.00197 0.00081 0.00222
F15 0.00042 -0.00137 -0.00188
F16 0.00037 0.00069 0.00384
F17 -0.00227 -0.00350 0.00286
F18 -0.00396 0.00017 -0.00517
F19 -0.00056 -0.00084 -0.00283
F20 -0.00030 -0.00140 -0.00097
F21 -0.00236 -0.00203 0.00484
F22 -0.00034 0.01720 0.00039
F23 0.00907 0.00058 -0.00760
F24 -0.00193 -0.00036 0.00249
F25 -0.00091 0.00158 -0.00043
F26 -0.00057 -0.00025 -0.00459
F27 0.00080 0.00027 0.00015
F28 0.00228 -0.00223 -0.00023
F29 -0.00076 -0.00124 -0.00041
F30 -0.00102 -0.00007 0.00031
F31 -0.00009 -0.00066 -0.00068
F32 -0.00022 0.00134 0.00150
F33 0.00292 0.00326 0.00104
F34 0.00554 0.00387 -0.00330
F35 -0.00002 -0.00189 0.00059
F36 -0.00451 0.00379 -0.00183
Ti1 0.00151 -0.00388 -0.00328
Ti2 -0.00040 -0.01418 -0.00732
Ti3 -0.00204 0.00183 0.00765
Ti4 -0.00205 -0.00424 -0.00446
Ti5 -0.00201 -0.00150 0.00006
Ti6 0.00218 0.00081 0.00553
Co1 -0.02018 0.01819 -0.01001
Sb1 -0.01544 0.03787 -0.03570
Yb1 -0.00244 0.00478 0.00081
Au1 -0.00240 -0.00272 0.00519

F7 moved by 0.00137 -0.01494 -0.00004
F1 0.00013 -0.00300 0.00030
F2 0.00182 -0.00161 0.00040
F3 0.00174 -0.00036 -0.00102
F4 0.00288 0.00591 0.00491
F5 0.00216 -0.00265 -0.00013
F6 -0.00234 0.00128 0.00372
F7 -0.05193 0.07353 -0.05307
F8 -0.00026 0.00127 -0.00396
F9 0.00604 0.00456 0.02106
F10 0.01474 0.00865 0.00380
F11 -0.00357 0.00222 -0.00452
F12 -0.00048 -0.01345 -0.01666
F13 0.00014 -0.00049 -0.00044
F14 0.00162 0.00086 0.00135
F15 0.00018 -0.00165 -0.00088
F16 -0.00029 -0.00189 0.00584
F17 -0.00315 -0.00514 0.00575
F18 -0.00662 0.00019 -0.00154
F19 -0.00051 0.00582 -0.00378
F20 -0.00013 -0.00119 -0.00021
F21 -0.00259 -0.00982 0.00866
F22 -0.00083 -0.02226 -0.00345
F23 0.00320 -0.00226 0.00712
F24 -0.00084 -0.00106 -0.00103
F25 -0.00050 0.00109 -0.00123
F26 0.00146 0.00104 0.00247
F27 0.00063 0.00038 -0.00069
F28 0.00114 0.00302 -0.00210
F29 -0.00070 -0.00154 0.00060
F30 -0.00202 -0.00257 0.00090
F31 0.00001 -0.00068 -0.00025
F32 0.00092 0.00229 0.00517
F33 -0.00168 -0.00497 -0.00260
F34 0.00834 0.00449 -0.00752
F35 0.00057 -0.00136 -0.00048
F36 -0.00386 0.00086 -0.00274
Ti1 0.00263 0.01588 -0.00554
Ti2 0.00729 0.01362 -0.00031
Ti3 0.00345 -0.00352 -0.00789
Ti4 -0.00396 -0.00141 -0.00071
Ti5 -0.00606 -0.00571 0.00886
Ti6 0.00248 0.00160 -0.00147
Co1 0.01694 -0.01571 0.01180
Sb1 0.01552 -0.04784 0.03005
Yb1 -0.00227 0.00439 0.00189
Au1 -0.00145 -0.00078 -0.00042

F7 moved by -0.00211 -0.00605 0.01356
F1 0.00051 -0.00617 0.00232
F2 0.00146 -0.00046 0.00003
F3 0.00063 -0.00039 0.00109
F4 0.00362 0.00858 0.00667
F5 0.00182 -0.00199 -0.00039
F6 -0.00289 0.00143 0.00564
F7 -0.08130 0.06902 -0.20458
F8 0.00229 -0.00140 -0.00044
F9 0.00256 0.00746 0.01068
F10 0.01319 -0.00124 0.01302
F11 -0.00147 0.00053 -0.01067
F12 0.00651 -0.00615 0.00461
F13 0.00090 0.00129 0.00073
F14 0.00347 0.00237 0.00393
F15 -0.00030 -0.00107 0.00016
F16 -0.00008 -0.00130 0.00404
F17 -0.00341 -0.00572 0.00593
F18 -0.00851 -0.00033 0.00113
F19 0.00568 0.01112 0.00105
F20 -0.00001 -0.00155 0.00135
F21 -0.00229 -0.00823 0.00596
F22 -0.00247 -0.01649 -0.00625
F23 0.00155 -0.00587 0.01278
F24 -0.00115 0.00031 -0.00152
F25 -0.00185 0.00286 0.00015
F26 0.00005 -0.00103 0.00386
F27 0.00097 0.00090 0.00164
F28 0.00000 0.00205 0.00169
F29 -0.00081 -0.00208 0.00126
F30 -0.00237 -0.00319 0.00047
F31 0.00027 -0.00038 0.00064
F32 0.00174 0.00221 0.00771
F33 -0.00146 -0.00436 -0.00287
F34 0.00788 0.00586 -0.00744
F35 -0.00050 -0.00030 0.00189
F36 -0.00423 0.00165 -0.00374
Ti1 0.00314 0.01520 -0.00159
Ti2 0.00696 0.00963 0.00422
Ti3 0.00698 0.00280 -0.01812
Ti4 -0.00314 -0.00781 -0.00639
Ti5 -0.00543 -0.01442 0.00090
Ti6 0.00267 0.00293 -0.00764
Co1 0.00275 -0.00464 0.01690
Sb1 0.04993 -0.05353 0.15706
Yb1 -0.00246 0.00203 -0.00427
Au1 -0.00140 -0.00008 -0.00359

F7 moved by 0.00211 0.00605 -0.01356
F1 -0.00065 0.00328 -0.00457
F2 0.00145 0.00051 -0.00040
F3 0.00236 -0.00050 -0.00246
F4 0.00237 0.00382 0.00425
F5 -0.00195 0.00385 0.00357
F6 -0.00097 0.00056 -0.00100
F7 0.07516 -0.06657 0.20093
F8 -0.00486 0.00139 -0.01317
F9 -0.01778 0.02968 0.00596
F10 0.02125 0.01757 -0.02507
F11 -0.01899 -0.01312 0.01422
F12 -0.00125 -0.02520 -0.01561
F13 -0.00027 -0.00111 -0.00145
F14 0.00013 -0.00069 -0.00035
F15 0.00089 -0.00192 -0.00290
F16 0.00016 0.00008 0.00566
F17 -0.00200 -0.00293 0.00265
F18 -0.00207 0.00069 -0.00785
F19 -0.00675 -0.00615 -0.00760
F20 -0.00043 -0.00103 -0.00252
F21 -0.00264 -0.00358 0.00749
F22 0.00140 0.01079 0.00323
F23 0.01067 0.00433 -0.01347
F24 -0.00160 -0.00172 0.00293
F25 0.00045 -0.00019 -0.00179
F26 0.00094 0.00188 -0.00601
F27 0.00045 -0.00024 -0.00218
F28 0.00346 -0.00130 -0.00406
F29 -0.00066 -0.00070 -0.00106
F30 -0.00068 0.00054 0.00071
F31 -0.00034 -0.00096 -0.00156
F32 -0.00104 0.00142 -0.00105
F33 0.00268 0.00262 0.00129
F34 0.00597 0.00250 -0.00336
F35 0.00104 -0.00295 -0.00176
F36 -0.00415 0.00299 -0.00085
Ti1 0.00101 -0.00316 -0.00709
Ti2 0.00001 -0.01004 -0.01179
Ti3 -0.00563 -0.00450 0.01791
Ti4 -0.00286 0.00212 0.00126
Ti5 -0.00265 0.00725 0.00793
Ti6 0.00201 -0.00055 0.01164
Co1 -0.00556 0.00726 -0.01482
Sb1 -0.04344 0.04029 -0.15113
Yb1 -0.00218 0.00711 0.00690
Au1 -0.00246 -0.00341 0.00838

F8 moved by 0.01500 0.00004 0.00013
F1 0.00019 -0.00216 -0.00054
F2 0.00161 -0.00007 -0.00042
F3 0.00174 -0.00018 -0.00105
F4 0.00348 0.00652 0.00520
F5 0.00016 0.00071 0.00145
F6 0.00209 0.00091 -0.00021
F7 0.00141 -0.00108 0.00789
F8 -0.11548 0.03835 -0.15239
F9 -0.01192 0.01874 0.00897
F10 0.04161 0.00992 0.00234
F11 -0.01043 -0.00345 -0.00505
F12 0.00386 -0.02452 0.00024
F13 0.00009 -0.00039 -0.00066
F14 0.00214 0.00115 0.00227
F15 0.00018 -0.00129 -0.00074
F16 0.00001 -0.00073 0.00528
F17 -0.00052 -0.00908 0.00201
F18 -0.00567 -0.00001 -0.00290
F19 -0.00036 0.00265 -0.00298
F20 0.00229 0.00290 0.00624
F21 -0.00241 -0.00470 0.00631
F22 -0.00041 -0.00313 -0.00126
F23 0.00580 -0.00099 0.00038
F24 -0.00084 -0.00129 0.00018
F25 -0.00091 0.00155 -0.00046
F26 0.00057 0.00039 -0.00058
F27 0.00071 0.00031 -0.00084
F28 0.00175 0.00009 -0.00088
F29 -0.00056 -0.00279 0.00368
F30 -0.00106 -0.00058 0.00053
F31 0.00057 -0.00027 -0.00031
F32 0.00051 0.00172 0.00370
F33 0.00046 -0.00099 -0.00102
F34 0.00669 0.00409 -0.00478
F35 0.00005 -0.00145 0.00038
F36 -0.00417 0.00202 -0.00206
Ti1 -0.00048 0.00514 -0.00131
Ti2 0.00338 0.00102 -0.00462
Ti3 0.00104 -0.00002 -0.00176
Ti4 -0.00433 -0.00236 -0.00071
Ti5 -0.00383 -0.00389 0.00277
Ti6 -0.00274 0.00279 -0.00142
Co1 -0.00260 0.00150 0.00057
Sb1 0.08800 -0.04095 0.12616
Yb1 -0.00131 0.00281 0.00058
Au1 -0.00035 0.00109 0.00186

F8 moved by -0.01500 -0.00004 -0.00013
F1 -0.00033 -0.00077 -0.00169
F2 0.00130 0.00011 0.00006
F3 0.00125 -0.00071 -0.00032
F4 0.00253 0.00591 0.00574
F5 -0.00029 0.00116 0.00173
F6 -0.00599 0.00103 0.00495
F7 -0.00150 0.00082 0.00027
F8 0.11329 -0.03972 0.14365
F9 -0.00344 0.01866 0.00788
F10 -0.00722 0.00672 -0.01567
F11 -0.01008 -0.00924 0.00887
F12 0.00145 -0.00697 -0.01137
F13 0.00055 0.00059 -0.00005
F14 0.00146 0.00053 0.00131
F15 0.00041 -0.00172 -0.00200
F16 0.00007 -0.00048 0.00441
F17 -0.00491 0.00037 0.00657
F18 -0.00492 0.00037 -0.00379
F19 -0.00072 0.00231 -0.00364
F20 -0.00273 -0.00537 -0.00728
F21 -0.00253 -0.00712 0.00715
F22 -0.00061 -0.00252 -0.00181
F23 0.00645 -0.00071 -0.00077
F24 -0.00191 -0.00012 0.00124
F25 -0.00050 0.00112 -0.00117
F26 0.00032 0.00042 -0.00150
F27 0.00071 0.00035 0.00030
F28 0.00167 0.00070 -0.00144
F29 -0.00095 -0.00002 -0.00347
F30 -0.00198 -0.00207 0.00066
F31 -0.00064 -0.00106 -0.00061
F32 0.00020 0.00191 0.00299
F33 0.00076 -0.00073 -0.00055
F34 0.00717 0.00427 -0.00602
F35 0.00050 -0.00180 -0.00025
F36 -0.00421 0.00264 -0.00253
Ti1 0.00462 0.00689 -0.00740
Ti2 0.00358 -0.00149 -0.00295
Ti3 0.00041 -0.00166 0.00147
Ti4 -0.00168 -0.00335 -0.00444
Ti5 -0.00421 -0.00331 0.00610
Ti6 0.00737 -0.00039 0.00533
Co1 0.00030 0.00084 0.00174
Sb1 -0.08817 0.03187 -0.13666
Yb1 -0.00332 0.00633 0.00206
Au1 -0.00349 -0.00457 0.00292

F8 moved by -0.00137 0.01494 0.00004
F1 -0.00021 -0.00135 -0.00154
F2 0.00043 0.00309 -0.00128
F3 0.00114 0.00000 0.00006
F4 0.00405 0.00963 0.00742
F5 -0.00156 0.00317 0.00263
F6 -0.00034 -0.00073 0.00014
F7 -0.00063 -0.00137 0.00158
F8 0.04721 -0.06727 0.07146
F9 -0.00460 0.01723 0.02155
F10 0.01676 0.00141 -0.00504
F11 -0.00711 -0.00627 -0.00658
F12 -0.01021 -0.00196 -0.01901
F13 0.00169 0.00347 0.00058
F14 0.00200 0.00092 0.00218
F15 0.00066 -0.00251 -0.00156
F16 0.00008 -0.00009 0.00422
F17 -0.00820 0.00565 0.00764
F18 -0.00429 0.00052 -0.00467
F19 -0.00091 0.00146 -0.00393
F20 0.00437 -0.00094 0.00626
F21 -0.00253 -0.00644 0.00762
F22 0.00002 -0.00122 -0.00200
F23 0.00688 -0.00075 -0.00131
F24 -0.00159 0.00114 0.00043
F25 -0.00078 0.00132 -0.00057
F26 -0.00029 0.00047 -0.00269
F27 0.00042 0.00120 0.00063
F28 0.00169 0.00071 -0.00144
F29 -0.00330 -0.00232 -0.00599
F30 0.00002 0.00020 0.00187
F31 -0.00091 -0.00191 -0.00029
F32 -0.00010 0.00190 0.00226
F33 0.00212 0.00145 0.00037
F34 0.00657 0.00397 -0.00457
F35 0.00010 -0.00138 0.00038
F36 -0.00495 0.00384 -0.00287
Ti1 0.00327 0.00016 -0.01043
Ti2 0.00399 -0.00662 -0.00231
Ti3 -0.00005 -0.00115 0.00362
Ti4 -0.00277 -0.01206 -0.00620
Ti5 -0.00330 -0.00293 0.00355
Ti6 0.00363 0.00925 0.00390
Co1 -0.00180 0.00070 0.00515
Sb1 -0.04148 0.04763 -0.07612
Yb1 -0.00250 0.00474 -0.00149
Au1 -0.00270 -0.00594 0.00640

F8 moved by 0.00137 -0.01494 -0.00004
F1 0.00007 -0.00157 -0.00069
F2 0.00249 -0.00306 0.00092
F3 0.00184 -0.00089 -0.00142
F4 0.00195 0.00279 0.00351
F5 0.00143 -0.00131 0.00055
F6 -0.00351 0.00273 0.00449
F7 0.00055 0.00108 0.00662
F8 -0.04976 0.06842 -0.08454
F9 -0.01085 0.02022 -0.00494
F10 0.01806 0.01529 -0.00767
F11 -0.01335 -0.00648 0.01039
F12 0.01502 -0.02921 0.00751
F13 -0.00105 -0.00329 -0.00130
F14 0.00160 0.00077 0.00140
F15 -0.00007 -0.00048 -0.00118
F16 0.00000 -0.00112 0.00546
F17 0.00304 -0.01474 0.00082
F18 -0.00632 -0.00017 -0.00201
F19 -0.00017 0.00351 -0.00269
F20 -0.00472 -0.00161 -0.00733
F21 -0.00240 -0.00533 0.00582
F22 -0.00105 -0.00445 -0.00108
F23 0.00537 -0.00096 0.00093
F24 -0.00116 -0.00254 0.00099
F25 -0.00063 0.00135 -0.00107
F26 0.00118 0.00034 0.00061
F27 0.00100 -0.00054 -0.00116
F28 0.00174 0.00007 -0.00087
F29 0.00189 -0.00041 0.00630
F30 -0.00308 -0.00286 -0.00071
F31 0.00083 0.00058 -0.00064
F32 0.00082 0.00173 0.00444
F33 -0.00091 -0.00318 -0.00195
F34 0.00728 0.00439 -0.00622
F35 0.00044 -0.00187 -0.00024
F36 -0.00343 0.00081 -0.00172
Ti1 0.00085 0.01181 0.00182
Ti2 0.00297 0.00616 -0.00524
Ti3 0.00150 -0.00053 -0.00395
Ti4 -0.00323 0.00637 0.00104
Ti5 -0.00475 -0.00427 0.00530
Ti6 0.00100 -0.00690 0.00011
Co1 -0.00050 0.00166 -0.00286
Sb1 0.04139 -0.05913 0.06998
Yb1 -0.00217 0.00441 0.00414
Au1 -0.00118 0.00243 -0.00164

F8 moved by -0.00211 -0.00605 0.01356
F1 0.00092 -0.00494 0.00196
F2 0.00162 -0.00050 -0.00089
F3 0.00241 0.00013 -0.00211
F4 0.00235 0.00374 0.00295
F5 0.00093 -0.00030 0.00068
F6 -0.00598 0.00114 0.00677
F7 0.00310 -0.00181 0.01028
F8 -0.12718 0.07831 -0.29231
F9 -0.00443 0.02703 0.01792
F10 0.01829 0.01184 -0.01108
F11 -0.01611 -0.01336 0.01751
F12 0.01131 -0.02615 -0.00379
F13 -0.00108 -0.00304 -0.00173
F14 0.00322 0.00215 0.00371
F15 -0.00118 0.00063 0.00108
F16 -0.00008 -0.00114 0.00655
F17 0.00213 -0.00906 -0.00248
F18 -0.00713 -0.00082 -0.00069
F19 0.00044 0.00484 -0.00055
F20 0.00230 0.00474 0.00390
F21 -0.00256 -0.00303 0.00440
F22 -0.00156 -0.00548 -0.00129
F23 0.00421 -0.00150 0.00274
F24 -0.00037 -0.00190 -0.00097
F25 -0.00168 0.00253 0.00067
F26 0.00238 -0.00011 0.00303
F27 -0.00020 0.00128 -0.00232
F28 0.00200 -0.00106 0.00015
F29 0.00319 -0.00599 0.01406
F30 -0.00292 -0.00193 -0.00201
F31 0.00161 0.00174 0.00098
F32 0.00117 0.00138 0.00550
F33 -0.00040 -0.00167 -0.00180
F34 0.00603 0.00399 -0.00302
F35 -0.00062 -0.00102 0.00160
F36 -0.00326 0.00066 -0.00188
Ti1 0.00110 0.00522 0.00603
Ti2 0.00303 0.00491 -0.00527
Ti3 0.00192 0.00324 -0.00973
Ti4 -0.00281 0.00172 0.00542
Ti5 -0.00381 -0.00594 -0.00314
Ti6 -0.00073 -0.00417 -0.01023
Co1 0.00021 0.00435 -0.00779
Sb1 0.11126 -0.07604 0.24698
Yb1 -0.00154 -0.00270 -0.00131
Au1 -0.00152 0.00811 0.00153

F8 moved by 0.00211 0.00605 -0.01356
F1 -0.00106 0.00202 -0.00419
F2 0.00129 0.00054 0.00052
F3 0.00058 -0.00103 0.00072
F4 0.00363 0.00864 0.00797
F5 -0.00107 0.00218 0.00252
F6 0.00201 0.00083 -0.00208
F7 -0.00317 0.00152 -0.00208
F8 0.13562 -0.08214 0.29530
F9 -0.01105 0.01007 -0.00132
F10 0.01648 0.00478 -0.00149
F11 -0.00412 0.00093 -0.01422
F12 -0.00627 -0.00523 -0.00717
F13 0.00170 0.00320 0.00101
F14 0.00038 -0.00047 -0.00015
F15 0.00176 -0.00361 -0.00382
F16 0.00016 -0.00007 0.00315
F17 -0.00750 0.00044 0.01098
F18 -0.00347 0.00117 -0.00599
F19 -0.00153 0.00011 -0.00608
F20 -0.00273 -0.00722 -0.00512
F21 -0.00238 -0.00877 0.00908
F22 0.00056 -0.00016 -0.00178
F23 0.00804 -0.00021 -0.00313
F24 -0.00239 0.00049 0.00241
F25 0.00027 0.00014 -0.00231
F26 -0.00150 0.00093 -0.00513
F27 0.00161 -0.00061 0.00177
F28 0.00142 0.00184 -0.00248
F29 -0.00445 0.00303 -0.01317
F30 -0.00012 -0.00070 0.00320
F31 -0.00168 -0.00306 -0.00191
F32 -0.00046 0.00225 0.00118
F33 0.00163 -0.00004 0.00024
F34 0.00783 0.00438 -0.00778
F35 0.00117 -0.00223 -0.00148
F36 -0.00512 0.00400 -0.00270
Ti1 0.00303 0.00672 -0.01479
Ti2 0.00393 -0.00540 -0.00233
Ti3 -0.00047 -0.00491 0.00943
Ti4 -0.00317 -0.00737 -0.01053
Ti5 -0.00424 -0.00124 0.01202
Ti6 0.00535 0.00644 0.01425
Co1 -0.00256 -0.00202 0.01016
Sb1 -0.12244 0.06959 -0.26996
Yb1 -0.00314 0.01182 0.00401
Au1 -0.00237 -0.01154 0.00330

F9 moved by 0.01500 0.00004 0.00013
F1 -0.00011 -0.00134 -0.00124
F2 0.00182 -0.00035 0.00009
F3 0.00151 -0.00052 -0.00074
F4 0.00294 0.00591 0.00543
F5 0.00020 0.00034 0.00158
F6 -0.00175 0.00093 0.00158
F7 0.00616 -0.01311 0.01037
F8 -0.00557 0.00279 -0.00246
F9 -0.08804 0.11114 0.05281
F10 0.02928 0.00050 -0.01569
F11 -0.00752 0.00916 0.00116
F12 0.00181 -0.01792 -0.00613
F13 0.00021 -0.00007 -0.00042
F14 0.00153 0.00070 0.00135
F15 0.00047 -0.00169 -0.00162
F16 0.00000 -0.00079 0.00481
F17 -0.00125 -0.00655 0.00822
F18 -0.00550 0.00025 -0.00319
F19 0.00024 0.00305 -0.00463
F20 -0.00007 -0.00146 -0.00083
F21 0.01385 -0.00968 0.00586
F22 -0.00066 -0.00397 -0.00173
F23 0.00583 -0.00100 0.00044
F24 -0.00143 -0.00094 0.00091
F25 -0.00056 0.00117 -0.00110
F26 0.00023 0.00049 -0.00103
F27 0.00077 0.00016 -0.00035
F28 0.00140 0.00091 -0.00120
F29 -0.00048 -0.00108 0.00017
F30 0.00199 0.00323 -0.00149
F31 -0.00018 -0.00086 -0.00062
F32 0.00043 0.00189 0.00350
F33 0.00075 -0.00227 -0.00097
F34 0.00563 0.00497 -0.00498
F35 0.00046 -0.00166 -0.00032
F36 -0.00425 0.00218 -0.00229
Ti1 -0.00371 0.00798 -0.00748
Ti2 0.00414 0.00189 -0.00361
Ti3 0.00130 -0.00128 -0.00080
Ti4 -0.00316 -0.00193 -0.00254
Ti5 -0.00378 -0.00372 0.00696
Ti6 0.00174 0.00152 0.00334
Co1 -0.00549 0.00090 0.00180
Sb1 0.05224 -0.09294 -0.04642
Yb1 -0.00234 0.00512 0.00200
Au1 -0.00106 -0.00202 0.00153

F9 moved by -0.01500 -0.00004 -0.00013
F1 -0.00004 -0.00157 -0.00100
F2 0.00110 0.00038 -0.00043
F3 0.00147 -0.00039 -0.00062
F4 0.00305 0.00649 0.00551
F5 -0.00032 0.00151 0.00160
F6 -0.00211 0.00105 0.00306
F7 -0.00625 0.01307 -0.00235
F8 0.00298 -0.00289 -0.01122
F9 0.07133 -0.07429 -0.03644
F10 0.00518 0.01646 0.00320
F11 -0.01302 -0.02172 0.00268
F12 0.00344 -0.01377 -0.00497
F13 0.00043 0.00026 -0.00029
F14 0.00206 0.00099 0.00221
F15 0.00012 -0.00130 -0.00114
F16 0.00008 -0.00042 0.00488
F17 -0.00419 -0.00213 0.00050
F18 -0.00509 0.00012 -0.00350
F19 -0.00131 0.00193 -0.00203
F20 -0.00037 -0.00113 -0.00035
F21 -0.01846 -0.00256 0.00751
F22 -0.00037 -0.00170 -0.00134
F23 0.00642 -0.00070 -0.00082
F24 -0.00133 -0.00047 0.00053
F25 -0.00085 0.00149 -0.00055
F26 0.00066 0.00032 -0.00106
F27 0.00066 0.00051 -0.00019
F28 0.00202 -0.00011 -0.00112
F29 -0.00098 -0.00169 0.00002
F30 -0.00500 -0.00593 0.00276
F31 0.00009 -0.00049 -0.00032
F32 0.00028 0.00174 0.00318
F33 0.00046 0.00049 -0.00061
F34 0.00824 0.00344 -0.00576
F35 0.00009 -0.00159 0.00045
F36 -0.00413 0.00247 -0.00230
Ti1 0.00778 0.00411 -0.00139
Ti2 0.00283 -0.00230 -0.00394
Ti3 0.00014 -0.00043 0.00051
Ti4 -0.00285 -0.00375 -0.00263
Ti5 -0.00426 -0.00348 0.00196
Ti6 0.00294 0.00088 0.00069
Co1 0.00319 0.00143 0.00050
Sb1 -0.05102 0.08315 0.04077
Yb1 -0.00227 0.00404 0.00066
Au1 -0.00279 -0.00150 0.00322

F9 moved by -0.00137 0.01494 0.00004
F1 -0.00002 -0.00138 -0.00112
F2 0.00032 0.00416 -0.00251
F3 0.00146 0.00006 -0.00056
F4 0.00402 0.00924 0.00715
F5 -0.00231 0.00481 0.00298
F6 -0.00209 0.00055 0.00308
F7 -0.01431 0.01390 -0.00540
F8 -0.00087 -0.00184 0.00158
F9 0.09841 -0.33407 -0.13954
F10 0.01223 0.00475 -0.00319
F11 0.00173 0.01398 -0.00205
F12 0.00142 -0.01113 -0.00345
F13 0.00080 0.00162 -0.00040
F14 0.00249 0.00115 0.00318
F15 -0.00015 -0.00093 -0.00062
F16 0.00014 0.00055 0.00488
F17 -0.00310 -0.00284 -0.00403
F18 -0.00430 0.00000 -0.00457
F19 -0.00229 -0.00227 -0.00593
F20 -0.00007 -0.00094 0.00069
F21 -0.00827 -0.00146 0.00579
F22 0.00202 0.00307 -0.00068
F23 0.00745 -0.00055 -0.00248
F24 -0.00111 0.00091 -0.00006
F25 -0.00119 0.00157 0.00026
F26 -0.00079 0.00066 -0.00367
F27 0.00033 0.00122 -0.00008
F28 0.00246 -0.00173 -0.00113
F29 -0.00121 -0.00274 0.00032
F30 0.00467 0.00402 -0.00530
F31 0.00026 -0.00017 0.00006
F32 -0.00015 0.00142 0.00197
F33 0.00232 0.00687 0.00103
F34 0.00484 0.00350 0.00705
F35 -0.00050 -0.00174 0.00125
F36 -0.00589 0.00539 -0.00242
Ti1 0.00237 -0.00569 0.00194
Ti2 0.00273 -0.01444 -0.00551
Ti3 -0.00031 0.00094 0.00476
Ti4 -0.00268 -0.01067 -0.00289
Ti5 0.00029 0.00337 -0.00198
Ti6 0.00249 0.00121 -0.00126
Co1 0.00044 -0.00186 0.01023
Sb1 -0.09897 0.30513 0.13688
Yb1 -0.00224 0.00257 -0.00140
Au1 -0.00292 -0.00011 0.00715

F9 moved by 0.00137 -0.01494 -0.00004
F1 -0.00013 -0.00152 -0.00113
F2 0.00259 -0.00411 0.00215
F3 0.00152 -0.00096 -0.00080
F4 0.00198 0.00318 0.00380
F5 0.00216 -0.00293 0.00022
F6 -0.00176 0.00144 0.00155
F7 0.01375 -0.01375 0.01315
F8 -0.00161 0.00163 -0.01505
F9 -0.10556 0.34969 0.14395
F10 0.02240 0.01175 -0.00959
F11 -0.02166 -0.02599 0.00577
F12 0.00383 -0.02061 -0.00765
F13 -0.00016 -0.00142 -0.00030
F14 0.00110 0.00053 0.00038
F15 0.00075 -0.00207 -0.00214
F16 -0.00006 -0.00175 0.00479
F17 -0.00228 -0.00581 0.01279
F18 -0.00629 0.00036 -0.00213
F19 0.00120 0.00723 -0.00066
F20 -0.00037 -0.00166 -0.00187
F21 0.00352 -0.01027 0.00762
F22 -0.00303 -0.00872 -0.00239
F23 0.00481 -0.00116 0.00207
F24 -0.00165 -0.00232 0.00150
F25 -0.00023 0.00110 -0.00190
F26 0.00167 0.00015 0.00156
F27 0.00109 -0.00056 -0.00046
F28 0.00096 0.00251 -0.00119
F29 -0.00025 -0.00003 -0.00012
F30 -0.00784 -0.00672 0.00665
F31 -0.00036 -0.00118 -0.00099
F32 0.00086 0.00221 0.00471
F33 -0.00105 -0.00877 -0.00260
F34 0.00900 0.00494 -0.01796
F35 0.00105 -0.00151 -0.00112
F36 -0.00249 -0.00074 -0.00216
Ti1 0.00167 0.01765 -0.01073
Ti2 0.00426 0.01400 -0.00204
Ti3 0.00174 -0.00262 -0.00502
Ti4 -0.00332 0.00496 -0.00230
Ti5 -0.00834 -0.01061 0.01080
Ti6 0.00218 0.00120 0.00530
Co1 -0.00272 0.00422 -0.00782
Sb1 0.09047 -0.29411 -0.13027
Yb1 -0.00242 0.00659 0.00405
Au1 -0.00093 -0.00341 -0.00239

F9 moved by -0.00211 -0.00605 0.01356
F1 0.00021 -0.00295 0.00008
F2 0.00169 -0.00148 0.00022
F3 0.00115 -0.00065 0.00004
F4 0.00287 0.00585 0.00505
F5 0.00100 -0.00056 0.00036
F6 -0.00252 0.00159 0.00376
F7 0.01180 -0.01396 0.00544
F8 -0.00030 0.01238 0.00426
F9 0.00666 0.01677 -0.05331
F10 0.01086 0.01536 -0.00648
F11 -0.01536 -0.01888 -0.00337
F12 0.00267 -0.01412 -0.00755
F13 0.00003 -0.00082 -0.00023
F14 0.00308 0.00169 0.00372
F15 -0.00025 -0.00066 -0.00041
F16 0.00004 -0.00069 0.00448
F17 0.00025 -0.00845 0.00816
F18 -0.00653 -0.00015 -0.00162
F19 -0.00073 0.00367 -0.00035
F20 -0.00012 -0.00058 0.00050
F21 -0.00411 -0.00283 0.00291
F22 -0.00158 -0.00547 -0.00221
F23 0.00511 -0.00146 0.00146
F24 -0.00122 -0.00097 0.00014
F25 -0.00172 0.00245 0.00012
F26 0.00127 -0.00016 0.00071
F27 0.00100 0.00026 0.00021
F28 0.00204 -0.00110 -0.00002
F29 -0.00030 -0.00128 0.00101
F30 -0.01020 -0.01009 0.00409
F31 0.00053 0.00011 0.00016
F32 0.00094 0.00172 0.00499
F33 -0.00064 -0.00320 -0.00222
F34 0.00642 0.00953 0.00680
F35 -0.00058 -0.00124 0.00176
F36 -0.00369 0.00139 -0.00251
Ti1 0.00451 0.00983 0.00504
Ti2 0.00373 0.00392 -0.00140
Ti3 0.00159 0.00187 -0.00576
Ti4 -0.00318 -0.00108 -0.00306
Ti5 -0.00260 -0.00576 -0.00295
Ti6 0.00189 -0.00016 -0.00282
Co1 -0.00198 0.00526 -0.00172
Sb1 -0.01035 0.00289 0.03592
Yb1 -0.00215 0.00224 -0.00183
Au1 -0.00124 -0.00001 -0.00155

F9 moved by 0.00211 0.00605 -0.01356
F1 -0.00036 0.00004 -0.00233
F2 0.00122 0.00151 -0.00057
F3 0.00184 -0.00025 -0.00141
F4 0.00313 0.00656 0.00588
F5 -0.00113 0.00243 0.00283
F6 -0.00134 0.00039 0.00086
F7 -0.01214 0.01396 0.00270
F8 -0.00219 -0.01213 -0.01762
F9 -0.02268 0.02276 0.07126
F10 0.02383 0.00140 -0.00637
F11 -0.00506 0.00629 0.00736
F12 0.00256 -0.01757 -0.00354
F13 0.00061 0.00101 -0.00048
F14 0.00051 -0.00001 -0.00017
F15 0.00085 -0.00234 -0.00234
F16 0.00004 -0.00052 0.00521
F17 -0.00555 -0.00030 0.00059
F18 -0.00406 0.00052 -0.00509
F19 -0.00030 0.00131 -0.00635
F20 -0.00031 -0.00202 -0.00168
F21 -0.00082 -0.00895 0.01058
F22 0.00055 -0.00020 -0.00087
F23 0.00714 -0.00024 -0.00185
F24 -0.00154 -0.00044 0.00130
F25 0.00032 0.00021 -0.00177
F26 -0.00038 0.00098 -0.00280
F27 0.00042 0.00041 -0.00076
F28 0.00137 0.00192 -0.00231
F29 -0.00116 -0.00150 -0.00082
F30 0.00688 0.00712 -0.00269
F31 -0.00063 -0.00147 -0.00110
F32 -0.00024 0.00191 0.00169
F33 0.00186 0.00146 0.00065
F34 0.00741 -0.00140 -0.01797
F35 0.00113 -0.00201 -0.00165
F36 -0.00469 0.00326 -0.00207
Ti1 -0.00035 0.00214 -0.01373
Ti2 0.00323 -0.00437 -0.00617
Ti3 -0.00015 -0.00360 0.00549
Ti4 -0.00282 -0.00460 -0.00209
Ti5 -0.00546 -0.00143 0.01188
Ti6 0.00278 0.00258 0.00687
Co1 -0.00034 -0.00295 0.00401
Sb1 0.01114 -0.01529 -0.04336
Yb1 -0.00252 0.00693 0.00450
Au1 -0.00262 -0.00349 0.00631

F10 moved by 0.01500 0.00004 0.00013
F1 -0.00009 -0.00091 -0.00167
F2 0.00113 0.00099 -0.00058
F3 0.00149 -0.00036 -0.00069
F4 0.00289 0.00607 0.00558
F5 -0.00097 0.00208 0.00212
F6 -0.00223 0.00034 -0.00016
F7 -0.00368 0.00207 0.00020
F8 0.02329 0.00160 -0.00109
F9 0.00440 0.01460 0.00116
F10 -0.31786 -0.10465 0.08892
F11 0.00445 -0.00872 0.00421
F12 0.00381 -0.00784 -0.00600
F13 0.00055 0.00074 -0.00022
F14 0.00160 0.00066 0.00147
F15 0.00067 -0.00191 -0.00180
F16 0.00003 -0.00047 0.00470
F17 0.00015 -0.00176 0.00270
F18 -0.00492 0.00023 -0.00385
F19 -0.00052 0.00230 -0.00344
F20 0.00065 -0.00163 -0.00026
F21 -0.00196 -0.00070 0.01034
F22 -0.00046 -0.00208 -0.00158
F23 0.00652 -0.00064 -0.00090
F24 -0.00188 0.00016 0.00091
F25 -0.00047 0.00109 -0.00095
F26 0.00034 0.00046 -0.00148
F27 0.00040 0.00059 0.00001
F28 0.00172 0.00071 -0.00146
F29 -0.00038 -0.00160 0.00043
F30 -0.00320 -0.00202 0.00052
F31 -0.00046 -0.00118 -0.00061
F32 0.00019 0.00186 0.00282
F33 0.00155 -0.00016 -0.00022
F34 0.00723 0.00418 -0.00635
F35 0.00044 -0.00168 -0.00019
F36 -0.00434 0.00281 -0.00253
Ti1 0.00158 -0.00434 -0.00603
Ti2 0.00390 -0.00255 -0.00339
Ti3 0.00027 -0.00164 0.00173
Ti4 -0.00164 -0.00428 -0.00327
Ti5 -0.00485 -0.00341 0.00589
Ti6 0.00017 0.00303 0.00512
Co1 0.00055 0.00153 0.00012
Sb1 0.28506 0.10267 -0.09503
Yb1 -0.00254 0.00520 0.00127
Au1 -0.00258 -0.00143 0.00362

F10 moved by -0.01500 -0.00004 -0.00013
F1 -0.00005 -0.00200 -0.00057
F2 0.00179 -0.00094 0.00022
F3 0.00151 -0.00053 -0.00068
F4 0.00311 0.00635 0.00537
F5 0.00083 -0.00020 0.00107
F6 -0.00159 0.00165 0.00469
F7 0.00338 -0.00235 0.00793
F8 -0.02560 -0.00154 -0.01203
F9 -0.01963 0.02253 0.01527
F10 0.33163 0.11123 -0.09310
F11 -0.02510 -0.00374 -0.00061
F12 0.00124 -0.02361 -0.00503
F13 0.00009 -0.00054 -0.00049
F14 0.00200 0.00102 0.00210
F15 -0.00007 -0.00111 -0.00095
F16 0.00005 -0.00074 0.00499
F17 -0.00560 -0.00698 0.00593
F18 -0.00568 0.00013 -0.00284
F19 -0.00056 0.00266 -0.00319
F20 -0.00107 -0.00096 -0.00090
F21 -0.00290 -0.01107 0.00315
F22 -0.00055 -0.00358 -0.00149
F23 0.00574 -0.00107 0.00050
F24 -0.00088 -0.00156 0.00052
F25 -0.00093 0.00158 -0.00070
F26 0.00054 0.00036 -0.00062
F27 0.00102 0.00008 -0.00055
F28 0.00170 0.00009 -0.00086
F29 -0.00107 -0.00118 -0.00022
F30 0.00016 -0.00056 0.00069
F31 0.00038 -0.00016 -0.00032
F32 0.00052 0.00177 0.00387
F33 -0.00031 -0.00157 -0.00134
F34 0.00663 0.00419 -0.00448
F35 0.00011 -0.00157 0.00031
F36 -0.00404 0.00185 -0.00206
Ti1 0.00242 0.01635 -0.00270
Ti2 0.00308 0.00208 -0.00418
Ti3 0.00117 -0.00007 -0.00200
Ti4 -0.00436 -0.00143 -0.00189
Ti5 -0.00321 -0.00378 0.00303
Ti6 0.00443 -0.00058 -0.00110
Co1 -0.00291 0.00080 0.00222
Sb1 -0.26398 -0.10314 0.08052
Yb1 -0.00217 0.00396 0.00140
Au1 -0.00125 -0.00206 0.00114

F10 moved by -0.00137 0.01494 0.00004
F1 -0.00011 -0.00113 -0.00154
F2 0.00059 0.00372 -0.00198
F3 0.00122 -0.00008 -0.00018
F4 0.00397 0.00931 0.00722
F5 -0.00206 0.00406 0.00299
F6 -0.00107 -0.00080 -0.00173
F7 0.00283 -0.00041 -0.00550
F8 -0.00195 -0.00695 -0.00622
F9 -0.01680 0.01486 0.01354
F10 -0.06028 -0.07309 0.02285
F11 -0.01454 -0.00532 -0.00293
F12 0.01769 0.00010 -0.00630
F13 0.00119 0.00252 0.00006
F14 0.00197 0.00086 0.00215
F15 0.00056 -0.00190 -0.00150
F16 0.00006 0.00003 0.00451
F17 0.00051 -0.00218 0.00134
F18 -0.00459 0.00023 -0.00428
F19 -0.00104 0.00104 -0.00386
F20 0.00007 -0.00232 0.00031
F21 0.00001 0.00346 0.01339
F22 0.00030 -0.00043 -0.00168
F23 0.00684 -0.00064 -0.00135
F24 -0.00161 0.00122 0.00016
F25 -0.00070 0.00124 -0.00040
F26 -0.00002 0.00051 -0.00241
F27 0.00047 0.00109 0.00057
F28 0.00190 0.00014 -0.00138
F29 -0.00111 -0.00217 -0.00021
F30 -0.00248 0.00926 0.00057
F31 -0.00049 -0.00128 -0.00031
F32 0.00000 0.00178 0.00241
F33 0.00290 0.00231 0.00056
F34 0.00644 0.00365 -0.00438
F35 0.00009 -0.00158 0.00043
F36 -0.00510 0.00416 -0.00285
Ti1 -0.00427 -0.00956 -0.00562
Ti2 0.00412 -0.00853 -0.00309
Ti3 0.00004 -0.00094 0.00310
Ti4 -0.00228 -0.01166 -0.00503
Ti5 -0.00352 -0.00182 0.00286
Ti6 0.00162 0.00486 0.00262
Co1 0.00026 0.00011 0.00519
Sb1 0.07318 0.05993 -0.02749
Yb1 -0.00256 0.00479 -0.00062
Au1 -0.00228 -0.00242 0.00601

F10 moved by 0.00137 -0.01494 -0.00004
F1 -0.00004 -0.00178 -0.00070
F2 0.00232 -0.00370 0.00163
F3 0.00176 -0.00083 -0.00118
F4 0.00203 0.00310 0.00372
F5 0.00194 -0.00221 0.00018
F6 -0.00279 0.00282 0.00635
F7 -0.00290 0.00006 0.01360
F8 -0.00074 0.00692 -0.00740
F9 0.00142 0.02260 0.00314
F10 0.09449 0.09112 -0.03519
F11 -0.00612 -0.00739 0.00670
F12 -0.01198 -0.03122 -0.00479
F13 -0.00054 -0.00233 -0.00076
F14 0.00162 0.00082 0.00142
F15 0.00004 -0.00110 -0.00125
F16 0.00002 -0.00124 0.00517
F17 -0.00603 -0.00653 0.00732
F18 -0.00601 0.00013 -0.00241
F19 -0.00004 0.00393 -0.00276
F20 -0.00051 -0.00027 -0.00150
F21 -0.00504 -0.01548 -0.00023
F22 -0.00132 -0.00525 -0.00140
F23 0.00541 -0.00107 0.00097
F24 -0.00115 -0.00263 0.00127
F25 -0.00071 0.00143 -0.00124
F26 0.00090 0.00030 0.00032
F27 0.00095 -0.00043 -0.00110
F28 0.00152 0.00065 -0.00094
F29 -0.00035 -0.00060 0.00040
F30 -0.00043 -0.01236 0.00066
F31 0.00040 -0.00007 -0.00062
F32 0.00070 0.00185 0.00429
F33 -0.00170 -0.00406 -0.00214
F34 0.00742 0.00472 -0.00643
F35 0.00046 -0.00167 -0.00030
F36 -0.00327 0.00049 -0.00174
Ti1 0.00854 0.02173 -0.00305
Ti2 0.00284 0.00809 -0.00445
Ti3 0.00141 -0.00076 -0.00341
Ti4 -0.00373 0.00598 -0.00016
Ti5 -0.00453 -0.00539 0.00602
Ti6 0.00305 -0.00244 0.00141
Co1 -0.00259 0.00226 -0.00288
Sb1 -0.07303 -0.07147 0.02152
Yb1 -0.00210 0.00437 0.00326
Au1 -0.00159 -0.00111 -0.00129

F10 moved by -0.00211 -0.00605 0.01356
F1 0.00030 -0.00400 0.00123
F2 0.00159 -0.00094 -0.00019
F3 0.00173 -0.00030 -0.00098
F4 0.00273 0.00551 0.00448
F5 0.00093 -0.00055 0.00045
F6 -0.00396 0.00088 0.01758
F7 -0.00640 -0.01007 0.02199
F8 0.00274 0.00448 -0.01067
F9 -0.01472 0.02304 0.00710
F10 0.18557 0.09394 -0.10963
F11 -0.00749 -0.00957 0.00370
F12 -0.00232 -0.02168 -0.01106
F13 -0.00025 -0.00135 -0.00075
F14 0.00270 0.00167 0.00300
F15 -0.00093 -0.00022 0.00031
F16 -0.00002 -0.00100 0.00550
F17 -0.00425 -0.00750 0.00397
F18 -0.00649 -0.00023 -0.00158
F19 0.00054 0.00449 -0.00148
F20 -0.00119 0.00032 -0.00024
F21 -0.00188 -0.00121 0.00446
F22 -0.00136 -0.00561 -0.00187
F23 0.00465 -0.00159 0.00229
F24 -0.00073 -0.00147 -0.00028
F25 -0.00136 0.00218 0.00001
F26 0.00129 -0.00002 0.00145
F27 0.00063 0.00059 -0.00100
F28 0.00167 -0.00025 -0.00013
F29 -0.00150 -0.00209 0.00039
F30 -0.00173 -0.00782 -0.00159
F31 0.00109 0.00085 0.00035
F32 0.00090 0.00164 0.00505
F33 -0.00059 -0.00215 -0.00194
F34 0.00660 0.00436 -0.00461
F35 -0.00027 -0.00117 0.00108
F36 -0.00364 0.00116 -0.00220
Ti1 0.00561 0.01291 0.00617
Ti2 0.00344 0.00474 -0.00338
Ti3 0.00194 0.00207 -0.00730
Ti4 -0.00360 -0.00050 0.00025
Ti5 -0.00405 -0.00639 0.00004
Ti6 0.00647 -0.00337 -0.00759
Co1 -0.00506 0.00487 -0.00360
Sb1 -0.15559 -0.08072 0.08129
Yb1 -0.00194 0.00115 -0.00019
Au1 -0.00182 0.00094 0.00013

F10 moved by 0.00211 0.00605 -0.01356
F1 -0.00044 0.00108 -0.00345
F2 0.00132 0.00099 -0.00018
F3 0.00127 -0.00059 -0.00040
F4 0.00326 0.00689 0.00645
F5 -0.00107 0.00243 0.00274
F6 0.00010 0.00103 -0.01235
F7 0.00661 0.01023 -0.01466
F8 -0.00543 -0.00449 -0.00292
F9 -0.00069 0.01425 0.00967
F10 -0.15834 -0.07935 0.09699
F11 -0.01315 -0.00313 0.00017
F12 0.00754 -0.00990 0.00011
F13 0.00089 0.00153 0.00003
F14 0.00089 0.00001 0.00057
F15 0.00151 -0.00277 -0.00304
F16 0.00010 -0.00021 0.00419
F17 -0.00122 -0.00122 0.00462
F18 -0.00410 0.00059 -0.00512
F19 -0.00163 0.00046 -0.00514
F20 0.00073 -0.00288 -0.00096
F21 -0.00305 -0.01057 0.00903
F22 0.00035 -0.00002 -0.00119
F23 0.00761 -0.00011 -0.00269
F24 -0.00203 0.00006 0.00171
F25 -0.00005 0.00049 -0.00165
F26 -0.00040 0.00084 -0.00355
F27 0.00078 0.00008 0.00044
F28 0.00175 0.00104 -0.00220
F29 0.00002 -0.00071 -0.00020
F30 -0.00128 0.00511 0.00274
F31 -0.00117 -0.00218 -0.00128
F32 -0.00020 0.00199 0.00162
F33 0.00182 0.00043 0.00037
F34 0.00726 0.00400 -0.00619
F35 0.00081 -0.00207 -0.00095
F36 -0.00474 0.00349 -0.00238
Ti1 -0.00148 -0.00092 -0.01481
Ti2 0.00351 -0.00524 -0.00422
Ti3 -0.00051 -0.00375 0.00704
Ti4 -0.00240 -0.00518 -0.00538
Ti5 -0.00400 -0.00078 0.00884
Ti6 -0.00173 0.00571 0.01156
Co1 0.00282 -0.00256 0.00591
Sb1 0.16289 0.07237 -0.08741
Yb1 -0.00269 0.00798 0.00284
Au1 -0.00204 -0.00442 0.00465

F11 moved by 0.01500 0.00004 0.00013
F1 -0.00051 0.00037 -0.00258
F2 0.00145 0.00028 -0.00015
F3 0.00159 -0.00056 -0.00100
F4 0.00408 0.00787 0.00782
F5 -0.00109 0.00256 0.00266
F6 -0.00158 0.00095 0.00140
F7 0.04135 -0.00313 0.01854
F8 -0.00140 0.00304 -0.01193
F9 -0.00487 0.03063 0.00834
F10 0.03223 0.00533 -0.00218
F11 -0.21599 -0.08058 0.09269
F12 0.02072 -0.02304 -0.01800
F13 0.00033 0.00006 -0.00054
F14 0.00096 0.00021 0.00080
F15 0.00055 -0.00170 -0.00211
F16 0.00022 -0.00003 0.00465
F17 -0.00297 -0.00359 0.00407
F18 -0.00407 0.00037 -0.00515
F19 -0.00249 -0.00467 -0.00890
F20 -0.00051 -0.00127 -0.00156
F21 -0.00255 -0.00560 0.00713
F22 0.00591 0.00586 0.00001
F23 0.00695 -0.00139 -0.00273
F24 -0.00126 -0.00159 0.00209
F25 -0.00028 0.00074 -0.00127
F26 -0.00472 0.00144 -0.00650
F27 0.00111 -0.00048 -0.00108
F28 0.00159 -0.00042 -0.00137
F29 -0.00090 -0.00092 -0.00075
F30 -0.00066 -0.00065 0.00071
F31 -0.00013 -0.00079 -0.00101
F32 -0.00037 0.00152 0.00135
F33 0.00177 0.00137 0.00043
F34 0.00596 0.00353 -0.00386
F35 0.00056 -0.00216 -0.00074
F36 -0.00490 0.00200 -0.00126
Ti1 0.00191 0.00270 -0.00620
Ti2 0.00081 -0.00624 -0.00804
Ti3 0.00120 -0.00048 0.00696
Ti4 -0.00496 -0.00128 -0.00254
Ti5 -0.00095 0.00118 0.00607
Ti6 0.00279 0.00036 0.00615
Co1 0.00726 0.01290 -0.02199
Sb1 0.12026 0.05258 -0.06685
Yb1 -0.00217 0.00590 0.00380
Au1 -0.00224 -0.00317 0.00466

F11 moved by -0.01500 -0.00004 -0.00013
F1 0.00036 -0.00328 0.00035
F2 0.00146 -0.00023 -0.00021
F3 0.00140 -0.00033 -0.00037
F4 0.00188 0.00453 0.00311
F5 0.00096 -0.00069 0.00052
F6 -0.00228 0.00103 0.00324
F7 -0.04199 0.00274 -0.01098
F8 -0.00102 -0.00307 -0.00160
F9 -0.01038 0.00660 0.00833
F10 0.00270 0.01116 -0.01044
F11 0.20624 0.07374 -0.09383
F12 -0.01591 -0.00822 0.00741
F13 0.00031 0.00014 -0.00017
F14 0.00264 0.00147 0.00277
F15 0.00005 -0.00131 -0.00064
F16 -0.00013 -0.00118 0.00504
F17 -0.00245 -0.00505 0.00453
F18 -0.00652 0.00000 -0.00155
F19 0.00136 0.00966 0.00232
F20 0.00008 -0.00133 0.00039
F21 -0.00239 -0.00623 0.00634
F22 -0.00687 -0.01139 -0.00310
F23 0.00529 -0.00032 0.00227
F24 -0.00150 0.00019 -0.00066
F25 -0.00113 0.00193 -0.00037
F26 0.00562 -0.00063 0.00449
F27 0.00031 0.00115 0.00056
F28 0.00184 0.00122 -0.00095
F29 -0.00057 -0.00186 0.00095
F30 -0.00238 -0.00200 0.00048
F31 0.00005 -0.00056 0.00008
F32 0.00107 0.00211 0.00533
F33 -0.00054 -0.00310 -0.00200
F34 0.00791 0.00484 -0.00695
F35 -0.00001 -0.00109 0.00087
F36 -0.00342 0.00259 -0.00332
Ti1 0.00224 0.00931 -0.00254
Ti2 0.00607 0.00575 0.00047
Ti3 0.00020 -0.00123 -0.00724
Ti4 -0.00102 -0.00445 -0.00263
Ti5 -0.00712 -0.00839 0.00281
Ti6 0.00188 0.00207 -0.00214
Co1 -0.00889 -0.01007 0.02297
Sb1 -0.13126 -0.06910 0.06713
Yb1 -0.00250 0.00326 -0.00115
Au1 -0.00163 -0.00032 0.00012

F11 moved by -0.00137 0.01494 0.00004
F1 -0.00040 -0.00032 -0.00227
F2 0.00100 0.00195 -0.00080
F3 0.00091 -0.00059 0.00021
F4 0.00510 0.01076 0.01060
F5 -0.00225 0.00416 0.00311
F6 -0.00147 0.00070 0.00115
F7 0.00441 -0.00765 0.00798
F8 0.00165 0.00008 -0.01346
F9 0.00709 0.03860 0.00641
F10 0.01367 0.00942 -0.01030
F11 -0.06681 -0.08834 0.03844
F12 -0.00694 -0.01962 0.00184
F13 0.00099 0.00165 0.00019
F14 0.00206 0.00083 0.00227
F15 0.00050 -0.00158 -0.00191
F16 0.00013 0.00054 0.00344
F17 -0.00268 -0.00334 0.00353
F18 -0.00438 0.00021 -0.00460
F19 -0.00146 0.00126 -0.00057
F20 -0.00033 -0.00180 -0.00097
F21 -0.00242 -0.00345 0.00551
F22 0.00347 0.00268 -0.00132
F23 0.00689 -0.00172 -0.00123
F24 -0.00174 -0.00031 0.00195
F25 -0.00090 0.00158 -0.00053
F26 -0.00264 0.00048 -0.00691
F27 0.00127 -0.00006 0.00057
F28 0.00210 -0.00127 -0.00086
F29 -0.00093 -0.00114 -0.00064
F30 -0.00060 0.00003 0.00045
F31 -0.00022 -0.00091 -0.00071
F32 -0.00019 0.00156 0.00191
F33 0.00261 0.00305 0.00084
F34 0.00622 0.00395 -0.00375
F35 0.00002 -0.00174 0.00067
F36 -0.00939 0.01159 -0.00310
Ti1 0.00145 -0.00302 -0.00428
Ti2 0.00607 -0.01147 -0.00488
Ti3 0.00118 0.00093 0.00546
Ti4 -0.00372 -0.00659 -0.00639
Ti5 -0.00354 -0.00263 0.00090
Ti6 0.00253 0.00161 0.00540
Co1 0.00454 0.00900 -0.01096
Sb1 0.04206 0.04916 -0.02746
Yb1 -0.00241 0.00542 0.00054
Au1 -0.00249 -0.00361 0.00456

F11 moved by 0.00137 -0.01494 -0.00004
F1 0.00025 -0.00259 0.00003
F2 0.00191 -0.00191 0.00045
F3 0.00207 -0.00030 -0.00158
F4 0.00094 0.00172 0.00046
F5 0.00209 -0.00227 0.00009
F6 -0.00239 0.00128 0.00349
F7 -0.00440 0.00744 0.00015
F8 -0.00423 -0.00008 -0.00002
F9 -0.02308 -0.00199 0.01034
F10 0.02126 0.00728 -0.00242
F11 0.04771 0.07593 -0.03571
F12 0.01210 -0.01202 -0.01285
F13 -0.00035 -0.00145 -0.00089
F14 0.00154 0.00085 0.00130
F15 0.00010 -0.00143 -0.00085
F16 -0.00005 -0.00174 0.00623
F17 -0.00275 -0.00530 0.00508
F18 -0.00621 0.00016 -0.00210
F19 0.00040 0.00373 -0.00607
F20 -0.00010 -0.00079 -0.00021
F21 -0.00251 -0.00837 0.00797
F22 -0.00444 -0.00829 -0.00177
F23 0.00535 0.00000 0.00084
F24 -0.00102 -0.00111 -0.00050
F25 -0.00051 0.00109 -0.00112
F26 0.00353 0.00032 0.00480
F27 0.00016 0.00071 -0.00111
F28 0.00132 0.00206 -0.00146
F29 -0.00053 -0.00164 0.00084
F30 -0.00244 -0.00268 0.00076
F31 0.00014 -0.00043 -0.00022
F32 0.00090 0.00207 0.00477
F33 -0.00137 -0.00476 -0.00239
F34 0.00765 0.00443 -0.00707
F35 0.00053 -0.00150 -0.00055
F36 0.00088 -0.00662 -0.00153
Ti1 0.00269 0.01502 -0.00451
Ti2 0.00095 0.01095 -0.00270
Ti3 0.00027 -0.00262 -0.00574
Ti4 -0.00230 0.00091 0.00121
Ti5 -0.00454 -0.00460 0.00800
Ti6 0.00213 0.00081 -0.00136
Co1 -0.00694 -0.00696 0.01363
Sb1 -0.04309 -0.05915 0.02203
Yb1 -0.00225 0.00375 0.00212
Au1 -0.00137 0.00011 0.00020

F11 moved by -0.00211 -0.00605 0.01356
F1 0.00091 -0.00570 0.00232
F2 0.00126 0.00002 -0.00059
F3 0.00095 -0.00022 0.00054
F4 0.00406 0.01063 0.00740
F5 0.00227 -0.00244 -0.00071
F6 -0.00287 0.00121 0.00485
F7 -0.01039 0.00915 -0.01017
F8 -0.00895 -0.00909 0.00832
F9 -0.01491 0.00473 0.00197
F10 0.01854 0.00424 -0.00531
F11 0.13735 0.08314 -0.15430
F12 -0.01280 -0.00588 -0.00173
F13 0.00077 0.00103 0.00035
F14 0.00361 0.00226 0.00404
F15 -0.00037 -0.00096 0.00041
F16 -0.00011 -0.00166 0.00525
F17 -0.00229 -0.00594 0.00433
F18 -0.00815 -0.00026 0.00075
F19 0.00216 0.01580 0.00683
F20 0.00031 -0.00133 0.00173
F21 -0.00245 -0.00701 0.00586
F22 -0.00843 -0.01456 -0.00498
F23 0.00241 -0.00102 0.00312
F24 -0.00055 0.00051 -0.00271
F25 -0.00171 0.00268 0.00028
F26 0.00901 -0.00235 0.01320
F27 0.00074 0.00112 0.00108
F28 0.00167 0.00192 -0.00030
F29 -0.00042 -0.00239 0.00190
F30 -0.00284 -0.00286 0.00000
F31 0.00036 -0.00021 0.00075
F32 0.00197 0.00233 0.00776
F33 -0.00180 -0.00502 -0.00327
F34 0.00831 0.00538 -0.00762
F35 -0.00048 -0.00048 0.00195
F36 -0.00051 -0.00387 -0.00359
Ti1 0.00280 0.01359 0.00044
Ti2 0.00419 0.01186 0.00356
Ti3 -0.00006 -0.00064 -0.01661
Ti4 -0.00336 -0.00845 -0.00413
Ti5 -0.00859 -0.01325 -0.00012
Ti6 0.00137 0.00282 -0.00811
Co1 -0.02926 -0.02122 0.06588
Sb1 -0.07999 -0.06042 0.07604
Yb1 -0.00230 0.00152 -0.00413
Au1 -0.00141 0.00133 -0.00250

F11 moved by 0.00211 0.00605 -0.01356
F1 -0.00107 0.00282 -0.00458
F2 0.00166 0.00002 0.00023
F3 0.00205 -0.00067 -0.00194
F4 0.00192 0.00174 0.00348
F5 -0.00243 0.00434 0.00392
F6 -0.00099 0.00078 -0.00022
F7 0.01068 -0.00947 0.01850
F8 0.00613 0.00875 -0.02135
F9 -0.00049 0.03261 0.01455
F10 0.01633 0.01244 -0.00752
F11 -0.15504 -0.09471 0.16212
F12 0.01792 -0.02554 -0.00945
F13 -0.00015 -0.00086 -0.00108
F14 -0.00003 -0.00059 -0.00049
F15 0.00096 -0.00204 -0.00316
F16 0.00019 0.00046 0.00445
F17 -0.00311 -0.00270 0.00423
F18 -0.00241 0.00062 -0.00748
F19 -0.00326 -0.01102 -0.01355
F20 -0.00075 -0.00124 -0.00292
F21 -0.00248 -0.00477 0.00761
F22 0.00754 0.00909 0.00198
F23 0.00987 -0.00069 -0.00350
F24 -0.00221 -0.00193 0.00417
F25 0.00031 -0.00002 -0.00193
F26 -0.00829 0.00323 -0.01555
F27 0.00066 -0.00046 -0.00164
F28 0.00175 -0.00116 -0.00202
F29 -0.00104 -0.00039 -0.00170
F30 -0.00019 0.00023 0.00119
F31 -0.00044 -0.00112 -0.00168
F32 -0.00129 0.00129 -0.00113
F33 0.00305 0.00333 0.00173
F34 0.00554 0.00297 -0.00316
F35 0.00103 -0.00278 -0.00184
F36 -0.00789 0.00858 -0.00096
Ti1 0.00133 -0.00166 -0.00917
Ti2 0.00272 -0.01242 -0.01122
Ti3 0.00154 -0.00102 0.01648
Ti4 -0.00261 0.00284 -0.00096
Ti5 0.00057 0.00611 0.00900
Ti6 0.00329 -0.00044 0.01216
Co1 0.03111 0.02557 -0.07002
Sb1 0.07282 0.04709 -0.07969
Yb1 -0.00235 0.00762 0.00682
Au1 -0.00245 -0.00480 0.00731

F12 moved by 0.01500 0.00004 0.00013
F1 -0.00007 -0.00135 -0.00117
F2 0.00175 -0.00080 0.00015
F3 0.00190 -0.00043 -0.00146
F4 0.01729 0.00120 0.00238
F5 -0.00007 0.00082 0.00174
F6 -0.00192 0.00107 0.00216
F7 -0.00251 0.00285 0.00946
F8 -0.00008 -0.01272 -0.00249
F9 -0.00856 0.01747 0.00774
F10 0.01863 0.02329 -0.00502
F11 0.00835 -0.01428 -0.01588
F12 -0.06337 0.06065 0.02513
F13 0.00005 -0.00079 -0.00080
F14 0.00158 0.00075 0.00144
F15 0.00023 -0.00135 -0.00134
F16 -0.00011 -0.00071 0.00507
F17 -0.00217 -0.00470 0.00384
F18 -0.00522 0.00013 -0.00350
F19 -0.00073 0.00160 -0.00419
F20 0.00012 -0.00102 -0.00049
F21 -0.00238 -0.00579 0.00713
F22 0.00012 -0.00386 0.00049
F23 0.00622 -0.00081 -0.00028
F24 -0.00150 -0.00433 0.00103
F25 -0.00059 0.00122 -0.00095
F26 -0.00008 0.00058 -0.00176
F27 0.00010 -0.00033 -0.00230
F28 0.00166 0.00031 -0.00121
F29 -0.00046 -0.00145 0.00057
F30 -0.00171 -0.00123 0.00056
F31 0.00013 -0.00039 -0.00053
F32 0.00028 0.00171 0.00311
F33 0.00052 -0.00100 -0.00066
F34 0.00692 0.00412 -0.00551
F35 0.00039 -0.00172 -0.00030
F36 -0.00481 0.00473 -0.00362
Ti1 0.00149 0.00618 -0.00464
Ti2 0.00599 0.00068 -0.00541
Ti3 0.00101 -0.00068 0.00056
Ti4 -0.00373 0.00092 0.00008
Ti5 -0.00376 -0.00289 0.00544
Ti6 0.00129 0.00042 0.00194
Co1 -0.00492 -0.00095 0.00337
Sb1 0.03637 -0.07047 -0.02428
Yb1 -0.00193 0.00386 0.00200
Au1 -0.00169 -0.00050 0.00241

F12 moved by -0.01500 -0.00004 -0.00013
F1 -0.00008 -0.00157 -0.00107
F2 0.00115 0.00088 -0.00053
F3 0.00108 -0.00048 0.00012
F4 -0.01160 0.01162 0.00880
F5 -0.00008 0.00106 0.00145
F6 -0.00194 0.00091 0.00246
F7 0.00249 -0.00307 -0.00123
F8 -0.00254 0.01255 -0.01101
F9 -0.00691 0.01998 0.00902
F10 0.01614 -0.00679 -0.00778
F11 -0.02837 0.00127 0.01920
F12 0.06974 -0.09305 -0.03639
F13 0.00061 0.00103 0.00010
F14 0.00201 0.00094 0.00213
F15 0.00036 -0.00165 -0.00141
F16 0.00019 -0.00049 0.00461
F17 -0.00325 -0.00394 0.00475
F18 -0.00538 0.00023 -0.00320
F19 -0.00035 0.00336 -0.00243
F20 -0.00056 -0.00158 -0.00067
F21 -0.00255 -0.00602 0.00635
F22 -0.00113 -0.00178 -0.00360
F23 0.00604 -0.00090 -0.00011
F24 -0.00123 0.00294 0.00037
F25 -0.00082 0.00145 -0.00068
F26 0.00097 0.00024 -0.00034
F27 0.00134 0.00098 0.00178
F28 0.00176 0.00049 -0.00111
F29 -0.00100 -0.00134 -0.00037
F30 -0.00133 -0.00141 0.00063
F31 -0.00023 -0.00096 -0.00041
F32 0.00042 0.00192 0.00358
F33 0.00071 -0.00071 -0.00091
F34 0.00694 0.00424 -0.00530
F35 0.00016 -0.00152 0.00044
F36 -0.00356 -0.00006 -0.00099
Ti1 0.00265 0.00577 -0.00410
Ti2 0.00095 -0.00118 -0.00212
Ti3 0.00044 -0.00102 -0.00084
Ti4 -0.00230 -0.00674 -0.00531
Ti5 -0.00429 -0.00431 0.00344
Ti6 0.00337 0.00202 0.00209
Co1 0.00256 0.00329 -0.00100
Sb1 -0.03773 0.06113 0.01865
Yb1 -0.00267 0.00531 0.00062
Au1 -0.00218 -0.00302 0.00236

F12 moved by -0.00137 0.01494 0.00004
F1 -0.00017 -0.00161 -0.00149
F2 -0.00008 0.00483 -0.00201
F3 -0.00035 -0.00060 0.00251
F4 -0.00181 0.01212 0.01045
F5 -0.00226 0.00425 0.00224
F6 -0.00100 -0.00002 -0.00014
F7 0.00352 -0.00236 0.01365
F8 -0.00991 0.01374 -0.01414
F9 -0.00977 0.02340 0.01202
F10 0.02482 0.02311 -0.00452
F11 -0.01933 -0.01000 0.01117
F12 0.08426 -0.38106 -0.11601
F13 0.00238 0.00536 0.00194
F14 0.00280 0.00128 0.00342
F15 0.00100 -0.00251 -0.00200
F16 0.00009 0.00055 0.00230
F17 -0.00298 -0.00184 0.00449
F18 -0.00543 0.00035 -0.00304
F19 0.00050 0.00441 -0.00124
F20 0.00034 -0.00402 -0.00051
F21 -0.00226 -0.00252 0.00575
F22 -0.00290 -0.00393 -0.00585
F23 0.00575 -0.00149 0.00047
F24 -0.00626 0.01792 0.00017
F25 -0.00126 0.00189 -0.00005
F26 0.00078 -0.00036 -0.00056
F27 0.00050 0.00214 0.00776
F28 0.00163 0.00044 -0.00056
F29 -0.00113 -0.00123 -0.00119
F30 -0.00084 0.00112 0.00096
F31 -0.00114 -0.00236 -0.00055
F32 0.00045 0.00219 0.00382
F33 0.00272 0.00266 0.00001
F34 0.00654 0.00440 -0.00445
F35 -0.00034 -0.00117 0.00182
F36 -0.00399 0.00676 -0.00670
Ti1 0.00130 -0.00802 -0.00476
Ti2 0.00620 -0.01112 0.00605
Ti3 0.00099 -0.00046 -0.00151
Ti4 0.00210 -0.01798 -0.01491
Ti5 -0.00401 -0.00620 -0.00070
Ti6 0.00227 0.00655 0.00666
Co1 -0.00146 0.00835 -0.00176
Sb1 -0.06552 0.31201 0.09186
Yb1 -0.00362 0.00788 -0.00434
Au1 -0.00316 -0.00682 0.00347

F12 moved by 0.00137 -0.01494 -0.00004
F1 0.00002 -0.00130 -0.00075
F2 0.00299 -0.00479 0.00166
F3 0.00333 -0.00029 -0.00387
F4 0.00760 0.00020 0.00049
F5 0.00212 -0.00238 0.00094
F6 -0.00286 0.00202 0.00479
F7 -0.00373 0.00228 -0.00566
F8 0.00771 -0.01417 0.00097
F9 -0.00570 0.01408 0.00473
F10 0.00946 -0.00687 -0.00827
F11 -0.00101 -0.00246 -0.00741
F12 -0.08536 0.37490 0.11551
F13 -0.00175 -0.00516 -0.00264
F14 0.00080 0.00040 0.00015
F15 -0.00040 -0.00050 -0.00075
F16 -0.00001 -0.00176 0.00738
F17 -0.00244 -0.00681 0.00412
F18 -0.00517 0.00001 -0.00365
F19 -0.00158 0.00056 -0.00538
F20 -0.00078 0.00144 -0.00068
F21 -0.00268 -0.00930 0.00771
F22 0.00184 -0.00176 0.00273
F23 0.00650 -0.00022 -0.00086
F24 0.00328 -0.01841 0.00127
F25 -0.00015 0.00078 -0.00160
F26 0.00010 0.00118 -0.00152
F27 0.00093 -0.00150 -0.00814
F28 0.00179 0.00036 -0.00176
F29 -0.00032 -0.00154 0.00140
F30 -0.00220 -0.00377 0.00024
F31 0.00106 0.00102 -0.00039
F32 0.00026 0.00145 0.00288
F33 -0.00149 -0.00439 -0.00159
F34 0.00733 0.00397 -0.00637
F35 0.00089 -0.00207 -0.00170
F36 -0.00433 -0.00207 0.00203
Ti1 0.00285 0.02005 -0.00397
Ti2 0.00077 0.01067 -0.01353
Ti3 0.00046 -0.00124 0.00121
Ti4 -0.00797 0.01230 0.00966
Ti5 -0.00405 -0.00101 0.00959
Ti6 0.00237 -0.00419 -0.00264
Co1 -0.00085 -0.00600 0.00403
Sb1 0.07211 -0.34832 -0.10859
Yb1 -0.00108 0.00130 0.00702
Au1 -0.00070 0.00333 0.00127

F12 moved by -0.00211 -0.00605 0.01356
F1 0.00030 -0.00333 0.00052
F2 0.00122 0.00045 -0.00101
F3 0.00181 0.00003 -0.00101
F4 0.00072 0.00850 0.00418
F5 0.00138 -0.00102 0.00035
F6 -0.00237 0.00079 0.00359
F7 0.00323 0.01069 0.01462
F8 0.00750 -0.01513 -0.00716
F9 -0.00728 0.01893 0.00576
F10 0.01363 -0.00112 -0.01344
F11 -0.02130 0.00210 0.00588
F12 0.00907 0.01978 -0.03874
F13 0.00029 0.00018 -0.00066
F14 0.00260 0.00153 0.00292
F15 -0.00015 -0.00118 -0.00016
F16 -0.00003 -0.00141 0.00622
F17 -0.00204 -0.00549 0.00314
F18 -0.00623 -0.00005 -0.00198
F19 0.00040 0.00443 -0.00180
F20 0.00000 -0.00146 0.00085
F21 -0.00253 -0.00624 0.00591
F22 0.00004 -0.00659 0.00075
F23 0.00490 -0.00109 0.00173
F24 0.00127 -0.00512 -0.00348
F25 -0.00119 0.00181 -0.00003
F26 0.00136 0.00044 0.00131
F27 -0.00137 0.00483 0.00286
F28 0.00155 0.00059 -0.00056
F29 -0.00101 -0.00229 0.00071
F30 -0.00209 -0.00213 -0.00026
F31 0.00003 -0.00050 0.00045
F32 0.00080 0.00187 0.00467
F33 -0.00073 -0.00291 -0.00208
F34 0.00678 0.00421 -0.00515
F35 -0.00019 -0.00107 0.00110
F36 -0.00427 -0.00355 0.00081
Ti1 0.00246 0.00980 0.00003
Ti2 0.00155 0.00939 -0.00327
Ti3 0.00150 0.00008 -0.00585
Ti4 -0.00306 -0.00696 0.00266
Ti5 -0.00423 -0.00596 0.00131
Ti6 0.00283 0.00300 -0.00419
Co1 -0.00307 0.00155 -0.00387
Sb1 0.00044 -0.03267 0.02345
Yb1 -0.00279 0.00206 -0.00245
Au1 -0.00174 0.00031 0.00137

F12 moved by 0.00211 0.00605 -0.01356
F1 -0.00045 0.00041 -0.00277
F2 0.00169 -0.00039 0.00064
F3 0.00118 -0.00091 -0.00036
F4 0.00528 0.00389 0.00673
F5 -0.00153 0.00292 0.00285
F6 -0.00149 0.00119 0.00104
F7 -0.00341 -0.01118 -0.00667
F8 -0.00983 0.01483 -0.00646
F9 -0.00818 0.01852 0.01100
F10 0.02107 0.01777 0.00052
F11 0.00095 -0.01493 -0.00199
F12 -0.00360 -0.05369 0.02749
F13 0.00036 0.00003 -0.00004
F14 0.00100 0.00014 0.00067
F15 0.00076 -0.00185 -0.00259
F16 0.00011 0.00021 0.00346
F17 -0.00338 -0.00315 0.00546
F18 -0.00435 0.00041 -0.00472
F19 -0.00148 0.00054 -0.00482
F20 -0.00042 -0.00114 -0.00203
F21 -0.00240 -0.00556 0.00757
F22 -0.00113 0.00099 -0.00393
F23 0.00735 -0.00062 -0.00212
F24 -0.00406 0.00377 0.00495
F25 -0.00022 0.00087 -0.00162
F26 -0.00047 0.00037 -0.00341
F27 0.00275 -0.00407 -0.00329
F28 0.00187 0.00021 -0.00176
F29 -0.00046 -0.00050 -0.00052
F30 -0.00095 -0.00050 0.00146
F31 -0.00011 -0.00084 -0.00136
F32 -0.00010 0.00177 0.00201
F33 0.00197 0.00121 0.00052
F34 0.00708 0.00415 -0.00566
F35 0.00073 -0.00218 -0.00099
F36 -0.00403 0.00839 -0.00554
Ti1 0.00168 0.00215 -0.00879
Ti2 0.00545 -0.00993 -0.00431
Ti3 -0.00005 -0.00176 0.00558
Ti4 -0.00290 0.00123 -0.00784
Ti5 -0.00383 -0.00124 0.00757
Ti6 0.00185 -0.00055 0.00821
Co1 0.00078 0.00083 0.00618
Sb1 -0.00104 0.02493 -0.02877
Yb1 -0.00192 0.00711 0.00508
Au1 -0.00213 -0.00382 0.00341

F13 moved by 0.01500 0.00004 0.00013
F1 -0.00035 -0.00015 -0.00121
F2 0.01741 -0.00517 0.01773
F3 0.01478 0.00891 -0.00767
F4 0.01378 0.01884 0.01505
F5 0.00073 -0.00106 0.00160
F6 -0.00259 0.00304 0.00271
F7 0.00021 0.00008 0.00486
F8 -0.00151 0.00137 -0.00778
F9 -0.00784 0.01918 0.00824
F10 0.01761 0.00925 -0.00661
F11 -0.01023 -0.00567 0.00273
F12 0.00231 -0.01374 -0.00471
F13 -0.06099 -0.07460 -0.03229
F14 0.00082 0.00059 0.00017
F15 -0.00033 0.00065 -0.00083
F16 -0.00007 -0.00100 0.00628
F17 0.00677 -0.00585 -0.00855
F18 -0.01198 -0.00070 0.00848
F19 -0.00066 0.00195 -0.00329
F20 -0.00135 0.00251 -0.00224
F21 -0.00245 -0.00624 0.00696
F22 -0.00029 -0.00229 -0.00054
F23 0.00472 -0.00095 0.00177
F24 -0.00712 -0.00424 0.00258
F25 -0.00033 0.00095 -0.00129
F26 0.00119 0.00050 0.00148
F27 -0.00616 0.00090 -0.00407
F28 0.00206 -0.00212 -0.00046
F29 -0.00080 0.00290 -0.00106
F30 -0.00393 -0.00389 -0.00086
F31 0.00172 0.00181 -0.00052
F32 0.00360 -0.00027 0.00427
F33 0.00005 -0.00272 -0.00074
F34 0.00685 0.00392 -0.00538
F35 0.00052 -0.00354 0.00058
F36 -0.00361 0.00203 -0.00125
Ti1 -0.00095 0.01876 -0.00289
Ti2 0.00308 0.00195 -0.00915
Ti3 0.00611 0.00051 -0.00642
Ti4 0.01192 0.01680 0.00216
Ti5 -0.00368 -0.00087 0.00530
Ti6 -0.00094 -0.00895 0.00199
Co1 -0.00135 0.00104 -0.00178
Sb1 -0.00009 -0.01022 -0.00340
Yb1 -0.00354 0.00018 0.00782
Au1 0.01693 0.03564 0.01225

F13 moved by -0.01500 -0.00004 -0.00013
F1 0.00020 -0.00277 -0.00103
F2 -0.01484 0.00519 -0.01859
F3 -0.01201 -0.01011 0.00640
F4 -0.00798 -0.00646 -0.00413
F5 -0.00085 0.00293 0.00158
F6 -0.00125 -0.00107 0.00192
F7 -0.00032 -0.00033 0.00327
F8 -0.00106 -0.00139 -0.00581
F9 -0.00761 0.01823 0.00849
F10 0.01714 0.00745 -0.00620
F11 -0.01024 -0.00703 0.00109
F12 0.00291 -0.01789 -0.00638
F13 0.06253 0.07517 0.03236
F14 0.00279 0.00109 0.00340
F15 0.00093 -0.00365 -0.00191
F16 0.00015 -0.00022 0.00342
F17 -0.01219 -0.00278 0.01713
F18 0.00140 0.00103 -0.01523
F19 -0.00042 0.00301 -0.00334
F20 0.00092 -0.00510 0.00106
F21 -0.00248 -0.00558 0.00651
F22 -0.00072 -0.00336 -0.00253
F23 0.00753 -0.00076 -0.00217
F24 0.00435 0.00294 -0.00095
F25 -0.00108 0.00172 -0.00035
F26 -0.00030 0.00031 -0.00358
F27 0.00757 0.00001 0.00353
F28 0.00137 0.00292 -0.00187
F29 -0.00071 -0.00554 0.00133
F30 0.00098 0.00122 0.00214
F31 -0.00179 -0.00314 -0.00041
F32 -0.00293 0.00392 0.00245
F33 0.00116 0.00099 -0.00083
F34 0.00702 0.00445 -0.00544
F35 0.00001 0.00029 -0.00046
F36 -0.00478 0.00263 -0.00334
Ti1 0.00501 -0.00684 -0.00583
Ti2 0.00390 -0.00241 0.00153
Ti3 -0.00471 -0.00219 0.00615
Ti4 -0.01810 -0.02407 -0.00813
Ti5 -0.00438 -0.00634 0.00362
Ti6 0.00556 0.01134 0.00202
Co1 -0.00096 0.00129 0.00412
Sb1 0.00001 -0.00009 -0.00251
Yb1 -0.00107 0.00899 -0.00517
Au1 -0.02068 -0.03797 -0.00731

F13 moved by -0.00137 0.01494 0.00004
F1 -0.00071 0.00200 -0.00152
F2 0.00880 -0.01673 0.00855
F3 0.01487 0.00584 -0.01026
F4 0.01616 0.03170 0.02287
F5 0.00321 -0.00453 0.00041
F6 -0.00501 0.00690 0.00412
F7 0.00044 0.00048 0.00567
F8 -0.00174 0.00320 -0.00873
F9 -0.00787 0.02015 0.00801
F10 0.01799 0.01074 -0.00677
F11 -0.01029 -0.00487 0.00355
F12 0.00170 -0.01084 -0.00339
F13 -0.06837 -0.19939 -0.05121
F14 -0.00014 0.00007 -0.00175
F15 -0.00156 0.00323 -0.00038
F16 -0.00010 -0.00175 0.00834
F17 0.01263 -0.00741 -0.01723
F18 -0.01680 -0.00024 0.02169
F19 -0.00095 0.00082 -0.00396
F20 -0.00276 0.00679 -0.00385
F21 -0.00265 -0.00527 0.00521
F22 0.00011 -0.00156 0.00108
F23 0.00299 -0.00103 0.00433
F24 -0.00776 -0.00056 0.02672
F25 0.00018 0.00104 -0.00240
F26 0.00220 0.00068 0.00473
F27 -0.00782 0.03255 -0.00920
F28 0.00285 -0.00579 0.00055
F29 0.00842 0.00389 -0.00175
F30 -0.01019 -0.00032 -0.01415
F31 0.00461 0.00583 -0.00090
F32 0.00253 0.00116 0.00959
F33 -0.00281 -0.00592 -0.00209
F34 0.00734 0.00418 -0.00624
F35 0.00113 -0.00320 -0.00466
F36 -0.00358 0.00169 -0.00015
Ti1 0.00308 0.02591 0.00766
Ti2 0.00341 0.00749 -0.01909
Ti3 0.01061 0.00061 -0.01765
Ti4 0.00580 0.03965 -0.00077
Ti5 -0.00577 0.00191 0.01004
Ti6 -0.00259 -0.02176 0.00135
Co1 -0.00162 0.00103 -0.00482
Sb1 -0.00005 -0.01750 -0.00419
Yb1 0.00049 -0.00721 0.01704
Au1 0.02955 0.09639 0.02562

F13 moved by 0.00137 -0.01494 -0.00004
F1 0.00057 -0.00495 -0.00070
F2 -0.00578 0.01700 -0.00874
F3 -0.01209 -0.00665 0.00905
F4 -0.01036 -0.01998 -0.01224
F5 -0.00335 0.00642 0.00280
F6 0.00112 -0.00491 0.00051
F7 -0.00055 -0.00074 0.00245
F8 -0.00082 -0.00323 -0.00486
F9 -0.00757 0.01723 0.00871
F10 0.01676 0.00593 -0.00604
F11 -0.01018 -0.00783 0.00025
F12 0.00353 -0.02081 -0.00772
F13 0.06785 0.19720 0.05175
F14 0.00376 0.00164 0.00534
F15 0.00214 -0.00624 -0.00235
F16 0.00018 0.00055 0.00135
F17 -0.01789 -0.00124 0.02563
F18 0.00610 0.00051 -0.02807
F19 -0.00013 0.00412 -0.00269
F20 0.00233 -0.00939 0.00270
F21 -0.00228 -0.00656 0.00828
F22 -0.00112 -0.00408 -0.00416
F23 0.00925 -0.00068 -0.00473
F24 0.00511 -0.00066 -0.02550
F25 -0.00160 0.00166 0.00075
F26 -0.00133 0.00013 -0.00684
F27 0.00954 -0.03318 0.00892
F28 0.00057 0.00657 -0.00289
F29 -0.00978 -0.00678 0.00194
F30 0.00719 -0.00229 0.01527
F31 -0.00469 -0.00718 0.00000
F32 -0.00184 0.00242 -0.00299
F33 0.00406 0.00422 0.00055
F34 0.00653 0.00419 -0.00458
F35 -0.00059 0.00003 0.00473
F36 -0.00481 0.00298 -0.00444
Ti1 0.00096 -0.01380 -0.01656
Ti2 0.00355 -0.00806 0.01152
Ti3 -0.00910 -0.00219 0.01749
Ti4 -0.01489 -0.04975 -0.00716
Ti5 -0.00232 -0.00915 -0.00107
Ti6 0.00728 0.02424 0.00261
Co1 -0.00069 0.00131 0.00718
Sb1 -0.00002 0.00729 -0.00165
Yb1 -0.00523 0.01625 -0.01452
Au1 -0.02934 -0.09149 -0.01923

F13 moved by -0.00211 -0.00605 0.01356
F1 -0.00008 -0.00130 -0.00105
F2 0.00718 0.00525 0.00188
F3 -0.00415 -0.00618 -0.00243
F4 0.00027 0.00141 0.00517
F5 -0.00078 0.00202 0.00266
F6 -0.00099 -0.00046 0.00125
F7 0.00009 -0.00030 0.00448
F8 -0.00132 -0.00071 -0.00688
F9 -0.00770 0.01798 0.00862
F10 0.01721 0.00760 -0.00642
F11 -0.01039 -0.00659 0.00201
F12 0.00262 -0.01615 -0.00603
F13 0.01006 0.04407 -0.03586
F14 0.00220 0.00067 0.00296
F15 0.00080 -0.00274 -0.00141
F16 -0.00004 -0.00083 0.00635
F17 -0.00621 -0.00527 0.00829
F18 -0.00242 0.00398 -0.00713
F19 -0.00013 0.00336 -0.00214
F20 0.00040 -0.00293 -0.00041
F21 -0.00237 -0.00730 0.00862
F22 0.00012 -0.00161 -0.00084
F23 0.00590 -0.00056 0.00024
F24 -0.00082 0.01022 0.01251
F25 -0.00082 0.00058 0.00024
F26 0.00082 0.00072 -0.00043
F27 0.00188 -0.01192 -0.00335
F28 0.00154 0.00154 -0.00078
F29 0.00006 0.00337 -0.00052
F30 0.00446 -0.00680 0.01013
F31 -0.00103 -0.00208 -0.00044
F32 -0.00080 0.00354 0.00434
F33 0.00164 0.00015 0.00049
F34 0.00606 0.00327 -0.00388
F35 0.00080 -0.00423 0.00535
F36 -0.00471 0.00295 -0.00206
Ti1 -0.00127 0.00545 -0.01077
Ti2 0.00395 -0.00230 -0.00859
Ti3 -0.00048 -0.00425 -0.00256
Ti4 -0.00031 -0.00488 0.01705
Ti5 -0.00250 -0.00247 -0.00239
Ti6 0.00259 0.00528 0.00310
Co1 -0.00139 0.00022 0.00007
Sb1 0.00019 -0.00250 -0.00307
Yb1 -0.00350 0.01014 -0.00152
Au1 -0.01660 -0.03938 0.00516

F13 moved by 0.00211 0.00605 -0.01356
F1 -0.00006 -0.00160 -0.00120
F2 -0.00430 -0.00529 -0.00218
F3 0.00706 0.00522 0.00097
F4 0.00582 0.01114 0.00597
F5 0.00065 -0.00016 0.00053
F6 -0.00287 0.00244 0.00339
F7 -0.00019 0.00005 0.00366
F8 -0.00124 0.00071 -0.00671
F9 -0.00775 0.01943 0.00811
F10 0.01755 0.00911 -0.00638
F11 -0.01009 -0.00610 0.00183
F12 0.00261 -0.01547 -0.00505
F13 -0.00961 -0.04429 0.03472
F14 0.00139 0.00101 0.00059
F15 -0.00020 -0.00026 -0.00134
F16 0.00011 -0.00039 0.00335
F17 0.00078 -0.00337 0.00033
F18 -0.00815 -0.00354 0.00040
F19 -0.00095 0.00161 -0.00449
F20 -0.00084 0.00036 -0.00078
F21 -0.00256 -0.00452 0.00486
F22 -0.00114 -0.00404 -0.00222
F23 0.00635 -0.00114 -0.00062
F24 -0.00194 -0.01191 -0.01124
F25 -0.00058 0.00207 -0.00188
F26 0.00007 0.00010 -0.00166
F27 -0.00044 0.01245 0.00267
F28 0.00188 -0.00074 -0.00155
F29 -0.00151 -0.00613 0.00081
F30 -0.00770 0.00444 -0.00928
F31 0.00095 0.00074 -0.00049
F32 0.00149 0.00011 0.00235
F33 -0.00043 -0.00189 -0.00206
F34 0.00780 0.00508 -0.00693
F35 -0.00020 0.00088 -0.00508
F36 -0.00366 0.00170 -0.00252
Ti1 0.00549 0.00665 0.00203
Ti2 0.00301 0.00186 0.00097
Ti3 0.00192 0.00251 0.00224
Ti4 -0.00539 -0.00022 -0.02192
Ti5 -0.00553 -0.00469 0.01124
Ti6 0.00206 -0.00291 0.00092
Co1 -0.00092 0.00210 0.00224
Sb1 -0.00029 -0.00786 -0.00286
Yb1 -0.00115 -0.00095 0.00424
Au1 0.01271 0.03571 0.00001

F14 moved by 0.01500 0.00004 0.00013
F1 -0.00108 0.00304 -0.00360
F2 0.00236 -0.00302 0.00235
F3 -0.00206 -0.00663 0.01434
F4 0.00312 0.00688 0.00695
F5 -0.00007 0.00057 0.00230
F6 -0.00313 0.00307 0.00369
F7 0.00087 0.00019 0.00616
F8 -0.00096 0.00021 -0.00505
F9 -0.00802 0.01943 0.01009
F10 0.01719 0.00852 -0.00536
F11 -0.01109 -0.00617 0.00385
F12 0.00240 -0.01486 -0.00425
F13 -0.00067 -0.00197 -0.00097
F14 -0.13312 -0.05099 -0.08786
F15 -0.00080 0.01277 -0.00015
F16 -0.00010 -0.00112 0.00516
F17 -0.00342 -0.00424 0.00568
F18 -0.00420 0.00105 -0.00534
F19 0.01127 0.02389 0.00783
F20 -0.00265 0.00344 0.00106
F21 -0.00253 -0.00779 0.00944
F22 -0.00005 -0.00176 -0.00087
F23 0.00732 0.00055 -0.00168
F24 -0.00279 -0.00153 0.00407
F25 0.02789 -0.00835 -0.00225
F26 -0.00066 0.00160 -0.00255
F27 0.00672 -0.00414 0.00483
F28 -0.00504 0.00719 -0.00391
F29 0.00106 0.00151 0.00102
F30 -0.00105 -0.00148 0.00153
F31 0.00659 0.00303 -0.00289
F32 -0.00028 0.00207 0.00129
F33 0.00070 -0.00135 -0.00008
F34 -0.00253 0.00050 0.00142
F35 0.03744 0.00532 -0.01077
F36 -0.00417 0.00241 -0.00185
Ti1 0.00208 0.00948 -0.01044
Ti2 0.00339 0.00053 -0.00700
Ti3 0.00051 -0.00880 0.00688
Ti4 0.00100 0.00238 -0.01210
Ti5 0.03808 0.00753 0.04967
Ti6 0.00632 -0.01059 0.00034
Co1 -0.00180 -0.00514 -0.00149
Sb1 0.00058 -0.00715 -0.01026
Yb1 0.01724 0.02261 0.02805
Au1 -0.00189 -0.00265 0.00272

F14 moved by -0.01500 -0.00004 -0.00013
F1 0.00092 -0.00595 0.00137
F2 0.00053 0.00311 -0.00271
F3 0.00509 0.00538 -0.01557
F4 0.00289 0.00554 0.00400
F5 -0.00007 0.00132 0.00089
F6 -0.00074 -0.00108 0.00096
F7 -0.00094 -0.00038 0.00194
F8 -0.00160 -0.00024 -0.00854
F9 -0.00744 0.01802 0.00666
F10 0.01759 0.00819 -0.00745
F11 -0.00937 -0.00653 -0.00007
F12 0.00285 -0.01682 -0.00686
F13 0.00131 0.00219 0.00028
F14 0.13685 0.05223 0.08966
F15 0.00140 -0.01526 -0.00246
F16 0.00018 -0.00008 0.00449
F17 -0.00201 -0.00441 0.00293
F18 -0.00642 -0.00068 -0.00134
F19 -0.01218 -0.01877 -0.01441
F20 0.00201 -0.00591 -0.00207
F21 -0.00241 -0.00404 0.00407
F22 -0.00098 -0.00383 -0.00216
F23 0.00496 -0.00223 0.00132
F24 0.00004 0.00014 -0.00267
F25 -0.02938 0.01075 0.00141
F26 0.00151 -0.00084 0.00043
F27 -0.00557 0.00533 -0.00589
F28 0.00840 -0.00676 0.00143
F29 -0.00254 -0.00430 -0.00081
F30 -0.00199 -0.00116 -0.00033
F31 -0.00732 -0.00482 0.00172
F32 0.00100 0.00157 0.00543
F33 0.00053 -0.00037 -0.00149
F34 0.01609 0.00773 -0.01245
F35 -0.03642 -0.00778 0.01136
F36 -0.00421 0.00225 -0.00274
Ti1 0.00207 0.00252 0.00167
Ti2 0.00353 -0.00107 -0.00051
Ti3 0.00096 0.00717 -0.00722
Ti4 -0.00691 -0.00823 0.00690
Ti5 -0.04319 -0.01250 -0.03685
Ti6 -0.00152 0.01294 0.00350
Co1 -0.00050 0.00737 0.00386
Sb1 -0.00070 -0.00316 0.00436
Yb1 -0.02433 -0.01565 -0.02803
Au1 -0.00198 -0.00087 0.00203

F14 moved by -0.00137 0.01494 0.00004
F1 -0.00131 0.00564 -0.00411
F2 0.00182 -0.00075 0.00026
F3 -0.00083 -0.00334 -0.00799
F4 0.00306 0.00573 0.00569
F5 0.00003 0.00073 0.00159
F6 -0.00341 0.00399 0.00426
F7 0.00036 -0.00017 0.00569
F8 -0.00101 0.00007 -0.00541
F9 -0.00785 0.01893 0.00926
F10 0.01721 0.00834 -0.00560
F11 -0.01081 -0.00645 0.00320
F12 0.00253 -0.01548 -0.00472
F13 0.00015 -0.00054 -0.00088
F14 -0.03752 -0.08083 -0.03322
F15 0.00500 0.02225 0.00293
F16 0.00008 -0.00025 0.00358
F17 -0.00301 -0.00414 0.00483
F18 -0.00365 0.00147 -0.00567
F19 0.00110 0.00970 -0.00017
F20 -0.00056 0.00184 0.00228
F21 -0.00249 -0.00672 0.00776
F22 0.00005 -0.00178 -0.00110
F23 0.00577 0.00066 -0.00034
F24 -0.00157 -0.00093 0.00118
F25 -0.00082 -0.00768 -0.00744
F26 0.00087 0.00263 -0.00063
F27 0.00318 -0.00210 0.00336
F28 0.00195 0.03701 0.00959
F29 0.00163 0.00265 0.00155
F30 -0.00134 -0.00128 0.00092
F31 -0.00207 0.00435 0.00101
F32 -0.00043 0.00304 0.00128
F33 0.00054 -0.00113 -0.00071
F34 0.00443 -0.00359 -0.00354
F35 0.01217 -0.00379 -0.00318
F36 -0.00447 0.00270 -0.00216
Ti1 0.00207 0.00713 -0.00621
Ti2 0.00338 -0.00117 -0.00303
Ti3 0.00086 -0.01877 0.00632
Ti4 -0.00513 0.00130 -0.00389
Ti5 0.01439 0.02773 0.02978
Ti6 0.00524 -0.01507 -0.00445
Co1 -0.00170 -0.00156 -0.00150
Sb1 0.00020 -0.00549 -0.00815
Yb1 0.00416 0.01964 0.00454
Au1 -0.00228 -0.00451 0.00328

F14 moved by 0.00137 -0.01494 -0.00004
F1 0.00116 -0.00851 0.00186
F2 0.00109 0.00079 -0.00060
F3 0.00368 0.00208 0.00680
F4 0.00295 0.00669 0.00526
F5 -0.00017 0.00114 0.00160
F6 -0.00044 -0.00202 0.00036
F7 -0.00049 -0.00013 0.00247
F8 -0.00156 -0.00009 -0.00818
F9 -0.00759 0.01846 0.00747
F10 0.01754 0.00836 -0.00721
F11 -0.00968 -0.00626 0.00065
F12 0.00270 -0.01615 -0.00636
F13 0.00047 0.00071 0.00017
F14 0.04041 0.08279 0.03594
F15 -0.00483 -0.02569 -0.00572
F16 0.00000 -0.00096 0.00612
F17 -0.00240 -0.00451 0.00375
F18 -0.00692 -0.00111 -0.00105
F19 -0.00226 -0.00485 -0.00656
F20 -0.00012 -0.00428 -0.00340
F21 -0.00245 -0.00510 0.00572
F22 -0.00105 -0.00393 -0.00198
F23 0.00645 -0.00238 -0.00006
F24 -0.00120 -0.00047 0.00026
F25 -0.00073 0.01031 0.00610
F26 0.00003 -0.00176 -0.00144
F27 -0.00183 0.00300 -0.00408
F28 0.00151 -0.03498 -0.01134
F29 -0.00312 -0.00546 -0.00136
F30 -0.00170 -0.00137 0.00027
F31 0.00184 -0.00596 -0.00215
F32 0.00112 0.00058 0.00537
F33 0.00068 -0.00060 -0.00086
F34 0.00934 0.01192 -0.00744
F35 -0.01161 0.00055 0.00362
F36 -0.00392 0.00196 -0.00242
Ti1 0.00207 0.00489 -0.00252
Ti2 0.00362 0.00072 -0.00455
Ti3 0.00058 0.01694 -0.00650
Ti4 -0.00081 -0.00703 -0.00137
Ti5 -0.02193 -0.03522 -0.02053
Ti6 -0.00055 0.01746 0.00853
Co1 -0.00061 0.00397 0.00381
Sb1 -0.00029 -0.00480 0.00223
Yb1 -0.00741 -0.01075 -0.00214
Au1 -0.00158 0.00104 0.00153

F14 moved by -0.00211 -0.00605 0.01356
F1 -0.00030 0.00021 -0.00256
F2 0.00242 -0.00361 0.00307
F3 0.00530 -0.00755 0.02467
F4 0.00323 0.00746 0.00728
F5 -0.00016 0.00053 0.00264
F6 -0.00204 0.00141 0.00252
F7 0.00045 0.00029 0.00553
F8 -0.00104 0.00031 -0.00549
F9 -0.00803 0.01972 0.01015
F10 0.01718 0.00863 -0.00561
F11 -0.01078 -0.00599 0.00334
F12 0.00236 -0.01468 -0.00438
F13 -0.00088 -0.00263 -0.00057
F14 -0.03830 0.00426 -0.10601
F15 -0.00110 -0.00922 -0.00680
F16 -0.00010 -0.00164 0.00641
F17 -0.00344 -0.00435 0.00576
F18 -0.00433 0.00025 -0.00484
F19 0.00547 0.01609 0.00483
F20 -0.00045 0.00353 -0.00030
F21 -0.00253 -0.00779 0.00964
F22 -0.00034 -0.00244 -0.00101
F23 0.00715 -0.00026 -0.00151
F24 -0.00317 -0.00172 0.00517
F25 0.00777 -0.00150 -0.00545
F26 -0.00054 0.00101 -0.00249
F27 0.00045 -0.00132 0.00407
F28 0.00010 0.00499 -0.00791
F29 -0.00028 -0.00079 -0.00005
F30 -0.00098 -0.00159 0.00167
F31 0.00290 0.00469 -0.00080
F32 -0.00031 0.00123 0.00135
F33 0.00081 -0.00140 0.00019
F34 0.01499 0.00911 0.02242
F35 -0.00578 -0.00689 -0.01172
F36 -0.00393 0.00212 -0.00173
Ti1 0.00203 0.00996 -0.01151
Ti2 0.00352 0.00196 -0.00921
Ti3 0.00050 -0.00309 0.00625
Ti4 0.00236 0.00188 -0.01685
Ti5 0.01442 -0.00608 0.06392
Ti6 0.00041 -0.00490 0.00672
Co1 -0.00155 -0.00318 -0.00019
Sb1 0.00057 -0.00804 -0.00874
Yb1 -0.00257 0.00120 0.01576
Au1 -0.00136 -0.00017 0.00236

F14 moved by 0.00211 0.00605 -0.01356
F1 0.00015 -0.00313 0.00032
F2 0.00049 0.00369 -0.00346
F3 -0.00263 0.00695 -0.02690
F4 0.00276 0.00495 0.00365
F5 0.00003 0.00134 0.00054
F6 -0.00182 0.00058 0.00213
F7 -0.00057 -0.00055 0.00260
F8 -0.00152 -0.00033 -0.00809
F9 -0.00742 0.01770 0.00660
F10 0.01757 0.00807 -0.00720
F11 -0.00970 -0.00671 0.00049
F12 0.00287 -0.01696 -0.00671
F13 0.00154 0.00285 -0.00013
F14 0.04054 -0.00382 0.10874
F15 0.00167 0.00621 0.00399
F16 0.00018 0.00043 0.00326
F17 -0.00198 -0.00429 0.00284
F18 -0.00627 0.00011 -0.00185
F19 -0.00653 -0.01111 -0.01138
F20 0.00004 -0.00619 -0.00089
F21 -0.00240 -0.00403 0.00384
F22 -0.00067 -0.00323 -0.00208
F23 0.00511 -0.00146 0.00110
F24 0.00043 0.00032 -0.00376
F25 -0.00912 0.00417 0.00373
F26 0.00142 -0.00020 0.00037
F27 0.00104 0.00193 -0.00464
F28 0.00330 -0.00444 0.00552
F29 -0.00117 -0.00198 0.00026
F30 -0.00205 -0.00105 -0.00047
F31 -0.00299 -0.00602 -0.00008
F32 0.00102 0.00239 0.00535
F33 0.00041 -0.00033 -0.00176
F34 -0.00088 -0.00055 -0.03207
F35 0.00639 0.00366 0.01190
F36 -0.00445 0.00254 -0.00286
Ti1 0.00211 0.00204 0.00276
Ti2 0.00345 -0.00242 0.00168
Ti3 0.00093 0.00147 -0.00655
Ti4 -0.00846 -0.00761 0.01177
Ti5 -0.02144 -0.00019 -0.05456
Ti6 0.00425 0.00729 -0.00280
Co1 -0.00076 0.00551 0.00256
Sb1 -0.00065 -0.00227 0.00283
Yb1 -0.00173 0.00803 -0.01297
Au1 -0.00250 -0.00335 0.00239

F15 moved by 0.01500 0.00004 0.00013
F1 0.00759 -0.01923 0.00336
F2 0.00174 -0.00084 0.00021
F3 -0.00211 -0.00198 0.00278
F4 0.00334 0.00705 0.00586
F5 0.00019 0.00047 0.00092
F6 0.01491 -0.01493 -0.00971
F7 -0.00021 -0.00002 0.00344
F8 -0.00138 0.00035 -0.00825
F9 -0.00754 0.01827 0.00760
F10 0.01775 0.00864 -0.00754
F11 -0.00999 -0.00612 0.00133
F12 0.00255 -0.01513 -0.00573
F13 -0.00030 -0.00179 -0.00075
F14 0.00074 0.00580 0.00224
F15 -0.09339 0.03650 0.06678
F16 0.00032 -0.00052 0.00573
F17 -0.00201 -0.00508 0.00292
F18 -0.00512 -0.00085 -0.00266
F19 -0.00123 0.00036 -0.00473
F20 -0.01266 0.00751 -0.00635
F21 -0.00246 -0.00566 0.00574
F22 -0.00041 -0.00237 -0.00153
F23 0.00501 -0.00140 0.00095
F24 -0.00162 -0.00083 0.00112
F25 0.00707 -0.00630 -0.00497
F26 0.00122 0.00011 0.00020
F27 0.00383 -0.00031 0.00307
F28 0.00305 -0.00403 -0.00005
F29 -0.00600 0.00198 0.00476
F30 -0.00218 -0.00197 -0.00039
F31 0.03857 0.01033 0.00124
F32 0.00022 0.00067 0.00381
F33 0.00025 -0.00127 -0.00129
F34 0.00757 0.00412 -0.00640
F35 0.00258 -0.00508 -0.00263
F36 -0.00427 0.00257 -0.00237
Ti1 0.00218 0.00798 -0.00078
Ti2 0.00369 -0.00102 -0.00259
Ti3 0.00062 0.00903 -0.00524
Ti4 -0.00257 -0.00144 -0.00588
Ti5 -0.00898 0.00312 0.00711
Ti6 0.04344 -0.02765 -0.05096
Co1 -0.00112 0.00172 0.00132
Sb1 -0.00062 -0.00632 0.00091
Yb1 0.00073 0.00423 -0.00532
Au1 -0.00297 0.00134 0.00271

F15 moved by -0.01500 -0.00004 -0.00013
F1 -0.00766 0.01598 -0.00556
F2 0.00117 0.00089 -0.00058
F3 0.00515 0.00110 -0.00418
F4 0.00266 0.00536 0.00508
F5 -0.00033 0.00139 0.00226
F6 -0.01845 0.01681 0.01430
F7 0.00010 -0.00023 0.00468
F8 -0.00118 -0.00036 -0.00534
F9 -0.00790 0.01913 0.00913
F10 0.01700 0.00805 -0.00527
F11 -0.01049 -0.00657 0.00249
F12 0.00268 -0.01651 -0.00536
F13 0.00094 0.00199 0.00004
F14 0.00276 -0.00421 0.00129
F15 0.09309 -0.03781 -0.06591
F16 -0.00024 -0.00068 0.00393
F17 -0.00341 -0.00357 0.00567
F18 -0.00547 0.00121 -0.00404
F19 0.00014 0.00459 -0.00190
F20 0.01199 -0.01009 0.00556
F21 -0.00248 -0.00617 0.00774
F22 -0.00060 -0.00327 -0.00155
F23 0.00724 -0.00031 -0.00134
F24 -0.00113 -0.00057 0.00029
F25 -0.00860 0.00913 0.00343
F26 -0.00033 0.00071 -0.00229
F27 -0.00242 0.00099 -0.00362
F28 0.00037 0.00480 -0.00227
F29 0.00456 -0.00464 -0.00443
F30 -0.00086 -0.00068 0.00158
F31 -0.03873 -0.01159 -0.00265
F32 0.00048 0.00296 0.00287
F33 0.00097 -0.00047 -0.00029
F34 0.00628 0.00423 -0.00442
F35 -0.00207 0.00184 0.00277
F36 -0.00412 0.00210 -0.00222
Ti1 0.00197 0.00404 -0.00794
Ti2 0.00327 0.00053 -0.00491
Ti3 0.00083 -0.01068 0.00494
Ti4 -0.00343 -0.00428 0.00075
Ti5 0.00103 -0.01027 0.00182
Ti6 -0.03743 0.02795 0.05151
Co1 -0.00119 0.00060 0.00101
Sb1 0.00053 -0.00399 -0.00680
Yb1 -0.00579 0.00541 0.00769
Au1 -0.00092 -0.00485 0.00206

F15 moved by -0.00137 0.01494 0.00004
F1 -0.01356 0.02094 -0.00540
F2 0.00069 0.00221 -0.00129
F3 0.00623 0.00149 -0.00610
F4 0.00278 0.00559 0.00472
F5 -0.00036 0.00138 0.00218
F6 -0.01068 0.01823 0.01210
F7 0.00003 -0.00002 0.00471
F8 -0.00106 -0.00104 -0.00470
F9 -0.00794 0.01931 0.00959
F10 0.01693 0.00788 -0.00512
F11 -0.01045 -0.00648 0.00252
F12 0.00278 -0.01689 -0.00558
F13 0.00251 0.00522 0.00086
F14 0.01533 0.02602 0.00616
F15 0.04590 -0.10045 -0.03351
F16 -0.00030 -0.00159 0.00393
F17 -0.00477 -0.00300 0.00790
F18 -0.00461 0.00259 -0.00533
F19 0.00140 0.00782 0.00006
F20 0.00951 -0.01872 -0.01411
F21 -0.00251 -0.00680 0.00866
F22 -0.00076 -0.00338 -0.00202
F23 0.00747 0.00096 -0.00231
F24 -0.00061 -0.00016 -0.00093
F25 -0.00981 0.00750 0.00570
F26 -0.00067 0.00180 -0.00330
F27 -0.00573 0.00384 -0.00860
F28 -0.00092 0.01104 -0.00284
F29 0.00790 0.01831 0.01668
F30 -0.00048 -0.00046 0.00219
F31 -0.01751 -0.01744 -0.00593
F32 0.00020 0.00423 0.00244
F33 0.00102 -0.00054 -0.00026
F34 0.00577 0.00405 -0.00261
F35 -0.00211 0.00499 0.00564
F36 -0.00406 0.00208 -0.00252
Ti1 0.00239 0.00343 -0.01013
Ti2 0.00349 0.00115 -0.00275
Ti3 0.00059 -0.02127 0.00835
Ti4 -0.00414 -0.00925 0.00464
Ti5 -0.00426 -0.01878 -0.00875
Ti6 -0.02169 0.03885 0.03058
Co1 -0.00125 -0.00167 0.00190
Sb1 0.00041 -0.00346 -0.00761
Yb1 0.00080 0.02241 0.00115
Au1 -0.00390 -0.01190 -0.00096

F15 moved by 0.00137 -0.01494 -0.00004
F1 0.01383 -0.02413 0.00312
F2 0.00219 -0.00210 0.00092
F3 -0.00344 -0.00327 0.00506
F4 0.00323 0.00678 0.00622
F5 0.00024 0.00048 0.00099
F6 0.00662 -0.01617 -0.00721
F7 -0.00011 -0.00023 0.00347
F8 -0.00150 0.00102 -0.00884
F9 -0.00752 0.01816 0.00719
F10 0.01784 0.00883 -0.00765
F11 -0.01000 -0.00624 0.00131
F12 0.00247 -0.01480 -0.00550
F13 -0.00186 -0.00500 -0.00156
F14 -0.01197 -0.02295 -0.00316
F15 -0.04655 0.09713 0.03453
F16 0.00037 0.00040 0.00563
F17 -0.00066 -0.00563 0.00072
F18 -0.00597 -0.00219 -0.00140
F19 -0.00248 -0.00275 -0.00666
F20 -0.01067 0.01621 0.01358
F21 -0.00244 -0.00506 0.00487
F22 -0.00023 -0.00227 -0.00102
F23 0.00473 -0.00262 0.00193
F24 -0.00212 -0.00124 0.00227
F25 0.00756 -0.00506 -0.00633
F26 0.00150 -0.00091 0.00120
F27 0.00678 -0.00222 0.00710
F28 0.00429 -0.01005 0.00051
F29 -0.00951 -0.02136 -0.01685
F30 -0.00256 -0.00217 -0.00098
F31 0.01623 0.01538 0.00459
F32 0.00050 -0.00055 0.00423
F33 0.00020 -0.00120 -0.00132
F34 0.00800 0.00428 -0.00809
F35 0.00253 -0.00771 -0.00425
F36 -0.00435 0.00259 -0.00207
Ti1 0.00175 0.00859 0.00134
Ti2 0.00347 -0.00166 -0.00462
Ti3 0.00092 0.01924 -0.00856
Ti4 -0.00178 0.00340 -0.00970
Ti5 -0.00365 0.01158 0.01720
Ti6 0.02857 -0.03716 -0.02937
Co1 -0.00104 0.00388 0.00042
Sb1 -0.00054 -0.00684 0.00153
Yb1 -0.00294 -0.01270 -0.00044
Au1 0.00004 0.00830 0.00571

F15 moved by -0.00211 -0.00605 0.01356
F1 0.00519 -0.00743 -0.00707
F2 0.00200 -0.00131 0.00126
F3 0.00033 -0.00189 0.00042
F4 0.00260 0.00490 0.00630
F5 -0.00131 0.00237 0.00359
F6 -0.00987 0.01089 0.01469
F7 0.00042 -0.00061 0.00535
F8 -0.00080 0.00021 -0.00488
F9 -0.00789 0.01920 0.00924
F10 0.01709 0.00833 -0.00516
F11 -0.01087 -0.00689 0.00322
F12 0.00259 -0.01608 -0.00453
F13 0.00003 -0.00068 -0.00031
F14 -0.00256 -0.00597 -0.00365
F15 0.05871 0.00749 -0.17330
F16 0.00177 -0.00295 0.01419
F17 -0.00350 -0.00364 0.00589
F18 -0.00368 -0.00021 -0.00560
F19 -0.00041 0.00253 -0.00334
F20 -0.00956 -0.00852 0.04553
F21 -0.00247 -0.00584 0.00768
F22 -0.00105 -0.00422 -0.00090
F23 0.00675 -0.00182 -0.00057
F24 -0.00279 -0.00147 0.00465
F25 -0.00372 0.00645 -0.00255
F26 0.00019 -0.00048 -0.00152
F27 0.00250 -0.00148 0.00206
F28 0.00182 -0.00039 -0.00161
F29 0.00315 0.00552 -0.00102
F30 -0.00076 -0.00076 0.00179
F31 -0.00560 -0.00129 -0.00330
F32 -0.00041 0.00130 0.00124
F33 0.00195 0.00068 0.00098
F34 0.00784 0.00559 -0.00634
F35 0.00280 -0.00389 -0.00464
F36 -0.00330 0.00137 -0.00136
Ti1 0.00179 0.00368 -0.01029
Ti2 0.00354 0.00192 -0.01584
Ti3 -0.00061 0.00523 0.00395
Ti4 -0.00181 0.00241 -0.00755
Ti5 -0.00390 -0.00810 0.01015
Ti6 -0.05009 0.02002 0.09465
Co1 -0.00106 0.00317 -0.00040
Sb1 0.00030 -0.00472 -0.00903
Yb1 0.00623 -0.01902 0.03465
Au1 -0.00160 -0.00355 0.00329

F15 moved by 0.00211 0.00605 -0.01356
F1 -0.00531 0.00455 0.00477
F2 0.00091 0.00136 -0.00161
F3 0.00262 0.00097 -0.00175
F4 0.00341 0.00755 0.00465
F5 0.00116 -0.00048 -0.00038
F6 0.00603 -0.00883 -0.01023
F7 -0.00052 0.00036 0.00277
F8 -0.00177 -0.00024 -0.00870
F9 -0.00755 0.01820 0.00749
F10 0.01766 0.00836 -0.00765
F11 -0.00961 -0.00581 0.00060
F12 0.00264 -0.01556 -0.00656
F13 0.00062 0.00090 -0.00039
F14 0.00610 0.00761 0.00722
F15 -0.06036 -0.00968 0.17539
F16 -0.00160 0.00171 -0.00432
F17 -0.00194 -0.00500 0.00274
F18 -0.00690 0.00057 -0.00112
F19 -0.00069 0.00241 -0.00330
F20 0.00946 0.00633 -0.04892
F21 -0.00246 -0.00598 0.00580
F22 0.00003 -0.00145 -0.00218
F23 0.00552 0.00011 0.00016
F24 0.00002 0.00006 -0.00319
F25 0.00232 -0.00380 0.00090
F26 0.00068 0.00129 -0.00060
F27 -0.00107 0.00215 -0.00259
F28 0.00160 0.00117 -0.00072
F29 -0.00458 -0.00815 0.00138
F30 -0.00227 -0.00187 -0.00059
F31 0.00560 -0.00007 0.00247
F32 0.00110 0.00234 0.00542
F33 -0.00071 -0.00239 -0.00253
F34 0.00604 0.00279 -0.00450
F35 -0.00228 0.00068 0.00482
F36 -0.00507 0.00328 -0.00322
Ti1 0.00236 0.00830 0.00149
Ti2 0.00342 -0.00239 0.00817
Ti3 0.00204 -0.00692 -0.00414
Ti4 -0.00421 -0.00816 0.00231
Ti5 -0.00411 0.00097 -0.00116
Ti6 0.05757 -0.02087 -0.09271
Co1 -0.00125 -0.00081 0.00275
Sb1 -0.00039 -0.00557 0.00311
Yb1 -0.01200 0.03007 -0.03279
Au1 -0.00228 0.00000 0.00145

F16 moved by 0.01500 0.00004 0.00013
F1 -0.00066 -0.00220 -0.00211
F2 0.00181 0.00017 -0.00075
F3 0.00179 -0.00031 -0.00112
F4 0.00305 0.00620 0.00532
F5 0.00786 -0.00422 -0.00916
F6 -0.00190 0.00095 0.00218
F7 -0.00028 0.00018 0.00403
F8 -0.00131 0.00003 -0.00690
F9 -0.00776 0.01880 0.00841
F10 0.01737 0.00837 -0.00646
F11 -0.01006 -0.00625 0.00182
F12 0.00246 -0.01579 -0.00563
F13 0.00022 -0.00004 -0.00051
F14 0.00165 0.00086 0.00163
F15 0.00058 -0.00183 0.00043
F16 -0.03113 -0.00991 0.03541
F17 -0.00215 -0.00426 0.00386
F18 -0.00518 0.00014 -0.00353
F19 -0.00037 0.00282 -0.00303
F20 -0.00032 -0.00122 -0.00061
F21 -0.00214 -0.00635 0.00712
F22 0.00165 0.00590 -0.00911
F23 0.00558 -0.00072 0.00040
F24 0.00076 -0.00041 -0.00023
F25 -0.00062 0.00232 -0.00123
F26 0.00075 -0.00028 -0.00099
F27 0.00050 0.00051 -0.00058
F28 0.00160 0.00047 -0.00120
F29 -0.00086 -0.00150 -0.00003
F30 -0.00157 -0.00160 0.00035
F31 -0.00016 -0.00070 -0.00077
F32 0.00024 0.00169 0.00315
F33 0.00119 0.00190 0.00749
F34 0.00656 0.00419 -0.00532
F35 0.00031 -0.00147 -0.00018
F36 -0.00779 -0.00225 0.01097
Ti1 -0.00326 0.00811 -0.00326
Ti2 0.02986 0.00791 -0.03852
Ti3 0.00171 0.00034 0.00020
Ti4 -0.00307 -0.00312 -0.00117
Ti5 -0.00351 -0.00523 0.00447
Ti6 0.00348 0.00090 0.00283
Co1 -0.00234 -0.00043 0.00006
Sb1 0.00014 -0.00547 -0.00269
Yb1 -0.00275 0.00444 0.00216
Au1 -0.00195 -0.00161 0.00283

F16 moved by -0.01500 -0.00004 -0.00013
F1 0.00051 -0.00073 -0.00013
F2 0.00110 -0.00014 0.00040
F3 0.00124 -0.00057 -0.00030
F4 0.00296 0.00623 0.00562
F5 -0.00808 0.00615 0.01263
F6 -0.00195 0.00102 0.00244
F7 0.00017 -0.00043 0.00411
F8 -0.00126 -0.00004 -0.00669
F9 -0.00768 0.01861 0.00833
F10 0.01739 0.00833 -0.00635
F11 -0.01042 -0.00644 0.00200
F12 0.00276 -0.01583 -0.00546
F13 0.00042 0.00020 -0.00023
F14 0.00193 0.00082 0.00193
F15 0.00003 -0.00117 -0.00325
F16 0.03054 0.00797 -0.02330
F17 -0.00327 -0.00439 0.00473
F18 -0.00540 0.00022 -0.00318
F19 -0.00071 0.00216 -0.00359
F20 -0.00012 -0.00135 -0.00058
F21 -0.00280 -0.00548 0.00638
F22 -0.00257 -0.01161 0.00620
F23 0.00667 -0.00099 -0.00078
F24 -0.00337 -0.00096 0.00122
F25 -0.00079 0.00040 -0.00043
F26 0.00014 0.00107 -0.00110
F27 0.00090 0.00019 0.00000
F28 0.00181 0.00033 -0.00113
F29 -0.00061 -0.00130 0.00021
F30 -0.00147 -0.00105 0.00084
F31 0.00008 -0.00064 -0.00018
F32 0.00046 0.00193 0.00352
F33 -0.00011 -0.00369 -0.00905
F34 0.00731 0.00419 -0.00549
F35 0.00024 -0.00177 0.00028
F36 -0.00070 0.00679 -0.01536
Ti1 0.00745 0.00394 -0.00552
Ti2 -0.02210 -0.00749 0.02829
Ti3 -0.00027 -0.00199 -0.00045
Ti4 -0.00305 -0.00262 -0.00381
Ti5 -0.00454 -0.00203 0.00444
Ti6 0.00119 0.00153 0.00128
Co1 0.00002 0.00274 0.00223
Sb1 -0.00022 -0.00487 -0.00323
Yb1 -0.00193 0.00467 0.00057
Au1 -0.00191 -0.00186 0.00197

F16 moved by -0.00137 0.01494 0.00004
F1 -0.00006 -0.00202 0.00181
F2 0.00211 -0.00177 0.00087
F3 0.00287 0.00006 -0.00264
F4 0.00295 0.00598 0.00445
F5 -0.00199 -0.00220 0.00801
F6 -0.00155 0.00031 0.00184
F7 -0.00047 0.00110 0.00380
F8 -0.00140 0.00050 -0.00716
F9 -0.00791 0.01983 0.00875
F10 0.01751 0.00899 -0.00652
F11 -0.00968 -0.00517 0.00138
F12 0.00252 -0.01467 -0.00594
F13 -0.00004 -0.00107 -0.00117
F14 0.00130 0.00114 0.00071
F15 0.00039 -0.00247 -0.00451
F16 -0.00658 -0.06454 0.10923
F17 -0.00313 -0.00409 0.00525
F18 -0.00576 0.00025 -0.00277
F19 0.00047 0.00509 -0.00198
F20 -0.00012 -0.00114 -0.00140
F21 -0.00249 -0.00601 0.00781
F22 0.00797 0.00704 -0.01030
F23 0.00521 -0.00022 0.00131
F24 0.00315 0.00181 -0.01230
F25 -0.00071 0.00298 -0.00198
F26 0.00083 0.00169 0.00100
F27 -0.00014 0.00110 -0.00191
F28 0.00094 0.00316 -0.00163
F29 -0.00120 -0.00218 -0.00021
F30 -0.00095 -0.00135 0.00135
F31 -0.00036 -0.00104 -0.00118
F32 0.00059 0.00208 0.00401
F33 0.00264 -0.00335 0.00932
F34 0.00852 0.00955 -0.00759
F35 0.00093 -0.00086 -0.00137
F36 -0.00930 0.00634 -0.01341
Ti1 0.00109 0.00611 -0.00948
Ti2 0.00760 0.05361 -0.09324
Ti3 0.00123 -0.00353 -0.00451
Ti4 -0.00655 -0.00197 0.00422
Ti5 -0.00607 -0.01223 0.00816
Ti6 0.00155 0.00474 0.00504
Co1 -0.00206 -0.00426 -0.00084
Sb1 -0.00008 -0.00970 -0.00208
Yb1 -0.00224 0.00329 0.00583
Au1 -0.00157 -0.00087 0.00201

F16 moved by 0.00137 -0.01494 -0.00004
F1 -0.00008 -0.00092 -0.00411
F2 0.00080 0.00180 -0.00123
F3 0.00015 -0.00093 0.00123
F4 0.00306 0.00645 0.00648
F5 0.00187 0.00397 -0.00481
F6 -0.00230 0.00166 0.00279
F7 0.00036 -0.00135 0.00434
F8 -0.00116 -0.00051 -0.00643
F9 -0.00754 0.01758 0.00799
F10 0.01724 0.00771 -0.00629
F11 -0.01080 -0.00752 0.00245
F12 0.00271 -0.01695 -0.00515
F13 0.00068 0.00124 0.00044
F14 0.00229 0.00054 0.00283
F15 0.00022 -0.00056 0.00173
F16 0.00684 0.06164 -0.09986
F17 -0.00228 -0.00456 0.00334
F18 -0.00482 0.00011 -0.00394
F19 -0.00153 -0.00009 -0.00463
F20 -0.00031 -0.00145 0.00021
F21 -0.00244 -0.00584 0.00569
F22 -0.00918 -0.01279 0.00751
F23 0.00704 -0.00148 -0.00170
F24 -0.00581 -0.00324 0.01345
F25 -0.00069 -0.00028 0.00032
F26 0.00007 -0.00088 -0.00309
F27 0.00154 -0.00041 0.00134
F28 0.00247 -0.00233 -0.00071
F29 -0.00028 -0.00062 0.00040
F30 -0.00209 -0.00130 -0.00016
F31 0.00027 -0.00030 0.00024
F32 0.00011 0.00155 0.00266
F33 -0.00140 0.00153 -0.01080
F34 0.00537 -0.00099 -0.00326
F35 -0.00037 -0.00238 0.00147
F36 0.00096 -0.00164 0.00909
Ti1 0.00306 0.00598 0.00073
Ti2 -0.00077 -0.05220 0.08560
Ti3 0.00020 0.00182 0.00425
Ti4 0.00047 -0.00378 -0.00924
Ti5 -0.00203 0.00491 0.00082
Ti6 0.00312 -0.00228 -0.00096
Co1 -0.00024 0.00656 0.00315
Sb1 -0.00001 -0.00064 -0.00385
Yb1 -0.00250 0.00585 -0.00306
Au1 -0.00228 -0.00261 0.00279

F16 moved by -0.00211 -0.00605 0.01356
F1 -0.00031 0.00518 0.00407
F2 0.00139 0.00080 0.00175
F3 -0.00273 -0.00232 0.00553
F4 0.00271 0.00559 0.00776
F5 -0.01238 0.01212 0.00565
F6 -0.00362 0.00341 0.00571
F7 0.00004 -0.00160 0.00293
F8 -0.00084 -0.00076 -0.00510
F9 -0.00767 0.01826 0.00785
F10 0.01718 0.00776 -0.00585
F11 -0.01067 -0.00814 0.00194
F12 0.00289 -0.01860 -0.00499
F13 0.00176 0.00392 0.00319
F14 0.00237 -0.00046 0.00341
F15 0.00093 -0.00187 0.00857
F16 0.03907 0.12997 -0.41943
F17 -0.00459 -0.00281 0.00796
F18 -0.00657 0.00086 -0.00174
F19 -0.00226 -0.00110 -0.00613
F20 0.00063 -0.00377 0.00271
F21 -0.00213 -0.00286 0.00352
F22 -0.01588 -0.02523 -0.00391
F23 0.00777 0.00035 -0.00307
F24 -0.01323 -0.00411 0.03464
F25 -0.00007 -0.00306 0.00044
F26 -0.00175 0.00151 -0.00499
F27 0.00388 -0.00274 0.00525
F28 0.00222 -0.00100 -0.00096
F29 0.00164 0.00181 0.00251
F30 -0.00036 0.00003 0.00237
F31 0.00000 -0.00136 0.00207
F32 0.00102 0.00274 0.00490
F33 0.01141 0.01444 0.00644
F34 0.00573 -0.00069 -0.00458
F35 -0.00052 -0.00301 0.00231
F36 0.01584 -0.01173 0.00123
Ti1 -0.00008 -0.00669 -0.00818
Ti2 -0.03512 -0.11801 0.37937
Ti3 0.00173 -0.00999 0.00056
Ti4 0.00511 0.00033 -0.02535
Ti5 -0.00202 0.00969 0.00317
Ti6 0.00253 -0.00274 -0.01626
Co1 0.00066 0.00867 0.01034
Sb1 -0.00007 0.00092 -0.00421
Yb1 -0.00334 0.01228 -0.00977
Au1 -0.00230 -0.00598 -0.00361

F16 moved by 0.00211 0.00605 -0.01356
F1 0.00018 -0.00820 -0.00632
F2 0.00149 -0.00068 -0.00214
F3 0.00568 0.00148 -0.00684
F4 0.00327 0.00681 0.00320
F5 0.01211 -0.01010 -0.00263
F6 -0.00024 -0.00144 -0.00107
F7 -0.00015 0.00134 0.00517
F8 -0.00172 0.00073 -0.00848
F9 -0.00778 0.01912 0.00887
F10 0.01757 0.00892 -0.00696
F11 -0.00981 -0.00458 0.00187
F12 0.00234 -0.01308 -0.00611
F13 -0.00109 -0.00364 -0.00384
F14 0.00128 0.00210 0.00023
F15 -0.00041 -0.00122 -0.01144
F16 -0.03611 -0.12223 0.39680
F17 -0.00082 -0.00583 0.00062
F18 -0.00405 -0.00050 -0.00491
F19 0.00117 0.00605 -0.00052
F20 -0.00100 0.00112 -0.00389
F21 -0.00280 -0.00895 0.00992
F22 0.01448 0.01908 0.00062
F23 0.00448 -0.00202 0.00268
F24 0.01018 0.00262 -0.03227
F25 -0.00128 0.00576 -0.00211
F26 0.00261 -0.00064 0.00289
F27 -0.00242 0.00332 -0.00568
F28 0.00120 0.00180 -0.00136
F29 -0.00310 -0.00460 -0.00230
F30 -0.00269 -0.00267 -0.00120
F31 -0.00003 0.00004 -0.00294
F32 -0.00030 0.00090 0.00182
F33 -0.01005 -0.01590 -0.00814
F34 0.00810 0.00902 -0.00618
F35 0.00105 -0.00024 -0.00222
F36 -0.02356 0.01602 -0.00591
Ti1 0.00421 0.01866 -0.00039
Ti2 0.03915 0.10906 -0.35468
Ti3 -0.00026 0.00820 -0.00099
Ti4 -0.01091 -0.00604 0.01986
Ti5 -0.00601 -0.01685 0.00564
Ti6 0.00212 0.00526 0.02021
Co1 -0.00295 -0.00630 -0.00788
Sb1 -0.00002 -0.01112 -0.00167
Yb1 -0.00157 -0.00300 0.01235
Au1 -0.00157 0.00244 0.00835

F17 moved by 0.01500 0.00004 0.00013
F1 -0.00029 -0.00160 -0.00212
F2 0.00606 -0.01627 0.00607
F3 0.00095 -0.00059 0.00094
F4 0.00387 0.00664 0.00706
F5 0.01424 -0.01574 -0.00735
F6 -0.00086 0.00000 0.00309
F7 -0.00002 0.00031 0.00351
F8 0.00089 -0.00539 -0.00361
F9 -0.00623 0.01835 0.01165
F10 0.02023 0.01189 -0.00607
F11 -0.01051 -0.00635 0.00233
F12 0.00315 -0.01604 -0.00483
F13 0.00958 0.01601 0.00438
F14 0.00112 0.00049 0.00072
F15 0.00100 -0.00346 -0.00299
F16 0.00062 -0.00097 0.00273
F17 -0.12717 0.03918 0.09536
F18 -0.00223 -0.00057 -0.00233
F19 -0.00092 0.00306 -0.00436
F20 0.00035 -0.00316 -0.00014
F21 -0.00239 0.00279 -0.00308
F22 -0.00149 -0.00583 -0.00248
F23 0.00786 -0.00076 -0.00272
F24 -0.00197 -0.00194 0.00488
F25 -0.00061 0.00142 -0.00224
F26 -0.00086 0.00022 -0.00427
F27 0.00167 0.00015 0.00117
F28 0.00105 0.00311 -0.00253
F29 -0.00755 -0.01300 -0.00611
F30 0.05383 0.00045 0.01163
F31 -0.00170 -0.00260 -0.00105
F32 -0.00279 0.00214 -0.00115
F33 -0.00381 -0.00127 0.00183
F34 0.00805 0.00548 -0.00742
F35 0.00088 -0.00103 -0.00131
F36 -0.00277 0.00037 -0.00207
Ti1 0.05766 -0.02382 -0.07493
Ti2 -0.00261 0.00982 -0.00245
Ti3 -0.00149 -0.00171 0.00957
Ti4 -0.01024 -0.00323 -0.01612
Ti5 -0.00381 -0.00669 0.01074
Ti6 0.00750 0.00870 0.00422
Co1 -0.00052 0.00133 0.00407
Sb1 -0.00450 -0.00655 -0.00849
Yb1 -0.00253 0.00683 0.00255
Au1 -0.00063 -0.00016 -0.01624

F17 moved by -0.01500 -0.00004 -0.00013
F1 0.00014 -0.00131 -0.00013
F2 -0.00328 0.01634 -0.00642
F3 0.00204 -0.00029 -0.00232
F4 0.00211 0.00576 0.00387
F5 -0.01416 0.01746 0.01047
F6 -0.00300 0.00199 0.00152
F7 -0.00007 -0.00057 0.00464
F8 -0.00342 0.00540 -0.00997
F9 -0.00917 0.01905 0.00506
F10 0.01452 0.00483 -0.00674
F11 -0.00998 -0.00636 0.00151
F12 0.00208 -0.01561 -0.00625
F13 -0.00900 -0.01594 -0.00510
F14 0.00248 0.00119 0.00285
F15 -0.00040 0.00045 0.00024
F16 -0.00053 -0.00024 0.00697
F17 0.11992 -0.04516 -0.08318
F18 -0.00831 0.00091 -0.00428
F19 -0.00016 0.00191 -0.00227
F20 -0.00079 0.00057 -0.00105
F21 -0.00258 -0.01446 0.01646
F22 0.00048 0.00017 -0.00059
F23 0.00439 -0.00095 0.00233
F24 -0.00079 0.00053 -0.00345
F25 -0.00079 0.00125 0.00059
F26 0.00174 0.00060 0.00219
F27 -0.00026 0.00051 -0.00171
F28 0.00237 -0.00232 0.00020
F29 0.00615 0.01033 0.00635
F30 -0.05653 -0.00335 -0.01077
F31 0.00162 0.00126 0.00012
F32 0.00344 0.00148 0.00778
F33 0.00505 -0.00036 -0.00329
F34 0.00581 0.00289 -0.00339
F35 -0.00033 -0.00222 0.00143
F36 -0.00560 0.00428 -0.00251
Ti1 -0.05128 0.03342 0.06164
Ti2 0.00949 -0.01030 -0.00514
Ti3 0.00302 0.00003 -0.00984
Ti4 0.00430 -0.00248 0.01102
Ti5 -0.00425 -0.00051 -0.00184
Ti6 -0.00287 -0.00629 -0.00016
Co1 -0.00179 0.00101 -0.00176
Sb1 0.00439 -0.00370 0.00255
Yb1 -0.00221 0.00232 0.00014
Au1 -0.00409 -0.00350 0.02228

F17 moved by -0.00137 0.01494 0.00004
F1 0.00012 -0.00199 -0.00007
F2 -0.01288 0.02494 -0.00353
F3 0.00251 0.00058 -0.00273
F4 0.00314 0.00808 0.00530
F5 -0.00371 0.00676 0.00425
F6 -0.00235 0.00363 0.00491
F7 -0.00061 0.00060 0.00284
F8 -0.00632 0.01050 -0.00872
F9 -0.01003 0.02000 0.00377
F10 0.01974 0.01046 -0.00843
F11 -0.00948 -0.00530 0.00066
F12 0.00218 -0.01333 -0.00587
F13 -0.00205 -0.00460 -0.00352
F14 0.00195 0.00107 0.00196
F15 -0.00054 -0.00007 -0.00003
F16 0.00003 -0.00033 0.00683
F17 0.05054 -0.08562 -0.04597
F18 -0.00666 -0.00242 -0.00208
F19 -0.00054 0.00181 -0.00331
F20 -0.00073 0.00043 -0.00051
F21 -0.00019 -0.01546 0.01116
F22 0.00079 0.00012 -0.00064
F23 0.00544 -0.00085 0.00078
F24 -0.00142 0.00064 -0.00069
F25 -0.00068 0.00125 -0.00022
F26 0.00092 0.00066 0.00015
F27 -0.00115 0.00183 -0.00222
F28 0.00198 -0.00086 -0.00068
F29 0.00039 0.00090 0.00251
F30 -0.01285 -0.00791 -0.00550
F31 0.00114 0.00095 0.00012
F32 0.00095 0.00136 0.00452
F33 0.00507 0.00648 0.00961
F34 0.00651 0.00344 -0.00472
F35 0.00013 -0.00179 0.00026
F36 -0.00494 0.00400 -0.00214
Ti1 -0.04173 0.05436 0.05047
Ti2 0.00311 -0.00904 -0.00776
Ti3 0.00184 0.00022 -0.00407
Ti4 0.00332 -0.00991 0.00730
Ti5 -0.00420 -0.00170 0.00273
Ti6 0.00185 -0.00477 -0.00347
Co1 -0.00138 -0.00031 0.00084
Sb1 0.00195 -0.01055 0.00490
Yb1 -0.00213 0.00147 0.00158
Au1 0.01093 0.01027 -0.01053

F17 moved by 0.00137 -0.01494 -0.00004
F1 -0.00027 -0.00093 -0.00217
F2 0.01631 -0.02574 0.00313
F3 0.00048 -0.00147 0.00136
F4 0.00286 0.00435 0.00565
F5 0.00348 -0.00478 -0.00098
F6 -0.00150 -0.00164 -0.00024
F7 0.00050 -0.00085 0.00528
F8 0.00353 -0.01005 -0.00487
F9 -0.00545 0.01740 0.01286
F10 0.01506 0.00628 -0.00441
F11 -0.01099 -0.00739 0.00315
F12 0.00304 -0.01828 -0.00522
F13 0.00274 0.00492 0.00284
F14 0.00164 0.00062 0.00161
F15 0.00113 -0.00293 -0.00271
F16 0.00004 -0.00088 0.00286
F17 -0.05786 0.07662 0.05704
F18 -0.00396 0.00275 -0.00449
F19 -0.00054 0.00314 -0.00332
F20 0.00030 -0.00303 -0.00066
F21 -0.00480 0.00370 0.00234
F22 -0.00179 -0.00576 -0.00243
F23 0.00681 -0.00086 -0.00118
F24 -0.00132 -0.00203 0.00210
F25 -0.00073 0.00142 -0.00142
F26 -0.00004 0.00016 -0.00225
F27 0.00258 -0.00116 0.00170
F28 0.00144 0.00165 -0.00164
F29 -0.00189 -0.00377 -0.00233
F30 0.00982 0.00536 0.00678
F31 -0.00122 -0.00229 -0.00104
F32 -0.00027 0.00226 0.00213
F33 -0.00387 -0.00821 -0.01134
F34 0.00734 0.00492 -0.00609
F35 0.00042 -0.00146 -0.00013
F36 -0.00346 0.00067 -0.00245
Ti1 0.04740 -0.04227 -0.06121
Ti2 0.00389 0.00850 0.00019
Ti3 -0.00037 -0.00191 0.00381
Ti4 -0.00942 0.00417 -0.01254
Ti5 -0.00385 -0.00549 0.00616
Ti6 0.00284 0.00719 0.00744
Co1 -0.00093 0.00263 0.00150
Sb1 -0.00199 0.00023 -0.01070
Yb1 -0.00254 0.00766 0.00106
Au1 -0.01458 -0.01340 0.01484

F17 moved by -0.00211 -0.00605 0.01356
F1 0.00016 -0.00086 0.00034
F2 0.00377 0.00101 -0.01159
F3 0.00199 -0.00099 -0.00220
F4 0.00159 0.00393 0.00271
F5 -0.01590 0.02173 0.01362
F6 -0.00221 0.00387 0.00269
F7 0.00088 -0.00176 0.00587
F8 -0.00168 -0.00032 -0.01233
F9 -0.00358 0.01093 0.01065
F10 0.01448 0.00404 -0.00746
F11 -0.01071 -0.00751 0.00205
F12 0.00229 -0.01666 -0.00670
F13 -0.01198 -0.02153 -0.00692
F14 0.00308 0.00141 0.00382
F15 -0.00077 0.00143 0.00115
F16 -0.00048 0.00017 0.00841
F17 0.07930 -0.01647 -0.12982
F18 -0.01468 0.00195 -0.00195
F19 0.00009 0.00193 -0.00132
F20 -0.00120 0.00123 -0.00152
F21 -0.00610 -0.01146 0.01873
F22 0.00145 0.00190 -0.00010
F23 0.00284 -0.00102 0.00440
F24 0.00103 0.00117 -0.00709
F25 -0.00100 0.00124 0.00151
F26 0.00285 0.00069 0.00466
F27 0.00036 -0.00027 -0.00153
F28 0.00285 -0.00417 0.00127
F29 0.00829 0.01530 0.00885
F30 -0.02858 -0.00348 -0.02156
F31 0.00232 0.00216 0.00045
F32 0.00589 0.00159 0.01162
F33 0.00859 0.01308 0.00797
F34 0.00494 0.00206 -0.00169
F35 -0.00086 -0.00261 0.00262
F36 -0.00627 0.00559 -0.00268
Ti1 -0.03298 0.01611 0.07200
Ti2 0.00742 -0.01873 -0.00568
Ti3 0.00405 -0.00008 -0.01762
Ti4 0.00173 0.00381 0.01431
Ti5 -0.00400 0.00125 -0.00689
Ti6 -0.00409 -0.01089 -0.00149
Co1 -0.00218 0.00151 -0.00455
Sb1 0.00192 0.00447 0.00437
Yb1 -0.00206 0.00214 -0.00132
Au1 -0.01285 -0.00886 0.04994

F17 moved by 0.00211 0.00605 -0.01356
F1 -0.00031 -0.00202 -0.00260
F2 -0.00098 -0.00076 0.01115
F3 0.00101 0.00010 0.00080
F4 0.00439 0.00847 0.00821
F5 0.01595 -0.02007 -0.01064
F6 -0.00163 -0.00190 0.00189
F7 -0.00098 0.00148 0.00230
F8 -0.00085 0.00021 -0.00124
F9 -0.01194 0.02653 0.00601
F10 0.02027 0.01267 -0.00533
F11 -0.00978 -0.00521 0.00180
F12 0.00294 -0.01500 -0.00438
F13 0.01244 0.02140 0.00614
F14 0.00051 0.00028 -0.00027
F15 0.00136 -0.00439 -0.00390
F16 0.00057 -0.00138 0.00130
F17 -0.08520 0.01084 0.13786
F18 0.00388 -0.00155 -0.00456
F19 -0.00117 0.00303 -0.00530
F20 0.00076 -0.00381 0.00033
F21 0.00136 -0.00039 -0.00556
F22 -0.00246 -0.00758 -0.00297
F23 0.00939 -0.00069 -0.00476
F24 -0.00379 -0.00257 0.00852
F25 -0.00041 0.00143 -0.00315
F26 -0.00195 0.00014 -0.00672
F27 0.00104 0.00096 0.00095
F28 0.00057 0.00494 -0.00359
F29 -0.00962 -0.01779 -0.00853
F30 0.02584 0.00096 0.02319
F31 -0.00240 -0.00348 -0.00138
F32 -0.00521 0.00203 -0.00497
F33 -0.00741 -0.01486 -0.00948
F34 0.00891 0.00630 -0.00911
F35 0.00142 -0.00062 -0.00249
F36 -0.00209 -0.00094 -0.00190
Ti1 0.04026 -0.00681 -0.08420
Ti2 -0.00054 0.01826 -0.00197
Ti3 -0.00248 -0.00161 0.01729
Ti4 -0.00761 -0.00954 -0.01930
Ti5 -0.00406 -0.00842 0.01574
Ti6 0.00866 0.01324 0.00558
Co1 -0.00013 0.00085 0.00683
Sb1 -0.00205 -0.01461 -0.01042
Yb1 -0.00249 0.00694 0.00401
Au1 0.00607 0.00499 -0.04119

F18 moved by 0.01500 0.00004 0.00013
F1 0.00988 -0.02361 0.00461
F2 0.00152 -0.00068 -0.00083
F3 0.00053 -0.00108 0.00073
F4 0.00209 0.00447 0.00420
F5 0.00175 -0.00140 -0.00039
F6 -0.00348 0.00349 0.00444
F7 -0.00129 0.00108 0.00092
F8 -0.00164 0.00096 -0.00841
F9 -0.00792 0.01967 0.00743
F10 0.01776 0.00909 -0.00731
F11 -0.00901 -0.00533 -0.00056
F12 0.00270 -0.01593 -0.00660
F13 -0.00618 -0.01169 -0.00346
F14 0.00287 0.00254 0.00377
F15 0.00046 -0.00083 0.00070
F16 0.00017 -0.00105 0.00329
F17 0.00051 -0.00535 -0.00608
F18 -0.19789 -0.00082 0.07123
F19 -0.00024 0.00521 -0.00270
F20 0.00012 -0.00098 -0.00009
F21 -0.00236 -0.00445 0.00451
F22 -0.00214 -0.00611 -0.00372
F23 0.04225 -0.00231 -0.01453
F24 -0.00056 -0.00108 -0.00202
F25 -0.00199 0.00244 0.00050
F26 -0.00272 -0.00107 -0.01285
F27 0.00148 -0.00091 0.00060
F28 0.00128 0.01639 -0.00733
F29 0.01032 0.01482 0.00221
F30 -0.00196 -0.00148 -0.00085
F31 0.00108 0.00016 0.00076
F32 0.04941 0.00784 0.02563
F33 -0.00109 -0.00304 -0.00276
F34 0.00705 0.00505 -0.00601
F35 -0.00060 -0.00357 0.00249
F36 -0.00356 0.00111 -0.00326
Ti1 -0.00043 0.00904 0.00576
Ti2 0.00342 0.00563 0.00244
Ti3 0.09841 -0.00074 -0.06166
Ti4 -0.00015 0.00459 0.00097
Ti5 0.00145 -0.01262 0.00154
Ti6 -0.00757 0.00053 -0.01151
Co1 -0.00107 -0.00141 0.00974
Sb1 -0.00010 -0.00843 0.00418
Yb1 -0.00304 0.00365 -0.00244
Au1 0.00048 -0.00176 0.00276

F18 moved by -0.01500 -0.00004 -0.00013
F1 -0.01007 0.02111 -0.00693
F2 0.00141 0.00072 0.00050
F3 0.00247 0.00020 -0.00211
F4 0.00392 0.00797 0.00677
F5 -0.00189 0.00328 0.00359
F6 -0.00031 -0.00158 0.00017
F7 0.00120 -0.00135 0.00726
F8 -0.00092 -0.00099 -0.00516
F9 -0.00752 0.01772 0.00932
F10 0.01699 0.00760 -0.00548
F11 -0.01148 -0.00738 0.00441
F12 0.00253 -0.01570 -0.00447
F13 0.00689 0.01208 0.00289
F14 0.00071 -0.00088 -0.00022
F15 0.00014 -0.00218 -0.00347
F16 -0.00009 -0.00015 0.00640
F17 -0.00576 -0.00328 0.01436
F18 0.19840 0.00078 -0.08453
F19 -0.00086 -0.00029 -0.00396
F20 -0.00055 -0.00161 -0.00109
F21 -0.00257 -0.00738 0.00898
F22 0.00115 0.00050 0.00068
F23 -0.03070 0.00065 0.01474
F24 -0.00222 -0.00032 0.00350
F25 0.00060 0.00022 -0.00216
F26 0.00381 0.00191 0.01081
F27 -0.00006 0.00159 -0.00113
F28 0.00226 -0.01587 0.00506
F29 -0.01188 -0.01758 -0.00213
F30 -0.00100 -0.00114 0.00214
F31 -0.00117 -0.00150 -0.00170
F32 -0.04985 -0.00457 -0.01976
F33 0.00233 0.00133 0.00121
F34 0.00681 0.00331 -0.00481
F35 0.00113 0.00035 -0.00241
F36 -0.00483 0.00356 -0.00132
Ti1 0.00448 0.00299 -0.01455
Ti2 0.00354 -0.00617 -0.01007
Ti3 -0.10693 -0.00060 0.06864
Ti4 -0.00591 -0.01041 -0.00623
Ti5 -0.00958 0.00548 0.00746
Ti6 0.01226 0.00192 0.01567
Co1 -0.00119 0.00379 -0.00753
Sb1 0.00001 -0.00184 -0.01019
Yb1 -0.00165 0.00550 0.00514
Au1 -0.00407 -0.00172 0.00175

F18 moved by -0.00137 0.01494 0.00004
F1 -0.01422 0.00915 0.00096
F2 0.00151 -0.00008 0.00017
F3 0.00133 0.00001 -0.00025
F4 0.00326 0.00682 0.00588
F5 -0.00032 0.00120 0.00186
F6 -0.00222 0.00157 0.00156
F7 -0.00010 -0.00026 0.00377
F8 -0.00143 0.00023 -0.00761
F9 -0.00763 0.01844 0.00802
F10 0.01739 0.00833 -0.00673
F11 -0.01017 -0.00640 0.00171
F12 0.00256 -0.01564 -0.00563
F13 0.00009 0.00085 0.00373
F14 0.00253 0.00204 0.00241
F15 -0.00076 0.00073 -0.00115
F16 -0.00002 -0.00050 0.00577
F17 -0.00369 -0.00689 0.00584
F18 0.01189 -0.03557 -0.00790
F19 -0.00078 0.00209 -0.00425
F20 -0.00131 0.00092 -0.00102
F21 -0.00249 -0.00576 0.00655
F22 -0.00045 -0.00275 -0.00125
F23 0.00377 0.00119 0.00066
F24 -0.00163 -0.00062 0.00157
F25 -0.00141 0.00295 -0.00075
F26 -0.00016 -0.00329 0.00296
F27 0.00065 0.00092 -0.00019
F28 0.00837 0.00386 -0.00727
F29 0.00474 0.00500 -0.00457
F30 -0.00172 -0.00167 0.00040
F31 0.00141 0.00149 -0.00041
F32 0.00228 -0.00487 0.00269
F33 0.00082 -0.00056 -0.00054
F34 0.00742 0.00505 -0.00620
F35 -0.00077 0.00440 -0.00051
F36 -0.00420 0.00239 -0.00211
Ti1 0.00265 0.00578 -0.00492
Ti2 0.00356 -0.00082 -0.00566
Ti3 -0.01586 0.01482 0.01104
Ti4 -0.00334 -0.00483 -0.00463
Ti5 -0.00424 -0.00976 0.00809
Ti6 0.00312 -0.00699 0.00588
Co1 -0.00119 0.00306 0.00142
Sb1 0.00002 -0.00516 -0.00130
Yb1 -0.00151 -0.00121 -0.00027
Au1 0.00225 0.01038 -0.00778

F18 moved by 0.00137 -0.01494 -0.00004
F1 0.01362 -0.01178 -0.00307
F2 0.00139 0.00013 -0.00054
F3 0.00167 -0.00090 -0.00113
F4 0.00274 0.00560 0.00506
F5 0.00019 0.00066 0.00132
F6 -0.00163 0.00040 0.00307
F7 -0.00002 0.00002 0.00435
F8 -0.00114 -0.00024 -0.00598
F9 -0.00781 0.01897 0.00871
F10 0.01736 0.00836 -0.00608
F11 -0.01030 -0.00629 0.00210
F12 0.00267 -0.01600 -0.00546
F13 0.00060 -0.00057 -0.00452
F14 0.00106 -0.00035 0.00117
F15 0.00135 -0.00373 -0.00160
F16 0.00010 -0.00071 0.00393
F17 -0.00165 -0.00178 0.00269
F18 -0.02348 0.03626 0.00135
F19 -0.00029 0.00290 -0.00236
F20 0.00087 -0.00351 -0.00016
F21 -0.00245 -0.00606 0.00693
F22 -0.00057 -0.00293 -0.00184
F23 0.00873 -0.00289 -0.00129
F24 -0.00112 -0.00078 -0.00015
F25 0.00000 -0.00029 -0.00088
F26 0.00106 0.00407 -0.00517
F27 0.00076 -0.00024 -0.00037
F28 -0.00512 -0.00309 0.00508
F29 -0.00604 -0.00768 0.00455
F30 -0.00132 -0.00097 0.00080
F31 -0.00149 -0.00284 -0.00052
F32 -0.00137 0.00860 0.00405
F33 0.00040 -0.00117 -0.00104
F34 0.00643 0.00331 -0.00460
F35 0.00136 -0.00788 0.00067
F36 -0.00418 0.00226 -0.00248
Ti1 0.00149 0.00624 -0.00382
Ti2 0.00341 0.00039 -0.00190
Ti3 0.01840 -0.01693 -0.01190
Ti4 -0.00267 -0.00089 -0.00050
Ti5 -0.00377 0.00257 0.00073
Ti6 0.00156 0.00939 -0.00183
Co1 -0.00113 -0.00077 0.00099
Sb1 -0.00011 -0.00517 -0.00458
Yb1 -0.00318 0.01038 0.00294
Au1 -0.00638 -0.01404 0.01330

F18 moved by -0.00211 -0.00605 0.01356
F1 -0.00191 0.01337 -0.01276
F2 0.00172 0.00053 0.00117
F3 0.00305 0.00024 -0.00292
F4 0.00447 0.00896 0.00758
F5 -0.00230 0.00381 0.00423
F6 0.00154 -0.00440 -0.00033
F7 0.00165 -0.00181 0.00880
F8 -0.00077 -0.00146 -0.00397
F9 -0.00759 0.01754 0.00995
F10 0.01683 0.00733 -0.00479
F11 -0.01213 -0.00781 0.00573
F12 0.00247 -0.01562 -0.00385
F13 0.01210 0.02534 0.00695
F14 -0.00078 -0.00188 -0.00192
F15 0.00118 -0.00356 -0.00464
F16 -0.00013 -0.00005 0.00651
F17 -0.00198 -0.00197 0.00743
F18 0.09518 0.01686 -0.14041
F19 -0.00128 -0.00181 -0.00358
F20 -0.00007 -0.00298 -0.00091
F21 -0.00250 -0.00810 0.01005
F22 0.00178 0.00183 0.00151
F23 -0.00915 -0.00040 0.02033
F24 -0.00267 -0.00019 0.00497
F25 0.00113 -0.00150 -0.00221
F26 -0.00572 0.00561 0.02515
F27 -0.00072 0.00262 -0.00225
F28 -0.00374 -0.01858 0.00639
F29 -0.01806 -0.02741 -0.00705
F30 0.00129 -0.00038 0.00526
F31 -0.00316 -0.00355 -0.00263
F32 -0.01299 0.00234 -0.02329
F33 0.00293 0.00196 0.00192
F34 0.00621 0.00241 -0.00402
F35 0.00213 -0.00513 -0.00276
F36 -0.00521 0.00420 -0.00080
Ti1 0.00216 0.00322 -0.01818
Ti2 0.00374 -0.00837 -0.01240
Ti3 -0.03820 -0.00734 0.05561
Ti4 -0.00772 -0.01472 -0.00851
Ti5 -0.00807 0.01355 0.00612
Ti6 0.01249 0.00897 0.01751
Co1 -0.00304 0.00367 -0.01233
Sb1 0.00024 -0.00067 -0.01471
Yb1 -0.00079 0.00878 0.00843
Au1 -0.02364 -0.01343 0.06963

F18 moved by 0.00211 0.00605 -0.01356
F1 0.00194 -0.01635 0.01049
F2 0.00118 -0.00047 -0.00152
F3 -0.00023 -0.00157 0.00173
F4 0.00152 0.00342 0.00336
F5 0.00217 -0.00195 -0.00106
F6 -0.00541 0.00639 0.00499
F7 -0.00175 0.00156 -0.00067
F8 -0.00179 0.00144 -0.00961
F9 -0.00786 0.01987 0.00679
F10 0.01792 0.00937 -0.00800
F11 -0.00834 -0.00489 -0.00190
F12 0.00275 -0.01602 -0.00723
F13 -0.01166 -0.02553 -0.00766
F14 0.00407 0.00388 0.00517
F15 -0.00076 0.00124 0.00202
F16 0.00021 -0.00116 0.00313
F17 -0.00343 -0.00675 0.00114
F18 -0.10417 -0.01790 0.13833
F19 0.00019 0.00677 -0.00304
F20 -0.00069 0.00057 -0.00009
F21 -0.00243 -0.00372 0.00342
F22 -0.00280 -0.00747 -0.00460
F23 0.02138 -0.00136 -0.02052
F24 -0.00009 -0.00121 -0.00356
F25 -0.00285 0.00401 0.00096
F26 0.00637 -0.00451 -0.02641
F27 0.00207 -0.00152 0.00138
F28 0.00689 0.01908 -0.00858
F29 0.01692 0.02524 0.00742
F30 -0.00432 -0.00226 -0.00407
F31 0.00263 0.00199 0.00144
F32 0.01385 0.00127 0.02974
F33 -0.00171 -0.00370 -0.00350
F34 0.00763 0.00595 -0.00677
F35 -0.00159 0.00210 0.00341
F36 -0.00318 0.00046 -0.00379
Ti1 0.00195 0.00882 0.00946
Ti2 0.00323 0.00789 0.00490
Ti3 0.03587 0.00631 -0.05461
Ti4 0.00179 0.00900 0.00331
Ti5 0.00000 -0.02073 0.00281
Ti6 -0.00786 -0.00662 -0.01376
Co1 0.00069 -0.00135 0.01468
Sb1 -0.00033 -0.00964 0.00876
Yb1 -0.00216 -0.00053 -0.00614
Au1 0.02216 0.01061 -0.07179

F19 moved by 0.01500 0.00004 0.00013
F1 0.00007 -0.00059 -0.00188
F2 0.00172 -0.00088 0.00059
F3 0.00048 -0.00120 0.00163
F4 0.00328 0.00694 0.00632
F5 0.00005 0.00094 0.00133
F6 -0.00239 0.00179 0.00312
F7 0.00854 0.00065 0.01276
F8 -0.00110 -0.00038 -0.00581
F9 -0.00694 0.01699 0.00752
F10 0.01739 0.00783 -0.00540
F11 -0.01222 -0.00745 0.00421
F12 0.00241 -0.01477 -0.00405
F13 0.00020 -0.00033 -0.00010
F14 0.01360 0.00364 0.01163
F15 -0.00042 0.00040 -0.00048
F16 0.00022 0.00043 0.00341
F17 -0.00310 -0.00436 0.00494
F18 -0.00496 -0.00004 -0.00423
F19 -0.09960 -0.07122 -0.07905
F20 -0.00062 -0.00035 0.00010
F21 -0.00237 -0.00900 0.00921
F22 0.00053 -0.00025 -0.00111
F23 0.01319 0.00343 -0.00708
F24 -0.00176 -0.00066 0.00159
F25 -0.00860 0.00379 -0.00094
F26 -0.00195 -0.00147 -0.00387
F27 0.00157 -0.00029 0.00139
F28 0.02430 -0.01442 0.01630
F29 -0.00011 -0.00051 0.00050
F30 -0.00124 -0.00147 0.00092
F31 0.00098 0.00092 0.00023
F32 0.00051 0.00064 0.00305
F33 0.00039 -0.00071 -0.00100
F34 0.01637 0.01443 -0.00886
F35 -0.00486 -0.00505 -0.00067
F36 -0.00466 0.00311 -0.00229
Ti1 0.00224 0.00860 -0.00581
Ti2 0.00291 -0.00398 -0.00273
Ti3 -0.00457 0.00915 0.00534
Ti4 -0.00269 -0.00248 -0.00686
Ti5 0.05642 0.06712 0.05835
Ti6 0.00240 -0.00314 -0.00005
Co1 0.00239 -0.00560 0.00010
Sb1 -0.00167 -0.00148 -0.00986
Yb1 -0.00446 0.00289 -0.00436
Au1 -0.00184 -0.00158 0.00196

F19 moved by -0.01500 -0.00004 -0.00013
F1 -0.00021 -0.00230 -0.00037
F2 0.00119 0.00093 -0.00095
F3 0.00251 0.00030 -0.00300
F4 0.00272 0.00547 0.00462
F5 -0.00018 0.00092 0.00186
F6 -0.00146 0.00019 0.00151
F7 -0.00849 -0.00081 -0.00442
F8 -0.00146 0.00036 -0.00778
F9 -0.00849 0.02041 0.00921
F10 0.01736 0.00886 -0.00740
F11 -0.00820 -0.00525 -0.00045
F12 0.00283 -0.01686 -0.00703
F13 0.00044 0.00053 -0.00061
F14 -0.01001 -0.00193 -0.00802
F15 0.00102 -0.00340 -0.00227
F16 -0.00014 -0.00165 0.00629
F17 -0.00232 -0.00428 0.00366
F18 -0.00562 0.00041 -0.00247
F19 0.09976 0.07935 0.07552
F20 0.00018 -0.00224 -0.00128
F21 -0.00259 -0.00283 0.00427
F22 -0.00154 -0.00542 -0.00198
F23 -0.00094 -0.00507 0.00666
F24 -0.00100 -0.00074 -0.00016
F25 0.00727 -0.00112 -0.00067
F26 0.00291 0.00229 0.00184
F27 -0.00015 0.00096 -0.00193
F28 -0.02139 0.01547 -0.01925
F29 -0.00135 -0.00228 -0.00030
F30 -0.00180 -0.00117 0.00028
F31 -0.00106 -0.00227 -0.00116
F32 0.00019 0.00301 0.00362
F33 0.00083 -0.00102 -0.00056
F34 -0.00262 -0.00633 -0.00198
F35 0.00539 0.00188 0.00089
F36 -0.00372 0.00155 -0.00230
Ti1 0.00191 0.00340 -0.00294
Ti2 0.00406 0.00353 -0.00484
Ti3 0.00590 -0.01097 -0.00563
Ti4 -0.00331 -0.00323 0.00170
Ti5 -0.06524 -0.07747 -0.05218
Ti6 0.00227 0.00555 0.00407
Co1 -0.00473 0.00776 0.00217
Sb1 0.00149 -0.00880 0.00393
Yb1 -0.00017 0.00624 0.00703
Au1 -0.00202 -0.00191 0.00282

F19 moved by -0.00137 0.01494 0.00004
F1 -0.00091 0.00398 -0.00471
F2 0.00163 -0.00028 0.00030
F3 -0.00088 -0.00233 0.00405
F4 0.00368 0.00800 0.00742
F5 -0.00117 0.00272 0.00177
F6 -0.00291 0.00301 0.00363
F7 0.00788 -0.00280 0.01304
F8 -0.00114 -0.00100 -0.00470
F9 -0.00721 0.01413 0.00772
F10 0.01719 0.00692 -0.00495
F11 -0.01735 -0.00821 0.01458
F12 0.00172 -0.01407 -0.00284
F13 -0.00020 -0.00156 -0.00025
F14 0.02167 0.00963 0.02312
F15 -0.00178 0.00342 0.00055
F16 0.00037 0.00194 0.00226
F17 -0.00209 -0.00493 0.00345
F18 -0.00254 0.00005 -0.00764
F19 -0.06364 -0.15157 -0.08600
F20 -0.00157 0.00158 0.00078
F21 -0.00342 -0.00286 0.00078
F22 0.00293 0.00416 0.00145
F23 0.01722 0.00523 -0.01119
F24 -0.00229 -0.00044 0.00283
F25 -0.00582 0.01300 0.00796
F26 -0.01275 0.01062 -0.01382
F27 0.00282 -0.00092 0.00376
F28 -0.00102 -0.01737 -0.00581
F29 0.00073 0.00099 0.00074
F30 -0.00224 -0.00184 -0.00001
F31 0.00284 0.00369 0.00122
F32 -0.00129 0.00028 -0.00139
F33 0.00151 0.00112 -0.00052
F34 0.02019 0.01280 -0.01225
F35 -0.00410 -0.00550 0.01042
F36 -0.00578 0.00491 -0.00184
Ti1 0.00192 0.00504 -0.00006
Ti2 0.00260 -0.01242 -0.00360
Ti3 -0.00069 0.00503 0.02237
Ti4 -0.00210 -0.00216 -0.01118
Ti5 0.03615 0.09816 0.05952
Ti6 0.00278 -0.01134 -0.00071
Co1 0.00185 0.02058 0.00605
Sb1 0.00316 0.00408 -0.01659
Yb1 -0.00400 -0.00212 -0.01423
Au1 -0.00200 -0.00133 0.00456

F19 moved by 0.00137 -0.01494 -0.00004
F1 0.00076 -0.00689 0.00245
F2 0.00128 0.00034 -0.00067
F3 0.00387 0.00146 -0.00543
F4 0.00232 0.00443 0.00353
F5 0.00101 -0.00082 0.00143
F6 -0.00095 -0.00103 0.00099
F7 -0.00791 0.00245 -0.00486
F8 -0.00142 0.00097 -0.00889
F9 -0.00820 0.02323 0.00896
F10 0.01756 0.00977 -0.00786
F11 -0.00320 -0.00455 -0.01063
F12 0.00350 -0.01757 -0.00824
F13 0.00084 0.00176 -0.00046
F14 -0.01830 -0.00817 -0.01981
F15 0.00238 -0.00645 -0.00331
F16 -0.00029 -0.00314 0.00744
F17 -0.00332 -0.00372 0.00512
F18 -0.00803 0.00030 0.00092
F19 0.06627 0.15674 0.08260
F20 0.00114 -0.00418 -0.00196
F21 -0.00149 -0.00894 0.01271
F22 -0.00391 -0.00979 -0.00448
F23 -0.00480 -0.00683 0.01063
F24 -0.00047 -0.00097 -0.00139
F25 0.00445 -0.01059 -0.00982
F26 0.01332 -0.00949 0.01152
F27 -0.00140 0.00158 -0.00429
F28 0.00461 0.01795 0.00367
F29 -0.00220 -0.00378 -0.00055
F30 -0.00081 -0.00080 0.00119
F31 -0.00291 -0.00503 -0.00215
F32 0.00198 0.00332 0.00804
F33 -0.00027 -0.00282 -0.00103
F34 -0.00661 -0.00454 0.00152
F35 0.00466 0.00243 -0.01018
F36 -0.00261 -0.00023 -0.00274
Ti1 0.00222 0.00687 -0.00861
Ti2 0.00436 0.01186 -0.00401
Ti3 0.00213 -0.00642 -0.02248
Ti4 -0.00390 -0.00357 0.00601
Ti5 -0.04833 -0.10875 -0.05525
Ti6 0.00189 0.01377 0.00476
Co1 -0.00341 -0.01494 -0.00224
Sb1 -0.00326 -0.01425 0.01072
Yb1 -0.00067 0.01121 0.01692
Au1 -0.00186 -0.00216 0.00023

F19 moved by -0.00211 -0.00605 0.01356
F1 0.00013 -0.00298 -0.00042
F2 0.00194 -0.00155 0.00118
F3 0.00049 -0.00071 0.00109
F4 0.00337 0.00700 0.00637
F5 0.00052 0.00005 0.00130
F6 -0.00223 0.00126 0.00317
F7 0.00125 0.00179 0.00461
F8 -0.00109 -0.00009 -0.00523
F9 -0.00927 0.01833 0.01051
F10 0.01732 0.00850 -0.00558
F11 -0.01221 -0.00336 0.00674
F12 0.00219 -0.01490 -0.00470
F13 0.00057 0.00027 0.00048
F14 0.00170 0.00057 0.00281
F15 -0.00004 -0.00091 -0.00123
F16 0.00014 -0.00058 0.00392
F17 -0.00386 -0.00416 0.00634
F18 -0.00589 -0.00053 -0.00202
F19 -0.02553 -0.00446 -0.07016
F20 -0.00044 -0.00094 0.00009
F21 -0.00094 -0.01240 0.01325
F22 -0.00047 -0.00175 -0.00285
F23 0.00435 -0.00441 -0.00033
F24 -0.00178 -0.00087 0.00173
F25 -0.00194 0.00321 -0.00273
F26 0.00107 -0.00260 -0.00316
F27 0.00155 0.00017 0.00145
F28 0.01503 -0.00246 0.00437
F29 -0.00056 -0.00136 0.00055
F30 -0.00083 -0.00150 0.00170
F31 0.00037 -0.00015 -0.00017
F32 0.00059 0.00122 0.00432
F33 -0.00001 -0.00178 -0.00101
F34 0.00469 0.00005 -0.01493
F35 -0.00026 0.00730 0.01331
F36 -0.00422 0.00238 -0.00249
Ti1 0.00230 0.01102 -0.00977
Ti2 0.00335 0.00061 -0.00273
Ti3 0.00098 0.00605 -0.00131
Ti4 -0.00353 -0.00287 -0.00739
Ti5 0.01098 0.01504 0.05277
Ti6 0.00215 0.00085 -0.00034
Co1 -0.00261 -0.00991 0.00823
Sb1 0.00290 -0.00728 -0.00941
Yb1 -0.00075 -0.00007 -0.00147
Au1 -0.00148 -0.00104 -0.00084

F19 moved by 0.00211 0.00605 -0.01356
F1 -0.00027 0.00007 -0.00183
F2 0.00097 0.00158 -0.00153
F3 0.00249 -0.00019 -0.00243
F4 0.00264 0.00542 0.00458
F5 -0.00065 0.00181 0.00188
F6 -0.00164 0.00073 0.00147
F7 -0.00137 -0.00201 0.00348
F8 -0.00147 0.00008 -0.00834
F9 -0.00623 0.01906 0.00629
F10 0.01743 0.00820 -0.00722
F11 -0.00829 -0.00924 -0.00284
F12 0.00304 -0.01673 -0.00638
F13 0.00007 -0.00007 -0.00119
F14 0.00210 0.00117 0.00094
F15 0.00063 -0.00208 -0.00151
F16 -0.00006 -0.00063 0.00575
F17 -0.00157 -0.00448 0.00227
F18 -0.00471 0.00090 -0.00468
F19 0.02429 0.00956 0.06246
F20 0.00001 -0.00164 -0.00126
F21 -0.00392 0.00039 0.00040
F22 -0.00054 -0.00389 -0.00023
F23 0.00797 0.00280 -0.00007
F24 -0.00098 -0.00054 -0.00029
F25 0.00050 -0.00048 0.00112
F26 -0.00019 0.00343 0.00110
F27 -0.00012 0.00048 -0.00197
F28 -0.01180 0.00318 -0.00667
F29 -0.00089 -0.00141 -0.00034
F30 -0.00220 -0.00114 -0.00050
F31 -0.00044 -0.00117 -0.00074
F32 0.00012 0.00241 0.00236
F33 0.00122 0.00004 -0.00056
F34 0.00912 0.00828 0.00403
F35 0.00081 -0.01081 -0.01358
F36 -0.00416 0.00229 -0.00210
Ti1 0.00184 0.00105 0.00098
Ti2 0.00361 -0.00108 -0.00481
Ti3 0.00044 -0.00772 0.00104
Ti4 -0.00247 -0.00283 0.00218
Ti5 -0.01870 -0.02179 -0.04275
Ti6 0.00251 0.00152 0.00432
Co1 0.00021 0.01182 -0.00592
Sb1 -0.00296 -0.00307 0.00345
Yb1 -0.00398 0.00923 0.00404
Au1 -0.00238 -0.00245 0.00559

F20 moved by 0.01500 0.00004 0.00013
F1 0.00502 -0.01414 0.01010
F2 0.00191 -0.00142 0.00073
F3 -0.00184 -0.00419 0.00141
F4 0.00148 0.00647 0.00481
F5 -0.00003 0.00078 0.00166
F6 0.00284 -0.00667 -0.00013
F7 0.00014 -0.00019 0.00431
F8 0.00124 0.00479 -0.00144
F9 -0.00758 0.01888 0.00859
F10 0.01824 0.00873 -0.00715
F11 -0.01055 -0.00650 0.00241
F12 0.00295 -0.01524 -0.00499
F13 -0.00080 -0.00255 -0.00103
F14 -0.00036 0.00058 0.00108
F15 -0.01192 0.00741 -0.00962
F16 -0.00007 -0.00053 0.00575
F17 -0.00213 -0.00478 0.00310
F18 -0.00495 -0.00087 -0.00325
F19 -0.00092 0.00112 -0.00422
F20 -0.07607 0.05481 -0.02854
F21 -0.00248 -0.00572 0.00635
F22 -0.00041 -0.00267 -0.00114
F23 0.00527 -0.00169 0.00089
F24 -0.00208 -0.00123 0.00222
F25 0.00187 0.00196 -0.00478
F26 0.00121 -0.00036 0.00033
F27 0.00702 0.00044 0.00173
F28 0.00275 -0.00330 -0.00048
F29 -0.00640 0.00085 -0.00282
F30 -0.00185 -0.00170 0.00004
F31 0.03120 0.00534 0.01246
F32 0.00003 0.00051 0.00306
F33 0.00054 -0.00096 -0.00075
F34 0.00764 0.00451 -0.00623
F35 0.00486 -0.00799 -0.00390
F36 -0.00413 0.00230 -0.00197
Ti1 0.00205 0.00739 -0.00312
Ti2 0.00349 -0.00019 -0.00608
Ti3 0.00059 0.01026 -0.00333
Ti4 0.00019 0.00122 -0.00612
Ti5 -0.00746 -0.00114 0.00894
Ti6 0.04348 -0.04723 0.02367
Co1 -0.00120 0.00222 -0.00005
Sb1 -0.00238 -0.00632 -0.00444
Yb1 0.00174 -0.00461 -0.00203
Au1 -0.00218 0.00168 0.00397

F20 moved by -0.01500 -0.00004 -0.00013
F1 -0.00512 0.01133 -0.01241
F2 0.00099 0.00148 -0.00109
F3 0.00490 0.00327 -0.00280
F4 0.00449 0.00588 0.00617
F5 -0.00011 0.00109 0.00152
F6 -0.00670 0.00855 0.00479
F7 -0.00024 -0.00006 0.00382
F8 -0.00378 -0.00489 -0.01222
F9 -0.00787 0.01853 0.00815
F10 0.01650 0.00797 -0.00564
F11 -0.00993 -0.00620 0.00142
F12 0.00228 -0.01641 -0.00611
F13 0.00145 0.00277 0.00033
F14 0.00396 0.00106 0.00248
F15 0.01270 -0.01032 0.00648
F16 0.00015 -0.00068 0.00393
F17 -0.00330 -0.00386 0.00550
F18 -0.00563 0.00125 -0.00345
F19 -0.00016 0.00386 -0.00240
F20 0.07569 -0.05644 0.02534
F21 -0.00245 -0.00611 0.00714
F22 -0.00061 -0.00298 -0.00194
F23 0.00698 0.00000 -0.00130
F24 -0.00067 -0.00017 -0.00080
F25 -0.00332 0.00074 0.00321
F26 -0.00034 0.00118 -0.00244
F27 -0.00565 0.00038 -0.00235
F28 0.00066 0.00413 -0.00185
F29 0.00498 -0.00359 0.00301
F30 -0.00118 -0.00094 0.00116
F31 -0.03088 -0.00688 -0.01282
F32 0.00067 0.00313 0.00362
F33 0.00069 -0.00076 -0.00082
F34 0.00620 0.00385 -0.00457
F35 -0.00441 0.00486 0.00407
F36 -0.00426 0.00236 -0.00261
Ti1 0.00209 0.00461 -0.00564
Ti2 0.00347 -0.00029 -0.00146
Ti3 0.00085 -0.01204 0.00308
Ti4 -0.00614 -0.00692 0.00101
Ti5 -0.00052 -0.00608 -0.00010
Ti6 -0.03888 0.04795 -0.01853
Co1 -0.00111 0.00010 0.00239
Sb1 0.00229 -0.00397 -0.00149
Yb1 -0.00710 0.01453 0.00550
Au1 -0.00169 -0.00522 0.00079

F20 moved by -0.00137 0.01494 0.00004
F1 -0.00571 0.02152 -0.01949
F2 -0.00015 0.00527 -0.00346
F3 0.00468 0.01918 -0.00535
F4 0.00605 0.01312 -0.00192
F5 -0.00032 0.00168 0.00129
F6 -0.01096 0.01113 0.00752
F7 -0.00028 -0.00025 0.00370
F8 0.00257 0.00027 0.00029
F9 -0.00791 0.01905 0.00929
F10 0.01695 0.00727 -0.00508
F11 -0.01019 -0.00685 0.00163
F12 0.00288 -0.01858 -0.00692
F13 0.00416 0.00874 0.00222
F14 0.00652 0.00424 0.00945
F15 0.01030 -0.01878 -0.01491
F16 0.00013 -0.00044 0.00219
F17 -0.00464 -0.00273 0.00755
F18 -0.00500 0.00252 -0.00436
F19 0.00042 0.00558 -0.00137
F20 0.05992 -0.17061 0.08290
F21 -0.00245 -0.00592 0.00721
F22 -0.00077 -0.00336 -0.00264
F23 0.00776 0.00085 -0.00248
F24 0.00113 0.00101 -0.00439
F25 -0.00348 0.00050 0.00519
F26 -0.00096 0.00173 -0.00374
F27 -0.00005 0.00520 -0.00345
F28 -0.00012 0.00800 -0.00248
F29 0.01112 0.02052 -0.00070
F30 -0.00059 -0.00012 0.00184
F31 -0.01971 -0.01991 -0.00449
F32 0.00052 0.00470 0.00360
F33 0.00094 -0.00021 -0.00095
F34 0.00577 0.00354 -0.00344
F35 -0.00441 0.00612 0.00535
F36 -0.00447 0.00246 -0.00322
Ti1 0.00241 0.00043 -0.00645
Ti2 0.00349 -0.00113 0.00318
Ti3 0.00080 -0.02120 0.00666
Ti4 -0.01267 -0.02227 0.00999
Ti5 -0.00135 -0.01019 -0.00589
Ti6 -0.04743 0.11790 -0.05151
Co1 -0.00104 -0.00051 0.00361
Sb1 0.00065 0.00116 -0.00499
Yb1 -0.00058 0.02353 -0.00757
Au1 -0.00395 -0.01415 -0.00340

F20 moved by 0.00137 -0.01494 -0.00004
F1 0.00564 -0.02481 0.01754
F2 0.00307 -0.00522 0.00307
F3 -0.00168 -0.01937 0.00391
F4 -0.00005 -0.00074 0.01266
F5 0.00019 0.00019 0.00189
F6 0.00734 -0.00938 -0.00301
F7 0.00019 -0.00002 0.00448
F8 -0.00513 -0.00027 -0.01384
F9 -0.00754 0.01838 0.00748
F10 0.01780 0.00945 -0.00770
F11 -0.01031 -0.00587 0.00224
F12 0.00235 -0.01307 -0.00414
F13 -0.00353 -0.00858 -0.00295
F14 -0.00290 -0.00255 -0.00582
F15 -0.00978 0.01619 0.01170
F16 -0.00006 -0.00077 0.00750
F17 -0.00076 -0.00591 0.00101
F18 -0.00558 -0.00217 -0.00234
F19 -0.00149 -0.00060 -0.00524
F20 -0.06421 0.17417 -0.09159
F21 -0.00249 -0.00589 0.00627
F22 -0.00024 -0.00229 -0.00042
F23 0.00447 -0.00256 0.00212
F24 -0.00388 -0.00242 0.00580
F25 0.00203 0.00217 -0.00673
F26 0.00187 -0.00092 0.00168
F27 0.00150 -0.00455 0.00287
F28 0.00355 -0.00724 0.00017
F29 -0.01291 -0.02386 0.00101
F30 -0.00245 -0.00252 -0.00065
F31 0.01961 0.01879 0.00341
F32 0.00018 -0.00108 0.00308
F33 0.00028 -0.00152 -0.00062
F34 0.00808 0.00481 -0.00736
F35 0.00495 -0.00935 -0.00522
F36 -0.00391 0.00219 -0.00136
Ti1 0.00173 0.01155 -0.00227
Ti2 0.00348 0.00067 -0.01075
Ti3 0.00063 0.01963 -0.00702
Ti4 0.00659 0.01674 -0.01498
Ti5 -0.00669 0.00300 0.01473
Ti6 0.05724 -0.12327 0.06231
Co1 -0.00127 0.00286 -0.00135
Sb1 -0.00079 -0.01148 -0.00117
Yb1 -0.00520 -0.01321 0.01132
Au1 0.00009 0.01069 0.00826

F20 moved by -0.00211 -0.00605 0.01356
F1 0.00258 -0.01397 0.00941
F2 0.00265 -0.00371 0.00180
F3 0.00222 -0.00957 -0.00260
F4 -0.00166 -0.00758 0.01427
F5 -0.00018 0.00074 0.00242
F6 0.00363 -0.00349 -0.00782
F7 0.00069 -0.00036 0.00609
F8 0.00275 0.00572 -0.00212
F9 -0.00791 0.01968 0.00952
F10 0.01768 0.00957 -0.00602
F11 -0.01110 -0.00657 0.00395
F12 0.00252 -0.01473 -0.00360
F13 -0.00251 -0.00605 -0.00271
F14 0.00158 0.00211 0.00046
F15 -0.00747 -0.00940 0.04705
F16 -0.00001 -0.00143 0.00874
F17 -0.00161 -0.00478 0.00237
F18 -0.00501 -0.00094 -0.00353
F19 -0.00026 0.00276 -0.00260
F20 -0.03715 0.13978 -0.20168
F21 -0.00248 -0.00588 0.00730
F22 -0.00053 -0.00302 -0.00043
F23 0.00502 -0.00185 0.00151
F24 -0.00333 -0.00231 0.00457
F25 -0.00106 0.00266 -0.00116
F26 0.00151 -0.00030 0.00109
F27 -0.00223 -0.00277 -0.00230
F28 0.00214 -0.00184 -0.00050
F29 -0.00827 -0.01558 -0.00264
F30 -0.00178 -0.00166 0.00012
F31 0.01133 0.00628 -0.00114
F32 0.00007 0.00029 0.00261
F33 0.00076 -0.00095 -0.00009
F34 0.00685 0.00432 -0.00501
F35 -0.00022 -0.00034 -0.00018
F36 -0.00359 0.00173 -0.00127
Ti1 0.00171 0.00826 -0.00542
Ti2 0.00342 0.00194 -0.01214
Ti3 0.00033 0.00991 -0.00358
Ti4 0.00462 0.01677 -0.00400
Ti5 -0.00418 -0.00433 0.00396
Ti6 0.05550 -0.11720 0.10855
Co1 -0.00135 0.00208 -0.00297
Sb1 -0.00111 -0.00910 -0.01123
Yb1 -0.02389 0.01043 0.04331
Au1 -0.00071 0.00468 0.00766

F20 moved by 0.00211 0.00605 -0.01356
F1 -0.00275 0.01100 -0.01152
F2 0.00026 0.00376 -0.00215
F3 0.00071 0.00872 0.00136
F4 0.00779 0.02052 -0.00385
F5 0.00004 0.00114 0.00077
F6 -0.00742 0.00544 0.01227
F7 -0.00080 0.00010 0.00203
F8 -0.00533 -0.00579 -0.01142
F9 -0.00753 0.01773 0.00721
F10 0.01709 0.00712 -0.00680
F11 -0.00937 -0.00614 -0.00013
F12 0.00271 -0.01691 -0.00750
F13 0.00315 0.00624 0.00201
F14 0.00196 -0.00050 0.00303
F15 0.00770 0.00610 -0.04771
F16 0.00010 0.00022 0.00095
F17 -0.00381 -0.00387 0.00622
F18 -0.00558 0.00129 -0.00316
F19 -0.00084 0.00217 -0.00406
F20 0.03264 -0.13543 0.19477
F21 -0.00245 -0.00594 0.00617
F22 -0.00049 -0.00263 -0.00264
F23 0.00723 0.00013 -0.00190
F24 0.00058 0.00091 -0.00313
F25 -0.00031 0.00001 -0.00057
F26 -0.00063 0.00110 -0.00319
F27 0.00376 0.00340 0.00186
F28 0.00129 0.00257 -0.00182
F29 0.00669 0.01263 0.00278
F30 -0.00126 -0.00098 0.00107
F31 -0.01127 -0.00740 0.00012
F32 0.00063 0.00333 0.00408
F33 0.00047 -0.00077 -0.00148
F34 0.00703 0.00406 -0.00583
F35 0.00080 -0.00298 0.00026
F36 -0.00479 0.00293 -0.00332
Ti1 0.00244 0.00373 -0.00331
Ti2 0.00354 -0.00243 0.00456
Ti3 0.00111 -0.01150 0.00328
Ti4 -0.01068 -0.02256 -0.00135
Ti5 -0.00389 -0.00278 0.00507
Ti6 -0.04577 0.11157 -0.10057
Co1 -0.00096 0.00027 0.00532
Sb1 0.00100 -0.00118 0.00532
Yb1 0.01839 -0.00023 -0.04021
Au1 -0.00316 -0.00816 -0.00288

F21 moved by 0.01500 0.00004 0.00013
F1 -0.00007 -0.00146 -0.00109
F2 0.00297 0.00107 -0.00096
F3 0.00156 -0.00034 -0.00089
F4 0.00300 0.00634 0.00548
F5 0.00206 -0.01049 0.00277
F6 -0.00198 0.00101 0.00241
F7 0.00039 0.00004 0.00439
F8 -0.00121 -0.00007 -0.00690
F9 0.00830 0.01446 0.00717
F10 0.01783 0.01100 -0.00449
F11 -0.01031 -0.00630 0.00192
F12 0.00270 -0.01559 -0.00551
F13 0.00033 -0.00010 -0.00033
F14 0.00175 0.00082 0.00170
F15 0.00030 -0.00153 -0.00139
F16 0.00037 -0.00060 0.00525
F17 -0.00261 -0.00201 0.00131
F18 -0.00520 0.00017 -0.00337
F19 -0.00042 0.00149 -0.00207
F20 -0.00023 -0.00127 -0.00059
F21 -0.04294 -0.01515 0.01482
F22 0.00004 -0.00249 -0.00158
F23 0.00612 -0.00083 -0.00020
F24 -0.00079 -0.00043 0.00046
F25 -0.00073 0.00126 -0.00064
F26 0.00047 0.00044 -0.00102
F27 0.00065 0.00038 -0.00035
F28 0.00171 0.00056 -0.00122
F29 -0.00078 -0.00149 0.00006
F30 -0.00206 -0.00792 0.00997
F31 -0.00004 -0.00067 -0.00046
F32 0.00031 0.00182 0.00328
F33 0.00912 0.01324 -0.00282
F34 0.00957 0.00431 -0.00630
F35 0.00040 -0.00163 -0.00009
F36 -0.00415 0.00262 -0.00207
Ti1 0.01900 0.02041 -0.01702
Ti2 -0.00236 -0.00230 -0.00533
Ti3 0.00069 -0.00101 -0.00008
Ti4 -0.00258 -0.00321 -0.00211
Ti5 -0.00503 -0.00358 0.00390
Ti6 0.00244 0.00123 0.00190
Co1 -0.00095 0.00097 0.00122
Sb1 -0.00252 -0.00605 -0.00319
Yb1 -0.00234 0.00454 0.00156
Au1 -0.00283 -0.00165 0.00252

F21 moved by -0.01500 -0.00004 -0.00013
F1 -0.00008 -0.00144 -0.00116
F2 -0.00015 -0.00066 0.00036
F3 0.00145 -0.00053 -0.00052
F4 0.00300 0.00611 0.00547
F5 -0.00233 0.01232 0.00048
F6 -0.00188 0.00096 0.00222
F7 -0.00051 -0.00026 0.00374
F8 -0.00134 0.00004 -0.00665
F9 -0.02402 0.02331 0.00979
F10 0.01685 0.00568 -0.00829
F11 -0.01016 -0.00637 0.00190
F12 0.00253 -0.01603 -0.00557
F13 0.00030 0.00029 -0.00039
F14 0.00182 0.00085 0.00183
F15 0.00030 -0.00148 -0.00137
F16 -0.00029 -0.00062 0.00445
F17 -0.00272 -0.00669 0.00725
F18 -0.00537 0.00020 -0.00335
F19 -0.00066 0.00349 -0.00458
F20 -0.00020 -0.00132 -0.00058
F21 0.03799 0.00112 0.00083
F22 -0.00106 -0.00314 -0.00148
F23 0.00614 -0.00087 -0.00021
F24 -0.00199 -0.00097 0.00100
F25 -0.00068 0.00139 -0.00102
F26 0.00040 0.00038 -0.00110
F27 0.00073 0.00032 -0.00023
F28 0.00170 0.00027 -0.00112
F29 -0.00069 -0.00131 0.00013
F30 -0.00103 0.00518 -0.00856
F31 -0.00005 -0.00068 -0.00048
F32 0.00039 0.00181 0.00337
F33 -0.00801 -0.01531 0.00135
F34 0.00435 0.00408 -0.00463
F35 0.00016 -0.00161 0.00018
F36 -0.00423 0.00205 -0.00251
Ti1 -0.01437 -0.00624 0.00581
Ti2 0.00937 0.00181 -0.00229
Ti3 0.00074 -0.00071 -0.00013
Ti4 -0.00330 -0.00265 -0.00296
Ti5 -0.00304 -0.00364 0.00514
Ti6 0.00224 0.00120 0.00213
Co1 -0.00136 0.00132 0.00112
Sb1 0.00242 -0.00438 -0.00284
Yb1 -0.00232 0.00459 0.00118
Au1 -0.00105 -0.00183 0.00230

F21 moved by -0.00137 0.01494 0.00004
F1 -0.00012 -0.00088 -0.00134
F2 -0.00266 0.01560 -0.00906
F3 0.00308 0.00118 -0.00374
F4 0.00359 0.00913 0.00613
F5 -0.01447 0.02530 0.00466
F6 -0.00178 0.00005 0.00248
F7 -0.00011 0.00377 0.00320
F8 -0.00010 -0.00046 -0.00365
F9 -0.01285 0.02312 0.01310
F10 0.02245 0.01813 0.00393
F11 -0.00993 -0.00387 0.00183
F12 0.00271 -0.01244 -0.00439
F13 0.00000 0.00073 -0.00166
F14 -0.00002 -0.00013 -0.00097
F15 0.00055 -0.00234 -0.00162
F16 -0.00044 -0.00073 0.00800
F17 0.00587 -0.01321 -0.00401
F18 -0.00384 0.00047 -0.00539
F19 -0.00361 0.00534 -0.00978
F20 -0.00002 -0.00129 -0.00052
F21 -0.00732 -0.22938 0.19526
F22 0.00157 0.00256 -0.00008
F23 0.00695 0.00010 -0.00132
F24 -0.00129 0.00159 -0.00123
F25 0.00020 -0.00016 -0.00315
F26 -0.00021 0.00151 -0.00220
F27 -0.00144 0.00233 -0.00280
F28 0.00075 0.00352 -0.00290
F29 -0.00189 -0.00320 -0.00053
F30 -0.01379 -0.00836 -0.00743
F31 -0.00047 -0.00118 -0.00077
F32 -0.00039 0.00181 0.00126
F33 0.01378 0.01091 0.00112
F34 0.00786 0.00426 -0.00799
F35 0.00150 -0.00174 -0.00280
F36 -0.00578 0.00510 -0.00221
Ti1 0.01376 0.19540 -0.18458
Ti2 0.00733 -0.01412 -0.01072
Ti3 -0.00021 -0.00449 0.00512
Ti4 0.00086 -0.01397 0.00556
Ti5 -0.00146 -0.00219 0.01824
Ti6 0.00329 0.00321 0.00191
Co1 -0.00081 -0.00708 0.00281
Sb1 -0.00603 -0.01880 -0.01259
Yb1 -0.00254 0.00479 0.00646
Au1 -0.00252 0.00015 0.00837

F21 moved by 0.00137 -0.01494 -0.00004
F1 -0.00003 -0.00203 -0.00090
F2 0.00558 -0.01560 0.00867
F3 -0.00010 -0.00207 0.00237
F4 0.00241 0.00329 0.00481
F5 0.01476 -0.02422 -0.00149
F6 -0.00208 0.00195 0.00217
F7 0.00004 -0.00397 0.00493
F8 -0.00245 0.00044 -0.00993
F9 -0.00269 0.01419 0.00365
F10 0.01240 -0.00126 -0.01645
F11 -0.01056 -0.00883 0.00200
F12 0.00252 -0.01918 -0.00669
F13 0.00064 -0.00054 0.00095
F14 0.00362 0.00181 0.00455
F15 0.00004 -0.00065 -0.00112
F16 0.00053 -0.00046 0.00165
F17 -0.01143 0.00472 0.01266
F18 -0.00675 -0.00011 -0.00131
F19 0.00245 -0.00035 0.00297
F20 -0.00042 -0.00129 -0.00065
F21 0.00349 0.22490 -0.19421
F22 -0.00258 -0.00820 -0.00300
F23 0.00531 -0.00180 0.00092
F24 -0.00146 -0.00300 0.00266
F25 -0.00160 0.00281 0.00155
F26 0.00109 -0.00069 0.00009
F27 0.00287 -0.00166 0.00227
F28 0.00268 -0.00274 0.00057
F29 0.00043 0.00042 0.00074
F30 0.01089 0.00588 0.00856
F31 0.00039 -0.00015 -0.00015
F32 0.00110 0.00182 0.00542
F33 -0.01278 -0.01274 -0.00269
F34 0.00596 0.00405 -0.00276
F35 -0.00096 -0.00152 0.00295
F36 -0.00259 -0.00044 -0.00237
Ti1 -0.01080 -0.19030 0.18815
Ti2 -0.00045 0.01358 0.00321
Ti3 0.00165 0.00280 -0.00538
Ti4 -0.00686 0.00826 -0.01075
Ti5 -0.00655 -0.00483 -0.00940
Ti6 0.00138 -0.00082 0.00207
Co1 -0.00149 0.00937 -0.00044
Sb1 0.00587 0.00851 0.00664
Yb1 -0.00215 0.00435 -0.00385
Au1 -0.00133 -0.00364 -0.00363

F21 moved by -0.00211 -0.00605 0.01356
F1 0.00009 -0.00241 -0.00017
F2 0.00796 -0.02749 0.01796
F3 -0.00095 -0.00319 0.00440
F4 0.00239 0.00261 0.00455
F5 0.00926 -0.00833 -0.01046
F6 -0.00274 0.00302 0.00356
F7 -0.00063 -0.00352 0.00275
F8 -0.00215 0.00097 -0.01013
F9 -0.00918 0.01669 0.00230
F10 0.01844 0.01036 -0.00982
F11 -0.00999 -0.00847 0.00066
F12 0.00292 -0.01812 -0.00718
F13 0.00066 -0.00151 0.00148
F14 0.00493 0.00237 0.00670
F15 -0.00073 0.00049 0.00027
F16 0.00053 0.00046 0.00078
F17 -0.01533 0.00214 0.02056
F18 -0.00796 -0.00030 0.00033
F19 0.00284 -0.00363 0.00342
F20 -0.00066 -0.00091 0.00007
F21 0.01487 0.27736 -0.30479
F22 -0.00231 -0.00706 -0.00309
F23 0.00482 -0.00204 0.00154
F24 -0.00055 -0.00253 -0.00052
F25 -0.00142 0.00270 0.00511
F26 0.00143 -0.00087 0.00077
F27 0.00414 -0.00256 0.00393
F28 0.00349 -0.00546 0.00165
F29 0.00130 0.00165 0.00163
F30 0.01726 0.00259 0.01424
F31 0.00111 0.00073 0.00064
F32 0.00168 0.00177 0.00699
F33 -0.01222 -0.01114 -0.00990
F34 0.00351 0.00216 0.00091
F35 -0.00204 -0.00190 0.00534
F36 -0.00338 0.00041 -0.00313
Ti1 -0.01741 -0.25593 0.28636
Ti2 0.00271 0.00853 0.00753
Ti3 0.00232 0.00481 -0.00924
Ti4 -0.01135 0.01361 -0.01317
Ti5 -0.00775 0.00092 -0.01887
Ti6 0.00129 -0.00369 -0.00219
Co1 -0.00140 0.01027 0.00095
Sb1 0.00213 0.00496 0.01329
Yb1 -0.00170 0.00346 -0.00947
Au1 -0.00028 -0.00396 -0.00852

F21 moved by 0.00211 0.00605 -0.01356
F1 -0.00024 -0.00049 -0.00207
F2 -0.00492 0.02677 -0.01781
F3 0.00392 0.00226 -0.00572
F4 0.00359 0.00972 0.00635
F5 -0.00935 0.01038 0.01334
F6 -0.00112 -0.00102 0.00106
F7 0.00058 0.00323 0.00546
F8 -0.00044 -0.00100 -0.00354
F9 -0.00614 0.02051 0.01436
F10 0.01621 0.00616 -0.00312
F11 -0.01051 -0.00429 0.00320
F12 0.00230 -0.01359 -0.00392
F13 0.00000 0.00170 -0.00216
F14 -0.00132 -0.00069 -0.00312
F15 0.00133 -0.00351 -0.00302
F16 -0.00045 -0.00166 0.00890
F17 0.00963 -0.01060 -0.01163
F18 -0.00265 0.00067 -0.00700
F19 -0.00401 0.00880 -0.01019
F20 0.00023 -0.00169 -0.00126
F21 -0.01926 -0.26695 0.29704
F22 0.00129 0.00141 0.00001
F23 0.00741 0.00033 -0.00191
F24 -0.00216 0.00112 0.00185
F25 0.00000 -0.00005 -0.00680
F26 -0.00053 0.00169 -0.00283
F27 -0.00268 0.00318 -0.00442
F28 -0.00008 0.00626 -0.00397
F29 -0.00275 -0.00440 -0.00143
F30 -0.01975 -0.00504 -0.01279
F31 -0.00119 -0.00209 -0.00157
F32 -0.00097 0.00187 -0.00028
F33 0.01334 0.00950 0.00809
F34 0.01035 0.00616 -0.01169
F35 0.00258 -0.00135 -0.00520
F36 -0.00501 0.00425 -0.00147
Ti1 0.02068 0.24571 -0.27393
Ti2 0.00426 -0.00909 -0.01502
Ti3 -0.00086 -0.00654 0.00888
Ti4 0.00512 -0.01902 0.00792
Ti5 -0.00021 -0.00808 0.02771
Ti6 0.00336 0.00610 0.00623
Co1 -0.00091 -0.00793 0.00129
Sb1 -0.00211 -0.01484 -0.01912
Yb1 -0.00300 0.00575 0.01210
Au1 -0.00356 0.00041 0.01319

F22 moved by 0.01500 0.00004 0.00013
F1 0.00016 -0.00394 -0.00027
F2 0.00228 -0.00117 0.00158
F3 0.00076 -0.00081 0.00035
F4 0.00228 0.00407 0.00357
F5 -0.00397 -0.00150 0.00145
F6 -0.00186 0.00088 0.00231
F7 -0.00429 -0.00016 0.00115
F8 -0.00118 0.00054 -0.00771
F9 -0.00788 0.02125 0.00829
F10 0.01743 0.00918 -0.00699
F11 -0.00381 -0.00179 -0.00390
F12 0.00325 -0.01816 -0.00584
F13 0.00054 0.00076 0.00068
F14 0.00227 0.00144 0.00230
F15 0.00040 -0.00176 -0.00208
F16 0.00215 0.00823 -0.00789
F17 -0.00373 -0.00311 0.00688
F18 -0.00698 0.00008 -0.00108
F19 0.00049 0.00606 -0.00153
F20 -0.00011 -0.00157 -0.00071
F21 -0.00191 -0.00374 0.00577
F22 -0.13957 -0.12527 -0.02952
F23 0.00015 -0.00111 0.00601
F24 -0.00493 -0.00094 0.01038
F25 -0.00120 0.00247 -0.00092
F26 0.00666 0.00027 0.00487
F27 0.00119 -0.00027 0.00052
F28 0.00114 0.00228 -0.00100
F29 -0.00075 -0.00149 0.00024
F30 0.00014 -0.00041 0.00246
F31 -0.00023 -0.00094 -0.00059
F32 0.00119 0.00228 0.00580
F33 0.01558 0.01652 0.01001
F34 0.00769 0.00575 -0.00648
F35 0.00017 -0.00094 0.00043
F36 0.04327 -0.00289 0.00025
Ti1 -0.00500 -0.00123 -0.01119
Ti2 0.07844 0.09204 0.01241
Ti3 0.00310 -0.00061 -0.00870
Ti4 0.00035 0.00201 -0.00690
Ti5 -0.00527 -0.01004 0.00377
Ti6 0.00199 0.00301 0.00241
Co1 0.00632 0.01167 0.00591
Sb1 -0.00257 -0.00884 0.00339
Yb1 -0.00233 0.00433 0.00084
Au1 -0.00173 -0.00240 -0.00077

F22 moved by -0.01500 -0.00004 -0.00013
F1 -0.00031 0.00102 -0.00197
F2 0.00064 0.00121 -0.00193
F3 0.00224 -0.00008 -0.00173
F4 0.00372 0.00834 0.00738
F5 0.00384 0.00326 0.00171
F6 -0.00200 0.00110 0.00232
F7 0.00413 -0.00004 0.00696
F8 -0.00139 -0.00056 -0.00588
F9 -0.00757 0.01616 0.00845
F10 0.01733 0.00753 -0.00582
F11 -0.01673 -0.01098 0.00779
F12 0.00195 -0.01345 -0.00526
F13 0.00011 -0.00056 -0.00139
F14 0.00132 0.00024 0.00126
F15 0.00020 -0.00124 -0.00068
F16 -0.00215 -0.00936 0.01734
F17 -0.00169 -0.00553 0.00173
F18 -0.00361 0.00028 -0.00562
F19 -0.00156 -0.00108 -0.00509
F20 -0.00032 -0.00103 -0.00047
F21 -0.00302 -0.00807 0.00771
F22 0.13579 0.11393 0.02511
F23 0.01205 -0.00054 -0.00631
F24 0.00210 -0.00052 -0.00896
F25 -0.00020 0.00020 -0.00073
F26 -0.00586 0.00053 -0.00705
F27 0.00023 0.00094 -0.00108
F28 0.00228 -0.00147 -0.00133
F29 -0.00071 -0.00129 -0.00004
F30 -0.00316 -0.00223 -0.00125
F31 0.00013 -0.00040 -0.00033
F32 -0.00049 0.00135 0.00087
F33 -0.01411 -0.01803 -0.01144
F34 0.00618 0.00263 -0.00434
F35 0.00040 -0.00229 -0.00031
F36 -0.05152 0.00797 -0.00447
Ti1 0.00905 0.01320 0.00240
Ti2 -0.06864 -0.08655 -0.01861
Ti3 -0.00157 -0.00108 0.00841
Ti4 -0.00638 -0.00769 0.00176
Ti5 -0.00280 0.00281 0.00513
Ti6 0.00267 -0.00059 0.00161
Co1 -0.00874 -0.01013 -0.00393
Sb1 0.00257 -0.00154 -0.00926
Yb1 -0.00227 0.00476 0.00184
Au1 -0.00213 -0.00109 0.00553

F22 moved by -0.00137 0.01494 0.00004
F1 0.00025 -0.00595 0.00043
F2 0.00272 -0.00237 0.00365
F3 -0.00005 -0.00157 0.00156
F4 0.00184 0.00252 0.00368
F5 -0.01024 0.02479 0.01252
F6 -0.00172 0.00079 0.00208
F7 -0.01165 0.01829 -0.00427
F8 -0.00158 0.00154 -0.00895
F9 -0.00887 0.02430 0.00791
F10 0.01815 0.01078 -0.00820
F11 -0.00226 -0.00050 -0.00639
F12 0.00157 -0.01679 -0.01035
F13 0.00081 0.00134 0.00155
F14 0.00249 0.00225 0.00260
F15 0.00061 -0.00140 -0.00289
F16 0.00875 0.00939 -0.01244
F17 -0.00568 -0.00178 0.01002
F18 -0.00847 -0.00003 0.00095
F19 0.00186 0.00935 0.00134
F20 -0.00034 -0.00164 -0.00084
F21 -0.00219 -0.00071 0.00466
F22 -0.10881 -0.20998 -0.04475
F23 -0.00328 0.00058 0.01683
F24 -0.00412 -0.00267 0.01641
F25 -0.00211 0.00351 -0.00068
F26 0.00671 -0.00119 0.00666
F27 0.00183 -0.00072 0.00093
F28 0.00048 0.00373 -0.00070
F29 -0.00071 -0.00147 0.00027
F30 0.00130 0.00108 0.00450
F31 -0.00080 -0.00139 -0.00106
F32 0.00166 0.00258 0.00781
F33 0.01550 0.02140 0.01243
F34 0.00819 0.00701 -0.00716
F35 -0.00001 -0.00024 0.00122
F36 0.00893 -0.01693 -0.00107
Ti1 -0.00080 -0.01255 -0.02099
Ti2 0.07575 0.12297 0.01261
Ti3 0.00752 -0.00016 -0.01704
Ti4 0.00104 0.00601 -0.01227
Ti5 -0.00560 -0.01549 0.00275
Ti6 0.00145 0.00447 0.00354
Co1 0.01156 0.03398 0.01057
Sb1 0.00077 -0.01749 0.01366
Yb1 -0.00092 0.00352 0.00041
Au1 -0.00150 -0.00313 -0.00353

F22 moved by 0.00137 -0.01494 -0.00004
F1 -0.00040 0.00310 -0.00268
F2 0.00021 0.00238 -0.00399
F3 0.00294 0.00031 -0.00283
F4 0.00417 0.00989 0.00723
F5 0.00992 -0.02229 -0.00911
F6 -0.00216 0.00122 0.00258
F7 0.01187 -0.01907 0.01247
F8 -0.00099 -0.00155 -0.00461
F9 -0.00658 0.01312 0.00886
F10 0.01662 0.00594 -0.00459
F11 -0.01835 -0.01227 0.01031
F12 0.00366 -0.01482 -0.00070
F13 -0.00018 -0.00117 -0.00227
F14 0.00085 -0.00031 0.00070
F15 -0.00016 -0.00105 0.00023
F16 -0.00849 -0.01049 0.02175
F17 0.00023 -0.00686 -0.00137
F18 -0.00211 0.00041 -0.00765
F19 -0.00296 -0.00441 -0.00796
F20 -0.00037 -0.00080 -0.00019
F21 -0.00275 -0.01113 0.00885
F22 0.10258 0.20131 0.04160
F23 0.01562 -0.00219 -0.01731
F24 0.00137 0.00117 -0.01504
F25 0.00044 -0.00098 -0.00063
F26 -0.00583 0.00200 -0.00877
F27 -0.00049 0.00176 -0.00178
F28 0.00292 -0.00286 -0.00164
F29 -0.00075 -0.00130 -0.00005
F30 -0.00432 -0.00373 -0.00327
F31 0.00031 -0.00017 -0.00011
F32 -0.00096 0.00107 -0.00113
F33 -0.01421 -0.02286 -0.01389
F34 0.00566 0.00135 -0.00364
F35 0.00054 -0.00289 -0.00066
F36 -0.01717 0.02110 -0.00358
Ti1 0.00493 0.02459 0.01208
Ti2 -0.06177 -0.11641 -0.01810
Ti3 -0.00609 -0.00171 0.01674
Ti4 -0.00704 -0.01172 0.00724
Ti5 -0.00238 0.00835 0.00611
Ti6 0.00332 -0.00215 0.00036
Co1 -0.01614 -0.03555 -0.01007
Sb1 -0.00083 0.00710 -0.01977
Yb1 -0.00234 0.00494 0.00203
Au1 -0.00235 -0.00038 0.00828

F22 moved by -0.00211 -0.00605 0.01356
F1 -0.00001 -0.00140 -0.00020
F2 0.00060 0.00197 -0.00156
F3 0.00075 -0.00042 0.00052
F4 0.00343 0.00839 0.00883
F5 0.00241 -0.00204 -0.00289
F6 -0.00218 0.00109 0.00299
F7 0.00271 -0.00617 0.00342
F8 -0.00093 -0.00114 -0.00564
F9 -0.00741 0.01676 0.00822
F10 0.01703 0.00709 -0.00597
F11 -0.01324 -0.00922 0.00321
F12 0.00482 -0.01879 -0.00253
F13 0.00097 0.00195 0.00062
F14 0.00188 0.00073 0.00209
F15 0.00010 -0.00169 -0.00015
F16 -0.01051 -0.01467 0.00675
F17 -0.00220 -0.00484 0.00315
F18 -0.00572 0.00037 -0.00270
F19 -0.00132 0.00179 -0.00554
F20 0.00006 -0.00203 0.00033
F21 -0.00272 -0.00709 0.00680
F22 0.04228 0.06014 -0.02573
F23 0.00545 0.00424 0.00486
F24 0.00173 0.00508 0.00481
F25 -0.00051 0.00059 -0.00046
F26 -0.00035 0.00189 -0.00208
F27 0.00121 0.00013 0.00082
F28 0.00151 0.00100 -0.00141
F29 -0.00062 -0.00139 0.00050
F30 -0.00248 -0.00181 -0.00055
F31 -0.00017 -0.00099 0.00003
F32 0.00045 0.00208 0.00396
F33 -0.00578 -0.00934 -0.00504
F34 0.00663 0.00331 -0.00502
F35 0.00012 -0.00170 0.00046
F36 -0.01342 0.01019 -0.00691
Ti1 0.00447 0.00939 0.00155
Ti2 -0.02288 -0.04622 0.01351
Ti3 0.00303 -0.00346 -0.00195
Ti4 -0.00225 -0.00825 -0.00861
Ti5 -0.00331 -0.00121 0.00447
Ti6 0.00243 0.00208 -0.00177
Co1 -0.00046 -0.00260 0.00983
Sb1 -0.00087 0.00282 -0.00578
Yb1 -0.00245 0.00567 -0.00112
Au1 -0.00225 -0.00228 0.00193

F22 moved by 0.00211 0.00605 -0.01356
F1 -0.00013 -0.00152 -0.00203
F2 0.00230 -0.00189 0.00117
F3 0.00224 -0.00047 -0.00188
F4 0.00257 0.00406 0.00222
F5 -0.00252 0.00381 0.00605
F6 -0.00168 0.00089 0.00165
F7 -0.00281 0.00588 0.00464
F8 -0.00163 0.00110 -0.00794
F9 -0.00803 0.02063 0.00851
F10 0.01772 0.00959 -0.00683
F11 -0.00728 -0.00352 0.00061
F12 0.00049 -0.01293 -0.00846
F13 -0.00032 -0.00173 -0.00132
F14 0.00171 0.00095 0.00148
F15 0.00050 -0.00131 -0.00260
F16 0.01095 0.01394 0.00288
F17 -0.00321 -0.00381 0.00542
F18 -0.00486 0.00000 -0.00400
F19 0.00023 0.00316 -0.00110
F20 -0.00050 -0.00057 -0.00150
F21 -0.00222 -0.00475 0.00668
F22 -0.04354 -0.06593 0.02191
F23 0.00681 -0.00607 -0.00537
F24 -0.00441 -0.00638 -0.00333
F25 -0.00090 0.00208 -0.00118
F26 0.00125 -0.00108 0.00000
F27 0.00022 0.00054 -0.00135
F28 0.00191 -0.00020 -0.00092
F29 -0.00084 -0.00141 -0.00030
F30 -0.00058 -0.00084 0.00173
F31 0.00008 -0.00036 -0.00096
F32 0.00025 0.00155 0.00273
F33 0.00692 0.00751 0.00337
F34 0.00723 0.00506 -0.00579
F35 0.00043 -0.00155 -0.00034
F36 0.00492 -0.00556 0.00227
Ti1 -0.00029 0.00268 -0.01022
Ti2 0.02956 0.04525 -0.02041
Ti3 -0.00160 0.00176 0.00167
Ti4 -0.00378 0.00244 0.00342
Ti5 -0.00474 -0.00598 0.00442
Ti6 0.00223 0.00035 0.00578
Co1 -0.00159 0.00544 -0.00729
Sb1 0.00077 -0.01304 -0.00011
Yb1 -0.00220 0.00347 0.00376
Au1 -0.00161 -0.00122 0.00286

F23 moved by 0.01500 0.00004 0.00013
F1 0.00176 0.01506 -0.01042
F2 0.00133 0.00017 -0.00132
F3 0.00201 -0.00084 -0.00165
F4 0.00247 0.00500 0.00404
F5 0.00126 -0.00098 0.00021
F6 -0.00220 0.00207 0.00140
F7 -0.00494 0.00236 -0.00061
F8 -0.00159 0.00072 -0.00862
F9 -0.00802 0.01999 0.00778
F10 0.01777 0.00910 -0.00764
F11 -0.00939 -0.00551 -0.00166
F12 0.00271 -0.01618 -0.00704
F13 -0.00106 -0.00315 -0.00226
F14 0.00296 0.00061 0.00298
F15 -0.00083 -0.00023 -0.00030
F16 -0.00051 -0.00158 0.00612
F17 -0.00095 -0.00484 0.00073
F18 0.03145 0.00109 -0.01424
F19 0.00643 0.01407 0.00095
F20 -0.00107 0.00028 -0.00123
F21 -0.00247 -0.00509 0.00568
F22 -0.00633 -0.01276 -0.00761
F23 -0.22972 0.01017 0.12549
F24 -0.00045 -0.00089 -0.00229
F25 -0.00065 0.00139 -0.00008
F26 0.05724 0.00051 0.02120
F27 0.00048 0.00032 -0.00101
F28 0.01127 -0.02021 0.00122
F29 -0.00007 0.00058 0.00022
F30 -0.00235 -0.00153 -0.00094
F31 0.00097 0.00087 -0.00045
F32 -0.00447 -0.00052 -0.00583
F33 -0.00085 -0.00282 -0.00229
F34 0.00693 0.00382 -0.00446
F35 0.00035 -0.00207 0.00142
F36 -0.00427 0.00181 -0.00259
Ti1 0.00178 0.00729 0.00184
Ti2 0.00755 0.00851 -0.00029
Ti3 0.13779 -0.01620 -0.10693
Ti4 -0.00285 0.00051 0.00364
Ti5 -0.01260 -0.00252 -0.00495
Ti6 0.00518 -0.00688 0.00528
Co1 0.00186 0.00651 -0.00911
Sb1 0.00023 -0.00904 0.00535
Yb1 -0.00201 0.00360 0.00061
Au1 -0.00216 -0.00254 0.00967

F23 moved by -0.01500 -0.00004 -0.00013
F1 -0.00204 -0.01770 0.00810
F2 0.00158 -0.00012 0.00094
F3 0.00098 -0.00006 0.00027
F4 0.00352 0.00740 0.00688
F5 -0.00137 0.00282 0.00296
F6 -0.00166 -0.00007 0.00324
F7 0.00478 -0.00255 0.00859
F8 -0.00098 -0.00073 -0.00499
F9 -0.00744 0.01743 0.00894
F10 0.01699 0.00761 -0.00519
F11 -0.01107 -0.00720 0.00552
F12 0.00251 -0.01546 -0.00407
F13 0.00167 0.00330 0.00152
F14 0.00064 0.00107 0.00059
F15 0.00141 -0.00276 -0.00243
F16 0.00058 0.00034 0.00355
F17 -0.00444 -0.00382 0.00781
F18 -0.04142 -0.00071 0.00702
F19 -0.00748 -0.00914 -0.00755
F20 0.00063 -0.00285 0.00005
F21 -0.00246 -0.00672 0.00779
F22 0.00532 0.00701 0.00440
F23 0.23090 -0.01025 -0.11801
F24 -0.00230 -0.00052 0.00367
F25 -0.00076 0.00127 -0.00155
F26 -0.05632 0.00045 -0.02274
F27 0.00094 0.00035 0.00046
F28 -0.00785 0.02064 -0.00349
F29 -0.00137 -0.00332 -0.00001
F30 -0.00071 -0.00111 0.00211
F31 -0.00105 -0.00220 -0.00048
F32 0.00483 0.00411 0.01242
F33 0.00205 0.00106 0.00070
F34 0.00693 0.00454 -0.00633
F35 0.00020 -0.00119 -0.00128
F36 -0.00413 0.00285 -0.00201
Ti1 0.00236 0.00474 -0.01050
Ti2 -0.00051 -0.00884 -0.00715
Ti3 -0.12466 0.01326 0.09749
Ti4 -0.00316 -0.00617 -0.00871
Ti5 0.00451 -0.00465 0.01376
Ti6 -0.00049 0.00923 -0.00129
Co1 -0.00502 -0.00454 0.01284
Sb1 -0.00027 -0.00131 -0.01112
Yb1 -0.00265 0.00555 0.00203
Au1 -0.00174 -0.00098 -0.00474

F23 moved by -0.00137 0.01494 0.00004
F1 0.00979 0.00591 -0.01271
F2 0.00151 0.00003 0.00015
F3 0.00106 -0.00037 0.00014
F4 0.00307 0.00633 0.00575
F5 -0.00092 0.00218 0.00239
F6 -0.00165 0.00066 0.00123
F7 -0.00201 0.00084 -0.00089
F8 -0.00139 0.00001 -0.00730
F9 -0.00784 0.01887 0.00786
F10 0.01756 0.00851 -0.00696
F11 -0.01084 -0.00734 0.00158
F12 0.00265 -0.01641 -0.00593
F13 0.00036 0.00025 0.00006
F14 0.00303 0.00250 0.00327
F15 -0.00014 0.00013 -0.00185
F16 0.00022 0.00013 0.00634
F17 -0.00279 -0.00425 0.00450
F18 -0.01030 0.00198 -0.00105
F19 0.00296 0.00774 -0.00415
F20 -0.00098 0.00018 -0.00103
F21 -0.00244 -0.00504 0.00597
F22 -0.00030 -0.00054 0.00533
F23 0.03821 -0.04268 -0.00926
F24 -0.00185 -0.00077 0.00235
F25 -0.00204 0.00328 0.00001
F26 -0.00200 -0.00655 -0.00148
F27 0.00093 0.00041 0.00017
F28 -0.01335 0.01318 0.00273
F29 -0.00131 -0.00214 -0.00092
F30 -0.00141 -0.00116 0.00073
F31 0.00081 0.00086 -0.00061
F32 -0.00118 -0.00112 0.00748
F33 0.00150 0.00044 0.00002
F34 0.00760 0.00548 -0.00632
F35 -0.00050 -0.00008 0.00133
F36 -0.00388 0.00218 -0.00183
Ti1 0.00194 0.00380 -0.00485
Ti2 0.00169 -0.00425 -0.00903
Ti3 -0.02914 0.01860 0.02183
Ti4 -0.00253 -0.00300 -0.00494
Ti5 -0.00280 -0.01323 0.00367
Ti6 0.00352 -0.00396 0.00768
Co1 0.00816 0.01277 -0.01314
Sb1 0.00077 -0.00487 0.00051
Yb1 -0.00209 0.00043 -0.00080
Au1 -0.00165 0.00012 0.00201

F23 moved by 0.00137 -0.01494 -0.00004
F1 -0.00969 -0.00872 0.01024
F2 0.00140 0.00002 -0.00051
F3 0.00193 -0.00051 -0.00152
F4 0.00293 0.00610 0.00520
F5 0.00078 -0.00029 0.00081
F6 -0.00220 0.00130 0.00340
F7 0.00192 -0.00109 0.00908
F8 -0.00118 -0.00003 -0.00628
F9 -0.00760 0.01854 0.00888
F10 0.01719 0.00819 -0.00584
F11 -0.00962 -0.00536 0.00224
F12 0.00258 -0.01522 -0.00515
F13 0.00029 -0.00001 -0.00075
F14 0.00056 -0.00083 0.00029
F15 0.00074 -0.00315 -0.00092
F16 -0.00013 -0.00133 0.00338
F17 -0.00264 -0.00439 0.00413
F18 -0.00055 -0.00165 -0.00542
F19 -0.00416 -0.00290 -0.00244
F20 0.00055 -0.00278 -0.00016
F21 -0.00249 -0.00679 0.00752
F22 -0.00073 -0.00513 -0.00830
F23 -0.02529 0.04022 0.00848
F24 -0.00091 -0.00064 -0.00090
F25 0.00065 -0.00061 -0.00166
F26 0.00276 0.00731 -0.00069
F27 0.00048 0.00026 -0.00071
F28 0.01728 -0.01278 -0.00522
F29 -0.00018 -0.00069 0.00110
F30 -0.00162 -0.00148 0.00048
F31 -0.00089 -0.00221 -0.00033
F32 0.00190 0.00480 -0.00074
F33 -0.00026 -0.00215 -0.00157
F34 0.00625 0.00288 -0.00449
F35 0.00106 -0.00316 -0.00123
F36 -0.00450 0.00247 -0.00275
Ti1 0.00221 0.00820 -0.00396
Ti2 0.00526 0.00375 0.00138
Ti3 0.02947 -0.01947 -0.02138
Ti4 -0.00348 -0.00275 -0.00025
Ti5 -0.00527 0.00609 0.00526
Ti6 0.00115 0.00641 -0.00360
Co1 -0.01030 -0.01009 0.01518
Sb1 -0.00087 -0.00543 -0.00644
Yb1 -0.00261 0.00871 0.00349
Au1 -0.00220 -0.00360 0.00269

F23 moved by -0.00211 -0.00605 0.01356
F1 -0.00981 -0.02211 0.01148
F2 0.00164 -0.00022 0.00144
F3 0.00076 0.00005 0.00058
F4 0.00379 0.00801 0.00758
F5 -0.00179 0.00343 0.00331
F6 -0.00182 -0.00030 0.00409
F7 0.00897 -0.00709 0.01865
F8 -0.00068 -0.00113 -0.00367
F9 -0.00705 0.01638 0.00952
F10 0.01658 0.00703 -0.00405
F11 -0.01242 -0.00726 0.00512
F12 0.00248 -0.01491 -0.00293
F13 0.00231 0.00490 0.00243
F14 -0.00028 -0.00003 -0.00066
F15 0.00172 -0.00420 -0.00238
F16 0.00062 0.00069 0.00182
F17 -0.00532 -0.00359 0.00938
F18 -0.02320 -0.00106 0.01577
F19 -0.00944 -0.01232 -0.00954
F20 0.00123 -0.00418 0.00068
F21 -0.00248 -0.00744 0.00852
F22 0.00590 0.01413 0.00995
F23 0.14446 0.01778 -0.15612
F24 -0.00263 -0.00037 0.00472
F25 0.00012 0.00028 -0.00248
F26 -0.01887 0.00391 -0.02558
F27 0.00107 0.00027 0.00084
F28 0.00149 0.01048 -0.00969
F29 -0.00168 -0.00396 0.00086
F30 -0.00032 -0.00108 0.00288
F31 -0.00187 -0.00358 -0.00039
F32 -0.00404 0.00700 0.01828
F33 0.00247 0.00159 0.00113
F34 0.00698 0.00412 -0.00649
F35 0.00126 -0.00105 -0.00253
F36 -0.00434 0.00351 -0.00191
Ti1 0.00250 0.00499 -0.01339
Ti2 -0.00178 -0.01325 -0.00642
Ti3 -0.06700 0.00177 0.08236
Ti4 -0.00339 -0.00781 -0.01139
Ti5 0.00235 0.00009 0.01718
Ti6 -0.00005 0.01508 -0.00544
Co1 -0.02213 -0.01500 0.05094
Sb1 -0.00180 0.00060 -0.01838
Yb1 -0.00265 0.00773 0.00290
Au1 -0.00184 -0.00185 -0.00893

F23 moved by 0.00211 0.00605 -0.01356
F1 0.01003 0.01969 -0.01395
F2 0.00127 0.00026 -0.00179
F3 0.00223 -0.00094 -0.00194
F4 0.00222 0.00441 0.00337
F5 0.00165 -0.00156 -0.00012
F6 -0.00204 0.00229 0.00055
F7 -0.00887 0.00669 -0.01019
F8 -0.00188 0.00110 -0.00990
F9 -0.00839 0.02100 0.00721
F10 0.01816 0.00966 -0.00873
F11 -0.00805 -0.00544 -0.00132
F12 0.00275 -0.01670 -0.00813
F13 -0.00166 -0.00470 -0.00313
F14 0.00387 0.00171 0.00423
F15 -0.00114 0.00118 -0.00036
F16 -0.00054 -0.00190 0.00781
F17 -0.00011 -0.00506 -0.00078
F18 0.01263 0.00152 -0.02268
F19 0.00821 0.01708 0.00280
F20 -0.00166 0.00159 -0.00185
F21 -0.00245 -0.00439 0.00497
F22 -0.00686 -0.01953 -0.01288
F23 -0.13461 -0.01722 0.15286
F24 -0.00013 -0.00103 -0.00329
F25 -0.00153 0.00239 0.00082
F26 0.01947 -0.00298 0.02331
F27 0.00035 0.00039 -0.00136
F28 0.00174 -0.00949 0.00739
F29 0.00021 0.00117 -0.00064
F30 -0.00272 -0.00156 -0.00168
F31 0.00180 0.00225 -0.00053
F32 0.00489 -0.00358 -0.01206
F33 -0.00124 -0.00332 -0.00270
F34 0.00688 0.00425 -0.00433
F35 -0.00071 -0.00217 0.00264
F36 -0.00404 0.00115 -0.00268
Ti1 0.00165 0.00704 0.00464
Ti2 0.00871 0.01273 -0.00106
Ti3 0.07387 -0.00494 -0.08420
Ti4 -0.00262 0.00208 0.00619
Ti5 -0.01033 -0.00735 -0.00817
Ti6 0.00478 -0.01268 0.00944
Co1 0.01656 0.01608 -0.04349
Sb1 0.00167 -0.01088 0.01236
Yb1 -0.00205 0.00141 -0.00026
Au1 -0.00201 -0.00165 0.01366

F24 moved by 0.01500 0.00004 0.00013
F1 -0.00030 -0.00096 -0.00235
F2 0.02902 -0.01613 0.00115
F3 0.01649 0.00088 -0.01319
F4 0.01743 0.02176 0.00228
F5 0.00093 -0.00349 0.01123
F6 -0.00207 0.00132 0.00250
F7 0.00001 -0.00065 0.00407
F8 -0.00077 -0.00018 -0.00570
F9 -0.00778 0.01897 0.00865
F10 0.01688 0.00807 -0.00590
F11 -0.01011 -0.00669 0.00267
F12 0.00245 -0.02054 -0.00480
F13 -0.00532 -0.00666 -0.00355
F14 0.00044 0.00054 -0.00050
F15 0.00006 -0.00078 -0.00259
F16 0.00221 0.00399 -0.00534
F17 -0.00328 -0.00443 0.00674
F18 -0.00448 0.00001 -0.00468
F19 -0.00090 0.00156 -0.00421
F20 -0.00090 0.00111 -0.00174
F21 -0.00187 -0.00578 0.00775
F22 -0.00392 -0.00575 0.00010
F23 0.00703 -0.00122 -0.00155
F24 -0.12887 -0.01766 0.08320
F25 -0.00033 0.00162 -0.00219
F26 -0.00036 -0.00049 -0.00327
F27 -0.00553 0.00302 -0.00268
F28 0.00179 -0.00022 -0.00164
F29 -0.00066 -0.00126 0.00005
F30 -0.00080 -0.00136 0.00239
F31 0.00069 0.00052 -0.00092
F32 -0.00014 0.00108 0.00175
F33 0.01171 0.01467 -0.00645
F34 0.00767 0.00519 -0.00682
F35 0.00138 -0.00185 -0.00216
F36 0.00399 -0.00218 -0.01523
Ti1 -0.00487 0.00701 -0.01664
Ti2 0.01428 -0.00870 0.02020
Ti3 0.00045 0.00134 0.00520
Ti4 0.05631 0.02019 -0.06706
Ti5 -0.00453 -0.00388 0.00992
Ti6 0.00274 -0.00205 0.00462
Co1 -0.00102 0.00414 0.00253
Sb1 -0.00063 -0.00401 -0.00549
Yb1 -0.00351 -0.00042 0.00820
Au1 -0.00096 0.00036 0.00149

F24 moved by -0.01500 -0.00004 -0.00013
F1 0.00015 -0.00196 0.00012
F2 -0.02673 0.01674 -0.00131
F3 -0.01370 -0.00177 0.01192
F4 -0.01180 -0.00986 0.00880
F5 -0.00098 0.00537 -0.00816
F6 -0.00179 0.00066 0.00214
F7 -0.00012 0.00041 0.00405
F8 -0.00180 0.00016 -0.00790
F9 -0.00767 0.01844 0.00809
F10 0.01788 0.00862 -0.00691
F11 -0.01037 -0.00601 0.00115
F12 0.00272 -0.01102 -0.00630
F13 0.00605 0.00686 0.00272
F14 0.00318 0.00114 0.00410
F15 0.00054 -0.00224 -0.00014
F16 -0.00207 -0.00525 0.01516
F17 -0.00213 -0.00419 0.00183
F18 -0.00612 0.00035 -0.00201
F19 -0.00018 0.00341 -0.00241
F20 0.00048 -0.00373 0.00058
F21 -0.00306 -0.00604 0.00571
F22 0.00295 0.00015 -0.00310
F23 0.00521 -0.00048 0.00118
F24 0.12911 0.01728 -0.08672
F25 -0.00108 0.00105 0.00056
F26 0.00126 0.00131 0.00119
F27 0.00704 -0.00238 0.00213
F28 0.00163 0.00103 -0.00068
F29 -0.00080 -0.00153 0.00015
F30 -0.00221 -0.00129 -0.00121
F31 -0.00077 -0.00187 0.00000
F32 0.00085 0.00256 0.00495
F33 -0.01051 -0.01622 0.00471
F34 0.00619 0.00316 -0.00398
F35 -0.00085 -0.00139 0.00230
F36 -0.01224 0.00675 0.01025
Ti1 0.00888 0.00496 0.00810
Ti2 -0.00712 0.00821 -0.02759
Ti3 0.00100 -0.00306 -0.00552
Ti4 -0.06464 -0.02710 0.06674
Ti5 -0.00352 -0.00331 -0.00107
Ti6 0.00192 0.00451 -0.00065
Co1 -0.00131 -0.00186 -0.00021
Sb1 0.00056 -0.00632 -0.00039
Yb1 -0.00113 0.00964 -0.00564
Au1 -0.00289 -0.00387 0.00328

F24 moved by -0.00137 0.01494 0.00004
F1 -0.00019 -0.00098 -0.00148
F2 -0.00708 -0.00260 0.00642
F3 0.00600 0.00165 -0.00602
F4 0.01456 0.01064 -0.00095
F5 -0.00892 0.00769 -0.00921
F6 -0.00217 0.00173 0.00252
F7 0.00036 0.00032 0.00540
F8 -0.00191 0.00178 -0.00750
F9 -0.00796 0.02027 0.00871
F10 0.01826 0.01037 -0.00627
F11 -0.01113 -0.00599 0.00317
F12 -0.00098 0.00203 -0.00317
F13 -0.00283 0.00046 0.01158
F14 0.00111 0.00057 0.00062
F15 0.00019 -0.00104 -0.00187
F16 0.00013 0.00146 0.00343
F17 -0.00390 -0.00310 0.00646
F18 -0.00577 0.00024 -0.00270
F19 -0.00047 0.00284 -0.00329
F20 -0.00067 0.00015 -0.00157
F21 -0.00225 -0.00360 0.00571
F22 -0.00042 -0.00445 0.00373
F23 0.00585 -0.00090 0.00024
F24 -0.00692 -0.07042 0.02069
F25 -0.00054 0.00142 -0.00164
F26 0.00065 0.00030 -0.00059
F27 0.00080 0.00166 -0.00680
F28 0.00170 0.00020 -0.00114
F29 0.00001 -0.00023 0.00038
F30 -0.00233 0.00093 0.00130
F31 0.00050 0.00019 -0.00079
F32 0.00050 0.00183 0.00388
F33 0.01071 0.00845 -0.01054
F34 0.00744 0.00490 -0.00635
F35 0.00078 -0.00208 -0.00087
F36 -0.00540 -0.00077 0.00322
Ti1 0.00313 -0.00187 -0.00788
Ti2 0.00095 0.01458 -0.00150
Ti3 0.00122 -0.00091 -0.00137
Ti4 0.00411 0.02191 -0.01261
Ti5 -0.00443 -0.00431 0.00701
Ti6 0.00203 -0.00200 0.00333
Co1 -0.00138 0.00128 -0.00032
Sb1 0.00088 -0.01365 -0.00638
Yb1 -0.00197 0.00315 0.00571
Au1 -0.00223 -0.00410 -0.00069

F24 moved by 0.00137 -0.01494 -0.00004
F1 0.00004 -0.00193 -0.00076
F2 0.00985 0.00255 -0.00671
F3 -0.00287 -0.00256 0.00453
F4 -0.00886 0.00171 0.01201
F5 0.00856 -0.00575 0.01211
F6 -0.00169 0.00025 0.00212
F7 -0.00047 -0.00057 0.00270
F8 -0.00064 -0.00182 -0.00607
F9 -0.00749 0.01714 0.00802
F10 0.01647 0.00632 -0.00653
F11 -0.00932 -0.00669 0.00064
F12 0.00637 -0.03448 -0.00795
F13 0.00345 -0.00032 -0.01212
F14 0.00248 0.00111 0.00293
F15 0.00041 -0.00197 -0.00087
F16 -0.00005 -0.00271 0.00638
F17 -0.00153 -0.00554 0.00216
F18 -0.00483 0.00012 -0.00400
F19 -0.00062 0.00212 -0.00335
F20 0.00024 -0.00272 0.00040
F21 -0.00268 -0.00821 0.00777
F22 -0.00062 -0.00119 -0.00687
F23 0.00641 -0.00081 -0.00064
F24 0.00371 0.06921 -0.01867
F25 -0.00086 0.00125 -0.00002
F26 0.00023 0.00051 -0.00152
F27 0.00061 -0.00099 0.00635
F28 0.00173 0.00059 -0.00119
F29 -0.00147 -0.00255 -0.00018
F30 -0.00076 -0.00350 -0.00011
F31 -0.00058 -0.00153 -0.00013
F32 0.00020 0.00180 0.00281
F33 -0.00921 -0.00998 0.00869
F34 0.00642 0.00346 -0.00448
F35 -0.00022 -0.00118 0.00098
F36 -0.00295 0.00546 -0.00784
Ti1 0.00104 0.01389 -0.00090
Ti2 0.00592 -0.01511 -0.00539
Ti3 0.00023 -0.00079 0.00111
Ti4 -0.00941 -0.02704 0.00647
Ti5 -0.00363 -0.00287 0.00193
Ti6 0.00264 0.00439 0.00066
Co1 -0.00093 0.00104 0.00267
Sb1 -0.00098 0.00333 0.00050
Yb1 -0.00272 0.00597 -0.00302
Au1 -0.00163 0.00061 0.00543

F24 moved by -0.00211 -0.00605 0.01356
F1 0.00046 -0.00266 0.00229
F2 -0.01219 0.02063 -0.01747
F3 -0.02318 -0.00472 0.02662
F4 -0.01463 -0.01130 -0.00166
F5 0.02222 -0.02147 0.00760
F6 -0.00180 0.00027 0.00217
F7 -0.00124 0.00130 0.00184
F8 -0.00160 -0.00099 -0.00861
F9 -0.00744 0.01734 0.00733
F10 0.01730 0.00711 -0.00773
F11 -0.00866 -0.00520 -0.00140
F12 0.00444 -0.02269 -0.01101
F13 0.00396 0.02513 0.01820
F14 0.00533 0.00169 0.00792
F15 0.00075 -0.00326 0.00237
F16 -0.00121 -0.01395 0.03498
F17 0.00171 -0.00570 -0.00462
F18 -0.00777 0.00072 0.00073
F19 0.00027 0.00450 -0.00114
F20 0.00146 -0.00683 0.00206
F21 -0.00288 -0.00865 0.00499
F22 0.00859 0.01328 0.00818
F23 0.00334 0.00044 0.00399
F24 0.10576 0.05657 -0.20759
F25 -0.00155 0.00030 0.00304
F26 0.00264 0.00262 0.00445
F27 0.00734 -0.01097 0.01865
F28 0.00155 0.00175 0.00016
F29 -0.00062 -0.00150 0.00044
F30 -0.00454 -0.00267 -0.00561
F31 -0.00202 -0.00414 0.00116
F32 0.00161 0.00372 0.00774
F33 -0.02231 -0.02722 0.00281
F34 0.00468 0.00111 -0.00140
F35 -0.00247 -0.00110 0.00632
F36 -0.01926 0.01231 0.00600
Ti1 0.00512 0.01750 0.03134
Ti2 -0.00148 0.00719 0.00509
Ti3 0.00239 -0.00683 -0.01491
Ti4 -0.05151 -0.03717 0.09027
Ti5 -0.00244 -0.00165 -0.01074
Ti6 0.00190 0.00917 -0.00606
Co1 -0.00279 -0.00881 -0.00190
Sb1 -0.00050 -0.00108 0.00736
Yb1 -0.00275 0.01668 -0.01831
Au1 -0.00602 -0.01073 0.00410

F24 moved by 0.00211 0.00605 -0.01356
F1 -0.00063 -0.00020 -0.00458
F2 0.01529 -0.02064 0.01688
F3 0.02567 0.00336 -0.02736
F4 0.02037 0.02345 0.01224
F5 -0.02296 0.02381 -0.00456
F6 -0.00206 0.00171 0.00245
F7 0.00117 -0.00154 0.00635
F8 -0.00099 0.00100 -0.00500
F9 -0.00803 0.02012 0.00946
F10 0.01750 0.00964 -0.00507
F11 -0.01193 -0.00753 0.00528
F12 0.00075 -0.00874 -0.00006
F13 -0.00329 -0.02463 -0.01883
F14 -0.00200 0.00028 -0.00461
F15 -0.00029 0.00083 -0.00507
F16 0.00134 0.01316 -0.02609
F17 -0.00715 -0.00297 0.01327
F18 -0.00279 -0.00035 -0.00748
F19 -0.00136 0.00047 -0.00544
F20 -0.00216 0.00438 -0.00311
F21 -0.00205 -0.00318 0.00858
F22 -0.00982 -0.01921 -0.01126
F23 0.00899 -0.00213 -0.00438
F24 -0.10155 -0.05743 0.20783
F25 -0.00016 0.00225 -0.00433
F26 -0.00172 -0.00186 -0.00659
F27 -0.00589 0.01178 -0.01909
F28 0.00186 -0.00088 -0.00250
F29 -0.00087 -0.00130 -0.00025
F30 0.00161 -0.00002 0.00690
F31 0.00148 0.00254 -0.00237
F32 -0.00092 -0.00008 -0.00110
F33 0.02418 0.02630 -0.00449
F34 0.00917 0.00727 -0.00938
F35 0.00299 -0.00200 -0.00574
F36 0.01136 -0.00801 -0.01066
Ti1 -0.00119 -0.00535 -0.04070
Ti2 0.00944 -0.00753 -0.01919
Ti3 -0.00100 0.00506 0.01475
Ti4 0.03762 0.02966 -0.08659
Ti5 -0.00555 -0.00559 0.01952
Ti6 0.00288 -0.00678 0.01011
Co1 0.00046 0.01123 0.00419
Sb1 0.00050 -0.00943 -0.01345
Yb1 -0.00044 -0.00823 0.02075
Au1 0.00217 0.00731 0.00080

F25 moved by 0.01500 0.00004 0.00013
F1 0.00076 -0.00619 0.00089
F2 0.00113 0.00088 -0.00075
F3 0.00439 0.00296 -0.00226
F4 0.00292 0.00612 0.00499
F5 0.00004 0.00113 0.00188
F6 -0.00080 -0.00100 0.00105
F7 -0.00041 -0.00035 0.00266
F8 -0.00148 -0.00010 -0.00792
F9 -0.00756 0.01825 0.00708
F10 0.01761 0.00838 -0.00707
F11 -0.00981 -0.00650 0.00081
F12 0.00273 -0.01635 -0.00628
F13 0.00068 0.00101 -0.00002
F14 0.03028 0.00349 0.01650
F15 0.00821 -0.00950 -0.00708
F16 0.00013 -0.00061 0.00548
F17 -0.00262 -0.00428 0.00403
F18 -0.00658 -0.00064 -0.00157
F19 -0.00834 -0.00327 -0.00844
F20 0.00237 -0.00377 -0.00171
F21 -0.00249 -0.00504 0.00640
F22 -0.00100 -0.00400 -0.00192
F23 0.00619 -0.00218 0.00011
F24 -0.00100 -0.00051 -0.00004
F25 -0.12385 0.10199 0.01236
F26 0.00049 -0.00092 -0.00094
F27 -0.00218 0.00167 -0.00201
F28 0.01070 -0.01775 0.00542
F29 -0.00206 -0.00358 -0.00063
F30 -0.00150 -0.00117 0.00041
F31 -0.00196 -0.00095 0.00073
F32 0.00099 0.00107 0.00515
F33 0.00051 -0.00053 -0.00088
F34 0.02557 0.00121 -0.01697
F35 -0.01427 0.00176 0.00492
F36 -0.00402 0.00195 -0.00237
Ti1 0.00234 0.00435 -0.00367
Ti2 0.00328 0.00067 -0.00406
Ti3 0.00119 0.01146 -0.00520
Ti4 -0.00318 -0.00519 -0.00005
Ti5 0.07983 -0.08054 -0.01565
Ti6 -0.00035 0.00947 0.00496
Co1 -0.00070 0.00471 0.00314
Sb1 -0.00052 -0.00406 0.00177
Yb1 -0.00384 -0.00287 0.00513
Au1 -0.00185 -0.00064 0.00166

F25 moved by -0.01500 -0.00004 -0.00013
F1 -0.00090 0.00331 -0.00313
F2 0.00178 -0.00083 0.00039
F3 -0.00140 -0.00385 0.00091
F4 0.00308 0.00630 0.00596
F5 -0.00018 0.00074 0.00130
F6 -0.00306 0.00299 0.00359
F7 0.00031 0.00010 0.00549
F8 -0.00109 0.00008 -0.00566
F9 -0.00788 0.01916 0.00966
F10 0.01714 0.00832 -0.00573
F11 -0.01067 -0.00620 0.00302
F12 0.00250 -0.01528 -0.00480
F13 -0.00004 -0.00081 -0.00069
F14 -0.02691 -0.00169 -0.01329
F15 -0.00750 0.00631 0.00421
F16 -0.00004 -0.00058 0.00417
F17 -0.00280 -0.00436 0.00457
F18 -0.00399 0.00101 -0.00514
F19 0.00742 0.00825 0.00187
F20 -0.00279 0.00119 0.00053
F21 -0.00245 -0.00679 0.00707
F22 -0.00001 -0.00164 -0.00115
F23 0.00607 0.00049 -0.00051
F24 -0.00175 -0.00090 0.00147
F25 0.12635 -0.10548 -0.01475
F26 0.00039 0.00175 -0.00116
F27 0.00356 -0.00100 0.00146
F28 -0.00743 0.01872 -0.00782
F29 0.00061 0.00080 0.00083
F30 -0.00154 -0.00148 0.00078
F31 0.00194 -0.00034 -0.00155
F32 -0.00030 0.00256 0.00152
F33 0.00071 -0.00120 -0.00070
F34 -0.01212 0.00737 0.00654
F35 0.01490 -0.00547 -0.00452
F36 -0.00437 0.00272 -0.00221
Ti1 0.00181 0.00768 -0.00506
Ti2 0.00367 -0.00118 -0.00346
Ti3 0.00024 -0.01327 0.00499
Ti4 -0.00283 -0.00054 -0.00511
Ti5 -0.09170 0.07966 0.02538
Ti6 0.00492 -0.00708 -0.00095
Co1 -0.00161 -0.00242 -0.00082
Sb1 0.00044 -0.00626 -0.00773
Yb1 -0.00049 0.01204 -0.00286
Au1 -0.00201 -0.00285 0.00312

F25 moved by -0.00137 0.01494 0.00004
F1 -0.00101 0.00590 -0.00374
F2 0.00154 -0.00038 -0.00029
F3 -0.00023 -0.00326 0.00009
F4 0.00292 0.00605 0.00558
F5 0.00027 0.00020 0.00043
F6 -0.00338 0.00422 0.00447
F7 0.00054 0.00018 0.00610
F8 -0.00106 0.00000 -0.00533
F9 -0.00791 0.01896 0.00980
F10 0.01710 0.00822 -0.00550
F11 -0.01089 -0.00615 0.00350
F12 0.00248 -0.01522 -0.00472
F13 -0.00010 -0.00034 -0.00142
F14 -0.01022 -0.00930 -0.00861
F15 -0.00812 0.00475 0.00599
F16 0.00101 0.00112 0.00086
F17 -0.00263 -0.00440 0.00421
F18 -0.00405 0.00199 -0.00553
F19 0.00256 0.01518 0.00501
F20 0.00009 -0.00178 0.00073
F21 -0.00253 -0.00749 0.00761
F22 0.00066 -0.00029 -0.00106
F23 0.00618 0.00123 -0.00052
F24 -0.00113 -0.00061 -0.00024
F25 0.11904 -0.20388 0.02530
F26 0.00032 0.00269 -0.00100
F27 0.00229 -0.00169 0.00069
F28 -0.00609 0.02138 -0.00815
F29 0.00167 0.00230 0.00147
F30 -0.00171 -0.00153 0.00049
F31 0.00616 0.00611 0.00922
F32 -0.00021 0.00332 0.00149
F33 0.00016 -0.00172 -0.00156
F34 -0.00507 -0.00523 0.00512
F35 0.00241 0.02606 -0.03757
F36 -0.00486 0.00337 -0.00252
Ti1 0.00218 0.00910 -0.00338
Ti2 0.00289 -0.00370 0.00188
Ti3 0.00050 -0.01915 0.00517
Ti4 -0.00284 -0.00058 -0.00175
Ti5 -0.10084 0.14057 0.02058
Ti6 -0.00008 -0.01167 -0.00557
Co1 -0.00205 -0.00529 -0.00221
Sb1 0.00051 -0.00595 -0.00921
Yb1 0.00591 0.03160 -0.01968
Au1 -0.00238 -0.00485 0.00378

F25 moved by 0.00137 -0.01494 -0.00004
F1 0.00085 -0.00876 0.00147
F2 0.00137 0.00041 -0.00006
F3 0.00316 0.00230 -0.00140
F4 0.00308 0.00638 0.00538
F5 -0.00042 0.00168 0.00277
F6 -0.00048 -0.00223 0.00017
F7 -0.00064 -0.00044 0.00205
F8 -0.00150 -0.00002 -0.00824
F9 -0.00754 0.01844 0.00695
F10 0.01764 0.00847 -0.00730
F11 -0.00960 -0.00655 0.00034
F12 0.00275 -0.01641 -0.00636
F13 0.00073 0.00052 0.00070
F14 0.01373 0.01076 0.01206
F15 0.00887 -0.00781 -0.00887
F16 -0.00094 -0.00234 0.00885
F17 -0.00279 -0.00424 0.00438
F18 -0.00652 -0.00162 -0.00119
F19 -0.00357 -0.00993 -0.01145
F20 -0.00060 -0.00070 -0.00189
F21 -0.00240 -0.00432 0.00584
F22 -0.00167 -0.00534 -0.00200
F23 0.00607 -0.00293 0.00011
F24 -0.00164 -0.00080 0.00170
F25 -0.11132 0.19764 -0.02683
F26 0.00056 -0.00186 -0.00110
F27 -0.00083 0.00233 -0.00118
F28 0.00939 -0.02026 0.00569
F29 -0.00312 -0.00507 -0.00127
F30 -0.00133 -0.00112 0.00070
F31 -0.00626 -0.00743 -0.01028
F32 0.00090 0.00031 0.00515
F33 0.00108 0.00000 0.00000
F34 0.01875 0.01331 -0.01575
F35 -0.00175 -0.02854 0.03649
F36 -0.00352 0.00129 -0.00206
Ti1 0.00196 0.00290 -0.00537
Ti2 0.00407 0.00320 -0.00950
Ti3 0.00094 0.01734 -0.00536
Ti4 -0.00314 -0.00508 -0.00350
Ti5 0.08359 -0.13923 -0.01026
Ti6 0.00474 0.01397 0.00964
Co1 -0.00027 0.00758 0.00450
Sb1 -0.00059 -0.00436 0.00323
Yb1 -0.01035 -0.02278 0.02203
Au1 -0.00149 0.00135 0.00102

F25 moved by -0.00211 -0.00605 0.01356
F1 -0.00053 0.00036 -0.00273
F2 0.00244 -0.00274 0.00247
F3 -0.00329 -0.00529 0.00423
F4 0.00326 0.00660 0.00673
F5 0.00004 0.00058 0.00293
F6 -0.00240 0.00221 0.00307
F7 0.00007 0.00017 0.00470
F8 -0.00103 0.00025 -0.00554
F9 -0.00795 0.01967 0.00936
F10 0.01735 0.00877 -0.00568
F11 -0.01044 -0.00618 0.00265
F12 0.00252 -0.01531 -0.00468
F13 0.00001 -0.00134 0.00036
F14 -0.00018 -0.00190 -0.00444
F15 -0.00158 0.00272 -0.00337
F16 -0.00075 -0.00239 0.00712
F17 -0.00406 -0.00388 0.00671
F18 -0.00436 -0.00023 -0.00430
F19 -0.00055 0.00642 -0.00412
F20 -0.00446 0.00436 0.00048
F21 -0.00230 -0.00756 0.01150
F22 -0.00096 -0.00386 -0.00144
F23 0.00672 -0.00067 -0.00134
F24 -0.00282 -0.00164 0.00451
F25 -0.01296 0.08885 -0.09631
F26 -0.00025 0.00047 -0.00238
F27 0.00398 -0.00079 0.00311
F28 -0.00149 0.00609 -0.00301
F29 0.00020 0.00000 0.00048
F30 -0.00043 -0.00120 0.00219
F31 0.00368 0.00519 0.00165
F32 -0.00019 0.00132 0.00203
F33 0.00072 -0.00132 0.00042
F34 -0.00110 0.01551 -0.00727
F35 0.00859 -0.04439 0.02098
F36 -0.00366 0.00156 -0.00177
Ti1 0.00194 0.00867 -0.01437
Ti2 0.00392 0.00429 -0.00979
Ti3 0.00018 -0.00229 0.00536
Ti4 -0.00234 0.00096 -0.01226
Ti5 0.02174 -0.06019 0.04239
Ti6 0.00160 -0.00608 0.00417
Co1 -0.00115 0.00029 0.00136
Sb1 0.00009 -0.00747 -0.00720
Yb1 -0.00636 -0.00745 0.04038
Au1 -0.00143 -0.00108 0.00068

F25 moved by 0.00211 0.00605 -0.01356
F1 0.00038 -0.00331 0.00052
F2 0.00046 0.00282 -0.00284
F3 0.00638 0.00442 -0.00558
F4 0.00274 0.00582 0.00421
F5 -0.00017 0.00129 0.00026
F6 -0.00146 -0.00022 0.00158
F7 -0.00018 -0.00043 0.00343
F8 -0.00154 -0.00027 -0.00807
F9 -0.00750 0.01777 0.00737
F10 0.01743 0.00793 -0.00714
F11 -0.01000 -0.00652 0.00120
F12 0.00272 -0.01637 -0.00643
F13 0.00065 0.00157 -0.00107
F14 0.00385 0.00372 0.00812
F15 0.00207 -0.00546 0.00070
F16 0.00080 0.00116 0.00259
F17 -0.00136 -0.00477 0.00189
F18 -0.00626 0.00059 -0.00237
F19 -0.00057 -0.00162 -0.00260
F20 0.00410 -0.00712 -0.00169
F21 -0.00263 -0.00425 0.00202
F22 -0.00005 -0.00184 -0.00169
F23 0.00548 -0.00109 0.00092
F24 0.00007 0.00024 -0.00311
F25 0.00991 -0.08699 0.09872
F26 0.00110 0.00033 0.00029
F27 -0.00267 0.00163 -0.00384
F28 0.00506 -0.00565 0.00083
F29 -0.00167 -0.00279 -0.00027
F30 -0.00261 -0.00144 -0.00099
F31 -0.00398 -0.00666 -0.00260
F32 0.00092 0.00231 0.00470
F33 0.00051 -0.00040 -0.00199
F34 0.01479 -0.00694 -0.00362
F35 -0.00826 0.04293 -0.02138
F36 -0.00472 0.00309 -0.00282
Ti1 0.00221 0.00333 0.00561
Ti2 0.00308 -0.00471 0.00224
Ti3 0.00127 0.00077 -0.00571
Ti4 -0.00369 -0.00675 0.00717
Ti5 -0.02964 0.05235 -0.03310
Ti6 0.00308 0.00857 -0.00031
Co1 -0.00114 0.00215 0.00103
Sb1 -0.00018 -0.00281 0.00135
Yb1 0.00363 0.01609 -0.04154
Au1 -0.00243 -0.00244 0.00407

F26 moved by 0.01500 0.00004 0.00013
F1 0.00252 -0.01176 0.00631
F2 0.00155 -0.00014 0.00086
F3 0.00081 -0.00001 0.00048
F4 0.00351 0.00737 0.00682
F5 -0.00111 0.00242 0.00265
F6 -0.00202 0.00023 0.00324
F7 0.00202 -0.00101 0.00356
F8 -0.00117 -0.00076 -0.00492
F9 -0.00793 0.01742 0.00869
F10 0.01727 0.00786 -0.00568
F11 -0.01553 -0.01000 0.00916
F12 0.00207 -0.01553 -0.00447
F13 0.00107 0.00199 0.00103
F14 0.00071 0.00118 0.00067
F15 0.00109 -0.00254 -0.00199
F16 0.00037 -0.00017 0.00264
F17 -0.00405 -0.00396 0.00695
F18 -0.00861 -0.00068 -0.01061
F19 -0.00295 -0.01094 -0.00900
F20 0.00056 -0.00267 0.00013
F21 -0.00244 -0.00657 0.00755
F22 0.00580 0.00415 0.00167
F23 0.06310 0.00193 -0.01177
F24 -0.00223 -0.00058 0.00313
F25 -0.00065 0.00123 -0.00160
F26 -0.14210 0.00185 -0.10657
F27 0.00101 0.00027 0.00053
F28 -0.00139 0.01625 -0.00013
F29 -0.00057 -0.00233 0.00056
F30 -0.00093 -0.00119 0.00176
F31 -0.00086 -0.00182 -0.00044
F32 0.01447 0.00864 0.02543
F33 0.00173 0.00071 0.00034
F34 0.00687 0.00448 -0.00622
F35 0.00073 -0.00096 -0.00123
F36 -0.00654 0.00409 -0.00186
Ti1 0.00221 0.00518 -0.00926
Ti2 0.00251 -0.00715 -0.00409
Ti3 0.03791 0.00470 0.05619
Ti4 -0.00284 -0.00555 -0.00827
Ti5 0.00340 -0.00384 0.01353
Ti6 0.00049 0.00813 -0.00156
Co1 0.03183 -0.01190 0.03389
Sb1 0.00425 -0.00158 -0.00849
Yb1 -0.00267 0.00500 0.00159
Au1 -0.00325 -0.00143 -0.00120

F26 moved by -0.01500 -0.00004 -0.00013
F1 -0.00260 0.00892 -0.00857
F2 0.00136 0.00018 -0.00122
F3 0.00218 -0.00088 -0.00185
F4 0.00249 0.00506 0.00412
F5 0.00098 -0.00054 0.00053
F6 -0.00183 0.00175 0.00140
F7 -0.00211 0.00071 0.00460
F8 -0.00140 0.00074 -0.00866
F9 -0.00751 0.01997 0.00804
F10 0.01748 0.00883 -0.00713
F11 -0.00500 -0.00270 -0.00532
F12 0.00315 -0.01611 -0.00662
F13 -0.00043 -0.00179 -0.00174
F14 0.00287 0.00050 0.00289
F15 -0.00050 -0.00046 -0.00076
F16 -0.00028 -0.00104 0.00702
F17 -0.00136 -0.00468 0.00164
F18 -0.00200 0.00107 0.00405
F19 0.00180 0.01580 0.00233
F20 -0.00100 0.00007 -0.00130
F21 -0.00250 -0.00526 0.00593
F22 -0.00673 -0.00968 -0.00466
F23 -0.05101 -0.00380 0.01077
F24 -0.00053 -0.00083 -0.00170
F25 -0.00076 0.00144 -0.00004
F26 0.14111 0.00154 0.10602
F27 0.00040 0.00040 -0.00106
F28 0.00494 -0.01544 -0.00215
F29 -0.00089 -0.00045 -0.00036
F30 -0.00211 -0.00145 -0.00056
F31 0.00077 0.00047 -0.00049
F32 -0.01411 -0.00505 -0.01889
F33 -0.00050 -0.00243 -0.00191
F34 0.00699 0.00388 -0.00459
F35 -0.00018 -0.00229 0.00136
F36 -0.00181 0.00052 -0.00277
Ti1 0.00193 0.00684 0.00051
Ti2 0.00436 0.00665 -0.00344
Ti3 -0.03744 -0.00720 -0.06031
Ti4 -0.00317 -0.00017 0.00310
Ti5 -0.01141 -0.00338 -0.00461
Ti6 0.00417 -0.00572 0.00556
Co1 -0.03096 0.01271 -0.02874
Sb1 -0.00433 -0.00874 0.00258
Yb1 -0.00199 0.00415 0.00108
Au1 -0.00058 -0.00207 0.00595

F26 moved by -0.00137 0.01494 0.00004
F1 -0.00598 0.00207 -0.01148
F2 0.00157 -0.00002 0.00027
F3 0.00099 -0.00044 0.00028
F4 0.00302 0.00613 0.00569
F5 -0.00125 0.00245 0.00267
F6 -0.00162 0.00082 0.00148
F7 -0.00019 -0.00069 0.00225
F8 -0.00130 0.00012 -0.00750
F9 -0.00762 0.01907 0.00785
F10 0.01744 0.00849 -0.00688
F11 -0.00872 -0.00585 -0.00153
F12 0.00284 -0.01660 -0.00591
F13 0.00036 0.00025 0.00002
F14 0.00310 0.00308 0.00373
F15 -0.00007 -0.00010 -0.00177
F16 -0.00069 0.00060 0.00667
F17 -0.00280 -0.00411 0.00448
F18 -0.00657 -0.00354 0.00111
F19 -0.00218 0.01338 -0.00204
F20 -0.00106 0.00007 -0.00098
F21 -0.00244 -0.00475 0.00577
F22 -0.00122 -0.00503 -0.00091
F23 0.00107 -0.00803 0.00148
F24 -0.00224 -0.00091 0.00275
F25 -0.00205 0.00349 0.00007
F26 0.01304 -0.05646 -0.01469
F27 0.00101 0.00028 0.00028
F28 0.00895 0.01641 0.00996
F29 -0.00141 -0.00205 -0.00066
F30 -0.00133 -0.00106 0.00081
F31 0.00064 0.00056 -0.00058
F32 -0.00061 0.00578 0.00251
F33 0.00161 0.00082 0.00019
F34 0.00765 0.00556 -0.00633
F35 -0.00050 -0.00060 0.00147
F36 -0.00652 0.00617 0.00317
Ti1 0.00178 0.00296 -0.00510
Ti2 0.00783 -0.00437 -0.00983
Ti3 0.01651 0.02074 0.02464
Ti4 -0.00238 -0.00249 -0.00530
Ti5 -0.00322 -0.01556 0.00144
Ti6 0.00380 -0.00296 0.00640
Co1 -0.02394 0.02132 -0.01778
Sb1 -0.00124 -0.00506 0.00082
Yb1 -0.00234 0.00097 -0.00089
Au1 -0.00170 -0.00088 0.00190

F26 moved by 0.00137 -0.01494 -0.00004
F1 0.00572 -0.00495 0.00902
F2 0.00134 0.00007 -0.00062
F3 0.00199 -0.00044 -0.00165
F4 0.00298 0.00630 0.00526
F5 0.00109 -0.00055 0.00054
F6 -0.00223 0.00114 0.00314
F7 0.00008 0.00045 0.00588
F8 -0.00126 -0.00014 -0.00608
F9 -0.00783 0.01834 0.00889
F10 0.01731 0.00820 -0.00593
F11 -0.01175 -0.00684 0.00536
F12 0.00239 -0.01504 -0.00518
F13 0.00030 -0.00001 -0.00071
F14 0.00049 -0.00142 -0.00019
F15 0.00067 -0.00291 -0.00100
F16 0.00075 -0.00178 0.00306
F17 -0.00264 -0.00452 0.00416
F18 -0.00409 0.00394 -0.00768
F19 0.00122 -0.00874 -0.00458
F20 0.00062 -0.00266 -0.00020
F21 -0.00249 -0.00708 0.00773
F22 0.00016 -0.00067 -0.00218
F23 0.01128 0.00633 -0.00186
F24 -0.00054 -0.00050 -0.00129
F25 0.00065 -0.00083 -0.00172
F26 -0.01315 0.05703 0.01120
F27 0.00041 0.00039 -0.00082
F28 -0.00584 -0.01612 -0.01268
F29 -0.00007 -0.00077 0.00085
F30 -0.00170 -0.00157 0.00040
F31 -0.00073 -0.00192 -0.00035
F32 0.00144 -0.00202 0.00449
F33 -0.00036 -0.00252 -0.00174
F34 0.00621 0.00280 -0.00449
F35 0.00106 -0.00263 -0.00137
F36 -0.00189 -0.00146 -0.00762
Ti1 0.00237 0.00902 -0.00373
Ti2 -0.00080 0.00386 0.00216
Ti3 -0.01443 -0.02188 -0.02399
Ti4 -0.00362 -0.00326 0.00009
Ti5 -0.00483 0.00840 0.00752
Ti6 0.00089 0.00542 -0.00234
Co1 0.02215 -0.01876 0.02063
Sb1 0.00115 -0.00524 -0.00674
Yb1 -0.00230 0.00818 0.00358
Au1 -0.00216 -0.00259 0.00280

F26 moved by -0.00211 -0.00605 0.01356
F1 0.00775 -0.01531 0.01035
F2 0.00165 -0.00011 0.00151
F3 0.00061 0.00013 0.00083
F4 0.00398 0.00835 0.00784
F5 -0.00202 0.00348 0.00336
F6 -0.00193 -0.00040 0.00383
F7 -0.00132 -0.00307 0.00825
F8 -0.00090 -0.00141 -0.00334
F9 -0.00772 0.01639 0.00922
F10 0.01697 0.00709 -0.00446
F11 -0.01498 -0.01176 0.01313
F12 0.00195 -0.01518 -0.00316
F13 0.00242 0.00516 0.00265
F14 0.00013 0.00014 -0.00033
F15 0.00145 -0.00382 -0.00225
F16 0.00035 0.00071 0.00137
F17 -0.00541 -0.00366 0.00935
F18 -0.01503 0.00437 0.02115
F19 -0.00192 -0.01137 -0.01061
F20 0.00123 -0.00395 0.00074
F21 -0.00246 -0.00731 0.00833
F22 0.00402 0.00435 0.00077
F23 0.01815 0.00310 -0.01944
F24 -0.00295 -0.00042 0.00477
F25 -0.00006 0.00054 -0.00234
F26 -0.07365 0.00443 -0.14759
F27 0.00115 0.00032 0.00099
F28 -0.00100 0.00921 -0.00963
F29 -0.00154 -0.00395 0.00062
F30 -0.00026 -0.00107 0.00297
F31 -0.00160 -0.00300 -0.00042
F32 0.00825 0.00654 0.02723
F33 0.00242 0.00186 0.00109
F34 0.00718 0.00437 -0.00669
F35 0.00125 -0.00066 -0.00219
F36 -0.00859 0.01049 0.00262
Ti1 0.00230 0.00463 -0.01339
Ti2 0.00640 -0.01343 -0.00482
Ti3 0.03937 0.00144 0.08278
Ti4 -0.00350 -0.00836 -0.01207
Ti5 0.00113 -0.00070 0.01676
Ti6 0.00057 0.01334 -0.00404
Co1 0.01583 -0.01019 0.02768
Sb1 0.00395 0.00273 -0.01743
Yb1 -0.00263 0.00683 0.00221
Au1 -0.00099 -0.00083 -0.00819

F26 moved by 0.00211 0.00605 -0.01356
F1 -0.00812 0.01267 -0.01285
F2 0.00126 0.00016 -0.00188
F3 0.00238 -0.00102 -0.00219
F4 0.00202 0.00407 0.00310
F5 0.00190 -0.00162 -0.00019
F6 -0.00193 0.00239 0.00081
F7 0.00111 0.00278 -0.00007
F8 -0.00166 0.00138 -0.01024
F9 -0.00773 0.02100 0.00751
F10 0.01778 0.00960 -0.00834
F11 -0.00550 -0.00101 -0.00915
F12 0.00327 -0.01644 -0.00793
F13 -0.00179 -0.00500 -0.00338
F14 0.00348 0.00156 0.00392
F15 -0.00086 0.00082 -0.00048
F16 -0.00026 -0.00193 0.00826
F17 0.00000 -0.00498 -0.00078
F18 0.00469 -0.00421 -0.02854
F19 0.00085 0.01631 0.00393
F20 -0.00167 0.00138 -0.00191
F21 -0.00248 -0.00451 0.00514
F22 -0.00503 -0.00998 -0.00387
F23 -0.00591 -0.00478 0.01932
F24 0.00019 -0.00098 -0.00336
F25 -0.00135 0.00214 0.00070
F26 0.07641 -0.00129 0.14904
F27 0.00028 0.00034 -0.00152
F28 0.00450 -0.00821 0.00745
F29 0.00008 0.00119 -0.00040
F30 -0.00279 -0.00158 -0.00179
F31 0.00154 0.00168 -0.00049
F32 -0.00755 -0.00283 -0.02090
F33 -0.00121 -0.00360 -0.00267
F34 0.00669 0.00400 -0.00414
F35 -0.00071 -0.00258 0.00233
F36 0.00019 -0.00573 -0.00716
Ti1 0.00185 0.00740 0.00469
Ti2 0.00056 0.01297 -0.00261
Ti3 -0.04165 -0.00511 -0.08698
Ti4 -0.00251 0.00266 0.00692
Ti5 -0.00915 -0.00661 -0.00786
Ti6 0.00411 -0.01100 0.00803
Co1 -0.01635 0.01192 -0.02434
Sb1 -0.00400 -0.01300 0.01147
Yb1 -0.00204 0.00231 0.00040
Au1 -0.00288 -0.00270 0.01301

F27 moved by 0.01500 0.00004 0.00013
F1 0.00032 -0.00375 -0.00002
F2 0.01419 -0.01902 0.00970
F3 0.04481 0.00423 -0.01515
F4 0.01335 0.01253 0.01563
F5 -0.00051 0.00057 0.00318
F6 -0.00094 -0.00138 0.00066
F7 0.00006 -0.00003 0.00444
F8 -0.00128 -0.00028 -0.00793
F9 -0.00767 0.01833 0.00853
F10 0.01708 0.00810 -0.00665
F11 -0.00986 -0.00576 0.00230
F12 0.00198 -0.01598 -0.00793
F13 -0.00647 -0.00934 -0.00434
F14 0.00800 0.00400 0.00385
F15 0.00350 -0.00755 -0.00158
F16 -0.00019 -0.00149 0.00794
F17 -0.00173 -0.00610 0.00327
F18 -0.00451 0.00020 -0.00473
F19 0.00031 0.00471 -0.00125
F20 0.00618 -0.00156 -0.00302
F21 -0.00252 -0.00810 0.00955
F22 -0.00003 -0.00158 -0.00035
F23 0.00589 -0.00065 0.00026
F24 -0.00767 -0.00129 0.00693
F25 -0.00367 0.00264 0.00307
F26 0.00075 0.00074 -0.00037
F27 -0.11511 0.05092 -0.06981
F28 0.00094 0.00295 -0.00140
F29 -0.00302 -0.00471 -0.00122
F30 -0.00205 -0.00268 0.00061
F31 -0.00649 -0.00687 0.00073
F32 0.00002 0.00161 0.00216
F33 0.00117 -0.00128 0.00078
F34 0.00562 0.00327 -0.00328
F35 -0.00263 0.00330 0.00657
F36 -0.00391 0.00254 -0.00121
Ti1 0.00232 0.01632 -0.01212
Ti2 0.00366 -0.00004 -0.01295
Ti3 0.00028 -0.00127 0.00051
Ti4 0.04958 -0.03513 0.04923
Ti5 -0.00042 -0.00769 -0.00433
Ti6 0.00525 0.01118 0.00619
Co1 -0.00136 -0.00088 -0.00108
Sb1 -0.00038 -0.00514 -0.00144
Yb1 -0.00182 -0.00149 0.00966
Au1 -0.00102 0.00293 0.00642

F27 moved by -0.01500 -0.00004 -0.00013
F1 -0.00046 0.00084 -0.00222
F2 -0.01152 0.01925 -0.01014
F3 -0.04189 -0.00469 0.01392
F4 -0.00753 -0.00021 -0.00496
F5 0.00038 0.00130 0.00001
F6 -0.00291 0.00336 0.00396
F7 -0.00016 -0.00022 0.00371
F8 -0.00129 0.00027 -0.00566
F9 -0.00778 0.01908 0.00821
F10 0.01768 0.00861 -0.00615
F11 -0.01063 -0.00695 0.00154
F12 0.00321 -0.01559 -0.00309
F13 0.00720 0.00929 0.00367
F14 -0.00433 -0.00229 -0.00029
F15 -0.00284 0.00448 -0.00118
F16 0.00027 0.00028 0.00175
F17 -0.00371 -0.00252 0.00535
F18 -0.00607 0.00016 -0.00199
F19 -0.00139 0.00026 -0.00538
F20 -0.00657 -0.00117 0.00185
F21 -0.00241 -0.00371 0.00392
F22 -0.00098 -0.00408 -0.00273
F23 0.00637 -0.00106 -0.00066
F24 0.00502 -0.00017 -0.00544
F25 0.00217 0.00006 -0.00464
F26 0.00014 0.00007 -0.00174
F27 0.11912 -0.05377 0.07195
F28 0.00248 -0.00213 -0.00093
F29 0.00155 0.00191 0.00141
F30 -0.00098 0.00005 0.00060
F31 0.00635 0.00563 -0.00177
F32 0.00068 0.00203 0.00452
F33 0.00005 -0.00045 -0.00236
F34 0.00824 0.00510 -0.00754
F35 0.00308 -0.00652 -0.00650
F36 -0.00447 0.00212 -0.00338
Ti1 0.00181 -0.00440 0.00340
Ti2 0.00331 -0.00043 0.00538
Ti3 0.00114 -0.00044 -0.00076
Ti4 -0.05901 0.03321 -0.05842
Ti5 -0.00762 0.00044 0.01327
Ti6 -0.00069 -0.00878 -0.00213
Co1 -0.00095 0.00321 0.00342
Sb1 0.00032 -0.00523 -0.00452
Yb1 -0.00159 0.01022 -0.00559
Au1 -0.00280 -0.00639 -0.00164

F27 moved by -0.00137 0.01494 0.00004
F1 -0.00058 0.00315 -0.00344
F2 -0.00556 0.01408 -0.00732
F3 -0.01283 -0.00724 0.00986
F4 0.00003 -0.00639 0.00278
F5 0.00025 0.00124 -0.00008
F6 -0.00320 0.00463 0.00416
F7 0.00017 -0.00017 0.00468
F8 -0.00131 0.00089 -0.00528
F9 -0.00790 0.01961 0.00863
F10 0.01765 0.00916 -0.00571
F11 -0.01108 -0.00686 0.00242
F12 0.00196 -0.01402 0.00022
F13 0.00125 0.03441 0.00128
F14 -0.00359 -0.00261 -0.00235
F15 -0.00065 0.00201 -0.00214
F16 0.00024 0.00026 0.00165
F17 -0.00297 -0.00269 0.00433
F18 -0.00664 0.00064 -0.00117
F19 -0.00122 0.00097 -0.00435
F20 -0.00077 0.00359 -0.00159
F21 -0.00242 -0.00370 0.00422
F22 -0.00114 -0.00442 -0.00261
F23 0.00612 -0.00080 -0.00027
F24 0.00199 0.00092 -0.01098
F25 0.00092 -0.00065 -0.00322
F26 0.00035 0.00032 -0.00115
F27 0.06497 -0.10750 0.05440
F28 0.00218 -0.00143 -0.00079
F29 0.00343 0.00448 0.00191
F30 -0.00161 0.00022 -0.00026
F31 0.00605 0.01628 -0.01104
F32 0.00088 0.00264 0.00520
F33 0.00018 -0.00062 -0.00224
F34 0.00748 0.00449 -0.00668
F35 0.00214 -0.00421 0.00436
F36 -0.00403 0.00172 -0.00320
Ti1 0.00238 -0.00282 0.00302
Ti2 0.00285 0.00040 0.00641
Ti3 0.00170 -0.00363 -0.00226
Ti4 -0.05090 0.05722 -0.05025
Ti5 -0.00389 0.00242 0.00942
Ti6 -0.00543 -0.01755 0.00245
Co1 -0.00105 0.00298 0.00192
Sb1 0.00097 -0.00811 -0.00784
Yb1 0.00841 0.01885 0.00544
Au1 -0.00580 -0.01211 -0.00256

F27 moved by 0.00137 -0.01494 -0.00004
F1 0.00044 -0.00609 0.00122
F2 0.00847 -0.01398 0.00699
F3 0.01566 0.00626 -0.01111
F4 0.00601 0.01865 0.00821
F5 -0.00038 0.00063 0.00327
F6 -0.00066 -0.00265 0.00048
F7 -0.00028 -0.00008 0.00344
F8 -0.00125 -0.00090 -0.00833
F9 -0.00754 0.01779 0.00810
F10 0.01710 0.00754 -0.00710
F11 -0.00939 -0.00583 0.00140
F12 0.00327 -0.01758 -0.01138
F13 -0.00067 -0.03304 -0.00202
F14 0.00720 0.00423 0.00589
F15 0.00121 -0.00498 -0.00062
F16 -0.00016 -0.00147 0.00804
F17 -0.00243 -0.00597 0.00424
F18 -0.00397 -0.00028 -0.00550
F19 0.00013 0.00397 -0.00230
F20 0.00034 -0.00619 0.00042
F21 -0.00252 -0.00811 0.00925
F22 0.00013 -0.00123 -0.00046
F23 0.00612 -0.00091 -0.00012
F24 -0.00471 -0.00235 0.01236
F25 -0.00231 0.00336 0.00156
F26 0.00054 0.00050 -0.00094
F27 -0.06002 0.10620 -0.05221
F28 0.00125 0.00219 -0.00153
F29 -0.00488 -0.00727 -0.00170
F30 -0.00144 -0.00287 0.00143
F31 -0.00621 -0.01802 0.01054
F32 -0.00018 0.00098 0.00149
F33 0.00104 -0.00112 0.00067
F34 0.00639 0.00389 -0.00416
F35 -0.00161 0.00096 -0.00432
F36 -0.00435 0.00294 -0.00139
Ti1 0.00177 0.01486 -0.01174
Ti2 0.00411 -0.00087 -0.01399
Ti3 -0.00024 0.00201 0.00196
Ti4 0.04150 -0.06136 0.04187
Ti5 -0.00419 -0.00962 -0.00039
Ti6 0.01019 0.02000 0.00153
Co1 -0.00126 -0.00063 0.00042
Sb1 -0.00106 -0.00222 0.00198
Yb1 -0.01305 -0.00987 -0.00270
Au1 0.00186 0.00860 0.00729

F27 moved by -0.00211 -0.00605 0.01356
F1 0.00039 -0.00580 0.00108
F2 0.01111 -0.01940 0.01123
F3 0.01099 0.00910 -0.01996
F4 0.01170 0.01391 0.01104
F5 0.00018 -0.00038 0.00382
F6 -0.00018 -0.00308 -0.00077
F7 0.00059 0.00032 0.00599
F8 -0.00178 0.00046 -0.00899
F9 -0.00774 0.01857 0.00878
F10 0.01758 0.00886 -0.00697
F11 -0.01073 -0.00555 0.00320
F12 0.00107 -0.00946 -0.00153
F13 -0.00223 -0.02043 -0.00761
F14 0.00778 0.00564 0.01002
F15 0.00316 -0.00866 -0.00128
F16 -0.00030 -0.00232 0.01032
F17 -0.00145 -0.00632 0.00269
F18 -0.00409 0.00015 -0.00545
F19 0.00105 0.00650 0.00038
F20 0.00074 -0.00591 -0.00279
F21 -0.00255 -0.00874 0.01040
F22 0.00037 -0.00098 0.00053
F23 0.00550 -0.00058 0.00090
F24 -0.00390 -0.00739 0.01973
F25 -0.00247 0.00263 0.00312
F26 0.00113 0.00095 0.00049
F27 -0.06578 0.07621 -0.10928
F28 0.00061 0.00456 -0.00129
F29 -0.00497 -0.00737 -0.00214
F30 -0.00198 -0.00307 0.00062
F31 -0.00748 -0.02256 0.00841
F32 -0.00010 0.00157 0.00169
F33 0.00068 -0.00201 0.00107
F34 0.00509 0.00271 -0.00164
F35 -0.00017 0.00636 0.01047
F36 -0.00407 0.00250 -0.00047
Ti1 0.00188 0.01872 -0.01266
Ti2 0.00414 0.00190 -0.02120
Ti3 0.00002 -0.00140 -0.00014
Ti4 0.03432 -0.04093 0.06292
Ti5 -0.00152 -0.01064 -0.01259
Ti6 0.01020 0.02159 0.00744
Co1 -0.00172 -0.00189 -0.00327
Sb1 0.00058 -0.01052 -0.00284
Yb1 -0.00601 -0.00427 0.01774
Au1 0.00035 0.00648 0.00878

F27 moved by 0.00211 0.00605 -0.01356
F1 -0.00055 0.00289 -0.00332
F2 -0.00826 0.01962 -0.01173
F3 -0.00795 -0.01023 0.01872
F4 -0.00581 -0.00167 -0.00011
F5 -0.00033 0.00227 -0.00063
F6 -0.00367 0.00505 0.00539
F7 -0.00066 -0.00054 0.00216
F8 -0.00079 -0.00046 -0.00459
F9 -0.00773 0.01889 0.00798
F10 0.01721 0.00787 -0.00583
F11 -0.00975 -0.00715 0.00066
F12 0.00416 -0.02222 -0.00958
F13 0.00286 0.02064 0.00702
F14 -0.00432 -0.00381 -0.00646
F15 -0.00266 0.00589 -0.00144
F16 0.00037 0.00111 -0.00064
F17 -0.00398 -0.00232 0.00594
F18 -0.00649 0.00022 -0.00127
F19 -0.00212 -0.00152 -0.00697
F20 -0.00125 0.00336 0.00156
F21 -0.00239 -0.00309 0.00310
F22 -0.00140 -0.00466 -0.00362
F23 0.00674 -0.00113 -0.00130
F24 0.00114 0.00621 -0.01878
F25 0.00091 0.00005 -0.00462
F26 -0.00027 -0.00017 -0.00259
F27 0.07029 -0.07748 0.10949
F28 0.00279 -0.00371 -0.00104
F29 0.00348 0.00457 0.00233
F30 -0.00105 0.00044 0.00060
F31 0.00708 0.02046 -0.00916
F32 0.00080 0.00205 0.00497
F33 0.00056 0.00030 -0.00263
F34 0.00876 0.00565 -0.00915
F35 0.00074 -0.00935 -0.01015
F36 -0.00430 0.00214 -0.00411
Ti1 0.00226 -0.00676 0.00385
Ti2 0.00279 -0.00238 0.01370
Ti3 0.00142 -0.00033 -0.00008
Ti4 -0.04466 0.03812 -0.07046
Ti5 -0.00651 0.00338 0.02133
Ti6 -0.00538 -0.01914 -0.00334
Co1 -0.00059 0.00420 0.00558
Sb1 -0.00064 0.00010 -0.00318
Yb1 0.00334 0.01260 -0.01359
Au1 -0.00420 -0.00993 -0.00398

F28 moved by 0.01500 0.00004 0.00013
F1 0.00262 -0.01065 0.00227
F2 0.00140 0.00004 0.00002
F3 0.00209 0.00046 -0.00158
F4 0.00299 0.00623 0.00541
F5 0.00014 0.00052 0.00171
F6 -0.00175 0.00001 0.00242
F7 -0.00022 0.00044 0.00241
F8 -0.00124 -0.00003 -0.00646
F9 -0.00804 0.01942 0.00902
F10 0.01738 0.00854 -0.00635
F11 -0.01037 -0.00597 0.00203
F12 0.00257 -0.01590 -0.00575
F13 0.00066 0.00129 0.00005
F14 -0.00492 0.00072 -0.00116
F15 0.00166 -0.00399 -0.00216
F16 -0.00006 -0.00139 0.00504
F17 -0.00339 -0.00411 0.00557
F18 -0.00580 0.00693 -0.00632
F19 0.02260 0.00155 0.01510
F20 0.00084 -0.00305 -0.00073
F21 -0.00247 -0.00690 0.00830
F22 -0.00106 -0.00408 -0.00240
F23 0.01569 -0.01506 -0.00530
F24 -0.00131 -0.00071 0.00056
F25 0.00850 -0.00562 -0.00613
F26 -0.00276 0.00766 -0.00141
F27 -0.00006 0.00074 -0.00142
F28 -0.08701 0.04771 -0.02611
F29 -0.00094 -0.00241 0.00023
F30 -0.00116 -0.00123 0.00119
F31 -0.00152 -0.00269 -0.00098
F32 0.00180 -0.00570 0.01394
F33 0.00046 -0.00137 -0.00068
F34 0.00126 0.00278 -0.00157
F35 0.01330 -0.00652 -0.00793
F36 -0.00400 0.00195 -0.00242
Ti1 0.00224 0.00685 -0.00743
Ti2 0.00388 0.00256 -0.00348
Ti3 0.01772 0.01859 -0.00377
Ti4 -0.00293 -0.00435 -0.00184
Ti5 0.03084 -0.03738 0.01904
Ti6 0.00138 0.00874 0.00035
Co1 -0.00468 -0.00342 0.00410
Sb1 0.00091 -0.00662 -0.00280
Yb1 -0.00435 0.00703 0.00693
Au1 -0.00286 -0.00160 0.00053

F28 moved by -0.01500 -0.00004 -0.00013
F1 -0.00277 0.00744 -0.00440
F2 0.00151 0.00001 -0.00037
F3 0.00091 -0.00135 0.00019
F4 0.00301 0.00619 0.00554
F5 -0.00027 0.00135 0.00148
F6 -0.00211 0.00196 0.00223
F7 0.00013 -0.00068 0.00573
F8 -0.00132 0.00001 -0.00711
F9 -0.00741 0.01799 0.00773
F10 0.01737 0.00816 -0.00645
F11 -0.01011 -0.00672 0.00180
F12 0.00266 -0.01574 -0.00533
F13 -0.00001 -0.00106 -0.00075
F14 0.00846 0.00112 0.00473
F15 -0.00104 0.00095 -0.00060
F16 0.00014 0.00016 0.00464
F17 -0.00204 -0.00453 0.00305
F18 -0.00482 -0.00646 -0.00042
F19 -0.02301 0.00329 -0.02099
F20 -0.00124 0.00042 -0.00045
F21 -0.00246 -0.00495 0.00521
F22 0.00004 -0.00157 -0.00067
F23 -0.00352 0.01376 0.00494
F24 -0.00145 -0.00069 0.00087
F25 -0.00977 0.00822 0.00443
F26 0.00350 -0.00689 -0.00075
F27 0.00146 -0.00007 0.00086
F28 0.08881 -0.04361 0.02244
F29 -0.00052 -0.00039 -0.00002
F30 -0.00187 -0.00141 0.00002
F31 0.00140 0.00130 0.00005
F32 -0.00097 0.00938 -0.00727
F33 0.00076 -0.00036 -0.00089
F34 0.01248 0.00559 -0.00918
F35 -0.01250 0.00304 0.00780
F36 -0.00438 0.00270 -0.00217
Ti1 0.00191 0.00518 -0.00139
Ti2 0.00308 -0.00300 -0.00408
Ti3 -0.01647 -0.02111 0.00371
Ti4 -0.00308 -0.00140 -0.00332
Ti5 -0.03784 0.02773 -0.00952
Ti6 0.00325 -0.00617 0.00358
Co1 0.00243 0.00564 -0.00175
Sb1 -0.00100 -0.00370 -0.00315
Yb1 -0.00035 0.00224 -0.00418
Au1 -0.00100 -0.00190 0.00419

F28 moved by -0.00137 0.01494 0.00004
F1 -0.00618 0.03853 -0.01629
F2 0.00178 -0.00072 -0.00029
F3 -0.00132 -0.00323 0.00476
F4 0.00293 0.00617 0.00593
F5 -0.00078 0.00233 0.00126
F6 -0.00292 0.00480 0.00174
F7 0.00074 -0.00275 0.00498
F8 -0.00158 0.00029 -0.00834
F9 -0.00716 0.01658 0.00580
F10 0.01770 0.00811 -0.00718
F11 -0.01105 -0.00813 0.00269
F12 0.00253 -0.01579 -0.00533
F13 -0.00219 -0.00642 -0.00236
F14 0.00895 0.03685 0.02418
F15 -0.00429 0.00888 0.00166
F16 0.00011 0.00221 0.00455
F17 0.00010 -0.00533 -0.00085
F18 0.01106 0.00449 -0.01917
F19 -0.01733 -0.01618 -0.01882
F20 -0.00406 0.00617 -0.00035
F21 -0.00229 -0.00265 0.00158
F22 0.00138 0.00070 0.00102
F23 -0.01556 0.01166 0.01318
F24 -0.00202 -0.00096 0.00202
F25 -0.01969 0.02086 0.01168
F26 0.01652 0.01761 0.01913
F27 0.00327 -0.00128 0.00408
F28 0.05385 -0.25352 0.04096
F29 0.00138 0.00368 -0.00031
F30 -0.00296 -0.00174 -0.00176
F31 0.00561 0.00823 0.00123
F32 -0.01019 0.00575 -0.02091
F33 0.00107 0.00093 -0.00112
F34 0.00934 0.01617 -0.01701
F35 -0.01247 -0.00091 0.01292
F36 -0.00544 0.00418 -0.00122
Ti1 0.00127 0.00358 0.00646
Ti2 0.00353 -0.00990 -0.00590
Ti3 -0.00737 0.09599 -0.01977
Ti4 -0.00086 0.00405 -0.00803
Ti5 -0.00342 0.02703 -0.01060
Ti6 0.00681 -0.03039 0.00953
Co1 -0.00203 0.01599 -0.00970
Sb1 -0.00041 -0.00086 0.00057
Yb1 -0.00444 -0.01038 -0.02121
Au1 -0.00188 -0.00065 0.01465

F28 moved by 0.00137 -0.01494 -0.00004
F1 0.00592 -0.04069 0.01384
F2 0.00114 0.00076 -0.00005
F3 0.00430 0.00238 -0.00610
F4 0.00307 0.00625 0.00502
F5 0.00064 -0.00044 0.00194
F6 -0.00092 -0.00283 0.00286
F7 -0.00083 0.00247 0.00302
F8 -0.00099 -0.00030 -0.00528
F9 -0.00829 0.02084 0.01091
F10 0.01706 0.00860 -0.00566
F11 -0.00943 -0.00458 0.00111
F12 0.00270 -0.01587 -0.00579
F13 0.00282 0.00658 0.00167
F14 -0.00551 -0.03634 -0.02139
F15 0.00486 -0.01186 -0.00442
F16 -0.00004 -0.00343 0.00519
F17 -0.00551 -0.00332 0.00942
F18 -0.02137 -0.00425 0.01230
F19 0.01615 0.02164 0.01214
F20 0.00359 -0.00870 -0.00086
F21 -0.00265 -0.00914 0.01188
F22 -0.00240 -0.00638 -0.00409
F23 0.02715 -0.01313 -0.01321
F24 -0.00075 -0.00045 -0.00056
F25 0.01858 -0.01857 -0.01354
F26 -0.01520 -0.01643 -0.02067
F27 -0.00186 0.00197 -0.00461
F28 -0.05384 0.24721 -0.04073
F29 -0.00288 -0.00649 0.00048
F30 -0.00008 -0.00090 0.00295
F31 -0.00565 -0.00953 -0.00218
F32 0.01069 -0.00236 0.02710
F33 0.00016 -0.00265 -0.00043
F34 0.00444 -0.00806 0.00652
F35 0.01307 -0.00203 -0.01285
F36 -0.00294 0.00047 -0.00335
Ti1 0.00286 0.00839 -0.01520
Ti2 0.00345 0.00945 -0.00177
Ti3 0.00816 -0.08451 0.01577
Ti4 -0.00511 -0.00977 0.00279
Ti5 -0.00042 -0.04019 0.02127
Ti6 -0.00206 0.03265 -0.00528
Co1 -0.00031 -0.01340 0.01202
Sb1 0.00035 -0.00948 -0.00626
Yb1 -0.00021 0.01923 0.02391
Au1 -0.00195 -0.00277 -0.00983

F28 moved by -0.00211 -0.00605 0.01356
F1 0.00306 -0.02442 0.00809
F2 0.00151 -0.00021 0.00077
F3 0.00243 0.00126 -0.00240
F4 0.00332 0.00693 0.00601
F5 0.00005 0.00045 0.00223
F6 -0.00141 -0.00129 0.00292
F7 -0.00068 0.00165 0.00717
F8 -0.00093 -0.00036 -0.00499
F9 -0.00794 0.01946 0.01043
F10 0.01697 0.00819 -0.00521
F11 -0.01008 -0.00544 0.00251
F12 0.00261 -0.01528 -0.00476
F13 0.00189 0.00412 0.00160
F14 -0.00237 -0.00448 -0.00986
F15 0.00292 -0.00665 -0.00339
F16 -0.00001 -0.00204 0.00495
F17 -0.00498 -0.00364 0.00853
F18 -0.01724 -0.00878 0.00733
F19 0.01839 0.00748 0.00649
F20 0.00175 -0.00512 -0.00041
F21 -0.00260 -0.00864 0.01065
F22 -0.00103 -0.00359 -0.00244
F23 0.01523 0.00044 -0.01109
F24 -0.00158 -0.00062 0.00148
F25 0.01150 -0.01121 -0.00852
F26 -0.00451 0.00251 -0.01282
F27 -0.00040 0.00124 -0.00184
F28 -0.02624 0.12683 -0.07232
F29 -0.00212 -0.00475 0.00039
F30 -0.00036 -0.00115 0.00261
F31 -0.00309 -0.00533 -0.00144
F32 0.01062 -0.01155 0.02145
F33 0.00064 -0.00161 -0.00014
F34 0.00921 -0.00660 -0.00023
F35 0.00035 0.00368 -0.00652
F36 -0.00376 0.00176 -0.00260
Ti1 0.00261 0.00833 -0.01361
Ti2 0.00349 0.00351 -0.00415
Ti3 0.00183 -0.05568 0.03565
Ti4 -0.00398 -0.00767 -0.00402
Ti5 -0.01020 -0.01272 0.03238
Ti6 0.00000 0.01871 -0.00218
Co1 -0.00069 -0.00926 0.00526
Sb1 -0.00038 -0.00689 -0.01062
Yb1 -0.00212 0.00990 0.01373
Au1 -0.00168 -0.00143 -0.00706

F28 moved by 0.00211 0.00605 -0.01356
F1 -0.00322 0.02172 -0.01046
F2 0.00140 0.00024 -0.00112
F3 0.00054 -0.00217 0.00107
F4 0.00268 0.00549 0.00493
F5 -0.00018 0.00141 0.00096
F6 -0.00245 0.00330 0.00171
F7 0.00055 -0.00188 0.00100
F8 -0.00164 0.00035 -0.00861
F9 -0.00750 0.01795 0.00630
F10 0.01779 0.00851 -0.00760
F11 -0.01039 -0.00725 0.00130
F12 0.00262 -0.01635 -0.00633
F13 -0.00127 -0.00397 -0.00231
F14 0.00595 0.00643 0.01344
F15 -0.00234 0.00370 0.00065
F16 0.00009 0.00082 0.00474
F17 -0.00043 -0.00501 0.00005
F18 0.00698 0.00943 -0.01423
F19 -0.01918 -0.00242 -0.01314
F20 -0.00221 0.00257 -0.00076
F21 -0.00234 -0.00318 0.00283
F22 0.00001 -0.00206 -0.00064
F23 -0.00300 -0.00232 0.01080
F24 -0.00118 -0.00079 -0.00004
F25 -0.01283 0.01376 0.00690
F26 0.00537 -0.00194 0.01073
F27 0.00183 -0.00057 0.00132
F28 0.02928 -0.13005 0.07072
F29 0.00067 0.00200 -0.00020
F30 -0.00268 -0.00150 -0.00142
F31 0.00302 0.00402 0.00051
F32 -0.01033 0.01566 -0.01537
F33 0.00058 -0.00012 -0.00143
F34 0.00478 0.01463 -0.01050
F35 0.00014 -0.00682 0.00669
F36 -0.00461 0.00290 -0.00199
Ti1 0.00153 0.00370 0.00488
Ti2 0.00347 -0.00396 -0.00342
Ti3 -0.00090 0.05849 -0.03625
Ti4 -0.00201 0.00200 -0.00119
Ti5 0.00272 0.00455 -0.02330
Ti6 0.00468 -0.01644 0.00620
Co1 -0.00159 0.01159 -0.00288
Sb1 0.00029 -0.00344 0.00472
Yb1 -0.00256 -0.00088 -0.01114
Au1 -0.00216 -0.00204 0.01190

F29 moved by 0.01500 0.00004 0.00013
F1 0.01267 -0.01554 0.01386
F2 0.00092 0.00202 -0.00060
F3 0.00355 0.00250 -0.00333
F4 0.00391 0.00850 0.00585
F5 -0.00138 0.00262 0.00301
F6 0.04391 -0.00636 -0.01347
F7 0.00002 -0.00016 0.00399
F8 -0.00104 -0.00269 -0.00357
F9 -0.00747 0.01824 0.00869
F10 0.01774 0.00800 -0.00736
F11 -0.01042 -0.00657 0.00215
F12 0.00290 -0.01622 -0.00598
F13 0.00024 0.00911 0.00457
F14 0.00360 0.00343 0.00371
F15 -0.00513 0.00691 0.00586
F16 -0.00011 -0.00109 0.00726
F17 -0.00976 -0.00380 0.01353
F18 0.00601 0.00660 -0.01822
F19 0.00008 0.00403 -0.00234
F20 -0.00604 0.01033 -0.00469
F21 -0.00252 -0.00710 0.00847
F22 -0.00053 -0.00281 -0.00141
F23 0.00679 -0.00137 -0.00138
F24 -0.00131 0.00005 0.00119
F25 -0.00208 0.00364 0.00105
F26 0.00061 -0.00025 -0.00222
F27 -0.00159 0.00436 -0.00357
F28 0.00149 0.00254 -0.00180
F29 -0.16247 -0.09714 -0.02434
F30 -0.00008 -0.00093 0.00299
F31 0.02669 0.01467 0.00348
F32 -0.00101 0.00011 0.00053
F33 0.00186 0.00061 0.00057
F34 0.00661 0.00430 -0.00451
F35 -0.00051 0.00096 0.00048
F36 -0.00414 0.00241 -0.00214
Ti1 0.00367 0.00306 -0.01200
Ti2 0.00384 -0.00135 -0.00760
Ti3 -0.00821 0.01043 0.00632
Ti4 -0.00592 -0.01512 -0.00168
Ti5 -0.00367 -0.00987 0.00084
Ti6 0.08325 0.06722 0.02050
Co1 -0.00112 0.00062 0.00149
Sb1 -0.00184 -0.00325 -0.00221
Yb1 -0.00206 -0.00944 0.00177
Au1 0.01004 0.00383 0.00224

F29 moved by -0.01500 -0.00004 -0.00013
F1 -0.01263 0.01240 -0.01576
F2 0.00197 -0.00195 0.00023
F3 -0.00054 -0.00336 0.00194
F4 0.00209 0.00392 0.00508
F5 0.00123 -0.00073 0.00019
F6 -0.04666 0.00829 0.01737
F7 -0.00013 -0.00009 0.00414
F8 -0.00144 0.00261 -0.00993
F9 -0.00797 0.01917 0.00805
F10 0.01702 0.00870 -0.00547
F11 -0.01007 -0.00613 0.00169
F12 0.00234 -0.01544 -0.00512
F13 0.00046 -0.00912 -0.00529
F14 0.00002 -0.00172 -0.00012
F15 0.00552 -0.00995 -0.00857
F16 0.00019 -0.00012 0.00244
F17 0.00426 -0.00481 -0.00480
F18 -0.01653 -0.00634 0.01148
F19 -0.00115 0.00095 -0.00428
F20 0.00539 -0.01287 0.00342
F21 -0.00241 -0.00473 0.00502
F22 -0.00049 -0.00285 -0.00167
F23 0.00546 -0.00034 0.00096
F24 -0.00144 -0.00145 0.00023
F25 0.00066 -0.00094 -0.00266
F26 0.00027 0.00106 0.00011
F27 0.00298 -0.00365 0.00300
F28 0.00192 -0.00172 -0.00054
F29 0.15338 0.08843 0.02311
F30 -0.00296 -0.00171 -0.00180
F31 -0.02626 -0.01570 -0.00433
F32 0.00164 0.00353 0.00606
F33 -0.00063 -0.00233 -0.00213
F34 0.00725 0.00407 -0.00629
F35 0.00105 -0.00418 -0.00035
F36 -0.00424 0.00225 -0.00244
Ti1 0.00053 0.00891 0.00317
Ti2 0.00312 0.00087 0.00001
Ti3 0.00972 -0.01202 -0.00645
Ti4 -0.00008 0.00931 -0.00344
Ti5 -0.00437 0.00260 0.00801
Ti6 -0.07199 -0.05828 -0.01461
Co1 -0.00119 0.00170 0.00085
Sb1 0.00170 -0.00703 -0.00371
Yb1 -0.00268 0.01844 0.00089
Au1 -0.01430 -0.00763 0.00232

F29 moved by -0.00137 0.01494 0.00004
F1 0.00129 -0.01743 0.00436
F2 0.00057 0.00291 -0.00073
F3 0.00409 0.00384 -0.00397
F4 0.00440 0.00951 0.00607
F5 -0.00184 0.00321 0.00349
F6 0.00610 -0.01748 -0.00562
F7 -0.00024 0.00001 0.00335
F8 -0.00260 -0.00087 -0.01265
F9 -0.00744 0.01743 0.00793
F10 0.01715 0.00758 -0.00746
F11 -0.00976 -0.00604 0.00101
F12 0.00255 -0.01565 -0.00643
F13 0.00439 0.00493 0.00753
F14 0.00449 0.00492 0.00463
F15 0.00397 0.01808 0.01524
F16 -0.00007 -0.00137 0.00778
F17 -0.01380 -0.00314 0.02035
F18 0.00986 0.00740 -0.02478
F19 0.00027 0.00481 -0.00213
F20 0.00261 0.02036 -0.00551
F21 -0.00257 -0.00762 0.00908
F22 -0.00061 -0.00293 -0.00160
F23 0.00802 -0.00134 -0.00284
F24 -0.00125 0.00040 0.00110
F25 -0.00280 0.00460 0.00176
F26 -0.00048 -0.00024 -0.00423
F27 -0.00235 0.00556 -0.00457
F28 0.00072 0.00521 -0.00275
F29 -0.07833 -0.15566 -0.04045
F30 -0.00021 -0.00085 0.00308
F31 0.01672 0.01680 0.00329
F32 -0.00655 0.00495 -0.00512
F33 0.00222 0.00103 0.00097
F34 0.00662 0.00452 -0.00441
F35 -0.00081 0.00225 0.00078
F36 -0.00414 0.00245 -0.00224
Ti1 0.00509 0.00208 -0.01499
Ti2 0.00395 -0.00158 -0.00813
Ti3 -0.00619 0.00841 0.01440
Ti4 -0.00626 -0.01991 -0.00134
Ti5 -0.00326 -0.01358 -0.00019
Ti6 0.02811 0.05517 0.01547
Co1 -0.00106 0.00001 0.00311
Sb1 0.00000 -0.00323 0.00182
Yb1 -0.00008 -0.01747 0.00048
Au1 0.01953 0.06800 0.02506

F29 moved by 0.00137 -0.01494 -0.00004
F1 -0.00159 0.01459 -0.00671
F2 0.00233 -0.00286 0.00036
F3 -0.00110 -0.00474 0.00260
F4 0.00158 0.00289 0.00485
F5 0.00172 -0.00136 -0.00032
F6 -0.01010 0.01929 0.01021
F7 0.00014 -0.00027 0.00479
F8 0.00007 0.00080 -0.00086
F9 -0.00801 0.01999 0.00882
F10 0.01761 0.00912 -0.00533
F11 -0.01073 -0.00667 0.00283
F12 0.00269 -0.01602 -0.00466
F13 -0.00386 -0.00477 -0.00839
F14 -0.00089 -0.00322 -0.00105
F15 -0.00324 -0.02065 -0.01742
F16 0.00015 0.00015 0.00189
F17 0.00850 -0.00548 -0.01191
F18 -0.02071 -0.00719 0.01846
F19 -0.00135 0.00017 -0.00449
F20 -0.00281 -0.02233 0.00417
F21 -0.00237 -0.00418 0.00438
F22 -0.00041 -0.00273 -0.00148
F23 0.00421 -0.00035 0.00246
F24 -0.00149 -0.00181 0.00031
F25 0.00138 -0.00194 -0.00339
F26 0.00136 0.00107 0.00214
F27 0.00378 -0.00489 0.00402
F28 0.00269 -0.00439 0.00043
F29 0.07607 0.15644 0.04246
F30 -0.00283 -0.00179 -0.00189
F31 -0.01683 -0.01796 -0.00421
F32 0.00738 -0.00143 0.01187
F33 -0.00100 -0.00276 -0.00254
F34 0.00724 0.00385 -0.00639
F35 0.00135 -0.00549 -0.00063
F36 -0.00424 0.00221 -0.00235
Ti1 -0.00095 0.00991 0.00626
Ti2 0.00301 0.00113 0.00060
Ti3 0.00771 -0.01034 -0.01469
Ti4 0.00027 0.01425 -0.00376
Ti5 -0.00479 0.00637 0.00905
Ti6 -0.02045 -0.05142 -0.01075
Co1 -0.00125 0.00232 -0.00078
Sb1 -0.00011 -0.00704 -0.00784
Yb1 -0.00453 0.02661 0.00216
Au1 -0.02563 -0.07702 -0.02324

F29 moved by -0.00211 -0.00605 0.01356
F1 0.00778 0.00156 0.00113
F2 0.00147 -0.00017 -0.00029
F3 0.00123 -0.00158 -0.00044
F4 0.00241 0.00480 0.00497
F5 -0.00030 0.00130 0.00186
F6 -0.01923 0.00298 0.00198
F7 0.00045 -0.00060 0.00541
F8 0.00231 -0.00443 0.00650
F9 -0.00782 0.01949 0.00950
F10 0.01769 0.00847 -0.00557
F11 -0.01118 -0.00718 0.00359
F12 0.00302 -0.01695 -0.00493
F13 -0.00242 -0.00533 -0.00607
F14 0.00120 0.00012 0.00088
F15 0.00386 0.00478 -0.00290
F16 -0.00001 -0.00050 0.00548
F17 -0.00271 -0.00323 0.00474
F18 -0.01153 -0.00801 -0.00066
F19 -0.00063 0.00187 -0.00319
F20 -0.00287 -0.01289 -0.00146
F21 -0.00246 -0.00559 0.00675
F22 -0.00034 -0.00263 -0.00104
F23 0.00535 -0.00148 0.00145
F24 -0.00149 -0.00103 0.00093
F25 -0.00028 0.00078 -0.00140
F26 0.00121 0.00014 0.00073
F27 0.00118 -0.00096 0.00032
F28 0.00226 -0.00229 -0.00025
F29 0.03778 0.03867 -0.03429
F30 -0.00136 -0.00099 0.00071
F31 -0.00611 -0.00557 -0.00015
F32 0.00233 -0.00033 0.00421
F33 0.00086 -0.00047 -0.00053
F34 0.00681 0.00396 -0.00517
F35 0.00062 -0.00283 -0.00026
F36 -0.00417 0.00230 -0.00202
Ti1 0.00184 0.00464 -0.00455
Ti2 0.00341 -0.00073 -0.00542
Ti3 0.00134 0.00301 -0.00585
Ti4 -0.00179 0.00210 -0.00185
Ti5 -0.00449 -0.00060 0.00453
Ti6 -0.01870 -0.01957 0.01375
Co1 -0.00120 0.00233 -0.00176
Sb1 -0.00123 -0.00384 -0.00946
Yb1 -0.00271 0.00895 0.00484
Au1 -0.00136 -0.00244 0.01528

F29 moved by 0.00211 0.00605 -0.01356
F1 -0.00780 -0.00440 -0.00336
F2 0.00144 0.00022 -0.00007
F3 0.00175 0.00067 -0.00092
F4 0.00359 0.00762 0.00598
F5 0.00015 0.00059 0.00133
F6 0.01562 -0.00108 0.00277
F7 -0.00056 0.00035 0.00272
F8 -0.00502 0.00463 -0.02067
F9 -0.00762 0.01789 0.00722
F10 0.01705 0.00822 -0.00723
F11 -0.00929 -0.00551 0.00022
F12 0.00220 -0.01466 -0.00615
F13 0.00300 0.00538 0.00536
F14 0.00238 0.00155 0.00267
F15 -0.00326 -0.00780 0.00008
F16 0.00009 -0.00070 0.00420
F17 -0.00277 -0.00542 0.00392
F18 0.00075 0.00807 -0.00604
F19 -0.00047 0.00307 -0.00345
F20 0.00251 0.01052 0.00033
F21 -0.00248 -0.00624 0.00673
F22 -0.00067 -0.00301 -0.00202
F23 0.00691 -0.00024 -0.00183
F24 -0.00127 -0.00037 0.00050
F25 -0.00112 0.00187 -0.00024
F26 -0.00032 0.00068 -0.00283
F27 0.00025 0.00162 -0.00085
F28 0.00116 0.00306 -0.00207
F29 -0.03886 -0.04153 0.03424
F30 -0.00168 -0.00164 0.00049
F31 0.00584 0.00410 -0.00084
F32 -0.00160 0.00392 0.00245
F33 0.00037 -0.00125 -0.00103
F34 0.00705 0.00440 -0.00565
F35 -0.00007 -0.00043 0.00038
F36 -0.00421 0.00236 -0.00257
Ti1 0.00232 0.00736 -0.00423
Ti2 0.00355 0.00022 -0.00215
Ti3 0.00010 -0.00470 0.00556
Ti4 -0.00421 -0.00780 -0.00333
Ti5 -0.00357 -0.00655 0.00439
Ti6 0.02280 0.02139 -0.00936
Co1 -0.00111 0.00001 0.00408
Sb1 0.00116 -0.00646 0.00354
Yb1 -0.00188 0.00028 -0.00220
Au1 -0.00220 -0.00023 -0.01009

F30 moved by 0.01500 0.00004 0.00013
F1 0.00000 -0.00157 -0.00031
F2 0.00267 0.01668 -0.00771
F3 0.00150 -0.00041 -0.00148
F4 0.00232 0.00620 0.00461
F5 -0.00738 0.00684 0.00471
F6 -0.00327 0.00282 0.00376
F7 -0.00079 0.00031 0.00322
F8 -0.00082 0.00162 -0.00758
F9 -0.00421 0.02533 0.00238
F10 0.01570 0.00714 -0.00744
F11 -0.00938 -0.00534 0.00103
F12 0.00242 -0.01515 -0.00591
F13 -0.00219 -0.00900 0.00199
F14 0.00226 0.00106 0.00255
F15 -0.00037 -0.00052 -0.00020
F16 -0.00003 -0.00004 0.00639
F17 0.05290 -0.01049 -0.02003
F18 -0.00580 -0.00008 -0.00038
F19 -0.00026 0.00179 -0.00282
F20 -0.00056 -0.00038 -0.00053
F21 -0.00292 -0.01830 0.02153
F22 0.00113 0.00017 -0.00100
F23 0.00528 -0.00083 0.00103
F24 -0.00064 -0.00141 -0.00291
F25 -0.00069 0.00114 0.00031
F26 0.00102 0.00065 0.00057
F27 0.00017 0.00019 -0.00093
F28 0.00207 -0.00103 -0.00045
F29 0.00073 0.00010 0.00116
F30 -0.27081 -0.06721 -0.12967
F31 0.00075 0.00030 0.00002
F32 0.00045 0.00179 0.00452
F33 0.02865 0.01528 0.00692
F34 0.00636 0.00322 -0.00422
F35 -0.00011 -0.00201 0.00110
F36 -0.00516 0.00419 -0.00250
Ti1 0.20010 0.06375 0.12955
Ti2 0.00137 -0.01112 -0.00318
Ti3 0.00258 -0.00036 -0.00530
Ti4 0.00485 -0.00030 0.00484
Ti5 -0.00448 -0.00123 0.00029
Ti6 0.00230 -0.00264 -0.00131
Co1 -0.00146 0.00034 0.00039
Sb1 0.00119 -0.01310 0.00178
Yb1 -0.00229 0.00347 -0.00017
Au1 -0.01504 -0.00181 0.00142

F30 moved by -0.01500 -0.00004 -0.00013
F1 -0.00015 -0.00133 -0.00194
F2 0.00033 -0.01676 0.00743
F3 0.00149 -0.00047 0.00010
F4 0.00368 0.00622 0.00634
F5 0.00744 -0.00493 -0.00139
F6 -0.00057 -0.00086 0.00082
F7 0.00069 -0.00057 0.00494
F8 -0.00175 -0.00162 -0.00601
F9 -0.01126 0.01217 0.01428
F10 0.01904 0.00943 -0.00532
F11 -0.01111 -0.00736 0.00281
F12 0.00280 -0.01651 -0.00518
F13 0.00275 0.00916 -0.00272
F14 0.00132 0.00062 0.00100
F15 0.00098 -0.00249 -0.00257
F16 0.00010 -0.00118 0.00328
F17 -0.05809 0.00208 0.02896
F18 -0.00477 0.00044 -0.00628
F19 -0.00082 0.00318 -0.00382
F20 0.00013 -0.00221 -0.00065
F21 -0.00181 0.00683 -0.00829
F22 -0.00218 -0.00586 -0.00208
F23 0.00697 -0.00088 -0.00143
F24 -0.00215 -0.00001 0.00440
F25 -0.00072 0.00153 -0.00197
F26 -0.00014 0.00017 -0.00267
F27 0.00124 0.00048 0.00038
F28 0.00135 0.00184 -0.00188
F29 -0.00217 -0.00284 -0.00095
F30 0.28291 0.06990 0.14291
F31 -0.00083 -0.00165 -0.00096
F32 0.00024 0.00183 0.00213
F33 -0.02791 -0.01739 -0.00872
F34 0.00751 0.00516 -0.00661
F35 0.00066 -0.00124 -0.00100
F36 -0.00321 0.00043 -0.00208
Ti1 -0.21135 -0.05724 -0.15034
Ti2 0.00574 0.01083 -0.00439
Ti3 -0.00110 -0.00134 0.00506
Ti4 -0.01082 -0.00554 -0.00999
Ti5 -0.00357 -0.00598 0.00866
Ti6 0.00231 0.00508 0.00540
Co1 -0.00085 0.00201 0.00194
Sb1 -0.00113 0.00289 -0.00778
Yb1 -0.00236 0.00569 0.00286
Au1 0.01108 -0.00170 0.00331

F30 moved by -0.00137 0.01494 0.00004
F1 0.00002 -0.00177 -0.00055
F2 0.01216 0.01639 -0.00454
F3 0.00242 0.00051 -0.00247
F4 0.00336 0.00828 0.00590
F5 0.00172 0.00785 0.01242
F6 -0.00315 0.00275 0.00472
F7 -0.00064 0.00104 0.00251
F8 -0.00057 0.00147 -0.00658
F9 -0.00338 0.02394 0.00265
F10 0.01673 0.01941 -0.00880
F11 -0.00963 -0.00502 0.00102
F12 0.00272 -0.01341 -0.00530
F13 -0.00192 0.00161 -0.00668
F14 0.00160 0.00085 0.00141
F15 -0.00029 -0.00080 -0.00061
F16 -0.00024 -0.00070 0.00614
F17 -0.00577 -0.01027 0.00138
F18 -0.00543 -0.00017 -0.00276
F19 -0.00071 0.00201 -0.00382
F20 -0.00057 -0.00021 -0.00051
F21 -0.00889 -0.01257 0.00516
F22 0.00025 -0.00058 -0.00087
F23 0.00599 -0.00072 -0.00001
F24 -0.00147 0.00155 0.00052
F25 -0.00055 0.00116 -0.00085
F26 0.00052 0.00065 -0.00077
F27 -0.00059 0.00176 -0.00171
F28 0.00177 0.00011 -0.00120
F29 -0.00048 -0.00102 0.00065
F30 -0.04499 -0.05833 -0.01577
F31 0.00062 0.00024 -0.00017
F32 0.00046 0.00153 0.00344
F33 -0.00253 0.00101 -0.00005
F34 0.00696 0.00393 -0.00562
F35 0.00039 -0.00165 -0.00040
F36 -0.00475 0.00342 -0.00212
Ti1 0.04331 0.03849 0.01972
Ti2 0.00668 -0.00486 -0.00776
Ti3 0.00113 -0.00046 -0.00094
Ti4 -0.00018 -0.01136 0.00372
Ti5 -0.00418 -0.00261 0.00562
Ti6 0.00335 -0.00168 -0.00147
Co1 -0.00114 -0.00072 0.00178
Sb1 -0.00424 -0.01560 0.00097
Yb1 -0.00220 0.00249 0.00239
Au1 -0.00365 0.00212 0.00021

F30 moved by 0.00137 -0.01494 -0.00004
F1 -0.00016 -0.00115 -0.00168
F2 -0.00970 -0.01673 0.00426
F3 0.00057 -0.00140 0.00111
F4 0.00264 0.00414 0.00504
F5 -0.00196 -0.00603 -0.00947
F6 -0.00073 -0.00074 -0.00003
F7 0.00052 -0.00128 0.00559
F8 -0.00197 -0.00145 -0.00701
F9 -0.01192 0.01356 0.01390
F10 0.01790 -0.00230 -0.00409
F11 -0.01084 -0.00767 0.00279
F12 0.00252 -0.01820 -0.00579
F13 0.00262 -0.00150 0.00619
F14 0.00200 0.00083 0.00216
F15 0.00088 -0.00220 -0.00213
F16 0.00032 -0.00050 0.00357
F17 0.00041 0.00150 0.00711
F18 -0.00516 0.00053 -0.00394
F19 -0.00037 0.00294 -0.00282
F20 0.00013 -0.00238 -0.00066
F21 0.00395 0.00062 0.00832
F22 -0.00124 -0.00503 -0.00220
F23 0.00627 -0.00099 -0.00038
F24 -0.00126 -0.00301 0.00086
F25 -0.00086 0.00151 -0.00079
F26 0.00037 0.00016 -0.00133
F27 0.00201 -0.00110 0.00118
F28 0.00165 0.00068 -0.00112
F29 -0.00099 -0.00178 -0.00045
F30 0.04083 0.05478 0.01623
F31 -0.00069 -0.00158 -0.00075
F32 0.00024 0.00210 0.00324
F33 0.00413 -0.00245 -0.00137
F34 0.00690 0.00443 -0.00518
F35 0.00015 -0.00160 0.00053
F36 -0.00364 0.00127 -0.00248
Ti1 -0.03774 -0.02538 -0.02745
Ti2 0.00021 0.00419 0.00019
Ti3 0.00031 -0.00123 0.00066
Ti4 -0.00585 0.00564 -0.00888
Ti5 -0.00387 -0.00456 0.00325
Ti6 0.00134 0.00409 0.00543
Co1 -0.00117 0.00302 0.00057
Sb1 0.00408 0.00518 -0.00678
Yb1 -0.00245 0.00666 0.00023
Au1 -0.00035 -0.00563 0.00442

F30 moved by -0.00211 -0.00605 0.01356
F1 -0.00001 -0.00146 -0.00033
F2 -0.00752 -0.01015 -0.00446
F3 0.00108 -0.00131 -0.00020
F4 0.00229 0.00405 0.00395
F5 -0.00071 0.01130 0.00695
F6 -0.00304 0.00318 0.00357
F7 0.00034 -0.00094 0.00461
F8 -0.00170 0.00028 -0.00885
F9 -0.01188 0.00995 0.01218
F10 0.01784 0.00412 -0.00745
F11 -0.01053 -0.00719 0.00179
F12 0.00258 -0.01658 -0.00630
F13 0.00037 -0.01269 0.00547
F14 0.00263 0.00117 0.00317
F15 -0.00025 -0.00061 -0.00023
F16 -0.00008 0.00000 0.00611
F17 -0.00088 -0.00540 -0.01322
F18 -0.00655 0.00005 0.00024
F19 -0.00023 0.00227 -0.00229
F20 -0.00052 -0.00081 -0.00070
F21 0.00834 -0.00756 0.01651
F22 0.00057 -0.00056 -0.00114
F23 0.00492 -0.00093 0.00158
F24 0.00022 -0.00068 -0.00425
F25 -0.00094 0.00132 0.00051
F26 0.00134 0.00054 0.00124
F27 0.00134 -0.00100 0.00011
F28 0.00215 -0.00134 -0.00011
F29 0.00107 0.00066 0.00124
F30 -0.05748 0.00847 -0.08411
F31 0.00061 0.00006 -0.00001
F32 0.00091 0.00197 0.00554
F33 0.01076 0.00941 0.00646
F34 0.00587 0.00304 -0.00338
F35 -0.00040 -0.00203 0.00177
F36 -0.00520 0.00392 -0.00277
Ti1 0.04833 0.00982 0.05816
Ti2 0.00418 -0.01120 -0.00244
Ti3 0.00258 -0.00051 -0.00740
Ti4 -0.00265 0.00704 0.00247
Ti5 -0.00374 -0.00147 -0.00200
Ti6 0.00194 -0.00250 -0.00044
Co1 -0.00159 0.00145 -0.00100
Sb1 0.00095 0.00062 0.00205
Yb1 -0.00235 0.00457 -0.00138
Au1 -0.00497 -0.00231 0.00879

F30 moved by 0.00211 0.00605 -0.01356
F1 -0.00013 -0.00145 -0.00190
F2 0.01027 0.01006 0.00397
F3 0.00191 0.00041 -0.00118
F4 0.00370 0.00834 0.00697
F5 0.00053 -0.00947 -0.00373
F6 -0.00083 -0.00116 0.00109
F7 -0.00045 0.00069 0.00353
F8 -0.00087 -0.00031 -0.00476
F9 -0.00335 0.02773 0.00432
F10 0.01689 0.01258 -0.00534
F11 -0.00995 -0.00550 0.00203
F12 0.00265 -0.01506 -0.00479
F13 0.00035 0.01239 -0.00587
F14 0.00098 0.00052 0.00041
F15 0.00084 -0.00239 -0.00251
F16 0.00015 -0.00121 0.00360
F17 -0.00439 -0.00324 0.02150
F18 -0.00405 0.00032 -0.00687
F19 -0.00085 0.00269 -0.00434
F20 0.00008 -0.00178 -0.00048
F21 -0.01370 -0.00427 -0.00331
F22 -0.00157 -0.00506 -0.00193
F23 0.00732 -0.00077 -0.00195
F24 -0.00295 -0.00071 0.00561
F25 -0.00047 0.00134 -0.00214
F26 -0.00045 0.00028 -0.00331
F27 0.00008 0.00165 -0.00065
F28 0.00128 0.00212 -0.00221
F29 -0.00251 -0.00342 -0.00103
F30 0.05430 -0.01057 0.08407
F31 -0.00068 -0.00140 -0.00092
F32 -0.00021 0.00166 0.00115
F33 -0.00930 -0.01094 -0.00799
F34 0.00798 0.00531 -0.00742
F35 0.00094 -0.00123 -0.00163
F36 -0.00319 0.00076 -0.00182
Ti1 -0.04420 0.00178 -0.06554
Ti2 0.00276 0.01056 -0.00516
Ti3 -0.00110 -0.00119 0.00705
Ti4 -0.00329 -0.01267 -0.00747
Ti5 -0.00431 -0.00570 0.01085
Ti6 0.00272 0.00488 0.00444
Co1 -0.00073 0.00088 0.00331
Sb1 -0.00100 -0.01086 -0.00797
Yb1 -0.00233 0.00458 0.00402
Au1 0.00116 -0.00114 -0.00368

F31 moved by 0.01500 0.00004 0.00013
F1 -0.00167 0.01009 -0.00827
F2 0.00066 0.00232 -0.00153
F3 0.00730 0.00435 -0.00857
F4 0.00244 0.00510 0.00472
F5 -0.00040 0.00151 0.00194
F6 -0.00758 0.00903 0.00952
F7 0.00000 -0.00017 0.00440
F8 -0.00070 -0.00083 -0.00524
F9 -0.00787 0.01900 0.00912
F10 0.01694 0.00786 -0.00544
F11 -0.01034 -0.00654 0.00226
F12 0.00279 -0.01690 -0.00590
F13 0.00205 0.00491 0.00096
F14 0.00897 -0.00029 0.00568
F15 0.03911 -0.01492 -0.00734
F16 -0.00008 -0.00094 0.00467
F17 -0.00439 -0.00329 0.00711
F18 -0.00416 0.00175 -0.00542
F19 0.00046 0.00548 -0.00136
F20 0.03070 -0.01817 0.00895
F21 -0.00247 -0.00635 0.00783
F22 -0.00068 -0.00319 -0.00186
F23 0.00715 0.00010 -0.00164
F24 -0.00063 -0.00008 -0.00107
F25 -0.00277 0.00744 0.00597
F26 -0.00036 0.00104 -0.00263
F27 -0.00570 0.00576 -0.00685
F28 0.00024 0.00596 -0.00231
F29 0.02545 0.01776 0.00616
F30 -0.00074 -0.00060 0.00175
F31 -0.17207 -0.09711 -0.03696
F32 0.00002 0.00340 0.00245
F33 0.00102 -0.00037 -0.00041
F34 0.00577 0.00374 -0.00375
F35 -0.00326 0.00263 0.00210
F36 -0.00415 0.00222 -0.00250
Ti1 0.00233 0.00324 -0.00808
Ti2 0.00356 -0.00002 -0.00271
Ti3 0.00056 -0.01168 0.00575
Ti4 -0.00246 -0.00849 0.00501
Ti5 0.00134 -0.01237 -0.00292
Ti6 0.07838 0.06557 0.02481
Co1 -0.00119 -0.00021 0.00164
Sb1 0.00022 -0.00300 -0.00553
Yb1 -0.00116 0.02590 0.00672
Au1 -0.00262 -0.01062 -0.00124

F31 moved by -0.01500 -0.00004 -0.00013
F1 0.00168 -0.01295 0.00608
F2 0.00225 -0.00228 0.00117
F3 -0.00420 -0.00517 0.00715
F4 0.00357 0.00733 0.00623
F5 0.00027 0.00036 0.00124
F6 0.00409 -0.00699 -0.00494
F7 -0.00010 -0.00008 0.00372
F8 -0.00188 0.00082 -0.00836
F9 -0.00757 0.01840 0.00760
F10 0.01781 0.00885 -0.00737
F11 -0.01013 -0.00615 0.00156
F12 0.00243 -0.01473 -0.00518
F13 -0.00141 -0.00476 -0.00169
F14 -0.00526 0.00191 -0.00210
F15 -0.03846 0.01189 0.00500
F16 0.00016 -0.00026 0.00498
F17 -0.00101 -0.00536 0.00146
F18 -0.00646 -0.00139 -0.00125
F19 -0.00155 -0.00053 -0.00527
F20 -0.03155 0.01582 -0.01058
F21 -0.00246 -0.00547 0.00564
F22 -0.00033 -0.00245 -0.00121
F23 0.00510 -0.00180 0.00126
F24 -0.00212 -0.00132 0.00250
F25 0.00127 -0.00483 -0.00759
F26 0.00125 -0.00022 0.00054
F27 0.00707 -0.00532 0.00643
F28 0.00318 -0.00517 -0.00001
F29 -0.02745 -0.02093 -0.00608
F30 -0.00230 -0.00205 -0.00057
F31 0.17890 0.10076 0.03821
F32 0.00070 0.00024 0.00425
F33 0.00020 -0.00137 -0.00117
F34 0.00809 0.00461 -0.00707
F35 0.00367 -0.00579 -0.00190
F36 -0.00423 0.00244 -0.00209
Ti1 0.00182 0.00879 -0.00063
Ti2 0.00340 -0.00047 -0.00482
Ti3 0.00089 0.00993 -0.00607
Ti4 -0.00367 0.00287 -0.01020
Ti5 -0.00936 0.00532 0.01183
Ti6 -0.08210 -0.07018 -0.02297
Co1 -0.00112 0.00254 0.00069
Sb1 -0.00029 -0.00734 -0.00038
Yb1 -0.00149 -0.01466 -0.00408
Au1 -0.00122 0.00724 0.00606

F31 moved by -0.00137 0.01494 0.00004
F1 0.00421 0.01821 -0.01095
F2 0.00025 0.00337 -0.00215
F3 0.00586 0.00413 -0.00750
F4 0.00234 0.00512 0.00426
F5 -0.00035 0.00149 0.00176
F6 0.00394 0.01614 0.01522
F7 -0.00004 -0.00011 0.00437
F8 -0.00095 -0.00115 -0.00475
F9 -0.00791 0.01916 0.00936
F10 0.01690 0.00774 -0.00519
F11 -0.01035 -0.00659 0.00226
F12 0.00289 -0.01738 -0.00601
F13 0.00260 0.00640 0.00135
F14 0.00506 0.00663 0.01052
F15 0.00778 -0.01559 -0.00664
F16 0.00004 -0.00094 0.00389
F17 -0.00451 -0.00298 0.00749
F18 -0.00455 0.00229 -0.00497
F19 0.00092 0.00673 -0.00067
F20 0.00320 -0.01858 -0.00136
F21 -0.00247 -0.00639 0.00797
F22 -0.00076 -0.00331 -0.00213
F23 0.00757 0.00075 -0.00228
F24 -0.00022 0.00022 -0.00231
F25 -0.00091 0.00752 0.00815
F26 -0.00060 0.00150 -0.00315
F27 -0.00485 0.01664 -0.01715
F28 -0.00016 0.00862 -0.00263
F29 0.01194 0.01557 0.00493
F30 -0.00063 -0.00039 0.00189
F31 -0.08140 -0.12079 -0.01623
F32 0.00019 0.00410 0.00279
F33 0.00098 -0.00040 -0.00054
F34 0.00571 0.00367 -0.00304
F35 -0.00155 0.00284 0.00222
F36 -0.00416 0.00221 -0.00272
Ti1 0.00238 0.00247 -0.00826
Ti2 0.00347 0.00009 -0.00080
Ti3 0.00071 -0.01833 0.00723
Ti4 -0.00035 -0.01265 0.00839
Ti5 -0.00125 -0.01645 -0.00736
Ti6 0.03425 0.05858 0.01620
Co1 -0.00118 -0.00093 0.00219
Sb1 0.00024 -0.00235 -0.00668
Yb1 0.00876 0.03531 0.00520
Au1 -0.00299 -0.01212 -0.00214

F31 moved by 0.00137 -0.01494 -0.00004
F1 -0.00455 -0.02144 0.00891
F2 0.00265 -0.00329 0.00177
F3 -0.00284 -0.00502 0.00609
F4 0.00365 0.00727 0.00667
F5 0.00022 0.00038 0.00142
F6 -0.00802 -0.01452 -0.01100
F7 -0.00006 -0.00014 0.00378
F8 -0.00160 0.00113 -0.00880
F9 -0.00754 0.01825 0.00739
F10 0.01786 0.00896 -0.00761
F11 -0.01013 -0.00611 0.00158
F12 0.00234 -0.01426 -0.00507
F13 -0.00195 -0.00616 -0.00205
F14 -0.00148 -0.00478 -0.00680
F15 -0.00715 0.01268 0.00388
F16 0.00005 -0.00026 0.00576
F17 -0.00091 -0.00566 0.00112
F18 -0.00602 -0.00191 -0.00175
F19 -0.00200 -0.00173 -0.00594
F20 -0.00348 0.01591 0.00022
F21 -0.00246 -0.00543 0.00552
F22 -0.00026 -0.00234 -0.00095
F23 0.00468 -0.00245 0.00189
F24 -0.00252 -0.00162 0.00370
F25 -0.00050 -0.00485 -0.00960
F26 0.00149 -0.00067 0.00105
F27 0.00622 -0.01553 0.01611
F28 0.00357 -0.00778 0.00031
F29 -0.01330 -0.01842 -0.00472
F30 -0.00240 -0.00224 -0.00069
F31 0.08262 0.11900 0.01628
F32 0.00051 -0.00046 0.00389
F33 0.00024 -0.00132 -0.00103
F34 0.00814 0.00468 -0.00775
F35 0.00209 -0.00602 -0.00201
F36 -0.00422 0.00245 -0.00187
Ti1 0.00177 0.00953 -0.00048
Ti2 0.00349 -0.00058 -0.00671
Ti3 0.00071 0.01658 -0.00749
Ti4 -0.00561 0.00691 -0.01344
Ti5 -0.00680 0.00923 0.01613
Ti6 -0.03266 -0.05714 -0.01293
Co1 -0.00113 0.00324 0.00013
Sb1 -0.00034 -0.00796 0.00068
Yb1 -0.01148 -0.02461 -0.00250
Au1 -0.00088 0.00856 0.00690

F31 moved by -0.00211 -0.00605 0.01356
F1 -0.00477 -0.01841 0.00337
F2 0.00239 -0.00237 0.00134
F3 0.00065 -0.00184 0.00058
F4 0.00331 0.00625 0.00623
F5 -0.00030 0.00105 0.00224
F6 0.00253 0.00453 -0.00179
F7 0.00029 -0.00029 0.00497
F8 -0.00140 0.00076 -0.00634
F9 -0.00776 0.01893 0.00865
F10 0.01750 0.00881 -0.00622
F11 -0.01068 -0.00649 0.00273
F12 0.00241 -0.01508 -0.00442
F13 -0.00095 -0.00369 -0.00144
F14 -0.00275 0.00008 -0.00248
F15 -0.00787 0.00199 -0.00286
F16 -0.00022 -0.00109 0.00740
F17 -0.00223 -0.00457 0.00357
F18 -0.00465 -0.00078 -0.00399
F19 -0.00070 0.00182 -0.00363
F20 0.00437 0.00613 -0.00196
F21 -0.00246 -0.00593 0.00703
F22 -0.00050 -0.00289 -0.00091
F23 0.00537 -0.00179 0.00092
F24 -0.00240 -0.00153 0.00366
F25 0.00070 0.00672 0.00072
F26 0.00103 -0.00024 0.00007
F27 0.00516 -0.01658 0.01204
F28 0.00226 -0.00240 -0.00074
F29 -0.00693 -0.00789 -0.00032
F30 -0.00158 -0.00152 0.00053
F31 0.03024 0.04701 -0.03314
F32 0.00000 0.00058 0.00229
F33 0.00086 -0.00068 -0.00021
F34 0.00724 0.00465 -0.00595
F35 0.00225 -0.00363 -0.00283
F36 -0.00393 0.00208 -0.00169
Ti1 0.00181 0.00716 -0.00554
Ti2 0.00366 0.00056 -0.00943
Ti3 0.00005 0.00956 -0.00196
Ti4 -0.00657 0.00562 -0.00935
Ti5 -0.00374 -0.00418 0.00887
Ti6 -0.00890 -0.01574 0.01893
Co1 -0.00126 0.00215 -0.00074
Sb1 0.00018 -0.00694 -0.00627
Yb1 -0.01045 -0.01151 0.01257
Au1 -0.00127 0.00167 0.00550

F31 moved by 0.00211 0.00605 -0.01356
F1 0.00447 0.01511 -0.00554
F2 0.00050 0.00244 -0.00171
F3 0.00231 0.00092 -0.00191
F4 0.00268 0.00616 0.00470
F5 0.00015 0.00083 0.00095
F6 -0.00636 -0.00247 0.00652
F7 -0.00040 0.00003 0.00316
F8 -0.00116 -0.00079 -0.00723
F9 -0.00768 0.01848 0.00809
F10 0.01724 0.00788 -0.00658
F11 -0.00980 -0.00621 0.00110
F12 0.00282 -0.01657 -0.00667
F13 0.00161 0.00394 0.00075
F14 0.00639 0.00158 0.00604
F15 0.00832 -0.00497 0.00003
F16 0.00030 -0.00012 0.00229
F17 -0.00321 -0.00407 0.00506
F18 -0.00591 0.00115 -0.00274
F19 -0.00039 0.00313 -0.00300
F20 -0.00480 -0.00878 0.00084
F21 -0.00247 -0.00590 0.00645
F22 -0.00052 -0.00276 -0.00216
F23 0.00688 0.00008 -0.00132
F24 -0.00035 0.00013 -0.00225
F25 -0.00210 -0.00400 -0.00232
F26 -0.00015 0.00106 -0.00218
F27 -0.00383 0.01787 -0.01297
F28 0.00116 0.00319 -0.00159
F29 0.00566 0.00527 0.00064
F30 -0.00146 -0.00111 0.00067
F31 -0.03114 -0.04957 0.03224
F32 0.00070 0.00305 0.00437
F33 0.00037 -0.00104 -0.00135
F34 0.00662 0.00371 -0.00486
F35 -0.00172 0.00039 0.00297
F36 -0.00445 0.00258 -0.00290
Ti1 0.00234 0.00482 -0.00323
Ti2 0.00330 -0.00105 0.00187
Ti3 0.00137 -0.01121 0.00172
Ti4 0.00065 -0.01143 0.00423
Ti5 -0.00431 -0.00299 0.00003
Ti6 0.01426 0.01884 -0.01512
Co1 -0.00104 0.00018 0.00308
Sb1 -0.00027 -0.00333 0.00034
Yb1 0.00597 0.02082 -0.00973
Au1 -0.00260 -0.00525 -0.00076

F32 moved by 0.01500 0.00004 0.00013
F1 -0.00356 0.00824 -0.00375
F2 0.00126 0.00038 0.00039
F3 0.00114 0.00067 -0.00055
F4 0.00335 0.00701 0.00614
F5 -0.00103 0.00214 0.00265
F6 -0.00194 0.00067 0.00132
F7 0.00035 -0.00068 0.00544
F8 -0.00113 -0.00046 -0.00606
F9 -0.00765 0.01820 0.00882
F10 0.01720 0.00798 -0.00598
F11 -0.01098 -0.00698 0.00335
F12 0.00254 -0.01573 -0.00501
F13 0.00355 0.00258 0.00000
F14 0.00115 0.00000 0.00056
F15 0.00018 -0.00165 -0.00232
F16 -0.00008 -0.00037 0.00567
F17 -0.00585 -0.00401 0.01006
F18 0.04493 0.00677 -0.00743
F19 -0.00039 0.00082 -0.00377
F20 -0.00054 -0.00114 -0.00089
F21 -0.00251 -0.00668 0.00788
F22 0.00034 -0.00141 -0.00065
F23 0.00145 -0.00279 -0.00654
F24 -0.00190 -0.00060 0.00212
F25 -0.00004 0.00084 -0.00156
F26 0.01479 0.00066 0.01015
F27 0.00037 0.00085 -0.00060
F28 0.00307 -0.01013 0.00603
F29 -0.00202 -0.00846 -0.00112
F30 -0.00140 -0.00120 0.00131
F31 -0.00037 -0.00086 -0.00100
F32 -0.10880 -0.02841 -0.11977
F33 0.00150 0.00024 0.00024
F34 0.00697 0.00379 -0.00523
F35 0.00210 -0.00076 -0.00179
F36 -0.00465 0.00306 -0.00173
Ti1 0.00318 0.00477 -0.00968
Ti2 0.00382 -0.00322 -0.00701
Ti3 0.04862 0.02902 0.10143
Ti4 -0.00243 -0.00568 -0.00485
Ti5 -0.00741 0.00178 0.00662
Ti6 0.00722 0.00227 0.00772
Co1 -0.00385 0.00281 -0.00237
Sb1 0.00021 -0.00346 -0.00648
Yb1 -0.00225 0.00346 0.00335
Au1 0.00151 -0.00427 0.01492

F32 moved by -0.01500 -0.00004 -0.00013
F1 0.00335 -0.01129 0.00149
F2 0.00166 -0.00034 -0.00075
F3 0.00184 -0.00156 -0.00079
F4 0.00264 0.00539 0.00480
F5 0.00091 -0.00029 0.00051
F6 -0.00191 0.00130 0.00333
F7 -0.00046 0.00043 0.00267
F8 -0.00144 0.00045 -0.00754
F9 -0.00779 0.01922 0.00791
F10 0.01755 0.00873 -0.00683
F11 -0.00948 -0.00571 0.00045
F12 0.00269 -0.01591 -0.00609
F13 -0.00296 -0.00252 -0.00078
F14 0.00244 0.00170 0.00301
F15 0.00042 -0.00134 -0.00042
F16 0.00016 -0.00084 0.00400
F17 0.00055 -0.00464 -0.00166
F18 -0.05478 -0.00606 0.00153
F19 -0.00070 0.00416 -0.00287
F20 0.00011 -0.00145 -0.00028
F21 -0.00242 -0.00513 0.00558
F22 -0.00136 -0.00427 -0.00243
F23 0.01079 0.00108 0.00620
F24 -0.00085 -0.00081 -0.00071
F25 -0.00138 0.00184 -0.00006
F26 -0.01400 0.00013 -0.01252
F27 0.00105 -0.00019 0.00007
F28 0.00023 0.01100 -0.00840
F29 0.00062 0.00589 0.00135
F30 -0.00162 -0.00144 -0.00010
F31 0.00029 -0.00048 0.00008
F32 0.10945 0.03052 0.12295
F33 -0.00029 -0.00199 -0.00182
F34 0.00689 0.00458 -0.00559
F35 -0.00158 -0.00251 0.00195
F36 -0.00372 0.00158 -0.00287
Ti1 0.00091 0.00728 0.00102
Ti2 0.00313 0.00279 -0.00051
Ti3 -0.04725 -0.02965 -0.09809
Ti4 -0.00354 0.00003 -0.00031
Ti5 -0.00059 -0.00904 0.00227
Ti6 -0.00266 0.00018 -0.00378
Co1 0.00159 -0.00050 0.00473
Sb1 -0.00030 -0.00688 0.00061
Yb1 -0.00243 0.00566 -0.00071
Au1 -0.00578 0.00092 -0.01056

F32 moved by -0.00137 0.01494 0.00004
F1 0.00480 0.01408 0.00627
F2 0.00156 -0.00061 0.00095
F3 0.00041 0.00270 0.00172
F4 0.00325 0.00714 0.00628
F5 -0.00039 0.00124 0.00201
F6 -0.00153 0.00317 0.00131
F7 0.00011 -0.00053 0.00420
F8 -0.00139 0.00011 -0.00732
F9 -0.00765 0.01836 0.00806
F10 0.01744 0.00835 -0.00664
F11 -0.01047 -0.00658 0.00218
F12 0.00252 -0.01547 -0.00540
F13 -0.00205 -0.00092 0.00081
F14 0.00210 0.00216 0.00185
F15 -0.00084 0.00080 -0.00103
F16 -0.00008 -0.00038 0.00588
F17 -0.00210 -0.00477 0.00342
F18 -0.00371 -0.00660 -0.00421
F19 -0.00171 0.00102 -0.00482
F20 -0.00149 0.00147 -0.00120
F21 -0.00246 -0.00585 0.00659
F22 -0.00013 -0.00217 -0.00091
F23 0.00421 -0.00387 0.00445
F24 -0.00208 -0.00077 0.00254
F25 -0.00151 0.00281 -0.00078
F26 0.00580 0.00493 0.00607
F27 0.00052 0.00110 -0.00018
F28 -0.00572 0.00470 -0.01622
F29 -0.00237 0.00234 -0.00107
F30 -0.00155 -0.00162 0.00058
F31 0.00155 0.00177 -0.00045
F32 -0.01856 -0.05095 -0.05419
F33 0.00091 -0.00049 -0.00039
F34 0.00744 0.00505 -0.00632
F35 0.00128 0.00070 -0.00094
F36 -0.00443 0.00272 -0.00179
Ti1 0.00179 0.00697 -0.00509
Ti2 0.00374 -0.00164 -0.00670
Ti3 0.02421 0.03263 0.05735
Ti4 -0.00081 -0.00534 -0.00808
Ti5 -0.00197 -0.00877 0.00870
Ti6 0.00397 -0.00945 0.00602
Co1 -0.00171 0.00385 -0.00038
Sb1 0.00007 -0.00505 -0.00233
Yb1 -0.00260 -0.00291 0.00084
Au1 -0.00836 0.00456 -0.00167

F32 moved by 0.00137 -0.01494 -0.00004
F1 -0.00473 -0.01653 -0.00814
F2 0.00134 0.00067 -0.00133
F3 0.00262 -0.00373 -0.00319
F4 0.00274 0.00527 0.00464
F5 0.00026 0.00062 0.00117
F6 -0.00230 -0.00114 0.00329
F7 -0.00022 0.00029 0.00390
F8 -0.00118 -0.00013 -0.00628
F9 -0.00780 0.01905 0.00867
F10 0.01732 0.00835 -0.00618
F11 -0.00999 -0.00611 0.00162
F12 0.00272 -0.01618 -0.00571
F13 0.00273 0.00115 -0.00154
F14 0.00151 -0.00047 0.00174
F15 0.00144 -0.00380 -0.00172
F16 0.00016 -0.00084 0.00381
F17 -0.00332 -0.00387 0.00518
F18 -0.00714 0.00690 -0.00246
F19 0.00065 0.00400 -0.00178
F20 0.00106 -0.00406 0.00002
F21 -0.00248 -0.00597 0.00688
F22 -0.00090 -0.00352 -0.00219
F23 0.00809 0.00212 -0.00492
F24 -0.00066 -0.00063 -0.00115
F25 0.00010 -0.00014 -0.00085
F26 -0.00519 -0.00403 -0.00850
F27 0.00089 -0.00044 -0.00037
F28 0.00927 -0.00391 0.01424
F29 0.00082 -0.00499 0.00124
F30 -0.00149 -0.00102 0.00061
F31 -0.00164 -0.00311 -0.00048
F32 0.01950 0.05580 0.06137
F33 0.00031 -0.00125 -0.00118
F34 0.00642 0.00331 -0.00448
F35 -0.00077 -0.00398 0.00110
F36 -0.00395 0.00192 -0.00280
Ti1 0.00236 0.00502 -0.00363
Ti2 0.00323 0.00122 -0.00083
Ti3 -0.02286 -0.03597 -0.05834
Ti4 -0.00525 -0.00036 0.00303
Ti5 -0.00609 0.00154 0.00011
Ti6 0.00071 0.01189 -0.00199
Co1 -0.00056 -0.00158 0.00280
Sb1 -0.00016 -0.00527 -0.00353
Yb1 -0.00207 0.01211 0.00180
Au1 0.00451 -0.00820 0.00636

F32 moved by -0.00211 -0.00605 0.01356
F1 -0.00276 0.00820 -0.01245
F2 0.00116 0.00075 0.00134
F3 0.00192 0.00168 -0.00153
F4 0.00377 0.00799 0.00696
F5 -0.00190 0.00322 0.00376
F6 -0.00094 -0.00558 0.00039
F7 0.00117 -0.00142 0.00766
F8 -0.00096 -0.00094 -0.00493
F9 -0.00763 0.01770 0.00953
F10 0.01690 0.00751 -0.00514
F11 -0.01184 -0.00762 0.00505
F12 0.00244 -0.01557 -0.00422
F13 0.00148 0.00583 0.00280
F14 -0.00006 -0.00156 -0.00122
F15 0.00122 -0.00316 -0.00370
F16 -0.00008 -0.00015 0.00605
F17 -0.00648 -0.00351 0.01156
F18 0.00579 0.00307 -0.02499
F19 -0.00033 -0.00094 -0.00361
F20 0.00011 -0.00222 -0.00096
F21 -0.00252 -0.00770 0.00937
F22 0.00139 0.00092 0.00091
F23 -0.00076 0.00372 0.01443
F24 -0.00249 -0.00036 0.00407
F25 0.00117 -0.00068 -0.00246
F26 0.01554 -0.00066 0.02170
F27 -0.00022 0.00153 -0.00134
F28 0.01425 -0.02071 0.01452
F29 -0.00232 -0.00951 -0.00223
F30 -0.00046 -0.00103 0.00293
F31 -0.00143 -0.00219 -0.00179
F32 -0.08298 -0.03526 -0.19287
F33 0.00245 0.00135 0.00137
F34 0.00655 0.00292 -0.00459
F35 0.00160 -0.00291 -0.00293
F36 -0.00510 0.00392 -0.00109
Ti1 0.00281 0.00444 -0.01635
Ti2 0.00368 -0.00688 -0.01049
Ti3 0.05706 0.03943 0.16605
Ti4 -0.00287 -0.01139 -0.00786
Ti5 -0.00917 0.00991 0.00771
Ti6 0.00510 0.00939 0.01376
Co1 -0.00350 0.00364 -0.00773
Sb1 0.00052 -0.00160 -0.01185
Yb1 -0.00255 0.00654 0.00723
Au1 0.00128 -0.00007 0.00720

F32 moved by 0.00211 0.00605 -0.01356
F1 0.00255 -0.01126 0.01012
F2 0.00176 -0.00073 -0.00169
F3 0.00105 -0.00256 0.00021
F4 0.00223 0.00443 0.00399
F5 0.00177 -0.00136 -0.00058
F6 -0.00290 0.00770 0.00425
F7 -0.00128 0.00116 0.00046
F8 -0.00160 0.00092 -0.00866
F9 -0.00782 0.01971 0.00720
F10 0.01785 0.00919 -0.00766
F11 -0.00864 -0.00508 -0.00123
F12 0.00278 -0.01606 -0.00687
F13 -0.00084 -0.00568 -0.00351
F14 0.00365 0.00324 0.00477
F15 -0.00063 0.00016 0.00097
F16 0.00016 -0.00106 0.00363
F17 0.00111 -0.00514 -0.00305
F18 -0.01664 -0.00282 0.01823
F19 -0.00074 0.00589 -0.00304
F20 -0.00055 -0.00036 -0.00021
F21 -0.00241 -0.00411 0.00409
F22 -0.00240 -0.00656 -0.00398
F23 0.01284 -0.00525 -0.01447
F24 -0.00027 -0.00105 -0.00263
F25 -0.00257 0.00335 0.00080
F26 -0.01462 0.00137 -0.02356
F27 0.00164 -0.00086 0.00081
F28 -0.01049 0.02104 -0.01640
F29 0.00083 0.00682 0.00248
F30 -0.00257 -0.00161 -0.00173
F31 0.00135 0.00086 0.00088
F32 0.07870 0.03499 0.19214
F33 -0.00123 -0.00308 -0.00295
F34 0.00732 0.00546 -0.00624
F35 -0.00103 -0.00029 0.00303
F36 -0.00328 0.00074 -0.00349
Ti1 0.00131 0.00760 0.00767
Ti2 0.00328 0.00640 0.00293
Ti3 -0.05042 -0.03681 -0.15952
Ti4 -0.00312 0.00571 0.00261
Ti5 0.00106 -0.01708 0.00131
Ti6 -0.00043 -0.00699 -0.00989
Co1 0.00119 -0.00130 0.01007
Sb1 -0.00061 -0.00872 0.00594
Yb1 -0.00212 0.00253 -0.00458
Au1 -0.00524 -0.00342 -0.00263

F33 moved by 0.01500 0.00004 0.00013
F1 0.00010 -0.00153 0.00042
F2 0.01087 -0.01244 0.01231
F3 0.00224 -0.00114 -0.00099
F4 0.00318 0.00508 0.00396
F5 0.06419 -0.01612 -0.00922
F6 -0.00272 0.00245 0.00393
F7 -0.00100 0.00214 0.00260
F8 -0.00144 0.00152 -0.00728
F9 -0.00757 0.02044 0.00776
F10 0.01832 0.01078 -0.00653
F11 -0.00906 -0.00420 0.00033
F12 0.00252 -0.01368 -0.00613
F13 -0.00023 -0.00345 -0.00086
F14 0.00188 0.00078 0.00200
F15 -0.00009 -0.00111 0.00024
F16 0.00073 0.00156 0.01782
F17 -0.00733 -0.00019 0.01446
F18 -0.00706 0.00023 -0.00099
F19 -0.00077 0.00336 -0.00365
F20 -0.00030 -0.00097 -0.00028
F21 0.00619 0.00851 0.00002
F22 0.01438 0.01367 0.00104
F23 0.00464 -0.00010 0.00199
F24 0.00991 0.01027 -0.01834
F25 -0.00080 0.00085 -0.00092
F26 0.00155 0.00151 0.00166
F27 0.00128 -0.00006 -0.00027
F28 0.00156 0.00084 -0.00095
F29 0.00052 0.00037 0.00136
F30 0.02708 -0.00208 0.01603
F31 0.00037 -0.00025 0.00007
F32 0.00124 0.00219 0.00572
F33 -0.15068 -0.08281 -0.05321
F34 0.00674 0.00311 -0.00501
F35 0.00014 -0.00180 0.00039
F36 -0.01205 0.00307 -0.00424
Ti1 0.03597 0.05364 0.01948
Ti2 0.00462 0.01551 0.01133
Ti3 0.00219 -0.00348 -0.00741
Ti4 -0.01337 0.00565 0.00442
Ti5 -0.00282 -0.00271 0.00501
Ti6 0.00207 -0.00146 -0.00301
Co1 -0.00218 -0.00616 -0.00083
Sb1 -0.00156 -0.01527 0.00037
Yb1 -0.00236 0.00484 0.00049
Au1 -0.00110 -0.00132 -0.00505

F33 moved by -0.01500 -0.00004 -0.00013
F1 -0.00024 -0.00139 -0.00265
F2 -0.00794 0.01231 -0.01247
F3 0.00075 0.00024 -0.00038
F4 0.00282 0.00733 0.00697
F5 -0.06421 0.01750 0.01210
F6 -0.00116 -0.00045 0.00073
F7 0.00090 -0.00237 0.00552
F8 -0.00113 -0.00153 -0.00632
F9 -0.00785 0.01695 0.00895
F10 0.01645 0.00595 -0.00628
F11 -0.01142 -0.00848 0.00349
F12 0.00271 -0.01793 -0.00496
F13 0.00086 0.00360 0.00014
F14 0.00171 0.00091 0.00157
F15 0.00067 -0.00187 -0.00297
F16 -0.00049 -0.00269 -0.00822
F17 0.00168 -0.00849 -0.00578
F18 -0.00355 0.00014 -0.00569
F19 -0.00032 0.00160 -0.00300
F20 -0.00015 -0.00161 -0.00088
F21 -0.01101 -0.01987 0.01318
F22 -0.01545 -0.01923 -0.00410
F23 0.00761 -0.00160 -0.00237
F24 -0.01255 -0.01178 0.01981
F25 -0.00061 0.00180 -0.00071
F26 -0.00066 -0.00068 -0.00373
F27 0.00014 0.00073 -0.00027
F28 0.00187 -0.00005 -0.00137
F29 -0.00197 -0.00313 -0.00115
F30 -0.02945 -0.00053 -0.01444
F31 -0.00046 -0.00109 -0.00099
F32 -0.00053 0.00144 0.00099
F33 0.14725 0.07978 0.04924
F34 0.00712 0.00522 -0.00578
F35 0.00040 -0.00145 -0.00025
F36 0.00382 0.00177 -0.00024
Ti1 -0.02690 -0.03804 -0.02508
Ti2 0.00107 -0.01830 -0.01979
Ti3 -0.00074 0.00178 0.00708
Ti4 0.00731 -0.01131 -0.00951
Ti5 -0.00521 -0.00441 0.00386
Ti6 0.00260 0.00382 0.00697
Co1 -0.00013 0.00846 0.00315
Sb1 0.00143 0.00487 -0.00624
Yb1 -0.00227 0.00431 0.00214
Au1 -0.00278 -0.00216 0.00973

F33 moved by -0.00137 0.01494 0.00004
F1 0.00015 -0.00164 0.00065
F2 0.00016 -0.00741 -0.00162
F3 0.00296 -0.00057 -0.00237
F4 0.00298 0.00563 0.00358
F5 0.01104 -0.01719 -0.00658
F6 -0.00279 0.00262 0.00422
F7 -0.00184 0.00360 0.00183
F8 -0.00140 0.00215 -0.00664
F9 -0.00915 0.02628 0.00907
F10 0.01798 0.01137 -0.00625
F11 -0.00811 -0.00244 -0.00034
F12 0.00247 -0.01250 -0.00621
F13 -0.00145 -0.00482 -0.00181
F14 0.00131 0.00054 0.00097
F15 -0.00008 -0.00125 0.00023
F16 0.00267 -0.00290 0.01969
F17 -0.00289 0.00258 0.02205
F18 -0.00733 0.00027 -0.00075
F19 -0.00038 0.00437 -0.00339
F20 -0.00031 -0.00068 -0.00044
F21 0.01116 0.00606 0.00400
F22 0.01514 0.01919 0.00216
F23 0.00431 0.00018 0.00248
F24 0.01297 0.00889 -0.01964
F25 -0.00034 0.00055 -0.00163
F26 0.00186 0.00210 0.00273
F27 0.00025 0.00059 -0.00150
F28 0.00122 0.00209 -0.00130
F29 0.00060 0.00047 0.00154
F30 0.01205 0.00200 0.01440
F31 0.00042 -0.00020 -0.00001
F32 0.00136 0.00225 0.00593
F33 -0.06453 -0.15235 -0.04492
F34 0.00779 0.00547 -0.00831
F35 0.00070 -0.00172 -0.00070
F36 -0.00862 0.02506 0.00223
Ti1 -0.00555 0.03515 -0.00840
Ti2 0.01796 0.07273 0.02552
Ti3 0.00226 -0.00480 -0.00867
Ti4 -0.00922 0.00295 0.00879
Ti5 -0.00491 -0.00541 0.00964
Ti6 0.00207 -0.00175 -0.00347
Co1 -0.00213 -0.00941 -0.00180
Sb1 -0.00062 -0.02227 -0.00080
Yb1 -0.00245 0.00461 0.00257
Au1 0.00021 -0.00040 -0.00671

F33 moved by 0.00137 -0.01494 -0.00004
F1 -0.00030 -0.00126 -0.00291
F2 0.00260 0.00763 0.00111
F3 0.00003 -0.00029 0.00098
F4 0.00303 0.00683 0.00739
F5 -0.01142 0.01934 0.00987
F6 -0.00107 -0.00065 0.00041
F7 0.00174 -0.00389 0.00632
F8 -0.00116 -0.00218 -0.00694
F9 -0.00632 0.01121 0.00767
F10 0.01676 0.00531 -0.00655
F11 -0.01238 -0.01029 0.00420
F12 0.00275 -0.01914 -0.00485
F13 0.00209 0.00502 0.00108
F14 0.00229 0.00113 0.00260
F15 0.00068 -0.00177 -0.00300
F16 -0.00258 0.00189 -0.01027
F17 -0.00248 -0.01121 -0.01324
F18 -0.00324 0.00009 -0.00598
F19 -0.00072 0.00056 -0.00326
F20 -0.00012 -0.00190 -0.00074
F21 -0.01568 -0.01765 0.00945
F22 -0.01642 -0.02530 -0.00529
F23 0.00797 -0.00190 -0.00292
F24 -0.01602 -0.01042 0.02145
F25 -0.00105 0.00212 -0.00001
F26 -0.00100 -0.00130 -0.00489
F27 0.00115 0.00009 0.00096
F28 0.00221 -0.00131 -0.00103
F29 -0.00207 -0.00327 -0.00135
F30 -0.01510 -0.00450 -0.01314
F31 -0.00049 -0.00114 -0.00092
F32 -0.00067 0.00137 0.00071
F33 0.06875 0.15606 0.04560
F34 0.00605 0.00289 -0.00250
F35 -0.00016 -0.00153 0.00080
F36 0.00049 -0.02142 -0.00703
Ti1 0.01061 -0.02299 0.00000
Ti2 -0.01475 -0.07833 -0.03580
Ti3 -0.00083 0.00315 0.00853
Ti4 0.00333 -0.00886 -0.01392
Ti5 -0.00314 -0.00173 -0.00075
Ti6 0.00260 0.00417 0.00753
Co1 -0.00016 0.01186 0.00420
Sb1 0.00055 0.01207 -0.00519
Yb1 -0.00228 0.00455 0.00010
Au1 -0.00406 -0.00305 0.01155

F33 moved by -0.00211 -0.00605 0.01356
F1 -0.00001 -0.00146 -0.00057
F2 0.01164 -0.00414 0.00895
F3 -0.00018 -0.00141 0.00172
F4 0.00211 0.00459 0.00525
F5 -0.00613 0.00410 -0.00369
F6 -0.00211 0.00139 0.00270
F7 -0.00007 -0.00046 0.00371
F8 -0.00141 -0.00012 -0.00736
F9 -0.00734 0.01699 0.00746
F10 0.01747 0.00797 -0.00695
F11 -0.01020 -0.00673 0.00148
F12 0.00281 -0.01680 -0.00612
F13 0.00118 0.00153 0.00107
F14 0.00261 0.00109 0.00321
F15 0.00005 -0.00124 -0.00043
F16 0.00616 0.00968 0.00925
F17 0.00039 0.00191 0.00879
F18 -0.00598 0.00019 -0.00236
F19 -0.00077 0.00177 -0.00339
F20 -0.00013 -0.00176 -0.00007
F21 -0.01116 -0.01156 0.00047
F22 0.00018 -0.00181 -0.00046
F23 0.00576 -0.00081 0.00030
F24 -0.01449 -0.01607 0.01136
F25 -0.00092 0.00101 0.00039
F26 0.00067 0.00049 -0.00059
F27 0.00221 -0.00090 0.00178
F28 0.00203 -0.00067 -0.00062
F29 -0.00029 -0.00076 0.00049
F30 -0.00511 -0.00127 0.00115
F31 0.00003 -0.00069 -0.00001
F32 0.00070 0.00201 0.00437
F33 0.00850 0.03062 -0.04667
F34 0.00615 0.00194 -0.00270
F35 -0.00042 -0.00182 0.00163
F36 -0.00462 0.00040 -0.00684
Ti1 0.01123 0.00311 0.01953
Ti2 -0.00383 -0.02294 0.00928
Ti3 0.00117 -0.00086 -0.00273
Ti4 -0.00162 0.00191 -0.01068
Ti5 -0.00292 -0.00017 -0.00069
Ti6 0.00213 0.00074 -0.00025
Co1 -0.00128 0.00137 0.00156
Sb1 -0.00026 -0.00236 -0.00021
Yb1 -0.00230 0.00555 -0.00264
Au1 -0.00162 -0.00354 0.00015

F33 moved by 0.00211 0.00605 -0.01356
F1 -0.00013 -0.00146 -0.00167
F2 -0.00843 0.00408 -0.00906
F3 0.00315 0.00052 -0.00307
F4 0.00387 0.00781 0.00568
F5 0.00603 -0.00223 0.00692
F6 -0.00174 0.00059 0.00193
F7 -0.00004 0.00022 0.00442
F8 -0.00115 0.00010 -0.00622
F9 -0.00811 0.02043 0.00928
F10 0.01728 0.00872 -0.00586
F11 -0.01027 -0.00595 0.00234
F12 0.00242 -0.01484 -0.00497
F13 -0.00052 -0.00130 -0.00177
F14 0.00099 0.00058 0.00036
F15 0.00055 -0.00178 -0.00232
F16 -0.00622 -0.01111 0.00033
F17 -0.00575 -0.01043 -0.00016
F18 -0.00461 0.00018 -0.00434
F19 -0.00031 0.00321 -0.00323
F20 -0.00029 -0.00085 -0.00111
F21 0.00641 -0.00010 0.01312
F22 -0.00108 -0.00369 -0.00258
F23 0.00649 -0.00089 -0.00069
F24 0.01128 0.01409 -0.00958
F25 -0.00048 0.00166 -0.00204
F26 0.00022 0.00033 -0.00150
F27 -0.00078 0.00155 -0.00230
F28 0.00139 0.00149 -0.00171
F29 -0.00118 -0.00204 -0.00029
F30 0.00189 -0.00136 -0.00006
F31 -0.00012 -0.00066 -0.00092
F32 0.00001 0.00163 0.00232
F33 -0.00694 -0.03262 0.04509
F34 0.00770 0.00649 -0.00818
F35 0.00097 -0.00143 -0.00152
F36 -0.00376 0.00432 0.00223
Ti1 -0.00785 0.00858 -0.02885
Ti2 0.01131 0.02345 -0.01680
Ti3 0.00027 -0.00085 0.00245
Ti4 -0.00435 -0.00761 0.00546
Ti5 -0.00515 -0.00708 0.00962
Ti6 0.00254 0.00171 0.00427
Co1 -0.00104 0.00091 0.00075
Sb1 0.00017 -0.00795 -0.00570
Yb1 -0.00241 0.00362 0.00531
Au1 -0.00223 0.00002 0.00464

F34 moved by 0.01500 0.00004 0.00013
F1 -0.00017 -0.00101 -0.00109
F2 0.00089 0.00177 -0.00190
F3 0.00320 0.00010 -0.00290
F4 0.00283 0.00595 0.00480
F5 0.00004 0.00184 0.00063
F6 -0.00168 0.00058 0.00172
F7 0.00105 -0.00141 0.00471
F8 -0.00151 -0.00038 -0.00797
F9 -0.00900 0.01657 0.00675
F10 0.01768 0.00790 -0.00692
F11 -0.01122 -0.00715 0.00292
F12 0.00260 -0.01621 -0.00588
F13 0.00024 0.00049 -0.00114
F14 -0.00747 -0.00252 0.00800
F15 0.00093 -0.00253 -0.00075
F16 -0.00033 0.00096 0.00415
F17 -0.00158 -0.00462 0.00217
F18 -0.00517 0.00069 -0.00387
F19 0.00891 0.01686 0.00197
F20 0.00050 -0.00237 -0.00105
F21 0.00012 -0.00474 0.00400
F22 0.00024 -0.00148 -0.00115
F23 0.00613 -0.00018 0.00015
F24 -0.00063 -0.00012 -0.00138
F25 0.01828 -0.00889 -0.01136
F26 0.00037 0.00112 -0.00048
F27 -0.00057 0.00077 -0.00228
F28 -0.00392 0.00228 0.00129
F29 -0.00104 -0.00172 -0.00023
F30 -0.00208 -0.00134 -0.00065
F31 -0.00119 -0.00198 -0.00089
F32 0.00039 0.00232 0.00315
F33 0.00042 -0.00002 -0.00128
F34 -0.15192 -0.10591 0.16147
F35 0.01580 -0.00320 -0.01484
F36 -0.00481 0.00311 -0.00244
Ti1 0.00102 0.00395 0.00252
Ti2 0.00399 -0.00566 -0.00116
Ti3 0.00069 -0.00402 -0.00056
Ti4 -0.00288 -0.00442 0.00302
Ti5 0.12983 0.10519 -0.15202
Ti6 0.00299 0.00294 0.00267
Co1 -0.00240 -0.00172 -0.00225
Sb1 0.00006 -0.00007 -0.00008
Yb1 -0.00727 0.01081 0.00559
Au1 -0.00235 -0.00247 0.00487

F34 moved by -0.01500 -0.00004 -0.00013
F1 0.00002 -0.00190 -0.00115
F2 0.00202 -0.00173 0.00154
F3 -0.00020 -0.00100 0.00153
F4 0.00317 0.00647 0.00614
F5 -0.00017 0.00002 0.00256
F6 -0.00217 0.00140 0.00291
F7 -0.00114 0.00116 0.00343
F8 -0.00106 0.00035 -0.00563
F9 -0.00643 0.02077 0.00985
F10 0.01708 0.00880 -0.00589
F11 -0.00927 -0.00555 0.00091
F12 0.00263 -0.01543 -0.00521
F13 0.00040 -0.00030 0.00043
F14 0.01112 0.00414 -0.00422
F15 -0.00033 -0.00047 -0.00201
F16 0.00041 -0.00214 0.00553
F17 -0.00384 -0.00402 0.00643
F18 -0.00541 -0.00032 -0.00283
F19 -0.00991 -0.01168 -0.00859
F20 -0.00094 -0.00022 -0.00012
F21 -0.00513 -0.00710 0.00958
F22 -0.00125 -0.00416 -0.00191
F23 0.00613 -0.00152 -0.00054
F24 -0.00212 -0.00128 0.00280
F25 -0.01942 0.01138 0.00936
F26 0.00052 -0.00030 -0.00162
F27 0.00198 -0.00009 0.00174
F28 0.00730 -0.00147 -0.00357
F29 -0.00043 -0.00106 0.00042
F30 -0.00096 -0.00130 0.00184
F31 0.00110 0.00063 -0.00004
F32 0.00031 0.00131 0.00353
F33 0.00080 -0.00170 -0.00030
F34 0.16274 0.10913 -0.16417
F35 -0.01510 -0.00008 0.01498
F36 -0.00358 0.00155 -0.00215
Ti1 0.00316 0.00808 -0.01128
Ti2 0.00294 0.00515 -0.00639
Ti3 0.00075 0.00230 0.00030
Ti4 -0.00312 -0.00130 -0.00818
Ti5 -0.13527 -0.10714 0.15286
Ti6 0.00167 -0.00052 0.00136
Co1 0.00009 0.00403 0.00456
Sb1 -0.00018 -0.01019 -0.00583
Yb1 0.00260 -0.00167 -0.00288
Au1 -0.00151 -0.00103 -0.00009

F34 moved by -0.00137 0.01494 0.00004
F1 -0.00036 0.00102 -0.00177
F2 0.00086 0.00146 -0.00187
F3 0.00262 -0.00042 -0.00228
F4 0.00292 0.00621 0.00500
F5 0.00039 0.00132 0.00015
F6 -0.00201 0.00120 0.00223
F7 0.00049 -0.00026 0.00584
F8 -0.00135 -0.00019 -0.00700
F9 -0.00688 0.01825 0.01444
F10 0.01734 0.00786 -0.00640
F11 -0.01080 -0.00658 0.00290
F12 0.00255 -0.01558 -0.00540
F13 0.00007 0.00003 -0.00132
F14 -0.00090 -0.00692 0.00261
F15 0.00017 -0.00152 0.00004
F16 0.00009 0.00443 0.00195
F17 -0.00151 -0.00490 0.00211
F18 -0.00443 0.00108 -0.00469
F19 0.00899 0.01079 -0.00253
F20 0.00004 -0.00179 -0.00062
F21 -0.00258 -0.00589 0.00488
F22 0.00095 -0.00001 -0.00098
F23 0.00576 0.00035 0.00020
F24 -0.00043 0.00006 -0.00193
F25 -0.00555 -0.00723 0.00772
F26 0.00074 0.00174 -0.00024
F27 -0.00006 0.00051 -0.00172
F28 0.00087 0.01230 -0.00804
F29 -0.00059 -0.00101 0.00006
F30 -0.00241 -0.00165 -0.00082
F31 -0.00036 -0.00108 -0.00022
F32 -0.00004 0.00260 0.00227
F33 -0.00039 0.00025 -0.00284
F34 -0.08711 -0.08997 0.09837
F35 0.00995 0.00039 -0.01428
F36 -0.00531 0.00379 -0.00257
Ti1 0.00251 0.00661 0.00362
Ti2 0.00283 -0.00871 0.00226
Ti3 0.00075 -0.01080 0.00174
Ti4 -0.00301 -0.00411 0.00253
Ti5 0.08063 0.08344 -0.09445
Ti6 0.00296 -0.00018 0.00104
Co1 -0.00181 -0.00311 -0.00200
Sb1 0.00006 -0.00302 -0.00477
Yb1 -0.00436 0.01179 0.00159
Au1 -0.00234 -0.00252 0.00518

F34 moved by 0.00137 -0.01494 -0.00004
F1 0.00021 -0.00393 -0.00048
F2 0.00206 -0.00143 0.00153
F3 0.00035 -0.00048 0.00094
F4 0.00308 0.00621 0.00595
F5 -0.00054 0.00056 0.00307
F6 -0.00185 0.00078 0.00241
F7 -0.00059 0.00000 0.00229
F8 -0.00122 0.00017 -0.00659
F9 -0.00854 0.01912 0.00235
F10 0.01741 0.00884 -0.00641
F11 -0.00968 -0.00613 0.00092
F12 0.00268 -0.01607 -0.00569
F13 0.00057 0.00016 0.00062
F14 0.00453 0.00864 0.00120
F15 0.00043 -0.00147 -0.00280
F16 0.00000 -0.00583 0.00780
F17 -0.00392 -0.00373 0.00650
F18 -0.00616 -0.00072 -0.00202
F19 -0.00986 -0.00578 -0.00418
F20 -0.00048 -0.00079 -0.00055
F21 -0.00236 -0.00590 0.00858
F22 -0.00199 -0.00568 -0.00210
F23 0.00649 -0.00206 -0.00060
F24 -0.00235 -0.00148 0.00341
F25 0.00419 0.00999 -0.00940
F26 0.00015 -0.00093 -0.00186
F27 0.00149 0.00015 0.00121
F28 0.00256 -0.01130 0.00551
F29 -0.00087 -0.00177 0.00014
F30 -0.00062 -0.00099 0.00202
F31 0.00028 -0.00025 -0.00071
F32 0.00074 0.00103 0.00440
F33 0.00165 -0.00198 0.00132
F34 0.09847 0.09955 -0.10702
F35 -0.00950 -0.00350 0.01452
F36 -0.00305 0.00085 -0.00201
Ti1 0.00163 0.00533 -0.01244
Ti2 0.00415 0.00834 -0.00996
Ti3 0.00069 0.00910 -0.00199
Ti4 -0.00299 -0.00158 -0.00778
Ti5 -0.08643 -0.09212 0.10108
Ti6 0.00170 0.00257 0.00300
Co1 -0.00049 0.00549 0.00434
Sb1 -0.00015 -0.00725 -0.00111
Yb1 -0.00032 -0.00272 0.00102
Au1 -0.00152 -0.00097 -0.00042

F34 moved by -0.00211 -0.00605 0.01356
F1 0.00012 -0.00321 -0.00092
F2 0.00290 -0.00404 0.00380
F3 -0.00146 -0.00180 0.00486
F4 0.00337 0.00681 0.00703
F5 -0.00006 -0.00096 0.00329
F6 -0.00259 0.00202 0.00385
F7 -0.00202 0.00192 0.00173
F8 -0.00068 0.00092 -0.00368
F9 -0.00763 0.03073 0.02385
F10 0.01647 0.00947 -0.00529
F11 -0.00843 -0.00447 0.00004
F12 0.00254 -0.01499 -0.00493
F13 0.00045 -0.00070 0.00137
F14 0.01046 0.00668 0.02929
F15 -0.00065 0.00104 -0.00204
F16 0.00017 -0.00491 0.00606
F17 -0.00525 -0.00359 0.00919
F18 -0.00622 -0.00105 -0.00178
F19 -0.00900 -0.00985 -0.01728
F20 -0.00119 0.00079 0.00055
F21 -0.00371 -0.00857 0.01307
F22 -0.00220 -0.00592 -0.00235
F23 0.00713 -0.00221 -0.00170
F24 -0.00321 -0.00209 0.00553
F25 -0.01269 0.01499 -0.00207
F26 -0.00038 -0.00116 -0.00326
F27 0.00315 -0.00083 0.00432
F28 0.00646 -0.01502 0.00220
F29 0.00007 -0.00051 0.00097
F30 0.00000 -0.00129 0.00353
F31 0.00181 0.00202 0.00024
F32 0.00067 0.00059 0.00430
F33 0.00142 -0.00410 0.00180
F34 0.21303 0.16364 -0.29653
F35 -0.01526 -0.00079 0.02452
F36 -0.00288 0.00054 -0.00203
Ti1 0.00203 0.01091 -0.02069
Ti2 0.00394 0.01238 -0.00906
Ti3 0.00060 0.01120 0.00027
Ti4 -0.00292 0.00091 -0.01573
Ti5 -0.18905 -0.16262 0.24505
Ti6 0.00150 -0.00315 -0.00061
Co1 0.00034 0.00503 0.00756
Sb1 0.00123 -0.01646 -0.00715
Yb1 -0.00145 -0.00786 -0.00768
Au1 -0.00100 -0.00043 -0.00346

F34 moved by 0.00211 0.00605 -0.01356
F1 -0.00027 0.00031 -0.00131
F2 0.00000 0.00410 -0.00417
F3 0.00447 0.00094 -0.00626
F4 0.00263 0.00560 0.00390
F5 -0.00009 0.00282 -0.00009
F6 -0.00127 -0.00004 0.00079
F7 0.00192 -0.00220 0.00637
F8 -0.00189 -0.00094 -0.00990
F9 -0.00775 0.00692 -0.00682
F10 0.01827 0.00722 -0.00753
F11 -0.01204 -0.00823 0.00377
F12 0.00269 -0.01666 -0.00617
F13 0.00019 0.00091 -0.00209
F14 -0.00712 -0.00526 -0.02651
F15 0.00126 -0.00409 -0.00068
F16 -0.00009 0.00371 0.00357
F17 -0.00016 -0.00505 -0.00060
F18 -0.00438 0.00142 -0.00491
F19 0.00796 0.01494 0.01102
F20 0.00078 -0.00341 -0.00174
F21 -0.00127 -0.00321 0.00040
F22 0.00118 0.00026 -0.00073
F23 0.00511 0.00051 0.00132
F24 0.00046 0.00069 -0.00412
F25 0.01140 -0.01263 0.00060
F26 0.00127 0.00198 0.00118
F27 -0.00174 0.00147 -0.00486
F28 -0.00316 0.01599 -0.00452
F29 -0.00152 -0.00227 -0.00077
F30 -0.00305 -0.00135 -0.00234
F31 -0.00188 -0.00336 -0.00114
F32 0.00004 0.00305 0.00239
F33 -0.00016 0.00233 -0.00332
F34 -0.21682 -0.16719 0.30246
F35 0.01616 -0.00247 -0.02511
F36 -0.00550 0.00412 -0.00257
Ti1 0.00212 0.00103 0.01199
Ti2 0.00302 -0.01283 0.00157
Ti3 0.00085 -0.01292 -0.00059
Ti4 -0.00309 -0.00662 0.01064
Ti5 0.19854 0.16721 -0.25230
Ti6 0.00318 0.00557 0.00458
Co1 -0.00266 -0.00268 -0.00524
Sb1 -0.00131 0.00620 0.00136
Yb1 -0.00346 0.01725 0.01032
Au1 -0.00287 -0.00310 0.00824

F35 moved by 0.01500 0.00004 0.00013
F1 0.00051 -0.00394 0.00038
F2 0.00090 0.00190 -0.00187
F3 0.00979 0.00016 -0.00843
F4 0.00290 0.00574 0.00443
F5 -0.00002 0.00125 0.00098
F6 -0.00145 0.00009 0.00177
F7 -0.00026 -0.00044 0.00307
F8 -0.00149 -0.00019 -0.00788
F9 -0.00752 0.01796 0.00714
F10 0.01754 0.00818 -0.00704
F11 -0.00995 -0.00658 0.00104
F12 0.00273 -0.01640 -0.00629
F13 0.00057 0.00094 0.00066
F14 0.03828 0.01584 0.00749
F15 0.00258 -0.00354 0.00082
F16 0.00008 0.00004 0.00428
F17 -0.00211 -0.00441 0.00313
F18 -0.00613 -0.00097 -0.00197
F19 -0.00560 -0.00228 -0.00672
F20 0.00439 -0.00549 -0.00230
F21 -0.00234 -0.00469 0.00480
F22 -0.00062 -0.00309 -0.00184
F23 0.00620 -0.00161 0.00054
F24 -0.00026 -0.00010 -0.00181
F25 -0.01529 0.00202 0.00630
F26 0.00089 -0.00031 -0.00024
F27 -0.00206 0.00201 -0.00031
F28 0.01446 -0.01098 -0.00414
F29 -0.00150 -0.00254 -0.00015
F30 -0.00189 -0.00123 -0.00015
F31 -0.00351 -0.00279 0.00023
F32 0.00216 0.00301 0.00557
F33 0.00049 -0.00045 -0.00137
F34 0.02218 0.01526 -0.01521
F35 -0.07821 0.00561 0.05129
F36 -0.00432 0.00243 -0.00261
Ti1 0.00197 0.00374 0.00038
Ti2 0.00352 -0.00170 -0.00107
Ti3 -0.00197 0.00644 -0.00677
Ti4 -0.00619 -0.00554 0.00348
Ti5 0.01583 -0.00777 -0.02369
Ti6 0.00146 0.00693 0.00043
Co1 -0.00082 0.00356 0.00198
Sb1 -0.00039 -0.00330 0.00135
Yb1 0.00609 -0.01053 -0.01248
Au1 -0.00161 -0.00221 0.00281

F35 moved by -0.01500 -0.00004 -0.00013
F1 -0.00065 0.00104 -0.00262
F2 0.00201 -0.00185 0.00152
F3 -0.00668 -0.00106 0.00689
F4 0.00310 0.00668 0.00651
F5 -0.00012 0.00062 0.00221
F6 -0.00240 0.00189 0.00286
F7 0.00015 0.00018 0.00507
F8 -0.00107 0.00017 -0.00570
F9 -0.00792 0.01945 0.00960
F10 0.01721 0.00851 -0.00577
F11 -0.01052 -0.00612 0.00278
F12 0.00250 -0.01523 -0.00480
F13 0.00009 -0.00074 -0.00135
F14 -0.03529 -0.01476 -0.00386
F15 -0.00198 0.00054 -0.00358
F16 0.00000 -0.00125 0.00541
F17 -0.00332 -0.00423 0.00548
F18 -0.00442 0.00130 -0.00474
F19 0.00461 0.00728 0.00000
F20 -0.00483 0.00292 0.00114
F21 -0.00260 -0.00714 0.00868
F22 -0.00039 -0.00256 -0.00123
F23 0.00604 -0.00009 -0.00094
F24 -0.00249 -0.00131 0.00324
F25 0.01390 0.00104 -0.00830
F26 0.00000 0.00114 -0.00186
F27 0.00352 -0.00130 -0.00015
F28 -0.01129 0.01207 0.00201
F29 0.00003 -0.00026 0.00035
F30 -0.00115 -0.00141 0.00134
F31 0.00337 0.00143 -0.00115
F32 -0.00145 0.00064 0.00110
F33 0.00073 -0.00128 -0.00019
F34 -0.00857 -0.00693 0.00439
F35 0.08031 -0.00716 -0.05315
F36 -0.00406 0.00223 -0.00198
Ti1 0.00217 0.00828 -0.00914
Ti2 0.00345 0.00122 -0.00651
Ti3 0.00335 -0.00825 0.00657
Ti4 0.00008 -0.00018 -0.00868
Ti5 -0.02489 -0.00018 0.03519
Ti6 0.00322 -0.00450 0.00360
Co1 -0.00148 -0.00122 0.00035
Sb1 0.00030 -0.00702 -0.00728
Yb1 -0.01036 0.01867 0.01475
Au1 -0.00224 -0.00125 0.00195

F35 moved by -0.00137 0.01494 0.00004
F1 -0.00142 0.00531 -0.00391
F2 0.00185 -0.00129 0.00022
F3 -0.00140 -0.00507 0.00224
F4 0.00285 0.00557 0.00570
F5 0.00004 0.00076 0.00130
F6 -0.00326 0.00392 0.00367
F7 0.00046 -0.00033 0.00559
F8 -0.00109 0.00026 -0.00589
F9 -0.00778 0.01865 0.00884
F10 0.01730 0.00840 -0.00584
F11 -0.01081 -0.00650 0.00310
F12 0.00250 -0.01532 -0.00469
F13 -0.00158 -0.00178 -0.00435
F14 0.00499 -0.00208 -0.00426
F15 -0.00337 0.00471 -0.00195
F16 0.00020 0.00012 0.00376
F17 -0.00216 -0.00442 0.00336
F18 -0.00721 0.00636 -0.00520
F19 -0.00358 -0.00145 0.00453
F20 -0.00703 0.00617 0.00317
F21 -0.00249 -0.00613 0.00656
F22 0.00016 -0.00147 -0.00090
F23 0.00566 0.00071 0.00096
F24 -0.00172 -0.00124 0.00128
F25 0.00443 0.02847 -0.03598
F26 0.00106 0.00154 0.00052
F27 0.00578 -0.00193 0.00821
F28 -0.00435 0.00154 0.00424
F29 0.00187 0.00281 0.00103
F30 -0.00187 -0.00139 0.00014
F31 0.00442 0.00433 0.00005
F32 0.00106 0.00413 0.00290
F33 0.00046 -0.00101 -0.00102
F34 0.00401 0.00503 -0.00308
F35 0.01288 -0.14679 0.02632
F36 -0.00449 0.00280 -0.00211
Ti1 0.00203 0.00711 -0.00301
Ti2 0.00324 -0.00213 -0.00318
Ti3 0.00264 -0.01483 -0.00240
Ti4 -0.00279 0.00588 -0.00447
Ti5 0.01637 0.04452 -0.02302
Ti6 0.00326 -0.01499 0.00159
Co1 -0.00144 -0.00054 -0.00277
Sb1 0.00015 -0.00544 -0.00705
Yb1 -0.02700 0.07366 0.01882
Au1 -0.00280 -0.00660 0.00700

F35 moved by 0.00137 -0.01494 -0.00004
F1 0.00127 -0.00824 0.00169
F2 0.00105 0.00135 -0.00060
F3 0.00438 0.00420 -0.00358
F4 0.00315 0.00685 0.00523
F5 -0.00017 0.00112 0.00188
F6 -0.00058 -0.00196 0.00095
F7 -0.00057 0.00006 0.00253
F8 -0.00148 -0.00029 -0.00773
F9 -0.00766 0.01874 0.00786
F10 0.01745 0.00829 -0.00698
F11 -0.00966 -0.00620 0.00071
F12 0.00273 -0.01632 -0.00641
F13 0.00220 0.00196 0.00360
F14 -0.00124 0.00398 0.00796
F15 0.00399 -0.00770 -0.00075
F16 -0.00012 -0.00132 0.00593
F17 -0.00324 -0.00423 0.00520
F18 -0.00348 -0.00579 -0.00150
F19 0.00249 0.00623 -0.01122
F20 0.00674 -0.00891 -0.00444
F21 -0.00245 -0.00567 0.00688
F22 -0.00118 -0.00418 -0.00218
F23 0.00657 -0.00242 -0.00132
F24 -0.00103 -0.00017 0.00013
F25 -0.00591 -0.02669 0.03565
F26 -0.00015 -0.00074 -0.00258
F27 -0.00443 0.00268 -0.00883
F28 0.00766 -0.00086 -0.00646
F29 -0.00335 -0.00562 -0.00083
F30 -0.00118 -0.00125 0.00104
F31 -0.00458 -0.00572 -0.00098
F32 -0.00033 -0.00049 0.00380
F33 0.00077 -0.00071 -0.00055
F34 0.01008 0.00358 -0.00798
F35 -0.01511 0.14899 -0.02513
F36 -0.00389 0.00186 -0.00248
Ti1 0.00211 0.00487 -0.00564
Ti2 0.00373 0.00161 -0.00437
Ti3 -0.00115 0.01322 0.00200
Ti4 -0.00320 -0.01161 -0.00068
Ti5 -0.02489 -0.05149 0.03232
Ti6 0.00138 0.01752 0.00238
Co1 -0.00086 0.00294 0.00509
Sb1 -0.00025 -0.00484 0.00123
Yb1 0.02541 -0.06973 -0.01866
Au1 -0.00107 0.00311 -0.00216

F35 moved by -0.00211 -0.00605 0.01356
F1 -0.00025 -0.00070 -0.00238
F2 0.00296 -0.00367 0.00361
F3 -0.00622 0.00092 0.00609
F4 0.00411 0.00811 0.00786
F5 -0.00023 0.00045 0.00321
F6 -0.00187 0.00076 0.00234
F7 0.00040 0.00055 0.00579
F8 -0.00104 0.00021 -0.00523
F9 -0.00811 0.01991 0.01052
F10 0.01713 0.00867 -0.00539
F11 -0.01081 -0.00577 0.00359
F12 0.00228 -0.01435 -0.00407
F13 0.00146 -0.00351 0.00443
F14 -0.01615 -0.00485 -0.01219
F15 -0.00107 0.00064 -0.00478
F16 -0.00025 -0.00233 0.00707
F17 -0.00431 -0.00421 0.00729
F18 -0.00214 -0.00238 -0.00600
F19 0.00075 0.01428 0.01175
F20 -0.00193 0.00093 -0.00059
F21 -0.00263 -0.00869 0.01124
F22 -0.00044 -0.00266 -0.00099
F23 0.00754 -0.00007 -0.00263
F24 -0.00351 -0.00165 0.00644
F25 0.00427 -0.04408 0.01961
F26 -0.00105 0.00126 -0.00376
F27 0.00494 0.00533 0.00957
F28 -0.00532 0.01308 -0.00563
F29 -0.00127 -0.00220 -0.00018
F30 -0.00037 -0.00164 0.00263
F31 0.00061 -0.00019 -0.00247
F32 -0.00190 -0.00040 -0.00061
F33 0.00098 -0.00155 0.00075
F34 -0.00837 -0.01278 0.01198
F35 0.05986 0.08689 -0.14539
F36 -0.00380 0.00194 -0.00158
Ti1 0.00208 0.01085 -0.01581
Ti2 0.00361 0.00335 -0.01114
Ti3 -0.00026 -0.00448 0.01383
Ti4 -0.00545 -0.00158 -0.01898
Ti5 -0.03616 -0.02255 0.08541
Ti6 0.00352 0.00042 0.00509
Co1 -0.00180 -0.00470 0.00017
Sb1 0.00075 -0.00889 -0.01026
Yb1 0.01002 -0.02306 0.01995
Au1 -0.00058 0.00441 -0.00011

F35 moved by 0.00211 0.00605 -0.01356
F1 0.00009 -0.00218 0.00012
F2 -0.00004 0.00368 -0.00394
F3 0.00931 -0.00187 -0.00747
F4 0.00189 0.00431 0.00309
F5 0.00010 0.00141 0.00000
F6 -0.00201 0.00125 0.00232
F7 -0.00051 -0.00079 0.00235
F8 -0.00152 -0.00023 -0.00832
F9 -0.00734 0.01752 0.00625
F10 0.01761 0.00803 -0.00740
F11 -0.00968 -0.00693 0.00025
F12 0.00294 -0.01728 -0.00700
F13 -0.00089 0.00375 -0.00527
F14 0.01959 0.00649 0.01545
F15 0.00164 -0.00361 0.00196
F16 0.00033 0.00110 0.00263
F17 -0.00113 -0.00443 0.00134
F18 -0.00845 0.00276 -0.00068
F19 -0.00178 -0.00902 -0.01801
F20 0.00142 -0.00342 -0.00055
F21 -0.00230 -0.00316 0.00228
F22 -0.00058 -0.00301 -0.00208
F23 0.00473 -0.00164 0.00221
F24 0.00075 0.00024 -0.00497
F25 -0.00536 0.04511 -0.02069
F26 0.00192 -0.00045 0.00162
F27 -0.00352 -0.00485 -0.01010
F28 0.00867 -0.01219 0.00320
F29 -0.00017 -0.00055 0.00040
F30 -0.00266 -0.00100 -0.00142
F31 -0.00061 -0.00108 0.00158
F32 0.00262 0.00404 0.00729
F33 0.00025 -0.00019 -0.00230
F34 0.02189 0.02058 -0.02225
F35 -0.05370 -0.08697 0.13803
F36 -0.00457 0.00271 -0.00300
Ti1 0.00207 0.00119 0.00695
Ti2 0.00336 -0.00377 0.00353
Ti3 0.00169 0.00282 -0.01403
Ti4 -0.00056 -0.00404 0.01370
Ti5 0.02265 0.01395 -0.06972
Ti6 0.00115 0.00185 -0.00107
Co1 -0.00051 0.00698 0.00219
Sb1 -0.00082 -0.00147 0.00425
Yb1 -0.01465 0.03228 -0.01750
Au1 -0.00328 -0.00795 0.00484

F36 moved by 0.01500 0.00004 0.00013
F1 -0.00035 -0.00012 -0.00123
F2 0.00245 0.00249 -0.00069
F3 0.00170 -0.00037 -0.00056
F4 0.00633 0.00864 0.00982
F5 0.02644 -0.01184 -0.00825
F6 -0.00204 0.00108 0.00253
F7 -0.00091 -0.00052 0.00370
F8 -0.00127 -0.00077 -0.00611
F9 -0.00778 0.01701 0.00815
F10 0.01723 0.00743 -0.00624
F11 -0.01100 -0.01157 0.00354
F12 0.00200 -0.01568 -0.00574
F13 0.00091 0.00078 -0.00054
F14 0.00182 0.00058 0.00195
F15 0.00021 -0.00137 -0.00035
F16 -0.00341 -0.00622 0.02335
F17 -0.00129 -0.00491 0.00197
F18 -0.00466 0.00023 -0.00432
F19 -0.00099 0.00087 -0.00414
F20 -0.00016 -0.00158 -0.00003
F21 -0.00243 -0.00749 0.00692
F22 0.04686 0.01436 0.00325
F23 0.00606 -0.00055 -0.00024
F24 0.00677 -0.00110 -0.01493
F25 -0.00053 0.00068 -0.00049
F26 -0.00188 -0.00203 -0.00725
F27 0.00100 0.00051 -0.00001
F28 0.00190 -0.00082 -0.00121
F29 -0.00068 -0.00133 0.00016
F30 -0.00247 -0.00195 -0.00093
F31 -0.00001 -0.00065 -0.00016
F32 -0.00010 0.00154 0.00216
F33 -0.00720 -0.00612 -0.00483
F34 0.00632 0.00300 -0.00460
F35 0.00014 -0.00193 0.00033
F36 -0.28796 0.16421 -0.03190
Ti1 0.00015 0.00962 0.00449
Ti2 0.22816 -0.15555 0.02266
Ti3 0.00290 -0.00064 0.00493
Ti4 -0.01059 -0.00917 -0.00252
Ti5 -0.00337 0.00011 0.00368
Ti6 0.00258 0.00060 0.00018
Co1 -0.00977 0.00544 0.00493
Sb1 0.00350 0.00187 -0.00528
Yb1 -0.00234 0.00509 -0.00007
Au1 -0.00222 -0.00184 0.00393

F36 moved by -0.01500 -0.00004 -0.00013
F1 0.00021 -0.00281 -0.00101
F2 0.00046 -0.00248 0.00037
F3 0.00130 -0.00051 -0.00082
F4 -0.00033 0.00375 0.00116
F5 -0.02702 0.01408 0.01166
F6 -0.00181 0.00090 0.00210
F7 0.00083 0.00028 0.00445
F8 -0.00131 0.00077 -0.00749
F9 -0.00767 0.02041 0.00859
F10 0.01753 0.00930 -0.00657
F11 -0.00954 -0.00115 0.00033
F12 0.00325 -0.01586 -0.00538
F13 -0.00027 -0.00059 -0.00017
F14 0.00178 0.00110 0.00161
F15 0.00039 -0.00165 -0.00242
F16 0.00377 0.00500 -0.01407
F17 -0.00416 -0.00372 0.00667
F18 -0.00593 0.00013 -0.00236
F19 -0.00008 0.00411 -0.00248
F20 -0.00027 -0.00101 -0.00116
F21 -0.00252 -0.00431 0.00655
F22 -0.04776 -0.02045 -0.00665
F23 0.00621 -0.00117 -0.00017
F24 -0.00949 -0.00030 0.01654
F25 -0.00087 0.00200 -0.00116
F26 0.00272 0.00290 0.00524
F27 0.00043 0.00015 -0.00053
F28 0.00152 0.00163 -0.00111
F29 -0.00078 -0.00145 0.00004
F30 -0.00055 -0.00068 0.00216
F31 -0.00007 -0.00069 -0.00077
F32 0.00080 0.00209 0.00453
F33 0.00861 0.00425 0.00330
F34 0.00756 0.00538 -0.00623
F35 0.00041 -0.00131 -0.00023
F36 0.29534 -0.17339 0.02976
Ti1 0.00414 0.00228 -0.01342
Ti2 -0.23719 0.16908 -0.03245
Ti3 -0.00150 -0.00106 -0.00527
Ti4 0.00455 0.00351 -0.00262
Ti5 -0.00469 -0.00736 0.00524
Ti6 0.00208 0.00183 0.00388
Co1 0.00748 -0.00294 -0.00256
Sb1 -0.00356 -0.01241 -0.00063
Yb1 -0.00236 0.00405 0.00278
Au1 -0.00163 -0.00166 0.00083

F36 moved by -0.00137 0.01494 0.00004
F1 0.00027 -0.00340 -0.00059
F2 0.00241 -0.00299 0.00272
F3 0.00119 -0.00083 -0.00044
F4 0.00029 0.00291 0.00186
F5 -0.01376 0.01546 0.01029
F6 -0.00180 0.00098 0.00211
F7 0.00080 0.00144 0.00416
F8 -0.00159 0.00154 -0.00807
F9 -0.00787 0.02189 0.00869
F10 0.01786 0.01031 -0.00678
F11 -0.01043 0.00302 -0.00103
F12 0.00504 -0.01121 -0.00959
F13 -0.00004 -0.00064 0.00000
F14 0.00187 0.00124 0.00171
F15 0.00055 -0.00173 -0.00258
F16 -0.00399 0.00350 -0.01132
F17 -0.00482 -0.00280 0.00846
F18 -0.00659 0.00012 -0.00142
F19 0.00026 0.00525 -0.00191
F20 -0.00026 -0.00114 -0.00124
F21 -0.00218 -0.00297 0.00591
F22 -0.01011 -0.02389 -0.00285
F23 0.00561 -0.00107 0.00093
F24 -0.00662 -0.00423 0.01103
F25 -0.00110 0.00239 -0.00131
F26 0.00231 0.00457 0.01039
F27 0.00089 -0.00026 -0.00033
F28 0.00131 0.00233 -0.00104
F29 -0.00065 -0.00127 0.00013
F30 0.00041 -0.00003 0.00332
F31 -0.00016 -0.00081 -0.00085
F32 0.00111 0.00230 0.00551
F33 0.00179 0.02330 0.00799
F34 0.00777 0.00584 -0.00664
F35 0.00039 -0.00112 -0.00016
F36 0.19608 -0.16570 0.02274
Ti1 -0.00163 -0.00452 -0.01801
Ti2 -0.17023 0.14683 -0.02705
Ti3 -0.00131 -0.00162 -0.00918
Ti4 0.00062 0.00589 -0.00379
Ti5 -0.00477 -0.00947 0.00531
Ti6 0.00183 0.00221 0.00392
Co1 0.00650 -0.00446 -0.00441
Sb1 -0.00358 -0.01932 0.00138
Yb1 -0.00229 0.00424 0.00283
Au1 -0.00139 -0.00206 -0.00078

F36 moved by 0.00137 -0.01494 -0.00004
F1 -0.00042 0.00051 -0.00166
F2 0.00049 0.00301 -0.00310
F3 0.00182 -0.00006 -0.00096
F4 0.00572 0.00954 0.00909
F5 0.01361 -0.01348 -0.00709
F6 -0.00206 0.00100 0.00253
F7 -0.00093 -0.00172 0.00397
F8 -0.00098 -0.00157 -0.00549
F9 -0.00758 0.01548 0.00804
F10 0.01689 0.00638 -0.00601
F11 -0.00998 -0.01611 0.00498
F12 0.00012 -0.02046 -0.00138
F13 0.00067 0.00081 -0.00073
F14 0.00171 0.00044 0.00184
F15 0.00004 -0.00126 -0.00017
F16 0.00403 -0.00471 0.02078
F17 -0.00059 -0.00585 0.00014
F18 -0.00399 0.00024 -0.00530
F19 -0.00135 -0.00032 -0.00475
F20 -0.00018 -0.00145 0.00007
F21 -0.00275 -0.00887 0.00758
F22 0.00924 0.01831 -0.00019
F23 0.00665 -0.00063 -0.00133
F24 0.00398 0.00277 -0.00971
F25 -0.00030 0.00026 -0.00034
F26 -0.00146 -0.00379 -0.01271
F27 0.00051 0.00095 -0.00023
F28 0.00211 -0.00154 -0.00129
F29 -0.00081 -0.00151 0.00007
F30 -0.00345 -0.00262 -0.00212
F31 0.00007 -0.00053 -0.00008
F32 -0.00041 0.00132 0.00114
F33 -0.00066 -0.02423 -0.00933
F34 0.00609 0.00252 -0.00417
F35 0.00016 -0.00214 0.00027
F36 -0.19369 0.16629 -0.02617
Ti1 0.00569 0.01669 0.00924
Ti2 0.16650 -0.14384 0.01825
Ti3 0.00276 -0.00009 0.00899
Ti4 -0.00665 -0.01167 -0.00123
Ti5 -0.00328 0.00232 0.00363
Ti6 0.00285 0.00019 0.00007
Co1 -0.00895 0.00682 0.00685
Sb1 0.00359 0.00911 -0.00741
Yb1 -0.00236 0.00489 -0.00015
Au1 -0.00247 -0.00142 0.00556

F36 moved by -0.00211 -0.00605 0.01356
F1 0.00012 -0.00159 -0.00023
F2 0.00091 0.00303 -0.00106
F3 0.00031 -0.00057 0.00102
F4 0.00514 0.00706 0.00886
F5 0.00839 -0.00781 -0.00282
F6 -0.00211 0.00103 0.00280
F7 -0.00081 -0.00033 0.00271
F8 -0.00095 -0.00101 -0.00618
F9 -0.00765 0.01758 0.00800
F10 0.01699 0.00719 -0.00645
F11 -0.00905 -0.00995 0.00138
F12 0.00048 -0.02189 -0.00261
F13 0.00130 0.00232 0.00082
F14 0.00216 0.00088 0.00248
F15 0.00014 -0.00163 -0.00024
F16 0.01403 -0.01027 0.00929
F17 -0.00190 -0.00468 0.00272
F18 -0.00577 0.00028 -0.00257
F19 -0.00078 0.00205 -0.00376
F20 0.00007 -0.00213 0.00029
F21 -0.00239 -0.00674 0.00629
F22 -0.00274 0.00403 -0.00551
F23 0.00608 -0.00042 -0.00013
F24 -0.01244 0.00482 0.00768
F25 -0.00065 0.00080 -0.00025
F26 0.00042 0.00404 0.00251
F27 0.00156 -0.00019 0.00135
F28 0.00172 0.00079 -0.00110
F29 -0.00064 -0.00139 0.00040
F30 -0.00233 -0.00159 -0.00068
F31 -0.00020 -0.00104 0.00003
F32 0.00062 0.00217 0.00417
F33 -0.00030 -0.00557 -0.00659
F34 0.00657 0.00345 -0.00492
F35 -0.00004 -0.00163 0.00084
F36 -0.05919 0.06001 -0.04574
Ti1 0.00184 0.00817 0.00435
Ti2 0.05039 -0.04540 0.03037
Ti3 0.00032 -0.00277 -0.00290
Ti4 -0.00203 -0.00660 -0.00993
Ti5 -0.00357 -0.00207 0.00318
Ti6 0.00231 0.00222 -0.00124
Co1 -0.00199 -0.00052 0.00486
Sb1 0.00048 0.00281 -0.00160
Yb1 -0.00249 0.00578 -0.00185
Au1 -0.00235 -0.00269 0.00199

F36 moved by 0.00211 0.00605 -0.01356
F1 -0.00027 -0.00132 -0.00200
F2 0.00199 -0.00292 0.00068
F3 0.00267 -0.00032 -0.00237
F4 0.00094 0.00536 0.00219
F5 -0.00829 0.00953 0.00585
F6 -0.00175 0.00095 0.00183
F7 0.00069 0.00007 0.00540
F8 -0.00161 0.00098 -0.00741
F9 -0.00780 0.01980 0.00873
F10 0.01775 0.00949 -0.00636
F11 -0.01139 -0.00282 0.00243
F12 0.00463 -0.00995 -0.00835
F13 -0.00064 -0.00210 -0.00152
F14 0.00144 0.00080 0.00109
F15 0.00046 -0.00136 -0.00250
F16 -0.01440 0.00936 0.00023
F17 -0.00350 -0.00397 0.00584
F18 -0.00481 0.00009 -0.00413
F19 -0.00030 0.00291 -0.00288
F20 -0.00051 -0.00046 -0.00145
F21 -0.00255 -0.00511 0.00719
F22 0.00190 -0.00957 0.00250
F23 0.00617 -0.00128 -0.00026
F24 0.00943 -0.00605 -0.00612
F25 -0.00076 0.00187 -0.00137
F26 0.00046 -0.00330 -0.00467
F27 -0.00013 0.00086 -0.00188
F28 0.00170 0.00001 -0.00123
F29 -0.00083 -0.00140 -0.00020
F30 -0.00073 -0.00106 0.00185
F31 0.00010 -0.00032 -0.00096
F32 0.00008 0.00146 0.00251
F33 0.00149 0.00370 0.00501
F34 0.00729 0.00491 -0.00589
F35 0.00059 -0.00161 -0.00070
F36 0.05020 -0.05403 0.03973
Ti1 0.00231 0.00392 -0.01295
Ti2 -0.04242 0.04359 -0.03661
Ti3 0.00113 0.00107 0.00263
Ti4 -0.00399 0.00079 0.00471
Ti5 -0.00448 -0.00511 0.00570
Ti6 0.00236 0.00021 0.00524
Co1 -0.00034 0.00282 -0.00251
Sb1 -0.00057 -0.01301 -0.00428
Yb1 -0.00217 0.00336 0.00449
Au1 -0.00152 -0.00081 0.00280

Ti1 moved by 0.01500 0.00004 0.00013
F1 -0.00011 -0.00106 -0.00159
F2 0.01693 0.00359 -0.00107
F3 0.00177 -0.00016 -0.00130
F4 0.00299 0.00638 0.00558
F5 0.00580 -0.00626 -0.01393
F6 -0.00031 -0.00001 0.00052
F7 -0.00010 -0.00072 0.00504
F8 -0.00380 0.00090 -0.00776
F9 -0.01346 0.01839 0.01020
F10 0.01697 0.00182 -0.00532
F11 -0.01046 -0.00703 0.00248
F12 0.00204 -0.01668 -0.00554
F13 -0.00257 0.00105 -0.00419
F14 0.00175 0.00083 0.00166
F15 0.00044 -0.00122 -0.00161
F16 -0.00524 -0.00209 0.00090
F17 0.05060 -0.04213 -0.04224
F18 -0.00768 0.00054 -0.00352
F19 -0.00039 0.00239 -0.00313
F20 -0.00022 -0.00098 -0.00086
F21 0.01407 0.00607 -0.00298
F22 -0.00760 -0.00655 -0.00160
F23 0.00589 -0.00102 0.00007
F24 -0.00832 -0.00030 0.00361
F25 -0.00044 0.00148 -0.00097
F26 0.00054 0.00011 -0.00100
F27 0.00093 0.00070 -0.00033
F28 0.00185 -0.00030 -0.00094
F29 0.00075 0.00168 0.00142
F30 0.21256 0.06118 0.11721
F31 0.00018 -0.00039 -0.00061
F32 0.00142 0.00162 0.00413
F33 0.02954 -0.00753 0.01109
F34 0.00591 0.00459 -0.00556
F35 0.00021 -0.00166 -0.00006
F36 -0.00602 -0.00164 -0.00451
Ti1 -0.42340 -0.03946 -0.06328
Ti2 0.08727 0.02812 0.00823
Ti3 0.00099 -0.00022 -0.00071
Ti4 -0.00487 -0.01209 0.00134
Ti5 -0.00410 -0.00408 0.00485
Ti6 -0.00048 -0.00015 0.00382
Co1 -0.00161 0.00274 0.00050
Sb1 0.01029 0.00515 -0.00586
Yb1 -0.00231 0.00414 0.00187
Au1 0.03179 0.00026 -0.00407

Ti1 moved by -0.01500 -0.00004 -0.00013
F1 -0.00004 -0.00184 -0.00066
F2 -0.01399 -0.00249 0.00011
F3 0.00124 -0.00072 -0.00010
F4 0.00302 0.00604 0.00536
F5 -0.00465 0.00633 0.01561
F6 -0.00355 0.00201 0.00412
F7 0.00004 0.00045 0.00313
F8 0.00124 -0.00094 -0.00585
F9 -0.00190 0.01872 0.00656
F10 0.01788 0.01489 -0.00744
F11 -0.01007 -0.00570 0.00138
F12 0.00320 -0.01493 -0.00554
F13 0.00324 -0.00088 0.00345
F14 0.00184 0.00084 0.00189
F15 0.00016 -0.00180 -0.00115
F16 0.00537 0.00093 0.00878
F17 -0.05807 0.03594 0.05518
F18 -0.00295 -0.00019 -0.00306
F19 -0.00071 0.00259 -0.00353
F20 -0.00021 -0.00161 -0.00033
F21 -0.01929 -0.01962 0.01883
F22 0.00658 0.00089 -0.00147
F23 0.00636 -0.00068 -0.00046
F24 0.00568 -0.00099 -0.00224
F25 -0.00097 0.00119 -0.00072
F26 0.00034 0.00071 -0.00108
F27 0.00049 -0.00003 -0.00022
F28 0.00156 0.00111 -0.00140
F29 -0.00221 -0.00445 -0.00123
F30 -0.19940 -0.05823 -0.10383
F31 -0.00025 -0.00095 -0.00032
F32 -0.00074 0.00201 0.00253
F33 -0.03378 0.00277 -0.01574
F34 0.00794 0.00375 -0.00524
F35 0.00034 -0.00160 0.00015
F36 -0.00227 0.00633 -0.00003
Ti1 0.41852 0.04957 0.04088
Ti2 -0.08102 -0.02926 -0.01629
Ti3 0.00050 -0.00150 0.00044
Ti4 -0.00134 0.00633 -0.00637
Ti5 -0.00387 -0.00310 0.00414
Ti6 0.00515 0.00255 0.00021
Co1 -0.00070 -0.00045 0.00180
Sb1 -0.01055 -0.01525 -0.00007
Yb1 -0.00240 0.00502 0.00086
Au1 -0.03578 -0.00373 0.00897

Ti1 moved by -0.00137 0.01494 0.00004
F1 -0.00039 -0.00194 -0.00359
F2 0.02302 0.02223 0.00031
F3 -0.00535 -0.00726 0.01397
F4 0.00211 -0.00484 0.00558
F5 -0.02193 0.05873 0.03978
F6 0.00076 -0.00379 -0.00449
F7 0.00301 -0.00970 0.01033
F8 -0.00189 -0.00596 -0.01030
F9 -0.00519 0.00725 0.00765
F10 0.00698 -0.00785 -0.00785
F11 -0.01351 -0.01562 0.00561
F12 0.00290 -0.02974 -0.00753
F13 0.01309 0.02086 0.01059
F14 0.00519 0.00225 0.00727
F15 0.00229 -0.00391 -0.00468
F16 0.00271 -0.00020 -0.00829
F17 -0.03801 0.04533 0.03902
F18 -0.00207 0.00020 -0.00588
F19 0.00200 0.00183 0.00225
F20 0.00118 -0.00673 -0.00031
F21 0.01080 0.19084 -0.18491
F22 -0.00698 -0.02175 -0.00749
F23 0.00743 -0.00291 -0.00207
F24 0.00015 -0.00856 0.00978
F25 -0.00242 0.00426 0.00312
F26 -0.00036 -0.00265 -0.00407
F27 0.01087 -0.00760 0.01175
F28 0.00251 -0.00185 0.00045
F29 -0.00371 -0.00580 -0.00381
F30 0.03925 0.03019 0.02074
F31 -0.00281 -0.00446 -0.00128
F32 -0.00098 0.00269 0.00171
F33 0.04282 0.03309 0.01676
F34 0.00494 0.00461 -0.00013
F35 -0.00200 -0.00072 0.00539
F36 -0.00022 -0.00766 -0.00371
Ti1 -0.00310 -0.43260 0.07132
Ti2 -0.01973 0.04706 0.02461
Ti3 -0.00160 0.00439 0.00590
Ti4 -0.03914 0.04321 -0.06190
Ti5 -0.00591 -0.00746 -0.01824
Ti6 0.00134 0.01524 0.01598
Co1 -0.00093 0.02123 0.00039
Sb1 0.01209 0.05038 -0.00267
Yb1 -0.00215 0.01275 -0.01159
Au1 -0.01701 -0.01706 0.02454

Ti1 moved by 0.00137 -0.01494 -0.00004
F1 0.00025 -0.00096 0.00138
F2 -0.02048 -0.02555 0.00200
F3 0.00837 0.00641 -0.01543
F4 0.00381 0.01723 0.00525
F5 0.02479 -0.05992 -0.04038
F6 -0.00464 0.00585 0.00913
F7 -0.00312 0.00943 -0.00213
F8 -0.00072 0.00603 -0.00338
F9 -0.01015 0.03016 0.00907
F10 0.02741 0.02415 -0.00499
F11 -0.00694 0.00293 -0.00177
F12 0.00229 -0.00187 -0.00356
F13 -0.01266 -0.02103 -0.01143
F14 -0.00160 -0.00057 -0.00372
F15 -0.00171 0.00095 0.00195
F16 -0.00265 -0.00105 0.01801
F17 0.03015 -0.05336 -0.02752
F18 -0.00865 0.00015 -0.00066
F19 -0.00306 0.00317 -0.00884
F20 -0.00163 0.00421 -0.00092
F21 -0.01470 -0.19495 0.18559
F22 0.00593 0.01612 0.00446
F23 0.00477 0.00121 0.00175
F24 -0.00297 0.00717 -0.00843
F25 0.00103 -0.00159 -0.00479
F26 0.00128 0.00348 0.00208
F27 -0.00951 0.00827 -0.01237
F28 0.00091 0.00261 -0.00275
F29 0.00236 0.00318 0.00409
F30 -0.04364 -0.03386 -0.02056
F31 0.00277 0.00318 0.00037
F32 0.00173 0.00093 0.00506
F33 -0.04227 -0.03425 -0.01871
F34 0.00892 0.00377 -0.01068
F35 0.00256 -0.00253 -0.00529
F36 -0.00802 0.01223 -0.00083
Ti1 0.00726 0.44378 -0.06744
Ti2 0.02701 -0.04732 -0.03247
Ti3 0.00313 -0.00609 -0.00645
Ti4 0.03369 -0.04919 0.05763
Ti5 -0.00216 0.00024 0.02714
Ti6 0.00326 -0.01307 -0.01201
Co1 -0.00140 -0.01892 0.00181
Sb1 -0.01184 -0.06068 -0.00324
Yb1 -0.00248 -0.00371 0.01437
Au1 0.01336 0.01365 -0.02040

Ti1 moved by -0.00211 -0.00605 0.01356
F1 -0.00064 -0.00015 -0.00520
F2 -0.02782 -0.00123 0.01251
F3 0.00699 0.00869 -0.01414
F4 0.00512 0.02069 0.01133
F5 0.00459 -0.00972 0.03402
F6 0.00015 -0.00519 -0.00134
F7 -0.00017 0.00494 0.00479
F8 0.00211 -0.00308 0.00324
F9 -0.01052 0.02878 0.01967
F10 0.01998 0.01462 0.00361
F11 -0.01057 -0.00256 0.00485
F12 0.00232 -0.01042 -0.00054
F13 -0.00308 0.00259 -0.00537
F14 -0.00494 -0.00186 -0.00935
F15 0.00278 -0.00545 -0.00756
F16 0.00100 -0.00503 0.00500
F17 -0.06323 0.02920 0.08977
F18 0.00310 0.00049 -0.01445
F19 -0.00286 0.00652 -0.00947
F20 0.00037 -0.00091 -0.00234
F21 -0.02177 -0.24643 0.27552
F22 -0.00279 -0.01022 -0.00114
F23 0.01129 0.00013 -0.00758
F24 -0.01229 -0.00192 0.02900
F25 0.00066 0.00112 -0.01182
F26 -0.00359 0.00069 -0.01001
F27 -0.01043 0.00957 -0.01177
F28 -0.00135 0.01100 -0.00724
F29 -0.00656 -0.01040 -0.00434
F30 0.07106 0.00841 0.06814
F31 -0.00228 -0.00300 -0.00348
F32 -0.00404 0.00041 -0.00941
F33 -0.00181 -0.01531 0.01624
F34 0.01421 0.01184 -0.01932
F35 0.00559 -0.00035 -0.01206
F36 0.00275 -0.00470 0.00344
Ti1 0.03681 0.24083 -0.53563
Ti2 -0.01872 0.04484 -0.03253
Ti3 -0.00384 -0.00551 0.03226
Ti4 0.04504 -0.07154 0.02146
Ti5 -0.00329 -0.01819 0.05052
Ti6 0.00500 0.01348 0.01658
Co1 0.00073 -0.00572 0.00715
Sb1 -0.00713 -0.03142 -0.03754
Yb1 -0.00349 0.00187 0.02751
Au1 -0.01444 0.00965 0.03706

Ti1 moved by 0.00211 0.00605 -0.01356
F1 0.00049 -0.00277 0.00295
F2 0.03058 -0.00325 -0.00972
F3 -0.00406 -0.00955 0.01283
F4 0.00085 -0.00828 -0.00042
F5 -0.00408 0.01089 -0.03141
F6 -0.00403 0.00719 0.00600
F7 0.00006 -0.00525 0.00331
F8 -0.00467 0.00309 -0.01684
F9 -0.00483 0.00851 -0.00308
F10 0.01473 0.00204 -0.01653
F11 -0.00990 -0.01018 -0.00103
F12 0.00291 -0.02122 -0.01054
F13 0.00368 -0.00243 0.00466
F14 0.00857 0.00357 0.01296
F15 -0.00220 0.00249 0.00483
F16 -0.00089 0.00384 0.00448
F17 0.05406 -0.03444 -0.07775
F18 -0.01369 -0.00015 0.00780
F19 0.00181 -0.00163 0.00289
F20 -0.00082 -0.00165 0.00116
F21 0.01762 0.25721 -0.28369
F22 0.00167 0.00433 -0.00199
F23 0.00096 -0.00187 0.00717
F24 0.00944 0.00048 -0.02738
F25 -0.00206 0.00155 0.01027
F26 0.00447 0.00009 0.00788
F27 0.01188 -0.00892 0.01128
F28 0.00479 -0.01030 0.00494
F29 0.00511 0.00763 0.00455
F30 -0.07398 -0.01010 -0.06839
F31 0.00221 0.00169 0.00257
F32 0.00472 0.00319 0.01603
F33 0.00395 0.01421 -0.01755
F34 -0.00043 -0.00352 0.00863
F35 -0.00507 -0.00289 0.01223
F36 -0.01098 0.00918 -0.00797
Ti1 -0.03117 -0.25120 0.54360
Ti2 0.02549 -0.04454 0.02514
Ti3 0.00531 0.00397 -0.03246
Ti4 -0.05066 0.06543 -0.02659
Ti5 -0.00481 0.01110 -0.04193
Ti6 -0.00032 -0.01115 -0.01259
Co1 -0.00302 0.00826 -0.00477
Sb1 0.00706 0.02122 0.03187
Yb1 -0.00120 0.00718 -0.02493
Au1 0.01042 -0.01298 -0.03244

Ti2 moved by 0.01500 0.00004 0.00013
F1 0.00043 -0.00079 -0.00077
F2 -0.00533 -0.00147 0.00191
F3 0.00129 -0.00078 -0.00036
F4 0.00008 0.00476 0.00451
F5 0.01778 -0.00118 0.01878
F6 -0.00203 0.00122 0.00247
F7 0.00435 -0.00367 0.00713
F8 -0.00138 0.00049 -0.00709
F9 -0.00705 0.01794 0.00844
F10 0.01778 0.00901 -0.00607
F11 -0.01293 -0.00407 0.00343
F12 0.00512 -0.01280 -0.00594
F13 -0.00014 -0.00013 -0.00006
F14 0.00173 0.00070 0.00171
F15 0.00052 -0.00149 -0.00140
F16 0.02576 0.00492 -0.02521
F17 -0.00874 -0.00533 0.00725
F18 -0.00528 0.00023 -0.00315
F19 -0.00110 0.00152 -0.00396
F20 -0.00023 -0.00123 -0.00071
F21 -0.00833 -0.00265 0.00652
F22 0.07168 0.07051 0.01430
F23 0.01026 -0.00231 -0.00606
F24 0.00970 -0.00209 -0.00464
F25 -0.00089 0.00077 -0.00070
F26 -0.00054 0.00458 0.00386
F27 0.00079 -0.00020 0.00008
F28 0.00212 0.00043 -0.00107
F29 -0.00042 -0.00094 0.00025
F30 -0.00371 0.00165 0.00235
F31 0.00005 -0.00064 -0.00030
F32 0.00066 0.00206 0.00363
F33 0.00314 0.01729 -0.00067
F34 0.00747 0.00362 -0.00510
F35 0.00033 -0.00187 0.00003
F36 0.23687 -0.15231 0.02064
Ti1 0.08620 -0.00893 -0.02243
Ti2 -0.45228 0.05668 -0.00806
Ti3 -0.00619 -0.00306 -0.00193
Ti4 0.00439 0.00161 -0.01128
Ti5 -0.00372 -0.00161 0.00438
Ti6 0.00170 0.00065 0.00152
Co1 0.01866 0.01630 0.00551
Sb1 -0.00434 -0.01070 -0.00529
Yb1 -0.00221 0.00498 0.00150
Au1 -0.00202 -0.00167 0.00204

Ti2 moved by -0.01500 -0.00004 -0.00013
F1 -0.00057 -0.00217 -0.00151
F2 0.00822 0.00151 -0.00241
F3 0.00171 -0.00009 -0.00106
F4 0.00586 0.00763 0.00636
F5 -0.02268 0.00651 -0.01479
F6 -0.00182 0.00075 0.00214
F7 -0.00445 0.00340 0.00102
F8 -0.00118 -0.00050 -0.00651
F9 -0.00839 0.01947 0.00829
F10 0.01697 0.00769 -0.00674
F11 -0.00753 -0.00862 0.00040
F12 0.00011 -0.01882 -0.00516
F13 0.00076 0.00030 -0.00066
F14 0.00186 0.00099 0.00185
F15 0.00008 -0.00151 -0.00140
F16 -0.02617 -0.00721 0.03727
F17 0.00333 -0.00331 0.00136
F18 -0.00530 0.00012 -0.00356
F19 0.00003 0.00346 -0.00265
F20 -0.00022 -0.00134 -0.00049
F21 0.00345 -0.00919 0.00689
F22 -0.07546 -0.08193 -0.01859
F23 0.00198 0.00059 0.00568
F24 -0.01215 0.00076 0.00504
F25 -0.00051 0.00191 -0.00094
F26 0.00145 -0.00375 -0.00590
F27 0.00060 0.00089 -0.00065
F28 0.00130 0.00037 -0.00126
F29 -0.00106 -0.00187 -0.00007
F30 0.00076 -0.00434 -0.00116
F31 -0.00013 -0.00069 -0.00065
F32 0.00004 0.00156 0.00303
F33 -0.00069 -0.01678 0.00017
F34 0.00640 0.00478 -0.00573
F35 0.00022 -0.00138 0.00008
F36 -0.22850 0.14294 -0.02316
Ti1 -0.08284 0.02162 0.01409
Ti2 0.44943 -0.04246 -0.00383
Ti3 0.00759 0.00147 0.00166
Ti4 -0.01015 -0.00736 0.00630
Ti5 -0.00437 -0.00566 0.00453
Ti6 0.00297 0.00177 0.00264
Co1 -0.02094 -0.01412 -0.00326
Sb1 0.00422 0.00035 -0.00062
Yb1 -0.00248 0.00412 0.00124
Au1 -0.00184 -0.00179 0.00276

Ti2 moved by -0.00137 0.01494 0.00004
F1 -0.00109 0.00525 -0.00499
F2 -0.00699 0.02206 -0.01802
F3 -0.00084 0.00097 0.00193
F4 0.00688 0.01517 0.01529
F5 -0.03719 0.03506 -0.00498
F6 -0.00163 -0.00008 0.00129
F7 0.00456 -0.01326 0.00942
F8 -0.00004 -0.00634 -0.00372
F9 -0.00564 0.00469 0.00699
F10 0.01505 -0.00024 -0.00510
F11 -0.01602 -0.01834 0.00898
F12 0.00328 -0.02683 0.00041
F13 0.00249 0.00806 0.00118
F14 0.00262 -0.00003 0.00393
F15 -0.00051 -0.00021 0.00138
F16 0.00597 0.05154 -0.09055
F17 0.00807 -0.01201 -0.01825
F18 0.00068 0.00013 -0.01145
F19 -0.00414 -0.00989 -0.00844
F20 -0.00018 -0.00218 0.00140
F21 -0.00397 -0.02025 0.00984
F22 0.07741 0.11415 0.01630
F23 0.01453 -0.00390 -0.01401
F24 -0.01083 0.01346 0.01384
F25 0.00021 -0.00195 0.00275
F26 -0.00619 -0.00468 -0.01914
F27 0.00086 0.00103 0.00232
F28 0.00447 -0.00905 -0.00081
F29 -0.00188 -0.00291 -0.00129
F30 -0.01204 -0.00707 -0.01566
F31 0.00017 -0.00030 0.00058
F32 -0.00261 0.00010 -0.00524
F33 0.01913 0.07756 0.01217
F34 0.00142 -0.00484 0.00363
F35 -0.00120 -0.00361 0.00285
F36 -0.18181 0.14433 -0.01948
Ti1 0.02220 0.05707 0.07313
Ti2 0.09292 -0.49146 0.02703
Ti3 -0.00412 0.00698 0.03526
Ti4 0.00903 -0.03531 -0.02048
Ti5 0.00125 0.02199 -0.00753
Ti6 0.00425 -0.00128 0.00106
Co1 0.00864 0.04581 0.02110
Sb1 0.00066 0.04723 -0.01752
Yb1 -0.00241 0.00581 -0.00743
Au1 -0.00541 -0.00241 0.02005

Ti2 moved by 0.00137 -0.01494 -0.00004
F1 0.00094 -0.00821 0.00271
F2 0.00983 -0.02188 0.01755
F3 0.00378 -0.00186 -0.00326
F4 -0.00093 -0.00283 -0.00441
F5 0.03365 -0.03165 0.00875
F6 -0.00221 0.00204 0.00330
F7 -0.00464 0.01303 -0.00129
F8 -0.00254 0.00632 -0.00990
F9 -0.00979 0.03262 0.00971
F10 0.01970 0.01693 -0.00772
F11 -0.00448 0.00565 -0.00515
F12 0.00193 -0.00468 -0.01160
F13 -0.00183 -0.00781 -0.00187
F14 0.00100 0.00173 -0.00032
F15 0.00112 -0.00279 -0.00418
F16 -0.00573 -0.05461 0.10042
F17 -0.01350 0.00337 0.02680
F18 -0.01125 0.00022 0.00476
F19 0.00307 0.01486 0.00183
F20 -0.00025 -0.00041 -0.00259
F21 -0.00097 0.00849 0.00351
F22 -0.08614 -0.12765 -0.02163
F23 -0.00229 0.00217 0.01366
F24 0.00814 -0.01488 -0.01319
F25 -0.00163 0.00465 -0.00436
F26 0.00705 0.00550 0.01713
F27 0.00059 -0.00041 -0.00282
F28 -0.00104 0.00980 -0.00149
F29 0.00039 0.00011 0.00146
F30 0.00912 0.00445 0.01688
F31 -0.00025 -0.00103 -0.00152
F32 0.00330 0.00352 0.01190
F33 -0.01378 -0.07363 -0.01093
F34 0.01238 0.01311 -0.01431
F35 0.00173 0.00037 -0.00269
F36 0.18424 -0.14363 0.01617
Ti1 -0.01802 -0.04504 -0.08143
Ti2 -0.09016 0.49724 -0.03638
Ti3 0.00554 -0.00853 -0.03560
Ti4 -0.01480 0.02965 0.01506
Ti5 -0.00923 -0.02917 0.01624
Ti6 0.00041 0.00372 0.00312
Co1 -0.01099 -0.04342 -0.01886
Sb1 -0.00072 -0.05763 0.01171
Yb1 -0.00226 0.00333 0.01005
Au1 0.00153 -0.00110 -0.01522

Ti2 moved by -0.00211 -0.00605 0.01356
F1 -0.00058 -0.00635 -0.00801
F2 0.00962 -0.01727 0.00682
F3 0.01511 0.00359 -0.01894
F4 0.00755 0.01080 0.00038
F5 -0.01438 0.00518 0.02761
F6 0.00033 -0.00161 -0.00238
F7 0.00081 0.00290 0.00866
F8 -0.00252 0.00375 -0.00900
F9 -0.00854 0.02293 0.01062
F10 0.01860 0.01237 -0.00621
F11 -0.01136 -0.00329 0.00502
F12 0.00032 -0.00300 -0.00368
F13 -0.00518 -0.01746 -0.01298
F14 -0.00142 0.00163 -0.00479
F15 0.00173 -0.00105 -0.01385
F16 -0.03823 -0.10419 0.35741
F17 -0.00480 -0.00450 0.00977
F18 -0.00195 -0.00097 -0.00844
F19 0.00194 0.00788 0.00015
F20 -0.00229 0.00523 -0.00732
F21 -0.00224 -0.00711 0.01365
F22 -0.03268 -0.04980 0.01328
F23 0.00519 -0.00381 0.00220
F24 0.02160 -0.00271 0.01683
F25 -0.00128 0.00789 -0.00606
F26 0.00301 -0.00375 0.00174
F27 -0.00755 0.00870 -0.01632
F28 0.00082 0.00232 -0.00247
F29 -0.00371 -0.00511 -0.00343
F30 0.00379 -0.00308 0.00682
F31 0.00086 0.00198 -0.00517
F32 -0.00138 -0.00046 -0.00174
F33 0.00726 -0.00571 0.02261
F34 0.01142 0.01365 -0.01146
F35 0.00338 0.00000 -0.00768
F36 0.05291 -0.04749 0.02931
Ti1 -0.01001 0.01490 -0.04790
Ti2 0.04778 0.21700 -0.49461
Ti3 -0.00144 0.01502 0.01060
Ti4 -0.05386 -0.00603 0.08449
Ti5 -0.00929 -0.02599 0.01883
Ti6 0.00233 0.00064 0.03212
Co1 -0.00497 -0.00591 -0.01570
Sb1 0.00244 -0.03177 -0.01048
Yb1 -0.00073 -0.01019 0.03011
Au1 0.00163 0.01029 0.00962

Ti2 moved by 0.00211 0.00605 -0.01356
F1 0.00042 0.00358 0.00581
F2 -0.00659 0.01713 -0.00705
F3 -0.01213 -0.00449 0.01761
F4 -0.00150 0.00160 0.01051
F5 0.01511 -0.00366 -0.02493
F6 -0.00421 0.00364 0.00706
F7 -0.00088 -0.00321 -0.00047
F8 -0.00005 -0.00373 -0.00456
F9 -0.00691 0.01450 0.00612
F10 0.01616 0.00436 -0.00656
F11 -0.00917 -0.00945 -0.00111
F12 0.00486 -0.02842 -0.00733
F13 0.00582 0.01756 0.01220
F14 0.00500 0.00001 0.00833
F15 -0.00115 -0.00195 0.01124
F16 0.04135 0.11176 -0.38079
F17 -0.00073 -0.00409 -0.00096
F18 -0.00862 0.00134 0.00171
F19 -0.00307 -0.00302 -0.00685
F20 0.00185 -0.00781 0.00615
F21 -0.00268 -0.00458 -0.00023
F22 0.03195 0.04470 -0.01739
F23 0.00714 0.00210 -0.00273
F24 -0.02520 0.00083 -0.00833
F25 -0.00010 -0.00532 0.00442
F26 -0.00222 0.00456 -0.00403
F27 0.00900 -0.00805 0.01577
F28 0.00262 -0.00159 0.00013
F29 0.00229 0.00239 0.00367
F30 -0.00668 0.00046 -0.00544
F31 -0.00092 -0.00330 0.00428
F32 0.00208 0.00408 0.00837
F33 -0.00636 0.00331 -0.02461
F34 0.00242 -0.00541 0.00067
F35 -0.00282 -0.00327 0.00779
F36 -0.06201 0.05345 -0.03578
Ti1 0.01394 -0.00333 0.03837
Ti2 -0.04264 -0.22648 0.51661
Ti3 0.00288 -0.01680 -0.01063
Ti4 0.04726 0.00037 -0.08888
Ti5 0.00128 0.01908 -0.00985
Ti6 0.00235 0.00162 -0.02832
Co1 0.00271 0.00864 0.01815
Sb1 -0.00247 0.02130 0.00430
Yb1 -0.00390 0.01937 -0.02748
Au1 -0.00545 -0.01375 -0.00495

Ti3 moved by 0.01500 0.00004 0.00013
F1 0.01510 -0.00288 -0.00319
F2 0.00173 0.00042 -0.00020
F3 0.00294 -0.00123 -0.00249
F4 0.00369 0.00740 0.00628
F5 -0.00119 0.00262 0.00280
F6 0.00061 -0.00042 0.00058
F7 0.00507 -0.00234 0.01067
F8 -0.00099 -0.00073 -0.00583
F9 -0.00715 0.01778 0.00895
F10 0.01694 0.00765 -0.00549
F11 -0.00966 -0.00578 0.00119
F12 0.00290 -0.01554 -0.00457
F13 0.00563 0.01034 0.00369
F14 0.00160 0.00096 0.00162
F15 0.00018 -0.00163 -0.00285
F16 0.00101 -0.00005 0.00633
F17 -0.00484 -0.00346 0.00768
F18 0.10238 -0.00766 -0.03456
F19 -0.00563 0.00087 -0.00453
F20 -0.00036 -0.00120 -0.00101
F21 -0.00250 -0.00681 0.00801
F22 0.00166 0.00403 0.00439
F23 0.13063 -0.01727 -0.06007
F24 -0.00162 -0.00025 0.00257
F25 -0.00022 0.00115 -0.00140
F26 0.03828 0.01995 0.06055
F27 0.00028 0.00125 -0.00070
F28 0.01881 -0.00506 0.00028
F29 -0.00962 -0.00906 -0.00401
F30 0.00027 -0.00076 0.00310
F31 -0.00017 -0.00066 -0.00120
F32 0.04826 0.02985 0.08293
F33 0.00198 0.00071 0.00060
F34 0.00690 0.00419 -0.00550
F35 -0.00240 0.00003 -0.00061
F36 -0.00193 0.00041 -0.00328
Ti1 0.00234 0.00377 -0.01006
Ti2 -0.00335 -0.00532 -0.00936
Ti3 -0.41421 -0.00954 -0.01488
Ti4 -0.00756 -0.00839 -0.00443
Ti5 -0.00281 -0.00894 0.00853
Ti6 0.00570 -0.00437 0.01333
Co1 0.04328 0.00245 -0.01696
Sb1 -0.00358 -0.00308 -0.00878
Yb1 -0.00119 0.00590 0.00256
Au1 0.02278 0.00071 -0.03065

Ti3 moved by -0.01500 -0.00004 -0.00013
F1 -0.01504 -0.00134 0.00120
F2 0.00119 -0.00039 -0.00016
F3 0.00006 0.00033 0.00110
F4 0.00231 0.00501 0.00465
F5 0.00108 -0.00078 0.00036
F6 -0.00445 0.00240 0.00401
F7 -0.00522 0.00211 -0.00258
F8 -0.00158 0.00071 -0.00777
F9 -0.00829 0.01964 0.00778
F10 0.01782 0.00906 -0.00733
F11 -0.01079 -0.00690 0.00260
F12 0.00233 -0.01609 -0.00653
F13 -0.00497 -0.01012 -0.00437
F14 0.00201 0.00069 0.00194
F15 0.00038 -0.00137 0.00012
F16 -0.00094 -0.00117 0.00337
F17 -0.00042 -0.00519 0.00069
F18 -0.10241 0.00751 0.02151
F19 0.00467 0.00423 -0.00204
F20 -0.00011 -0.00135 -0.00018
F21 -0.00243 -0.00500 0.00545
F22 -0.00273 -0.00975 -0.00751
F23 -0.13124 0.01675 0.06885
F24 -0.00113 -0.00116 -0.00116
F25 -0.00116 0.00151 -0.00027
F26 -0.03699 -0.01827 -0.05937
F27 0.00114 -0.00058 0.00017
F28 -0.01544 0.00719 -0.00290
F29 0.00803 0.00620 0.00425
F30 -0.00329 -0.00188 -0.00189
F31 0.00012 -0.00065 0.00027
F32 -0.04796 -0.02703 -0.07944
F33 -0.00078 -0.00247 -0.00219
F34 0.00698 0.00416 -0.00530
F35 0.00299 -0.00317 0.00071
F36 -0.00645 0.00423 -0.00132
Ti1 0.00175 0.00829 0.00142
Ti2 0.01035 0.00497 0.00184
Ti3 0.41746 0.00712 0.01194
Ti4 0.00151 0.00269 -0.00070
Ti5 -0.00564 0.00184 0.00032
Ti6 -0.00075 0.00658 -0.00911
Co1 -0.04557 -0.00024 0.01972
Sb1 0.00348 -0.00728 0.00293
Yb1 -0.00346 0.00322 0.00010
Au1 -0.02639 -0.00421 0.03482

Ti3 moved by -0.00137 0.01494 0.00004
F1 0.00560 0.10360 0.00969
F2 0.00118 0.00040 -0.00213
F3 0.00409 -0.00340 -0.00721
F4 0.00194 0.00339 0.00358
F5 0.00291 -0.00297 -0.00097
F6 -0.00473 0.00284 0.01520
F7 -0.00053 0.00274 0.00862
F8 -0.00053 -0.00018 -0.00241
F9 -0.00823 0.02053 0.01200
F10 0.01662 0.00825 -0.00350
F11 -0.00992 -0.00458 0.00301
F12 0.00274 -0.01544 -0.00443
F13 0.00115 0.00056 -0.00361
F14 -0.00594 -0.01762 -0.01015
F15 0.01015 -0.02080 -0.00156
F16 0.00123 -0.00320 -0.00637
F17 -0.00333 -0.00344 0.00502
F18 -0.01579 0.01690 -0.00061
F19 0.00980 0.00928 0.00885
F20 0.01089 -0.02066 0.00432
F21 -0.00264 -0.00947 0.01116
F22 -0.00046 -0.00260 -0.00455
F23 -0.02011 0.01804 0.01470
F24 0.00090 -0.00058 -0.00571
F25 0.01168 -0.01576 -0.00811
F26 0.00238 0.02042 0.00725
F27 0.00037 -0.00262 -0.00215
F28 0.02016 0.08606 -0.01806
F29 0.01121 0.00979 0.01113
F30 -0.00124 -0.00096 0.00096
F31 -0.01070 -0.01908 0.00119
F32 0.02506 0.03711 0.06006
F33 -0.00214 -0.00525 -0.00324
F34 0.00372 -0.00609 0.00282
F35 0.00791 -0.01507 -0.00863
F36 -0.00417 0.00176 -0.00463
Ti1 0.00268 0.01156 -0.00639
Ti2 0.00164 0.00775 0.01742
Ti3 0.03216 -0.35531 -0.03616
Ti4 -0.00603 0.00363 0.01222
Ti5 -0.05262 0.08764 -0.01242
Ti6 -0.03204 0.07993 -0.06851
Co1 -0.00046 -0.02346 0.00370
Sb1 -0.00054 -0.00834 -0.01784
Yb1 -0.00244 0.04808 0.02040
Au1 -0.00358 -0.02333 0.00605

Ti3 moved by 0.00137 -0.01494 -0.00004
F1 -0.00674 -0.09210 -0.01522
F2 0.00173 -0.00036 0.00177
F3 -0.00127 0.00205 0.00607
F4 0.00407 0.00902 0.00738
F5 -0.00303 0.00483 0.00414
F6 0.00087 -0.00082 -0.01046
F7 0.00047 -0.00302 -0.00047
F8 -0.00203 0.00016 -0.01116
F9 -0.00722 0.01690 0.00474
F10 0.01816 0.00845 -0.00929
F11 -0.01062 -0.00815 0.00083
F12 0.00249 -0.01623 -0.00665
F13 -0.00056 -0.00050 0.00287
F14 0.00917 0.01968 0.01337
F15 -0.00976 0.01851 -0.00097
F16 -0.00112 0.00200 0.01581
F17 -0.00205 -0.00523 0.00352
F18 0.00360 -0.01627 -0.00528
F19 -0.01100 -0.00440 -0.01554
F20 -0.01168 0.01830 -0.00531
F21 -0.00230 -0.00234 0.00231
F22 -0.00052 -0.00291 0.00152
F23 0.03416 -0.02045 -0.01612
F24 -0.00366 -0.00083 0.00711
F25 -0.01337 0.01820 0.00685
F26 -0.00257 -0.01994 -0.01097
F27 0.00099 0.00371 0.00130
F28 -0.01603 -0.09917 0.01967
F29 -0.01258 -0.01243 -0.01081
F30 -0.00183 -0.00169 0.00021
F31 0.01020 0.01752 -0.00233
F32 -0.02397 -0.03168 -0.05216
F33 0.00335 0.00351 0.00165
F34 0.01007 0.01444 -0.01359
F35 -0.00740 0.01204 0.00931
F36 -0.00425 0.00294 0.00005
Ti1 0.00146 0.00049 -0.00224
Ti2 0.00528 -0.00841 -0.02474
Ti3 -0.02992 0.35234 0.03595
Ti4 0.00009 -0.00928 -0.01746
Ti5 0.04499 -0.09533 0.02154
Ti6 0.03659 -0.07731 0.07175
Co1 -0.00187 0.02587 -0.00167
Sb1 0.00048 -0.00195 0.01186
Yb1 -0.00051 -0.03986 -0.01817
Au1 -0.00034 0.01972 -0.00095

Ti3 moved by -0.00211 -0.00605 0.01356
F1 -0.00435 -0.05680 0.01739
F2 0.00108 0.00007 -0.00549
F3 0.00152 -0.00395 -0.00023
F4 0.00060 0.00109 -0.00041
F5 0.00544 -0.00615 -0.00482
F6 -0.00422 0.01108 -0.00223
F7 -0.00522 0.00582 -0.01479
F8 -0.00304 0.00353 -0.01707
F9 -0.00819 0.02254 0.00302
F10 0.01948 0.01165 -0.01326
F11 -0.00393 -0.00143 -0.01143
F12 0.00320 -0.01718 -0.01231
F13 -0.00654 -0.01842 -0.01039
F14 0.01123 0.01465 0.01686
F15 -0.00837 0.01359 0.00554
F16 -0.00030 -0.00361 0.00815
F17 0.00690 -0.00755 -0.01395
F18 -0.07686 -0.00071 0.04836
F19 0.00103 0.02092 0.00088
F20 -0.00762 0.01251 -0.00374
F21 -0.00232 0.00052 -0.00222
F22 -0.00854 -0.02021 -0.01154
F23 -0.10209 0.00596 0.07965
F24 0.00273 -0.00147 -0.01141
F25 -0.01046 0.01259 0.00897
F26 0.04643 0.01646 0.09177
F27 0.00151 -0.00050 -0.00020
F28 -0.01200 -0.05489 0.03449
F29 0.00176 0.00923 -0.00230
F30 -0.00657 -0.00270 -0.00845
F31 0.00963 0.01397 0.00119
F32 0.06794 0.04115 0.16665
F33 -0.00500 -0.00777 -0.00739
F34 0.00779 0.00999 -0.00757
F35 -0.00849 0.00094 0.01557
F36 0.00010 -0.00494 -0.00672
Ti1 0.00094 0.00958 0.03223
Ti2 0.00352 0.02947 0.01328
Ti3 0.05556 0.11237 -0.51519
Ti4 -0.00049 0.01692 0.01994
Ti5 0.02329 -0.07265 -0.01930
Ti6 0.01758 -0.07155 0.02289
Co1 0.00382 -0.00571 0.04524
Sb1 -0.00068 -0.01963 0.04242
Yb1 -0.00219 -0.01788 -0.01931
Au1 -0.00563 -0.00090 0.04730

Ti3 moved by 0.00211 0.00605 -0.01356
F1 0.00364 0.05836 -0.01984
F2 0.00181 0.00001 0.00513
F3 0.00137 0.00266 -0.00103
F4 0.00539 0.01128 0.01132
F5 -0.00558 0.00803 0.00801
F6 0.00043 -0.00923 0.00681
F7 0.00514 -0.00602 0.02275
F8 0.00048 -0.00355 0.00350
F9 -0.00726 0.01488 0.01371
F10 0.01526 0.00505 0.00045
F11 -0.01654 -0.01126 0.01521
F12 0.00203 -0.01448 0.00120
F13 0.00716 0.01861 0.00968
F14 -0.00794 -0.01270 -0.01361
F15 0.00879 -0.01594 -0.00820
F16 0.00038 0.00240 0.00155
F17 -0.01231 -0.00107 0.02256
F18 0.07048 0.00030 -0.05606
F19 -0.00210 -0.01584 -0.00741
F20 0.00688 -0.01494 0.00268
F21 -0.00261 -0.01231 0.01569
F22 0.00750 0.01451 0.00846
F23 0.10896 -0.00631 -0.07850
F24 -0.00548 0.00006 0.01281
F25 0.00879 -0.01010 -0.01029
F26 -0.04192 -0.01378 -0.08971
F27 -0.00016 0.00158 -0.00069
F28 0.01586 0.05096 -0.03640
F29 -0.00323 -0.01200 0.00251
F30 0.00356 0.00007 0.00968
F31 -0.01014 -0.01552 -0.00240
F32 -0.07238 -0.04156 -0.16694
F33 0.00623 0.00606 0.00584
F34 0.00599 -0.00164 -0.00315
F35 0.00903 -0.00405 -0.01496
F36 -0.00845 0.00956 0.00212
Ti1 0.00320 0.00235 -0.04103
Ti2 0.00342 -0.02989 -0.02088
Ti3 -0.05134 -0.11219 0.51700
Ti4 -0.00547 -0.02267 -0.02503
Ti5 -0.03126 0.06540 0.02795
Ti6 -0.01289 0.07405 -0.01868
Co1 -0.00622 0.00810 -0.04283
Sb1 0.00064 0.00927 -0.04818
Yb1 -0.00098 0.02623 0.02185
Au1 0.00185 -0.00270 -0.04263

Ti4 moved by 0.01500 0.00004 0.00013
F1 0.00038 -0.00179 -0.00036
F2 0.05178 -0.01496 0.00946
F3 0.06527 -0.01105 -0.05324
F4 0.08109 0.12068 0.08089
F5 0.01069 -0.00593 -0.00277
F6 -0.00097 0.00006 0.00236
F7 -0.00016 0.00080 0.00426
F8 -0.00260 0.00005 -0.00668
F9 -0.00787 0.01899 0.00827
F10 0.01873 0.00916 -0.00647
F11 -0.01220 -0.00729 0.00075
F12 0.00190 -0.01091 -0.00351
F13 0.01533 0.01232 0.01052
F14 0.00563 -0.00100 0.00741
F15 0.00070 -0.00262 -0.00051
F16 0.00000 -0.00407 0.01190
F17 -0.01020 0.00144 0.01109
F18 -0.00231 0.00011 -0.00830
F19 -0.00027 0.00333 -0.00353
F20 0.00291 -0.01061 0.00424
F21 -0.00206 -0.00191 -0.00061
F22 0.00280 0.00144 0.00165
F23 0.00635 -0.00038 -0.00048
F24 0.06036 0.01229 -0.03521
F25 -0.00087 0.00149 -0.00011
F26 0.00055 0.00102 -0.00143
F27 0.05695 -0.04321 0.03574
F28 0.00179 0.00251 -0.00133
F29 -0.00366 -0.00497 -0.00059
F30 0.00637 0.00226 0.00388
F31 0.00062 0.00210 -0.00316
F32 0.00085 0.00402 0.00446
F33 -0.00960 -0.00797 -0.00409
F34 0.00710 0.00423 -0.00538
F35 -0.00278 -0.00168 -0.00333
F36 -0.01177 0.00528 -0.00114
Ti1 0.00013 -0.03123 0.03163
Ti2 0.01101 0.01230 -0.05213
Ti3 -0.00384 -0.00416 0.00075
Ti4 -0.38810 -0.08334 -0.03848
Ti5 -0.00739 -0.00615 0.00500
Ti6 -0.00248 0.00762 -0.00257
Co1 -0.00217 -0.00150 0.00351
Sb1 0.00385 -0.00819 -0.00364
Yb1 0.04621 0.02367 -0.00179
Au1 0.01194 0.01778 0.00310

Ti4 moved by -0.01500 -0.00004 -0.00013
F1 -0.00052 -0.00114 -0.00188
F2 -0.05138 0.01847 -0.01222
F3 -0.06692 0.00969 0.05805
F4 -0.07496 -0.11186 -0.07224
F5 -0.01084 0.00781 0.00597
F6 -0.00288 0.00192 0.00228
F7 0.00006 -0.00105 0.00388
F8 0.00002 -0.00006 -0.00690
F9 -0.00757 0.01842 0.00846
F10 0.01604 0.00754 -0.00634
F11 -0.00830 -0.00542 0.00308
F12 0.00333 -0.02059 -0.00751
F13 -0.01466 -0.01139 -0.01069
F14 -0.00203 0.00269 -0.00386
F15 -0.00010 -0.00038 -0.00223
F16 0.00009 0.00290 -0.00229
F17 0.00472 -0.01007 -0.00241
F18 -0.00826 0.00025 0.00157
F19 -0.00082 0.00162 -0.00312
F20 -0.00335 0.00807 -0.00541
F21 -0.00288 -0.00986 0.01402
F22 -0.00381 -0.00711 -0.00474
F23 0.00592 -0.00133 0.00007
F24 -0.06011 -0.01255 0.03198
F25 -0.00054 0.00120 -0.00154
F26 0.00032 -0.00021 -0.00070
F27 -0.05203 0.04021 -0.03234
F28 0.00163 -0.00172 -0.00101
F29 0.00221 0.00220 0.00081
F30 -0.00936 -0.00492 -0.00263
F31 -0.00070 -0.00344 0.00222
F32 -0.00017 -0.00042 0.00219
F33 0.01083 0.00626 0.00254
F34 0.00677 0.00414 -0.00545
F35 0.00335 -0.00155 0.00339
F36 0.00344 -0.00064 -0.00343
Ti1 0.00405 0.04320 -0.04042
Ti2 -0.00415 -0.01282 0.04454
Ti3 0.00528 0.00251 -0.00094
Ti4 0.38260 0.07991 0.03167
Ti5 -0.00069 -0.00107 0.00398
Ti6 0.00714 -0.00519 0.00658
Co1 -0.00014 0.00386 -0.00113
Sb1 -0.00391 -0.00216 -0.00229
Yb1 -0.05088 -0.01478 0.00477
Au1 -0.01583 -0.02109 0.00167

Ti4 moved by -0.00137 0.01494 0.00004
F1 0.00157 -0.01123 0.00335
F2 -0.05737 0.06887 -0.02689
F3 -0.00042 0.02558 0.00690
F4 0.11127 0.21228 0.12865
F5 -0.00967 0.00840 0.01332
F6 0.00201 -0.00932 -0.00087
F7 -0.00218 -0.00182 -0.00247
F8 -0.00064 -0.00919 -0.00577
F9 -0.00677 0.01094 0.00702
F10 0.01585 -0.00068 -0.00801
F11 -0.00842 -0.00985 -0.00552
F12 0.00655 -0.03095 -0.01611
F13 0.02062 0.04779 0.02155
F14 0.00668 0.00565 0.00937
F15 0.00167 -0.00762 0.00179
F16 -0.00024 0.00062 0.00792
F17 -0.00245 -0.01192 0.00790
F18 0.00204 -0.00106 -0.01536
F19 -0.00021 0.00313 -0.00295
F20 0.00354 -0.01952 0.01259
F21 -0.00286 -0.01743 0.02032
F22 0.00397 0.00606 -0.00287
F23 0.00950 -0.00071 -0.00504
F24 0.01612 0.02454 -0.01670
F25 -0.00305 0.00335 0.00390
F26 -0.00221 0.00050 -0.00747
F27 -0.03609 0.05912 -0.02513
F28 0.00024 0.00700 -0.00369
F29 -0.01255 -0.01922 -0.00436
F30 0.00041 -0.00994 0.00797
F31 -0.00578 -0.01125 0.00368
F32 -0.00245 -0.00113 -0.00790
F33 0.00996 0.00653 0.00905
F34 0.00535 0.00277 -0.00216
F35 -0.00217 0.00689 0.00506
F36 -0.00980 0.01024 -0.00384
Ti1 -0.00668 0.05481 -0.06446
Ti2 0.00742 -0.03357 -0.01592
Ti3 -0.00460 0.00533 0.02346
Ti4 -0.04448 -0.48558 -0.04177
Ti5 -0.00212 -0.01210 -0.00681
Ti6 0.00691 0.05003 -0.01096
Co1 -0.00133 -0.00218 0.01315
Sb1 -0.00100 0.03863 0.01597
Yb1 -0.01881 0.00255 -0.04147
Au1 0.01268 0.04468 0.02159

Ti4 moved by 0.00137 -0.01494 -0.00004
F1 -0.00172 0.00831 -0.00561
F2 0.05540 -0.06479 0.02298
F3 0.00459 -0.02657 -0.00955
F4 -0.11390 -0.20999 -0.12722
F5 0.00943 -0.00641 -0.01008
F6 -0.00583 0.01124 0.00544
F7 0.00209 0.00156 0.01064
F8 -0.00192 0.00918 -0.00779
F9 -0.00868 0.02645 0.00974
F10 0.01887 0.01738 -0.00477
F11 -0.01208 -0.00285 0.00941
F12 -0.00148 -0.00047 0.00521
F13 -0.01683 -0.04306 -0.01930
F14 -0.00301 -0.00396 -0.00569
F15 -0.00104 0.00455 -0.00458
F16 0.00031 -0.00180 0.00169
F17 -0.00295 0.00325 0.00073
F18 -0.01260 0.00142 0.00861
F19 -0.00086 0.00188 -0.00364
F20 -0.00385 0.01704 -0.01400
F21 -0.00208 0.00561 -0.00681
F22 -0.00502 -0.01177 -0.00025
F23 0.00276 -0.00100 0.00464
F24 -0.01967 -0.02651 0.01907
F25 0.00162 -0.00067 -0.00550
F26 0.00310 0.00031 0.00536
F27 0.04151 -0.06074 0.02817
F28 0.00317 -0.00614 0.00136
F29 0.01106 0.01648 0.00457
F30 -0.00333 0.00725 -0.00661
F31 0.00561 0.00980 -0.00464
F32 0.00315 0.00474 0.01448
F33 -0.00866 -0.00815 -0.01057
F34 0.00849 0.00558 -0.00861
F35 0.00269 -0.01008 -0.00486
F36 0.00146 -0.00561 -0.00078
Ti1 0.01058 -0.04270 0.05512
Ti2 -0.00052 0.03288 0.00877
Ti3 0.00603 -0.00706 -0.02360
Ti4 0.04447 0.48363 0.04345
Ti5 -0.00593 0.00481 0.01550
Ti6 -0.00217 -0.04758 0.01521
Co1 -0.00097 0.00455 -0.01085
Sb1 0.00097 -0.04907 -0.02205
Yb1 0.01410 0.00704 0.04382
Au1 -0.01637 -0.04794 -0.01662

Ti4 moved by -0.00211 -0.00605 0.01356
F1 -0.00144 0.00442 -0.00707
F2 0.04040 -0.03609 0.04109
F3 -0.07700 -0.00077 0.09186
F4 0.01857 0.02844 0.04637
F5 -0.00407 0.01087 -0.00639
F6 -0.00547 0.00840 0.00803
F7 -0.00047 -0.00140 0.00181
F8 0.00034 0.00052 -0.00036
F9 -0.00805 0.02155 0.00835
F10 0.01714 0.00957 -0.00404
F11 -0.01057 -0.00822 0.00200
F12 0.00359 -0.02151 -0.00086
F13 -0.00580 -0.01791 0.01098
F14 -0.00957 -0.00237 -0.01909
F15 -0.00349 0.00803 -0.00532
F16 0.00151 0.00584 -0.01737
F17 -0.01397 0.00557 0.02007
F18 -0.00548 -0.00085 -0.00372
F19 -0.00452 -0.00609 -0.01242
F20 -0.00581 0.01905 -0.00359
F21 -0.00196 0.00552 -0.00462
F22 -0.00673 -0.01635 -0.01229
F23 0.01042 -0.00256 -0.00682
F24 -0.07636 -0.02691 0.08220
F25 0.00236 0.00139 -0.01144
F26 -0.00355 -0.00264 -0.00998
F27 0.05744 -0.05531 0.06299
F28 0.00300 -0.00745 -0.00359
F29 0.00537 0.00768 0.00345
F30 0.00299 0.00783 0.00591
F31 0.00860 0.01347 -0.00294
F32 -0.00058 -0.00260 -0.00020
F33 0.00494 0.00834 -0.00640
F34 0.01267 0.00992 -0.01679
F35 0.00742 -0.00608 -0.01693
F36 -0.00045 -0.00253 -0.00972
Ti1 0.00947 -0.06111 0.01401
Ti2 -0.00795 -0.00626 0.08755
Ti3 0.00171 0.01038 0.01833
Ti4 0.05412 0.16625 -0.42599
Ti5 -0.00575 0.00333 0.05169
Ti6 0.00096 -0.03920 0.00635
Co1 0.00153 0.01446 0.01415
Sb1 -0.00096 -0.00391 -0.01227
Yb1 -0.00634 -0.03989 0.06113
Au1 0.00182 -0.00279 -0.01813

Ti4 moved by 0.00211 0.00605 -0.01356
F1 0.00128 -0.00726 0.00482
F2 -0.04063 0.03912 -0.04273
F3 0.07219 -0.00019 -0.08637
F4 -0.01126 -0.01382 -0.03307
F5 0.00397 -0.00907 0.00959
F6 0.00159 -0.00637 -0.00336
F7 0.00036 0.00117 0.00627
F8 -0.00289 -0.00057 -0.01319
F9 -0.00741 0.01586 0.00839
F10 0.01763 0.00710 -0.00878
F11 -0.00991 -0.00449 0.00177
F12 0.00165 -0.01016 -0.01028
F13 0.00570 0.01656 -0.01213
F14 0.01290 0.00433 0.02229
F15 0.00391 -0.01041 0.00269
F16 -0.00142 -0.00703 0.02698
F17 0.00854 -0.01419 -0.01146
F18 -0.00513 0.00122 -0.00297
F19 0.00341 0.01102 0.00581
F20 0.00515 -0.02132 0.00256
F21 -0.00298 -0.01734 0.01807
F22 0.00571 0.01076 0.00924
F23 0.00185 0.00088 0.00644
F24 0.08213 0.02719 -0.08957
F25 -0.00404 0.00113 0.01012
F26 0.00444 0.00344 0.00789
F27 -0.05139 0.05328 -0.06140
F28 0.00042 0.00826 0.00126
F29 -0.00680 -0.01040 -0.00320
F30 -0.00597 -0.01050 -0.00472
F31 -0.00910 -0.01499 0.00176
F32 0.00129 0.00623 0.00691
F33 -0.00376 -0.01009 0.00484
F34 0.00117 -0.00158 0.00602
F35 -0.00692 0.00295 0.01749
F36 -0.00793 0.00720 0.00511
Ti1 -0.00550 0.07328 -0.02260
Ti2 0.01513 0.00570 -0.09549
Ti3 -0.00027 -0.01218 -0.01865
Ti4 -0.06302 -0.17460 0.42009
Ti5 -0.00219 -0.01040 -0.04281
Ti6 0.00383 0.04134 -0.00248
Co1 -0.00386 -0.01217 -0.01176
Sb1 0.00088 -0.00622 0.00645
Yb1 0.00297 0.04819 -0.05862
Au1 -0.00571 -0.00084 0.02279

Ti5 moved by 0.01500 0.00004 0.00013
F1 -0.00093 0.00678 -0.00392
F2 0.00190 -0.00040 0.00027
F3 -0.00263 -0.00089 -0.00293
F4 0.00319 0.00602 0.00554
F5 -0.00099 0.00074 0.00231
F6 -0.00203 0.00185 0.00227
F7 -0.00387 0.00152 0.00261
F8 -0.00111 0.00073 -0.00626
F9 -0.00751 0.02301 0.01184
F10 0.01656 0.00877 -0.00641
F11 -0.00710 -0.00557 -0.00236
F12 0.00288 -0.01582 -0.00576
F13 0.00068 -0.00155 0.00059
F14 0.04128 0.02189 0.03649
F15 -0.00467 -0.00238 -0.00238
F16 0.00054 -0.00258 0.00627
F17 -0.00245 -0.00448 0.00421
F18 0.00022 0.00047 -0.00681
F19 0.06116 0.05273 0.04623
F20 -0.00366 0.00098 -0.00028
F21 -0.00344 -0.00331 0.00336
F22 -0.00175 -0.00463 -0.00174
F23 -0.00256 -0.00046 0.00575
F24 -0.00186 -0.00114 0.00209
F25 0.08695 -0.08606 0.00323
F26 0.00783 0.00182 0.00651
F27 0.00420 0.00086 0.00311
F28 0.03530 0.00326 -0.00221
F29 -0.00043 -0.00065 -0.00002
F30 -0.00201 -0.00151 0.00071
F31 0.00520 0.00247 0.00210
F32 -0.00300 0.00359 -0.00199
F33 0.00181 -0.00160 0.00027
F34 0.13796 0.09774 -0.15061
F35 0.02100 0.02125 -0.01956
F36 -0.00353 0.00163 -0.00201
Ti1 0.00195 0.00392 -0.00410
Ti2 0.00383 0.00503 -0.00717
Ti3 0.00225 -0.04954 0.00819
Ti4 -0.00633 -0.00137 -0.00404
Ti5 -0.43790 -0.07524 0.09184
Ti6 0.00032 -0.00260 0.00515
Co1 0.00332 0.02326 0.00777
Sb1 -0.00117 -0.01232 -0.00284
Yb1 0.06199 -0.01641 -0.02836
Au1 -0.00142 0.00023 0.00313

Ti5 moved by -0.01500 -0.00004 -0.00013
F1 0.00077 -0.00962 0.00165
F2 0.00102 0.00043 -0.00061
F3 0.00559 0.00000 0.00163
F4 0.00282 0.00642 0.00543
F5 0.00085 0.00114 0.00088
F6 -0.00183 0.00014 0.00238
F7 0.00378 -0.00179 0.00553
F8 -0.00145 -0.00075 -0.00730
F9 -0.00795 0.01439 0.00491
F10 0.01818 0.00792 -0.00638
F11 -0.01340 -0.00712 0.00624
F12 0.00234 -0.01580 -0.00531
F13 -0.00004 0.00173 -0.00129
F14 -0.03997 -0.02246 -0.03672
F15 0.00524 -0.00056 -0.00034
F16 -0.00047 0.00137 0.00341
F17 -0.00298 -0.00416 0.00439
F18 -0.01077 -0.00012 0.00008
F19 -0.06077 -0.04457 -0.04998
F20 0.00321 -0.00355 -0.00089
F21 -0.00148 -0.00851 0.01008
F22 0.00075 -0.00101 -0.00133
F23 0.01481 -0.00125 -0.00618
F24 -0.00091 -0.00027 -0.00063
F25 -0.08419 0.08231 -0.00551
F26 -0.00699 -0.00099 -0.00866
F27 -0.00277 -0.00019 -0.00362
F28 -0.03345 -0.00003 -0.00056
F29 -0.00103 -0.00212 0.00023
F30 -0.00103 -0.00114 0.00049
F31 -0.00528 -0.00379 -0.00302
F32 0.00367 -0.00001 0.00861
F33 -0.00057 -0.00012 -0.00183
F34 -0.12716 -0.09412 0.14728
F35 -0.01941 -0.02380 0.01764
F36 -0.00485 0.00303 -0.00258
Ti1 0.00217 0.00810 -0.00466
Ti2 0.00315 -0.00552 -0.00042
Ti3 -0.00075 0.04795 -0.00833
Ti4 0.00035 -0.00434 -0.00123
Ti5 0.43019 0.07550 -0.08584
Ti6 0.00438 0.00493 -0.00116
Co1 -0.00571 -0.02108 -0.00547
Sb1 0.00114 0.00201 -0.00316
Yb1 -0.06671 0.02511 0.03052
Au1 -0.00243 -0.00371 0.00164

Ti5 moved by -0.00137 0.01494 0.00004
F1 0.00403 -0.03004 0.01036
F2 0.00144 0.00051 0.00097
F3 0.00467 0.00753 -0.00808
F4 0.00283 0.00545 0.00417
F5 0.00000 -0.00008 0.00476
F6 0.00142 -0.00705 -0.00144
F7 -0.00395 0.00148 -0.00769
F8 -0.00157 0.00057 -0.00921
F9 -0.00788 0.02529 0.00874
F10 0.01765 0.01012 -0.00868
F11 -0.00566 -0.00496 -0.00702
F12 0.00334 -0.01835 -0.00916
F13 0.00298 0.00607 0.00377
F14 0.00761 0.03116 0.01100
F15 0.00757 -0.01605 -0.01166
F16 -0.00165 -0.00913 0.01511
F17 -0.00585 -0.00272 0.00983
F18 -0.01493 -0.00691 0.01134
F19 0.06740 0.10968 0.07541
F20 0.00265 -0.00795 -0.00393
F21 -0.00241 -0.00483 0.01252
F22 -0.00674 -0.01519 -0.00548
F23 0.00795 -0.01047 -0.00068
F24 -0.00160 -0.00140 0.00231
F25 -0.08394 0.13705 -0.01693
F26 -0.00036 -0.01177 -0.00379
F27 -0.00368 0.00598 -0.00649
F28 -0.03628 0.03372 -0.00266
F29 -0.00695 -0.01204 -0.00228
F30 0.00085 -0.00012 0.00379
F31 -0.00927 -0.01466 -0.00875
F32 0.00597 -0.00306 0.01746
F33 0.00132 -0.00257 0.00223
F34 0.09967 0.09372 -0.11117
F35 -0.00581 0.04379 0.00302
F36 -0.00052 -0.00316 -0.00256
Ti1 0.00176 0.00232 -0.02216
Ti2 0.00550 0.02507 -0.01632
Ti3 -0.00484 0.09504 -0.03739
Ti4 -0.00525 -0.01178 0.00108
Ti5 -0.04072 -0.48740 -0.00623
Ti6 0.00291 0.04662 0.01324
Co1 0.00620 0.02836 0.02554
Sb1 -0.00140 -0.01401 0.01886
Yb1 -0.00415 -0.01738 0.06572
Au1 -0.00031 0.00360 -0.01146

Ti5 moved by 0.00137 -0.01494 -0.00004
F1 -0.00417 0.02710 -0.01254
F2 0.00145 -0.00042 -0.00135
F3 -0.00177 -0.00877 0.00674
F4 0.00317 0.00695 0.00675
F5 -0.00011 0.00191 -0.00162
F6 -0.00527 0.00902 0.00609
F7 0.00382 -0.00169 0.01574
F8 -0.00099 -0.00059 -0.00435
F9 -0.00757 0.01218 0.00805
F10 0.01709 0.00659 -0.00412
F11 -0.01477 -0.00770 0.01079
F12 0.00189 -0.01329 -0.00194
F13 -0.00231 -0.00580 -0.00445
F14 -0.00503 -0.02940 -0.00858
F15 -0.00710 0.01352 0.00908
F16 0.00176 0.00798 -0.00556
F17 0.00041 -0.00592 -0.00120
F18 0.00433 0.00721 -0.01795
F19 -0.06392 -0.10143 -0.07708
F20 -0.00331 0.00542 0.00290
F21 -0.00254 -0.00705 0.00098
F22 0.00570 0.00949 0.00235
F23 0.00424 0.00873 0.00032
F24 -0.00113 0.00001 -0.00098
F25 0.09174 -0.14385 0.01450
F26 0.00127 0.01250 0.00174
F27 0.00500 -0.00489 0.00554
F28 0.03501 -0.02712 -0.00112
F29 0.00546 0.00922 0.00250
F30 -0.00388 -0.00252 -0.00258
F31 0.00871 0.01301 0.00764
F32 -0.00523 0.00667 -0.01074
F33 -0.00012 0.00080 -0.00384
F34 -0.08792 -0.08379 0.10276
F35 0.00589 -0.04708 -0.00149
F36 -0.00786 0.00781 -0.00206
Ti1 0.00239 0.00976 0.01338
Ti2 0.00146 -0.02549 0.00899
Ti3 0.00603 -0.09613 0.03677
Ti4 -0.00076 0.00591 -0.00606
Ti5 0.02637 0.47849 0.01038
Ti6 0.00180 -0.04409 -0.00945
Co1 -0.00840 -0.02596 -0.02299
Sb1 0.00131 0.00358 -0.02474
Yb1 0.00139 0.02627 -0.06330
Au1 -0.00354 -0.00713 0.01613

Ti5 moved by -0.00211 -0.00605 0.01356
F1 -0.00078 0.00425 -0.00089
F2 -0.00259 0.01147 -0.01134
F3 0.00968 0.00056 -0.01553
F4 0.00123 0.00281 -0.00006
F5 -0.00093 0.00495 -0.00219
F6 -0.00082 -0.00035 -0.00089
F7 0.00175 -0.00512 0.00372
F8 -0.00264 -0.00129 -0.01414
F9 -0.00531 0.00962 -0.00202
F10 0.01875 0.00624 -0.01027
F11 -0.01114 -0.01013 0.00062
F12 0.00323 -0.01937 -0.00906
F13 -0.00003 0.00311 -0.00658
F14 0.03006 0.01034 0.06845
F15 0.00069 -0.00714 0.00382
F16 0.00064 0.00658 0.00067
F17 0.00432 -0.00594 -0.00884
F18 -0.00503 0.00604 -0.00606
F19 0.01120 0.00764 0.03782
F20 0.00341 -0.00802 -0.00323
F21 -0.00280 0.00581 -0.01291
F22 0.00165 0.00100 -0.00065
F23 -0.00164 0.00146 0.00962
F24 0.00388 0.00248 -0.01336
F25 0.00044 -0.02796 0.04488
F26 0.00756 0.00304 0.01139
F27 -0.00601 0.00178 -0.01493
F28 0.02225 -0.02508 0.02336
F29 -0.00151 -0.00175 -0.00137
F30 -0.00614 -0.00102 -0.00741
F31 -0.00390 -0.00691 0.00078
F32 0.00058 0.00750 0.00384
F33 0.00065 0.00478 -0.00516
F34 -0.20312 -0.15715 0.25482
F35 -0.02542 -0.05077 0.05999
F36 -0.00650 0.00539 -0.00330
Ti1 0.00230 -0.01293 0.03998
Ti2 0.00247 -0.02238 0.01141
Ti3 0.00660 -0.04595 -0.01618
Ti4 -0.00139 -0.00984 0.03906
Ti5 0.17918 0.21175 -0.49242
Ti6 0.00330 0.00886 0.00394
Co1 -0.00142 0.01439 -0.00932
Sb1 -0.00336 0.01656 0.02033
Yb1 -0.01799 0.07012 0.01106
Au1 -0.00535 -0.00941 0.01858

Ti5 moved by 0.00211 0.00605 -0.01356
F1 0.00061 -0.00707 -0.00139
F2 0.00548 -0.01137 0.01096
F3 -0.00678 -0.00181 0.01433
F4 0.00479 0.00963 0.01103
F5 0.00077 -0.00301 0.00539
F6 -0.00304 0.00232 0.00550
F7 -0.00177 0.00486 0.00450
F8 0.00007 0.00125 0.00055
F9 -0.01011 0.02765 0.01864
F10 0.01603 0.01044 -0.00254
F11 -0.00945 -0.00260 0.00330
F12 0.00199 -0.01229 -0.00201
F13 0.00067 -0.00294 0.00593
F14 -0.02785 -0.00940 -0.06531
F15 -0.00022 0.00473 -0.00653
F16 -0.00056 -0.00773 0.00902
F17 -0.00973 -0.00271 0.01741
F18 -0.00545 -0.00573 -0.00073
F19 -0.01258 -0.00276 -0.04495
F20 -0.00416 0.00560 0.00219
F21 -0.00220 -0.01757 0.02621
F22 -0.00264 -0.00651 -0.00238
F23 0.01397 -0.00306 -0.01003
F24 -0.00664 -0.00387 0.01480
F25 -0.00265 0.03119 -0.04656
F26 -0.00668 -0.00220 -0.01354
F27 0.00732 -0.00061 0.01409
F28 -0.01991 0.02691 -0.02541
F29 0.00001 -0.00107 0.00155
F30 0.00309 -0.00162 0.00860
F31 0.00331 0.00528 -0.00205
F32 0.00009 -0.00392 0.00272
F33 0.00060 -0.00642 0.00358
F34 0.19913 0.15368 -0.24870
F35 0.03137 0.04997 -0.06637
F36 -0.00190 -0.00070 -0.00128
Ti1 0.00187 0.02481 -0.04856
Ti2 0.00444 0.02165 -0.01902
Ti3 -0.00531 0.04405 0.01637
Ti4 -0.00461 0.00398 -0.04435
Ti5 -0.17186 -0.20900 0.49179
Ti6 0.00152 -0.00644 0.00012
Co1 -0.00100 -0.01244 0.01144
Sb1 0.00329 -0.02662 -0.02632
Yb1 0.01515 -0.06245 -0.00820
Au1 0.00151 0.00598 -0.01376

Ti6 moved by 0.01500 0.00004 0.00013
F1 0.01572 0.01042 0.00228
F2 0.00165 -0.00026 -0.00043
F3 0.00108 0.00049 0.00063
F4 0.00383 0.00749 0.00446
F5 0.00046 0.00041 0.00129
F6 0.06959 -0.07108 -0.08966
F7 -0.00030 -0.00027 0.00425
F8 -0.00632 0.00088 -0.01062
F9 -0.00830 0.01879 0.00777
F10 0.01526 0.00744 -0.00271
F11 -0.00974 -0.00608 0.00097
F12 0.00157 -0.01592 -0.00525
F13 -0.00294 -0.00529 -0.00293
F14 0.00563 0.00394 0.00168
F15 0.04018 -0.02156 -0.06156
F16 0.00119 -0.00124 0.00477
F17 0.00257 -0.00438 -0.00204
F18 -0.01538 0.00003 0.00637
F19 -0.00051 0.00286 -0.00336
F20 0.04085 -0.04944 0.04005
F21 -0.00237 -0.00493 0.00599
F22 -0.00083 -0.00382 -0.00195
F23 0.00896 0.00063 -0.00177
F24 -0.00095 -0.00097 0.00012
F25 -0.00324 -0.00145 -0.00330
F26 -0.00138 0.00173 -0.00270
F27 0.00374 -0.00734 0.00557
F28 0.00079 0.00470 -0.00193
F29 0.07343 0.02744 0.00262
F30 -0.00157 -0.00036 0.00054
F31 0.08478 0.04417 0.01884
F32 0.00528 0.00389 0.00822
F33 0.00030 -0.00122 -0.00124
F34 0.00761 0.00486 -0.00596
F35 -0.00063 -0.00082 0.00162
F36 -0.00396 0.00186 -0.00253
Ti1 -0.00074 0.00494 -0.00214
Ti2 0.00283 0.00161 -0.00276
Ti3 0.00406 -0.03521 0.00185
Ti4 -0.00787 0.00130 -0.00321
Ti5 -0.00608 -0.00289 0.00551
Ti6 -0.40559 0.06451 0.06619
Co1 -0.00095 0.00147 0.00265
Sb1 0.00761 -0.00465 -0.00397
Yb1 0.06197 -0.00398 -0.00066
Au1 0.01869 0.02730 0.01847

Ti6 moved by -0.01500 -0.00004 -0.00013
F1 -0.01600 -0.01341 -0.00461
F2 0.00126 0.00030 0.00006
F3 0.00190 -0.00137 -0.00199
F4 0.00218 0.00493 0.00647
F5 -0.00059 0.00145 0.00188
F6 -0.07243 0.06976 0.09059
F7 0.00019 0.00002 0.00388
F8 0.00378 -0.00092 -0.00287
F9 -0.00714 0.01863 0.00897
F10 0.01952 0.00926 -0.01010
F11 -0.01074 -0.00663 0.00287
F12 0.00366 -0.01573 -0.00582
F13 0.00354 0.00534 0.00219
F14 -0.00202 -0.00228 0.00190
F15 -0.04085 0.02048 0.06180
F16 -0.00111 0.00004 0.00489
F17 -0.00799 -0.00426 0.01062
F18 0.00485 0.00035 -0.01306
F19 -0.00058 0.00208 -0.00328
F20 -0.04119 0.04853 -0.04213
F21 -0.00257 -0.00688 0.00748
F22 -0.00018 -0.00183 -0.00112
F23 0.00325 -0.00235 0.00141
F24 -0.00180 -0.00044 0.00129
F25 0.00187 0.00404 0.00164
F26 0.00230 -0.00091 0.00064
F27 -0.00227 0.00793 -0.00606
F28 0.00265 -0.00398 -0.00037
F29 -0.08224 -0.03626 -0.00412
F30 -0.00148 -0.00229 0.00062
F31 -0.07596 -0.03842 -0.01752
F32 -0.00461 -0.00027 -0.00157
F33 0.00091 -0.00052 -0.00034
F34 0.00626 0.00350 -0.00486
F35 0.00117 -0.00243 -0.00148
F36 -0.00443 0.00280 -0.00206
Ti1 0.00490 0.00709 -0.00654
Ti2 0.00413 -0.00209 -0.00474
Ti3 -0.00270 0.03371 -0.00220
Ti4 0.00181 -0.00699 -0.00195
Ti5 -0.00203 -0.00418 0.00339
Ti6 0.40903 -0.06370 -0.06076
Co1 -0.00136 0.00086 -0.00032
Sb1 -0.00776 -0.00566 -0.00202
Yb1 -0.06635 0.01379 0.00323
Au1 -0.02277 -0.03106 -0.01389

Ti6 moved by -0.00137 0.01494 0.00004
F1 -0.01243 0.01137 -0.02226
F2 0.00526 -0.01128 0.00492
F3 -0.00675 -0.01554 0.01019
F4 0.00016 -0.00146 0.00825
F5 0.00219 -0.00255 -0.00080
F6 -0.09791 0.12960 0.12869
F7 0.00095 -0.00041 0.00594
F8 0.00076 0.00815 -0.00841
F9 -0.00733 0.01872 0.00695
F10 0.01939 0.01226 -0.00980
F11 -0.01114 -0.00604 0.00376
F12 0.00186 -0.01049 -0.00140
F13 -0.00937 -0.02335 -0.00782
F14 -0.01007 -0.01674 -0.01446
F15 -0.03252 0.03625 0.03948
F16 -0.00036 0.00295 0.00190
F17 0.00442 -0.00958 -0.00958
F18 -0.00512 -0.00807 0.00067
F19 -0.00479 -0.01049 -0.01012
F20 -0.05363 0.12354 -0.08913
F21 -0.00243 -0.00397 0.00232
F22 0.00128 0.00078 0.00129
F23 -0.00223 -0.00693 0.01130
F24 -0.00473 -0.00419 0.00741
F25 0.00791 -0.01044 -0.01271
F26 0.00740 -0.00331 0.01194
F27 0.01029 -0.01689 0.01519
F28 0.00924 -0.03085 0.00565
F29 0.05269 0.05417 0.01294
F30 -0.00531 -0.00464 -0.00549
F31 0.06148 0.06010 0.01824
F32 0.00092 -0.00893 0.00731
F33 -0.00197 -0.00404 -0.00311
F34 0.00864 0.00292 -0.01045
F35 0.00616 -0.01740 -0.00699
F36 -0.00484 0.00332 -0.00084
Ti1 0.00078 0.02012 0.01502
Ti2 0.00300 -0.00295 -0.00558
Ti3 -0.00475 0.08029 -0.04630
Ti4 0.00388 0.04624 -0.02384
Ti5 -0.00790 0.04124 0.03219
Ti6 0.10650 -0.53808 -0.09153
Co1 -0.00159 0.00729 -0.00903
Sb1 -0.00344 -0.01872 -0.00463
Yb1 -0.03048 0.08972 0.01940
Au1 0.00594 0.03837 0.02334

Ti6 moved by 0.00137 -0.01494 -0.00004
F1 0.01372 -0.01702 0.02346
F2 -0.00234 0.01131 -0.00526
F3 0.00972 0.01459 -0.01151
F4 0.00583 0.01383 0.00272
F5 -0.00234 0.00443 0.00401
F6 0.09968 -0.13074 -0.13179
F7 -0.00106 0.00016 0.00218
F8 -0.00330 -0.00815 -0.00517
F9 -0.00811 0.01868 0.00977
F10 0.01536 0.00443 -0.00303
F11 -0.00933 -0.00665 0.00005
F12 0.00336 -0.02111 -0.00968
F13 0.00999 0.02348 0.00713
F14 0.01365 0.01833 0.01790
F15 0.03141 -0.03849 -0.04041
F16 0.00044 -0.00417 0.00783
F17 -0.00983 0.00094 0.01820
F18 -0.00546 0.00843 -0.00738
F19 0.00370 0.01545 0.00348
F20 0.04795 -0.11808 0.08050
F21 -0.00251 -0.00785 0.01117
F22 -0.00230 -0.00644 -0.00436
F23 0.01447 0.00522 -0.01170
F24 0.00196 0.00278 -0.00593
F25 -0.00933 0.01314 0.01104
F26 -0.00651 0.00410 -0.01403
F27 -0.00890 0.01753 -0.01571
F28 -0.00583 0.03160 -0.00799
F29 -0.05753 -0.05811 -0.01345
F30 0.00228 0.00200 0.00672
F31 -0.05835 -0.06048 -0.01854
F32 -0.00028 0.01260 -0.00082
F33 0.00321 0.00232 0.00156
F34 0.00522 0.00546 -0.00038
F35 -0.00559 0.01416 0.00706
F36 -0.00353 0.00133 -0.00373
Ti1 0.00335 -0.00810 -0.02385
Ti2 0.00396 0.00249 -0.00210
Ti3 0.00636 -0.08197 0.04648
Ti4 -0.00982 -0.05183 0.01853
Ti5 -0.00009 -0.04843 -0.02314
Ti6 -0.10119 0.53765 0.10517
Co1 -0.00073 -0.00494 0.01137
Sb1 0.00334 0.00838 -0.00121
Yb1 0.02516 -0.08047 -0.01643
Au1 -0.00986 -0.04179 -0.01867

Ti6 moved by -0.00211 -0.00605 0.01356
F1 0.01684 -0.01341 0.06552
F2 -0.00035 0.00469 -0.00342
F3 0.00139 0.00746 0.00043
F4 0.00624 0.01542 0.00490
F5 0.00296 -0.00261 -0.00295
F6 -0.06104 0.05635 0.09547
F7 -0.00328 0.00297 -0.00554
F8 -0.00412 -0.00196 -0.01751
F9 -0.00652 0.01583 0.00310
F10 0.01982 0.00779 -0.01447
F11 -0.00613 -0.00306 -0.00671
F12 0.00305 -0.01370 -0.01159
F13 0.00477 0.00990 0.00394
F14 0.00454 0.00140 0.01027
F15 -0.04233 0.01107 0.09078
F16 0.00084 0.00092 -0.01097
F17 -0.00446 -0.00696 0.00563
F18 -0.01608 0.00590 0.00822
F19 -0.00065 0.00505 -0.00434
F20 0.02906 -0.08756 0.10934
F21 -0.00257 -0.00693 0.00438
F22 -0.00078 -0.00258 -0.00566
F23 0.01198 0.00683 -0.00914
F24 0.00237 0.00222 -0.00907
F25 -0.00104 -0.00008 0.00419
F26 -0.00524 0.00541 -0.01089
F27 -0.00002 0.00942 -0.00132
F28 -0.00265 0.01892 -0.00526
F29 -0.02072 -0.01604 0.01417
F30 -0.00300 -0.00357 -0.00139
F31 -0.01766 -0.01762 0.01619
F32 0.00432 0.00990 0.01535
F33 -0.00278 -0.00495 -0.00516
F34 0.00673 0.00374 -0.00613
F35 -0.00343 0.00416 0.00530
F36 -0.00563 0.00362 -0.00564
Ti1 0.00453 0.01336 0.00805
Ti2 0.00303 -0.00053 0.02663
Ti3 0.01289 -0.09102 0.01255
Ti4 -0.00901 -0.03567 0.00457
Ti5 0.00070 -0.01138 -0.00004
Ti6 0.09493 0.12322 -0.34600
Co1 -0.00029 -0.00668 0.01889
Sb1 -0.00397 -0.00844 0.03700
Yb1 0.00126 -0.00787 -0.06047
Au1 -0.00854 -0.00288 -0.02117

Ti6 moved by 0.00211 0.00605 -0.01356
F1 -0.01421 0.00551 -0.06222
F2 0.00326 -0.00464 0.00303
F3 0.00165 -0.00830 -0.00186
F4 -0.00026 -0.00308 0.00601
F5 -0.00304 0.00441 0.00607
F6 0.05890 -0.05718 -0.09186
F7 0.00316 -0.00320 0.01364
F8 0.00165 0.00199 0.00395
F9 -0.00893 0.02159 0.01362
F10 0.01491 0.00896 0.00166
F11 -0.01432 -0.00962 0.01051
F12 0.00216 -0.01793 0.00051
F13 -0.00417 -0.00979 -0.00468
F14 -0.00090 0.00033 -0.00662
F15 0.04084 -0.01157 -0.09225
F16 -0.00075 -0.00213 0.02040
F17 -0.00090 -0.00171 0.00285
F18 0.00537 -0.00549 -0.01475
F19 -0.00042 -0.00003 -0.00226
F20 -0.03466 0.09345 -0.11528
F21 -0.00237 -0.00487 0.00907
F22 -0.00023 -0.00307 0.00256
F23 0.00023 -0.00841 0.00875
F24 -0.00509 -0.00362 0.01039
F25 -0.00037 0.00275 -0.00574
F26 0.00613 -0.00452 0.00883
F27 0.00137 -0.00872 0.00068
F28 0.00605 -0.01803 0.00294
F29 0.02008 0.01403 -0.01391
F30 -0.00008 0.00090 0.00252
F31 0.01659 0.01550 -0.01680
F32 -0.00359 -0.00622 -0.00856
F33 0.00395 0.00316 0.00353
F34 0.00711 0.00460 -0.00464
F35 0.00392 -0.00733 -0.00511
F36 -0.00276 0.00104 0.00103
Ti1 -0.00037 -0.00125 -0.01658
Ti2 0.00392 0.00009 -0.03383
Ti3 -0.01118 0.08827 -0.01291
Ti4 0.00301 0.03006 -0.00953
Ti5 -0.00872 0.00410 0.00877
Ti6 -0.08743 -0.12345 0.34866
Co1 -0.00203 0.00894 -0.01651
Sb1 0.00389 -0.00196 -0.04290
Yb1 -0.00605 0.01667 0.06290
Au1 0.00470 -0.00023 0.02592

Co1 moved by 0.01500 0.00004 0.00013
F1 -0.00226 -0.00031 -0.00221
F2 0.00137 0.00041 -0.00075
F3 0.00191 -0.00032 -0.00139
F4 0.00342 0.00663 0.00547
F5 0.00048 -0.00067 0.00095
F6 -0.00182 0.00097 0.00185
F7 0.03434 -0.01690 0.00774
F8 -0.00275 -0.00077 -0.00589
F9 -0.01206 0.01995 0.00732
F10 0.01913 0.00999 -0.00981
F11 -0.00237 -0.00015 -0.02583
F12 -0.00111 -0.01645 -0.00860
F13 0.00010 -0.00044 -0.00091
F14 0.00111 0.00019 0.00092
F15 0.00034 -0.00162 -0.00132
F16 -0.00116 -0.00167 0.00628
F17 -0.00204 -0.00449 0.00314
F18 -0.00513 0.00018 -0.00551
F19 0.00303 0.00548 -0.00297
F20 -0.00027 -0.00117 -0.00079
F21 -0.00226 -0.00555 0.00669
F22 0.00707 0.01241 0.00711
F23 0.00989 0.00891 -0.01714
F24 -0.00119 -0.00092 -0.00122
F25 -0.00021 0.00044 -0.00116
F26 0.03039 -0.01916 0.01133
F27 0.00049 0.00043 -0.00093
F28 -0.00183 -0.00082 -0.00173
F29 -0.00070 -0.00128 0.00008
F30 -0.00182 -0.00133 0.00005
F31 -0.00007 -0.00070 -0.00062
F32 -0.00237 0.00099 -0.00013
F33 -0.00043 -0.00199 -0.00158
F34 0.00563 0.00336 -0.00423
F35 0.00063 -0.00193 -0.00077
F36 -0.01276 0.00916 -0.00146
Ti1 0.00159 0.00624 -0.00223
Ti2 0.02319 0.01176 0.00021
Ti3 0.04473 0.00386 0.01458
Ti4 -0.00404 -0.00305 0.00032
Ti5 0.00064 0.00445 0.00848
Ti6 0.00254 0.00073 0.00294
Co1 -0.16792 -0.02354 -0.00741
Sb1 0.03921 -0.00441 0.01452
Yb1 -0.00233 0.00495 0.00256
Au1 -0.00230 -0.00179 0.00409

Co1 moved by -0.01500 -0.00004 -0.00013
F1 0.00213 -0.00258 -0.00003
F2 0.00154 -0.00036 0.00038
F3 0.00109 -0.00057 0.00001
F4 0.00258 0.00579 0.00548
F5 -0.00061 0.00254 0.00224
F6 -0.00203 0.00101 0.00278
F7 -0.03067 0.01456 0.00216
F8 0.00017 0.00074 -0.00768
F9 -0.00341 0.01744 0.00938
F10 0.01564 0.00673 -0.00303
F11 -0.01864 -0.01317 0.03137
F12 0.00629 -0.01516 -0.00253
F13 0.00054 0.00064 0.00020
F14 0.00246 0.00148 0.00262
F15 0.00027 -0.00140 -0.00143
F16 0.00125 0.00045 0.00339
F17 -0.00338 -0.00415 0.00545
F18 -0.00542 0.00019 -0.00118
F19 -0.00402 -0.00058 -0.00372
F20 -0.00016 -0.00142 -0.00038
F21 -0.00267 -0.00626 0.00680
F22 -0.00790 -0.01706 -0.00975
F23 0.00296 -0.01019 0.01518
F24 -0.00156 -0.00048 0.00265
F25 -0.00119 0.00222 -0.00049
F26 -0.03273 0.02165 -0.01634
F27 0.00093 0.00023 0.00039
F28 0.00523 0.00165 -0.00054
F29 -0.00076 -0.00150 0.00012
F30 -0.00121 -0.00131 0.00114
F31 -0.00001 -0.00065 -0.00031
F32 0.00306 0.00264 0.00679
F33 0.00167 0.00028 0.00003
F34 0.00821 0.00500 -0.00656
F35 -0.00007 -0.00133 0.00087
F36 0.00446 -0.00464 -0.00317
Ti1 0.00254 0.00576 -0.00651
Ti2 -0.01643 -0.01216 -0.00776
Ti3 -0.04354 -0.00550 -0.01518
Ti4 -0.00198 -0.00267 -0.00547
Ti5 -0.00852 -0.01160 0.00050
Ti6 0.00212 0.00169 0.00109
Co1 0.16466 0.02563 0.01022
Sb1 -0.03897 -0.00607 -0.01995
Yb1 -0.00232 0.00422 0.00012
Au1 -0.00156 -0.00171 0.00069

Co1 moved by -0.00137 0.01494 0.00004
F1 0.00084 -0.00315 0.00225
F2 0.00123 -0.00091 -0.00151
F3 0.00379 0.00080 -0.00444
F4 0.00304 0.00722 0.00383
F5 0.00665 -0.00939 -0.00393
F6 -0.00219 0.00050 0.00365
F7 -0.02044 0.01646 0.00163
F8 -0.00085 -0.00040 -0.00354
F9 -0.00758 0.01549 0.01155
F10 0.01753 0.00714 -0.00243
F11 0.00045 0.00227 -0.01515
F12 0.00078 -0.00876 -0.00210
F13 0.00022 -0.00003 -0.00144
F14 -0.00426 -0.00243 -0.00536
F15 0.00085 -0.00425 -0.00033
F16 -0.00147 -0.00609 0.01024
F17 -0.00258 -0.00577 0.00411
F18 -0.00786 0.00185 -0.00013
F19 -0.00788 0.01772 -0.00943
F20 0.00084 -0.00288 -0.00013
F21 -0.00269 -0.01417 0.01302
F22 0.01065 0.03348 0.01187
F23 0.01133 0.01006 -0.00942
F24 0.00170 -0.00025 -0.00953
F25 0.00286 -0.00469 -0.00399
F26 -0.01496 0.02106 -0.00818
F27 -0.00129 0.00195 -0.00317
F28 -0.00243 0.01471 -0.00689
F29 -0.00127 -0.00259 0.00075
F30 -0.00233 -0.00327 -0.00006
F31 -0.00139 -0.00286 -0.00056
F32 0.00218 0.00472 0.00781
F33 -0.00650 -0.01206 -0.00663
F34 0.00417 -0.00033 -0.00372
F35 0.00268 -0.00311 -0.00658
F36 0.00090 -0.00361 -0.00591
Ti1 0.00363 0.02621 -0.00291
Ti2 0.01660 0.04480 0.01070
Ti3 -0.00187 -0.02572 -0.01947
Ti4 -0.00567 -0.00647 0.00986
Ti5 0.01724 0.02476 0.03508
Ti6 0.00266 0.00734 -0.00384
Co1 -0.01145 -0.13900 0.03800
Sb1 -0.00136 -0.00588 -0.03335
Yb1 -0.00283 0.01008 0.00934
Au1 -0.00166 -0.00053 0.00040

Co1 moved by 0.00137 -0.01494 -0.00004
F1 -0.00100 0.00036 -0.00454
F2 0.00167 0.00099 0.00113
F3 -0.00092 -0.00203 0.00319
F4 0.00298 0.00523 0.00712
F5 -0.00678 0.01123 0.00708
F6 -0.00169 0.00152 0.00100
F7 0.02159 -0.01690 0.00710
F8 -0.00172 0.00035 -0.01001
F9 -0.00784 0.02186 0.00517
F10 0.01722 0.00953 -0.01038
F11 -0.02106 -0.01465 0.01891
F12 0.00441 -0.02284 -0.00896
F13 0.00042 0.00021 0.00072
F14 0.00765 0.00434 0.00873
F15 -0.00038 0.00173 -0.00233
F16 0.00153 0.00487 -0.00058
F17 -0.00282 -0.00290 0.00445
F18 -0.00266 -0.00147 -0.00666
F19 0.00605 -0.01607 0.00127
F20 -0.00153 0.00046 -0.00090
F21 -0.00225 0.00239 0.00042
F22 -0.00937 -0.03531 -0.01302
F23 0.00094 -0.01200 0.00913
F24 -0.00444 -0.00114 0.01089
F25 -0.00450 0.00724 0.00268
F26 0.01507 -0.02045 0.00542
F27 0.00266 -0.00097 0.00239
F28 0.00589 -0.01400 0.00461
F29 -0.00019 -0.00016 -0.00054
F30 -0.00073 0.00061 0.00123
F31 0.00097 0.00134 -0.00057
F32 -0.00150 -0.00111 -0.00123
F33 0.00772 0.01032 0.00505
F34 0.00967 0.00869 -0.00704
F35 -0.00219 -0.00004 0.00714
F36 -0.00914 0.00819 0.00129
Ti1 0.00050 -0.01417 -0.00571
Ti2 -0.00964 -0.04509 -0.01812
Ti3 0.00324 0.02402 0.01956
Ti4 -0.00031 0.00068 -0.01499
Ti5 -0.02539 -0.03209 -0.02655
Ti6 0.00211 -0.00509 0.00776
Co1 0.00711 0.14100 -0.03602
Sb1 0.00140 -0.00420 0.02730
Yb1 -0.00055 -0.00150 -0.00704
Au1 -0.00221 -0.00298 0.00443

Co1 moved by -0.00211 -0.00605 0.01356
F1 -0.00116 0.01042 -0.00963
F2 0.00152 -0.00001 -0.00119
F3 0.00337 -0.00085 -0.00420
F4 0.00025 -0.00073 -0.00007
F5 -0.00110 0.00273 0.00309
F6 -0.00095 0.00146 -0.00181
F7 0.02272 -0.01235 0.02003
F8 -0.00167 0.00390 -0.01572
F9 -0.00641 0.02803 0.00816
F10 0.01602 0.01215 -0.01073
F11 -0.03905 -0.02521 0.07618
F12 0.00605 -0.02097 -0.01220
F13 -0.00222 -0.00545 -0.00385
F14 0.00194 -0.00037 0.00188
F15 0.00023 0.00031 -0.00306
F16 -0.00018 -0.00013 0.01048
F17 -0.00019 -0.00374 -0.00072
F18 0.00368 0.00047 -0.01616
F19 0.00058 -0.00123 0.00730
F20 -0.00171 0.00149 -0.00411
F21 -0.00238 -0.00112 0.00470
F22 -0.00158 -0.00969 0.00551
F23 -0.00521 -0.02034 0.04339
F24 -0.00139 -0.00209 0.00182
F25 -0.00040 0.00103 -0.00034
F26 0.02817 -0.01904 0.02255
F27 -0.00044 0.00016 -0.00350
F28 0.00667 -0.01480 0.00145
F29 -0.00022 0.00088 -0.00224
F30 -0.00182 -0.00003 -0.00108
F31 0.00096 0.00119 -0.00180
F32 -0.00306 -0.00093 -0.00808
F33 0.00192 0.00101 0.00058
F34 0.00515 0.00296 -0.00177
F35 0.00002 -0.00447 0.00042
F36 -0.00130 -0.00132 0.00110
Ti1 0.00088 -0.00299 0.00019
Ti2 -0.00141 -0.00211 -0.01842
Ti3 -0.02293 0.00912 0.04696
Ti4 0.00019 0.00973 0.01010
Ti5 -0.00746 0.00619 -0.00797
Ti6 0.00343 -0.01038 0.01806
Co1 0.02694 0.09623 -0.21050
Sb1 -0.02148 -0.03060 0.03163
Yb1 -0.00211 0.00452 0.00690
Au1 -0.00282 -0.00301 0.01669

Co1 moved by 0.00211 0.00605 -0.01356
F1 0.00099 -0.01332 0.00739
F2 0.00139 0.00005 0.00085
F3 -0.00037 -0.00003 0.00281
F4 0.00572 0.01307 0.01096
F5 0.00092 -0.00078 0.00014
F6 -0.00290 0.00051 0.00642
F7 -0.02198 0.01190 -0.01183
F8 -0.00089 -0.00392 0.00214
F9 -0.00898 0.00938 0.00858
F10 0.01865 0.00458 -0.00210
F11 0.01434 0.01053 -0.06574
F12 -0.00081 -0.01066 0.00111
F13 0.00287 0.00565 0.00315
F14 0.00160 0.00202 0.00163
F15 0.00038 -0.00335 0.00029
F16 0.00027 -0.00107 -0.00086
F17 -0.00524 -0.00488 0.00934
F18 -0.01422 -0.00009 0.00948
F19 -0.00177 0.00622 -0.01403
F20 0.00129 -0.00409 0.00291
F21 -0.00256 -0.01067 0.00879
F22 0.00051 0.00389 -0.00862
F23 0.02081 0.01991 -0.04891
F24 -0.00139 0.00066 -0.00032
F25 -0.00097 0.00161 -0.00134
F26 -0.02922 0.02042 -0.02565
F27 0.00186 0.00049 0.00295
F28 -0.00331 0.01568 -0.00381
F29 -0.00125 -0.00367 0.00244
F30 -0.00120 -0.00259 0.00230
F31 -0.00105 -0.00256 0.00087
F32 0.00372 0.00456 0.01470
F33 -0.00064 -0.00266 -0.00210
F34 0.00869 0.00539 -0.00903
F35 0.00056 0.00123 -0.00034
F36 -0.00708 0.00600 -0.00565
Ti1 0.00325 0.01487 -0.00904
Ti2 0.00824 0.00134 0.01079
Ti3 0.02465 -0.01092 -0.04728
Ti4 -0.00616 -0.01536 -0.01527
Ti5 -0.00044 -0.01323 0.01711
Ti6 0.00125 0.01286 -0.01400
Co1 -0.02702 -0.09324 0.21235
Sb1 0.02108 0.02009 -0.03746
Yb1 -0.00260 0.00469 -0.00415
Au1 -0.00104 -0.00051 -0.01195

Sb1 moved by 0.01500 0.00004 0.00013
F1 0.00000 -0.00199 -0.00046
F2 0.00133 -0.00091 0.00041
F3 0.00135 -0.00062 -0.00042
F4 0.00072 0.00388 0.00356
F5 0.00107 -0.00044 0.00059
F6 -0.00350 0.00212 0.00770
F7 0.04055 -0.01189 0.05663
F8 0.08682 -0.03498 0.12519
F9 0.04320 -0.06970 -0.03457
F10 0.28101 0.10235 -0.09092
F11 0.12109 0.05129 -0.04151
F12 0.04029 -0.08011 -0.02744
F13 0.00024 0.00002 -0.00013
F14 0.00237 0.00109 0.00259
F15 -0.00025 -0.00112 -0.00097
F16 0.00022 -0.00062 0.00484
F17 -0.00722 -0.00271 0.00658
F18 -0.00530 0.00026 -0.00310
F19 -0.00221 0.00545 0.00095
F20 -0.00255 -0.00078 -0.00199
F21 -0.00491 -0.01215 0.00604
F22 -0.00303 -0.00214 -0.00254
F23 0.00645 0.00003 -0.00182
F24 -0.00201 0.00013 0.00057
F25 -0.00114 0.00179 -0.00058
F26 0.00466 -0.00039 0.00354
F27 0.00035 0.00128 0.00075
F28 0.00267 0.00014 -0.00158
F29 -0.00247 -0.00145 -0.00157
F30 -0.00035 -0.00537 0.00010
F31 0.00019 -0.00038 -0.00009
F32 0.00057 0.00195 0.00399
F33 -0.00086 -0.00161 -0.00154
F34 0.00708 0.00429 -0.00402
F35 -0.00003 -0.00149 0.00086
F36 -0.00064 -0.00094 -0.00258
Ti1 0.01247 0.01903 -0.00511
Ti2 -0.00084 0.00004 -0.00176
Ti3 -0.00285 -0.00182 -0.00144
Ti4 0.00093 -0.00316 -0.00321
Ti5 -0.00520 -0.00490 0.00032
Ti6 0.01004 -0.00154 -0.00196
Co1 0.03833 0.00326 -0.01523
Sb1 -0.65254 0.04468 0.01805
Yb1 -0.00311 0.00491 0.00062
Au1 -0.00300 -0.00477 0.00268

Sb1 moved by -0.01500 -0.00004 -0.00013
F1 -0.00015 -0.00091 -0.00179
F2 0.00158 0.00096 -0.00077
F3 0.00165 -0.00027 -0.00097
F4 0.00522 0.00839 0.00731
F5 -0.00123 0.00234 0.00261
F6 -0.00035 -0.00013 -0.00313
F7 -0.04095 0.01232 -0.05090
F8 -0.08937 0.03367 -0.13409
F9 -0.06006 0.10667 0.05105
F10 -0.26807 -0.09567 0.08685
F11 -0.13002 -0.05757 0.03893
F12 -0.03380 0.04746 0.01601
F13 0.00038 0.00015 -0.00059
F14 0.00122 0.00058 0.00097
F15 0.00085 -0.00188 -0.00179
F16 -0.00014 -0.00058 0.00485
F17 0.00183 -0.00592 0.00198
F18 -0.00528 0.00010 -0.00361
F19 0.00113 -0.00048 -0.00753
F20 0.00213 -0.00180 0.00079
F21 -0.00001 0.00049 0.00739
F22 0.00201 -0.00348 -0.00053
F23 0.00581 -0.00173 0.00138
F24 -0.00078 -0.00152 0.00089
F25 -0.00026 0.00087 -0.00106
F26 -0.00377 0.00120 -0.00564
F27 0.00104 -0.00059 -0.00129
F28 0.00076 0.00065 -0.00076
F29 0.00102 -0.00133 0.00179
F30 -0.00274 0.00274 0.00107
F31 -0.00028 -0.00096 -0.00084
F32 0.00013 0.00167 0.00268
F33 0.00211 -0.00010 -0.00001
F34 0.00680 0.00408 -0.00682
F35 0.00059 -0.00176 -0.00074
F36 -0.00773 0.00560 -0.00201
Ti1 -0.00832 -0.00722 -0.00354
Ti2 0.00782 -0.00058 -0.00582
Ti3 0.00426 0.00011 0.00123
Ti4 -0.00681 -0.00245 -0.00188
Ti5 -0.00293 -0.00231 0.00859
Ti6 -0.00540 0.00394 0.00606
Co1 -0.04040 -0.00077 0.01731
Sb1 0.66296 -0.04949 -0.02774
Yb1 -0.00156 0.00424 0.00204
Au1 -0.00087 0.00132 0.00211

Sb1 moved by -0.00137 0.01494 0.00004
F1 0.00045 -0.00355 0.00157
F2 0.00594 -0.01689 0.00734
F3 0.00435 -0.00129 -0.00591
F4 -0.00195 -0.01024 -0.00549
F5 0.00947 -0.01436 -0.00432
F6 -0.00498 0.00521 0.00878
F7 -0.02290 0.04185 -0.03681
F8 -0.04474 0.05380 -0.08083
F9 -0.09799 0.30749 0.13230
F10 0.09415 0.07505 -0.03281
F11 0.03918 0.04822 -0.01762
F12 -0.07161 0.32733 0.10449
F13 -0.00467 -0.01277 -0.00396
F14 -0.00023 0.00027 -0.00205
F15 -0.00082 0.00002 -0.00044
F16 -0.00030 -0.00517 0.00941
F17 -0.00379 -0.00998 0.01188
F18 -0.00857 -0.00013 0.00085
F19 0.00316 0.01159 -0.00133
F20 -0.00117 0.00490 -0.00225
F21 -0.00305 -0.01911 0.01151
F22 -0.00383 -0.01541 0.00117
F23 0.00224 -0.00100 0.00555
F24 -0.00015 -0.00918 0.00176
F25 0.00049 0.00058 -0.00357
F26 0.00351 0.00090 0.00784
F27 0.00085 -0.00267 -0.00753
F28 0.00016 0.00461 -0.00143
F29 0.00127 0.00067 0.00290
F30 -0.00944 -0.01196 0.00079
F31 0.00209 0.00231 -0.00082
F32 0.00198 0.00205 0.00751
F33 -0.00916 -0.01884 -0.00721
F34 0.01203 0.00677 -0.01602
F35 0.00220 -0.00177 -0.00390
F36 0.00262 -0.01100 0.00155
Ti1 0.01103 0.06120 -0.00672
Ti2 -0.00178 0.05168 -0.01103
Ti3 0.00325 -0.00378 -0.01669
Ti4 -0.00663 0.04075 0.01779
Ti5 -0.01116 -0.01282 0.02337
Ti6 0.00225 -0.01203 -0.00705
Co1 -0.00362 0.00001 -0.02521
Sb1 0.10916 -0.86210 -0.05879
Yb1 -0.00052 0.00133 0.01423
Au1 0.00120 0.00752 -0.01274

Sb1 moved by 0.00137 -0.01494 -0.00004
F1 -0.00059 0.00064 -0.00380
F2 -0.00305 0.01700 -0.00776
F3 -0.00132 0.00043 0.00447
F4 0.00789 0.02258 0.01633
F5 -0.00962 0.01626 0.00754
F6 0.00111 -0.00325 -0.00410
F7 0.02257 -0.04256 0.04440
F8 0.04225 -0.05259 0.06765
F9 0.09114 -0.29180 -0.12833
F10 -0.05986 -0.05707 0.02012
F11 -0.05847 -0.06120 0.02080
F12 0.07011 -0.33261 -0.10455
F13 0.00529 0.01293 0.00320
F14 0.00380 0.00140 0.00559
F15 0.00140 -0.00301 -0.00228
F16 0.00038 0.00396 0.00034
F17 -0.00164 0.00136 -0.00338
F18 -0.00198 0.00049 -0.00759
F19 -0.00430 -0.00675 -0.00539
F20 0.00074 -0.00744 0.00111
F21 -0.00182 0.00729 0.00201
F22 0.00291 0.00986 -0.00413
F23 0.01004 -0.00067 -0.00600
F24 -0.00257 0.00778 -0.00039
F25 -0.00188 0.00207 0.00193
F26 -0.00265 -0.00004 -0.00998
F27 0.00054 0.00336 0.00693
F28 0.00326 -0.00381 -0.00093
F29 -0.00276 -0.00351 -0.00268
F30 0.00662 0.00951 0.00040
F31 -0.00216 -0.00362 -0.00009
F32 -0.00129 0.00157 -0.00088
F33 0.01040 0.01715 0.00567
F34 0.00180 0.00157 0.00530
F35 -0.00165 -0.00149 0.00400
F36 -0.01095 0.01553 -0.00605
Ti1 -0.00710 -0.04934 -0.00213
Ti2 0.00862 -0.05207 0.00328
Ti3 -0.00185 0.00206 0.01656
Ti4 0.00066 -0.04645 -0.02267
Ti5 0.00316 0.00581 -0.01443
Ti6 0.00244 0.01442 0.01089
Co1 0.00134 0.00194 0.02773
Sb1 -0.11172 0.84552 0.05515
Yb1 -0.00416 0.00774 -0.01152
Au1 -0.00505 -0.01091 0.01768

Sb1 moved by -0.00211 -0.00605 0.01356
F1 -0.00269 0.01219 -0.01241
F2 0.00119 0.00310 0.00060
F3 0.00103 -0.00193 -0.00094
F4 0.00358 0.00678 0.00980
F5 -0.00671 0.01039 0.00827
F6 0.00455 -0.00165 -0.01194
F7 0.04361 -0.03976 0.15457
F8 0.12364 -0.07387 0.26120
F9 -0.01965 0.03177 0.04989
F10 -0.14625 -0.06676 0.07903
F11 -0.10988 -0.06501 0.07176
F12 0.00469 -0.05004 0.01859
F13 0.00197 0.00416 0.00038
F14 -0.00423 -0.00402 -0.00620
F15 0.00432 -0.00552 -0.00899
F16 0.00039 0.00207 0.00212
F17 -0.00661 0.00431 0.01043
F18 0.00263 0.00243 -0.01488
F19 -0.00788 -0.01469 -0.01799
F20 -0.00095 -0.00556 -0.00881
F21 -0.00202 -0.00833 0.01727
F22 0.00694 0.01789 0.00259
F23 0.01525 0.00297 -0.01473
F24 -0.00414 -0.00077 0.00884
F25 0.00302 -0.00382 -0.00535
F26 -0.00644 0.00333 -0.01932
F27 0.00207 -0.00263 0.00071
F28 0.00235 0.00195 -0.00724
F29 -0.00053 0.00226 -0.00512
F30 0.00583 0.00769 0.00809
F31 -0.00359 -0.00570 -0.00587
F32 -0.00349 0.00200 -0.00775
F33 0.00779 0.00879 0.00618
F34 0.00747 0.00172 -0.00583
F35 0.00349 -0.00487 -0.00621
F36 -0.00968 0.01203 -0.00109
Ti1 -0.00581 -0.01845 -0.03857
Ti2 0.00435 -0.03468 -0.01489
Ti3 -0.00531 -0.01376 0.04501
Ti4 -0.00284 -0.00333 -0.01255
Ti5 -0.00105 0.02007 0.02961
Ti6 -0.00019 0.00527 0.04545
Co1 0.00839 -0.02504 0.04011
Sb1 0.09666 0.28467 -0.67852
Yb1 -0.00213 0.02210 0.01720
Au1 -0.00314 -0.01971 0.01749

Sb1 moved by 0.00211 0.00605 -0.01356
F1 0.00253 -0.01504 0.01014
F2 0.00171 -0.00302 -0.00095
F3 0.00179 0.00068 -0.00024
F4 0.00245 0.00574 0.00122
F5 0.00659 -0.00854 -0.00510
F6 -0.00828 0.00363 0.01639
F7 -0.05049 0.04252 -0.15886
F8 -0.11493 0.06988 -0.25735
F9 0.00342 0.00770 -0.03177
F10 0.17337 0.08148 -0.09164
F11 0.09647 0.05522 -0.06998
F12 0.00105 0.01592 -0.03023
F13 -0.00130 -0.00388 -0.00105
F14 0.00761 0.00593 0.00955
F15 -0.00380 0.00296 0.00629
F16 -0.00031 -0.00329 0.00752
F17 0.00113 -0.01291 -0.00172
F18 -0.01322 -0.00205 0.00819
F19 0.00677 0.01972 0.01147
F20 0.00024 0.00310 0.00780
F21 -0.00291 -0.00362 -0.00373
F22 -0.00797 -0.02359 -0.00572
F23 -0.00296 -0.00465 0.01436
F24 0.00138 -0.00059 -0.00745
F25 -0.00467 0.00635 0.00404
F26 0.00735 -0.00258 0.01733
F27 -0.00070 0.00361 -0.00143
F28 0.00104 -0.00107 0.00494
F29 -0.00093 -0.00502 0.00535
F30 -0.00877 -0.01024 -0.00678
F31 0.00314 0.00411 0.00470
F32 0.00419 0.00166 0.01444
F33 -0.00657 -0.01056 -0.00776
F34 0.00639 0.00668 -0.00501
F35 -0.00299 0.00173 0.00677
F36 0.00135 -0.00747 -0.00353
Ti1 0.00987 0.03064 0.02953
Ti2 0.00256 0.03433 0.00748
Ti3 0.00669 0.01193 -0.04539
Ti4 -0.00316 -0.00264 0.00717
Ti5 -0.00696 -0.02739 -0.02079
Ti6 0.00480 -0.00278 -0.04134
Co1 -0.01058 0.02742 -0.03775
Sb1 -0.10050 -0.29468 0.66866
Yb1 -0.00122 -0.01342 -0.01496
Au1 -0.00069 0.01613 -0.01276

Yb1 moved by 0.01500 0.00004 0.00013
F1 -0.00262 -0.00027 -0.00251
F2 -0.00060 0.00112 0.00069
F3 0.00439 0.01308 -0.00198
F4 -0.00019 0.00474 0.00610
F5 -0.00008 0.00094 0.00156
F6 -0.00612 0.00237 0.00372
F7 -0.00014 -0.00021 0.00381
F8 -0.00027 -0.00009 -0.00579
F9 -0.00776 0.01880 0.00855
F10 0.01719 0.00811 -0.00612
F11 -0.01003 -0.00642 0.00191
F12 0.00300 -0.01713 -0.00662
F13 -0.00086 0.00299 -0.00053
F14 0.02372 0.00857 0.00838
F15 0.00341 0.00092 0.01031
F16 -0.00035 -0.00046 0.00389
F17 -0.00288 -0.00411 0.00462
F18 -0.00601 0.00093 -0.00323
F19 -0.00273 0.00046 -0.00279
F20 0.00450 0.00123 -0.02205
F21 -0.00246 -0.00608 0.00731
F22 -0.00057 -0.00288 -0.00173
F23 0.00642 -0.00060 -0.00038
F24 -0.00252 -0.00041 0.00010
F25 -0.00283 0.00936 -0.00232
F26 0.00007 0.00032 -0.00146
F27 -0.00050 0.01162 -0.00155
F28 -0.00029 -0.00214 -0.00229
F29 -0.00046 0.00080 0.00073
F30 -0.00148 -0.00118 0.00067
F31 -0.00110 0.00826 -0.00481
F32 0.00045 0.00153 0.00301
F33 0.00056 -0.00093 -0.00082
F34 0.00197 0.00172 -0.00618
F35 0.00790 -0.02588 0.00446
F36 -0.00423 0.00238 -0.00246
Ti1 0.00210 0.00607 -0.00541
Ti2 0.00359 -0.00036 -0.00180
Ti3 0.00188 -0.00069 0.00011
Ti4 0.04564 -0.01522 -0.00624
Ti5 0.06064 0.00103 -0.00046
Ti6 0.06644 -0.02082 0.00562
Co1 -0.00114 0.00073 0.00128
Sb1 -0.00082 -0.00328 -0.00334
Yb1 -0.19156 0.00531 0.01389
Au1 -0.00326 -0.00421 0.00218

Yb1 moved by -0.01500 -0.00004 -0.00013
F1 0.00246 -0.00251 0.00023
F2 0.00346 -0.00103 -0.00104
F3 -0.00078 -0.01372 0.00065
F4 0.00618 0.00763 0.00483
F5 -0.00005 0.00092 0.00163
F6 0.00227 -0.00032 0.00094
F7 0.00004 -0.00004 0.00435
F8 -0.00229 0.00007 -0.00776
F9 -0.00769 0.01862 0.00820
F10 0.01756 0.00859 -0.00667
F11 -0.01045 -0.00628 0.00194
F12 0.00222 -0.01451 -0.00445
F13 0.00153 -0.00281 -0.00016
F14 -0.01679 -0.00536 -0.00338
F15 -0.00270 -0.00320 -0.01301
F16 0.00042 -0.00074 0.00576
F17 -0.00255 -0.00453 0.00399
F18 -0.00458 -0.00053 -0.00349
F19 0.00163 0.00450 -0.00379
F20 -0.00458 -0.00434 0.02001
F21 -0.00248 -0.00576 0.00620
F22 -0.00044 -0.00277 -0.00135
F23 0.00584 -0.00108 -0.00002
F24 -0.00021 -0.00099 0.00131
F25 0.00049 -0.00646 0.00197
F26 0.00080 0.00051 -0.00064
F27 -0.00013 -0.00996 -0.00147
F28 0.00365 0.00298 -0.00007
F29 -0.00101 -0.00355 -0.00049
F30 -0.00155 -0.00146 0.00054
F31 -0.00169 -0.01238 0.00392
F32 0.00027 0.00213 0.00367
F33 0.00066 -0.00081 -0.00074
F34 0.01174 0.00659 -0.00462
F35 -0.00822 0.02443 -0.00302
F36 -0.00415 0.00228 -0.00213
Ti1 0.00204 0.00595 -0.00339
Ti2 0.00337 -0.00011 -0.00572
Ti3 -0.00044 -0.00121 -0.00034
Ti4 -0.05168 0.00958 0.00081
Ti5 -0.06760 -0.00773 0.00991
Ti6 -0.06191 0.02251 -0.00186
Co1 -0.00118 0.00157 0.00103
Sb1 0.00074 -0.00703 -0.00266
Yb1 0.18835 0.00181 -0.01215
Au1 -0.00060 0.00066 0.00259

Yb1 moved by -0.00137 0.01494 0.00004
F1 0.00469 -0.02850 0.01158
F2 0.00352 -0.00756 0.00689
F3 0.00438 0.03346 -0.00602
F4 0.00589 0.01540 0.01108
F5 -0.00051 0.00085 0.00319
F6 0.00625 -0.01529 -0.00893
F7 -0.00079 0.00002 0.00121
F8 -0.00307 0.00001 -0.01511
F9 -0.00715 0.01673 0.00499
F10 0.01804 0.00863 -0.00997
F11 -0.00892 -0.00537 -0.00083
F12 0.00187 -0.01250 -0.00691
F13 -0.00387 -0.01220 -0.00027
F14 0.01916 0.01724 0.00825
F15 0.00017 0.01486 -0.02084
F16 -0.00011 -0.00193 0.01262
F17 -0.00041 -0.00721 0.00069
F18 -0.00616 -0.00578 -0.00050
F19 -0.00191 -0.00409 -0.01176
F20 -0.00968 0.01526 0.01310
F21 -0.00248 -0.00567 0.00553
F22 -0.00070 -0.00321 -0.00052
F23 0.00514 -0.00510 0.00124
F24 -0.00633 -0.00259 0.01234
F25 -0.00812 0.02722 -0.00239
F26 0.00089 -0.00314 -0.00006
F27 -0.00533 0.01325 -0.00460
F28 0.00429 -0.01390 -0.00126
F29 -0.01453 -0.02486 -0.00767
F30 -0.00262 -0.00352 -0.00056
F31 0.01884 0.02918 -0.00051
F32 -0.00074 -0.00579 0.00201
F33 0.00087 -0.00081 0.00034
F34 0.01366 0.01228 -0.01472
F35 -0.01686 0.07385 -0.00046
F36 -0.00367 0.00206 -0.00099
Ti1 0.00161 0.01417 -0.00358
Ti2 0.00402 0.00108 -0.01945
Ti3 0.00190 0.04280 -0.00516
Ti4 0.01214 -0.00240 -0.04728
Ti5 -0.03120 -0.02860 0.06350
Ti6 -0.01254 0.08730 0.02383
Co1 -0.00083 0.00673 0.00362
Sb1 0.00021 -0.00850 0.01556
Yb1 0.01890 -0.24857 -0.01812
Au1 0.00208 0.02474 0.00693

Yb1 moved by 0.00137 -0.01494 -0.00004
F1 -0.00485 0.02566 -0.01385
F2 -0.00066 0.00769 -0.00726
F3 -0.00016 -0.03320 0.00336
F4 0.00009 -0.00300 -0.00014
F5 0.00037 0.00102 0.00000
F6 -0.01012 0.01728 0.01359
F7 0.00068 -0.00027 0.00692
F8 0.00052 -0.00004 0.00160
F9 -0.00830 0.02069 0.01177
F10 0.01670 0.00806 -0.00281
F11 -0.01154 -0.00733 0.00466
F12 0.00337 -0.01917 -0.00419
F13 0.00459 0.01248 -0.00034
F14 -0.01580 -0.01597 -0.00475
F15 0.00169 -0.01993 0.01955
F16 0.00018 0.00071 -0.00299
F17 -0.00505 -0.00142 0.00797
F18 -0.00440 0.00614 -0.00622
F19 0.00090 0.00922 0.00516
F20 0.01046 -0.01896 -0.01525
F21 -0.00246 -0.00617 0.00800
F22 -0.00032 -0.00246 -0.00255
F23 0.00711 0.00342 -0.00168
F24 0.00359 0.00122 -0.01097
F25 0.00643 -0.02424 0.00122
F26 -0.00004 0.00399 -0.00209
F27 0.00625 -0.01243 0.00353
F28 -0.00098 0.01494 -0.00115
F29 0.01301 0.02214 0.00794
F30 -0.00040 0.00089 0.00179
F31 -0.02153 -0.03268 -0.00052
F32 0.00140 0.00938 0.00460
F33 0.00036 -0.00092 -0.00190
F34 0.00017 -0.00387 0.00398
F35 0.01415 -0.07162 0.00288
F36 -0.00471 0.00260 -0.00360
Ti1 0.00254 -0.00218 -0.00529
Ti2 0.00294 -0.00154 0.01196
Ti3 -0.00041 -0.04463 0.00512
Ti4 -0.01796 -0.00373 0.04214
Ti5 0.02301 0.02036 -0.05450
Ti6 0.01783 -0.08524 -0.02030
Co1 -0.00147 -0.00447 -0.00124
Sb1 -0.00032 -0.00176 -0.02157
Yb1 -0.02092 0.25764 0.01967
Au1 -0.00596 -0.02827 -0.00226

Yb1 moved by -0.00211 -0.00605 0.01356
F1 -0.00058 0.00366 0.00015
F2 -0.00376 0.01662 -0.01336
F3 -0.00715 -0.03289 0.02204
F4 0.00257 0.00226 -0.00258
F5 0.00047 0.00193 -0.00322
F6 -0.00596 0.00860 0.01048
F7 -0.00166 -0.00083 -0.00091
F8 -0.00137 -0.00261 -0.00754
F9 -0.00730 0.01707 0.00556
F10 0.01710 0.00651 -0.00733
F11 -0.00852 -0.00722 -0.00232
F12 0.00353 -0.02198 -0.01072
F13 0.00804 0.01940 0.00430
F14 0.01659 -0.00159 0.01891
F15 -0.00565 -0.00967 0.03806
F16 0.00096 0.00406 -0.00730
F17 -0.00249 -0.00286 0.00335
F18 -0.00829 0.00067 0.00156
F19 -0.00460 -0.00906 -0.01000
F20 -0.00031 -0.01805 0.03447
F21 -0.00224 -0.00125 -0.00153
F22 -0.00085 -0.00329 -0.00471
F23 0.00582 -0.00118 -0.00016
F24 0.00723 0.00463 -0.02053
F25 0.00521 -0.02940 0.03541
F26 0.00057 -0.00013 -0.00131
F27 0.00898 -0.00226 0.01931
F28 0.00605 -0.01337 0.00338
F29 0.00511 0.00694 0.00640
F30 -0.00244 0.00040 -0.00149
F31 -0.00378 -0.01138 0.01392
F32 0.00256 0.00464 0.00998
F33 -0.00021 0.00018 -0.00485
F34 0.00893 0.00192 -0.00955
F35 -0.00748 -0.01090 0.02402
F36 -0.00565 0.00368 -0.00561
Ti1 0.00257 -0.00911 0.01653
Ti2 0.00318 -0.00879 0.02749
Ti3 0.00122 -0.00103 -0.01081
Ti4 -0.02077 -0.04004 0.05812
Ti5 -0.03173 0.06188 0.01143
Ti6 -0.00423 -0.01329 -0.06247
Co1 -0.00028 0.00635 0.00913
Sb1 -0.00086 0.00741 0.01095
Yb1 0.03663 0.09039 -0.19088
Au1 -0.00511 -0.01694 -0.00579

Yb1 moved by 0.00211 0.00605 -0.01356
F1 0.00046 -0.00666 -0.00232
F2 0.00665 -0.01662 0.01303
F3 0.01276 0.03550 -0.02616
F4 0.00335 0.01012 0.01353
F5 -0.00060 -0.00008 0.00640
F6 0.00214 -0.00669 -0.00590
F7 0.00157 0.00058 0.00906
F8 -0.00120 0.00261 -0.00608
F9 -0.00814 0.02033 0.01117
F10 0.01766 0.01019 -0.00549
F11 -0.01196 -0.00547 0.00616
F12 0.00169 -0.00958 -0.00033
F13 -0.00743 -0.01933 -0.00505
F14 -0.01277 0.00338 -0.01534
F15 0.00715 0.00493 -0.03992
F16 -0.00087 -0.00525 0.01695
F17 -0.00290 -0.00581 0.00520
F18 -0.00229 -0.00030 -0.00828
F19 0.00356 0.01408 0.00346
F20 0.00049 0.01494 -0.03601
F21 -0.00269 -0.01059 0.01500
F22 -0.00015 -0.00233 0.00166
F23 0.00641 -0.00052 -0.00022
F24 -0.01000 -0.00604 0.02200
F25 -0.00807 0.03172 -0.03311
F26 0.00033 0.00097 -0.00075
F27 -0.00927 0.00346 -0.02144
F28 -0.00264 0.01423 -0.00567
F29 -0.00668 -0.00984 -0.00621
F30 -0.00060 -0.00306 0.00267
F31 0.00306 0.00946 -0.01502
F32 -0.00187 -0.00103 -0.00334
F33 0.00143 -0.00193 0.00327
F34 0.00483 0.00632 -0.00111
F35 0.00801 0.00732 -0.02376
F36 -0.00272 0.00099 0.00104
Ti1 0.00157 0.02124 -0.02525
Ti2 0.00378 0.00829 -0.03508
Ti3 0.00023 -0.00072 0.01053
Ti4 0.01517 0.03457 -0.06361
Ti5 0.02332 -0.06846 -0.00328
Ti6 0.00902 0.01615 0.06631
Co1 -0.00203 -0.00406 -0.00686
Sb1 0.00078 -0.01782 -0.01687
Yb1 -0.04178 -0.08275 0.19439
Au1 0.00126 0.01358 0.01065

Au1 moved by 0.01500 0.00004 0.00013
F1 -0.00263 -0.00020 -0.00185
F2 -0.00382 0.00543 -0.00316
F3 -0.00053 -0.00101 0.00055
F4 0.00130 0.00270 0.00283
F5 -0.00268 0.00400 0.00282
F6 -0.00757 0.00164 0.00633
F7 0.00014 -0.00057 0.00444
F8 0.00028 -0.00061 -0.00634
F9 -0.00687 0.01782 0.00884
F10 0.01672 0.00796 -0.00656
F11 -0.01053 -0.00693 0.00214
F12 0.00286 -0.01704 -0.00584
F13 0.01910 0.03093 0.00032
F14 0.00184 0.00050 0.00227
F15 -0.00068 -0.00360 -0.00210
F16 0.00002 -0.00025 0.00452
F17 -0.00053 0.00864 -0.00073
F18 -0.00267 0.00470 -0.02538
F19 -0.00046 0.00244 -0.00285
F20 -0.00043 -0.00342 -0.00015
F21 -0.00336 -0.00653 0.00803
F22 -0.00034 -0.00244 -0.00170
F23 0.00598 -0.00059 -0.00013
F24 -0.00038 -0.00093 -0.00379
F25 -0.00063 0.00090 -0.00046
F26 -0.00095 0.00050 -0.00028
F27 0.00166 -0.00350 0.00077
F28 0.00075 0.00046 -0.00112
F29 0.01132 0.02333 0.01358
F30 -0.01433 -0.00410 -0.00588
F31 -0.00078 -0.00186 -0.00035
F32 0.00429 -0.00451 0.00497
F33 0.00138 0.00129 0.00060
F34 0.00652 0.00376 -0.00468
F35 0.00059 -0.00244 0.00124
F36 -0.00447 0.00282 -0.00259
Ti1 0.03574 -0.00593 -0.01787
Ti2 0.00337 -0.00360 -0.00126
Ti3 0.02527 -0.00020 0.00040
Ti4 0.01087 0.01329 0.01079
Ti5 -0.00348 -0.00204 0.00156
Ti6 0.02295 0.01141 0.00234
Co1 -0.00150 0.00140 0.00037
Sb1 -0.00110 -0.00220 -0.00307
Yb1 -0.00363 0.00858 -0.00075
Au1 -0.09859 -0.07996 0.01917

Au1 moved by -0.01500 -0.00004 -0.00013
F1 0.00249 -0.00277 -0.00040
F2 0.00670 -0.00530 0.00280
F3 0.00349 0.00012 -0.00189
F4 0.00466 0.00966 0.00807
F5 0.00257 -0.00214 0.00036
F6 0.00376 0.00028 -0.00191
F7 -0.00025 0.00031 0.00369
F8 -0.00286 0.00059 -0.00727
F9 -0.00858 0.01957 0.00789
F10 0.01803 0.00872 -0.00624
F11 -0.00995 -0.00577 0.00167
F12 0.00236 -0.01461 -0.00526
F13 -0.01868 -0.03247 -0.00124
F14 0.00176 0.00120 0.00130
F15 0.00132 0.00064 -0.00064
F16 0.00006 -0.00096 0.00516
F17 -0.00366 -0.01715 0.00733
F18 -0.00757 -0.00443 0.01911
F19 -0.00063 0.00252 -0.00378
F20 0.00001 0.00085 -0.00102
F21 -0.00156 -0.00528 0.00545
F22 -0.00068 -0.00322 -0.00138
F23 0.00629 -0.00112 -0.00030
F24 -0.00237 -0.00047 0.00518
F25 -0.00079 0.00177 -0.00117
F26 0.00179 0.00031 -0.00184
F27 -0.00022 0.00416 -0.00130
F28 0.00264 0.00036 -0.00123
F29 -0.01268 -0.02489 -0.01283
F30 0.01169 0.00159 0.00738
F31 0.00072 0.00053 -0.00059
F32 -0.00321 0.00777 0.00197
F33 -0.00014 -0.00299 -0.00216
F34 0.00734 0.00461 -0.00613
F35 -0.00004 -0.00080 -0.00110
F36 -0.00391 0.00184 -0.00200
Ti1 -0.03203 0.01796 0.00904
Ti2 0.00358 0.00310 -0.00628
Ti3 -0.02336 -0.00136 -0.00023
Ti4 -0.01671 -0.01892 -0.01582
Ti5 -0.00455 -0.00519 0.00732
Ti6 -0.01888 -0.00888 0.00188
Co1 -0.00081 0.00093 0.00198
Sb1 0.00106 -0.00806 -0.00282
Yb1 -0.00099 0.00052 0.00336
Au1 0.09280 0.07689 -0.01411

Au1 moved by -0.00137 0.01494 0.00004
F1 -0.00356 0.01030 -0.00929
F2 -0.00001 0.00302 -0.00724
F3 -0.00244 -0.00808 0.00364
F4 -0.00219 -0.00407 -0.00047
F5 -0.00034 0.00250 0.00039
F6 -0.00472 -0.00112 -0.00175
F7 0.00043 -0.00101 0.00553
F8 0.00135 -0.00388 0.00272
F9 -0.00809 0.02043 0.01092
F10 0.01774 0.00777 -0.00366
F11 -0.01165 -0.00829 0.00416
F12 0.00386 -0.02068 -0.00525
F13 0.03269 0.09042 0.00646
F14 0.00092 -0.00198 0.00207
F15 0.00355 -0.01112 -0.00715
F16 0.00020 0.00026 0.00063
F17 -0.00106 0.00634 0.00263
F18 -0.00564 0.01197 -0.00862
F19 -0.00040 0.00290 -0.00239
F20 0.00325 -0.01324 0.00157
F21 -0.00228 -0.00390 0.00503
F22 -0.00117 -0.00431 -0.00285
F23 0.00536 0.00091 0.00035
F24 0.00074 -0.00281 -0.00941
F25 0.00040 -0.00162 -0.00127
F26 0.00085 0.00128 0.00034
F27 0.00528 -0.00929 0.00498
F28 0.00194 0.00147 -0.00034
F29 0.00463 0.07212 0.03277
F30 -0.00033 0.00280 0.00240
F31 -0.00882 -0.01174 -0.00302
F32 -0.00262 0.00855 0.00735
F33 0.00093 0.00026 -0.00223
F34 0.00626 0.00339 -0.00452
F35 -0.00025 -0.00644 0.00446
F36 -0.00423 0.00194 -0.00346
Ti1 0.00081 -0.00791 0.00313
Ti2 0.00344 -0.00053 0.00896
Ti3 0.00117 -0.02222 -0.00821
Ti4 0.01477 0.04376 0.01945
Ti5 -0.00210 0.00180 -0.00091
Ti6 0.02926 0.04316 0.02415
Co1 -0.00115 0.00237 0.00043
Sb1 -0.00290 0.00352 -0.01922
Yb1 -0.00468 0.03053 -0.00393
Au1 -0.06922 -0.22952 -0.04931

Au1 moved by 0.00137 -0.01494 -0.00004
F1 0.00337 -0.01309 0.00697
F2 0.00294 -0.00302 0.00691
F3 0.00537 0.00721 -0.00496
F4 0.00815 0.01642 0.01139
F5 0.00026 -0.00070 0.00276
F6 0.00065 0.00319 0.00629
F7 -0.00052 0.00074 0.00264
F8 -0.00386 0.00390 -0.01618
F9 -0.00736 0.01701 0.00584
F10 0.01703 0.00894 -0.00911
F11 -0.00885 -0.00442 -0.00030
F12 0.00138 -0.01098 -0.00581
F13 -0.03669 -0.09849 -0.00882
F14 0.00267 0.00363 0.00147
F15 -0.00295 0.00809 0.00438
F16 -0.00012 -0.00146 0.00904
F17 -0.00393 -0.01517 0.00565
F18 -0.00522 -0.01158 0.00233
F19 -0.00069 0.00203 -0.00426
F20 -0.00369 0.01063 -0.00278
F21 -0.00264 -0.00788 0.00841
F22 0.00016 -0.00135 -0.00022
F23 0.00685 -0.00261 -0.00069
F24 -0.00348 0.00142 0.01088
F25 -0.00179 0.00429 -0.00040
F26 0.00002 -0.00045 -0.00236
F27 -0.00382 0.00992 -0.00547
F28 0.00149 -0.00075 -0.00197
F29 -0.00370 -0.06945 -0.02928
F30 -0.00256 -0.00544 -0.00099
F31 0.00877 0.01039 0.00208
F32 0.00324 -0.00481 -0.00077
F33 0.00026 -0.00203 0.00064
F34 0.00761 0.00498 -0.00631
F35 0.00081 0.00320 -0.00442
F36 -0.00414 0.00271 -0.00112
Ti1 0.00310 0.02014 -0.01165
Ti2 0.00352 0.00011 -0.01654
Ti3 0.00070 0.02045 0.00778
Ti4 -0.02078 -0.04944 -0.02465
Ti5 -0.00600 -0.00892 0.00990
Ti6 -0.02455 -0.04050 -0.01981
Co1 -0.00116 0.00000 0.00185
Sb1 0.00275 -0.01381 0.01304
Yb1 -0.00008 -0.02133 0.00666
Au1 0.06744 0.22833 0.05198

Au1 moved by -0.00211 -0.00605 0.01356
F1 0.00448 -0.01512 0.00412
F2 0.00742 -0.01278 0.00761
F3 -0.00079 0.00027 0.00354
F4 0.00486 0.00911 0.00939
F5 0.00695 -0.00921 -0.00465
F6 -0.00497 0.00607 0.01079
F7 -0.00240 0.00267 -0.00186
F8 -0.00309 0.00529 -0.01007
F9 -0.00848 0.02242 0.00512
F10 0.01846 0.01206 -0.00804
F11 -0.00754 -0.00329 -0.00264
F12 0.00210 -0.01266 -0.00618
F13 -0.00867 -0.02315 0.00953
F14 0.00247 0.00288 0.00199
F15 -0.00054 -0.00021 0.00075
F16 0.00042 -0.00131 0.00055
F17 -0.01990 -0.02410 0.04077
F18 -0.00696 -0.01547 0.07299
F19 -0.00099 0.00426 -0.00619
F20 -0.00017 -0.00125 0.00164
F21 -0.00223 -0.00110 -0.00121
F22 -0.00308 -0.00792 -0.00439
F23 0.01304 -0.00129 -0.01056
F24 -0.00320 -0.00265 0.00582
F25 -0.00183 0.00382 -0.00196
F26 -0.00260 -0.00062 -0.01312
F27 0.00233 0.00071 0.00254
F28 0.00015 0.01093 -0.00635
F29 -0.00472 -0.01245 0.00784
F30 -0.00074 -0.00455 0.00604
F31 0.00037 -0.00038 0.00121
F32 0.01265 -0.00244 0.00709
F33 -0.00626 -0.01058 -0.00768
F34 0.00955 0.00735 -0.01016
F35 0.00080 0.00473 -0.00248
F36 -0.00270 -0.00035 -0.00318
Ti1 -0.00972 0.03341 0.03753
Ti2 0.00302 0.01641 0.00498
Ti3 -0.03383 0.00805 0.04369
Ti4 -0.01182 -0.00695 -0.02627
Ti5 -0.00431 -0.01861 0.01784
Ti6 0.00228 0.00289 -0.01912
Co1 0.00034 -0.00109 0.01539
Sb1 0.00149 -0.02292 0.01258
Yb1 -0.00127 -0.00250 -0.00262
Au1 0.05962 0.06165 -0.18258

Au1 moved by 0.00211 0.00605 -0.01356
F1 -0.00457 0.01214 -0.00633
F2 -0.00460 0.01299 -0.00808
F3 0.00374 -0.00119 -0.00489
F4 0.00107 0.00320 0.00147
F5 -0.00712 0.01115 0.00786
F6 0.00119 -0.00415 -0.00622
F7 0.00230 -0.00294 0.01000
F8 0.00057 -0.00530 -0.00356
F9 -0.00694 0.01494 0.01165
F10 0.01628 0.00459 -0.00477
F11 -0.01294 -0.00944 0.00648
F12 0.00314 -0.01902 -0.00492
F13 0.00866 0.02214 -0.01076
F14 0.00116 -0.00117 0.00161
F15 0.00113 -0.00272 -0.00343
F16 -0.00034 0.00011 0.00915
F17 0.01734 0.01576 -0.03589
F18 -0.00605 0.01525 -0.07240
F19 -0.00008 0.00071 -0.00043
F20 -0.00029 -0.00130 -0.00284
F21 -0.00271 -0.01071 0.01469
F22 0.00207 0.00227 0.00131
F23 -0.00086 -0.00043 0.01020
F24 0.00048 0.00128 -0.00448
F25 0.00040 -0.00112 0.00034
F26 0.00353 0.00144 0.01108
F27 -0.00089 -0.00010 -0.00307
F28 0.00329 -0.01017 0.00403
F29 0.00346 0.00961 -0.00726
F30 -0.00266 0.00180 -0.00537
F31 -0.00040 -0.00091 -0.00211
F32 -0.01141 0.00601 -0.00019
F33 0.00751 0.00892 0.00615
F34 0.00430 0.00101 -0.00063
F35 -0.00027 -0.00788 0.00262
F36 -0.00569 0.00502 -0.00141
Ti1 0.01404 -0.02172 -0.04664
Ti2 0.00394 -0.01699 -0.01253
Ti3 0.03504 -0.00964 -0.04380
Ti4 0.00605 0.00150 0.02150
Ti5 -0.00377 0.01135 -0.00899
Ti6 0.00203 -0.00068 0.02310
Co1 -0.00265 0.00344 -0.01308
Sb1 -0.00162 0.01284 -0.01856
Yb1 -0.00338 0.01154 0.00518
Au1 -0.06351 -0.06340 0.18422
```

### The stretched cell

Its vectors, as rows in Å, are:

```
 5.1553   0.0140   0.0262
-0.9782  10.5605  -0.0068
-1.8028  -5.0733  11.4036
```

It returned this stress in GPa, positive in tension:

```
 0.3390   0.0010  -0.0077
 0.0010   0.3382   0.0072
-0.0077   0.0072   0.3343
```

So its pressure is -0.3381 GPa from the relaxed cell's 0.0010, at a volume +1.20% from it. The largest force left on an atom is 21.9 meV/Å. Its displaced cells returned these forces in eV/Å, with the shifts in Å:

```
at rest
F1 0.00002 -0.00174 -0.00091
F2 0.00142 0.00001 0.00001
F3 0.00157 0.00018 -0.00074
F4 0.00251 0.00623 0.00522
F5 -0.00054 0.00127 0.00188
F6 -0.00188 0.00101 0.00217
F7 0.00080 0.00068 0.00338
F8 -0.00170 0.00000 -0.00668
F9 -0.00593 0.01953 0.00808
F10 0.01715 0.00704 -0.00708
F11 -0.00960 -0.00520 0.00235
F12 0.00187 -0.01605 -0.00552
F13 0.00040 0.00023 -0.00023
F14 0.00221 0.00077 0.00177
F15 0.00044 -0.00236 -0.00134
F16 0.00032 -0.00023 0.00479
F17 -0.00196 -0.00335 0.00429
F18 -0.00501 0.00023 -0.00269
F19 -0.00117 0.00189 -0.00322
F20 0.00037 -0.00158 -0.00054
F21 -0.00149 -0.00654 0.00572
F22 -0.00065 -0.00243 -0.00118
F23 0.00574 -0.00061 -0.00043
F24 -0.00144 -0.00071 0.00119
F25 -0.00029 0.00123 -0.00110
F26 -0.00005 -0.00022 -0.00045
F27 0.00072 -0.00011 -0.00001
F28 0.00131 0.00058 -0.00136
F29 -0.00087 -0.00145 0.00021
F30 -0.00105 -0.00145 0.00054
F31 0.00034 -0.00048 -0.00040
F32 0.00037 0.00180 0.00329
F33 0.00063 -0.00046 -0.00040
F34 0.00507 0.00359 -0.00509
F35 0.00050 -0.00168 -0.00063
F36 -0.00399 0.00233 -0.00182
Ti1 0.00204 0.00609 -0.00484
Ti2 0.00302 -0.00090 -0.00484
Ti3 0.00111 -0.00097 -0.00033
Ti4 -0.00266 -0.00304 -0.00262
Ti5 -0.00321 -0.00300 0.00514
Ti6 0.00240 0.00160 0.00167
Co1 -0.00120 0.00044 0.00146
Sb1 -0.00097 -0.00570 -0.00256
Yb1 -0.00471 0.00527 0.00186
Au1 -0.00192 -0.00172 0.00206

F1 moved by 0.01500 0.00004 0.00008
F1 -0.05372 0.01992 -0.01920
F2 0.00152 -0.00024 0.00020
F3 0.00123 -0.00047 -0.00046
F4 0.00237 0.00587 0.00534
F5 -0.00072 0.00152 0.00211
F6 -0.00709 0.00466 -0.00007
F7 0.00090 0.00049 0.00393
F8 -0.00144 -0.00012 -0.00565
F9 -0.00596 0.01958 0.00841
F10 0.01711 0.00700 -0.00669
F11 -0.01005 -0.00557 0.00320
F12 0.00188 -0.01614 -0.00515
F13 0.00013 -0.00045 -0.00059
F14 0.00120 -0.00055 0.00079
F15 0.00812 -0.01549 0.00008
F16 -0.00013 -0.00026 0.00435
F17 -0.00216 -0.00317 0.00459
F18 0.00553 -0.01311 -0.00939
F19 -0.00105 0.00105 -0.00336
F20 0.00528 -0.00655 0.00079
F21 -0.00149 -0.00658 0.00587
F22 -0.00039 -0.00205 -0.00091
F23 0.00683 0.00836 -0.00603
F24 -0.00166 -0.00085 0.00169
F25 0.00056 0.00037 -0.00187
F26 0.00246 -0.00551 0.00564
F27 0.00113 -0.00058 0.00036
F28 0.00404 -0.00523 -0.00023
F29 0.01087 0.00125 0.01165
F30 -0.00097 -0.00134 0.00067
F31 -0.00136 0.00337 -0.00380
F32 -0.00315 0.00668 0.00184
F33 0.00080 -0.00022 -0.00019
F34 0.00498 0.00329 -0.00503
F35 0.00111 -0.00295 -0.00133
F36 -0.00430 0.00265 -0.00151
Ti1 0.00200 0.00577 -0.00562
Ti2 0.00347 -0.00186 -0.00571
Ti3 0.01667 0.00518 0.00164
Ti4 -0.00223 -0.00138 -0.00331
Ti5 -0.00403 0.00107 0.00610
Ti6 0.01783 -0.00783 0.01396
Co1 -0.00332 0.00117 0.00013
Sb1 -0.00088 -0.00517 -0.00513
Yb1 -0.00730 0.00982 0.00288
Au1 -0.00458 -0.00539 0.00510

F1 moved by -0.01500 -0.00004 -0.00008
F1 0.05368 -0.02441 0.01771
F2 0.00133 0.00026 -0.00018
F3 0.00191 0.00082 -0.00101
F4 0.00265 0.00659 0.00510
F5 -0.00035 0.00102 0.00165
F6 0.00330 -0.00270 0.00447
F7 0.00069 0.00088 0.00282
F8 -0.00195 0.00012 -0.00773
F9 -0.00590 0.01947 0.00775
F10 0.01719 0.00708 -0.00747
F11 -0.00915 -0.00482 0.00148
F12 0.00187 -0.01595 -0.00589
F13 0.00067 0.00089 0.00012
F14 0.00323 0.00212 0.00277
F15 -0.00734 0.01111 -0.00282
F16 0.00077 -0.00020 0.00522
F17 -0.00176 -0.00353 0.00398
F18 -0.01539 0.01320 0.00394
F19 -0.00130 0.00273 -0.00308
F20 -0.00453 0.00331 -0.00184
F21 -0.00150 -0.00650 0.00556
F22 -0.00092 -0.00282 -0.00146
F23 0.00467 -0.00972 0.00528
F24 -0.00122 -0.00057 0.00070
F25 -0.00115 0.00212 -0.00032
F26 -0.00259 0.00499 -0.00650
F27 0.00032 0.00037 -0.00039
F28 -0.00145 0.00660 -0.00255
F29 -0.01289 -0.00416 -0.01159
F30 -0.00113 -0.00156 0.00040
F31 0.00203 -0.00428 0.00298
F32 0.00397 -0.00304 0.00477
F33 0.00047 -0.00071 -0.00061
F34 0.00517 0.00389 -0.00516
F35 -0.00013 -0.00041 0.00009
F36 -0.00368 0.00201 -0.00213
Ti1 0.00208 0.00640 -0.00404
Ti2 0.00256 0.00007 -0.00398
Ti3 -0.01450 -0.00607 -0.00252
Ti4 -0.00309 -0.00469 -0.00194
Ti5 -0.00233 -0.00716 0.00418
Ti6 -0.01272 0.01106 -0.01049
Co1 0.00091 -0.00028 0.00281
Sb1 -0.00105 -0.00622 0.00004
Yb1 -0.00213 0.00068 0.00086
Au1 0.00074 0.00201 -0.00093

F1 moved by -0.00138 0.01494 -0.00001
F1 0.02739 -0.20411 0.05674
F2 0.00084 0.00147 -0.00058
F3 0.00290 0.00404 -0.00167
F4 0.00309 0.00798 0.00471
F5 -0.00041 0.00096 0.00175
F6 0.00487 -0.01122 -0.00940
F7 -0.00090 0.00211 -0.00136
F8 -0.00241 0.00009 -0.01052
F9 -0.00583 0.01960 0.00653
F10 0.01775 0.00743 -0.00960
F11 -0.00771 -0.00383 -0.00147
F12 0.00196 -0.01616 -0.00758
F13 0.00170 0.00385 0.00175
F14 0.00677 0.00820 0.00751
F15 -0.01845 0.02040 -0.00217
F16 -0.00028 -0.00116 0.01061
F17 -0.00211 -0.00388 0.00466
F18 -0.02817 0.00963 0.01443
F19 -0.00032 0.00740 -0.00220
F20 -0.01272 0.02004 -0.00638
F21 -0.00152 -0.00604 0.00500
F22 -0.00297 -0.00697 -0.00365
F23 0.02102 0.00708 -0.01617
F24 -0.00087 -0.00016 -0.00003
F25 -0.00513 0.00829 0.00331
F26 -0.01015 0.00240 -0.01553
F27 -0.00160 0.00424 -0.00318
F28 -0.00844 0.03915 -0.00997
F29 -0.01559 -0.01888 -0.00715
F30 -0.00120 -0.00182 0.00030
F31 0.01162 0.01888 -0.00737
F32 0.01037 0.01801 0.02213
F33 0.00046 -0.00080 -0.00062
F34 0.00548 0.00608 -0.00578
F35 -0.00213 0.00482 0.00276
F36 -0.00266 0.00057 -0.00264
Ti1 0.00254 0.00581 -0.00344
Ti2 0.00357 0.00572 -0.00631
Ti3 -0.00123 0.08876 -0.02053
Ti4 -0.00303 -0.01275 -0.00032
Ti5 0.00492 -0.03105 -0.00005
Ti6 0.01370 0.01703 0.00040
Co1 -0.00021 -0.00168 0.01377
Sb1 -0.00154 -0.00786 0.01107
Yb1 -0.00305 -0.02158 -0.00394
Au1 -0.00023 0.00992 -0.00780

F1 moved by 0.00138 -0.01494 0.00001
F1 -0.02728 0.21183 -0.05888
F2 0.00201 -0.00144 0.00057
F3 0.00027 -0.00368 0.00015
F4 0.00193 0.00447 0.00572
F5 -0.00064 0.00155 0.00198
F6 -0.00850 0.01289 0.01394
F7 0.00250 -0.00075 0.00816
F8 -0.00098 -0.00010 -0.00282
F9 -0.00603 0.01945 0.00965
F10 0.01654 0.00665 -0.00454
F11 -0.01150 -0.00657 0.00619
F12 0.00179 -0.01594 -0.00346
F13 -0.00089 -0.00340 -0.00223
F14 -0.00237 -0.00671 -0.00399
F15 0.01880 -0.02468 -0.00053
F16 0.00094 0.00070 -0.00119
F17 -0.00182 -0.00282 0.00392
F18 0.01873 -0.00930 -0.02013
F19 -0.00201 -0.00362 -0.00421
F20 0.01345 -0.02307 0.00533
F21 -0.00147 -0.00705 0.00645
F22 0.00170 0.00217 0.00128
F23 -0.00996 -0.00823 0.01564
F24 -0.00198 -0.00126 0.00235
F25 0.00460 -0.00590 -0.00552
F26 0.01024 -0.00271 0.01492
F27 0.00303 -0.00444 0.00313
F28 0.01123 -0.03881 0.00741
F29 0.01397 0.01587 0.00782
F30 -0.00089 -0.00108 0.00077
F31 -0.01068 -0.01951 0.00637
F32 -0.00998 -0.01482 -0.01616
F33 0.00079 -0.00015 -0.00021
F34 0.00464 0.00105 -0.00436
F35 0.00315 -0.00822 -0.00403
F36 -0.00534 0.00411 -0.00102
Ti1 0.00154 0.00640 -0.00621
Ti2 0.00244 -0.00757 -0.00312
Ti3 0.00459 -0.10382 0.02324
Ti4 -0.00231 0.00667 -0.00482
Ti5 -0.01148 0.02535 0.01026
Ti6 -0.01013 -0.01116 -0.00022
Co1 -0.00219 0.00249 -0.01094
Sb1 -0.00040 -0.00352 -0.01627
Yb1 -0.00639 0.03221 0.00772
Au1 -0.00362 -0.01355 0.01196

F1 moved by -0.00214 -0.00603 0.01356
F1 -0.01664 0.12878 -0.12588
F2 0.00203 -0.00132 0.00118
F3 0.00035 -0.00303 0.00024
F4 0.00202 0.00473 0.00618
F5 -0.00187 0.00293 0.00336
F6 -0.00613 0.00286 0.02862
F7 0.00263 -0.00106 0.00828
F8 -0.00091 -0.00037 -0.00238
F9 -0.00606 0.01950 0.00982
F10 0.01637 0.00645 -0.00409
F11 -0.01164 -0.00686 0.00644
F12 0.00181 -0.01633 -0.00330
F13 -0.00016 -0.00151 -0.00109
F14 -0.00177 -0.00496 -0.00345
F15 0.01094 -0.01308 -0.00787
F16 -0.00024 0.00219 0.00804
F17 -0.00279 -0.00233 0.00578
F18 0.00779 0.00135 -0.01845
F19 -0.00222 -0.00347 -0.00453
F20 0.01509 -0.02489 0.00637
F21 -0.00145 -0.00693 0.00682
F22 0.00099 0.00082 0.00147
F23 -0.00904 -0.01662 0.01397
F24 -0.00273 -0.00136 0.00463
F25 0.00344 -0.00380 -0.00514
F26 0.01005 -0.00818 0.01254
F27 0.00259 -0.00378 0.00265
F28 0.00815 -0.02822 0.00558
F29 0.01625 0.01150 0.00853
F30 -0.00025 -0.00071 0.00180
F31 -0.01021 -0.01815 0.00228
F32 -0.00565 0.00061 -0.01335
F33 0.00205 0.00133 0.00118
F34 0.00495 0.00200 -0.00489
F35 0.00290 -0.00650 -0.00405
F36 -0.00463 0.00347 -0.00048
Ti1 0.00145 0.00402 -0.01041
Ti2 0.00301 -0.00678 -0.01233
Ti3 -0.00246 -0.03278 0.03254
Ti4 -0.00191 0.00468 -0.00741
Ti5 -0.00903 0.01816 0.01159
Ti6 -0.00565 -0.01778 0.04984
Co1 -0.00198 0.00426 -0.01060
Sb1 -0.00017 -0.00249 -0.01749
Yb1 -0.00631 0.02685 0.01006
Au1 -0.00287 -0.01321 0.00745

F1 moved by 0.00214 0.00603 -0.01356
F1 0.01873 -0.13293 0.12966
F2 0.00082 0.00136 -0.00119
F3 0.00297 0.00377 -0.00196
F4 0.00301 0.00778 0.00426
F5 0.00081 -0.00041 0.00038
F6 0.00257 -0.00097 -0.02541
F7 -0.00102 0.00245 -0.00156
F8 -0.00248 0.00036 -0.01104
F9 -0.00579 0.01954 0.00632
F10 0.01794 0.00763 -0.01012
F11 -0.00750 -0.00353 -0.00179
F12 0.00195 -0.01576 -0.00776
F13 0.00098 0.00201 0.00065
F14 0.00647 0.00639 0.00724
F15 -0.00999 0.00780 0.00541
F16 0.00089 -0.00260 0.00145
F17 -0.00114 -0.00438 0.00280
F18 -0.01796 -0.00062 0.01313
F19 -0.00014 0.00726 -0.00197
F20 -0.01441 0.02212 -0.00782
F21 -0.00153 -0.00615 0.00460
F22 -0.00228 -0.00565 -0.00382
F23 0.02005 0.01496 -0.01453
F24 -0.00013 -0.00005 -0.00230
F25 -0.00378 0.00636 0.00259
F26 -0.00997 0.00757 -0.01323
F27 -0.00106 0.00333 -0.00245
F28 -0.00556 0.02935 -0.00823
F29 -0.01829 -0.01468 -0.00809
F30 -0.00186 -0.00220 -0.00074
F31 0.01154 0.01786 -0.00293
F32 0.00639 0.00328 0.01986
F33 -0.00080 -0.00228 -0.00200
F34 0.00522 0.00516 -0.00530
F35 -0.00181 0.00304 0.00240
F36 -0.00336 0.00120 -0.00318
Ti1 0.00264 0.00819 0.00082
Ti2 0.00299 0.00493 0.00284
Ti3 0.00535 0.02642 -0.03267
Ti4 -0.00349 -0.01087 0.00224
Ti5 0.00257 -0.02417 -0.00130
Ti6 0.00827 0.02563 -0.05180
Co1 -0.00040 -0.00347 0.01356
Sb1 -0.00182 -0.00892 0.01253
Yb1 -0.00456 -0.01598 -0.00599
Au1 -0.00095 0.00985 -0.00348

F2 moved by 0.01500 0.00004 0.00008
F1 0.00011 -0.00232 -0.00047
F2 -0.11681 0.05106 -0.02843
F3 -0.00503 0.00189 0.00062
F4 -0.00262 -0.00082 0.00134
F5 -0.00177 0.00490 -0.00408
F6 -0.00155 0.00010 0.00152
F7 0.00080 0.00032 0.00324
F8 -0.00156 -0.00106 -0.00694
F9 -0.00561 0.01833 0.00789
F10 0.01691 0.00612 -0.00742
F11 -0.00960 -0.00566 0.00196
F12 0.00216 -0.01755 -0.00644
F13 0.01614 0.00949 0.01276
F14 0.00317 0.00124 0.00319
F15 0.00076 -0.00313 -0.00102
F16 0.00065 0.00048 0.00506
F17 0.00341 -0.01734 0.00085
F18 -0.00496 0.00030 -0.00233
F19 -0.00091 0.00216 -0.00252
F20 0.00085 -0.00319 0.00015
F21 0.00012 -0.01106 0.01153
F22 0.00018 -0.00103 -0.00143
F23 0.00559 -0.00057 -0.00019
F24 0.02754 -0.00659 -0.01313
F25 -0.00064 0.00129 -0.00004
F26 0.00006 -0.00009 -0.00013
F27 0.01400 -0.00617 0.01035
F28 0.00124 0.00094 -0.00117
F29 -0.00144 -0.00245 -0.00030
F30 -0.00086 0.00878 -0.00393
F31 -0.00049 -0.00180 -0.00003
F32 0.00020 0.00190 0.00303
F33 0.00994 -0.00059 0.01125
F34 0.00451 0.00294 -0.00382
F35 -0.00008 -0.00132 0.00117
F36 -0.00298 0.00335 -0.00180
Ti1 0.01667 0.02971 -0.02371
Ti2 -0.00371 -0.01015 -0.00059
Ti3 0.00137 -0.00127 -0.00092
Ti4 0.05080 -0.05624 0.02866
Ti5 -0.00273 -0.00303 0.00067
Ti6 0.00259 0.00556 0.00142
Co1 -0.00128 0.00018 0.00132
Sb1 -0.00113 -0.00104 -0.00078
Yb1 -0.00678 0.00731 -0.00347
Au1 -0.00716 -0.00387 0.00716

F2 moved by -0.01500 -0.00004 -0.00008
F1 -0.00008 -0.00117 -0.00134
F2 0.11711 -0.04734 0.02618
F3 0.00813 -0.00142 -0.00217
F4 0.00750 0.01329 0.00899
F5 0.00052 -0.00231 0.00792
F6 -0.00222 0.00191 0.00281
F7 0.00080 0.00104 0.00352
F8 -0.00184 0.00103 -0.00643
F9 -0.00625 0.02070 0.00827
F10 0.01738 0.00793 -0.00675
F11 -0.00960 -0.00474 0.00273
F12 0.00159 -0.01458 -0.00462
F13 -0.01502 -0.00886 -0.01280
F14 0.00127 0.00031 0.00037
F15 0.00013 -0.00161 -0.00167
F16 -0.00002 -0.00092 0.00449
F17 -0.00724 0.01080 0.00767
F18 -0.00506 0.00015 -0.00303
F19 -0.00143 0.00162 -0.00390
F20 -0.00010 0.00001 -0.00122
F21 -0.00316 -0.00215 0.00008
F22 -0.00149 -0.00382 -0.00095
F23 0.00588 -0.00066 -0.00066
F24 -0.02973 0.00475 0.01505
F25 0.00007 0.00117 -0.00214
F26 -0.00016 -0.00035 -0.00078
F27 -0.01237 0.00590 -0.01027
F28 0.00138 0.00022 -0.00155
F29 -0.00030 -0.00046 0.00072
F30 -0.00125 -0.01153 0.00498
F31 0.00118 0.00083 -0.00077
F32 0.00055 0.00170 0.00355
F33 -0.00872 -0.00020 -0.01228
F34 0.00563 0.00422 -0.00634
F35 0.00106 -0.00205 -0.00241
F36 -0.00499 0.00132 -0.00188
Ti1 -0.01298 -0.01761 0.01396
Ti2 0.00986 0.00821 -0.00890
Ti3 0.00087 -0.00068 0.00024
Ti4 -0.05407 0.04654 -0.03151
Ti5 -0.00368 -0.00296 0.00953
Ti6 0.00220 -0.00233 0.00193
Co1 -0.00112 0.00071 0.00159
Sb1 -0.00080 -0.01025 -0.00430
Yb1 -0.00268 0.00329 0.00712
Au1 0.00332 0.00034 -0.00300

F2 moved by -0.00138 0.01494 -0.00001
F1 -0.00023 -0.00027 -0.00182
F2 0.05895 -0.17000 0.07001
F3 0.00820 0.00884 -0.02322
F4 -0.00297 0.03198 0.00603
F5 0.00996 -0.00940 -0.00778
F6 -0.00314 0.00385 0.00433
F7 0.00069 0.00228 0.00354
F8 -0.00180 0.00312 -0.00594
F9 -0.00624 0.02373 0.00826
F10 0.01795 0.01077 -0.00627
F11 -0.00939 -0.00325 0.00316
F12 0.00114 -0.01129 -0.00302
F13 -0.00581 -0.01779 -0.00411
F14 -0.00087 -0.00034 -0.00313
F15 -0.00049 -0.00019 -0.00201
F16 0.00052 -0.00209 0.00481
F17 -0.01930 0.02065 0.01412
F18 -0.00573 0.00005 -0.00230
F19 -0.00205 0.00130 -0.00527
F20 -0.00114 0.00362 -0.00259
F21 -0.00116 0.01082 -0.01696
F22 -0.00197 -0.00511 -0.00028
F23 0.00589 -0.00063 -0.00068
F24 -0.02033 -0.00478 0.02069
F25 0.00066 0.00092 -0.00411
F26 -0.00023 -0.00032 -0.00070
F27 -0.01928 0.01250 -0.01954
F28 0.00139 -0.00033 -0.00188
F29 0.00121 0.00181 0.00173
F30 0.01502 0.01611 0.00083
F31 0.00275 0.00320 -0.00115
F32 0.00072 0.00122 0.00388
F33 -0.01237 -0.00901 -0.01132
F34 0.00668 0.00517 -0.00862
F35 0.00239 -0.00289 -0.00498
F36 -0.00165 -0.00056 0.00034
Ti1 0.00401 0.02767 0.00815
Ti2 0.00222 0.02177 -0.01456
Ti3 0.00155 -0.00042 -0.00003
Ti4 -0.02174 0.06350 -0.01831
Ti5 -0.00372 -0.00236 0.01773
Ti6 0.00214 -0.01012 0.00170
Co1 -0.00085 -0.00033 0.00126
Sb1 -0.00172 -0.02290 -0.00704
Yb1 -0.00365 -0.00242 0.01720
Au1 0.00386 0.00191 -0.01010

F2 moved by 0.00138 -0.01494 0.00001
F1 0.00027 -0.00324 0.00003
F2 -0.06088 0.17001 -0.07067
F3 -0.00517 -0.00839 0.02203
F4 0.00826 -0.02055 0.00442
F5 -0.01108 0.01169 0.01173
F6 -0.00063 -0.00184 0.00001
F7 0.00089 -0.00089 0.00320
F8 -0.00160 -0.00311 -0.00742
F9 -0.00562 0.01535 0.00790
F10 0.01635 0.00333 -0.00790
F11 -0.00980 -0.00712 0.00151
F12 0.00261 -0.02076 -0.00803
F13 0.00634 0.01819 0.00343
F14 0.00530 0.00189 0.00667
F15 0.00138 -0.00455 -0.00066
F16 0.00011 0.00162 0.00479
F17 0.01475 -0.02644 -0.00532
F18 -0.00428 0.00040 -0.00309
F19 -0.00031 0.00248 -0.00119
F20 0.00188 -0.00678 0.00152
F21 -0.00183 -0.02342 0.02791
F22 0.00068 0.00029 -0.00206
F23 0.00559 -0.00060 -0.00018
F24 0.01762 0.00357 -0.01842
F25 -0.00123 0.00155 0.00190
F26 0.00013 -0.00010 -0.00022
F27 0.02099 -0.01297 0.01976
F28 0.00122 0.00152 -0.00085
F29 -0.00296 -0.00473 -0.00129
F30 -0.01651 -0.01856 0.00025
F31 -0.00207 -0.00417 0.00036
F32 0.00002 0.00236 0.00267
F33 0.01352 0.00790 0.01043
F34 0.00348 0.00200 -0.00157
F35 -0.00139 -0.00046 0.00370
F36 -0.00629 0.00521 -0.00394
Ti1 0.00005 -0.01182 -0.02036
Ti2 0.00381 -0.02352 0.00469
Ti3 0.00069 -0.00152 -0.00058
Ti4 0.02099 -0.07378 0.01643
Ti5 -0.00269 -0.00366 -0.00739
Ti6 0.00267 0.01335 0.00160
Co1 -0.00154 0.00114 0.00168
Sb1 -0.00023 0.01138 0.00195
Yb1 -0.00582 0.01294 -0.01349
Au1 -0.00762 -0.00516 0.01412

F2 moved by -0.00214 -0.00603 0.01356
F1 0.00027 -0.00275 0.00037
F2 -0.02768 0.12069 -0.11155
F3 -0.00299 -0.02023 0.02914
F4 0.00276 -0.00859 -0.00271
F5 -0.01915 0.00393 0.02706
F6 -0.00101 -0.00086 0.00049
F7 0.00086 -0.00036 0.00334
F8 -0.00190 -0.00205 -0.00809
F9 -0.00567 0.01597 0.00755
F10 0.01660 0.00415 -0.00814
F11 -0.00965 -0.00644 0.00153
F12 0.00237 -0.01919 -0.00785
F13 0.01613 0.01533 0.00765
F14 0.00550 0.00175 0.00721
F15 0.00116 -0.00411 -0.00015
F16 -0.00034 0.00129 0.00697
F17 0.00960 -0.01251 -0.01023
F18 -0.00533 0.00056 -0.00159
F19 -0.00020 0.00273 -0.00085
F20 0.00173 -0.00626 0.00095
F21 -0.00228 -0.02109 0.02694
F22 0.00127 0.00197 -0.00102
F23 0.00468 -0.00041 0.00116
F24 0.00182 0.00815 -0.01826
F25 -0.00117 0.00123 0.00229
F26 0.00093 0.00026 0.00159
F27 0.01529 -0.00976 0.01623
F28 0.00141 0.00096 -0.00034
F29 -0.00203 -0.00320 -0.00072
F30 -0.01368 -0.01452 -0.00594
F31 -0.00172 -0.00363 0.00032
F32 0.00077 0.00303 0.00501
F33 0.01466 0.00280 0.01155
F34 0.00314 0.00150 -0.00101
F35 -0.00166 -0.00100 0.00433
F36 -0.00553 0.00575 -0.00239
Ti1 -0.00239 -0.00310 0.00211
Ti2 0.00635 -0.02380 -0.00178
Ti3 0.00089 -0.00289 -0.00617
Ti4 0.00845 -0.04483 0.03398
Ti5 -0.00268 -0.00247 -0.00925
Ti6 0.00224 0.01032 0.00059
Co1 -0.00178 -0.00053 -0.00021
Sb1 -0.00021 0.00699 0.00277
Yb1 -0.00385 0.01440 -0.01327
Au1 -0.00594 -0.00915 0.01041

F2 moved by 0.00214 0.00603 -0.01356
F1 -0.00024 -0.00075 -0.00219
F2 0.02735 -0.12196 0.11296
F3 0.00605 0.01987 -0.02959
F4 0.00220 0.02108 0.01295
F5 0.01876 -0.00144 -0.02436
F6 -0.00276 0.00287 0.00385
F7 0.00073 0.00174 0.00343
F8 -0.00149 0.00206 -0.00526
F9 -0.00619 0.02312 0.00862
F10 0.01770 0.00996 -0.00601
F11 -0.00955 -0.00394 0.00318
F12 0.00137 -0.01285 -0.00318
F13 -0.01534 -0.01489 -0.00824
F14 -0.00108 -0.00021 -0.00367
F15 -0.00026 -0.00062 -0.00255
F16 0.00099 -0.00179 0.00262
F17 -0.01366 0.00576 0.01913
F18 -0.00468 -0.00011 -0.00381
F19 -0.00215 0.00107 -0.00560
F20 -0.00099 0.00310 -0.00204
F21 -0.00066 0.00832 -0.01607
F22 -0.00259 -0.00686 -0.00133
F23 0.00680 -0.00082 -0.00203
F24 -0.00487 -0.00946 0.02080
F25 0.00060 0.00124 -0.00450
F26 -0.00104 -0.00069 -0.00251
F27 -0.01396 0.00955 -0.01620
F28 0.00120 0.00023 -0.00240
F29 0.00028 0.00029 0.00115
F30 0.01189 0.01178 0.00733
F31 0.00240 0.00267 -0.00113
F32 -0.00004 0.00056 0.00153
F33 -0.01378 -0.00377 -0.01263
F34 0.00702 0.00568 -0.00920
F35 0.00267 -0.00236 -0.00562
F36 -0.00238 -0.00114 -0.00120
Ti1 0.00631 0.01931 -0.01405
Ti2 -0.00046 0.02239 -0.00821
Ti3 0.00134 0.00094 0.00558
Ti4 -0.01052 0.03589 -0.03781
Ti5 -0.00374 -0.00358 0.01962
Ti6 0.00256 -0.00711 0.00278
Co1 -0.00061 0.00138 0.00313
Sb1 -0.00174 -0.01854 -0.00795
Yb1 -0.00552 -0.00383 0.01706
Au1 0.00213 0.00585 -0.00630

F3 moved by 0.01500 0.00004 0.00008
F1 -0.00031 -0.00053 -0.00173
F2 -0.00519 0.00597 -0.00314
F3 -0.12868 -0.01246 0.09445
F4 -0.00376 -0.00275 -0.00126
F5 -0.00115 0.00251 0.00088
F6 -0.00298 0.00293 0.00382
F7 0.00045 0.00042 0.00225
F8 -0.00146 -0.00033 -0.00580
F9 -0.00590 0.01952 0.00770
F10 0.01716 0.00673 -0.00696
F11 -0.00947 -0.00571 0.00149
F12 0.00226 -0.01782 -0.00590
F13 0.01320 0.01519 0.00240
F14 -0.00137 -0.00173 0.00426
F15 -0.00299 0.00145 -0.00120
F16 0.00051 0.00115 0.00084
F17 -0.00254 -0.00239 0.00522
F18 -0.00603 0.00000 -0.00103
F19 -0.00220 -0.00062 -0.00561
F20 -0.00298 0.00147 0.00077
F21 -0.00147 -0.00494 0.00392
F22 -0.00138 -0.00395 -0.00284
F23 0.00628 -0.00099 -0.00134
F24 0.01369 0.00546 -0.02104
F25 0.00308 -0.00024 -0.00710
F26 -0.00074 -0.00077 -0.00177
F27 0.04428 -0.01095 0.01281
F28 0.00197 -0.00231 -0.00145
F29 0.00122 0.00142 0.00148
F30 -0.00102 -0.00052 0.00055
F31 0.00646 0.00455 0.00180
F32 0.00008 0.00070 0.00321
F33 0.00143 0.00109 -0.00144
F34 0.00671 0.00478 -0.00760
F35 0.00841 -0.00415 -0.00855
F36 -0.00373 0.00199 -0.00314
Ti1 0.00240 -0.00075 -0.00211
Ti2 0.00278 -0.00315 0.00906
Ti3 0.00252 0.00177 0.00111
Ti4 0.06604 0.00261 -0.07403
Ti5 -0.00707 0.00027 0.01467
Ti6 0.00208 -0.00687 -0.00198
Co1 -0.00082 0.00279 0.00472
Sb1 -0.00116 -0.00293 -0.00162
Yb1 -0.00457 0.00803 -0.00611
Au1 -0.00394 -0.00593 -0.00259

F3 moved by -0.01500 -0.00004 -0.00008
F1 0.00036 -0.00304 -0.00006
F2 0.00793 -0.00604 0.00337
F3 0.12810 0.01364 -0.09089
F4 0.00850 0.01512 0.01178
F5 0.00006 0.00004 0.00289
F6 -0.00078 -0.00094 0.00050
F7 0.00114 0.00094 0.00449
F8 -0.00193 0.00032 -0.00757
F9 -0.00596 0.01952 0.00845
F10 0.01713 0.00734 -0.00722
F11 -0.00974 -0.00469 0.00319
F12 0.00149 -0.01429 -0.00516
F13 -0.01222 -0.01441 -0.00286
F14 0.00604 0.00311 -0.00059
F15 0.00415 -0.00691 -0.00156
F16 0.00013 -0.00159 0.00871
F17 -0.00138 -0.00431 0.00335
F18 -0.00401 0.00043 -0.00432
F19 -0.00015 0.00438 -0.00086
F20 0.00400 -0.00458 -0.00202
F21 -0.00152 -0.00813 0.00751
F22 0.00006 -0.00094 0.00045
F23 0.00521 -0.00025 0.00048
F24 -0.01625 -0.00678 0.02313
F25 -0.00340 0.00284 0.00452
F26 0.00062 0.00032 0.00084
F27 -0.04255 0.00991 -0.01258
F28 0.00066 0.00340 -0.00129
F29 -0.00296 -0.00433 -0.00106
F30 -0.00108 -0.00238 0.00052
F31 -0.00536 -0.00527 -0.00240
F32 0.00066 0.00284 0.00334
F33 -0.00014 -0.00199 0.00063
F34 0.00346 0.00240 -0.00263
F35 -0.00749 0.00061 0.00693
F36 -0.00424 0.00266 -0.00052
Ti1 0.00168 0.01292 -0.00757
Ti2 0.00325 0.00131 -0.01860
Ti3 -0.00027 -0.00354 -0.00173
Ti4 -0.06691 -0.00818 0.06273
Ti5 0.00072 -0.00622 -0.00424
Ti6 0.00264 0.01012 0.00551
Co1 -0.00156 -0.00188 -0.00176
Sb1 -0.00078 -0.00842 -0.00344
Yb1 -0.00736 0.00241 0.01098
Au1 0.00009 0.00248 0.00667

F3 moved by -0.00138 0.01494 -0.00001
F1 -0.00059 0.00190 -0.00278
F2 0.00378 0.00819 -0.01774
F3 0.00114 -0.07070 0.01690
F4 -0.00435 0.00303 0.01465
F5 0.00043 0.00096 0.00023
F6 -0.00324 0.00364 0.00361
F7 0.00083 0.00062 0.00349
F8 -0.00146 0.00046 -0.00588
F9 -0.00598 0.02005 0.00813
F10 0.01719 0.00740 -0.00674
F11 -0.00972 -0.00529 0.00254
F12 0.00187 -0.01609 -0.00505
F13 0.00883 0.00624 -0.00189
F14 -0.00254 -0.00225 -0.00782
F15 -0.00055 -0.00081 -0.00218
F16 0.00040 0.00013 0.00331
F17 -0.00210 -0.00242 0.00408
F18 -0.00562 0.00065 -0.00149
F19 -0.00181 0.00022 -0.00426
F20 -0.00319 0.01788 -0.00312
F21 -0.00143 -0.00500 0.00374
F22 -0.00096 -0.00311 -0.00142
F23 0.00536 -0.00055 0.00010
F24 -0.00145 0.00096 -0.00036
F25 0.00296 -0.00116 -0.00636
F26 0.00040 -0.00017 0.00027
F27 0.00145 -0.00582 0.00726
F28 0.00214 -0.00181 -0.00061
F29 0.00188 0.00289 0.00132
F30 -0.00100 -0.00057 0.00008
F31 0.00439 0.00383 0.00059
F32 0.00142 0.00461 0.00683
F33 -0.00011 -0.00080 -0.00153
F34 0.00544 0.00353 -0.00624
F35 0.00050 -0.00605 -0.00034
F36 -0.00391 0.00197 -0.00200
Ti1 0.00235 -0.00021 0.00168
Ti2 0.00270 0.00073 -0.00112
Ti3 0.00036 -0.00401 -0.00523
Ti4 -0.01793 0.02172 0.01123
Ti5 -0.00327 0.00441 0.00851
Ti6 0.00355 -0.01250 0.00445
Co1 -0.00112 0.00150 0.00143
Sb1 -0.00111 -0.00676 -0.00426
Yb1 0.00645 0.03756 -0.01559
Au1 -0.00233 -0.00892 -0.00035

F3 moved by 0.00138 -0.01494 0.00001
F1 0.00063 -0.00543 0.00100
F2 -0.00087 -0.00822 0.01748
F3 0.00374 0.07208 -0.02022
F4 0.00941 0.00953 -0.00436
F5 -0.00148 0.00156 0.00353
F6 -0.00051 -0.00166 0.00070
F7 0.00077 0.00075 0.00329
F8 -0.00194 -0.00046 -0.00751
F9 -0.00588 0.01900 0.00804
F10 0.01711 0.00669 -0.00743
F11 -0.00949 -0.00509 0.00215
F12 0.00187 -0.01597 -0.00599
F13 -0.00793 -0.00582 0.00134
F14 0.00712 0.00377 0.01155
F15 0.00155 -0.00420 -0.00055
F16 0.00024 -0.00060 0.00632
F17 -0.00182 -0.00429 0.00447
F18 -0.00439 -0.00020 -0.00388
F19 -0.00054 0.00357 -0.00218
F20 0.00407 -0.02174 0.00206
F21 -0.00156 -0.00809 0.00770
F22 -0.00033 -0.00171 -0.00091
F23 0.00611 -0.00067 -0.00092
F24 -0.00163 -0.00247 0.00311
F25 -0.00347 0.00368 0.00420
F26 -0.00048 -0.00025 -0.00115
F27 -0.00003 0.00558 -0.00724
F28 0.00049 0.00296 -0.00211
F29 -0.00365 -0.00583 -0.00091
F30 -0.00111 -0.00234 0.00099
F31 -0.00355 -0.00477 -0.00131
F32 -0.00066 -0.00095 -0.00019
F33 0.00136 -0.00015 0.00074
F34 0.00470 0.00363 -0.00393
F35 0.00044 0.00262 -0.00108
F36 -0.00407 0.00269 -0.00162
Ti1 0.00172 0.01246 -0.01134
Ti2 0.00332 -0.00250 -0.00878
Ti3 0.00184 0.00209 0.00447
Ti4 0.01185 -0.02739 -0.01570
Ti5 -0.00313 -0.01047 0.00177
Ti6 0.00117 0.01584 -0.00105
Co1 -0.00128 -0.00064 0.00146
Sb1 -0.00083 -0.00470 -0.00085
Yb1 -0.01733 -0.02742 0.02040
Au1 -0.00148 0.00551 0.00452

F3 moved by -0.00214 -0.00603 0.01356
F1 0.00057 -0.00428 0.00068
F2 0.00285 -0.02445 0.02771
F3 0.10732 0.05747 -0.17466
F4 0.00083 0.02193 0.01914
F5 -0.00078 -0.00022 0.00498
F6 0.00020 -0.00274 -0.00096
F7 0.00150 0.00110 0.00557
F8 -0.00215 0.00051 -0.00831
F9 -0.00598 0.01938 0.00887
F10 0.01710 0.00748 -0.00733
F11 -0.00996 -0.00438 0.00398
F12 0.00116 -0.01290 -0.00481
F13 -0.01124 -0.01410 -0.00690
F14 0.01802 -0.00245 0.03122
F15 0.00469 -0.00849 -0.00164
F16 -0.00001 -0.00236 0.01133
F17 -0.00026 -0.00560 0.00210
F18 -0.00327 0.00055 -0.00544
F19 0.00135 0.00753 0.00171
F20 0.00436 -0.01434 -0.00319
F21 -0.00163 -0.01025 0.01034
F22 0.00050 0.00012 0.00150
F23 0.00492 0.00008 0.00095
F24 -0.01523 -0.00843 0.02801
F25 -0.00393 0.00319 0.00723
F26 0.00093 0.00079 0.00152
F27 -0.02074 0.01255 -0.02293
F28 -0.00006 0.00704 -0.00140
F29 -0.00482 -0.00705 -0.00203
F30 -0.00180 -0.00366 0.00028
F31 -0.00963 -0.01002 -0.00396
F32 0.00008 0.00281 0.00194
F33 0.00049 -0.00211 0.00188
F34 0.00278 0.00187 0.00039
F35 -0.00758 0.00273 0.00666
F36 -0.00403 0.00282 0.00020
Ti1 0.00109 0.02316 -0.01504
Ti2 0.00352 0.00109 -0.02571
Ti3 -0.00035 -0.00603 -0.00095
Ti4 -0.05482 -0.01297 0.08126
Ti5 -0.00489 -0.01395 -0.01569
Ti6 0.00298 0.01917 0.00696
Co1 -0.00187 -0.00386 -0.00434
Sb1 -0.00056 -0.01043 -0.00460
Yb1 -0.01127 -0.01433 0.03351
Au1 -0.00032 0.00604 0.01002

F3 moved by 0.00214 0.00603 -0.01356
F1 -0.00053 0.00073 -0.00249
F2 -0.00006 0.02522 -0.02864
F3 -0.10946 -0.05417 0.17677
F4 0.00412 -0.00986 -0.00886
F5 -0.00029 0.00277 -0.00123
F6 -0.00396 0.00472 0.00526
F7 0.00009 0.00027 0.00119
F8 -0.00124 -0.00052 -0.00505
F9 -0.00588 0.01968 0.00730
F10 0.01719 0.00661 -0.00683
F11 -0.00924 -0.00601 0.00072
F12 0.00259 -0.01918 -0.00622
F13 0.01208 0.01455 0.00656
F14 -0.01307 0.00377 -0.02673
F15 -0.00367 0.00357 -0.00111
F16 0.00065 0.00190 -0.00176
F17 -0.00371 -0.00109 0.00654
F18 -0.00674 -0.00011 0.00004
F19 -0.00367 -0.00369 -0.00811
F20 -0.00363 0.01134 0.00200
F21 -0.00135 -0.00282 0.00109
F22 -0.00181 -0.00500 -0.00388
F23 0.00657 -0.00131 -0.00183
F24 0.01243 0.00715 -0.02591
F25 0.00333 -0.00065 -0.00926
F26 -0.00105 -0.00123 -0.00247
F27 0.02212 -0.01278 0.02306
F28 0.00265 -0.00581 -0.00136
F29 0.00303 0.00409 0.00242
F30 -0.00026 0.00077 0.00084
F31 0.01011 0.00881 0.00313
F32 0.00064 0.00071 0.00453
F33 0.00078 0.00120 -0.00267
F34 0.00736 0.00531 -0.01054
F35 0.00837 -0.00601 -0.00793
F36 -0.00393 0.00182 -0.00384
Ti1 0.00300 -0.01110 0.00533
Ti2 0.00249 -0.00286 0.01604
Ti3 0.00260 0.00416 0.00046
Ti4 0.05703 0.00675 -0.09272
Ti5 -0.00152 0.00771 0.02595
Ti6 0.00188 -0.01585 -0.00340
Co1 -0.00053 0.00473 0.00727
Sb1 -0.00137 -0.00100 -0.00055
Yb1 -0.00055 0.02204 -0.02716
Au1 -0.00351 -0.00934 -0.00590

F4 moved by 0.01500 0.00004 0.00008
F1 -0.00012 -0.00117 -0.00122
F2 -0.00361 -0.00605 -0.00327
F3 -0.00452 -0.00727 -0.00671
F4 -0.09879 -0.11872 -0.06985
F5 -0.00047 0.00096 0.00118
F6 -0.00213 0.00155 0.00207
F7 0.00106 0.00080 0.00421
F8 -0.00125 0.00104 -0.00683
F9 -0.00598 0.02048 0.00839
F10 0.01702 0.00794 -0.00698
F11 -0.00865 -0.00354 0.00419
F12 0.01570 -0.01832 -0.00682
F13 0.01028 0.01301 0.00429
F14 0.00233 0.00085 0.00205
F15 0.00078 -0.00258 -0.00181
F16 0.00034 -0.00024 0.00441
F17 -0.00111 -0.00314 0.00307
F18 -0.00586 0.00040 -0.00127
F19 -0.00091 0.00255 -0.00248
F20 -0.00082 0.00115 -0.00452
F21 -0.00150 -0.00595 0.00534
F22 -0.00145 -0.00371 -0.00142
F23 0.00524 -0.00061 0.00032
F24 0.01270 0.01350 -0.00984
F25 -0.00037 0.00116 -0.00085
F26 0.00042 -0.00019 0.00062
F27 0.01117 -0.00145 0.01106
F28 0.00130 0.00054 -0.00106
F29 -0.00005 -0.00010 0.00034
F30 -0.00167 -0.00119 -0.00012
F31 -0.00024 -0.00120 -0.00044
F32 0.00071 0.00206 0.00420
F33 0.00090 -0.00038 -0.00130
F34 0.00490 0.00349 -0.00473
F35 0.00039 -0.00179 0.00054
F36 -0.00115 0.00027 -0.00072
Ti1 0.00194 0.00531 -0.00319
Ti2 0.00070 0.00245 0.00146
Ti3 0.00175 -0.00185 -0.00302
Ti4 0.06600 0.11271 0.07608
Ti5 -0.00299 -0.00314 0.00316
Ti6 0.00324 -0.00088 0.00406
Co1 -0.00082 0.00057 -0.00128
Sb1 -0.00292 -0.01046 -0.00458
Yb1 -0.00797 0.00775 0.00179
Au1 -0.00344 -0.00659 0.00155

F4 moved by -0.01500 -0.00004 -0.00008
F1 0.00016 -0.00232 -0.00059
F2 0.00652 0.00601 0.00326
F3 0.00775 0.00761 0.00524
F4 0.10425 0.12816 0.07862
F5 -0.00062 0.00159 0.00259
F6 -0.00163 0.00046 0.00226
F7 0.00052 0.00057 0.00253
F8 -0.00215 -0.00107 -0.00653
F9 -0.00588 0.01856 0.00778
F10 0.01726 0.00613 -0.00718
F11 -0.01053 -0.00686 0.00047
F12 -0.01184 -0.01407 -0.00443
F13 -0.00953 -0.01281 -0.00485
F14 0.00210 0.00070 0.00150
F15 0.00011 -0.00215 -0.00088
F16 0.00030 -0.00021 0.00515
F17 -0.00283 -0.00356 0.00554
F18 -0.00414 0.00005 -0.00413
F19 -0.00144 0.00123 -0.00396
F20 0.00160 -0.00431 0.00342
F21 -0.00149 -0.00714 0.00610
F22 0.00014 -0.00115 -0.00095
F23 0.00625 -0.00061 -0.00118
F24 -0.01534 -0.01449 0.01208
F25 -0.00020 0.00131 -0.00134
F26 -0.00053 -0.00024 -0.00154
F27 -0.00962 0.00130 -0.01087
F28 0.00133 0.00063 -0.00166
F29 -0.00170 -0.00282 0.00009
F30 -0.00042 -0.00171 0.00121
F31 0.00092 0.00024 -0.00036
F32 0.00003 0.00153 0.00237
F33 0.00038 -0.00053 0.00050
F34 0.00525 0.00368 -0.00545
F35 0.00060 -0.00157 -0.00180
F36 -0.00686 0.00441 -0.00296
Ti1 0.00213 0.00687 -0.00654
Ti2 0.00539 -0.00426 -0.01111
Ti3 0.00046 -0.00010 0.00239
Ti4 -0.07244 -0.11573 -0.07934
Ti5 -0.00342 -0.00286 0.00713
Ti6 0.00156 0.00409 -0.00071
Co1 -0.00158 0.00030 0.00422
Sb1 0.00104 -0.00085 -0.00050
Yb1 -0.00147 0.00279 0.00191
Au1 -0.00036 0.00321 0.00257

F4 moved by -0.00138 0.01494 -0.00001
F1 -0.00032 -0.00008 -0.00184
F2 -0.00529 0.02660 -0.00581
F3 -0.00689 -0.00329 0.01412
F4 -0.11386 -0.26138 -0.14748
F5 0.00079 0.00023 -0.00029
F6 -0.00242 0.00258 0.00181
F7 0.00185 0.00099 0.00631
F8 -0.00141 0.00328 -0.00770
F9 -0.00623 0.02243 0.00902
F10 0.01656 0.01030 -0.00632
F11 -0.00859 -0.00188 0.00796
F12 -0.00321 -0.01110 -0.00149
F13 0.01217 0.02658 0.00834
F14 0.00290 0.00040 0.00308
F15 0.00125 -0.00286 -0.00279
F16 0.00026 -0.00047 0.00405
F17 -0.00150 -0.00155 0.00269
F18 -0.00676 0.00069 0.00024
F19 -0.00047 0.00359 -0.00148
F20 0.00101 0.00443 -0.01143
F21 -0.00141 -0.00347 0.00314
F22 -0.00281 -0.00640 -0.00074
F23 0.00454 -0.00065 0.00135
F24 0.01374 0.00505 -0.01235
F25 -0.00039 0.00106 -0.00074
F26 0.00105 -0.00025 0.00195
F27 0.00613 -0.01212 0.00313
F28 0.00133 0.00052 -0.00061
F29 0.00135 0.00195 0.00056
F30 -0.00104 0.00058 -0.00084
F31 -0.00070 -0.00156 -0.00104
F32 0.00116 0.00275 0.00566
F33 -0.00048 -0.00115 -0.00261
F34 0.00478 0.00353 -0.00441
F35 0.00003 -0.00237 0.00104
F36 -0.00181 -0.00052 -0.00192
Ti1 0.00223 -0.00491 0.00598
Ti2 0.00215 0.00787 0.00367
Ti3 0.00231 -0.00344 -0.00666
Ti4 0.10229 0.22109 0.13914
Ti5 -0.00343 -0.00364 0.00101
Ti6 0.00345 -0.00555 0.00842
Co1 -0.00088 0.00151 -0.00530
Sb1 -0.00227 -0.02146 -0.00997
Yb1 -0.00577 0.01394 0.00108
Au1 -0.00536 -0.01184 0.00014

F4 moved by 0.00138 -0.01494 0.00001
F1 0.00036 -0.00342 0.00004
F2 0.00791 -0.02574 0.00572
F3 0.00992 0.00349 -0.01553
F4 0.11040 0.26276 0.14774
F5 -0.00183 0.00225 0.00402
F6 -0.00135 -0.00056 0.00252
F7 -0.00026 0.00040 0.00044
F8 -0.00201 -0.00330 -0.00567
F9 -0.00563 0.01661 0.00714
F10 0.01777 0.00375 -0.00787
F11 -0.01065 -0.00855 -0.00337
F12 0.00704 -0.02088 -0.00957
F13 -0.01126 -0.02578 -0.00874
F14 0.00152 0.00114 0.00046
F15 -0.00038 -0.00185 0.00012
F16 0.00037 0.00000 0.00555
F17 -0.00242 -0.00515 0.00586
F18 -0.00327 -0.00023 -0.00559
F19 -0.00188 0.00019 -0.00496
F20 -0.00032 -0.00761 0.01051
F21 -0.00157 -0.00961 0.00828
F22 0.00149 0.00154 -0.00158
F23 0.00693 -0.00058 -0.00218
F24 -0.01640 -0.00650 0.01455
F25 -0.00019 0.00141 -0.00145
F26 -0.00115 -0.00017 -0.00284
F27 -0.00466 0.01174 -0.00320
F28 0.00129 0.00064 -0.00211
F29 -0.00309 -0.00484 -0.00013
F30 -0.00106 -0.00348 0.00190
F31 0.00139 0.00062 0.00024
F32 -0.00041 0.00085 0.00093
F33 0.00172 0.00018 0.00178
F34 0.00537 0.00364 -0.00577
F35 0.00097 -0.00101 -0.00230
F36 -0.00612 0.00515 -0.00170
Ti1 0.00184 0.01712 -0.01551
Ti2 0.00387 -0.00952 -0.01342
Ti3 -0.00007 0.00149 0.00594
Ti4 -0.09911 -0.21681 -0.13417
Ti5 -0.00299 -0.00234 0.00926
Ti6 0.00135 0.00873 -0.00512
Co1 -0.00152 -0.00068 0.00821
Sb1 0.00034 0.00999 0.00493
Yb1 -0.00368 -0.00344 0.00271
Au1 0.00149 0.00836 0.00397

F4 moved by -0.00214 -0.00603 0.01356
F1 0.00029 -0.00298 0.00031
F2 0.00159 -0.00904 -0.00519
F3 0.00003 0.01115 0.01113
F4 0.00037 -0.00510 -0.04943
F5 0.00031 -0.00020 0.00151
F6 -0.00134 0.00009 0.00148
F7 0.00084 0.00108 0.00360
F8 -0.00212 0.00021 -0.00793
F9 -0.00585 0.01965 0.00792
F10 0.01737 0.00725 -0.00766
F11 -0.00859 -0.00322 0.00321
F12 -0.00086 -0.01362 -0.00667
F13 0.00229 0.00390 0.00394
F14 0.00324 0.00124 0.00332
F15 0.00042 -0.00278 -0.00012
F16 0.00020 -0.00105 0.00692
F17 -0.00082 -0.00413 0.00258
F18 -0.00534 0.00028 -0.00207
F19 -0.00074 0.00288 -0.00222
F20 -0.00047 -0.01064 0.01007
F21 -0.00152 -0.00717 0.00609
F22 -0.00169 -0.00269 0.00135
F23 0.00499 -0.00050 0.00072
F24 -0.01291 -0.01193 -0.00151
F25 -0.00069 0.00139 -0.00008
F26 0.00064 0.00004 0.00101
F27 0.00665 0.00363 0.00366
F28 0.00123 0.00105 -0.00102
F29 -0.00157 -0.00252 -0.00014
F30 -0.00171 -0.00199 -0.00027
F31 0.00016 -0.00108 0.00001
F32 0.00061 0.00214 0.00404
F33 -0.00036 -0.00203 -0.00062
F34 0.00462 0.00315 -0.00413
F35 -0.00023 -0.00125 0.00082
F36 -0.00225 0.00134 -0.00022
Ti1 0.00200 0.01061 -0.00339
Ti2 0.00365 0.00392 -0.01041
Ti3 0.00128 -0.00136 -0.00368
Ti4 0.00716 0.01268 0.03394
Ti5 -0.00311 -0.00390 0.00109
Ti6 0.00095 0.00734 -0.00101
Co1 -0.00141 -0.00146 -0.00150
Sb1 -0.00139 -0.00852 0.00009
Yb1 -0.00322 0.00641 -0.00351
Au1 -0.00265 -0.00228 0.00399

F4 moved by 0.00214 0.00603 -0.01356
F1 -0.00025 -0.00052 -0.00211
F2 0.00127 0.00907 0.00537
F3 0.00306 -0.01045 -0.01238
F4 0.00563 0.01947 0.06131
F5 -0.00141 0.00277 0.00227
F6 -0.00242 0.00191 0.00285
F7 0.00075 0.00027 0.00316
F8 -0.00127 -0.00024 -0.00542
F9 -0.00601 0.01938 0.00824
F10 0.01693 0.00682 -0.00651
F11 -0.01063 -0.00721 0.00148
F12 0.00461 -0.01848 -0.00435
F13 -0.00174 -0.00394 -0.00455
F14 0.00117 0.00030 0.00021
F15 0.00046 -0.00193 -0.00255
F16 0.00044 0.00061 0.00263
F17 -0.00314 -0.00257 0.00604
F18 -0.00465 0.00017 -0.00335
F19 -0.00162 0.00089 -0.00423
F20 0.00113 0.00711 -0.01065
F21 -0.00146 -0.00593 0.00536
F22 0.00045 -0.00213 -0.00383
F23 0.00649 -0.00073 -0.00159
F24 0.01032 0.01075 0.00405
F25 0.00012 0.00108 -0.00212
F26 -0.00075 -0.00047 -0.00195
F27 -0.00513 -0.00372 -0.00369
F28 0.00140 0.00012 -0.00171
F29 -0.00020 -0.00043 0.00056
F30 -0.00037 -0.00091 0.00138
F31 0.00053 0.00014 -0.00082
F32 0.00013 0.00146 0.00251
F33 0.00165 0.00114 -0.00016
F34 0.00553 0.00402 -0.00606
F35 0.00124 -0.00211 -0.00209
F36 -0.00580 0.00335 -0.00348
Ti1 0.00208 0.00157 -0.00640
Ti2 0.00237 -0.00584 0.00071
Ti3 0.00093 -0.00056 0.00310
Ti4 -0.01348 -0.02066 -0.04140
Ti5 -0.00331 -0.00211 0.00921
Ti6 0.00383 -0.00406 0.00433
Co1 -0.00098 0.00236 0.00448
Sb1 -0.00054 -0.00280 -0.00521
Yb1 -0.00618 0.00407 0.00726
Au1 -0.00113 -0.00102 0.00015

F5 moved by 0.01500 0.00004 0.00008
F1 -0.00016 -0.00165 -0.00237
F2 0.00037 0.01040 -0.01635
F3 0.00096 0.00108 -0.00070
F4 0.00257 0.00756 0.00676
F5 -0.13577 0.07900 0.04017
F6 -0.00122 -0.00022 0.00088
F7 0.00156 -0.00147 0.00463
F8 -0.00144 -0.00149 -0.00615
F9 -0.00572 0.01735 0.00836
F10 0.01629 0.00507 -0.00696
F11 -0.01057 -0.00743 0.00374
F12 0.00187 -0.01830 -0.00486
F13 0.00117 0.00364 0.00063
F14 0.00218 0.00084 0.00166
F15 0.00075 -0.00267 -0.00274
F16 0.00818 -0.00192 -0.00829
F17 0.01264 -0.00537 -0.01219
F18 -0.00314 0.00014 -0.00500
F19 -0.00110 0.00089 -0.00312
F20 0.00043 -0.00187 -0.00075
F21 0.00112 -0.02068 0.00973
F22 -0.00464 -0.01239 -0.00360
F23 0.00709 -0.00132 -0.00248
F24 -0.00047 -0.00976 0.02249
F25 -0.00021 0.00154 -0.00093
F26 -0.00110 -0.00138 -0.00333
F27 0.00028 0.00015 0.00033
F28 0.00151 -0.00006 -0.00156
F29 -0.00220 -0.00341 -0.00107
F30 -0.00885 -0.00051 -0.00109
F31 -0.00002 -0.00084 -0.00083
F32 -0.00059 0.00137 0.00097
F33 0.06355 0.01670 0.01049
F34 0.00521 0.00396 -0.00483
F35 0.00057 -0.00157 -0.00081
F36 0.02199 -0.00918 0.00540
Ti1 0.00974 -0.01865 -0.01185
Ti2 0.01995 -0.03265 -0.03180
Ti3 -0.00008 0.00172 0.00696
Ti4 0.00841 -0.01130 -0.00942
Ti5 -0.00396 -0.00298 0.00436
Ti6 0.00287 0.00397 0.00599
Co1 -0.00074 0.00704 0.00350
Sb1 0.00007 0.00391 -0.00557
Yb1 -0.00475 0.00494 0.00234
Au1 -0.00453 -0.00222 0.00930

F5 moved by -0.01500 -0.00004 -0.00008
F1 0.00019 -0.00184 0.00054
F2 0.00258 -0.01035 0.01636
F3 0.00218 -0.00071 -0.00078
F4 0.00246 0.00493 0.00369
F5 0.13139 -0.07470 -0.03721
F6 -0.00254 0.00223 0.00344
F7 0.00004 0.00282 0.00215
F8 -0.00195 0.00147 -0.00721
F9 -0.00614 0.02167 0.00780
F10 0.01801 0.00900 -0.00720
F11 -0.00864 -0.00299 0.00097
F12 0.00188 -0.01381 -0.00618
F13 -0.00037 -0.00318 -0.00110
F14 0.00224 0.00071 0.00188
F15 0.00014 -0.00205 0.00004
F16 -0.00744 0.00145 0.01740
F17 -0.01661 -0.00134 0.02072
F18 -0.00686 0.00031 -0.00039
F19 -0.00125 0.00287 -0.00332
F20 0.00031 -0.00129 -0.00033
F21 -0.00396 0.00771 0.00159
F22 0.00312 0.00747 0.00124
F23 0.00440 0.00008 0.00161
F24 -0.00250 0.00821 -0.01983
F25 -0.00036 0.00092 -0.00126
F26 0.00098 0.00092 0.00238
F27 0.00116 -0.00036 -0.00037
F28 0.00112 0.00119 -0.00116
F29 0.00045 0.00049 0.00149
F30 0.00689 -0.00254 0.00207
F31 0.00071 -0.00011 0.00002
F32 0.00133 0.00222 0.00558
F33 -0.06218 -0.01724 -0.01095
F34 0.00492 0.00320 -0.00533
F35 0.00042 -0.00180 -0.00044
F36 -0.02933 0.01356 -0.00889
Ti1 -0.00719 0.03277 0.00406
Ti2 -0.01002 0.02727 0.02088
Ti3 0.00230 -0.00363 -0.00754
Ti4 -0.01367 0.00510 0.00421
Ti5 -0.00245 -0.00297 0.00589
Ti6 0.00194 -0.00078 -0.00260
Co1 -0.00166 -0.00609 -0.00054
Sb1 -0.00200 -0.01520 0.00043
Yb1 -0.00468 0.00559 0.00139
Au1 0.00069 -0.00121 -0.00514

F5 moved by -0.00138 0.01494 -0.00001
F1 0.00027 -0.00202 0.00099
F2 0.00518 -0.01111 0.00034
F3 0.00287 -0.00008 -0.00229
F4 0.00221 0.00509 0.00294
F5 0.08893 -0.13632 -0.05132
F6 -0.00291 0.00290 0.00416
F7 -0.00063 0.00432 0.00136
F8 -0.00196 0.00234 -0.00717
F9 -0.00644 0.02357 0.00800
F10 0.01828 0.01025 -0.00721
F11 -0.00794 -0.00168 0.00027
F12 0.00178 -0.01249 -0.00631
F13 -0.00164 -0.00580 -0.00199
F14 0.00189 0.00059 0.00128
F15 -0.00008 -0.00186 0.00037
F16 -0.00567 -0.00324 0.01574
F17 -0.02036 0.00070 0.02808
F18 -0.00754 0.00028 0.00043
F19 -0.00115 0.00358 -0.00333
F20 0.00018 -0.00076 -0.00045
F21 -0.01324 0.01715 0.00434
F22 -0.00245 0.02061 0.00558
F23 0.00370 0.00044 0.00268
F24 -0.00581 0.00665 -0.02299
F25 -0.00011 0.00059 -0.00164
F26 0.00152 0.00136 0.00350
F27 0.00038 0.00017 -0.00146
F28 0.00091 0.00184 -0.00126
F29 0.00094 0.00121 0.00204
F30 0.00511 0.00573 0.01646
F31 0.00099 0.00024 0.00010
F32 0.00165 0.00227 0.00631
F33 -0.02199 -0.02183 -0.00965
F34 0.00575 0.00389 -0.00662
F35 0.00075 -0.00186 -0.00105
F36 -0.01982 0.01599 -0.00737
Ti1 -0.00800 0.06888 0.01298
Ti2 0.00168 0.03229 0.01530
Ti3 0.00293 -0.00462 -0.01020
Ti4 -0.01046 0.00387 0.01107
Ti5 -0.00333 -0.00392 0.00852
Ti6 0.00191 -0.00224 -0.00404
Co1 -0.00266 -0.01027 -0.00177
Sb1 -0.00227 -0.02188 0.00115
Yb1 -0.00470 0.00501 0.00278
Au1 0.00140 0.00018 -0.00856

F5 moved by 0.00138 -0.01494 0.00001
F1 -0.00024 -0.00146 -0.00280
F2 -0.00228 0.01122 -0.00064
F3 0.00028 0.00046 0.00079
F4 0.00282 0.00741 0.00751
F5 -0.08997 0.13742 0.05225
F6 -0.00087 -0.00087 0.00018
F7 0.00223 -0.00297 0.00540
F8 -0.00143 -0.00234 -0.00619
F9 -0.00542 0.01546 0.00816
F10 0.01602 0.00383 -0.00694
F11 -0.01127 -0.00872 0.00443
F12 0.00197 -0.01959 -0.00472
F13 0.00241 0.00620 0.00151
F14 0.00253 0.00095 0.00226
F15 0.00096 -0.00284 -0.00304
F16 0.00631 0.00297 -0.00635
F17 0.01616 -0.00728 -0.01915
F18 -0.00247 0.00017 -0.00580
F19 -0.00121 0.00017 -0.00314
F20 0.00055 -0.00239 -0.00063
F21 0.00976 -0.02931 0.00706
F22 0.00127 -0.02624 -0.00819
F23 0.00779 -0.00166 -0.00355
F24 0.00309 -0.00807 0.02567
F25 -0.00045 0.00186 -0.00055
F26 -0.00163 -0.00179 -0.00443
F27 0.00106 -0.00038 0.00142
F28 0.00172 -0.00071 -0.00146
F29 -0.00267 -0.00410 -0.00160
F30 -0.00703 -0.00859 -0.01506
F31 -0.00030 -0.00118 -0.00089
F32 -0.00091 0.00132 0.00026
F33 0.02305 0.02080 0.00875
F34 0.00438 0.00325 -0.00353
F35 0.00024 -0.00152 -0.00020
F36 0.01210 -0.01168 0.00380
Ti1 0.00912 -0.05359 -0.01930
Ti2 0.00731 -0.03585 -0.02573
Ti3 -0.00071 0.00269 0.00957
Ti4 0.00525 -0.01010 -0.01619
Ti5 -0.00307 -0.00199 0.00175
Ti6 0.00289 0.00538 0.00736
Co1 0.00030 0.01120 0.00474
Sb1 0.00032 0.01049 -0.00629
Yb1 -0.00473 0.00550 0.00094
Au1 -0.00520 -0.00357 0.01262

F5 moved by -0.00214 -0.00603 0.01356
F1 0.00015 -0.00173 0.00008
F2 -0.00559 -0.00683 0.02393
F3 0.00024 -0.00147 0.00215
F4 0.00200 0.00444 0.00448
F5 0.02345 -0.00154 -0.07968
F6 -0.00234 0.00178 0.00299
F7 0.00045 0.00112 0.00253
F8 -0.00178 0.00025 -0.00717
F9 -0.00576 0.01949 0.00737
F10 0.01733 0.00733 -0.00756
F11 -0.00914 -0.00477 0.00144
F12 0.00204 -0.01641 -0.00632
F13 0.00108 0.00089 0.00086
F14 0.00299 0.00092 0.00315
F15 0.00000 -0.00203 0.00022
F16 -0.00886 0.00661 0.00798
F17 -0.00564 -0.00315 0.00939
F18 -0.00618 0.00031 -0.00105
F19 -0.00137 0.00155 -0.00334
F20 0.00049 -0.00209 0.00014
F21 0.00356 -0.00970 -0.00480
F22 0.00083 -0.00044 -0.00357
F23 0.00503 -0.00032 0.00053
F24 0.00888 -0.01074 0.01004
F25 -0.00016 0.00049 0.00007
F26 0.00049 0.00035 0.00089
F27 0.00236 -0.00163 0.00228
F28 0.00153 -0.00008 -0.00084
F29 -0.00008 -0.00032 0.00097
F30 0.00028 0.00557 0.00485
F31 0.00047 -0.00050 0.00023
F32 0.00101 0.00217 0.00497
F33 -0.01163 -0.00344 -0.00927
F34 0.00399 0.00215 -0.00362
F35 -0.00018 -0.00193 0.00096
F36 -0.01127 0.00577 -0.00302
Ti1 -0.01220 0.02255 0.03872
Ti2 0.01698 -0.01464 0.01757
Ti3 0.00172 -0.00213 -0.00502
Ti4 -0.00585 0.00589 -0.01056
Ti5 -0.00249 0.00005 0.00133
Ti6 0.00227 0.00055 -0.00216
Co1 -0.00121 -0.00144 0.00143
Sb1 -0.00149 -0.00630 0.00074
Yb1 -0.00469 0.00678 -0.00269
Au1 -0.00162 -0.00336 -0.00156

F5 moved by 0.00214 0.00603 -0.01356
F1 -0.00011 -0.00176 -0.00189
F2 0.00805 0.00663 -0.02295
F3 0.00290 0.00181 -0.00360
F4 0.00302 0.00801 0.00594
F5 -0.02371 0.00327 0.08252
F6 -0.00143 0.00023 0.00134
F7 0.00114 0.00026 0.00423
F8 -0.00161 -0.00026 -0.00620
F9 -0.00610 0.01956 0.00880
F10 0.01696 0.00675 -0.00660
F11 -0.01006 -0.00562 0.00325
F12 0.00171 -0.01568 -0.00474
F13 -0.00026 -0.00041 -0.00132
F14 0.00144 0.00063 0.00039
F15 0.00090 -0.00271 -0.00292
F16 0.00974 -0.00727 0.00152
F17 0.00179 -0.00359 -0.00090
F18 -0.00384 0.00014 -0.00432
F19 -0.00097 0.00225 -0.00308
F20 0.00025 -0.00108 -0.00122
F21 -0.00657 -0.00335 0.01628
F22 -0.00213 -0.00432 0.00123
F23 0.00644 -0.00091 -0.00137
F24 -0.01141 0.00907 -0.00740
F25 -0.00042 0.00198 -0.00227
F26 -0.00058 -0.00078 -0.00178
F27 -0.00090 0.00141 -0.00230
F28 0.00109 0.00126 -0.00188
F29 -0.00166 -0.00259 -0.00055
F30 -0.00233 -0.00836 -0.00376
F31 0.00021 -0.00047 -0.00103
F32 -0.00026 0.00143 0.00161
F33 0.01283 0.00246 0.00843
F34 0.00617 0.00504 -0.00657
F35 0.00118 -0.00144 -0.00222
F36 0.00319 -0.00103 -0.00070
Ti1 0.01596 -0.00964 -0.04849
Ti2 -0.01148 0.01334 -0.02732
Ti3 0.00051 0.00017 0.00433
Ti4 0.00042 -0.01189 0.00534
Ti5 -0.00393 -0.00609 0.00895
Ti6 0.00252 0.00267 0.00553
Co1 -0.00119 0.00227 0.00146
Sb1 -0.00045 -0.00511 -0.00584
Yb1 -0.00475 0.00380 0.00642
Au1 -0.00223 -0.00010 0.00570

F6 moved by 0.01500 0.00004 0.00008
F1 -0.00516 0.00443 -0.00374
F2 0.00175 -0.00121 0.00047
F3 0.00047 -0.00129 0.00072
F4 0.00226 0.00567 0.00552
F5 0.00013 0.00032 0.00106
F6 -0.12659 0.08841 0.11071
F7 0.00055 0.00105 0.00249
F8 0.00130 0.00153 -0.00879
F9 -0.00576 0.01942 0.00745
F10 0.01696 0.00790 -0.00896
F11 -0.00928 -0.00476 0.00165
F12 0.00193 -0.01518 -0.00557
F13 -0.00028 -0.00299 -0.00074
F14 0.00102 -0.00082 0.00079
F15 0.01735 -0.00991 -0.01098
F16 0.00033 0.00014 0.00315
F17 -0.00098 -0.00378 0.00386
F18 -0.00665 -0.00032 0.00089
F19 -0.00163 0.00087 -0.00405
F20 0.00522 -0.01022 0.00263
F21 -0.00155 -0.00636 0.00492
F22 -0.00060 -0.00224 -0.00133
F23 0.00546 -0.00038 -0.00022
F24 -0.00159 -0.00099 0.00122
F25 0.00087 -0.00015 -0.00200
F26 -0.00015 0.00004 -0.00030
F27 0.00174 -0.00128 0.00153
F28 0.00150 -0.00046 -0.00118
F29 0.04427 0.01087 -0.00600
F30 -0.00245 -0.00288 -0.00158
F31 -0.00584 0.00537 0.00599
F32 0.00037 0.00217 0.00450
F33 -0.00016 -0.00140 -0.00115
F34 0.00531 0.00352 -0.00579
F35 0.00100 -0.00300 -0.00102
F36 -0.00409 0.00242 -0.00198
Ti1 0.00368 0.00891 -0.00103
Ti2 0.00292 -0.00055 -0.00234
Ti3 0.00388 -0.00356 -0.00375
Ti4 -0.00172 0.00108 -0.00458
Ti5 -0.00328 0.00040 0.00770
Ti6 0.07821 -0.09090 -0.09165
Co1 -0.00110 0.00026 0.00240
Sb1 -0.00263 -0.00870 0.00239
Yb1 -0.00913 0.01317 0.00006
Au1 -0.00783 -0.00463 -0.00331

F6 moved by -0.01500 -0.00004 -0.00008
F1 0.00523 -0.00785 0.00172
F2 0.00110 0.00122 -0.00046
F3 0.00267 0.00164 -0.00219
F4 0.00276 0.00678 0.00491
F5 -0.00119 0.00221 0.00269
F6 0.12448 -0.09043 -0.11129
F7 0.00104 0.00031 0.00427
F8 -0.00462 -0.00148 -0.00468
F9 -0.00611 0.01964 0.00871
F10 0.01730 0.00616 -0.00514
F11 -0.00992 -0.00563 0.00304
F12 0.00181 -0.01692 -0.00548
F13 0.00107 0.00336 0.00026
F14 0.00339 0.00235 0.00275
F15 -0.01655 0.00507 0.00816
F16 0.00031 -0.00059 0.00641
F17 -0.00291 -0.00294 0.00466
F18 -0.00343 0.00074 -0.00614
F19 -0.00072 0.00291 -0.00238
F20 -0.00447 0.00709 -0.00372
F21 -0.00144 -0.00671 0.00650
F22 -0.00070 -0.00263 -0.00104
F23 0.00602 -0.00084 -0.00063
F24 -0.00129 -0.00044 0.00115
F25 -0.00144 0.00260 -0.00020
F26 0.00004 -0.00047 -0.00061
F27 -0.00028 0.00105 -0.00155
F28 0.00112 0.00162 -0.00154
F29 -0.04679 -0.01375 0.00709
F30 0.00032 -0.00002 0.00264
F31 0.00650 -0.00633 -0.00683
F32 0.00038 0.00144 0.00207
F33 0.00142 0.00046 0.00033
F34 0.00484 0.00365 -0.00439
F35 0.00000 -0.00036 -0.00024
F36 -0.00389 0.00223 -0.00167
Ti1 0.00040 0.00327 -0.00861
Ti2 0.00311 -0.00124 -0.00731
Ti3 -0.00156 0.00151 0.00309
Ti4 -0.00359 -0.00710 -0.00066
Ti5 -0.00313 -0.00637 0.00258
Ti6 -0.07431 0.09821 0.09964
Co1 -0.00129 0.00062 0.00052
Sb1 0.00075 -0.00271 -0.00747
Yb1 -0.00032 -0.00260 0.00366
Au1 0.00396 0.00123 0.00741

F6 moved by -0.00138 0.01494 -0.00001
F1 0.00423 -0.01396 -0.00330
F2 0.00050 0.00288 -0.00100
F3 0.00362 0.00315 -0.00342
F4 0.00307 0.00788 0.00499
F5 -0.00182 0.00312 0.00339
F6 0.10262 -0.14386 -0.13615
F7 0.00091 0.00040 0.00383
F8 -0.00220 -0.00173 -0.00685
F9 -0.00601 0.01909 0.00859
F10 0.01663 0.00534 -0.00793
F11 -0.00969 -0.00551 0.00255
F12 0.00190 -0.01709 -0.00612
F13 0.00243 0.00656 0.00125
F14 0.00437 0.00405 0.00397
F15 -0.01702 0.01426 0.01477
F16 0.00030 -0.00089 0.00716
F17 -0.00315 -0.00107 0.00795
F18 -0.00239 0.00115 -0.00824
F19 -0.00033 0.00409 -0.00179
F20 -0.00757 0.00848 -0.00302
F21 -0.00145 -0.00750 0.00750
F22 -0.00074 -0.00262 -0.00118
F23 0.00683 -0.00081 -0.00179
F24 -0.00108 0.00010 0.00074
F25 -0.00239 0.00448 0.00135
F26 -0.00077 -0.00039 -0.00216
F27 -0.00175 0.00341 -0.00348
F28 0.00030 0.00443 -0.00236
F29 -0.01206 -0.02167 -0.00643
F30 0.00090 0.00082 0.00450
F31 0.00900 0.01620 0.01180
F32 -0.00001 0.00350 -0.00280
F33 0.00214 0.00135 0.00109
F34 0.00465 0.00378 -0.00388
F35 -0.00048 0.00129 0.00021
F36 -0.00391 0.00234 -0.00175
Ti1 0.00071 0.00093 -0.01411
Ti2 0.00323 -0.00205 -0.00816
Ti3 -0.00072 0.00083 0.01149
Ti4 -0.00355 -0.01371 0.00103
Ti5 -0.00235 -0.01135 0.00017
Ti6 -0.08251 0.13699 0.11918
Co1 -0.00123 -0.00015 0.00159
Sb1 0.00020 -0.00140 -0.00393
Yb1 -0.00295 -0.01151 0.00376
Au1 -0.00034 -0.00361 0.00707

F6 moved by 0.00138 -0.01494 0.00001
F1 -0.00415 0.01060 0.00126
F2 0.00236 -0.00287 0.00101
F3 -0.00048 -0.00279 0.00194
F4 0.00195 0.00455 0.00544
F5 0.00076 -0.00060 0.00035
F6 -0.10067 0.14186 0.13249
F7 0.00069 0.00096 0.00296
F8 -0.00120 0.00172 -0.00645
F9 -0.00586 0.01999 0.00760
F10 0.01764 0.00872 -0.00615
F11 -0.00952 -0.00489 0.00217
F12 0.00184 -0.01504 -0.00491
F13 -0.00165 -0.00619 -0.00173
F14 0.00006 -0.00250 -0.00043
F15 0.01774 -0.01864 -0.01730
F16 0.00034 0.00044 0.00241
F17 -0.00075 -0.00564 0.00058
F18 -0.00766 -0.00071 0.00302
F19 -0.00201 -0.00030 -0.00463
F20 0.00816 -0.01150 0.00193
F21 -0.00153 -0.00556 0.00392
F22 -0.00057 -0.00225 -0.00119
F23 0.00464 -0.00041 0.00095
F24 -0.00180 -0.00153 0.00164
F25 0.00181 -0.00200 -0.00354
F26 0.00067 -0.00003 0.00128
F27 0.00320 -0.00364 0.00345
F28 0.00233 -0.00327 -0.00036
F29 0.01066 0.01888 0.00673
F30 -0.00302 -0.00375 -0.00350
F31 -0.00809 -0.01684 -0.01225
F32 0.00072 0.00005 0.00949
F33 -0.00088 -0.00229 -0.00190
F34 0.00549 0.00339 -0.00629
F35 0.00148 -0.00465 -0.00147
F36 -0.00406 0.00230 -0.00189
Ti1 0.00339 0.01123 0.00451
Ti2 0.00279 0.00028 -0.00151
Ti3 0.00299 -0.00295 -0.01227
Ti4 -0.00177 0.00774 -0.00624
Ti5 -0.00407 0.00535 0.01007
Ti6 0.08130 -0.13037 -0.10804
Co1 -0.00117 0.00103 0.00129
Sb1 -0.00208 -0.00997 -0.00137
Yb1 -0.00646 0.02205 0.00004
Au1 -0.00351 0.00003 -0.00305

F6 moved by -0.00214 -0.00603 0.01356
F1 -0.00294 -0.00871 0.02285
F2 0.00116 0.00097 -0.00059
F3 0.00246 0.00071 -0.00214
F4 0.00225 0.00534 0.00442
F5 -0.00130 0.00239 0.00281
F6 0.08216 -0.07165 -0.12693
F7 0.00148 -0.00042 0.00613
F8 -0.00361 -0.00142 -0.00369
F9 -0.00655 0.02034 0.00954
F10 0.01506 0.00385 0.00456
F11 -0.01045 -0.00620 0.00422
F12 0.00166 -0.01793 -0.00505
F13 0.00004 -0.00011 -0.00100
F14 0.00272 0.00150 0.00217
F15 -0.00586 -0.00027 0.00731
F16 0.00022 -0.00044 0.00709
F17 -0.00103 -0.00217 0.00399
F18 -0.00381 -0.00060 -0.00362
F19 -0.00074 0.00239 -0.00221
F20 0.00046 0.00051 -0.00845
F21 -0.00142 -0.00605 0.00631
F22 -0.00060 -0.00255 -0.00062
F23 0.00451 -0.00160 0.00127
F24 -0.00139 -0.00076 0.00130
F25 -0.00074 0.00197 -0.00063
F26 0.00107 -0.00082 0.00147
F27 0.00008 0.00018 -0.00145
F28 0.00179 -0.00128 -0.00064
F29 -0.01801 -0.00370 -0.00253
F30 -0.00023 0.00038 0.00206
F31 0.00433 0.00448 -0.00419
F32 -0.00038 0.00005 0.00317
F33 0.00158 0.00075 0.00051
F34 0.00469 0.00339 -0.00411
F35 0.00032 -0.00149 -0.00051
F36 -0.00385 0.00217 -0.00140
Ti1 0.00044 0.00158 -0.00822
Ti2 0.00307 -0.00146 -0.00870
Ti3 -0.00032 0.00994 -0.00432
Ti4 -0.00244 -0.00231 0.00060
Ti5 -0.00359 -0.00350 0.00233
Ti6 -0.06299 0.07458 0.09849
Co1 -0.00157 0.00179 -0.00230
Sb1 0.00352 -0.00111 -0.01283
Yb1 -0.00335 0.00094 0.00532
Au1 0.00219 -0.00366 0.00829

F6 moved by 0.00214 0.00603 -0.01356
F1 0.00284 0.00516 -0.02376
F2 0.00169 -0.00096 0.00061
F3 0.00067 -0.00036 0.00068
F4 0.00278 0.00715 0.00604
F5 0.00023 0.00015 0.00095
F6 -0.08420 0.07070 0.13109
F7 0.00011 0.00180 0.00059
F8 0.00030 0.00144 -0.00974
F9 -0.00530 0.01869 0.00661
F10 0.01924 0.01036 -0.01925
F11 -0.00875 -0.00418 0.00046
F12 0.00209 -0.01414 -0.00600
F13 0.00077 0.00059 0.00055
F14 0.00169 0.00003 0.00136
F15 0.00695 -0.00467 -0.01012
F16 0.00042 0.00000 0.00247
F17 -0.00291 -0.00453 0.00462
F18 -0.00617 0.00105 -0.00177
F19 -0.00162 0.00137 -0.00425
F20 0.00022 -0.00364 0.00737
F21 -0.00157 -0.00705 0.00512
F22 -0.00069 -0.00230 -0.00175
F23 0.00697 0.00036 -0.00213
F24 -0.00150 -0.00065 0.00109
F25 0.00019 0.00047 -0.00159
F26 -0.00117 0.00038 -0.00239
F27 0.00138 -0.00040 0.00144
F28 0.00084 0.00242 -0.00208
F29 0.01617 0.00088 0.00285
F30 -0.00187 -0.00331 -0.00099
F31 -0.00367 -0.00558 0.00330
F32 0.00110 0.00351 0.00340
F33 -0.00031 -0.00168 -0.00131
F34 0.00547 0.00378 -0.00609
F35 0.00068 -0.00189 -0.00076
F36 -0.00413 0.00249 -0.00224
Ti1 0.00366 0.01063 -0.00146
Ti2 0.00296 -0.00036 -0.00096
Ti3 0.00251 -0.01180 0.00374
Ti4 -0.00290 -0.00381 -0.00591
Ti5 -0.00283 -0.00244 0.00800
Ti6 0.06618 -0.06835 -0.09495
Co1 -0.00082 -0.00093 0.00526
Sb1 -0.00554 -0.01033 0.00783
Yb1 -0.00607 0.00971 -0.00165
Au1 -0.00605 0.00021 -0.00423

F7 moved by 0.01500 0.00004 0.00008
F1 0.00012 -0.00344 0.00038
F2 0.00142 -0.00008 0.00003
F3 0.00122 0.00017 -0.00001
F4 0.00278 0.00733 0.00580
F5 0.00023 -0.00009 0.00101
F6 -0.00213 0.00109 0.00292
F7 -0.12326 0.04320 -0.08795
F8 -0.00013 -0.00057 -0.00321
F9 -0.00077 0.00635 0.01567
F10 0.01351 0.00928 -0.01319
F11 0.03512 0.00287 0.00028
F12 -0.00009 -0.01222 0.00028
F13 0.00067 0.00078 0.00022
F14 0.00316 0.00132 0.00275
F15 0.00028 -0.00228 -0.00080
F16 0.00009 -0.00067 0.00460
F17 -0.00201 -0.00384 0.00504
F18 -0.00632 0.00007 -0.00100
F19 0.00661 0.01037 0.00361
F20 0.00058 -0.00182 0.00025
F21 -0.00112 -0.00672 0.00524
F22 -0.00458 -0.01489 -0.00446
F23 0.00076 -0.00312 0.00734
F24 -0.00143 -0.00026 0.00005
F25 -0.00067 0.00184 -0.00072
F26 0.00173 -0.00053 -0.00076
F27 0.00081 0.00013 0.00084
F28 0.00117 0.00133 -0.00158
F29 -0.00081 -0.00165 0.00070
F30 -0.00176 -0.00209 0.00059
F31 0.00040 -0.00046 0.00001
F32 0.00081 0.00201 0.00483
F33 -0.00033 -0.00231 -0.00141
F34 0.00621 0.00428 -0.00683
F35 0.00026 -0.00118 0.00013
F36 -0.00491 0.00322 -0.00243
Ti1 0.00211 0.00911 -0.00372
Ti2 0.00767 0.00413 -0.00089
Ti3 0.00592 -0.00089 -0.00558
Ti4 -0.00269 -0.00524 -0.00413
Ti5 -0.00717 -0.00746 0.00427
Ti6 0.00216 0.00260 -0.00158
Co1 0.03009 -0.01733 0.02396
Sb1 0.04085 -0.02559 0.05023
Yb1 -0.00477 0.00449 -0.00043
Au1 -0.00171 -0.00126 -0.00032

F7 moved by -0.01500 -0.00004 -0.00008
F1 -0.00009 -0.00001 -0.00222
F2 0.00143 0.00011 -0.00002
F3 0.00193 0.00019 -0.00148
F4 0.00224 0.00513 0.00463
F5 -0.00131 0.00264 0.00276
F6 -0.00163 0.00092 0.00139
F7 0.12708 -0.04300 0.09361
F8 -0.00331 0.00057 -0.01021
F9 -0.01118 0.03248 0.00056
F10 0.02083 0.00483 -0.00107
F11 -0.05365 -0.01317 0.00508
F12 0.00370 -0.01989 -0.01143
F13 0.00013 -0.00034 -0.00069
F14 0.00125 0.00021 0.00077
F15 0.00062 -0.00245 -0.00190
F16 0.00055 0.00022 0.00497
F17 -0.00191 -0.00285 0.00353
F18 -0.00368 0.00038 -0.00441
F19 -0.00913 -0.00682 -0.01025
F20 0.00016 -0.00134 -0.00134
F21 -0.00186 -0.00635 0.00619
F22 0.00339 0.01014 0.00216
F23 0.01082 0.00192 -0.00826
F24 -0.00145 -0.00117 0.00235
F25 0.00011 0.00062 -0.00149
F26 -0.00184 0.00013 -0.00022
F27 0.00064 -0.00036 -0.00088
F28 0.00145 -0.00018 -0.00114
F29 -0.00094 -0.00125 -0.00028
F30 -0.00034 -0.00079 0.00049
F31 0.00029 -0.00050 -0.00082
F32 -0.00008 0.00158 0.00172
F33 0.00162 0.00140 0.00062
F34 0.00391 0.00288 -0.00332
F35 0.00074 -0.00220 -0.00141
F36 -0.00307 0.00144 -0.00120
Ti1 0.00195 0.00300 -0.00597
Ti2 -0.00166 -0.00597 -0.00884
Ti3 -0.00374 -0.00106 0.00500
Ti4 -0.00265 -0.00080 -0.00110
Ti5 0.00084 0.00155 0.00605
Ti6 0.00263 0.00059 0.00500
Co1 -0.03594 0.02021 -0.02292
Sb1 -0.04202 0.01347 -0.05264
Yb1 -0.00465 0.00609 0.00420
Au1 -0.00213 -0.00219 0.00449

F7 moved by -0.00138 0.01494 -0.00001
F1 -0.00019 -0.00017 -0.00236
F2 0.00107 0.00156 -0.00051
F3 0.00134 0.00009 -0.00043
F4 0.00260 0.00643 0.00576
F5 -0.00277 0.00485 0.00363
F6 -0.00148 0.00076 0.00082
F7 0.05553 -0.07303 0.06162
F8 -0.00288 -0.00120 -0.00959
F9 -0.01880 0.03367 -0.00423
F10 0.01941 0.00630 -0.01665
F11 -0.01747 -0.01413 0.00856
F12 0.00534 -0.01863 0.00510
F13 0.00055 0.00075 -0.00016
F14 0.00234 0.00071 0.00213
F15 0.00057 -0.00224 -0.00184
F16 0.00062 0.00107 0.00380
F17 -0.00153 -0.00263 0.00295
F18 -0.00366 0.00023 -0.00452
F19 -0.00124 -0.00154 -0.00297
F20 0.00029 -0.00167 -0.00097
F21 -0.00147 -0.00279 0.00379
F22 -0.00067 0.01733 0.00098
F23 0.00885 0.00095 -0.00798
F24 -0.00197 -0.00040 0.00302
F25 -0.00046 0.00142 -0.00075
F26 -0.00145 -0.00106 -0.00346
F27 0.00081 -0.00021 0.00036
F28 0.00193 -0.00196 -0.00065
F29 -0.00089 -0.00127 -0.00029
F30 -0.00050 -0.00024 0.00025
F31 0.00030 -0.00048 -0.00063
F32 -0.00022 0.00130 0.00148
F33 0.00297 0.00362 0.00144
F34 0.00369 0.00318 -0.00293
F35 0.00023 -0.00196 -0.00016
F36 -0.00430 0.00388 -0.00133
Ti1 0.00143 -0.00353 -0.00381
Ti2 -0.00093 -0.01488 -0.00843
Ti3 -0.00176 0.00138 0.00740
Ti4 -0.00172 -0.00419 -0.00446
Ti5 -0.00123 -0.00058 0.00112
Ti6 0.00225 0.00114 0.00522
Co1 -0.02049 0.01779 -0.01072
Sb1 -0.01683 0.03746 -0.03581
Yb1 -0.00478 0.00555 0.00147
Au1 -0.00236 -0.00264 0.00480

F7 moved by 0.00138 -0.01494 0.00001
F1 0.00022 -0.00331 0.00054
F2 0.00179 -0.00156 0.00054
F3 0.00181 0.00027 -0.00104
F4 0.00242 0.00601 0.00467
F5 0.00168 -0.00229 0.00014
F6 -0.00228 0.00126 0.00350
F7 -0.05327 0.07388 -0.05505
F8 -0.00054 0.00123 -0.00382
F9 0.00741 0.00483 0.02080
F10 0.01482 0.00787 0.00253
F11 -0.00186 0.00375 -0.00391
F12 -0.00157 -0.01349 -0.01607
F13 0.00025 -0.00031 -0.00031
F14 0.00208 0.00084 0.00141
F15 0.00033 -0.00249 -0.00086
F16 0.00003 -0.00152 0.00575
F17 -0.00241 -0.00407 0.00565
F18 -0.00635 0.00023 -0.00087
F19 -0.00110 0.00534 -0.00344
F20 0.00045 -0.00149 -0.00012
F21 -0.00152 -0.01031 0.00766
F22 -0.00079 -0.02161 -0.00332
F23 0.00265 -0.00216 0.00705
F24 -0.00092 -0.00104 -0.00061
F25 -0.00012 0.00105 -0.00145
F26 0.00135 0.00059 0.00254
F27 0.00064 -0.00001 -0.00039
F28 0.00069 0.00312 -0.00207
F29 -0.00085 -0.00163 0.00071
F30 -0.00159 -0.00266 0.00084
F31 0.00039 -0.00048 -0.00018
F32 0.00096 0.00229 0.00509
F33 -0.00169 -0.00453 -0.00222
F34 0.00647 0.00400 -0.00726
F35 0.00077 -0.00141 -0.00111
F36 -0.00366 0.00077 -0.00231
Ti1 0.00264 0.01569 -0.00592
Ti2 0.00688 0.01300 -0.00130
Ti3 0.00396 -0.00332 -0.00804
Ti4 -0.00361 -0.00183 -0.00079
Ti5 -0.00520 -0.00543 0.00917
Ti6 0.00254 0.00205 -0.00183
Co1 0.01716 -0.01677 0.01307
Sb1 0.01513 -0.04855 0.03109
Yb1 -0.00464 0.00501 0.00229
Au1 -0.00147 -0.00081 -0.00068

F7 moved by -0.00214 -0.00603 0.01356
F1 0.00058 -0.00634 0.00253
F2 0.00144 -0.00046 0.00021
F3 0.00071 0.00022 0.00103
F4 0.00317 0.00868 0.00644
F5 0.00136 -0.00166 -0.00011
F6 -0.00282 0.00142 0.00536
F7 -0.08292 0.06930 -0.19755
F8 0.00197 -0.00139 -0.00061
F9 0.00404 0.00784 0.01052
F10 0.01352 -0.00164 0.01242
F11 -0.00084 0.00186 -0.01094
F12 0.00632 -0.00660 0.00389
F13 0.00100 0.00144 0.00086
F14 0.00398 0.00229 0.00393
F15 -0.00015 -0.00192 0.00017
F16 0.00018 -0.00094 0.00394
F17 -0.00264 -0.00451 0.00588
F18 -0.00820 -0.00026 0.00175
F19 0.00524 0.01051 0.00169
F20 0.00059 -0.00185 0.00140
F21 -0.00134 -0.00897 0.00532
F22 -0.00260 -0.01585 -0.00611
F23 0.00085 -0.00581 0.01283
F24 -0.00126 0.00025 -0.00105
F25 -0.00143 0.00278 -0.00004
F26 0.00038 -0.00116 0.00356
F27 0.00098 0.00042 0.00183
F28 -0.00018 0.00209 0.00108
F29 -0.00096 -0.00215 0.00134
F30 -0.00192 -0.00322 0.00045
F31 0.00067 -0.00017 0.00071
F32 0.00177 0.00222 0.00750
F33 -0.00148 -0.00395 -0.00248
F34 0.00600 0.00525 -0.00705
F35 -0.00030 -0.00041 0.00126
F36 -0.00400 0.00155 -0.00330
Ti1 0.00320 0.01489 -0.00251
Ti2 0.00659 0.00904 0.00318
Ti3 0.00747 0.00270 -0.01785
Ti4 -0.00290 -0.00795 -0.00637
Ti5 -0.00495 -0.01349 0.00116
Ti6 0.00274 0.00325 -0.00788
Co1 0.00380 -0.00620 0.01771
Sb1 0.04862 -0.05362 0.15152
Yb1 -0.00482 0.00273 -0.00380
Au1 -0.00142 -0.00021 -0.00376

F7 moved by 0.00214 0.00603 -0.01356
F1 -0.00054 0.00287 -0.00435
F2 0.00140 0.00048 -0.00020
F3 0.00243 0.00014 -0.00251
F4 0.00185 0.00377 0.00398
F5 -0.00242 0.00419 0.00386
F6 -0.00095 0.00060 -0.00101
F7 0.07862 -0.06525 0.19314
F8 -0.00536 0.00140 -0.01279
F9 -0.01569 0.03093 0.00556
F10 0.02048 0.01538 -0.02583
F11 -0.01836 -0.01215 0.01537
F12 -0.00253 -0.02523 -0.01488
F13 -0.00020 -0.00101 -0.00133
F14 0.00045 -0.00075 -0.00038
F15 0.00103 -0.00280 -0.00285
F16 0.00046 0.00048 0.00565
F17 -0.00128 -0.00219 0.00269
F18 -0.00180 0.00071 -0.00714
F19 -0.00758 -0.00673 -0.00805
F20 0.00014 -0.00130 -0.00249
F21 -0.00164 -0.00409 0.00608
F22 0.00125 0.01093 0.00379
F23 0.01060 0.00475 -0.01398
F24 -0.00162 -0.00167 0.00342
F25 0.00086 -0.00031 -0.00215
F26 -0.00041 0.00073 -0.00449
F27 0.00046 -0.00064 -0.00187
F28 0.00283 -0.00098 -0.00383
F29 -0.00078 -0.00076 -0.00092
F30 -0.00019 0.00031 0.00062
F31 0.00003 -0.00078 -0.00151
F32 -0.00103 0.00136 -0.00094
F33 0.00274 0.00301 0.00166
F34 0.00413 0.00192 -0.00311
F35 0.00129 -0.00297 -0.00251
F36 -0.00397 0.00309 -0.00034
Ti1 0.00088 -0.00269 -0.00710
Ti2 -0.00054 -0.01077 -0.01286
Ti3 -0.00534 -0.00465 0.01725
Ti4 -0.00242 0.00190 0.00117
Ti5 -0.00148 0.00752 0.00905
Ti6 0.00207 -0.00009 0.01122
Co1 -0.00679 0.00739 -0.01507
Sb1 -0.04400 0.03931 -0.14539
Yb1 -0.00460 0.00782 0.00753
Au1 -0.00242 -0.00322 0.00791

F8 moved by 0.01500 0.00004 0.00008
F1 0.00028 -0.00246 -0.00028
F2 0.00156 -0.00006 -0.00025
F3 0.00181 0.00045 -0.00109
F4 0.00297 0.00658 0.00497
F5 -0.00028 0.00103 0.00171
F6 0.00107 0.00076 0.00041
F7 0.00240 -0.00036 0.00726
F8 -0.12108 0.04072 -0.15466
F9 -0.00994 0.02000 0.00991
F10 0.04273 0.00791 0.00106
F11 -0.00995 -0.00246 -0.00431
F12 0.00261 -0.02423 -0.00019
F13 0.00018 -0.00027 -0.00053
F14 0.00256 0.00109 0.00225
F15 0.00028 -0.00211 -0.00068
F16 0.00030 -0.00035 0.00521
F17 -0.00022 -0.00774 0.00239
F18 -0.00538 0.00005 -0.00223
F19 -0.00098 0.00205 -0.00290
F20 0.00252 0.00225 0.00589
F21 -0.00141 -0.00543 0.00523
F22 -0.00055 -0.00273 -0.00093
F23 0.00540 -0.00076 0.00018
F24 -0.00088 -0.00123 0.00062
F25 -0.00051 0.00146 -0.00073
F26 0.00010 -0.00024 0.00002
F27 0.00074 -0.00012 -0.00056
F28 0.00136 0.00025 -0.00109
F29 -0.00078 -0.00266 0.00323
F30 -0.00053 -0.00076 0.00045
F31 0.00099 -0.00005 -0.00026
F32 0.00054 0.00170 0.00366
F33 0.00046 -0.00061 -0.00067
F34 0.00478 0.00347 -0.00436
F35 0.00026 -0.00151 -0.00029
F36 -0.00393 0.00196 -0.00156
Ti1 -0.00052 0.00566 -0.00174
Ti2 0.00282 0.00039 -0.00561
Ti3 0.00141 -0.00012 -0.00200
Ti4 -0.00395 -0.00267 -0.00083
Ti5 -0.00298 -0.00324 0.00341
Ti6 -0.00233 0.00293 -0.00195
Co1 -0.00264 0.00075 0.00079
Sb1 0.09283 -0.04365 0.12840
Yb1 -0.00370 0.00351 0.00116
Au1 -0.00034 0.00084 0.00153

F8 moved by -0.01500 -0.00004 -0.00008
F1 -0.00024 -0.00104 -0.00151
F2 0.00129 0.00008 0.00026
F3 0.00133 -0.00009 -0.00039
F4 0.00206 0.00589 0.00547
F5 -0.00078 0.00151 0.00204
F6 -0.00486 0.00123 0.00399
F7 -0.00078 0.00172 -0.00048
F8 0.11835 -0.04230 0.14664
F9 -0.00181 0.01904 0.00635
F10 -0.00881 0.00615 -0.01573
F11 -0.00928 -0.00792 0.00901
F12 0.00123 -0.00773 -0.01087
F13 0.00063 0.00071 0.00007
F14 0.00187 0.00046 0.00130
F15 0.00061 -0.00261 -0.00200
F16 0.00033 -0.00011 0.00436
F17 -0.00373 0.00099 0.00618
F18 -0.00463 0.00040 -0.00314
F19 -0.00136 0.00173 -0.00353
F20 -0.00180 -0.00531 -0.00686
F21 -0.00158 -0.00766 0.00619
F22 -0.00076 -0.00214 -0.00143
F23 0.00608 -0.00047 -0.00102
F24 -0.00200 -0.00019 0.00176
F25 -0.00007 0.00101 -0.00146
F26 -0.00020 -0.00020 -0.00092
F27 0.00071 -0.00009 0.00053
F28 0.00126 0.00090 -0.00163
F29 -0.00100 -0.00026 -0.00280
F30 -0.00156 -0.00215 0.00063
F31 -0.00029 -0.00090 -0.00054
F32 0.00021 0.00189 0.00293
F33 0.00081 -0.00032 -0.00014
F34 0.00536 0.00369 -0.00580
F35 0.00073 -0.00186 -0.00096
F36 -0.00405 0.00270 -0.00208
Ti1 0.00459 0.00654 -0.00790
Ti2 0.00321 -0.00217 -0.00408
Ti3 0.00082 -0.00181 0.00131
Ti4 -0.00139 -0.00341 -0.00441
Ti5 -0.00343 -0.00276 0.00683
Ti6 0.00709 0.00025 0.00520
Co1 0.00026 0.00013 0.00211
Sb1 -0.09517 0.03368 -0.13857
Yb1 -0.00572 0.00702 0.00257
Au1 -0.00347 -0.00426 0.00260

F8 moved by -0.00138 0.01494 -0.00001
F1 -0.00012 -0.00160 -0.00134
F2 0.00037 0.00303 -0.00106
F3 0.00122 0.00058 0.00001
F4 0.00351 0.00959 0.00716
F5 -0.00204 0.00349 0.00291
F6 -0.00064 -0.00056 0.00029
F7 0.00011 -0.00051 0.00087
F8 0.05065 -0.06863 0.07360
F9 -0.00194 0.01821 0.02153
F10 0.01581 0.00004 -0.00617
F11 -0.00676 -0.00540 -0.00548
F12 -0.01081 -0.00166 -0.01881
F13 0.00170 0.00347 0.00070
F14 0.00239 0.00083 0.00213
F15 0.00080 -0.00332 -0.00152
F16 0.00034 0.00030 0.00416
F17 -0.00673 0.00630 0.00687
F18 -0.00404 0.00052 -0.00397
F19 -0.00153 0.00092 -0.00388
F20 0.00458 -0.00144 0.00588
F21 -0.00155 -0.00696 0.00650
F22 -0.00017 -0.00089 -0.00162
F23 0.00647 -0.00050 -0.00150
F24 -0.00171 0.00110 0.00093
F25 -0.00036 0.00121 -0.00088
F26 -0.00076 -0.00012 -0.00201
F27 0.00045 0.00069 0.00089
F28 0.00128 0.00088 -0.00163
F29 -0.00315 -0.00231 -0.00505
F30 0.00038 0.00002 0.00168
F31 -0.00048 -0.00167 -0.00025
F32 -0.00008 0.00186 0.00227
F33 0.00216 0.00185 0.00076
F34 0.00471 0.00336 -0.00427
F35 0.00034 -0.00146 -0.00033
F36 -0.00476 0.00389 -0.00242
Ti1 0.00340 0.00000 -0.01066
Ti2 0.00361 -0.00735 -0.00336
Ti3 0.00044 -0.00131 0.00328
Ti4 -0.00230 -0.01191 -0.00621
Ti5 -0.00247 -0.00230 0.00435
Ti6 0.00362 0.00917 0.00368
Co1 -0.00186 -0.00014 0.00520
Sb1 -0.04620 0.04916 -0.07857
Yb1 -0.00487 0.00555 -0.00083
Au1 -0.00294 -0.00598 0.00624

F8 moved by 0.00138 -0.01494 0.00001
F1 0.00016 -0.00190 -0.00047
F2 0.00248 -0.00302 0.00107
F3 0.00192 -0.00023 -0.00148
F4 0.00152 0.00288 0.00328
F5 0.00097 -0.00096 0.00083
F6 -0.00312 0.00258 0.00405
F7 0.00151 0.00184 0.00596
F8 -0.05384 0.06974 -0.08621
F9 -0.00994 0.02088 -0.00549
F10 0.01855 0.01402 -0.00790
F11 -0.01242 -0.00504 0.01016
F12 0.01414 -0.02994 0.00735
F13 -0.00090 -0.00304 -0.00116
F14 0.00204 0.00071 0.00143
F15 0.00009 -0.00139 -0.00116
F16 0.00030 -0.00075 0.00541
F17 0.00303 -0.01343 0.00160
F18 -0.00599 -0.00007 -0.00139
F19 -0.00081 0.00287 -0.00254
F20 -0.00377 -0.00168 -0.00686
F21 -0.00144 -0.00607 0.00490
F22 -0.00114 -0.00399 -0.00075
F23 0.00499 -0.00073 0.00067
F24 -0.00116 -0.00252 0.00144
F25 -0.00022 0.00126 -0.00131
F26 0.00067 -0.00032 0.00112
F27 0.00100 -0.00091 -0.00091
F28 0.00135 0.00027 -0.00108
F29 0.00145 -0.00055 0.00557
F30 -0.00250 -0.00293 -0.00062
F31 0.00117 0.00072 -0.00055
F32 0.00083 0.00173 0.00433
F33 -0.00090 -0.00278 -0.00158
F34 0.00543 0.00381 -0.00589
F35 0.00066 -0.00191 -0.00092
F36 -0.00321 0.00077 -0.00123
Ti1 0.00064 0.01214 0.00113
Ti2 0.00242 0.00556 -0.00629
Ti3 0.00180 -0.00063 -0.00400
Ti4 -0.00303 0.00586 0.00095
Ti5 -0.00394 -0.00370 0.00588
Ti6 0.00114 -0.00603 -0.00034
Co1 -0.00053 0.00105 -0.00232
Sb1 0.04414 -0.06173 0.07298
Yb1 -0.00456 0.00500 0.00455
Au1 -0.00091 0.00255 -0.00215

F8 moved by -0.00214 -0.00603 0.01356
F1 0.00097 -0.00509 0.00212
F2 0.00160 -0.00054 -0.00068
F3 0.00249 0.00079 -0.00213
F4 0.00190 0.00387 0.00278
F5 0.00051 0.00001 0.00091
F6 -0.00482 0.00133 0.00584
F7 0.00396 -0.00100 0.00930
F8 -0.13089 0.07848 -0.28068
F9 -0.00171 0.02786 0.01699
F10 0.01747 0.01032 -0.01237
F11 -0.01527 -0.01200 0.01770
F12 0.01042 -0.02654 -0.00390
F13 -0.00091 -0.00277 -0.00156
F14 0.00362 0.00202 0.00360
F15 -0.00096 -0.00034 0.00099
F16 0.00024 -0.00074 0.00637
F17 0.00259 -0.00839 -0.00191
F18 -0.00679 -0.00067 -0.00010
F19 -0.00018 0.00416 -0.00052
F20 0.00292 0.00416 0.00421
F21 -0.00154 -0.00365 0.00325
F22 -0.00166 -0.00502 -0.00102
F23 0.00384 -0.00126 0.00244
F24 -0.00040 -0.00185 -0.00052
F25 -0.00124 0.00243 0.00036
F26 0.00186 -0.00078 0.00347
F27 -0.00016 0.00084 -0.00199
F28 0.00162 -0.00080 -0.00012
F29 0.00241 -0.00544 0.01213
F30 -0.00246 -0.00219 -0.00202
F31 0.00196 0.00182 0.00097
F32 0.00120 0.00142 0.00538
F33 -0.00045 -0.00137 -0.00149
F34 0.00415 0.00336 -0.00277
F35 -0.00039 -0.00107 0.00087
F36 -0.00308 0.00069 -0.00142
Ti1 0.00092 0.00578 0.00573
Ti2 0.00252 0.00426 -0.00609
Ti3 0.00212 0.00294 -0.00962
Ti4 -0.00263 0.00123 0.00512
Ti5 -0.00310 -0.00526 -0.00215
Ti6 -0.00082 -0.00317 -0.01019
Co1 0.00033 0.00376 -0.00718
Sb1 0.11294 -0.07760 0.23994
Yb1 -0.00386 -0.00184 -0.00074
Au1 -0.00117 0.00784 0.00072

F8 moved by 0.00214 0.00603 -0.01356
F1 -0.00093 0.00159 -0.00392
F2 0.00125 0.00057 0.00069
F3 0.00067 -0.00043 0.00063
F4 0.00311 0.00856 0.00764
F5 -0.00159 0.00253 0.00286
F6 0.00099 0.00068 -0.00146
F7 -0.00233 0.00233 -0.00246
F8 0.13856 -0.08235 0.28297
F9 -0.01020 0.01089 -0.00093
F10 0.01686 0.00368 -0.00156
F11 -0.00371 0.00186 -0.01355
F12 -0.00685 -0.00531 -0.00702
F13 0.00170 0.00319 0.00108
F14 0.00080 -0.00048 -0.00006
F15 0.00184 -0.00436 -0.00367
F16 0.00040 0.00029 0.00322
F17 -0.00648 0.00170 0.01039
F18 -0.00324 0.00111 -0.00526
F19 -0.00217 -0.00039 -0.00592
F20 -0.00217 -0.00722 -0.00533
F21 -0.00145 -0.00940 0.00818
F22 0.00037 0.00017 -0.00134
F23 0.00763 0.00003 -0.00328
F24 -0.00248 0.00042 0.00291
F25 0.00066 0.00004 -0.00256
F26 -0.00197 0.00035 -0.00438
F27 0.00160 -0.00106 0.00195
F28 0.00101 0.00194 -0.00259
F29 -0.00399 0.00239 -0.01112
F30 0.00037 -0.00070 0.00309
F31 -0.00126 -0.00275 -0.00177
F32 -0.00045 0.00217 0.00120
F33 0.00172 0.00045 0.00070
F34 0.00600 0.00381 -0.00740
F35 0.00139 -0.00230 -0.00213
F36 -0.00490 0.00397 -0.00222
Ti1 0.00314 0.00633 -0.01540
Ti2 0.00351 -0.00607 -0.00362
Ti3 0.00012 -0.00486 0.00893
Ti4 -0.00267 -0.00724 -0.01032
Ti5 -0.00331 -0.00072 0.01240
Ti6 0.00557 0.00623 0.01353
Co1 -0.00278 -0.00289 0.01013
Sb1 -0.12603 0.07010 -0.26111
Yb1 -0.00558 0.01233 0.00452
Au1 -0.00268 -0.01119 0.00344

F9 moved by 0.01500 0.00004 0.00008
F1 -0.00001 -0.00166 -0.00101
F2 0.00174 -0.00027 0.00022
F3 0.00160 0.00013 -0.00081
F4 0.00246 0.00594 0.00517
F5 -0.00032 0.00077 0.00188
F6 -0.00171 0.00095 0.00149
F7 0.00603 -0.01192 0.00940
F8 -0.00581 0.00367 -0.00095
F9 -0.07548 0.09689 0.04480
F10 0.02745 -0.00199 -0.01681
F11 -0.00577 0.01064 0.00077
F12 0.00082 -0.01785 -0.00600
F13 0.00029 0.00007 -0.00030
F14 0.00198 0.00066 0.00140
F15 0.00059 -0.00252 -0.00154
F16 0.00029 -0.00038 0.00476
F17 -0.00082 -0.00499 0.00704
F18 -0.00518 0.00028 -0.00256
F19 -0.00063 0.00226 -0.00382
F20 0.00055 -0.00169 -0.00071
F21 0.01503 -0.00972 0.00509
F22 -0.00069 -0.00335 -0.00135
F23 0.00545 -0.00078 0.00015
F24 -0.00149 -0.00090 0.00136
F25 -0.00015 0.00110 -0.00131
F26 -0.00027 -0.00012 -0.00055
F27 0.00076 -0.00025 -0.00009
F28 0.00106 0.00099 -0.00138
F29 -0.00062 -0.00121 0.00032
F30 0.00210 0.00252 -0.00134
F31 0.00023 -0.00063 -0.00053
F32 0.00043 0.00186 0.00341
F33 0.00084 -0.00154 -0.00053
F34 0.00390 0.00387 -0.00582
F35 0.00066 -0.00171 -0.00095
F36 -0.00407 0.00223 -0.00181
Ti1 -0.00311 0.00757 -0.00743
Ti2 0.00359 0.00081 -0.00474
Ti3 0.00168 -0.00128 -0.00083
Ti4 -0.00277 -0.00223 -0.00255
Ti5 -0.00325 -0.00332 0.00721
Ti6 0.00174 0.00187 0.00281
Co1 -0.00549 0.00029 0.00228
Sb1 0.04234 -0.07887 -0.03755
Yb1 -0.00473 0.00569 0.00241
Au1 -0.00117 -0.00186 0.00134

F9 moved by -0.01500 -0.00004 -0.00008
F1 0.00005 -0.00183 -0.00080
F2 0.00112 0.00027 -0.00019
F3 0.00154 0.00022 -0.00067
F4 0.00256 0.00652 0.00527
F5 -0.00074 0.00174 0.00187
F6 -0.00206 0.00107 0.00284
F7 -0.00440 0.01347 -0.00273
F8 0.00237 -0.00374 -0.01249
F9 0.06233 -0.05743 -0.02855
F10 0.00659 0.01634 0.00295
F11 -0.01348 -0.02086 0.00393
F12 0.00295 -0.01430 -0.00506
F13 0.00051 0.00037 -0.00016
F14 0.00244 0.00088 0.00214
F15 0.00030 -0.00221 -0.00115
F16 0.00035 -0.00008 0.00480
F17 -0.00312 -0.00173 0.00164
F18 -0.00484 0.00018 -0.00281
F19 -0.00171 0.00154 -0.00262
F20 0.00018 -0.00147 -0.00039
F21 -0.01773 -0.00378 0.00627
F22 -0.00063 -0.00154 -0.00102
F23 0.00602 -0.00044 -0.00100
F24 -0.00139 -0.00053 0.00102
F25 -0.00042 0.00136 -0.00089
F26 0.00017 -0.00031 -0.00035
F27 0.00069 0.00002 0.00007
F28 0.00156 0.00018 -0.00134
F29 -0.00112 -0.00168 0.00010
F30 -0.00418 -0.00546 0.00250
F31 0.00045 -0.00033 -0.00028
F32 0.00032 0.00174 0.00318
F33 0.00041 0.00057 -0.00029
F34 0.00625 0.00333 -0.00430
F35 0.00034 -0.00166 -0.00031
F36 -0.00390 0.00242 -0.00183
Ti1 0.00713 0.00468 -0.00236
Ti2 0.00244 -0.00254 -0.00492
Ti3 0.00055 -0.00068 0.00015
Ti4 -0.00257 -0.00380 -0.00272
Ti5 -0.00316 -0.00268 0.00308
Ti6 0.00307 0.00132 0.00056
Co1 0.00310 0.00059 0.00061
Sb1 -0.04293 0.06698 0.03219
Yb1 -0.00470 0.00489 0.00133
Au1 -0.00266 -0.00160 0.00276

F9 moved by -0.00138 0.01494 -0.00001
F1 0.00007 -0.00167 -0.00088
F2 0.00022 0.00412 -0.00232
F3 0.00157 0.00071 -0.00065
F4 0.00346 0.00926 0.00686
F5 -0.00273 0.00517 0.00322
F6 -0.00201 0.00055 0.00291
F7 -0.01291 0.01528 -0.00627
F8 -0.00083 -0.00174 0.00169
F9 0.08243 -0.34051 -0.13912
F10 0.01171 0.00451 -0.00310
F11 0.00248 0.01314 -0.00241
F12 0.00094 -0.01110 -0.00347
F13 0.00086 0.00172 -0.00028
F14 0.00289 0.00106 0.00305
F15 0.00000 -0.00181 -0.00059
F16 0.00040 0.00095 0.00482
F17 -0.00168 -0.00243 -0.00292
F18 -0.00403 0.00005 -0.00390
F19 -0.00300 -0.00266 -0.00579
F20 0.00053 -0.00125 0.00077
F21 -0.00637 -0.00219 0.00413
F22 0.00185 0.00352 -0.00026
F23 0.00708 -0.00025 -0.00272
F24 -0.00116 0.00092 0.00035
F25 -0.00076 0.00145 -0.00007
F26 -0.00129 0.00009 -0.00297
F27 0.00032 0.00079 0.00014
F28 0.00204 -0.00147 -0.00137
F29 -0.00140 -0.00281 0.00040
F30 0.00442 0.00320 -0.00514
F31 0.00065 -0.00001 0.00012
F32 -0.00013 0.00139 0.00198
F33 0.00233 0.00685 0.00130
F34 0.00252 0.00233 0.00616
F35 -0.00027 -0.00176 0.00054
F36 -0.00565 0.00533 -0.00190
Ti1 0.00172 -0.00560 0.00194
Ti2 0.00221 -0.01526 -0.00651
Ti3 0.00011 0.00066 0.00442
Ti4 -0.00226 -0.01085 -0.00282
Ti5 0.00093 0.00364 -0.00083
Ti6 0.00256 0.00170 -0.00163
Co1 0.00051 -0.00280 0.01040
Sb1 -0.08290 0.31457 0.13684
Yb1 -0.00458 0.00327 -0.00078
Au1 -0.00277 -0.00011 0.00673

F9 moved by 0.00138 -0.01494 0.00001
F1 -0.00004 -0.00181 -0.00094
F2 0.00263 -0.00410 0.00234
F3 0.00157 -0.00035 -0.00081
F4 0.00157 0.00320 0.00358
F5 0.00165 -0.00263 0.00055
F6 -0.00175 0.00146 0.00141
F7 0.01406 -0.01349 0.01263
F8 -0.00247 0.00153 -0.01493
F9 -0.08742 0.35642 0.14281
F10 0.02244 0.00938 -0.01101
F11 -0.02116 -0.02296 0.00696
F12 0.00282 -0.02110 -0.00759
F13 -0.00005 -0.00127 -0.00018
F14 0.00153 0.00048 0.00050
F15 0.00089 -0.00292 -0.00210
F16 0.00024 -0.00141 0.00474
F17 -0.00222 -0.00427 0.01162
F18 -0.00599 0.00040 -0.00147
F19 0.00065 0.00643 -0.00062
F20 0.00020 -0.00192 -0.00186
F21 0.00354 -0.01077 0.00724
F22 -0.00315 -0.00838 -0.00211
F23 0.00441 -0.00097 0.00185
F24 -0.00173 -0.00235 0.00205
F25 0.00018 0.00102 -0.00213
F26 0.00119 -0.00052 0.00205
F27 0.00114 -0.00102 -0.00016
F28 0.00059 0.00261 -0.00135
F29 -0.00034 -0.00008 0.00002
F30 -0.00663 -0.00615 0.00637
F31 0.00004 -0.00095 -0.00092
F32 0.00087 0.00220 0.00459
F33 -0.00101 -0.00793 -0.00211
F34 0.00761 0.00491 -0.01639
F35 0.00126 -0.00161 -0.00180
F36 -0.00233 -0.00069 -0.00174
Ti1 0.00228 0.01769 -0.01165
Ti2 0.00384 0.01350 -0.00316
Ti3 0.00211 -0.00259 -0.00507
Ti4 -0.00306 0.00479 -0.00246
Ti5 -0.00734 -0.00966 0.01103
Ti6 0.00224 0.00149 0.00502
Co1 -0.00287 0.00370 -0.00741
Sb1 0.07400 -0.30326 -0.12926
Yb1 -0.00485 0.00728 0.00451
Au1 -0.00106 -0.00335 -0.00261

F9 moved by -0.00214 -0.00603 0.01356
F1 0.00029 -0.00317 0.00028
F2 0.00168 -0.00146 0.00042
F3 0.00123 -0.00002 -0.00002
F4 0.00241 0.00594 0.00484
F5 0.00057 -0.00027 0.00064
F6 -0.00244 0.00160 0.00353
F7 0.01205 -0.01344 0.00489
F8 0.00026 0.01254 0.00376
F9 0.00610 0.02237 -0.04849
F10 0.01082 0.01471 -0.00695
F11 -0.01549 -0.01792 -0.00214
F12 0.00201 -0.01448 -0.00759
F13 0.00015 -0.00064 -0.00009
F14 0.00349 0.00158 0.00361
F15 -0.00009 -0.00156 -0.00042
F16 0.00031 -0.00035 0.00441
F17 0.00011 -0.00648 0.00720
F18 -0.00622 -0.00008 -0.00098
F19 -0.00088 0.00308 -0.00127
F20 0.00046 -0.00093 0.00052
F21 -0.00309 -0.00389 0.00205
F22 -0.00175 -0.00518 -0.00190
F23 0.00473 -0.00122 0.00123
F24 -0.00129 -0.00100 0.00062
F25 -0.00127 0.00231 -0.00014
F26 0.00080 -0.00078 0.00127
F27 0.00102 -0.00019 0.00047
F28 0.00163 -0.00086 -0.00029
F29 -0.00047 -0.00132 0.00107
F30 -0.00909 -0.00942 0.00390
F31 0.00091 0.00027 0.00020
F32 0.00096 0.00173 0.00486
F33 -0.00064 -0.00281 -0.00182
F34 0.00371 0.00822 0.00712
F35 -0.00034 -0.00131 0.00102
F36 -0.00347 0.00137 -0.00206
Ti1 0.00450 0.01015 0.00366
Ti2 0.00335 0.00347 -0.00242
Ti3 0.00191 0.00163 -0.00579
Ti4 -0.00291 -0.00134 -0.00313
Ti5 -0.00167 -0.00463 -0.00207
Ti6 0.00198 0.00030 -0.00298
Co1 -0.00215 0.00431 -0.00167
Sb1 -0.00829 -0.00376 0.03368
Yb1 -0.00454 0.00306 -0.00120
Au1 -0.00130 -0.00017 -0.00176

F9 moved by 0.00214 0.00603 -0.01356
F1 -0.00026 -0.00031 -0.00209
F2 0.00117 0.00146 -0.00040
F3 0.00192 0.00037 -0.00146
F4 0.00261 0.00652 0.00559
F5 -0.00164 0.00280 0.00311
F6 -0.00132 0.00042 0.00079
F7 -0.01069 0.01507 0.00187
F8 -0.00356 -0.01229 -0.01692
F9 -0.01841 0.01887 0.06584
F10 0.02341 -0.00057 -0.00726
F11 -0.00364 0.00766 0.00699
F12 0.00174 -0.01768 -0.00347
F13 0.00066 0.00108 -0.00037
F14 0.00092 -0.00004 -0.00008
F15 0.00098 -0.00317 -0.00227
F16 0.00032 -0.00011 0.00516
F17 -0.00396 -0.00030 0.00150
F18 -0.00380 0.00053 -0.00440
F19 -0.00145 0.00071 -0.00519
F20 0.00028 -0.00224 -0.00161
F21 0.00010 -0.00913 0.00939
F22 0.00044 0.00030 -0.00047
F23 0.00675 -0.00001 -0.00208
F24 -0.00159 -0.00043 0.00176
F25 0.00071 0.00015 -0.00206
F26 -0.00089 0.00035 -0.00218
F27 0.00043 -0.00003 -0.00050
F28 0.00098 0.00203 -0.00243
F29 -0.00127 -0.00158 -0.00065
F30 0.00673 0.00623 -0.00262
F31 -0.00023 -0.00124 -0.00101
F32 -0.00022 0.00187 0.00172
F33 0.00190 0.00186 0.00101
F34 0.00644 -0.00127 -0.01768
F35 0.00135 -0.00206 -0.00229
F36 -0.00450 0.00328 -0.00158
Ti1 -0.00041 0.00199 -0.01327
Ti2 0.00268 -0.00524 -0.00726
Ti3 0.00032 -0.00360 0.00513
Ti4 -0.00242 -0.00470 -0.00211
Ti5 -0.00476 -0.00137 0.01238
Ti6 0.00282 0.00290 0.00636
Co1 -0.00024 -0.00345 0.00455
Sb1 0.00709 -0.00989 -0.04023
Yb1 -0.00489 0.00751 0.00496
Au1 -0.00253 -0.00328 0.00587

F10 moved by 0.01500 0.00004 0.00008
F1 -0.00002 -0.00115 -0.00150
F2 0.00119 0.00081 -0.00030
F3 0.00158 0.00023 -0.00076
F4 0.00240 0.00563 0.00517
F5 -0.00141 0.00233 0.00242
F6 -0.00203 0.00047 -0.00040
F7 -0.00297 0.00258 -0.00011
F8 0.02423 0.00102 -0.00162
F9 0.00456 0.01497 0.00068
F10 -0.32111 -0.09398 0.10097
F11 0.00464 -0.00677 0.00418
F12 0.00402 -0.00735 -0.00633
F13 0.00055 0.00071 -0.00013
F14 0.00196 0.00057 0.00141
F15 0.00083 -0.00277 -0.00181
F16 0.00030 -0.00010 0.00462
F17 -0.00007 -0.00205 0.00330
F18 -0.00467 0.00030 -0.00316
F19 -0.00121 0.00171 -0.00334
F20 0.00127 -0.00194 -0.00034
F21 -0.00087 -0.00135 0.00869
F22 -0.00066 -0.00178 -0.00121
F23 0.00613 -0.00039 -0.00112
F24 -0.00204 0.00005 0.00151
F25 -0.00005 0.00097 -0.00129
F26 -0.00018 -0.00017 -0.00087
F27 0.00039 0.00009 0.00024
F28 0.00130 0.00091 -0.00165
F29 -0.00045 -0.00152 0.00052
F30 -0.00251 -0.00156 0.00058
F31 -0.00008 -0.00100 -0.00060
F32 0.00022 0.00184 0.00281
F33 0.00155 0.00019 0.00013
F34 0.00547 0.00364 -0.00613
F35 0.00069 -0.00176 -0.00094
F36 -0.00418 0.00289 -0.00210
Ti1 0.00131 -0.00268 -0.00603
Ti2 0.00358 -0.00311 -0.00446
Ti3 0.00071 -0.00181 0.00147
Ti4 -0.00121 -0.00378 -0.00321
Ti5 -0.00399 -0.00289 0.00670
Ti6 0.00014 0.00323 0.00510
Co1 0.00044 0.00074 0.00051
Sb1 0.28751 0.08956 -0.10646
Yb1 -0.00491 0.00602 0.00194
Au1 -0.00232 -0.00155 0.00297

F10 moved by -0.01500 -0.00004 -0.00008
F1 0.00005 -0.00234 -0.00031
F2 0.00166 -0.00078 0.00031
F3 0.00156 0.00013 -0.00071
F4 0.00263 0.00684 0.00527
F5 0.00033 0.00021 0.00134
F6 -0.00170 0.00154 0.00464
F7 0.00438 -0.00124 0.00687
F8 -0.02735 -0.00098 -0.01129
F9 -0.01624 0.02380 0.01520
F10 0.33411 0.09907 -0.10539
F11 -0.02401 -0.00342 0.00028
F12 -0.00043 -0.02451 -0.00466
F13 0.00025 -0.00026 -0.00033
F14 0.00246 0.00097 0.00213
F15 0.00006 -0.00195 -0.00088
F16 0.00034 -0.00036 0.00495
F17 -0.00387 -0.00471 0.00529
F18 -0.00535 0.00016 -0.00221
F19 -0.00114 0.00207 -0.00310
F20 -0.00053 -0.00122 -0.00072
F21 -0.00206 -0.01170 0.00274
F22 -0.00064 -0.00308 -0.00116
F23 0.00534 -0.00084 0.00027
F24 -0.00084 -0.00147 0.00087
F25 -0.00053 0.00149 -0.00091
F26 0.00008 -0.00027 -0.00004
F27 0.00106 -0.00030 -0.00026
F28 0.00132 0.00025 -0.00107
F29 -0.00128 -0.00139 -0.00008
F30 0.00042 -0.00128 0.00051
F31 0.00077 0.00004 -0.00021
F32 0.00052 0.00175 0.00377
F33 -0.00028 -0.00112 -0.00093
F34 0.00468 0.00353 -0.00406
F35 0.00030 -0.00161 -0.00032
F36 -0.00380 0.00178 -0.00155
Ti1 0.00265 0.01486 -0.00363
Ti2 0.00246 0.00131 -0.00522
Ti3 0.00152 -0.00014 -0.00214
Ti4 -0.00412 -0.00229 -0.00204
Ti5 -0.00243 -0.00311 0.00359
Ti6 0.00459 -0.00001 -0.00175
Co1 -0.00288 0.00013 0.00242
Sb1 -0.26800 -0.09222 0.09165
Yb1 -0.00451 0.00454 0.00179
Au1 -0.00149 -0.00188 0.00114

F10 moved by -0.00138 0.01494 -0.00001
F1 -0.00002 -0.00141 -0.00133
F2 0.00055 0.00356 -0.00169
F3 0.00126 0.00050 -0.00016
F4 0.00341 0.00965 0.00710
F5 -0.00242 0.00419 0.00317
F6 -0.00098 -0.00054 -0.00176
F7 0.00341 -0.00012 -0.00558
F8 -0.00325 -0.00700 -0.00642
F9 -0.01599 0.01667 0.01422
F10 -0.04858 -0.06353 0.02053
F11 -0.01322 -0.00529 -0.00180
F12 0.01764 -0.00111 -0.00701
F13 0.00124 0.00260 0.00024
F14 0.00239 0.00080 0.00214
F15 0.00073 -0.00278 -0.00148
F16 0.00032 0.00040 0.00441
F17 0.00012 -0.00224 0.00206
F18 -0.00438 0.00029 -0.00352
F19 -0.00163 0.00064 -0.00374
F20 0.00066 -0.00265 0.00030
F21 0.00075 0.00203 0.01049
F22 0.00006 -0.00026 -0.00136
F23 0.00640 -0.00041 -0.00150
F24 -0.00163 0.00104 0.00061
F25 -0.00032 0.00116 -0.00074
F26 -0.00049 -0.00012 -0.00164
F27 0.00056 0.00055 0.00084
F28 0.00147 0.00036 -0.00154
F29 -0.00120 -0.00212 -0.00010
F30 -0.00118 0.00720 0.00067
F31 -0.00013 -0.00112 -0.00026
F32 0.00006 0.00177 0.00248
F33 0.00281 0.00255 0.00084
F34 0.00462 0.00310 -0.00404
F35 0.00031 -0.00163 -0.00024
F36 -0.00488 0.00410 -0.00238
Ti1 -0.00337 -0.00765 -0.00541
Ti2 0.00366 -0.00879 -0.00402
Ti3 0.00051 -0.00112 0.00256
Ti4 -0.00208 -0.01163 -0.00523
Ti5 -0.00263 -0.00144 0.00361
Ti6 0.00162 0.00529 0.00249
Co1 0.00016 -0.00045 0.00513
Sb1 0.06083 0.05195 -0.02602
Yb1 -0.00494 0.00561 -0.00006
Au1 -0.00220 -0.00259 0.00523

F10 moved by 0.00138 -0.01494 0.00001
F1 0.00005 -0.00208 -0.00048
F2 0.00231 -0.00356 0.00171
F3 0.00188 -0.00014 -0.00131
F4 0.00162 0.00283 0.00335
F5 0.00136 -0.00167 0.00057
F6 -0.00279 0.00258 0.00610
F7 -0.00180 0.00140 0.01232
F8 -0.00026 0.00700 -0.00698
F9 0.00423 0.02243 0.00186
F10 0.08302 0.07894 -0.03454
F11 -0.00612 -0.00514 0.00646
F12 -0.01340 -0.03052 -0.00406
F13 -0.00043 -0.00215 -0.00069
F14 0.00203 0.00075 0.00141
F15 0.00017 -0.00195 -0.00121
F16 0.00032 -0.00085 0.00516
F17 -0.00411 -0.00448 0.00656
F18 -0.00564 0.00017 -0.00184
F19 -0.00071 0.00315 -0.00268
F20 0.00007 -0.00052 -0.00138
F21 -0.00382 -0.01529 0.00069
F22 -0.00137 -0.00463 -0.00102
F23 0.00507 -0.00082 0.00065
F24 -0.00124 -0.00247 0.00178
F25 -0.00026 0.00132 -0.00146
F26 0.00039 -0.00031 0.00074
F27 0.00089 -0.00077 -0.00085
F28 0.00115 0.00080 -0.00118
F29 -0.00054 -0.00077 0.00053
F30 -0.00084 -0.01047 0.00043
F31 0.00082 0.00016 -0.00054
F32 0.00069 0.00182 0.00410
F33 -0.00157 -0.00349 -0.00165
F34 0.00553 0.00408 -0.00614
F35 0.00068 -0.00174 -0.00101
F36 -0.00309 0.00055 -0.00127
Ti1 0.00754 0.01993 -0.00421
Ti2 0.00237 0.00703 -0.00563
Ti3 0.00172 -0.00082 -0.00326
Ti4 -0.00325 0.00557 -0.00005
Ti5 -0.00379 -0.00457 0.00664
Ti6 0.00318 -0.00210 0.00087
Co1 -0.00257 0.00135 -0.00222
Sb1 -0.06327 -0.06463 0.02113
Yb1 -0.00450 0.00496 0.00379
Au1 -0.00165 -0.00086 -0.00114

F10 moved by -0.00214 -0.00603 0.01356
F1 0.00039 -0.00426 0.00144
F2 0.00152 -0.00086 -0.00005
F3 0.00182 0.00037 -0.00106
F4 0.00226 0.00567 0.00422
F5 0.00049 -0.00021 0.00075
F6 -0.00400 0.00073 0.01567
F7 -0.00498 -0.00839 0.02139
F8 0.00180 0.00413 -0.01122
F9 -0.01266 0.02419 0.00689
F10 0.19220 0.08583 -0.11619
F11 -0.00739 -0.00777 0.00429
F12 -0.00387 -0.02219 -0.01083
F13 -0.00011 -0.00112 -0.00063
F14 0.00315 0.00161 0.00298
F15 -0.00076 -0.00109 0.00030
F16 0.00028 -0.00063 0.00544
F17 -0.00261 -0.00540 0.00361
F18 -0.00616 -0.00018 -0.00095
F19 -0.00005 0.00383 -0.00138
F20 -0.00065 -0.00003 -0.00008
F21 -0.00109 -0.00289 0.00328
F22 -0.00147 -0.00518 -0.00154
F23 0.00423 -0.00138 0.00209
F24 -0.00074 -0.00141 0.00010
F25 -0.00095 0.00210 -0.00022
F26 0.00085 -0.00063 0.00194
F27 0.00062 0.00026 -0.00075
F28 0.00131 -0.00006 -0.00038
F29 -0.00170 -0.00225 0.00050
F30 -0.00167 -0.00718 -0.00159
F31 0.00144 0.00102 0.00045
F32 0.00092 0.00164 0.00493
F33 -0.00060 -0.00173 -0.00153
F34 0.00468 0.00371 -0.00419
F35 -0.00006 -0.00122 0.00041
F36 -0.00342 0.00114 -0.00172
Ti1 0.00543 0.01228 0.00469
Ti2 0.00293 0.00409 -0.00440
Ti3 0.00226 0.00192 -0.00733
Ti4 -0.00329 -0.00113 0.00032
Ti5 -0.00328 -0.00565 0.00068
Ti6 0.00664 -0.00268 -0.00801
Co1 -0.00516 0.00405 -0.00338
Sb1 -0.16229 -0.07580 0.09077
Yb1 -0.00433 0.00174 0.00027
Au1 -0.00187 0.00099 0.00010

F10 moved by 0.00214 0.00603 -0.01356
F1 -0.00035 0.00076 -0.00324
F2 0.00133 0.00088 0.00006
F3 0.00133 -0.00001 -0.00043
F4 0.00276 0.00678 0.00620
F5 -0.00157 0.00276 0.00301
F6 0.00023 0.00121 -0.01083
F7 0.00686 0.01013 -0.01542
F8 -0.00533 -0.00413 -0.00216
F9 0.00083 0.01474 0.00932
F10 -0.16613 -0.07371 0.10278
F11 -0.01196 -0.00262 0.00045
F12 0.00762 -0.00983 -0.00007
F13 0.00091 0.00155 0.00016
F14 0.00127 -0.00006 0.00056
F15 0.00164 -0.00362 -0.00297
F16 0.00036 0.00017 0.00414
F17 -0.00134 -0.00133 0.00497
F18 -0.00385 0.00063 -0.00443
F19 -0.00231 -0.00006 -0.00506
F20 0.00137 -0.00311 -0.00102
F21 -0.00189 -0.01013 0.00815
F22 0.00017 0.00034 -0.00081
F23 0.00725 0.00015 -0.00295
F24 -0.00214 -0.00002 0.00228
F25 0.00037 0.00037 -0.00197
F26 -0.00095 0.00020 -0.00284
F27 0.00082 -0.00047 0.00071
F28 0.00132 0.00121 -0.00234
F29 -0.00006 -0.00066 -0.00008
F30 -0.00040 0.00422 0.00264
F31 -0.00074 -0.00196 -0.00125
F32 -0.00018 0.00195 0.00165
F33 0.00188 0.00082 0.00073
F34 0.00546 0.00345 -0.00597
F35 0.00106 -0.00215 -0.00166
F36 -0.00456 0.00352 -0.00192
Ti1 -0.00136 -0.00013 -0.01426
Ti2 0.00309 -0.00590 -0.00531
Ti3 -0.00005 -0.00385 0.00667
Ti4 -0.00203 -0.00491 -0.00552
Ti5 -0.00313 -0.00033 0.00957
Ti6 -0.00177 0.00579 0.01132
Co1 0.00284 -0.00318 0.00627
Sb1 0.16846 0.06621 -0.09658
Yb1 -0.00509 0.00879 0.00347
Au1 -0.00197 -0.00441 0.00404

F11 moved by 0.01500 0.00004 0.00008
F1 -0.00042 0.00010 -0.00240
F2 0.00142 0.00022 0.00004
F3 0.00170 0.00008 -0.00115
F4 0.00344 0.00739 0.00703
F5 -0.00151 0.00285 0.00293
F6 -0.00156 0.00095 0.00127
F7 0.04482 -0.00309 0.01809
F8 -0.00196 0.00276 -0.01180
F9 -0.00199 0.03166 0.00750
F10 0.03155 0.00470 -0.00320
F11 -0.21240 -0.07249 0.09669
F12 0.01795 -0.02374 -0.01796
F13 0.00038 0.00009 -0.00047
F14 0.00129 0.00011 0.00072
F15 0.00069 -0.00256 -0.00207
F16 0.00049 0.00032 0.00469
F17 -0.00217 -0.00266 0.00402
F18 -0.00374 0.00040 -0.00456
F19 -0.00303 -0.00540 -0.00935
F20 0.00004 -0.00152 -0.00155
F21 -0.00149 -0.00636 0.00614
F22 0.00567 0.00624 0.00061
F23 0.00666 -0.00106 -0.00288
F24 -0.00124 -0.00159 0.00253
F25 0.00017 0.00056 -0.00161
F26 -0.00523 0.00101 -0.00613
F27 0.00111 -0.00085 -0.00087
F28 0.00117 -0.00019 -0.00164
F29 -0.00102 -0.00100 -0.00061
F30 -0.00017 -0.00074 0.00063
F31 0.00023 -0.00060 -0.00095
F32 -0.00040 0.00147 0.00128
F33 0.00179 0.00170 0.00080
F34 0.00404 0.00286 -0.00354
F35 0.00081 -0.00224 -0.00153
F36 -0.00447 0.00204 -0.00083
Ti1 0.00172 0.00296 -0.00670
Ti2 0.00004 -0.00670 -0.00920
Ti3 0.00182 -0.00078 0.00688
Ti4 -0.00445 -0.00143 -0.00235
Ti5 0.00013 0.00206 0.00713
Ti6 0.00290 0.00072 0.00582
Co1 0.00644 0.01256 -0.02012
Sb1 0.11564 0.04556 -0.07022
Yb1 -0.00456 0.00661 0.00452
Au1 -0.00224 -0.00300 0.00443

F11 moved by -0.01500 -0.00004 -0.00008
F1 0.00046 -0.00359 0.00059
F2 0.00143 -0.00020 -0.00003
F3 0.00144 0.00028 -0.00033
F4 0.00156 0.00506 0.00341
F5 0.00044 -0.00031 0.00083
F6 -0.00221 0.00106 0.00307
F7 -0.04383 0.00436 -0.01189
F8 -0.00128 -0.00277 -0.00152
F9 -0.00971 0.00716 0.00861
F10 0.00291 0.00921 -0.01078
F11 0.20365 0.06719 -0.09734
F12 -0.01452 -0.00798 0.00737
F13 0.00043 0.00036 0.00001
F14 0.00314 0.00144 0.00282
F15 0.00020 -0.00217 -0.00062
F16 0.00015 -0.00078 0.00488
F17 -0.00176 -0.00404 0.00456
F18 -0.00627 0.00005 -0.00081
F19 0.00064 0.00919 0.00295
F20 0.00070 -0.00165 0.00047
F21 -0.00150 -0.00672 0.00529
F22 -0.00692 -0.01098 -0.00298
F23 0.00480 -0.00017 0.00197
F24 -0.00164 0.00018 -0.00015
F25 -0.00074 0.00190 -0.00059
F26 0.00514 -0.00146 0.00530
F27 0.00033 0.00064 0.00085
F28 0.00146 0.00135 -0.00109
F29 -0.00073 -0.00191 0.00103
F30 -0.00193 -0.00216 0.00044
F31 0.00045 -0.00036 0.00015
F32 0.00114 0.00212 0.00530
F33 -0.00052 -0.00263 -0.00160
F34 0.00610 0.00431 -0.00663
F35 0.00018 -0.00112 0.00027
F36 -0.00345 0.00256 -0.00281
Ti1 0.00236 0.00922 -0.00297
Ti2 0.00590 0.00489 -0.00048
Ti3 0.00037 -0.00118 -0.00756
Ti4 -0.00085 -0.00466 -0.00291
Ti5 -0.00656 -0.00807 0.00312
Ti6 0.00191 0.00247 -0.00248
Co1 -0.00808 -0.01113 0.02167
Sb1 -0.12827 -0.06250 0.07175
Yb1 -0.00487 0.00395 -0.00080
Au1 -0.00160 -0.00044 -0.00030

F11 moved by -0.00138 0.01494 -0.00001
F1 -0.00031 -0.00058 -0.00207
F2 0.00097 0.00188 -0.00060
F3 0.00104 0.00004 0.00005
F4 0.00407 0.00963 0.00910
F5 -0.00268 0.00445 0.00338
F6 -0.00147 0.00074 0.00108
F7 0.00476 -0.00716 0.00733
F8 0.00109 -0.00017 -0.01333
F9 0.00910 0.03755 0.00522
F10 0.01424 0.00703 -0.01060
F11 -0.05952 -0.07830 0.04002
F12 -0.00786 -0.01933 0.00249
F13 0.00098 0.00160 0.00024
F14 0.00244 0.00074 0.00219
F15 0.00063 -0.00243 -0.00184
F16 0.00038 0.00089 0.00350
F17 -0.00183 -0.00247 0.00347
F18 -0.00407 0.00024 -0.00401
F19 -0.00220 0.00027 -0.00084
F20 0.00025 -0.00203 -0.00096
F21 -0.00146 -0.00376 0.00426
F22 0.00346 0.00333 -0.00074
F23 0.00650 -0.00140 -0.00149
F24 -0.00179 -0.00030 0.00242
F25 -0.00045 0.00143 -0.00083
F26 -0.00324 0.00009 -0.00646
F27 0.00121 -0.00044 0.00077
F28 0.00172 -0.00112 -0.00112
F29 -0.00105 -0.00121 -0.00049
F30 -0.00023 -0.00020 0.00033
F31 0.00017 -0.00070 -0.00063
F32 -0.00021 0.00149 0.00183
F33 0.00267 0.00334 0.00121
F34 0.00431 0.00326 -0.00344
F35 0.00026 -0.00182 -0.00007
F36 -0.00859 0.00997 -0.00221
Ti1 0.00139 -0.00286 -0.00439
Ti2 0.00508 -0.01199 -0.00622
Ti3 0.00173 0.00074 0.00549
Ti4 -0.00308 -0.00647 -0.00614
Ti5 -0.00267 -0.00175 0.00178
Ti6 0.00263 0.00186 0.00496
Co1 0.00561 0.00970 -0.01242
Sb1 0.03334 0.04351 -0.02566
Yb1 -0.00480 0.00609 0.00119
Au1 -0.00247 -0.00339 0.00427

F11 moved by 0.00138 -0.01494 0.00001
F1 0.00034 -0.00291 0.00026
F2 0.00189 -0.00187 0.00062
F3 0.00209 0.00031 -0.00152
F4 0.00099 0.00287 0.00142
F5 0.00159 -0.00190 0.00039
F6 -0.00230 0.00127 0.00324
F7 -0.00303 0.00856 -0.00057
F8 -0.00449 0.00019 0.00005
F9 -0.02149 0.00081 0.01100
F10 0.02019 0.00708 -0.00351
F11 0.04118 0.06812 -0.03606
F12 0.01152 -0.01277 -0.01345
F13 -0.00017 -0.00115 -0.00070
F14 0.00198 0.00081 0.00135
F15 0.00026 -0.00230 -0.00085
F16 0.00026 -0.00134 0.00606
F17 -0.00211 -0.00422 0.00513
F18 -0.00595 0.00021 -0.00136
F19 -0.00012 0.00354 -0.00561
F20 0.00049 -0.00114 -0.00012
F21 -0.00153 -0.00933 0.00717
F22 -0.00471 -0.00814 -0.00164
F23 0.00497 0.00016 0.00064
F24 -0.00109 -0.00114 -0.00002
F25 -0.00013 0.00105 -0.00137
F26 0.00313 -0.00054 0.00553
F27 0.00024 0.00022 -0.00080
F28 0.00091 0.00228 -0.00161
F29 -0.00069 -0.00169 0.00091
F30 -0.00187 -0.00270 0.00076
F31 0.00051 -0.00026 -0.00017
F32 0.00095 0.00210 0.00475
F33 -0.00139 -0.00425 -0.00201
F34 0.00584 0.00392 -0.00675
F35 0.00074 -0.00155 -0.00119
F36 0.00050 -0.00508 -0.00146
Ti1 0.00268 0.01503 -0.00532
Ti2 0.00100 0.01015 -0.00348
Ti3 0.00050 -0.00268 -0.00616
Ti4 -0.00226 0.00042 0.00086
Ti5 -0.00376 -0.00427 0.00849
Ti6 0.00217 0.00133 -0.00159
Co1 -0.00802 -0.00912 0.01551
Sb1 -0.03578 -0.05450 0.02083
Yb1 -0.00462 0.00447 0.00255
Au1 -0.00136 -0.00006 -0.00015

F11 moved by -0.00214 -0.00603 0.01356
F1 0.00100 -0.00594 0.00253
F2 0.00127 -0.00007 -0.00031
F3 0.00099 0.00037 0.00056
F4 0.00336 0.00993 0.00680
F5 0.00175 -0.00206 -0.00040
F6 -0.00275 0.00124 0.00459
F7 -0.01068 0.00995 -0.01188
F8 -0.00895 -0.00824 0.00849
F9 -0.01418 0.00546 0.00250
F10 0.01759 0.00386 -0.00574
F11 0.13818 0.08007 -0.15172
F12 -0.01279 -0.00544 -0.00117
F13 0.00086 0.00117 0.00053
F14 0.00413 0.00223 0.00407
F15 -0.00021 -0.00181 0.00039
F16 0.00018 -0.00124 0.00499
F17 -0.00167 -0.00487 0.00452
F18 -0.00787 -0.00018 0.00149
F19 0.00126 0.01509 0.00757
F20 0.00093 -0.00165 0.00180
F21 -0.00152 -0.00783 0.00508
F22 -0.00851 -0.01417 -0.00492
F23 0.00213 -0.00087 0.00281
F24 -0.00080 0.00050 -0.00208
F25 -0.00133 0.00269 0.00009
F26 0.00836 -0.00334 0.01361
F27 0.00076 0.00065 0.00139
F28 0.00131 0.00202 -0.00040
F29 -0.00059 -0.00242 0.00196
F30 -0.00235 -0.00295 0.00004
F31 0.00076 -0.00001 0.00080
F32 0.00206 0.00237 0.00765
F33 -0.00181 -0.00454 -0.00287
F34 0.00649 0.00489 -0.00728
F35 -0.00028 -0.00051 0.00137
F36 -0.00084 -0.00271 -0.00327
Ti1 0.00283 0.01365 -0.00049
Ti2 0.00431 0.01088 0.00274
Ti3 -0.00007 -0.00045 -0.01681
Ti4 -0.00291 -0.00843 -0.00443
Ti5 -0.00808 -0.01298 0.00005
Ti6 0.00139 0.00317 -0.00829
Co1 -0.02661 -0.02258 0.05921
Sb1 -0.08110 -0.05816 0.08122
Yb1 -0.00465 0.00218 -0.00377
Au1 -0.00133 0.00110 -0.00296

F11 moved by 0.00214 0.00603 -0.01356
F1 -0.00097 0.00249 -0.00436
F2 0.00158 0.00009 0.00033
F3 0.00216 -0.00001 -0.00206
F4 0.00164 0.00248 0.00358
F5 -0.00285 0.00462 0.00418
F6 -0.00102 0.00078 -0.00027
F7 0.01270 -0.00866 0.01885
F8 0.00531 0.00794 -0.02130
F9 0.00233 0.03348 0.01344
F10 0.01681 0.01022 -0.00844
F11 -0.15407 -0.08959 0.15925
F12 0.01645 -0.02643 -0.00996
F13 -0.00007 -0.00075 -0.00101
F14 0.00028 -0.00070 -0.00054
F15 0.00110 -0.00292 -0.00308
F16 0.00046 0.00079 0.00459
F17 -0.00224 -0.00183 0.00403
F18 -0.00212 0.00064 -0.00690
F19 -0.00362 -0.01150 -0.01412
F20 -0.00020 -0.00150 -0.00290
F21 -0.00146 -0.00520 0.00633
F22 0.00732 0.00948 0.00264
F23 0.00937 -0.00036 -0.00365
F24 -0.00209 -0.00193 0.00449
F25 0.00077 -0.00023 -0.00229
F26 -0.00862 0.00297 -0.01476
F27 0.00067 -0.00086 -0.00144
F28 0.00132 -0.00089 -0.00232
F29 -0.00115 -0.00048 -0.00154
F30 0.00025 0.00006 0.00103
F31 -0.00007 -0.00094 -0.00161
F32 -0.00134 0.00122 -0.00113
F33 0.00310 0.00365 0.00209
F34 0.00363 0.00227 -0.00287
F35 0.00128 -0.00287 -0.00264
F36 -0.00714 0.00739 -0.00034
Ti1 0.00123 -0.00155 -0.00915
Ti2 0.00166 -0.01276 -0.01250
Ti3 0.00234 -0.00146 0.01629
Ti4 -0.00238 0.00245 -0.00075
Ti5 0.00171 0.00705 0.01021
Ti6 0.00340 -0.00001 0.01168
Co1 0.02823 0.02565 -0.06219
Sb1 0.07164 0.04386 -0.08349
Yb1 -0.00479 0.00837 0.00753
Au1 -0.00251 -0.00451 0.00712

F12 moved by 0.01500 0.00004 0.00008
F1 0.00003 -0.00167 -0.00093
F2 0.00169 -0.00066 0.00026
F3 0.00195 0.00022 -0.00142
F4 0.01618 0.00257 0.00278
F5 -0.00055 0.00118 0.00201
F6 -0.00182 0.00104 0.00194
F7 -0.00105 0.00404 0.00958
F8 -0.00102 -0.01256 -0.00257
F9 -0.00701 0.01853 0.00761
F10 0.01934 0.02274 -0.00609
F11 0.00685 -0.01355 -0.01508
F12 -0.05731 0.04272 0.01917
F13 0.00021 -0.00052 -0.00062
F14 0.00203 0.00069 0.00150
F15 0.00040 -0.00225 -0.00130
F16 0.00017 -0.00032 0.00497
F17 -0.00150 -0.00372 0.00390
F18 -0.00495 0.00019 -0.00281
F19 -0.00128 0.00113 -0.00405
F20 0.00072 -0.00142 -0.00038
F21 -0.00141 -0.00638 0.00603
F22 0.00003 -0.00353 0.00074
F23 0.00578 -0.00060 -0.00042
F24 -0.00123 -0.00446 0.00127
F25 -0.00020 0.00114 -0.00121
F26 -0.00054 -0.00004 -0.00112
F27 0.00030 -0.00079 -0.00186
F28 0.00125 0.00051 -0.00140
F29 -0.00064 -0.00151 0.00062
F30 -0.00118 -0.00133 0.00052
F31 0.00050 -0.00024 -0.00046
F32 0.00031 0.00171 0.00310
F33 0.00056 -0.00056 -0.00028
F34 0.00505 0.00353 -0.00517
F35 0.00059 -0.00177 -0.00095
F36 -0.00477 0.00501 -0.00347
Ti1 0.00144 0.00615 -0.00501
Ti2 0.00557 0.00012 -0.00639
Ti3 0.00146 -0.00082 0.00023
Ti4 -0.00365 0.00013 -0.00025
Ti5 -0.00293 -0.00240 0.00599
Ti6 0.00134 0.00110 0.00160
Co1 -0.00518 -0.00163 0.00349
Sb1 0.03054 -0.05569 -0.01845
Yb1 -0.00433 0.00463 0.00237
Au1 -0.00168 -0.00067 0.00208

F12 moved by -0.01500 -0.00004 -0.00008
F1 0.00001 -0.00182 -0.00088
F2 0.00114 0.00071 -0.00027
F3 0.00118 0.00014 -0.00003
F4 -0.01138 0.01025 0.00789
F5 -0.00053 0.00137 0.00175
F6 -0.00195 0.00098 0.00238
F7 0.00274 -0.00265 -0.00275
F8 -0.00243 0.01242 -0.01072
F9 -0.00487 0.02057 0.00858
F10 0.01495 -0.00890 -0.00806
F11 -0.02567 0.00286 0.01931
F12 0.06206 -0.07616 -0.03062
F13 0.00061 0.00101 0.00018
F14 0.00240 0.00085 0.00206
F15 0.00050 -0.00249 -0.00139
F16 0.00047 -0.00013 0.00459
F17 -0.00243 -0.00297 0.00468
F18 -0.00507 0.00027 -0.00256
F19 -0.00106 0.00266 -0.00238
F20 0.00002 -0.00175 -0.00070
F21 -0.00158 -0.00669 0.00539
F22 -0.00134 -0.00131 -0.00315
F23 0.00569 -0.00063 -0.00042
F24 -0.00162 0.00306 0.00108
F25 -0.00038 0.00133 -0.00098
F26 0.00044 -0.00040 0.00021
F27 0.00117 0.00055 0.00187
F28 0.00137 0.00065 -0.00132
F29 -0.00110 -0.00139 -0.00020
F30 -0.00091 -0.00157 0.00056
F31 0.00018 -0.00072 -0.00034
F32 0.00044 0.00189 0.00348
F33 0.00071 -0.00036 -0.00052
F34 0.00509 0.00364 -0.00501
F35 0.00041 -0.00160 -0.00030
F36 -0.00322 -0.00034 -0.00020
Ti1 0.00264 0.00596 -0.00465
Ti2 0.00045 -0.00194 -0.00325
Ti3 0.00077 -0.00113 -0.00091
Ti4 -0.00171 -0.00631 -0.00507
Ti5 -0.00348 -0.00361 0.00426
Ti6 0.00345 0.00212 0.00177
Co1 0.00274 0.00253 -0.00055
Sb1 -0.03357 0.04589 0.01384
Yb1 -0.00510 0.00595 0.00134
Au1 -0.00217 -0.00280 0.00204

F12 moved by -0.00138 0.01494 -0.00001
F1 -0.00006 -0.00193 -0.00127
F2 -0.00008 0.00466 -0.00171
F3 -0.00009 0.00031 0.00216
F4 -0.00100 0.01123 0.00986
F5 -0.00279 0.00462 0.00259
F6 -0.00099 0.00004 -0.00019
F7 0.00471 -0.00173 0.01258
F8 -0.00981 0.01431 -0.01391
F9 -0.00764 0.02450 0.01176
F10 0.02522 0.02088 -0.00573
F11 -0.01887 -0.00834 0.01237
F12 0.06582 -0.38206 -0.11259
F13 0.00236 0.00533 0.00206
F14 0.00355 0.00104 0.00362
F15 0.00131 -0.00395 -0.00199
F16 0.00026 0.00095 0.00218
F17 -0.00230 -0.00102 0.00451
F18 -0.00516 0.00038 -0.00236
F19 -0.00012 0.00381 -0.00113
F20 0.00123 -0.00438 -0.00067
F21 -0.00133 -0.00300 0.00452
F22 -0.00317 -0.00387 -0.00531
F23 0.00533 -0.00127 0.00027
F24 -0.00688 0.01660 0.00108
F25 -0.00056 0.00187 -0.00075
F26 0.00031 -0.00102 0.00003
F27 0.00053 0.00098 0.00763
F28 0.00127 0.00054 -0.00079
F29 -0.00121 -0.00127 -0.00101
F30 -0.00031 0.00090 0.00093
F31 -0.00033 -0.00188 -0.00030
F32 0.00048 0.00213 0.00376
F33 0.00277 0.00309 0.00044
F34 0.00470 0.00377 -0.00412
F35 -0.00003 -0.00144 0.00065
F36 -0.00379 0.00778 -0.00716
Ti1 0.00137 -0.00769 -0.00511
Ti2 0.00657 -0.01214 0.00488
Ti3 0.00139 -0.00045 -0.00166
Ti4 0.00246 -0.01703 -0.01479
Ti5 -0.00336 -0.00543 0.00011
Ti6 0.00222 0.00673 0.00638
Co1 -0.00136 0.00784 -0.00169
Sb1 -0.05182 0.31293 0.09016
Yb1 -0.00760 0.00927 -0.00329
Au1 -0.00314 -0.00659 0.00302

F12 moved by 0.00138 -0.01494 0.00001
F1 0.00011 -0.00162 -0.00052
F2 0.00293 -0.00466 0.00172
F3 0.00338 0.00041 -0.00388
F4 0.00586 0.00113 0.00056
F5 0.00171 -0.00208 0.00116
F6 -0.00276 0.00196 0.00452
F7 -0.00320 0.00330 -0.00598
F8 0.00678 -0.01475 0.00095
F9 -0.00424 0.01463 0.00442
F10 0.00862 -0.00719 -0.00840
F11 -0.00014 -0.00183 -0.00782
F12 -0.06689 0.37596 0.11212
F13 -0.00156 -0.00488 -0.00251
F14 0.00118 0.00034 0.00019
F15 -0.00025 -0.00138 -0.00074
F16 0.00038 -0.00140 0.00739
F17 -0.00162 -0.00569 0.00407
F18 -0.00487 0.00006 -0.00299
F19 -0.00224 -0.00002 -0.00533
F20 -0.00021 0.00105 -0.00056
F21 -0.00165 -0.01006 0.00689
F22 0.00181 -0.00101 0.00292
F23 0.00614 0.00005 -0.00110
F24 0.00376 -0.01719 0.00134
F25 0.00026 0.00069 -0.00186
F26 -0.00042 0.00056 -0.00092
F27 0.00104 -0.00156 -0.00722
F28 0.00137 0.00058 -0.00193
F29 -0.00053 -0.00164 0.00144
F30 -0.00179 -0.00380 0.00015
F31 0.00142 0.00117 -0.00033
F32 0.00026 0.00145 0.00283
F33 -0.00150 -0.00401 -0.00125
F34 0.00547 0.00340 -0.00609
F35 0.00111 -0.00211 -0.00239
F36 -0.00411 -0.00307 0.00340
Ti1 0.00271 0.01986 -0.00452
Ti2 -0.00054 0.01034 -0.01450
Ti3 0.00086 -0.00141 0.00093
Ti4 -0.00771 0.01106 0.00948
Ti5 -0.00312 -0.00055 0.01022
Ti6 0.00246 -0.00349 -0.00294
Co1 -0.00103 -0.00697 0.00458
Sb1 0.05500 -0.35080 -0.10599
Yb1 -0.00348 0.00199 0.00750
Au1 -0.00069 0.00318 0.00107

F12 moved by -0.00214 -0.00603 0.01356
F1 0.00039 -0.00355 0.00072
F2 0.00116 0.00046 -0.00084
F3 0.00189 0.00066 -0.00105
F4 0.00031 0.00844 0.00404
F5 0.00097 -0.00072 0.00058
F6 -0.00229 0.00083 0.00337
F7 0.00471 0.01110 0.01316
F8 0.00651 -0.01519 -0.00719
F9 -0.00548 0.01957 0.00538
F10 0.01265 -0.00292 -0.01399
F11 -0.02019 0.00370 0.00672
F12 0.00911 0.02504 -0.03801
F13 0.00039 0.00035 -0.00051
F14 0.00303 0.00144 0.00287
F15 0.00001 -0.00205 -0.00018
F16 0.00032 -0.00104 0.00616
F17 -0.00130 -0.00447 0.00317
F18 -0.00593 0.00001 -0.00133
F19 -0.00024 0.00377 -0.00166
F20 0.00067 -0.00182 0.00089
F21 -0.00156 -0.00693 0.00497
F22 -0.00005 -0.00571 0.00072
F23 0.00452 -0.00085 0.00147
F24 0.00122 -0.00451 -0.00304
F25 -0.00076 0.00172 -0.00030
F26 0.00089 -0.00021 0.00183
F27 -0.00142 0.00401 0.00274
F28 0.00118 0.00077 -0.00080
F29 -0.00115 -0.00234 0.00080
F30 -0.00165 -0.00226 -0.00034
F31 0.00041 -0.00032 0.00048
F32 0.00083 0.00187 0.00458
F33 -0.00077 -0.00259 -0.00176
F34 0.00493 0.00362 -0.00482
F35 0.00003 -0.00114 0.00041
F36 -0.00412 -0.00486 0.00231
Ti1 0.00243 0.00988 -0.00044
Ti2 0.00045 0.00883 -0.00413
Ti3 0.00179 -0.00010 -0.00590
Ti4 -0.00272 -0.00732 0.00251
Ti5 -0.00349 -0.00528 0.00201
Ti6 0.00279 0.00333 -0.00425
Co1 -0.00285 0.00090 -0.00343
Sb1 -0.00070 -0.03714 0.02302
Yb1 -0.00516 0.00282 -0.00193
Au1 -0.00170 0.00020 0.00106

F12 moved by 0.00214 0.00603 -0.01356
F1 -0.00035 0.00005 -0.00253
F2 0.00168 -0.00043 0.00085
F3 0.00125 -0.00030 -0.00042
F4 0.00470 0.00400 0.00637
F5 -0.00206 0.00328 0.00319
F6 -0.00148 0.00118 0.00096
F7 -0.00319 -0.00996 -0.00655
F8 -0.00968 0.01490 -0.00620
F9 -0.00640 0.01952 0.01081
F10 0.02158 0.01694 -0.00029
F11 0.00111 -0.01425 -0.00197
F12 -0.00525 -0.05941 0.02693
F13 0.00042 0.00012 0.00006
F14 0.00139 0.00010 0.00068
F15 0.00087 -0.00267 -0.00251
F16 0.00031 0.00059 0.00340
F17 -0.00263 -0.00222 0.00541
F18 -0.00409 0.00044 -0.00404
F19 -0.00210 0.00003 -0.00476
F20 0.00007 -0.00136 -0.00197
F21 -0.00142 -0.00614 0.00646
F22 -0.00132 0.00088 -0.00318
F23 0.00695 -0.00038 -0.00232
F24 -0.00412 0.00314 0.00546
F25 0.00018 0.00075 -0.00189
F26 -0.00099 -0.00023 -0.00274
F27 0.00284 -0.00414 -0.00268
F28 0.00144 0.00039 -0.00192
F29 -0.00060 -0.00057 -0.00038
F30 -0.00044 -0.00062 0.00142
F31 0.00027 -0.00064 -0.00129
F32 -0.00009 0.00173 0.00200
F33 0.00205 0.00168 0.00097
F34 0.00521 0.00356 -0.00536
F35 0.00096 -0.00222 -0.00166
F36 -0.00376 0.00977 -0.00615
Ti1 0.00164 0.00223 -0.00924
Ti2 0.00563 -0.01069 -0.00556
Ti3 0.00044 -0.00184 0.00524
Ti4 -0.00256 0.00123 -0.00778
Ti5 -0.00293 -0.00073 0.00824
Ti6 0.00202 -0.00011 0.00760
Co1 0.00046 0.00002 0.00632
Sb1 -0.00160 0.02829 -0.02763
Yb1 -0.00427 0.00771 0.00564
Au1 -0.00214 -0.00365 0.00307

F13 moved by 0.01500 0.00004 0.00008
F1 -0.00026 -0.00045 -0.00101
F2 0.01686 -0.00472 0.01762
F3 0.01424 0.00964 -0.00739
F4 0.01230 0.01902 0.01473
F5 0.00026 -0.00072 0.00187
F6 -0.00257 0.00301 0.00254
F7 0.00107 0.00087 0.00418
F8 -0.00192 0.00130 -0.00761
F9 -0.00604 0.01998 0.00798
F10 0.01730 0.00790 -0.00725
F11 -0.00963 -0.00461 0.00312
F12 0.00165 -0.01407 -0.00470
F13 -0.06007 -0.07232 -0.03092
F14 0.00122 0.00051 0.00018
F15 -0.00021 -0.00027 -0.00086
F16 0.00024 -0.00060 0.00615
F17 0.00766 -0.00480 -0.00880
F18 -0.01173 -0.00047 0.00908
F19 -0.00129 0.00137 -0.00319
F20 -0.00075 0.00214 -0.00216
F21 -0.00143 -0.00689 0.00590
F22 -0.00049 -0.00197 -0.00019
F23 0.00431 -0.00073 0.00155
F24 -0.00700 -0.00434 0.00268
F25 0.00008 0.00085 -0.00155
F26 0.00072 -0.00018 0.00203
F27 -0.00604 -0.00013 -0.00366
F28 0.00168 -0.00191 -0.00069
F29 -0.00109 0.00235 -0.00089
F30 -0.00326 -0.00404 -0.00071
F31 0.00204 0.00190 -0.00049
F32 0.00337 -0.00003 0.00441
F33 0.00008 -0.00226 -0.00041
F34 0.00498 0.00333 -0.00505
F35 0.00071 -0.00362 0.00002
F36 -0.00346 0.00205 -0.00089
Ti1 -0.00148 0.01871 -0.00330
Ti2 0.00268 0.00124 -0.00994
Ti3 0.00628 0.00037 -0.00660
Ti4 0.01233 0.01400 0.00105
Ti5 -0.00279 -0.00033 0.00596
Ti6 -0.00070 -0.00828 0.00173
Co1 -0.00140 0.00039 -0.00143
Sb1 -0.00094 -0.01053 -0.00311
Yb1 -0.00604 0.00100 0.00825
Au1 0.01858 0.03637 0.01182

F13 moved by -0.01500 -0.00004 -0.00008
F1 0.00030 -0.00304 -0.00079
F2 -0.01433 0.00470 -0.01809
F3 -0.01131 -0.00957 0.00600
F4 -0.00746 -0.00658 -0.00431
F5 -0.00132 0.00325 0.00189
F6 -0.00118 -0.00100 0.00179
F7 0.00052 0.00050 0.00258
F8 -0.00147 -0.00130 -0.00576
F9 -0.00582 0.01907 0.00818
F10 0.01700 0.00618 -0.00692
F11 -0.00957 -0.00578 0.00157
F12 0.00209 -0.01802 -0.00634
F13 0.06165 0.07289 0.03115
F14 0.00321 0.00104 0.00337
F15 0.00109 -0.00445 -0.00182
F16 0.00040 0.00014 0.00343
F17 -0.01157 -0.00189 0.01735
F18 0.00172 0.00090 -0.01449
F19 -0.00106 0.00241 -0.00325
F20 0.00149 -0.00530 0.00107
F21 -0.00155 -0.00618 0.00552
F22 -0.00081 -0.00289 -0.00217
F23 0.00716 -0.00050 -0.00240
F24 0.00410 0.00302 -0.00010
F25 -0.00066 0.00162 -0.00064
F26 -0.00082 -0.00025 -0.00294
F27 0.00746 0.00016 0.00363
F28 0.00094 0.00307 -0.00203
F29 -0.00069 -0.00511 0.00138
F30 0.00125 0.00111 0.00187
F31 -0.00134 -0.00285 -0.00032
F32 -0.00265 0.00364 0.00221
F33 0.00118 0.00133 -0.00040
F34 0.00517 0.00384 -0.00513
F35 0.00026 0.00026 -0.00128
F36 -0.00452 0.00261 -0.00276
Ti1 0.00548 -0.00662 -0.00634
Ti2 0.00336 -0.00301 0.00020
Ti3 -0.00408 -0.00231 0.00593
Ti4 -0.01777 -0.02147 -0.00703
Ti5 -0.00363 -0.00567 0.00433
Ti6 0.00545 0.01144 0.00161
Co1 -0.00100 0.00048 0.00435
Sb1 -0.00099 -0.00087 -0.00200
Yb1 -0.00334 0.00955 -0.00452
Au1 -0.02227 -0.03856 -0.00751

F13 moved by -0.00138 0.01494 -0.00001
F1 -0.00063 0.00169 -0.00134
F2 0.00917 -0.01659 0.00890
F3 0.01505 0.00672 -0.01020
F4 0.01421 0.03208 0.02269
F5 0.00280 -0.00423 0.00061
F6 -0.00502 0.00690 0.00394
F7 0.00132 0.00125 0.00499
F8 -0.00216 0.00308 -0.00853
F9 -0.00607 0.02095 0.00778
F10 0.01761 0.00937 -0.00739
F11 -0.00974 -0.00389 0.00391
F12 0.00111 -0.01121 -0.00337
F13 -0.06620 -0.19288 -0.04891
F14 0.00023 -0.00005 -0.00169
F15 -0.00147 0.00232 -0.00044
F16 0.00029 -0.00137 0.00823
F17 0.01353 -0.00647 -0.01763
F18 -0.01672 0.00023 0.02213
F19 -0.00158 0.00023 -0.00385
F20 -0.00220 0.00640 -0.00379
F21 -0.00166 -0.00589 0.00415
F22 -0.00011 -0.00128 0.00146
F23 0.00253 -0.00083 0.00416
F24 -0.00780 -0.00105 0.02653
F25 0.00062 0.00096 -0.00266
F26 0.00179 -0.00010 0.00528
F27 -0.00836 0.03151 -0.00874
F28 0.00254 -0.00563 0.00032
F29 0.00795 0.00330 -0.00132
F30 -0.00969 -0.00050 -0.01380
F31 0.00500 0.00597 -0.00092
F32 0.00268 0.00122 0.00927
F33 -0.00284 -0.00550 -0.00175
F34 0.00543 0.00359 -0.00592
F35 0.00126 -0.00322 -0.00548
F36 -0.00345 0.00173 0.00016
Ti1 0.00252 0.02618 0.00743
Ti2 0.00294 0.00684 -0.01988
Ti3 0.01074 0.00047 -0.01787
Ti4 0.00605 0.03762 -0.00132
Ti5 -0.00489 0.00254 0.01070
Ti6 -0.00231 -0.02127 0.00113
Co1 -0.00167 0.00046 -0.00447
Sb1 -0.00085 -0.01774 -0.00403
Yb1 -0.00189 -0.00634 0.01755
Au1 0.03002 0.09243 0.02405

F13 moved by 0.00138 -0.01494 0.00001
F1 0.00067 -0.00521 -0.00045
F2 -0.00621 0.01683 -0.00872
F3 -0.01214 -0.00630 0.00888
F4 -0.00936 -0.02031 -0.01256
F5 -0.00389 0.00678 0.00316
F6 0.00123 -0.00488 0.00039
F7 0.00027 0.00011 0.00175
F8 -0.00123 -0.00310 -0.00484
F9 -0.00579 0.01807 0.00838
F10 0.01669 0.00469 -0.00678
F11 -0.00946 -0.00651 0.00077
F12 0.00264 -0.02091 -0.00770
F13 0.06575 0.19128 0.04979
F14 0.00422 0.00162 0.00525
F15 0.00235 -0.00705 -0.00223
F16 0.00035 0.00093 0.00134
F17 -0.01730 -0.00025 0.02601
F18 0.00659 0.00016 -0.02719
F19 -0.00077 0.00354 -0.00261
F20 0.00294 -0.00958 0.00274
F21 -0.00133 -0.00720 0.00730
F22 -0.00118 -0.00356 -0.00383
F23 0.00894 -0.00040 -0.00500
F24 0.00503 -0.00019 -0.02433
F25 -0.00121 0.00153 0.00047
F26 -0.00190 -0.00034 -0.00620
F27 0.01013 -0.03299 0.00895
F28 0.00008 0.00677 -0.00306
F29 -0.00959 -0.00632 0.00173
F30 0.00764 -0.00236 0.01481
F31 -0.00431 -0.00694 0.00014
F32 -0.00196 0.00232 -0.00277
F33 0.00413 0.00459 0.00097
F34 0.00472 0.00359 -0.00427
F35 -0.00028 -0.00007 0.00418
F36 -0.00454 0.00295 -0.00381
Ti1 0.00145 -0.01392 -0.01726
Ti2 0.00308 -0.00873 0.01019
Ti3 -0.00845 -0.00230 0.01731
Ti4 -0.01436 -0.04810 -0.00672
Ti5 -0.00155 -0.00859 -0.00035
Ti6 0.00712 0.02453 0.00217
Co1 -0.00072 0.00042 0.00743
Sb1 -0.00108 0.00644 -0.00101
Yb1 -0.00758 0.01679 -0.01397
Au1 -0.02982 -0.08783 -0.01836

F13 moved by -0.00214 -0.00603 0.01356
F1 0.00000 -0.00159 -0.00084
F2 0.00703 0.00521 0.00199
F3 -0.00383 -0.00546 -0.00264
F4 0.00009 0.00157 0.00501
F5 -0.00124 0.00232 0.00294
F6 -0.00095 -0.00042 0.00112
F7 0.00094 0.00053 0.00379
F8 -0.00174 -0.00066 -0.00677
F9 -0.00591 0.01882 0.00833
F10 0.01703 0.00638 -0.00712
F11 -0.00976 -0.00542 0.00249
F12 0.00185 -0.01631 -0.00598
F13 0.01021 0.04317 -0.03580
F14 0.00260 0.00059 0.00289
F15 0.00095 -0.00360 -0.00140
F16 0.00028 -0.00045 0.00630
F17 -0.00546 -0.00431 0.00830
F18 -0.00208 0.00362 -0.00660
F19 -0.00074 0.00280 -0.00202
F20 0.00099 -0.00317 -0.00038
F21 -0.00137 -0.00792 0.00750
F22 -0.00001 -0.00120 -0.00048
F23 0.00552 -0.00032 0.00000
F24 -0.00105 0.00991 0.01296
F25 -0.00040 0.00045 -0.00007
F26 0.00035 0.00010 0.00015
F27 0.00205 -0.01178 -0.00321
F28 0.00111 0.00178 -0.00097
F29 -0.00007 0.00305 -0.00076
F30 0.00477 -0.00662 0.00945
F31 -0.00065 -0.00187 -0.00039
F32 -0.00058 0.00339 0.00423
F33 0.00163 0.00051 0.00084
F34 0.00425 0.00270 -0.00354
F35 0.00121 -0.00447 0.00482
F36 -0.00451 0.00295 -0.00156
Ti1 -0.00112 0.00546 -0.01103
Ti2 0.00339 -0.00292 -0.00971
Ti3 -0.00011 -0.00438 -0.00267
Ti4 -0.00027 -0.00465 0.01734
Ti5 -0.00172 -0.00190 -0.00173
Ti6 0.00266 0.00563 0.00279
Co1 -0.00142 -0.00054 0.00029
Sb1 -0.00077 -0.00323 -0.00268
Yb1 -0.00588 0.01071 -0.00073
Au1 -0.01721 -0.03847 0.00558

F13 moved by 0.00214 0.00603 -0.01356
F1 0.00003 -0.00189 -0.00097
F2 -0.00420 -0.00528 -0.00191
F3 0.00690 0.00575 0.00106
F4 0.00501 0.01103 0.00563
F5 0.00018 0.00020 0.00082
F6 -0.00282 0.00244 0.00321
F7 0.00066 0.00084 0.00298
F8 -0.00166 0.00066 -0.00660
F9 -0.00594 0.02024 0.00784
F10 0.01727 0.00771 -0.00705
F11 -0.00944 -0.00497 0.00221
F12 0.00190 -0.01577 -0.00506
F13 -0.00960 -0.04311 0.03488
F14 0.00182 0.00095 0.00064
F15 -0.00007 -0.00112 -0.00129
F16 0.00036 -0.00001 0.00329
F17 0.00152 -0.00238 0.00031
F18 -0.00791 -0.00310 0.00120
F19 -0.00160 0.00099 -0.00440
F20 -0.00026 0.00002 -0.00071
F21 -0.00161 -0.00516 0.00393
F22 -0.00129 -0.00366 -0.00188
F23 0.00595 -0.00090 -0.00084
F24 -0.00183 -0.01161 -0.01076
F25 -0.00017 0.00200 -0.00213
F26 -0.00044 -0.00053 -0.00105
F27 -0.00059 0.01146 0.00305
F28 0.00152 -0.00062 -0.00175
F29 -0.00165 -0.00591 0.00128
F30 -0.00706 0.00399 -0.00869
F31 0.00134 0.00092 -0.00041
F32 0.00130 0.00023 0.00235
F33 -0.00038 -0.00145 -0.00164
F34 0.00589 0.00446 -0.00663
F35 -0.00015 0.00100 -0.00593
F36 -0.00346 0.00171 -0.00208
Ti1 0.00526 0.00681 0.00136
Ti2 0.00264 0.00116 -0.00002
Ti3 0.00234 0.00240 0.00196
Ti4 -0.00477 -0.00085 -0.02229
Ti5 -0.00467 -0.00406 0.01195
Ti6 0.00213 -0.00249 0.00057
Co1 -0.00097 0.00140 0.00261
Sb1 -0.00117 -0.00822 -0.00245
Yb1 -0.00356 -0.00015 0.00453
Au1 0.01334 0.03486 -0.00106

F14 moved by 0.01500 0.00004 0.00008
F1 -0.00099 0.00275 -0.00349
F2 0.00237 -0.00302 0.00247
F3 -0.00225 -0.00498 0.01361
F4 0.00261 0.00695 0.00671
F5 -0.00057 0.00094 0.00259
F6 -0.00308 0.00307 0.00346
F7 0.00174 0.00088 0.00561
F8 -0.00136 0.00021 -0.00497
F9 -0.00617 0.02019 0.00977
F10 0.01689 0.00720 -0.00600
F11 -0.01053 -0.00505 0.00443
F12 0.00168 -0.01502 -0.00419
F13 -0.00059 -0.00188 -0.00089
F14 -0.13073 -0.05136 -0.08635
F15 -0.00064 0.01058 -0.00023
F16 0.00021 -0.00071 0.00518
F17 -0.00263 -0.00329 0.00560
F18 -0.00382 0.00105 -0.00477
F19 0.01127 0.02358 0.00852
F20 -0.00174 0.00281 0.00077
F21 -0.00148 -0.00837 0.00818
F22 -0.00013 -0.00138 -0.00053
F23 0.00692 0.00077 -0.00200
F24 -0.00283 -0.00156 0.00458
F25 0.02867 -0.00866 -0.00434
F26 -0.00116 0.00112 -0.00195
F27 0.00675 -0.00519 0.00582
F28 -0.00558 0.00857 -0.00374
F29 0.00094 0.00146 0.00108
F30 -0.00060 -0.00160 0.00144
F31 0.00757 0.00386 -0.00244
F32 -0.00036 0.00202 0.00114
F33 0.00073 -0.00089 0.00031
F34 -0.00376 0.00004 0.00292
F35 0.03694 0.00330 -0.01288
F36 -0.00400 0.00244 -0.00139
Ti1 0.00195 0.00951 -0.01059
Ti2 0.00298 -0.00025 -0.00817
Ti3 0.00105 -0.00914 0.00701
Ti4 0.00118 0.00237 -0.01209
Ti5 0.04135 0.00890 0.05113
Ti6 0.00620 -0.01012 0.00032
Co1 -0.00180 -0.00590 -0.00152
Sb1 -0.00038 -0.00763 -0.00993
Yb1 0.00916 0.02399 0.02734
Au1 -0.00190 -0.00257 0.00253

F14 moved by -0.01500 -0.00004 -0.00008
F1 0.00104 -0.00631 0.00171
F2 0.00047 0.00305 -0.00247
F3 0.00559 0.00552 -0.01511
F4 0.00240 0.00552 0.00373
F5 -0.00050 0.00159 0.00117
F6 -0.00068 -0.00107 0.00086
F7 -0.00015 0.00046 0.00116
F8 -0.00203 -0.00022 -0.00841
F9 -0.00569 0.01885 0.00639
F10 0.01740 0.00688 -0.00816
F11 -0.00866 -0.00534 0.00028
F12 0.00207 -0.01708 -0.00686
F13 0.00140 0.00235 0.00044
F14 0.13503 0.05196 0.08815
F15 0.00176 -0.01557 -0.00247
F16 0.00043 0.00026 0.00438
F17 -0.00129 -0.00341 0.00298
F18 -0.00621 -0.00061 -0.00059
F19 -0.01337 -0.01961 -0.01485
F20 0.00263 -0.00604 -0.00189
F21 -0.00150 -0.00471 0.00325
F22 -0.00115 -0.00350 -0.00187
F23 0.00455 -0.00203 0.00111
F24 -0.00005 0.00014 -0.00222
F25 -0.02892 0.01103 0.00244
F26 0.00103 -0.00156 0.00102
F27 -0.00552 0.00496 -0.00592
F28 0.00814 -0.00786 0.00087
F29 -0.00269 -0.00439 -0.00066
F30 -0.00150 -0.00130 -0.00036
F31 -0.00692 -0.00492 0.00175
F32 0.00112 0.00156 0.00546
F33 0.00053 -0.00004 -0.00112
F34 0.01361 0.00700 -0.01332
F35 -0.03546 -0.00612 0.01146
F36 -0.00398 0.00222 -0.00226
Ti1 0.00213 0.00267 0.00094
Ti2 0.00307 -0.00152 -0.00148
Ti3 0.00115 0.00743 -0.00771
Ti4 -0.00645 -0.00850 0.00681
Ti5 -0.04450 -0.01258 -0.03664
Ti6 -0.00143 0.01336 0.00301
Co1 -0.00060 0.00678 0.00444
Sb1 -0.00155 -0.00374 0.00484
Yb1 -0.02273 -0.01469 -0.02585
Au1 -0.00194 -0.00085 0.00159

F14 moved by -0.00138 0.01494 -0.00001
F1 -0.00121 0.00517 -0.00394
F2 0.00180 -0.00079 0.00046
F3 -0.00035 -0.00253 -0.00730
F4 0.00258 0.00581 0.00545
F5 -0.00047 0.00112 0.00190
F6 -0.00336 0.00393 0.00398
F7 0.00125 0.00064 0.00493
F8 -0.00143 0.00007 -0.00539
F9 -0.00602 0.01974 0.00892
F10 0.01697 0.00703 -0.00630
F11 -0.01018 -0.00531 0.00362
F12 0.00181 -0.01572 -0.00473
F13 0.00023 -0.00045 -0.00080
F14 -0.03661 -0.07883 -0.03070
F15 0.00485 0.02006 0.00287
F16 0.00034 0.00012 0.00368
F17 -0.00222 -0.00319 0.00476
F18 -0.00337 0.00149 -0.00500
F19 0.00038 0.00874 -0.00015
F20 0.00031 0.00116 0.00188
F21 -0.00148 -0.00728 0.00661
F22 -0.00012 -0.00136 -0.00072
F23 0.00539 0.00085 -0.00051
F24 -0.00165 -0.00095 0.00174
F25 0.00017 -0.00746 -0.00787
F26 0.00042 0.00197 0.00000
F27 0.00333 -0.00305 0.00386
F28 0.00227 0.03669 0.00931
F29 0.00146 0.00251 0.00157
F30 -0.00088 -0.00140 0.00085
F31 -0.00075 0.00432 0.00114
F32 -0.00043 0.00304 0.00129
F33 0.00059 -0.00066 -0.00031
F34 0.00269 -0.00404 -0.00328
F35 0.01122 -0.00457 -0.00466
F36 -0.00426 0.00269 -0.00167
Ti1 0.00199 0.00712 -0.00652
Ti2 0.00292 -0.00189 -0.00436
Ti3 0.00152 -0.01870 0.00593
Ti4 -0.00462 0.00109 -0.00403
Ti5 0.01472 0.02780 0.02807
Ti6 0.00532 -0.01424 -0.00442
Co1 -0.00172 -0.00216 -0.00127
Sb1 -0.00076 -0.00600 -0.00752
Yb1 -0.00028 0.02177 0.00557
Au1 -0.00229 -0.00436 0.00306

F14 moved by 0.00138 -0.01494 0.00001
F1 0.00127 -0.00872 0.00216
F2 0.00106 0.00078 -0.00044
F3 0.00358 0.00316 0.00565
F4 0.00244 0.00668 0.00499
F5 -0.00060 0.00141 0.00185
F6 -0.00037 -0.00197 0.00031
F7 0.00033 0.00070 0.00182
F8 -0.00197 -0.00007 -0.00801
F9 -0.00583 0.01930 0.00723
F10 0.01733 0.00705 -0.00788
F11 -0.00904 -0.00509 0.00107
F12 0.00194 -0.01637 -0.00632
F13 0.00056 0.00088 0.00033
F14 0.04100 0.08034 0.03398
F15 -0.00406 -0.02625 -0.00571
F16 0.00030 -0.00058 0.00592
F17 -0.00169 -0.00352 0.00380
F18 -0.00663 -0.00105 -0.00038
F19 -0.00282 -0.00512 -0.00640
F20 0.00063 -0.00443 -0.00312
F21 -0.00150 -0.00579 0.00480
F22 -0.00119 -0.00352 -0.00166
F23 0.00606 -0.00210 -0.00033
F24 -0.00123 -0.00047 0.00067
F25 -0.00041 0.01007 0.00533
F26 -0.00048 -0.00240 -0.00088
F27 -0.00178 0.00245 -0.00353
F28 0.00045 -0.03441 -0.01147
F29 -0.00323 -0.00547 -0.00119
F30 -0.00122 -0.00150 0.00022
F31 0.00199 -0.00512 -0.00181
F32 0.00116 0.00053 0.00526
F33 0.00067 -0.00026 -0.00050
F34 0.00740 0.01118 -0.00711
F35 -0.01014 0.00091 0.00293
F36 -0.00372 0.00197 -0.00197
Ti1 0.00208 0.00506 -0.00311
Ti2 0.00313 0.00010 -0.00537
Ti3 0.00070 0.01679 -0.00658
Ti4 -0.00070 -0.00711 -0.00128
Ti5 -0.02080 -0.03410 -0.01744
Ti6 -0.00069 0.01759 0.00802
Co1 -0.00068 0.00313 0.00418
Sb1 -0.00117 -0.00538 0.00247
Yb1 -0.01053 -0.01027 -0.00157
Au1 -0.00153 0.00099 0.00110

F14 moved by -0.00214 -0.00603 0.01356
F1 -0.00019 -0.00025 -0.00229
F2 0.00237 -0.00345 0.00308
F3 0.00490 -0.00608 0.02423
F4 0.00270 0.00749 0.00699
F5 -0.00066 0.00093 0.00290
F6 -0.00196 0.00135 0.00230
F7 0.00131 0.00107 0.00483
F8 -0.00145 0.00029 -0.00547
F9 -0.00620 0.02045 0.00973
F10 0.01693 0.00731 -0.00631
F11 -0.01015 -0.00488 0.00373
F12 0.00167 -0.01495 -0.00441
F13 -0.00078 -0.00240 -0.00044
F14 -0.03683 0.00496 -0.10042
F15 -0.00063 -0.01007 -0.00666
F16 0.00023 -0.00121 0.00637
F17 -0.00264 -0.00340 0.00564
F18 -0.00405 0.00028 -0.00417
F19 0.00464 0.01460 0.00463
F20 0.00007 0.00289 -0.00045
F21 -0.00149 -0.00833 0.00833
F22 -0.00048 -0.00201 -0.00061
F23 0.00673 -0.00002 -0.00168
F24 -0.00314 -0.00169 0.00548
F25 0.00746 -0.00155 -0.00616
F26 -0.00102 0.00038 -0.00183
F27 0.00066 -0.00167 0.00380
F28 -0.00031 0.00496 -0.00804
F29 -0.00047 -0.00092 0.00003
F30 -0.00055 -0.00170 0.00153
F31 0.00344 0.00468 -0.00086
F32 -0.00032 0.00120 0.00134
F33 0.00083 -0.00091 0.00054
F34 0.01425 0.00859 0.02131
F35 -0.00518 -0.00662 -0.01192
F36 -0.00376 0.00216 -0.00130
Ti1 0.00191 0.00986 -0.01143
Ti2 0.00303 0.00102 -0.01014
Ti3 0.00103 -0.00308 0.00586
Ti4 0.00282 0.00145 -0.01635
Ti5 0.01462 -0.00642 0.06133
Ti6 0.00052 -0.00397 0.00643
Co1 -0.00153 -0.00379 0.00001
Sb1 -0.00047 -0.00844 -0.00812
Yb1 -0.00643 0.00205 0.01655
Au1 -0.00137 -0.00014 0.00213

F14 moved by 0.00214 0.00603 -0.01356
F1 0.00023 -0.00328 0.00050
F2 0.00048 0.00349 -0.00310
F3 -0.00202 0.00694 -0.02674
F4 0.00233 0.00497 0.00344
F5 -0.00041 0.00161 0.00085
F6 -0.00181 0.00065 0.00203
F7 0.00027 0.00030 0.00192
F8 -0.00194 -0.00030 -0.00790
F9 -0.00566 0.01861 0.00644
F10 0.01736 0.00677 -0.00786
F11 -0.00904 -0.00551 0.00094
F12 0.00208 -0.01715 -0.00665
F13 0.00159 0.00288 0.00000
F14 0.04027 -0.00461 0.10358
F15 0.00165 0.00493 0.00386
F16 0.00041 0.00076 0.00319
F17 -0.00129 -0.00329 0.00294
F18 -0.00597 0.00017 -0.00118
F19 -0.00698 -0.01083 -0.01103
F20 0.00081 -0.00617 -0.00071
F21 -0.00150 -0.00475 0.00310
F22 -0.00082 -0.00286 -0.00175
F23 0.00475 -0.00122 0.00083
F24 0.00027 0.00027 -0.00312
F25 -0.00778 0.00405 0.00368
F26 0.00091 -0.00082 0.00091
F27 0.00089 0.00116 -0.00360
F28 0.00292 -0.00408 0.00525
F29 -0.00127 -0.00198 0.00039
F30 -0.00155 -0.00119 -0.00045
F31 -0.00246 -0.00546 0.00023
F32 0.00107 0.00238 0.00526
F33 0.00043 -0.00002 -0.00135
F34 -0.00380 -0.00123 -0.03040
F35 0.00628 0.00315 0.01048
F36 -0.00421 0.00250 -0.00235
Ti1 0.00216 0.00229 0.00177
Ti2 0.00300 -0.00280 0.00048
Ti3 0.00120 0.00127 -0.00658
Ti4 -0.00828 -0.00751 0.01119
Ti5 -0.02019 0.00120 -0.05076
Ti6 0.00420 0.00720 -0.00307
Co1 -0.00086 0.00467 0.00295
Sb1 -0.00147 -0.00297 0.00303
Yb1 -0.00369 0.00910 -0.01257
Au1 -0.00247 -0.00331 0.00197

F15 moved by 0.01500 0.00004 0.00008
F1 0.00780 -0.01989 0.00397
F2 0.00174 -0.00091 0.00043
F3 -0.00198 -0.00095 0.00247
F4 0.00283 0.00708 0.00563
F5 -0.00023 0.00078 0.00122
F6 0.01527 -0.01483 -0.00922
F7 0.00064 0.00079 0.00275
F8 -0.00185 0.00033 -0.00810
F9 -0.00578 0.01909 0.00733
F10 0.01754 0.00736 -0.00820
F11 -0.00935 -0.00499 0.00175
F12 0.00182 -0.01536 -0.00570
F13 -0.00023 -0.00174 -0.00065
F14 0.00122 0.00509 0.00243
F15 -0.09050 0.03543 0.06594
F16 0.00034 0.00000 0.00504
F17 -0.00125 -0.00407 0.00293
F18 -0.00483 -0.00081 -0.00194
F19 -0.00189 -0.00025 -0.00467
F20 -0.01222 0.00716 -0.00683
F21 -0.00149 -0.00629 0.00480
F22 -0.00054 -0.00198 -0.00115
F23 0.00462 -0.00118 0.00078
F24 -0.00168 -0.00086 0.00160
F25 0.00777 -0.00615 -0.00549
F26 0.00076 -0.00054 0.00080
F27 0.00408 -0.00115 0.00375
F28 0.00275 -0.00403 -0.00031
F29 -0.00635 0.00135 0.00442
F30 -0.00172 -0.00212 -0.00048
F31 0.03816 0.01079 0.00071
F32 0.00024 0.00063 0.00376
F33 0.00024 -0.00089 -0.00091
F34 0.00575 0.00353 -0.00615
F35 0.00304 -0.00543 -0.00380
F36 -0.00409 0.00256 -0.00188
Ti1 0.00218 0.00808 -0.00135
Ti2 0.00319 -0.00162 -0.00362
Ti3 0.00085 0.00908 -0.00559
Ti4 -0.00233 -0.00145 -0.00595
Ti5 -0.00816 0.00379 0.00802
Ti6 0.04263 -0.02664 -0.04951
Co1 -0.00116 0.00108 0.00163
Sb1 -0.00149 -0.00683 0.00122
Yb1 -0.00335 0.00547 -0.00426
Au1 -0.00292 0.00151 0.00243

F15 moved by -0.01500 -0.00004 -0.00008
F1 -0.00767 0.01600 -0.00570
F2 0.00111 0.00092 -0.00042
F3 0.00527 0.00165 -0.00419
F4 0.00218 0.00539 0.00481
F5 -0.00084 0.00175 0.00253
F6 -0.01871 0.01672 0.01350
F7 0.00096 0.00058 0.00400
F8 -0.00154 -0.00034 -0.00528
F9 -0.00608 0.01995 0.00883
F10 0.01676 0.00673 -0.00598
F11 -0.00985 -0.00540 0.00293
F12 0.00193 -0.01673 -0.00535
F13 0.00104 0.00219 0.00018
F14 0.00341 -0.00382 0.00134
F15 0.09061 -0.03898 -0.06512
F16 0.00030 -0.00044 0.00450
F17 -0.00268 -0.00263 0.00564
F18 -0.00518 0.00125 -0.00342
F19 -0.00047 0.00402 -0.00179
F20 0.01292 -0.01041 0.00604
F21 -0.00149 -0.00678 0.00662
F22 -0.00075 -0.00286 -0.00121
F23 0.00685 -0.00005 -0.00161
F24 -0.00119 -0.00056 0.00077
F25 -0.00820 0.00886 0.00308
F26 -0.00085 0.00010 -0.00169
F27 -0.00258 0.00062 -0.00348
F28 -0.00012 0.00512 -0.00242
F29 0.00462 -0.00415 -0.00388
F30 -0.00038 -0.00078 0.00155
F31 -0.03713 -0.01147 -0.00179
F32 0.00050 0.00295 0.00283
F33 0.00102 -0.00004 0.00010
F34 0.00440 0.00363 -0.00404
F35 -0.00204 0.00191 0.00218
F36 -0.00390 0.00210 -0.00176
Ti1 0.00190 0.00410 -0.00828
Ti2 0.00283 -0.00020 -0.00601
Ti3 0.00139 -0.01089 0.00486
Ti4 -0.00304 -0.00459 0.00074
Ti5 0.00180 -0.00976 0.00234
Ti6 -0.03651 0.02777 0.04954
Co1 -0.00124 -0.00020 0.00130
Sb1 -0.00045 -0.00457 -0.00628
Yb1 -0.00791 0.00628 0.00791
Au1 -0.00095 -0.00493 0.00169

F15 moved by -0.00138 0.01494 -0.00001
F1 -0.01375 0.02101 -0.00573
F2 0.00063 0.00222 -0.00114
F3 0.00646 0.00256 -0.00609
F4 0.00226 0.00561 0.00444
F5 -0.00088 0.00177 0.00246
F6 -0.01107 0.01822 0.01155
F7 0.00090 0.00081 0.00400
F8 -0.00144 -0.00097 -0.00471
F9 -0.00611 0.02011 0.00926
F10 0.01670 0.00655 -0.00585
F11 -0.00982 -0.00530 0.00295
F12 0.00200 -0.01708 -0.00558
F13 0.00252 0.00530 0.00094
F14 0.01558 0.02478 0.00649
F15 0.04603 -0.10115 -0.03120
F16 0.00010 -0.00108 0.00405
F17 -0.00397 -0.00208 0.00776
F18 -0.00436 0.00259 -0.00460
F19 0.00079 0.00715 0.00014
F20 0.01058 -0.01965 -0.01391
F21 -0.00151 -0.00737 0.00744
F22 -0.00088 -0.00287 -0.00162
F23 0.00715 0.00119 -0.00256
F24 -0.00069 -0.00014 -0.00045
F25 -0.00887 0.00734 0.00487
F26 -0.00118 0.00117 -0.00268
F27 -0.00589 0.00292 -0.00806
F28 -0.00142 0.01131 -0.00292
F29 0.00744 0.01760 0.01596
F30 -0.00002 -0.00056 0.00213
F31 -0.01627 -0.01691 -0.00504
F32 0.00022 0.00420 0.00240
F33 0.00106 -0.00010 0.00012
F34 0.00400 0.00349 -0.00229
F35 -0.00222 0.00496 0.00438
F36 -0.00387 0.00211 -0.00204
Ti1 0.00233 0.00345 -0.01028
Ti2 0.00301 0.00020 -0.00383
Ti3 0.00123 -0.02131 0.00828
Ti4 -0.00366 -0.00941 0.00461
Ti5 -0.00381 -0.01821 -0.00780
Ti6 -0.02046 0.03911 0.02898
Co1 -0.00130 -0.00246 0.00210
Sb1 -0.00056 -0.00407 -0.00700
Yb1 -0.00295 0.02468 0.00118
Au1 -0.00396 -0.01171 -0.00105

F15 moved by 0.00138 -0.01494 0.00001
F1 0.01424 -0.02489 0.00393
F2 0.00220 -0.00216 0.00114
F3 -0.00333 -0.00237 0.00474
F4 0.00275 0.00681 0.00599
F5 -0.00018 0.00075 0.00128
F6 0.00714 -0.01619 -0.00701
F7 0.00070 0.00055 0.00279
F8 -0.00195 0.00097 -0.00862
F9 -0.00575 0.01895 0.00693
F10 0.01759 0.00752 -0.00830
F11 -0.00937 -0.00509 0.00178
F12 0.00175 -0.01502 -0.00546
F13 -0.00171 -0.00483 -0.00140
F14 -0.01095 -0.02245 -0.00303
F15 -0.04611 0.09513 0.03204
F16 0.00053 0.00065 0.00543
F17 0.00005 -0.00462 0.00082
F18 -0.00564 -0.00211 -0.00079
F19 -0.00310 -0.00332 -0.00649
F20 -0.01010 0.01634 0.01323
F21 -0.00148 -0.00572 0.00401
F22 -0.00041 -0.00197 -0.00077
F23 0.00429 -0.00240 0.00170
F24 -0.00217 -0.00127 0.00277
F25 0.00799 -0.00488 -0.00663
F26 0.00107 -0.00157 0.00179
F27 0.00704 -0.00289 0.00763
F28 0.00401 -0.01004 0.00019
F29 -0.00933 -0.02079 -0.01591
F30 -0.00207 -0.00233 -0.00104
F31 0.01654 0.01564 0.00431
F32 0.00052 -0.00058 0.00416
F33 0.00019 -0.00085 -0.00094
F34 0.00610 0.00364 -0.00781
F35 0.00310 -0.00800 -0.00517
F36 -0.00412 0.00256 -0.00161
Ti1 0.00174 0.00873 0.00061
Ti2 0.00303 -0.00201 -0.00571
Ti3 0.00100 0.01920 -0.00893
Ti4 -0.00162 0.00330 -0.00974
Ti5 -0.00255 0.01216 0.01779
Ti6 0.02731 -0.03650 -0.02820
Co1 -0.00110 0.00329 0.00079
Sb1 -0.00137 -0.00731 0.00179
Yb1 -0.00650 -0.01225 0.00085
Au1 0.00012 0.00822 0.00517

F15 moved by -0.00214 -0.00603 0.01356
F1 0.00565 -0.00846 -0.00656
F2 0.00199 -0.00131 0.00138
F3 0.00058 -0.00088 0.00004
F4 0.00213 0.00499 0.00600
F5 -0.00173 0.00260 0.00378
F6 -0.01001 0.01068 0.01382
F7 0.00127 0.00022 0.00464
F8 -0.00119 0.00022 -0.00485
F9 -0.00607 0.02003 0.00893
F10 0.01684 0.00702 -0.00589
F11 -0.01023 -0.00570 0.00361
F12 0.00187 -0.01630 -0.00454
F13 0.00009 -0.00060 -0.00023
F14 -0.00155 -0.00584 -0.00320
F15 0.05762 0.00691 -0.17169
F16 0.00158 -0.00235 0.01312
F17 -0.00270 -0.00275 0.00574
F18 -0.00339 -0.00024 -0.00497
F19 -0.00104 0.00192 -0.00329
F20 -0.00895 -0.00825 0.04640
F21 -0.00149 -0.00649 0.00659
F22 -0.00116 -0.00368 -0.00056
F23 0.00629 -0.00157 -0.00070
F24 -0.00276 -0.00146 0.00497
F25 -0.00284 0.00628 -0.00342
F26 -0.00025 -0.00110 -0.00082
F27 0.00271 -0.00229 0.00271
F28 0.00147 -0.00035 -0.00179
F29 0.00287 0.00510 -0.00107
F30 -0.00031 -0.00090 0.00170
F31 -0.00493 -0.00075 -0.00305
F32 -0.00042 0.00120 0.00124
F33 0.00192 0.00096 0.00127
F34 0.00594 0.00495 -0.00608
F35 0.00321 -0.00431 -0.00594
F36 -0.00317 0.00146 -0.00098
Ti1 0.00172 0.00401 -0.01041
Ti2 0.00296 0.00111 -0.01620
Ti3 -0.00019 0.00546 0.00343
Ti4 -0.00159 0.00221 -0.00737
Ti5 -0.00315 -0.00736 0.01095
Ti6 -0.04830 0.01991 0.09261
Co1 -0.00114 0.00233 -0.00012
Sb1 -0.00069 -0.00534 -0.00839
Yb1 0.00222 -0.01791 0.03612
Au1 -0.00160 -0.00335 0.00313

F15 moved by 0.00214 0.00603 -0.01356
F1 -0.00557 0.00493 0.00471
F2 0.00087 0.00132 -0.00136
F3 0.00266 0.00158 -0.00170
F4 0.00290 0.00752 0.00444
F5 0.00064 -0.00004 0.00000
F6 0.00627 -0.00862 -0.00968
F7 0.00032 0.00114 0.00211
F8 -0.00221 -0.00024 -0.00853
F9 -0.00579 0.01901 0.00723
F10 0.01746 0.00706 -0.00828
F11 -0.00899 -0.00469 0.00108
F12 0.00188 -0.01580 -0.00651
F13 0.00072 0.00107 -0.00022
F14 0.00625 0.00714 0.00705
F15 -0.05864 -0.01151 0.17376
F16 -0.00087 0.00187 -0.00339
F17 -0.00124 -0.00395 0.00286
F18 -0.00661 0.00069 -0.00041
F19 -0.00131 0.00183 -0.00317
F20 0.01029 0.00532 -0.04985
F21 -0.00149 -0.00658 0.00483
F22 -0.00015 -0.00119 -0.00182
F23 0.00521 0.00033 -0.00016
F24 -0.00012 0.00004 -0.00255
F25 0.00255 -0.00373 0.00083
F26 0.00015 0.00065 -0.00011
F27 -0.00115 0.00171 -0.00239
F28 0.00117 0.00143 -0.00093
F29 -0.00458 -0.00787 0.00163
F30 -0.00178 -0.00200 -0.00061
F31 0.00612 0.00000 0.00253
F32 0.00116 0.00238 0.00533
F33 -0.00064 -0.00187 -0.00206
F34 0.00424 0.00224 -0.00415
F35 -0.00220 0.00078 0.00426
F36 -0.00480 0.00318 -0.00266
Ti1 0.00236 0.00813 0.00071
Ti2 0.00307 -0.00290 0.00641
Ti3 0.00239 -0.00729 -0.00405
Ti4 -0.00379 -0.00829 0.00206
Ti5 -0.00329 0.00144 -0.00053
Ti6 0.05571 -0.01979 -0.09111
Co1 -0.00125 -0.00140 0.00305
Sb1 -0.00124 -0.00604 0.00331
Yb1 -0.01437 0.03112 -0.03291
Au1 -0.00225 -0.00012 0.00097

F16 moved by 0.01500 0.00004 0.00008
F1 -0.00043 -0.00238 -0.00186
F2 0.00177 0.00023 -0.00055
F3 0.00176 0.00028 -0.00103
F4 0.00254 0.00618 0.00507
F5 0.00724 -0.00396 -0.00933
F6 -0.00187 0.00099 0.00206
F7 0.00056 0.00096 0.00331
F8 -0.00171 0.00001 -0.00676
F9 -0.00596 0.01961 0.00811
F10 0.01713 0.00704 -0.00713
F11 -0.00943 -0.00512 0.00225
F12 0.00172 -0.01612 -0.00557
F13 0.00033 0.00018 -0.00030
F14 0.00210 0.00078 0.00165
F15 0.00047 -0.00258 -0.00007
F16 -0.02974 -0.00652 0.02667
F17 -0.00140 -0.00325 0.00389
F18 -0.00491 0.00019 -0.00282
F19 -0.00102 0.00216 -0.00299
F20 0.00029 -0.00153 -0.00054
F21 -0.00115 -0.00692 0.00601
F22 0.00100 0.00604 -0.00906
F23 0.00518 -0.00044 0.00014
F24 0.00035 -0.00053 0.00138
F25 -0.00020 0.00182 -0.00137
F26 0.00028 -0.00080 -0.00041
F27 0.00057 0.00000 -0.00020
F28 0.00122 0.00063 -0.00139
F29 -0.00098 -0.00153 0.00012
F30 -0.00106 -0.00171 0.00030
F31 0.00025 -0.00050 -0.00063
F32 0.00027 0.00170 0.00315
F33 0.00183 0.00258 0.00812
F34 0.00481 0.00377 -0.00509
F35 0.00053 -0.00157 -0.00081
F36 -0.00674 -0.00266 0.01171
Ti1 -0.00359 0.00794 -0.00362
Ti2 0.02807 0.00449 -0.03115
Ti3 0.00206 0.00014 -0.00003
Ti4 -0.00242 -0.00322 -0.00174
Ti5 -0.00295 -0.00428 0.00527
Ti6 0.00338 0.00129 0.00229
Co1 -0.00228 -0.00112 0.00049
Sb1 -0.00079 -0.00584 -0.00227
Yb1 -0.00504 0.00525 0.00239
Au1 -0.00194 -0.00165 0.00241

F16 moved by -0.01500 -0.00004 -0.00008
F1 0.00046 -0.00113 0.00004
F2 0.00109 -0.00023 0.00057
F3 0.00142 0.00009 -0.00049
F4 0.00250 0.00630 0.00536
F5 -0.00838 0.00655 0.01337
F6 -0.00189 0.00101 0.00226
F7 0.00103 0.00041 0.00346
F8 -0.00168 -0.00001 -0.00661
F9 -0.00590 0.01945 0.00806
F10 0.01717 0.00704 -0.00703
F11 -0.00977 -0.00526 0.00245
F12 0.00202 -0.01595 -0.00547
F13 0.00047 0.00023 -0.00019
F14 0.00232 0.00077 0.00188
F15 0.00043 -0.00215 -0.00267
F16 0.02994 0.00530 -0.01455
F17 -0.00253 -0.00346 0.00468
F18 -0.00509 0.00026 -0.00256
F19 -0.00132 0.00163 -0.00343
F20 0.00045 -0.00161 -0.00056
F21 -0.00184 -0.00617 0.00544
F22 -0.00219 -0.01095 0.00686
F23 0.00629 -0.00079 -0.00098
F24 -0.00307 -0.00085 0.00055
F25 -0.00038 0.00068 -0.00084
F26 -0.00037 0.00035 -0.00049
F27 0.00085 -0.00019 0.00013
F28 0.00140 0.00053 -0.00134
F29 -0.00077 -0.00139 0.00029
F30 -0.00103 -0.00119 0.00078
F31 0.00043 -0.00046 -0.00019
F32 0.00047 0.00189 0.00342
F33 -0.00070 -0.00356 -0.00889
F34 0.00533 0.00341 -0.00509
F35 0.00047 -0.00179 -0.00047
F36 -0.00135 0.00719 -0.01514
Ti1 0.00772 0.00428 -0.00608
Ti2 -0.02148 -0.00534 0.01864
Ti3 0.00016 -0.00203 -0.00062
Ti4 -0.00303 -0.00289 -0.00333
Ti5 -0.00346 -0.00178 0.00502
Ti6 0.00142 0.00192 0.00116
Co1 -0.00013 0.00197 0.00238
Sb1 -0.00114 -0.00559 -0.00285
Yb1 -0.00438 0.00527 0.00142
Au1 -0.00189 -0.00175 0.00175

F16 moved by -0.00138 0.01494 -0.00001
F1 0.00002 -0.00263 0.00138
F2 0.00209 -0.00180 0.00107
F3 0.00294 0.00067 -0.00265
F4 0.00250 0.00601 0.00421
F5 -0.00295 -0.00156 0.00885
F6 -0.00151 0.00037 0.00170
F7 0.00037 0.00192 0.00309
F8 -0.00181 0.00051 -0.00704
F9 -0.00608 0.02069 0.00845
F10 0.01728 0.00768 -0.00721
F11 -0.00907 -0.00403 0.00184
F12 0.00179 -0.01487 -0.00592
F13 0.00004 -0.00097 -0.00106
F14 0.00174 0.00107 0.00075
F15 0.00068 -0.00320 -0.00414
F16 -0.00311 -0.06435 0.11245
F17 -0.00244 -0.00315 0.00528
F18 -0.00545 0.00027 -0.00212
F19 -0.00020 0.00435 -0.00196
F20 0.00043 -0.00138 -0.00134
F21 -0.00154 -0.00660 0.00671
F22 0.00771 0.00759 -0.01012
F23 0.00480 0.00010 0.00119
F24 0.00301 0.00179 -0.01197
F25 -0.00041 0.00259 -0.00215
F26 0.00042 0.00078 0.00149
F27 -0.00012 0.00064 -0.00162
F28 0.00056 0.00317 -0.00176
F29 -0.00132 -0.00219 -0.00009
F30 -0.00047 -0.00146 0.00131
F31 0.00007 -0.00079 -0.00107
F32 0.00060 0.00204 0.00393
F33 0.00255 -0.00337 0.00905
F34 0.00669 0.00809 -0.00731
F35 0.00113 -0.00099 -0.00200
F36 -0.00957 0.00643 -0.01307
Ti1 0.00143 0.00614 -0.01001
Ti2 0.00446 0.05414 -0.09646
Ti3 0.00177 -0.00324 -0.00470
Ti4 -0.00628 -0.00219 0.00412
Ti5 -0.00514 -0.01097 0.00881
Ti6 0.00165 0.00476 0.00463
Co1 -0.00214 -0.00492 -0.00068
Sb1 -0.00099 -0.01030 -0.00167
Yb1 -0.00455 0.00400 0.00617
Au1 -0.00155 -0.00084 0.00169

F16 moved by 0.00138 -0.01494 0.00001
F1 0.00002 -0.00088 -0.00323
F2 0.00076 0.00181 -0.00106
F3 0.00023 -0.00029 0.00113
F4 0.00253 0.00647 0.00623
F5 0.00189 0.00400 -0.00508
F6 -0.00225 0.00163 0.00262
F7 0.00122 -0.00054 0.00368
F8 -0.00158 -0.00052 -0.00633
F9 -0.00578 0.01837 0.00772
F10 0.01702 0.00641 -0.00695
F11 -0.01013 -0.00635 0.00286
F12 0.00196 -0.01722 -0.00513
F13 0.00076 0.00140 0.00058
F14 0.00267 0.00047 0.00277
F15 0.00021 -0.00155 0.00143
F16 0.00394 0.06225 -0.10337
F17 -0.00149 -0.00356 0.00329
F18 -0.00455 0.00019 -0.00326
F19 -0.00213 -0.00054 -0.00445
F20 0.00031 -0.00178 0.00025
F21 -0.00145 -0.00650 0.00474
F22 -0.00921 -0.01255 0.00804
F23 0.00666 -0.00133 -0.00204
F24 -0.00579 -0.00324 0.01408
F25 -0.00016 -0.00011 -0.00007
F26 -0.00051 -0.00122 -0.00238
F27 0.00154 -0.00084 0.00156
F28 0.00205 -0.00198 -0.00098
F29 -0.00044 -0.00072 0.00051
F30 -0.00163 -0.00145 -0.00024
F31 0.00061 -0.00017 0.00026
F32 0.00014 0.00156 0.00264
F33 -0.00127 0.00236 -0.00979
F34 0.00349 -0.00077 -0.00291
F35 -0.00011 -0.00237 0.00071
F36 0.00165 -0.00175 0.00970
Ti1 0.00265 0.00611 0.00034
Ti2 0.00142 -0.05406 0.08685
Ti3 0.00045 0.00128 0.00403
Ti4 0.00087 -0.00392 -0.00923
Ti5 -0.00132 0.00486 0.00154
Ti6 0.00315 -0.00153 -0.00123
Co1 -0.00026 0.00576 0.00358
Sb1 -0.00095 -0.00113 -0.00345
Yb1 -0.00489 0.00653 -0.00235
Au1 -0.00228 -0.00258 0.00246

F16 moved by -0.00214 -0.00603 0.01356
F1 -0.00033 0.00401 0.00393
F2 0.00132 0.00077 0.00189
F3 -0.00262 -0.00173 0.00534
F4 0.00216 0.00561 0.00743
F5 -0.01270 0.01237 0.00641
F6 -0.00353 0.00328 0.00535
F7 0.00085 -0.00077 0.00222
F8 -0.00127 -0.00075 -0.00513
F9 -0.00588 0.01907 0.00756
F10 0.01694 0.00642 -0.00655
F11 -0.00993 -0.00686 0.00223
F12 0.00211 -0.01888 -0.00500
F13 0.00178 0.00399 0.00328
F14 0.00278 -0.00033 0.00342
F15 0.00052 -0.00259 0.00753
F16 0.02819 0.13068 -0.41771
F17 -0.00384 -0.00189 0.00791
F18 -0.00636 0.00093 -0.00093
F19 -0.00281 -0.00149 -0.00585
F20 0.00117 -0.00392 0.00266
F21 -0.00120 -0.00358 0.00276
F22 -0.01594 -0.02493 -0.00310
F23 0.00723 0.00087 -0.00307
F24 -0.01292 -0.00403 0.03468
F25 0.00037 -0.00257 0.00024
F26 -0.00228 0.00102 -0.00425
F27 0.00384 -0.00301 0.00530
F28 0.00174 -0.00065 -0.00116
F29 0.00138 0.00157 0.00251
F30 0.00014 -0.00011 0.00231
F31 0.00027 -0.00119 0.00192
F32 0.00107 0.00271 0.00488
F33 0.01156 0.01445 0.00627
F34 0.00371 -0.00093 -0.00393
F35 -0.00032 -0.00292 0.00173
F36 0.01633 -0.01162 0.00074
Ti1 0.00009 -0.00625 -0.00871
Ti2 -0.02478 -0.11865 0.37816
Ti3 0.00257 -0.01019 -0.00030
Ti4 0.00539 0.00024 -0.02489
Ti5 -0.00103 0.00925 0.00315
Ti6 0.00276 -0.00184 -0.01564
Co1 0.00040 0.00754 0.01093
Sb1 -0.00102 0.00037 -0.00353
Yb1 -0.00555 0.01234 -0.00902
Au1 -0.00229 -0.00582 -0.00390

F16 moved by 0.00214 0.00603 -0.01356
F1 0.00038 -0.00758 -0.00574
F2 0.00149 -0.00068 -0.00191
F3 0.00571 0.00208 -0.00674
F4 0.00285 0.00684 0.00302
F5 0.01150 -0.00969 -0.00281
F6 -0.00024 -0.00127 -0.00101
F7 0.00074 0.00213 0.00452
F8 -0.00212 0.00073 -0.00824
F9 -0.00598 0.01996 0.00859
F10 0.01735 0.00764 -0.00762
F11 -0.00927 -0.00355 0.00245
F12 0.00164 -0.01326 -0.00606
F13 -0.00095 -0.00346 -0.00369
F14 0.00166 0.00188 0.00016
F15 0.00031 -0.00214 -0.01030
F16 -0.02584 -0.12220 0.39502
F17 -0.00008 -0.00481 0.00066
F18 -0.00368 -0.00047 -0.00440
F19 0.00046 0.00526 -0.00059
F20 -0.00042 0.00073 -0.00373
F21 -0.00178 -0.00949 0.00864
F22 0.01425 0.01956 0.00053
F23 0.00424 -0.00206 0.00223
F24 0.00976 0.00253 -0.03136
F25 -0.00095 0.00504 -0.00241
F26 0.00215 -0.00140 0.00335
F27 -0.00235 0.00276 -0.00527
F28 0.00088 0.00183 -0.00155
F29 -0.00313 -0.00447 -0.00207
F30 -0.00225 -0.00278 -0.00125
F31 0.00040 0.00022 -0.00271
F32 -0.00031 0.00090 0.00174
F33 -0.01016 -0.01512 -0.00721
F34 0.00641 0.00807 -0.00620
F35 0.00130 -0.00044 -0.00296
F36 -0.02365 0.01592 -0.00452
Ti1 0.00397 0.01838 -0.00078
Ti2 0.02903 0.10840 -0.35568
Ti3 -0.00031 0.00814 -0.00054
Ti4 -0.01050 -0.00632 0.01932
Ti5 -0.00535 -0.01522 0.00703
Ti6 0.00203 0.00512 0.01893
Co1 -0.00280 -0.00664 -0.00788
Sb1 -0.00092 -0.01165 -0.00154
Yb1 -0.00389 -0.00179 0.01266
Au1 -0.00156 0.00235 0.00798

F17 moved by 0.01500 0.00004 0.00008
F1 -0.00018 -0.00191 -0.00191
F2 0.00665 -0.01648 0.00626
F3 0.00098 -0.00001 0.00097
F4 0.00335 0.00676 0.00686
F5 0.01422 -0.01567 -0.00743
F6 -0.00092 -0.00008 0.00286
F7 0.00075 0.00111 0.00283
F8 0.00006 -0.00470 -0.00353
F9 -0.00477 0.01986 0.01067
F10 0.01903 0.00933 -0.00648
F11 -0.00981 -0.00508 0.00268
F12 0.00234 -0.01635 -0.00485
F13 0.00985 0.01640 0.00465
F14 0.00155 0.00045 0.00078
F15 0.00116 -0.00429 -0.00288
F16 0.00090 -0.00065 0.00264
F17 -0.12741 0.03830 0.09779
F18 -0.00215 -0.00036 -0.00201
F19 -0.00154 0.00235 -0.00427
F20 0.00096 -0.00347 -0.00003
F21 -0.00146 0.00224 -0.00427
F22 -0.00166 -0.00546 -0.00214
F23 0.00753 -0.00052 -0.00301
F24 -0.00196 -0.00196 0.00549
F25 -0.00018 0.00131 -0.00243
F26 -0.00139 -0.00036 -0.00374
F27 0.00175 -0.00032 0.00151
F28 0.00064 0.00325 -0.00268
F29 -0.00799 -0.01339 -0.00578
F30 0.05318 0.00029 0.01080
F31 -0.00135 -0.00243 -0.00094
F32 -0.00254 0.00202 -0.00098
F33 -0.00418 -0.00123 0.00206
F34 0.00608 0.00483 -0.00712
F35 0.00109 -0.00109 -0.00197
F36 -0.00249 0.00035 -0.00167
Ti1 0.05952 -0.02079 -0.07527
Ti2 -0.00305 0.00946 -0.00354
Ti3 -0.00130 -0.00178 0.00949
Ti4 -0.01004 -0.00355 -0.01655
Ti5 -0.00301 -0.00597 0.01130
Ti6 0.00760 0.00913 0.00371
Co1 -0.00060 0.00061 0.00456
Sb1 -0.00473 -0.00735 -0.00788
Yb1 -0.00488 0.00753 0.00288
Au1 0.00045 -0.00034 -0.01735

F17 moved by -0.01500 -0.00004 -0.00008
F1 0.00021 -0.00158 0.00010
F2 -0.00392 0.01649 -0.00624
F3 0.00216 0.00038 -0.00245
F4 0.00167 0.00569 0.00358
F5 -0.01505 0.01803 0.01110
F6 -0.00285 0.00211 0.00145
F7 0.00085 0.00025 0.00395
F8 -0.00341 0.00470 -0.00983
F9 -0.00706 0.01919 0.00548
F10 0.01526 0.00475 -0.00768
F11 -0.00940 -0.00532 0.00202
F12 0.00141 -0.01576 -0.00619
F13 -0.00910 -0.01608 -0.00512
F14 0.00287 0.00110 0.00276
F15 -0.00028 -0.00043 0.00020
F16 -0.00025 0.00019 0.00694
F17 0.12115 -0.04240 -0.08550
F18 -0.00781 0.00080 -0.00328
F19 -0.00081 0.00143 -0.00216
F20 -0.00022 0.00031 -0.00107
F21 -0.00158 -0.01515 0.01559
F22 0.00036 0.00060 -0.00023
F23 0.00395 -0.00071 0.00217
F24 -0.00092 0.00054 -0.00310
F25 -0.00039 0.00116 0.00023
F26 0.00129 -0.00007 0.00285
F27 -0.00030 0.00010 -0.00154
F28 0.00198 -0.00209 -0.00004
F29 0.00630 0.01059 0.00623
F30 -0.05494 -0.00339 -0.01002
F31 0.00204 0.00147 0.00013
F32 0.00323 0.00157 0.00750
F33 0.00547 0.00042 -0.00273
F34 0.00407 0.00234 -0.00306
F35 -0.00009 -0.00228 0.00071
F36 -0.00547 0.00430 -0.00197
Ti1 -0.05287 0.03058 0.06082
Ti2 0.00897 -0.01126 -0.00617
Ti3 0.00360 -0.00016 -0.01016
Ti4 0.00477 -0.00252 0.01134
Ti5 -0.00341 -0.00002 -0.00102
Ti6 -0.00284 -0.00595 -0.00032
Co1 -0.00180 0.00027 -0.00165
Sb1 0.00277 -0.00399 0.00272
Yb1 -0.00455 0.00300 0.00088
Au1 -0.00515 -0.00322 0.02279

F17 moved by -0.00138 0.01494 -0.00001
F1 0.00021 -0.00224 0.00011
F2 -0.01287 0.02338 -0.00298
F3 0.00259 0.00122 -0.00277
F4 0.00264 0.00801 0.00506
F5 -0.00396 0.00668 0.00439
F6 -0.00240 0.00336 0.00434
F7 0.00031 0.00132 0.00237
F8 -0.00632 0.01012 -0.00902
F9 -0.00766 0.02026 0.00449
F10 0.01831 0.00808 -0.00863
F11 -0.00889 -0.00427 0.00116
F12 0.00145 -0.01371 -0.00587
F13 -0.00187 -0.00445 -0.00339
F14 0.00233 0.00097 0.00189
F15 -0.00035 -0.00098 -0.00011
F16 0.00036 0.00003 0.00671
F17 0.04922 -0.07696 -0.04272
F18 -0.00639 -0.00245 -0.00127
F19 -0.00118 0.00136 -0.00318
F20 -0.00013 0.00010 -0.00051
F21 0.00114 -0.01584 0.00910
F22 0.00058 0.00037 -0.00030
F23 0.00503 -0.00061 0.00059
F24 -0.00148 0.00058 -0.00014
F25 -0.00027 0.00118 -0.00059
F26 0.00044 0.00001 0.00077
F27 -0.00111 0.00135 -0.00196
F28 0.00157 -0.00060 -0.00091
F29 0.00038 0.00110 0.00272
F30 -0.01174 -0.00823 -0.00545
F31 0.00151 0.00110 0.00012
F32 0.00095 0.00139 0.00442
F33 0.00486 0.00664 0.01024
F34 0.00476 0.00295 -0.00447
F35 0.00038 -0.00183 -0.00050
F36 -0.00470 0.00392 -0.00164
Ti1 -0.03915 0.05089 0.04542
Ti2 0.00239 -0.00927 -0.00877
Ti3 0.00226 0.00000 -0.00428
Ti4 0.00348 -0.00980 0.00707
Ti5 -0.00336 -0.00136 0.00364
Ti6 0.00170 -0.00426 -0.00334
Co1 -0.00143 -0.00096 0.00097
Sb1 0.00125 -0.01067 0.00503
Yb1 -0.00450 0.00225 0.00230
Au1 0.00973 0.00986 -0.01001

F17 moved by 0.00138 -0.01494 0.00001
F1 -0.00018 -0.00125 -0.00192
F2 0.01623 -0.02414 0.00295
F3 0.00055 -0.00086 0.00130
F4 0.00239 0.00446 0.00539
F5 0.00279 -0.00403 -0.00055
F6 -0.00136 -0.00134 0.00001
F7 0.00128 0.00005 0.00438
F8 0.00273 -0.00968 -0.00437
F9 -0.00423 0.01879 0.01160
F10 0.01600 0.00602 -0.00556
F11 -0.01030 -0.00612 0.00352
F12 0.00229 -0.01837 -0.00519
F13 0.00272 0.00502 0.00296
F14 0.00209 0.00058 0.00166
F15 0.00123 -0.00375 -0.00257
F16 0.00028 -0.00048 0.00287
F17 -0.05481 0.06982 0.05347
F18 -0.00365 0.00287 -0.00397
F19 -0.00117 0.00241 -0.00325
F20 0.00087 -0.00327 -0.00056
F21 -0.00419 0.00281 0.00236
F22 -0.00187 -0.00521 -0.00206
F23 0.00644 -0.00062 -0.00143
F24 -0.00138 -0.00199 0.00250
F25 -0.00031 0.00129 -0.00160
F26 -0.00054 -0.00044 -0.00168
F27 0.00258 -0.00156 0.00194
F28 0.00105 0.00176 -0.00181
F29 -0.00217 -0.00408 -0.00231
F30 0.00962 0.00540 0.00661
F31 -0.00082 -0.00206 -0.00092
F32 -0.00022 0.00220 0.00213
F33 -0.00361 -0.00756 -0.01120
F34 0.00539 0.00422 -0.00570
F35 0.00062 -0.00154 -0.00075
F36 -0.00329 0.00075 -0.00201
Ti1 0.04453 -0.03852 -0.05675
Ti2 0.00367 0.00740 -0.00091
Ti3 0.00000 -0.00194 0.00361
Ti4 -0.00890 0.00370 -0.01238
Ti5 -0.00305 -0.00462 0.00663
Ti6 0.00311 0.00745 0.00665
Co1 -0.00097 0.00182 0.00196
Sb1 -0.00314 -0.00073 -0.01003
Yb1 -0.00494 0.00828 0.00142
Au1 -0.01334 -0.01296 0.01362

F17 moved by -0.00214 -0.00603 0.01356
F1 0.00023 -0.00114 0.00056
F2 0.00323 0.00205 -0.01132
F3 0.00213 -0.00029 -0.00237
F4 0.00120 0.00387 0.00239
F5 -0.01672 0.02211 0.01415
F6 -0.00222 0.00356 0.00223
F7 0.00169 -0.00082 0.00509
F8 -0.00186 -0.00095 -0.01173
F9 -0.00301 0.01280 0.00943
F10 0.01546 0.00408 -0.00833
F11 -0.01010 -0.00638 0.00264
F12 0.00161 -0.01678 -0.00661
F13 -0.01221 -0.02188 -0.00703
F14 0.00346 0.00129 0.00369
F15 -0.00061 0.00047 0.00104
F16 -0.00018 0.00061 0.00836
F17 0.08290 -0.01565 -0.13218
F18 -0.01403 0.00200 -0.00150
F19 -0.00054 0.00148 -0.00125
F20 -0.00061 0.00096 -0.00156
F21 -0.00567 -0.01214 0.01835
F22 0.00137 0.00237 0.00025
F23 0.00243 -0.00078 0.00421
F24 0.00094 0.00124 -0.00680
F25 -0.00058 0.00115 0.00110
F26 0.00241 -0.00002 0.00523
F27 0.00030 -0.00067 -0.00138
F28 0.00247 -0.00384 0.00096
F29 0.00863 0.01588 0.00877
F30 -0.02802 -0.00365 -0.02103
F31 0.00274 0.00234 0.00043
F32 0.00567 0.00175 0.01120
F33 0.00878 0.01407 0.00907
F34 0.00327 0.00153 -0.00140
F35 -0.00060 -0.00267 0.00185
F36 -0.00615 0.00566 -0.00208
Ti1 -0.03301 0.01272 0.07050
Ti2 0.00659 -0.01982 -0.00673
Ti3 0.00443 -0.00031 -0.01769
Ti4 0.00210 0.00367 0.01481
Ti5 -0.00321 0.00167 -0.00580
Ti6 -0.00423 -0.01037 -0.00141
Co1 -0.00215 0.00070 -0.00441
Sb1 0.00054 0.00378 0.00391
Yb1 -0.00449 0.00290 -0.00048
Au1 -0.01435 -0.00853 0.05294

F17 moved by 0.00214 0.00603 -0.01356
F1 -0.00020 -0.00233 -0.00237
F2 -0.00051 -0.00181 0.01127
F3 0.00102 0.00067 0.00087
F4 0.00381 0.00858 0.00803
F5 0.01584 -0.01979 -0.01062
F6 -0.00153 -0.00157 0.00204
F7 -0.00008 0.00217 0.00170
F8 -0.00150 0.00087 -0.00161
F9 -0.00890 0.02628 0.00669
F10 0.01884 0.00999 -0.00582
F11 -0.00912 -0.00404 0.00208
F12 0.00214 -0.01534 -0.00443
F13 0.01283 0.02199 0.00649
F14 0.00097 0.00025 -0.00014
F15 0.00150 -0.00519 -0.00372
F16 0.00082 -0.00107 0.00122
F17 -0.08742 0.01181 0.14006
F18 0.00383 -0.00150 -0.00372
F19 -0.00180 0.00230 -0.00517
F20 0.00135 -0.00410 0.00045
F21 0.00290 -0.00095 -0.00726
F22 -0.00267 -0.00724 -0.00261
F23 0.00902 -0.00045 -0.00503
F24 -0.00381 -0.00266 0.00919
F25 0.00000 0.00131 -0.00330
F26 -0.00250 -0.00041 -0.00610
F27 0.00113 0.00045 0.00133
F28 0.00016 0.00497 -0.00367
F29 -0.01024 -0.01848 -0.00823
F30 0.02621 0.00086 0.02254
F31 -0.00204 -0.00327 -0.00124
F32 -0.00494 0.00184 -0.00464
F33 -0.00756 -0.01507 -0.00983
F34 0.00688 0.00563 -0.00877
F35 0.00160 -0.00071 -0.00311
F36 -0.00181 -0.00101 -0.00155
Ti1 0.04039 -0.00315 -0.08372
Ti2 -0.00066 0.01803 -0.00303
Ti3 -0.00208 -0.00162 0.01695
Ti4 -0.00730 -0.00976 -0.01989
Ti5 -0.00321 -0.00765 0.01605
Ti6 0.00893 0.01351 0.00485
Co1 -0.00025 0.00020 0.00728
Sb1 -0.00252 -0.01503 -0.00915
Yb1 -0.00495 0.00764 0.00424
Au1 0.00750 0.00482 -0.04454

F18 moved by 0.01500 0.00004 0.00008
F1 0.01041 -0.02400 0.00486
F2 0.00149 -0.00072 -0.00065
F3 0.00057 -0.00052 0.00069
F4 0.00167 0.00443 0.00391
F5 0.00133 -0.00109 -0.00016
F6 -0.00346 0.00344 0.00429
F7 -0.00049 0.00189 0.00023
F8 -0.00206 0.00093 -0.00826
F9 -0.00610 0.02049 0.00716
F10 0.01749 0.00770 -0.00800
F11 -0.00834 -0.00415 -0.00013
F12 0.00194 -0.01619 -0.00658
F13 -0.00618 -0.01188 -0.00343
F14 0.00338 0.00250 0.00377
F15 0.00061 -0.00171 0.00074
F16 0.00042 -0.00066 0.00314
F17 0.00100 -0.00446 -0.00576
F18 -0.18722 -0.00201 0.07448
F19 -0.00086 0.00456 -0.00253
F20 0.00071 -0.00123 -0.00005
F21 -0.00140 -0.00508 0.00354
F22 -0.00226 -0.00569 -0.00342
F23 0.03888 -0.00170 -0.01696
F24 -0.00063 -0.00109 -0.00157
F25 -0.00159 0.00239 0.00026
F26 -0.00373 -0.00143 -0.01200
F27 0.00154 -0.00136 0.00088
F28 0.00060 0.01659 -0.00736
F29 0.01052 0.01469 0.00230
F30 -0.00158 -0.00166 -0.00102
F31 0.00152 0.00042 0.00082
F32 0.04809 0.00829 0.02393
F33 -0.00114 -0.00269 -0.00244
F34 0.00518 0.00445 -0.00566
F35 -0.00039 -0.00326 0.00180
F36 -0.00332 0.00111 -0.00280
Ti1 -0.00054 0.00915 0.00529
Ti2 0.00305 0.00498 0.00154
Ti3 0.09227 -0.00034 -0.05946
Ti4 -0.00001 0.00459 0.00100
Ti5 0.00213 -0.01204 0.00199
Ti6 -0.00748 0.00074 -0.01200
Co1 -0.00139 -0.00234 0.01001
Sb1 -0.00097 -0.00887 0.00455
Yb1 -0.00538 0.00427 -0.00204
Au1 0.00179 -0.00146 0.00117

F18 moved by -0.01500 -0.00004 -0.00008
F1 -0.01043 0.02094 -0.00674
F2 0.00138 0.00073 0.00068
F3 0.00258 0.00088 -0.00217
F4 0.00336 0.00806 0.00655
F5 -0.00241 0.00363 0.00393
F6 -0.00024 -0.00150 0.00001
F7 0.00210 -0.00054 0.00657
F8 -0.00133 -0.00095 -0.00508
F9 -0.00576 0.01856 0.00901
F10 0.01681 0.00638 -0.00615
F11 -0.01087 -0.00626 0.00485
F12 0.00181 -0.01591 -0.00445
F13 0.00705 0.01251 0.00309
F14 0.00103 -0.00097 -0.00025
F15 0.00028 -0.00302 -0.00344
F16 0.00022 0.00022 0.00644
F17 -0.00478 -0.00223 0.01405
F18 0.18764 0.00219 -0.08621
F19 -0.00150 -0.00082 -0.00393
F20 0.00003 -0.00194 -0.00104
F21 -0.00158 -0.00801 0.00790
F22 0.00097 0.00087 0.00108
F23 -0.02811 0.00051 0.01666
F24 -0.00226 -0.00033 0.00400
F25 0.00103 0.00007 -0.00248
F26 0.00384 0.00102 0.01112
F27 -0.00009 0.00116 -0.00091
F28 0.00215 -0.01569 0.00470
F29 -0.01234 -0.01757 -0.00199
F30 -0.00044 -0.00122 0.00219
F31 -0.00084 -0.00138 -0.00164
F32 -0.04847 -0.00507 -0.01808
F33 0.00242 0.00178 0.00165
F34 0.00497 0.00271 -0.00453
F35 0.00138 -0.00008 -0.00309
F36 -0.00466 0.00356 -0.00084
Ti1 0.00453 0.00304 -0.01502
Ti2 0.00298 -0.00684 -0.01129
Ti3 -0.09938 -0.00137 0.06587
Ti4 -0.00537 -0.01077 -0.00635
Ti5 -0.00861 0.00610 0.00838
Ti6 0.01229 0.00248 0.01551
Co1 -0.00096 0.00326 -0.00721
Sb1 -0.00097 -0.00249 -0.00976
Yb1 -0.00406 0.00627 0.00582
Au1 -0.00532 -0.00196 0.00263

F18 moved by -0.00138 0.01494 -0.00001
F1 -0.01430 0.00872 0.00130
F2 0.00149 -0.00009 0.00037
F3 0.00146 0.00066 -0.00037
F4 0.00276 0.00688 0.00564
F5 -0.00079 0.00153 0.00216
F6 -0.00226 0.00166 0.00137
F7 0.00076 0.00056 0.00310
F8 -0.00183 0.00019 -0.00743
F9 -0.00586 0.01927 0.00776
F10 0.01719 0.00705 -0.00740
F11 -0.00953 -0.00526 0.00216
F12 0.00183 -0.01588 -0.00560
F13 0.00033 0.00136 0.00361
F14 0.00293 0.00196 0.00238
F15 -0.00061 -0.00016 -0.00120
F16 0.00027 -0.00015 0.00573
F17 -0.00277 -0.00597 0.00579
F18 0.00979 -0.03483 -0.00747
F19 -0.00142 0.00154 -0.00413
F20 -0.00072 0.00058 -0.00101
F21 -0.00152 -0.00642 0.00560
F22 -0.00060 -0.00236 -0.00089
F23 0.00346 0.00158 0.00043
F24 -0.00169 -0.00064 0.00206
F25 -0.00100 0.00284 -0.00098
F26 -0.00051 -0.00403 0.00335
F27 0.00063 0.00050 0.00003
F28 0.00801 0.00450 -0.00781
F29 0.00396 0.00362 -0.00441
F30 -0.00126 -0.00179 0.00036
F31 0.00172 0.00161 -0.00040
F32 0.00233 -0.00458 0.00233
F33 0.00085 -0.00017 -0.00014
F34 0.00551 0.00442 -0.00587
F35 -0.00042 0.00343 -0.00103
F36 -0.00400 0.00239 -0.00164
Ti1 0.00263 0.00587 -0.00551
Ti2 0.00307 -0.00144 -0.00675
Ti3 -0.01251 0.01531 0.00959
Ti4 -0.00303 -0.00513 -0.00466
Ti5 -0.00317 -0.00924 0.00854
Ti6 0.00354 -0.00640 0.00575
Co1 -0.00126 0.00230 0.00170
Sb1 -0.00091 -0.00570 -0.00103
Yb1 -0.00392 -0.00035 0.00043
Au1 0.00145 0.01029 -0.00573

F18 moved by 0.00138 -0.01494 0.00001
F1 0.01390 -0.01193 -0.00298
F2 0.00136 0.00011 -0.00036
F3 0.00169 -0.00029 -0.00112
F4 0.00227 0.00559 0.00479
F5 -0.00028 0.00100 0.00159
F6 -0.00150 0.00035 0.00295
F7 0.00083 0.00081 0.00365
F8 -0.00156 -0.00019 -0.00595
F9 -0.00600 0.01979 0.00840
F10 0.01711 0.00703 -0.00677
F11 -0.00966 -0.00513 0.00252
F12 0.00192 -0.01622 -0.00545
F13 0.00052 -0.00083 -0.00414
F14 0.00149 -0.00041 0.00117
F15 0.00149 -0.00456 -0.00149
F16 0.00037 -0.00031 0.00385
F17 -0.00109 -0.00074 0.00271
F18 -0.02071 0.03551 0.00220
F19 -0.00092 0.00227 -0.00229
F20 0.00145 -0.00373 -0.00007
F21 -0.00146 -0.00666 0.00584
F22 -0.00071 -0.00252 -0.00149
F23 0.00827 -0.00279 -0.00151
F24 -0.00119 -0.00079 0.00031
F25 0.00042 -0.00038 -0.00120
F26 0.00042 0.00356 -0.00437
F27 0.00081 -0.00071 -0.00007
F28 -0.00556 -0.00337 0.00524
F29 -0.00557 -0.00646 0.00464
F30 -0.00084 -0.00111 0.00072
F31 -0.00103 -0.00257 -0.00041
F32 -0.00139 0.00827 0.00430
F33 0.00042 -0.00077 -0.00067
F34 0.00463 0.00274 -0.00430
F35 0.00145 -0.00698 -0.00020
F36 -0.00397 0.00226 -0.00201
Ti1 0.00144 0.00632 -0.00414
Ti2 0.00297 -0.00032 -0.00292
Ti3 0.01580 -0.01760 -0.01084
Ti4 -0.00230 -0.00096 -0.00057
Ti5 -0.00321 0.00324 0.00166
Ti6 0.00127 0.00957 -0.00237
Co1 -0.00115 -0.00147 0.00129
Sb1 -0.00103 -0.00571 -0.00406
Yb1 -0.00552 0.01092 0.00332
Au1 -0.00557 -0.01386 0.01063

F18 moved by -0.00214 -0.00603 0.01356
F1 -0.00209 0.01321 -0.01284
F2 0.00170 0.00057 0.00132
F3 0.00328 0.00134 -0.00309
F4 0.00384 0.00906 0.00736
F5 -0.00287 0.00422 0.00460
F6 0.00177 -0.00453 -0.00046
F7 0.00257 -0.00100 0.00808
F8 -0.00117 -0.00138 -0.00395
F9 -0.00582 0.01836 0.00962
F10 0.01663 0.00611 -0.00547
F11 -0.01156 -0.00672 0.00619
F12 0.00176 -0.01582 -0.00385
F13 0.01210 0.02519 0.00697
F14 -0.00016 -0.00229 -0.00165
F15 0.00152 -0.00504 -0.00469
F16 0.00019 0.00033 0.00663
F17 -0.00158 -0.00085 0.00722
F18 0.09683 0.01653 -0.14027
F19 -0.00192 -0.00238 -0.00363
F20 0.00083 -0.00346 -0.00100
F21 -0.00150 -0.00871 0.00890
F22 0.00162 0.00216 0.00193
F23 -0.01089 -0.00078 0.01972
F24 -0.00271 -0.00022 0.00549
F25 0.00189 -0.00146 -0.00302
F26 -0.00564 0.00451 0.02657
F27 -0.00065 0.00171 -0.00163
F28 -0.00393 -0.01904 0.00634
F29 -0.01836 -0.02702 -0.00652
F30 0.00182 -0.00047 0.00521
F31 -0.00236 -0.00318 -0.00227
F32 -0.01371 0.00177 -0.02270
F33 0.00307 0.00246 0.00239
F34 0.00446 0.00186 -0.00380
F35 0.00235 -0.00483 -0.00413
F36 -0.00508 0.00423 -0.00030
Ti1 0.00231 0.00307 -0.01865
Ti2 0.00319 -0.00909 -0.01372
Ti3 -0.03723 -0.00778 0.05582
Ti4 -0.00703 -0.01495 -0.00863
Ti5 -0.00745 0.01419 0.00749
Ti6 0.01217 0.00968 0.01755
Co1 -0.00294 0.00332 -0.01201
Sb1 -0.00073 -0.00133 -0.01416
Yb1 -0.00485 0.01027 0.00932
Au1 -0.02363 -0.01178 0.06779

F18 moved by 0.00214 0.00603 -0.01356
F1 0.00233 -0.01684 0.01101
F2 0.00116 -0.00055 -0.00130
F3 -0.00016 -0.00097 0.00165
F4 0.00118 0.00338 0.00307
F5 0.00180 -0.00170 -0.00085
F6 -0.00553 0.00653 0.00479
F7 -0.00098 0.00237 -0.00132
F8 -0.00222 0.00138 -0.00941
F9 -0.00604 0.02069 0.00654
F10 0.01766 0.00797 -0.00869
F11 -0.00764 -0.00367 -0.00150
F12 0.00199 -0.01628 -0.00720
F13 -0.01148 -0.02512 -0.00743
F14 0.00459 0.00383 0.00518
F15 -0.00063 0.00031 0.00203
F16 0.00045 -0.00078 0.00291
F17 -0.00235 -0.00592 0.00135
F18 -0.10502 -0.01720 0.13912
F19 -0.00042 0.00616 -0.00282
F20 -0.00009 0.00030 -0.00008
F21 -0.00149 -0.00436 0.00251
F22 -0.00293 -0.00702 -0.00430
F23 0.02232 -0.00052 -0.02035
F24 -0.00017 -0.00120 -0.00311
F25 -0.00246 0.00393 0.00081
F26 0.00534 -0.00467 -0.02660
F27 0.00212 -0.00195 0.00164
F28 0.00631 0.01984 -0.00892
F29 0.01694 0.02468 0.00709
F30 -0.00391 -0.00243 -0.00413
F31 0.00307 0.00224 0.00149
F32 0.01459 0.00179 0.02904
F33 -0.00181 -0.00340 -0.00321
F34 0.00570 0.00531 -0.00639
F35 -0.00135 0.00152 0.00284
F36 -0.00290 0.00044 -0.00334
Ti1 0.00174 0.00913 0.00903
Ti2 0.00285 0.00729 0.00408
Ti3 0.03543 0.00658 -0.05499
Ti4 0.00172 0.00892 0.00335
Ti5 0.00095 -0.02019 0.00288
Ti6 -0.00752 -0.00642 -0.01434
Co1 0.00051 -0.00243 0.01495
Sb1 -0.00120 -0.01006 0.00905
Yb1 -0.00458 0.00027 -0.00562
Au1 0.02222 0.00883 -0.07045

F19 moved by 0.01500 0.00004 0.00008
F1 0.00014 -0.00086 -0.00168
F2 0.00169 -0.00085 0.00076
F3 0.00052 -0.00056 0.00159
F4 0.00278 0.00698 0.00609
F5 -0.00046 0.00131 0.00169
F6 -0.00236 0.00182 0.00294
F7 0.00874 0.00138 0.01216
F8 -0.00151 -0.00035 -0.00569
F9 -0.00538 0.01772 0.00769
F10 0.01711 0.00656 -0.00603
F11 -0.01147 -0.00641 0.00427
F12 0.00175 -0.01497 -0.00402
F13 0.00028 -0.00020 0.00004
F14 0.01458 0.00359 0.01150
F15 -0.00028 -0.00044 -0.00046
F16 0.00047 0.00076 0.00342
F17 -0.00234 -0.00339 0.00492
F18 -0.00467 0.00000 -0.00358
F19 -0.10369 -0.07130 -0.07790
F20 -0.00003 -0.00065 0.00014
F21 -0.00156 -0.00880 0.00748
F22 0.00035 0.00011 -0.00070
F23 0.01290 0.00388 -0.00723
F24 -0.00182 -0.00069 0.00213
F25 -0.00825 0.00381 -0.00109
F26 -0.00247 -0.00191 -0.00333
F27 0.00161 -0.00072 0.00164
F28 0.02451 -0.01482 0.01569
F29 -0.00025 -0.00056 0.00061
F30 -0.00081 -0.00160 0.00087
F31 0.00138 0.00110 0.00028
F32 0.00057 0.00057 0.00300
F33 0.00049 -0.00028 -0.00056
F34 0.01521 0.01469 -0.00871
F35 -0.00476 -0.00492 -0.00089
F36 -0.00443 0.00309 -0.00180
Ti1 0.00220 0.00846 -0.00626
Ti2 0.00244 -0.00454 -0.00397
Ti3 -0.00437 0.00898 0.00539
Ti4 -0.00234 -0.00266 -0.00694
Ti5 0.05995 0.06734 0.05917
Ti6 0.00247 -0.00276 -0.00035
Co1 0.00259 -0.00752 -0.00037
Sb1 -0.00275 -0.00231 -0.00967
Yb1 -0.00683 0.00350 -0.00384
Au1 -0.00183 -0.00156 0.00165

F19 moved by -0.01500 -0.00004 -0.00008
F1 -0.00010 -0.00261 -0.00014
F2 0.00116 0.00087 -0.00075
F3 0.00263 0.00092 -0.00306
F4 0.00225 0.00548 0.00435
F5 -0.00061 0.00122 0.00207
F6 -0.00141 0.00020 0.00139
F7 -0.00702 0.00007 -0.00521
F8 -0.00188 0.00034 -0.00768
F9 -0.00647 0.02133 0.00847
F10 0.01719 0.00751 -0.00813
F11 -0.00767 -0.00398 0.00036
F12 0.00201 -0.01712 -0.00702
F13 0.00052 0.00065 -0.00050
F14 -0.01017 -0.00201 -0.00792
F15 0.00118 -0.00428 -0.00223
F16 0.00017 -0.00122 0.00616
F17 -0.00159 -0.00331 0.00366
F18 -0.00534 0.00045 -0.00180
F19 0.10288 0.07848 0.07480
F20 0.00077 -0.00251 -0.00122
F21 -0.00144 -0.00427 0.00395
F22 -0.00165 -0.00499 -0.00168
F23 -0.00143 -0.00504 0.00636
F24 -0.00105 -0.00073 0.00025
F25 0.00775 -0.00135 -0.00106
F26 0.00245 0.00147 0.00249
F27 -0.00016 0.00051 -0.00166
F28 -0.02243 0.01625 -0.01903
F29 -0.00150 -0.00235 -0.00019
F30 -0.00129 -0.00130 0.00021
F31 -0.00069 -0.00206 -0.00109
F32 0.00017 0.00304 0.00357
F33 0.00078 -0.00065 -0.00025
F34 -0.00521 -0.00781 -0.00146
F35 0.00574 0.00164 -0.00027
F36 -0.00354 0.00156 -0.00185
Ti1 0.00187 0.00371 -0.00341
Ti2 0.00360 0.00278 -0.00572
Ti3 0.00649 -0.01105 -0.00609
Ti4 -0.00299 -0.00341 0.00170
Ti5 -0.06739 -0.07669 -0.05185
Ti6 0.00233 0.00595 0.00371
Co1 -0.00499 0.00822 0.00321
Sb1 0.00073 -0.00907 0.00455
Yb1 -0.00259 0.00704 0.00759
Au1 -0.00200 -0.00187 0.00248

F19 moved by -0.00138 0.01494 -0.00001
F1 -0.00083 0.00361 -0.00446
F2 0.00166 -0.00047 0.00064
F3 -0.00084 -0.00165 0.00399
F4 0.00313 0.00793 0.00713
F5 -0.00155 0.00289 0.00208
F6 -0.00287 0.00303 0.00342
F7 0.00862 -0.00206 0.01227
F8 -0.00156 -0.00094 -0.00467
F9 -0.00560 0.01516 0.00746
F10 0.01697 0.00581 -0.00563
F11 -0.01678 -0.00742 0.01467
F12 0.00110 -0.01430 -0.00290
F13 -0.00010 -0.00144 -0.00009
F14 0.02234 0.00934 0.02211
F15 -0.00164 0.00250 0.00053
F16 0.00058 0.00216 0.00234
F17 -0.00146 -0.00383 0.00363
F18 -0.00232 0.00013 -0.00695
F19 -0.06354 -0.14565 -0.08310
F20 -0.00097 0.00119 0.00076
F21 -0.00190 -0.00473 0.00163
F22 0.00261 0.00423 0.00184
F23 0.01682 0.00568 -0.01106
F24 -0.00234 -0.00052 0.00339
F25 -0.00495 0.01306 0.00809
F26 -0.01295 0.00968 -0.01272
F27 0.00287 -0.00137 0.00396
F28 -0.00197 -0.01683 -0.00635
F29 0.00061 0.00095 0.00084
F30 -0.00162 -0.00189 0.00009
F31 0.00323 0.00380 0.00126
F32 -0.00132 0.00025 -0.00134
F33 0.00153 0.00138 -0.00011
F34 0.01882 0.01241 -0.01164
F35 -0.00364 -0.00538 0.00971
F36 -0.00547 0.00473 -0.00135
Ti1 0.00196 0.00533 -0.00153
Ti2 0.00204 -0.01233 -0.00485
Ti3 -0.00003 0.00424 0.02171
Ti4 -0.00180 -0.00212 -0.01123
Ti5 0.03541 0.09437 0.05604
Ti6 0.00280 -0.01076 -0.00092
Co1 0.00116 0.01956 0.00640
Sb1 0.00201 0.00299 -0.01554
Yb1 -0.00618 -0.00140 -0.01363
Au1 -0.00199 -0.00131 0.00416

F19 moved by 0.00138 -0.01494 0.00001
F1 0.00086 -0.00709 0.00263
F2 0.00118 0.00050 -0.00063
F3 0.00398 0.00202 -0.00546
F4 0.00190 0.00454 0.00332
F5 0.00046 -0.00033 0.00170
F6 -0.00090 -0.00102 0.00090
F7 -0.00696 0.00335 -0.00546
F8 -0.00183 0.00092 -0.00869
F9 -0.00624 0.02385 0.00867
F10 0.01732 0.00826 -0.00854
F11 -0.00248 -0.00304 -0.00987
F12 0.00264 -0.01779 -0.00814
F13 0.00091 0.00189 -0.00037
F14 -0.01813 -0.00800 -0.01880
F15 0.00253 -0.00723 -0.00322
F16 0.00006 -0.00260 0.00723
F17 -0.00246 -0.00287 0.00493
F18 -0.00767 0.00032 0.00155
F19 0.06488 0.14939 0.07948
F20 0.00170 -0.00435 -0.00185
F21 -0.00108 -0.00831 0.00978
F22 -0.00388 -0.00907 -0.00417
F23 -0.00517 -0.00679 0.01004
F24 -0.00054 -0.00090 -0.00099
F25 0.00440 -0.01086 -0.01050
F26 0.01254 -0.00981 0.01161
F27 -0.00142 0.00115 -0.00397
F28 0.00475 0.01775 0.00379
F29 -0.00236 -0.00386 -0.00042
F30 -0.00048 -0.00101 0.00098
F31 -0.00255 -0.00476 -0.00207
F32 0.00205 0.00331 0.00789
F33 -0.00024 -0.00228 -0.00068
F34 -0.00896 -0.00534 0.00155
F35 0.00464 0.00217 -0.01084
F36 -0.00251 -0.00006 -0.00229
Ti1 0.00211 0.00676 -0.00808
Ti2 0.00399 0.01046 -0.00486
Ti3 0.00226 -0.00589 -0.02221
Ti4 -0.00352 -0.00398 0.00595
Ti5 -0.04578 -0.10335 -0.05003
Ti6 0.00200 0.01396 0.00430
Co1 -0.00292 -0.01551 -0.00193
Sb1 -0.00395 -0.01428 0.01046
Yb1 -0.00322 0.01188 0.01737
Au1 -0.00185 -0.00212 -0.00001

F19 moved by -0.00214 -0.00603 0.01356
F1 0.00021 -0.00316 -0.00026
F2 0.00190 -0.00144 0.00130
F3 0.00058 -0.00008 0.00102
F4 0.00287 0.00706 0.00614
F5 -0.00005 0.00053 0.00168
F6 -0.00217 0.00127 0.00297
F7 0.00246 0.00247 0.00444
F8 -0.00151 -0.00015 -0.00518
F9 -0.00671 0.01920 0.00922
F10 0.01712 0.00713 -0.00625
F11 -0.01201 -0.00239 0.00779
F12 0.00143 -0.01508 -0.00459
F13 0.00065 0.00041 0.00061
F14 0.00242 0.00063 0.00306
F15 0.00011 -0.00176 -0.00122
F16 0.00040 -0.00021 0.00393
F17 -0.00307 -0.00321 0.00623
F18 -0.00551 -0.00047 -0.00146
F19 -0.02504 -0.00528 -0.06732
F20 0.00016 -0.00123 0.00012
F21 -0.00076 -0.01145 0.01073
F22 -0.00055 -0.00121 -0.00241
F23 0.00415 -0.00400 -0.00092
F24 -0.00185 -0.00087 0.00226
F25 -0.00150 0.00317 -0.00311
F26 0.00022 -0.00286 -0.00284
F27 0.00157 -0.00026 0.00173
F28 0.01467 -0.00251 0.00361
F29 -0.00071 -0.00142 0.00064
F30 -0.00038 -0.00159 0.00160
F31 0.00076 0.00005 -0.00012
F32 0.00055 0.00114 0.00412
F33 0.00013 -0.00123 -0.00054
F34 0.00173 -0.00135 -0.01513
F35 0.00026 0.00715 0.01232
F36 -0.00404 0.00243 -0.00199
Ti1 0.00220 0.01065 -0.00993
Ti2 0.00290 -0.00032 -0.00402
Ti3 0.00128 0.00595 -0.00095
Ti4 -0.00317 -0.00314 -0.00745
Ti5 0.01132 0.01342 0.05293
Ti6 0.00223 0.00119 -0.00056
Co1 -0.00237 -0.00977 0.00887
Sb1 0.00182 -0.00697 -0.00907
Yb1 -0.00314 0.00062 -0.00089
Au1 -0.00149 -0.00106 -0.00101

F19 moved by 0.00214 0.00603 -0.01356
F1 -0.00018 -0.00033 -0.00155
F2 0.00095 0.00145 -0.00127
F3 0.00256 0.00043 -0.00247
F4 0.00216 0.00541 0.00431
F5 -0.00102 0.00200 0.00207
F6 -0.00161 0.00075 0.00138
F7 -0.00088 -0.00107 0.00229
F8 -0.00188 0.00014 -0.00817
F9 -0.00517 0.01984 0.00697
F10 0.01718 0.00695 -0.00791
F11 -0.00722 -0.00791 -0.00300
F12 0.00231 -0.01700 -0.00645
F13 0.00015 0.00004 -0.00107
F14 0.00220 0.00098 0.00066
F15 0.00077 -0.00295 -0.00145
F16 0.00024 -0.00024 0.00563
F17 -0.00087 -0.00349 0.00237
F18 -0.00451 0.00093 -0.00391
F19 0.02253 0.00914 0.05994
F20 0.00058 -0.00193 -0.00119
F21 -0.00219 -0.00176 0.00082
F22 -0.00074 -0.00364 0.00004
F23 0.00739 0.00286 0.00007
F24 -0.00103 -0.00055 0.00013
F25 0.00088 -0.00064 0.00096
F26 -0.00032 0.00243 0.00197
F27 -0.00011 0.00003 -0.00174
F28 -0.01222 0.00359 -0.00630
F29 -0.00102 -0.00148 -0.00021
F30 -0.00171 -0.00131 -0.00051
F31 -0.00006 -0.00099 -0.00067
F32 0.00019 0.00245 0.00246
F33 0.00113 0.00029 -0.00027
F34 0.00835 0.00847 0.00485
F35 0.00073 -0.01077 -0.01395
F36 -0.00394 0.00224 -0.00165
Ti1 0.00188 0.00158 0.00022
Ti2 0.00313 -0.00147 -0.00564
Ti3 0.00092 -0.00787 0.00027
Ti4 -0.00216 -0.00292 0.00216
Ti5 -0.01739 -0.01898 -0.04157
Ti6 0.00256 0.00196 0.00387
Co1 -0.00011 0.01023 -0.00601
Sb1 -0.00373 -0.00445 0.00390
Yb1 -0.00635 0.00993 0.00454
Au1 -0.00235 -0.00238 0.00512

F20 moved by 0.01500 0.00004 0.00008
F1 0.00493 -0.01442 0.01065
F2 0.00190 -0.00146 0.00092
F3 -0.00194 -0.00353 0.00113
F4 0.00127 0.00673 0.00442
F5 -0.00048 0.00110 0.00194
F6 0.00300 -0.00650 -0.00028
F7 0.00103 0.00066 0.00361
F8 0.00049 0.00439 -0.00156
F9 -0.00575 0.01972 0.00830
F10 0.01805 0.00742 -0.00789
F11 -0.00992 -0.00535 0.00285
F12 0.00222 -0.01545 -0.00487
F13 -0.00070 -0.00244 -0.00091
F14 0.00029 0.00037 0.00111
F15 -0.01194 0.00615 -0.01013
F16 0.00023 -0.00017 0.00568
F17 -0.00137 -0.00379 0.00311
F18 -0.00466 -0.00083 -0.00259
F19 -0.00157 0.00052 -0.00411
F20 -0.07429 0.05387 -0.02993
F21 -0.00151 -0.00635 0.00536
F22 -0.00058 -0.00225 -0.00078
F23 0.00486 -0.00145 0.00072
F24 -0.00211 -0.00126 0.00270
F25 0.00251 0.00187 -0.00526
F26 0.00073 -0.00102 0.00092
F27 0.00666 -0.00059 0.00223
F28 0.00240 -0.00320 -0.00073
F29 -0.00672 0.00092 -0.00280
F30 -0.00140 -0.00186 -0.00005
F31 0.03166 0.00576 0.01252
F32 0.00004 0.00049 0.00302
F33 0.00055 -0.00058 -0.00037
F34 0.00576 0.00388 -0.00595
F35 0.00516 -0.00813 -0.00478
F36 -0.00393 0.00228 -0.00151
Ti1 0.00204 0.00751 -0.00360
Ti2 0.00298 -0.00079 -0.00713
Ti3 0.00085 0.01019 -0.00369
Ti4 0.00036 0.00105 -0.00628
Ti5 -0.00650 -0.00045 0.00971
Ti6 0.04523 -0.04703 0.02439
Co1 -0.00124 0.00151 0.00024
Sb1 -0.00333 -0.00697 -0.00414
Yb1 -0.00302 -0.00227 0.00021
Au1 -0.00220 0.00176 0.00361

F20 moved by -0.01500 -0.00004 -0.00008
F1 -0.00483 0.01096 -0.01249
F2 0.00095 0.00148 -0.00092
F3 0.00523 0.00412 -0.00279
F4 0.00372 0.00569 0.00605
F5 -0.00059 0.00145 0.00182
F6 -0.00676 0.00840 0.00463
F7 0.00059 0.00074 0.00312
F8 -0.00385 -0.00447 -0.01188
F9 -0.00612 0.01934 0.00787
F10 0.01624 0.00666 -0.00628
F11 -0.00926 -0.00504 0.00183
F12 0.00153 -0.01666 -0.00619
F13 0.00151 0.00292 0.00045
F14 0.00442 0.00099 0.00268
F15 0.01320 -0.01132 0.00698
F16 0.00040 -0.00028 0.00388
F17 -0.00256 -0.00290 0.00548
F18 -0.00535 0.00129 -0.00278
F19 -0.00078 0.00326 -0.00231
F20 0.07520 -0.05606 0.02674
F21 -0.00148 -0.00673 0.00607
F22 -0.00074 -0.00257 -0.00158
F23 0.00662 0.00024 -0.00157
F24 -0.00077 -0.00017 -0.00032
F25 -0.00291 0.00068 0.00287
F26 -0.00085 0.00054 -0.00183
F27 -0.00518 0.00020 -0.00206
F28 0.00021 0.00436 -0.00201
F29 0.00502 -0.00378 0.00319
F30 -0.00070 -0.00104 0.00113
F31 -0.03023 -0.00675 -0.01263
F32 0.00070 0.00311 0.00356
F33 0.00072 -0.00034 -0.00043
F34 0.00438 0.00328 -0.00423
F35 -0.00425 0.00470 0.00318
F36 -0.00405 0.00237 -0.00213
Ti1 0.00204 0.00464 -0.00608
Ti2 0.00303 -0.00104 -0.00256
Ti3 0.00139 -0.01214 0.00301
Ti4 -0.00566 -0.00707 0.00108
Ti5 0.00012 -0.00558 0.00057
Ti6 -0.04054 0.04854 -0.01974
Co1 -0.00116 -0.00067 0.00269
Sb1 0.00139 -0.00441 -0.00094
Yb1 -0.00825 0.01427 0.00443
Au1 -0.00165 -0.00521 0.00050

F20 moved by -0.00138 0.01494 -0.00001
F1 -0.00528 0.02035 -0.01921
F2 -0.00021 0.00520 -0.00325
F3 0.00497 0.02099 -0.00567
F4 0.00537 0.01243 -0.00134
F5 -0.00083 0.00207 0.00161
F6 -0.01089 0.01077 0.00734
F7 0.00055 0.00057 0.00298
F8 0.00183 0.00007 -0.00007
F9 -0.00606 0.01985 0.00893
F10 0.01670 0.00591 -0.00584
F11 -0.00951 -0.00563 0.00206
F12 0.00202 -0.01873 -0.00696
F13 0.00417 0.00879 0.00236
F14 0.00680 0.00396 0.00900
F15 0.01050 -0.02011 -0.01441
F16 0.00038 -0.00003 0.00224
F17 -0.00392 -0.00180 0.00754
F18 -0.00469 0.00250 -0.00373
F19 -0.00023 0.00488 -0.00133
F20 0.06017 -0.16841 0.08432
F21 -0.00148 -0.00652 0.00611
F22 -0.00088 -0.00291 -0.00228
F23 0.00740 0.00105 -0.00276
F24 0.00099 0.00104 -0.00384
F25 -0.00315 0.00046 0.00486
F26 -0.00147 0.00106 -0.00308
F27 -0.00046 0.00433 -0.00304
F28 -0.00059 0.00812 -0.00258
F29 0.01124 0.02125 -0.00086
F30 -0.00012 -0.00023 0.00182
F31 -0.01897 -0.01963 -0.00399
F32 0.00051 0.00462 0.00344
F33 0.00099 0.00023 -0.00054
F34 0.00399 0.00300 -0.00313
F35 -0.00427 0.00592 0.00450
F36 -0.00423 0.00245 -0.00268
Ti1 0.00242 0.00047 -0.00690
Ti2 0.00305 -0.00191 0.00189
Ti3 0.00145 -0.02079 0.00671
Ti4 -0.01221 -0.02207 0.00991
Ti5 -0.00072 -0.00954 -0.00495
Ti6 -0.04844 0.11775 -0.05282
Co1 -0.00109 -0.00127 0.00387
Sb1 -0.00029 0.00046 -0.00411
Yb1 -0.00136 0.02313 -0.00842
Au1 -0.00409 -0.01408 -0.00363

F20 moved by 0.00138 -0.01494 0.00001
F1 0.00540 -0.02425 0.01770
F2 0.00307 -0.00519 0.00324
F3 -0.00172 -0.01958 0.00392
F4 -0.00034 0.00000 0.01160
F5 -0.00024 0.00046 0.00214
F6 0.00737 -0.00901 -0.00313
F7 0.00104 0.00075 0.00383
F8 -0.00522 -0.00005 -0.01327
F9 -0.00580 0.01922 0.00726
F10 0.01759 0.00818 -0.00830
F11 -0.00975 -0.00478 0.00269
F12 0.00173 -0.01338 -0.00406
F13 -0.00338 -0.00838 -0.00284
F14 -0.00205 -0.00256 -0.00512
F15 -0.00950 0.01522 0.01119
F16 0.00026 -0.00042 0.00734
F17 0.00001 -0.00490 0.00100
F18 -0.00532 -0.00208 -0.00163
F19 -0.00210 -0.00108 -0.00509
F20 -0.06311 0.17112 -0.09294
F21 -0.00151 -0.00654 0.00531
F22 -0.00042 -0.00199 -0.00009
F23 0.00407 -0.00229 0.00194
F24 -0.00386 -0.00247 0.00621
F25 0.00277 0.00209 -0.00725
F26 0.00142 -0.00149 0.00222
F27 0.00202 -0.00490 0.00328
F28 0.00324 -0.00705 -0.00012
F29 -0.01332 -0.02475 0.00139
F30 -0.00199 -0.00267 -0.00076
F31 0.02000 0.01908 0.00320
F32 0.00023 -0.00104 0.00315
F33 0.00027 -0.00116 -0.00026
F34 0.00616 0.00417 -0.00705
F35 0.00527 -0.00945 -0.00618
F36 -0.00375 0.00220 -0.00096
Ti1 0.00165 0.01168 -0.00271
Ti2 0.00300 0.00015 -0.01158
Ti3 0.00074 0.01907 -0.00748
Ti4 0.00677 0.01622 -0.01497
Ti5 -0.00574 0.00354 0.01521
Ti6 0.05832 -0.12208 0.06308
Co1 -0.00132 0.00222 -0.00103
Sb1 -0.00168 -0.01185 -0.00122
Yb1 -0.01049 -0.01068 0.01339
Au1 0.00026 0.01071 0.00785

F20 moved by -0.00214 -0.00603 0.01356
F1 0.00246 -0.01368 0.00941
F2 0.00262 -0.00362 0.00194
F3 0.00218 -0.00955 -0.00245
F4 -0.00194 -0.00644 0.01296
F5 -0.00062 0.00104 0.00265
F6 0.00388 -0.00364 -0.00794
F7 0.00157 0.00041 0.00542
F8 0.00219 0.00547 -0.00176
F9 -0.00606 0.02055 0.00927
F10 0.01734 0.00821 -0.00660
F11 -0.01051 -0.00546 0.00439
F12 0.00189 -0.01507 -0.00360
F13 -0.00236 -0.00586 -0.00259
F14 0.00195 0.00185 0.00040
F15 -0.00749 -0.00971 0.04799
F16 0.00031 -0.00103 0.00853
F17 -0.00080 -0.00383 0.00228
F18 -0.00475 -0.00089 -0.00283
F19 -0.00088 0.00216 -0.00252
F20 -0.03814 0.13855 -0.20194
F21 -0.00150 -0.00646 0.00616
F22 -0.00068 -0.00263 -0.00010
F23 0.00460 -0.00160 0.00132
F24 -0.00332 -0.00233 0.00496
F25 -0.00057 0.00263 -0.00153
F26 0.00103 -0.00090 0.00165
F27 -0.00184 -0.00292 -0.00197
F28 0.00179 -0.00166 -0.00073
F29 -0.00852 -0.01605 -0.00247
F30 -0.00133 -0.00182 0.00000
F31 0.01169 0.00666 -0.00123
F32 0.00012 0.00030 0.00266
F33 0.00076 -0.00058 0.00025
F34 0.00499 0.00372 -0.00470
F35 0.00004 -0.00049 -0.00105
F36 -0.00345 0.00176 -0.00087
Ti1 0.00163 0.00838 -0.00560
Ti2 0.00292 0.00125 -0.01287
Ti3 0.00059 0.00955 -0.00401
Ti4 0.00472 0.01619 -0.00416
Ti5 -0.00337 -0.00373 0.00477
Ti6 0.05673 -0.11631 0.10978
Co1 -0.00139 0.00139 -0.00264
Sb1 -0.00209 -0.00932 -0.01088
Yb1 -0.02566 0.01068 0.04303
Au1 -0.00064 0.00478 0.00726

F20 moved by 0.00214 0.00603 -0.01356
F1 -0.00243 0.01008 -0.01109
F2 0.00024 0.00364 -0.00193
F3 0.00106 0.01035 0.00083
F4 0.00709 0.01939 -0.00300
F5 -0.00045 0.00149 0.00110
F6 -0.00755 0.00559 0.01206
F7 0.00001 0.00093 0.00134
F8 -0.00561 -0.00553 -0.01158
F9 -0.00579 0.01849 0.00688
F10 0.01697 0.00587 -0.00759
F11 -0.00870 -0.00494 0.00032
F12 0.00186 -0.01703 -0.00745
F13 0.00317 0.00630 0.00214
F14 0.00278 -0.00056 0.00338
F15 0.00821 0.00405 -0.04861
F16 0.00033 0.00058 0.00106
F17 -0.00311 -0.00288 0.00628
F18 -0.00527 0.00132 -0.00253
F19 -0.00146 0.00158 -0.00395
F20 0.03499 -0.13496 0.19486
F21 -0.00149 -0.00661 0.00524
F22 -0.00062 -0.00226 -0.00229
F23 0.00686 0.00034 -0.00219
F24 0.00045 0.00091 -0.00257
F25 0.00034 -0.00005 -0.00118
F26 -0.00114 0.00047 -0.00255
F27 0.00352 0.00228 0.00240
F28 0.00087 0.00270 -0.00198
F29 0.00666 0.01295 0.00282
F30 -0.00077 -0.00108 0.00107
F31 -0.01041 -0.00713 0.00053
F32 0.00063 0.00326 0.00392
F33 0.00051 -0.00035 -0.00105
F34 0.00520 0.00346 -0.00553
F35 0.00108 -0.00315 -0.00076
F36 -0.00453 0.00289 -0.00277
Ti1 0.00245 0.00379 -0.00402
Ti2 0.00313 -0.00304 0.00318
Ti3 0.00162 -0.01127 0.00331
Ti4 -0.01015 -0.02230 -0.00124
Ti5 -0.00315 -0.00219 0.00566
Ti6 -0.04689 0.11164 -0.10227
Co1 -0.00100 -0.00045 0.00557
Sb1 0.00014 -0.00204 0.00580
Yb1 0.01362 0.00163 -0.03845
Au1 -0.00319 -0.00817 -0.00313

F21 moved by 0.01500 0.00004 0.00008
F1 0.00002 -0.00177 -0.00087
F2 0.00303 0.00062 -0.00048
F3 0.00160 0.00025 -0.00087
F4 0.00251 0.00632 0.00523
F5 0.00195 -0.01001 0.00284
F6 -0.00194 0.00105 0.00226
F7 0.00116 0.00076 0.00362
F8 -0.00161 -0.00005 -0.00673
F9 0.01033 0.01626 0.00746
F10 0.01773 0.00944 -0.00546
F11 -0.00959 -0.00515 0.00232
F12 0.00196 -0.01587 -0.00551
F13 0.00046 0.00006 -0.00016
F14 0.00222 0.00078 0.00178
F15 0.00044 -0.00238 -0.00135
F16 0.00066 -0.00024 0.00515
F17 -0.00188 -0.00071 0.00079
F18 -0.00492 0.00020 -0.00269
F19 -0.00124 0.00146 -0.00262
F20 0.00035 -0.00156 -0.00054
F21 -0.04156 -0.01266 0.00763
F22 -0.00012 -0.00214 -0.00125
F23 0.00574 -0.00060 -0.00043
F24 -0.00084 -0.00049 0.00093
F25 -0.00036 0.00123 -0.00105
F26 -0.00003 -0.00020 -0.00043
F27 0.00072 -0.00010 -0.00003
F28 0.00132 0.00065 -0.00139
F29 -0.00092 -0.00155 0.00018
F30 -0.00097 -0.00831 0.01022
F31 0.00035 -0.00047 -0.00039
F32 0.00034 0.00180 0.00326
F33 0.00872 0.01360 -0.00213
F34 0.00634 0.00353 -0.00495
F35 0.00054 -0.00168 -0.00067
F36 -0.00391 0.00261 -0.00160
Ti1 0.01859 0.01602 -0.01227
Ti2 -0.00290 -0.00274 -0.00620
Ti3 0.00109 -0.00105 -0.00033
Ti4 -0.00240 -0.00317 -0.00236
Ti5 -0.00354 -0.00288 0.00450
Ti6 0.00251 0.00161 0.00155
Co1 -0.00101 0.00030 0.00149
Sb1 -0.00329 -0.00640 -0.00259
Yb1 -0.00472 0.00523 0.00197
Au1 -0.00290 -0.00161 0.00219

F21 moved by -0.01500 -0.00004 -0.00008
F1 0.00001 -0.00172 -0.00095
F2 -0.00028 -0.00022 0.00026
F3 0.00155 0.00013 -0.00065
F4 0.00252 0.00618 0.00523
F5 -0.00315 0.01249 0.00098
F6 -0.00183 0.00096 0.00206
F7 0.00043 0.00064 0.00313
F8 -0.00178 0.00004 -0.00661
F9 -0.02243 0.02316 0.00890
F10 0.01652 0.00464 -0.00867
F11 -0.00961 -0.00522 0.00237
F12 0.00178 -0.01621 -0.00553
F13 0.00034 0.00039 -0.00031
F14 0.00219 0.00075 0.00174
F15 0.00045 -0.00236 -0.00135
F16 -0.00003 -0.00022 0.00443
F17 -0.00196 -0.00605 0.00777
F18 -0.00508 0.00025 -0.00270
F19 -0.00111 0.00233 -0.00383
F20 0.00039 -0.00160 -0.00054
F21 0.03873 -0.00276 0.00593
F22 -0.00118 -0.00271 -0.00111
F23 0.00575 -0.00062 -0.00043
F24 -0.00206 -0.00093 0.00148
F25 -0.00020 0.00123 -0.00117
F26 -0.00008 -0.00023 -0.00050
F27 0.00070 -0.00009 -0.00003
F28 0.00129 0.00054 -0.00135
F29 -0.00083 -0.00137 0.00024
F30 -0.00118 0.00530 -0.00892
F31 0.00034 -0.00049 -0.00042
F32 0.00040 0.00179 0.00330
F33 -0.00755 -0.01486 0.00141
F34 0.00382 0.00366 -0.00531
F35 0.00047 -0.00169 -0.00062
F36 -0.00407 0.00205 -0.00204
Ti1 -0.01421 -0.00154 0.00014
Ti2 0.00897 0.00094 -0.00353
Ti3 0.00113 -0.00092 -0.00028
Ti4 -0.00280 -0.00305 -0.00280
Ti5 -0.00288 -0.00314 0.00589
Ti6 0.00230 0.00160 0.00182
Co1 -0.00139 0.00053 0.00145
Sb1 0.00134 -0.00512 -0.00264
Yb1 -0.00471 0.00533 0.00182
Au1 -0.00095 -0.00181 0.00198

F21 moved by -0.00138 0.01494 -0.00001
F1 -0.00002 -0.00124 -0.00112
F2 -0.00315 0.01663 -0.00943
F3 0.00316 0.00186 -0.00381
F4 0.00309 0.00935 0.00602
F5 -0.01479 0.02387 0.00577
F6 -0.00171 0.00005 0.00231
F7 0.00059 0.00444 0.00230
F8 -0.00060 -0.00035 -0.00349
F9 -0.01047 0.02380 0.01235
F10 0.02223 0.01604 0.00175
F11 -0.00944 -0.00239 0.00218
F12 0.00201 -0.01252 -0.00436
F13 0.00005 0.00086 -0.00153
F14 0.00041 -0.00014 -0.00088
F15 0.00069 -0.00316 -0.00161
F16 -0.00010 -0.00030 0.00789
F17 0.00669 -0.01204 -0.00395
F18 -0.00355 0.00048 -0.00474
F19 -0.00342 0.00351 -0.00831
F20 0.00056 -0.00156 -0.00041
F21 -0.00267 -0.24181 0.19790
F22 0.00144 0.00296 0.00029
F23 0.00658 0.00032 -0.00158
F24 -0.00143 0.00159 -0.00060
F25 0.00057 -0.00010 -0.00333
F26 -0.00073 0.00085 -0.00164
F27 -0.00150 0.00193 -0.00256
F28 0.00037 0.00357 -0.00297
F29 -0.00207 -0.00332 -0.00041
F30 -0.01370 -0.00915 -0.00785
F31 -0.00006 -0.00095 -0.00070
F32 -0.00038 0.00177 0.00128
F33 0.01405 0.01176 0.00193
F34 0.00592 0.00393 -0.00796
F35 0.00169 -0.00176 -0.00345
F36 -0.00563 0.00513 -0.00167
Ti1 0.00935 0.21064 -0.18829
Ti2 0.00643 -0.01480 -0.01186
Ti3 0.00025 -0.00438 0.00482
Ti4 0.00167 -0.01462 0.00546
Ti5 -0.00105 -0.00212 0.01838
Ti6 0.00333 0.00364 0.00151
Co1 -0.00090 -0.00776 0.00347
Sb1 -0.00636 -0.02010 -0.01193
Yb1 -0.00492 0.00531 0.00686
Au1 -0.00239 0.00025 0.00802

F21 moved by 0.00138 -0.01494 0.00001
F1 0.00006 -0.00225 -0.00069
F2 0.00602 -0.01671 0.00943
F3 -0.00002 -0.00151 0.00234
F4 0.00193 0.00312 0.00443
F5 0.01413 -0.02204 -0.00207
F6 -0.00206 0.00197 0.00203
F7 0.00103 -0.00304 0.00445
F8 -0.00278 0.00034 -0.00987
F9 -0.00147 0.01513 0.00382
F10 0.01217 -0.00179 -0.01567
F11 -0.00978 -0.00799 0.00252
F12 0.00175 -0.01956 -0.00668
F13 0.00076 -0.00042 0.00108
F14 0.00402 0.00168 0.00444
F15 0.00020 -0.00156 -0.00107
F16 0.00075 -0.00013 0.00165
F17 -0.01075 0.00551 0.01257
F18 -0.00647 -0.00003 -0.00062
F19 0.00103 0.00027 0.00176
F20 0.00018 -0.00161 -0.00066
F21 0.00052 0.23753 -0.19983
F22 -0.00273 -0.00781 -0.00266
F23 0.00490 -0.00155 0.00072
F24 -0.00144 -0.00301 0.00297
F25 -0.00114 0.00255 0.00117
F26 0.00063 -0.00128 0.00073
F27 0.00295 -0.00215 0.00255
F28 0.00225 -0.00244 0.00025
F29 0.00033 0.00043 0.00084
F30 0.01176 0.00644 0.00888
F31 0.00076 0.00000 -0.00009
F32 0.00113 0.00182 0.00531
F33 -0.01303 -0.01281 -0.00274
F34 0.00419 0.00319 -0.00217
F35 -0.00071 -0.00161 0.00220
F36 -0.00235 -0.00046 -0.00198
Ti1 -0.00622 -0.20685 0.19190
Ti2 -0.00048 0.01294 0.00226
Ti3 0.00198 0.00244 -0.00548
Ti4 -0.00701 0.00856 -0.01075
Ti5 -0.00532 -0.00373 -0.00818
Ti6 0.00147 -0.00046 0.00180
Co1 -0.00149 0.00860 -0.00051
Sb1 0.00436 0.00874 0.00680
Yb1 -0.00451 0.00523 -0.00318
Au1 -0.00144 -0.00368 -0.00393

F21 moved by -0.00214 -0.00603 0.01356
F1 0.00017 -0.00258 0.00002
F2 0.00821 -0.02706 0.01762
F3 -0.00072 -0.00247 0.00405
F4 0.00194 0.00255 0.00414
F5 0.00860 -0.00677 -0.01037
F6 -0.00267 0.00295 0.00326
F7 0.00043 -0.00265 0.00256
F8 -0.00258 0.00082 -0.01023
F9 -0.00751 0.01683 0.00207
F10 0.01764 0.00762 -0.01086
F11 -0.00929 -0.00765 0.00130
F12 0.00210 -0.01858 -0.00717
F13 0.00071 -0.00142 0.00148
F14 0.00515 0.00216 0.00627
F15 -0.00048 -0.00056 0.00018
F16 0.00070 0.00073 0.00097
F17 -0.01469 0.00201 0.02079
F18 -0.00761 -0.00016 0.00091
F19 0.00130 -0.00217 0.00228
F20 -0.00003 -0.00127 -0.00005
F21 0.00761 0.28324 -0.29382
F22 -0.00240 -0.00658 -0.00270
F23 0.00441 -0.00173 0.00135
F24 -0.00055 -0.00246 -0.00019
F25 -0.00109 0.00239 0.00373
F26 0.00097 -0.00140 0.00142
F27 0.00404 -0.00291 0.00392
F28 0.00296 -0.00474 0.00116
F29 0.00115 0.00158 0.00166
F30 0.01774 0.00233 0.01440
F31 0.00139 0.00078 0.00060
F32 0.00168 0.00181 0.00671
F33 -0.01168 -0.01031 -0.00950
F34 0.00306 0.00152 0.00066
F35 -0.00163 -0.00192 0.00426
F36 -0.00315 0.00043 -0.00264
Ti1 -0.01031 -0.26251 0.27649
Ti2 0.00244 0.00760 0.00599
Ti3 0.00258 0.00406 -0.00908
Ti4 -0.01109 0.01320 -0.01239
Ti5 -0.00621 0.00101 -0.01637
Ti6 0.00139 -0.00307 -0.00206
Co1 -0.00146 0.00922 0.00061
Sb1 0.00132 0.00570 0.01308
Yb1 -0.00413 0.00444 -0.00795
Au1 -0.00036 -0.00402 -0.00850

F21 moved by 0.00214 0.00603 -0.01356
F1 -0.00014 -0.00090 -0.00183
F2 -0.00523 0.02636 -0.01711
F3 0.00384 0.00280 -0.00548
F4 0.00307 0.00983 0.00626
F5 -0.00963 0.00949 0.01384
F6 -0.00110 -0.00093 0.00105
F7 0.00122 0.00399 0.00428
F8 -0.00083 -0.00084 -0.00321
F9 -0.00423 0.02201 0.01406
F10 0.01656 0.00628 -0.00341
F11 -0.00994 -0.00280 0.00343
F12 0.00164 -0.01358 -0.00390
F13 0.00011 0.00186 -0.00192
F14 -0.00072 -0.00062 -0.00272
F15 0.00138 -0.00417 -0.00286
F16 -0.00006 -0.00118 0.00860
F17 0.01048 -0.00856 -0.01188
F18 -0.00242 0.00062 -0.00626
F19 -0.00370 0.00609 -0.00882
F20 0.00077 -0.00191 -0.00105
F21 -0.01079 -0.27373 0.28528
F22 0.00109 0.00172 0.00033
F23 0.00704 0.00050 -0.00217
F24 -0.00228 0.00103 0.00248
F25 0.00051 0.00007 -0.00595
F26 -0.00106 0.00097 -0.00230
F27 -0.00255 0.00265 -0.00391
F28 -0.00035 0.00590 -0.00388
F29 -0.00288 -0.00445 -0.00123
F30 -0.01930 -0.00503 -0.01306
F31 -0.00072 -0.00175 -0.00141
F32 -0.00093 0.00180 -0.00011
F33 0.01287 0.00948 0.00847
F34 0.00707 0.00562 -0.01081
F35 0.00262 -0.00145 -0.00550
F36 -0.00484 0.00423 -0.00102
Ti1 0.01428 0.25217 -0.26640
Ti2 0.00359 -0.00948 -0.01560
Ti3 -0.00034 -0.00603 0.00833
Ti4 0.00555 -0.01899 0.00706
Ti5 -0.00012 -0.00698 0.02661
Ti6 0.00339 0.00626 0.00544
Co1 -0.00094 -0.00833 0.00222
Sb1 -0.00317 -0.01668 -0.01815
Yb1 -0.00531 0.00615 0.01167
Au1 -0.00347 0.00053 0.01253

F22 moved by 0.01500 0.00004 0.00008
F1 0.00029 -0.00410 -0.00007
F2 0.00226 -0.00125 0.00174
F3 0.00084 -0.00021 0.00027
F4 0.00174 0.00398 0.00293
F5 -0.00445 -0.00092 0.00193
F6 -0.00183 0.00093 0.00219
F7 -0.00325 0.00046 0.00042
F8 -0.00159 0.00050 -0.00757
F9 -0.00597 0.02206 0.00798
F10 0.01715 0.00777 -0.00768
F11 -0.00328 -0.00053 -0.00334
F12 0.00257 -0.01849 -0.00580
F13 0.00056 0.00079 0.00077
F14 0.00271 0.00136 0.00230
F15 0.00055 -0.00259 -0.00198
F16 0.00189 0.00843 -0.00801
F17 -0.00301 -0.00220 0.00690
F18 -0.00666 0.00013 -0.00044
F19 -0.00018 0.00528 -0.00145
F20 0.00046 -0.00182 -0.00066
F21 -0.00096 -0.00437 0.00481
F22 -0.13838 -0.12128 -0.02618
F23 0.00024 -0.00126 0.00489
F24 -0.00489 -0.00086 0.01111
F25 -0.00078 0.00230 -0.00114
F26 0.00621 -0.00032 0.00588
F27 0.00118 -0.00070 0.00077
F28 0.00080 0.00235 -0.00115
F29 -0.00086 -0.00151 0.00036
F30 0.00065 -0.00054 0.00241
F31 0.00020 -0.00071 -0.00050
F32 0.00125 0.00229 0.00567
F33 0.01590 0.01654 0.01033
F34 0.00577 0.00504 -0.00612
F35 0.00037 -0.00106 -0.00023
F36 0.04231 -0.00237 0.00043
Ti1 -0.00496 -0.00090 -0.01177
Ti2 0.07889 0.09064 0.00985
Ti3 0.00269 -0.00062 -0.00874
Ti4 0.00088 0.00215 -0.00673
Ti5 -0.00448 -0.00904 0.00436
Ti6 0.00203 0.00320 0.00197
Co1 0.00517 0.00779 0.00523
Sb1 -0.00353 -0.00903 0.00389
Yb1 -0.00475 0.00506 0.00130
Au1 -0.00170 -0.00236 -0.00107

F22 moved by -0.01500 -0.00004 -0.00008
F1 -0.00024 0.00054 -0.00172
F2 0.00061 0.00125 -0.00171
F3 0.00247 0.00093 -0.00200
F4 0.00329 0.00848 0.00750
F5 0.00338 0.00334 0.00180
F6 -0.00192 0.00106 0.00213
F7 0.00478 0.00094 0.00631
F8 -0.00181 -0.00050 -0.00581
F9 -0.00589 0.01700 0.00818
F10 0.01716 0.00632 -0.00650
F11 -0.01597 -0.00993 0.00809
F12 0.00116 -0.01358 -0.00525
F13 0.00024 -0.00034 -0.00123
F14 0.00201 0.00003 0.00150
F15 0.00050 -0.00271 -0.00075
F16 -0.00134 -0.00880 0.01735
F17 -0.00092 -0.00450 0.00169
F18 -0.00337 0.00031 -0.00492
F19 -0.00214 -0.00148 -0.00499
F20 0.00056 -0.00154 -0.00056
F21 -0.00202 -0.00869 0.00661
F22 0.13408 0.11049 0.02254
F23 0.01116 0.00006 -0.00564
F24 0.00195 -0.00061 -0.00874
F25 0.00047 0.00028 -0.00148
F26 -0.00639 -0.00012 -0.00687
F27 0.00039 0.00016 -0.00051
F28 0.00183 -0.00124 -0.00157
F29 -0.00088 -0.00141 0.00005
F30 -0.00273 -0.00235 -0.00132
F31 0.00088 -0.00001 -0.00014
F32 -0.00051 0.00129 0.00091
F33 -0.01439 -0.01726 -0.01100
F34 0.00440 0.00214 -0.00410
F35 0.00072 -0.00247 -0.00149
F36 -0.05008 0.00741 -0.00376
Ti1 0.00893 0.01303 0.00208
Ti2 -0.06989 -0.08640 -0.01824
Ti3 -0.00038 -0.00121 0.00804
Ti4 -0.00628 -0.00816 0.00155
Ti5 -0.00203 0.00303 0.00595
Ti6 0.00267 0.00010 0.00146
Co1 -0.00762 -0.00749 -0.00259
Sb1 0.00168 -0.00243 -0.00892
Yb1 -0.00628 0.00610 0.00293
Au1 -0.00213 -0.00106 0.00518

F22 moved by -0.00138 0.01494 -0.00001
F1 0.00038 -0.00606 0.00063
F2 0.00273 -0.00247 0.00379
F3 0.00014 -0.00063 0.00136
F4 0.00133 0.00234 0.00308
F5 -0.01027 0.02427 0.01255
F6 -0.00169 0.00085 0.00198
F7 -0.01116 0.01874 -0.00488
F8 -0.00199 0.00148 -0.00881
F9 -0.00684 0.02514 0.00754
F10 0.01780 0.00922 -0.00895
F11 -0.00164 0.00086 -0.00583
F12 0.00073 -0.01733 -0.00996
F13 0.00083 0.00133 0.00162
F14 0.00321 0.00189 0.00287
F15 0.00087 -0.00275 -0.00277
F16 0.00879 0.00989 -0.01255
F17 -0.00493 -0.00095 0.00999
F18 -0.00814 0.00001 0.00154
F19 0.00123 0.00846 0.00140
F20 0.00050 -0.00203 -0.00093
F21 -0.00126 -0.00133 0.00369
F22 -0.10543 -0.20330 -0.04109
F23 -0.00363 0.00007 0.01550
F24 -0.00396 -0.00267 0.01698
F25 -0.00140 0.00341 -0.00119
F26 0.00655 -0.00199 0.00740
F27 0.00192 -0.00152 0.00150
F28 0.00019 0.00360 -0.00082
F29 -0.00078 -0.00145 0.00041
F30 0.00182 0.00092 0.00442
F31 0.00005 -0.00091 -0.00068
F32 0.00173 0.00256 0.00757
F33 0.01585 0.02133 0.01276
F34 0.00622 0.00622 -0.00675
F35 0.00021 -0.00051 0.00016
F36 0.00906 -0.01675 -0.00115
Ti1 -0.00062 -0.01198 -0.02146
Ti2 0.07322 0.11915 0.00909
Ti3 0.00715 0.00022 -0.01665
Ti4 0.00142 0.00627 -0.01212
Ti5 -0.00497 -0.01423 0.00325
Ti6 0.00143 0.00455 0.00301
Co1 0.00971 0.03170 0.01099
Sb1 -0.00009 -0.01748 0.01434
Yb1 -0.00473 0.00492 0.00102
Au1 -0.00148 -0.00309 -0.00381

F22 moved by 0.00138 -0.01494 0.00001
F1 -0.00034 0.00258 -0.00243
F2 0.00014 0.00244 -0.00377
F3 0.00302 0.00099 -0.00286
F4 0.00369 0.01011 0.00731
F5 0.00903 -0.02114 -0.00858
F6 -0.00208 0.00117 0.00236
F7 0.01305 -0.01793 0.01173
F8 -0.00140 -0.00148 -0.00453
F9 -0.00501 0.01387 0.00863
F10 0.01649 0.00486 -0.00519
F11 -0.01766 -0.01132 0.01064
F12 0.00302 -0.01469 -0.00104
F13 -0.00004 -0.00092 -0.00210
F14 0.00120 -0.00036 0.00066
F15 0.00001 -0.00198 0.00009
F16 -0.00797 -0.01023 0.02175
F17 0.00099 -0.00575 -0.00137
F18 -0.00187 0.00045 -0.00692
F19 -0.00358 -0.00468 -0.00787
F20 0.00024 -0.00113 -0.00016
F21 -0.00173 -0.01175 0.00775
F22 0.09884 0.19554 0.03899
F23 0.01514 -0.00122 -0.01644
F24 0.00109 0.00116 -0.01464
F25 0.00083 -0.00096 -0.00102
F26 -0.00668 0.00162 -0.00833
F27 -0.00049 0.00131 -0.00155
F28 0.00243 -0.00243 -0.00192
F29 -0.00096 -0.00145 0.00003
F30 -0.00390 -0.00382 -0.00332
F31 0.00064 -0.00005 -0.00012
F32 -0.00099 0.00104 -0.00100
F33 -0.01451 -0.02201 -0.01346
F34 0.00394 0.00095 -0.00344
F35 0.00080 -0.00286 -0.00144
F36 -0.01691 0.02094 -0.00255
Ti1 0.00469 0.02419 0.01166
Ti2 -0.06028 -0.11415 -0.01690
Ti3 -0.00492 -0.00223 0.01597
Ti4 -0.00677 -0.01229 0.00703
Ti5 -0.00144 0.00825 0.00709
Ti6 0.00337 -0.00137 0.00032
Co1 -0.01414 -0.03462 -0.01003
Sb1 -0.00185 0.00603 -0.01963
Yb1 -0.00471 0.00563 0.00274
Au1 -0.00235 -0.00033 0.00791

F22 moved by -0.00214 -0.00603 0.01356
F1 0.00007 -0.00179 0.00005
F2 0.00053 0.00203 -0.00137
F3 0.00078 0.00020 0.00052
F4 0.00290 0.00858 0.00927
F5 0.00187 -0.00151 -0.00247
F6 -0.00211 0.00108 0.00278
F7 0.00343 -0.00500 0.00255
F8 -0.00137 -0.00107 -0.00562
F9 -0.00570 0.01761 0.00794
F10 0.01686 0.00587 -0.00665
F11 -0.01236 -0.00796 0.00342
F12 0.00401 -0.01870 -0.00300
F13 0.00108 0.00216 0.00079
F14 0.00233 0.00070 0.00211
F15 0.00027 -0.00256 -0.00019
F16 -0.01031 -0.01451 0.00704
F17 -0.00145 -0.00381 0.00313
F18 -0.00550 0.00041 -0.00197
F19 -0.00189 0.00139 -0.00533
F20 0.00066 -0.00233 0.00036
F21 -0.00175 -0.00771 0.00577
F22 0.04321 0.06034 -0.02729
F23 0.00467 0.00396 0.00459
F24 0.00181 0.00504 0.00498
F25 -0.00013 0.00058 -0.00072
F26 -0.00056 0.00125 -0.00126
F27 0.00128 -0.00033 0.00110
F28 0.00108 0.00125 -0.00157
F29 -0.00079 -0.00148 0.00058
F30 -0.00203 -0.00192 -0.00062
F31 0.00021 -0.00081 0.00007
F32 0.00051 0.00208 0.00396
F33 -0.00608 -0.00895 -0.00474
F34 0.00480 0.00278 -0.00470
F35 0.00033 -0.00173 -0.00020
F36 -0.01313 0.00961 -0.00648
Ti1 0.00452 0.00921 0.00117
Ti2 -0.02492 -0.04827 0.01318
Ti3 0.00347 -0.00346 -0.00246
Ti4 -0.00208 -0.00877 -0.00893
Ti5 -0.00249 -0.00095 0.00501
Ti6 0.00247 0.00257 -0.00191
Co1 0.00045 -0.00110 0.01142
Sb1 -0.00179 0.00197 -0.00523
Yb1 -0.00484 0.00634 -0.00062
Au1 -0.00225 -0.00230 0.00159

F22 moved by 0.00214 0.00603 -0.01356
F1 -0.00003 -0.00170 -0.00186
F2 0.00231 -0.00198 0.00136
F3 0.00236 0.00016 -0.00199
F4 0.00212 0.00392 0.00130
F5 -0.00291 0.00394 0.00620
F6 -0.00166 0.00093 0.00156
F7 -0.00183 0.00635 0.00414
F8 -0.00202 0.00105 -0.00774
F9 -0.00616 0.02142 0.00822
F10 0.01743 0.00820 -0.00751
F11 -0.00688 -0.00248 0.00126
F12 -0.00019 -0.01346 -0.00797
F13 -0.00027 -0.00169 -0.00124
F14 0.00210 0.00085 0.00144
F15 0.00062 -0.00217 -0.00249
F16 0.01132 0.01456 0.00245
F17 -0.00247 -0.00290 0.00543
F18 -0.00452 0.00004 -0.00340
F19 -0.00046 0.00238 -0.00111
F20 0.00008 -0.00084 -0.00143
F21 -0.00124 -0.00539 0.00567
F22 -0.04482 -0.06550 0.02406
F23 0.00681 -0.00530 -0.00555
F24 -0.00461 -0.00636 -0.00256
F25 -0.00045 0.00189 -0.00147
F26 0.00047 -0.00169 0.00037
F27 0.00017 0.00012 -0.00112
F28 0.00154 -0.00008 -0.00115
F29 -0.00096 -0.00143 -0.00016
F30 -0.00008 -0.00099 0.00168
F31 0.00048 -0.00015 -0.00087
F32 0.00024 0.00152 0.00263
F33 0.00725 0.00793 0.00384
F34 0.00535 0.00439 -0.00547
F35 0.00066 -0.00164 -0.00106
F36 0.00504 -0.00498 0.00279
Ti1 -0.00041 0.00302 -0.01076
Ti2 0.03075 0.04609 -0.02213
Ti3 -0.00125 0.00150 0.00177
Ti4 -0.00327 0.00259 0.00365
Ti5 -0.00392 -0.00505 0.00525
Ti6 0.00233 0.00064 0.00525
Co1 -0.00262 0.00248 -0.00823
Sb1 -0.00016 -0.01328 0.00013
Yb1 -0.00460 0.00423 0.00433
Au1 -0.00159 -0.00114 0.00254

F23 moved by 0.01500 0.00004 0.00008
F1 0.00102 0.01396 -0.00990
F2 0.00128 0.00015 -0.00112
F3 0.00210 -0.00015 -0.00171
F4 0.00202 0.00499 0.00376
F5 0.00082 -0.00066 0.00046
F6 -0.00216 0.00209 0.00125
F7 -0.00421 0.00333 -0.00165
F8 -0.00203 0.00071 -0.00851
F9 -0.00622 0.02084 0.00751
F10 0.01755 0.00775 -0.00837
F11 -0.00866 -0.00436 -0.00110
F12 0.00193 -0.01645 -0.00704
F13 -0.00101 -0.00313 -0.00218
F14 0.00340 0.00055 0.00296
F15 -0.00068 -0.00104 -0.00034
F16 -0.00024 -0.00121 0.00590
F17 -0.00015 -0.00389 0.00069
F18 0.02876 0.00092 -0.01556
F19 0.00593 0.01353 0.00130
F20 -0.00051 0.00002 -0.00122
F21 -0.00149 -0.00569 0.00464
F22 -0.00602 -0.01231 -0.00761
F23 -0.21840 0.00813 0.12568
F24 -0.00053 -0.00089 -0.00186
F25 -0.00023 0.00133 -0.00032
F26 0.05647 -0.00049 0.02142
F27 0.00047 -0.00011 -0.00077
F28 0.01087 -0.01977 0.00063
F29 -0.00015 0.00056 0.00027
F30 -0.00191 -0.00170 -0.00104
F31 0.00138 0.00106 -0.00040
F32 -0.00515 -0.00059 -0.00539
F33 -0.00089 -0.00244 -0.00195
F34 0.00507 0.00324 -0.00407
F35 0.00055 -0.00215 0.00072
F36 -0.00416 0.00185 -0.00210
Ti1 0.00170 0.00744 0.00150
Ti2 0.00727 0.00788 -0.00112
Ti3 0.13177 -0.01339 -0.10729
Ti4 -0.00253 0.00033 0.00365
Ti5 -0.01197 -0.00170 -0.00431
Ti6 0.00505 -0.00646 0.00507
Co1 0.00111 0.00551 -0.00709
Sb1 -0.00048 -0.00951 0.00588
Yb1 -0.00442 0.00421 0.00120
Au1 -0.00225 -0.00227 0.00959

F23 moved by -0.01500 -0.00004 -0.00008
F1 -0.00113 -0.01721 0.00803
F2 0.00156 -0.00012 0.00112
F3 0.00104 0.00050 0.00022
F4 0.00300 0.00746 0.00666
F5 -0.00187 0.00316 0.00328
F6 -0.00161 -0.00005 0.00309
F7 0.00575 -0.00190 0.00826
F8 -0.00137 -0.00071 -0.00488
F9 -0.00565 0.01823 0.00865
F10 0.01675 0.00634 -0.00581
F11 -0.01053 -0.00605 0.00583
F12 0.00182 -0.01565 -0.00403
F13 0.00179 0.00352 0.00169
F14 0.00103 0.00098 0.00059
F15 0.00156 -0.00368 -0.00233
F16 0.00087 0.00073 0.00365
F17 -0.00375 -0.00282 0.00784
F18 -0.03817 -0.00045 0.00975
F19 -0.00824 -0.00980 -0.00771
F20 0.00124 -0.00317 0.00013
F21 -0.00149 -0.00737 0.00678
F22 0.00474 0.00738 0.00514
F23 0.21957 -0.00791 -0.11876
F24 -0.00233 -0.00054 0.00419
F25 -0.00034 0.00113 -0.00186
F26 -0.05647 0.00019 -0.02184
F27 0.00097 -0.00011 0.00074
F28 -0.00824 0.02058 -0.00331
F29 -0.00157 -0.00343 0.00016
F30 -0.00020 -0.00121 0.00210
F31 -0.00068 -0.00201 -0.00040
F32 0.00554 0.00414 0.01191
F33 0.00213 0.00148 0.00112
F34 0.00506 0.00393 -0.00609
F35 0.00045 -0.00123 -0.00196
F36 -0.00383 0.00281 -0.00155
Ti1 0.00237 0.00476 -0.01108
Ti2 -0.00118 -0.00954 -0.00843
Ti3 -0.11857 0.01045 0.09747
Ti4 -0.00280 -0.00635 -0.00882
Ti5 0.00553 -0.00426 0.01450
Ti6 -0.00024 0.00959 -0.00174
Co1 -0.00444 -0.00505 0.01142
Sb1 -0.00140 -0.00192 -0.01086
Yb1 -0.00502 0.00635 0.00252
Au1 -0.00162 -0.00119 -0.00532

F23 moved by -0.00138 0.01494 -0.00001
F1 0.00907 0.00536 -0.01238
F2 0.00149 -0.00001 0.00034
F3 0.00115 0.00024 0.00006
F4 0.00256 0.00632 0.00547
F5 -0.00137 0.00244 0.00267
F6 -0.00162 0.00072 0.00112
F7 -0.00122 0.00177 -0.00175
F8 -0.00181 0.00003 -0.00720
F9 -0.00607 0.01975 0.00760
F10 0.01734 0.00720 -0.00767
F11 -0.01012 -0.00609 0.00194
F12 0.00189 -0.01667 -0.00594
F13 0.00042 0.00032 0.00015
F14 0.00349 0.00239 0.00325
F15 -0.00001 -0.00075 -0.00180
F16 0.00054 0.00060 0.00667
F17 -0.00204 -0.00329 0.00448
F18 -0.00934 0.00223 -0.00081
F19 0.00254 0.00739 -0.00374
F20 -0.00040 -0.00014 -0.00099
F21 -0.00148 -0.00568 0.00501
F22 -0.00086 -0.00095 0.00470
F23 0.03437 -0.04223 -0.00868
F24 -0.00189 -0.00080 0.00279
F25 -0.00161 0.00317 -0.00024
F26 -0.00213 -0.00714 -0.00063
F27 0.00095 -0.00005 0.00042
F28 -0.01308 0.01249 0.00301
F29 -0.00144 -0.00216 -0.00073
F30 -0.00094 -0.00129 0.00066
F31 0.00118 0.00100 -0.00054
F32 -0.00119 -0.00123 0.00735
F33 0.00152 0.00077 0.00039
F34 0.00571 0.00486 -0.00597
F35 -0.00030 -0.00025 0.00068
F36 -0.00365 0.00215 -0.00136
Ti1 0.00192 0.00395 -0.00535
Ti2 0.00142 -0.00438 -0.01040
Ti3 -0.02595 0.01856 0.02050
Ti4 -0.00221 -0.00306 -0.00487
Ti5 -0.00219 -0.01250 0.00395
Ti6 0.00362 -0.00341 0.00721
Co1 0.00798 0.01262 -0.01186
Sb1 -0.00006 -0.00554 0.00101
Yb1 -0.00445 0.00128 -0.00024
Au1 -0.00167 0.00003 0.00174

F23 moved by 0.00138 -0.01494 0.00001
F1 -0.00881 -0.00875 0.01034
F2 0.00137 0.00003 -0.00032
F3 0.00199 0.00013 -0.00154
F4 0.00247 0.00616 0.00498
F5 0.00029 0.00011 0.00111
F6 -0.00214 0.00128 0.00320
F7 0.00284 -0.00040 0.00857
F8 -0.00158 -0.00004 -0.00616
F9 -0.00579 0.01930 0.00857
F10 0.01696 0.00687 -0.00649
F11 -0.00906 -0.00430 0.00275
F12 0.00186 -0.01542 -0.00511
F13 0.00040 0.00017 -0.00060
F14 0.00092 -0.00085 0.00028
F15 0.00091 -0.00399 -0.00090
F16 0.00011 -0.00104 0.00295
F17 -0.00190 -0.00341 0.00414
F18 -0.00095 -0.00180 -0.00435
F19 -0.00501 -0.00374 -0.00266
F20 0.00113 -0.00302 -0.00010
F21 -0.00151 -0.00740 0.00643
F22 -0.00046 -0.00393 -0.00698
F23 -0.02210 0.04032 0.00731
F24 -0.00100 -0.00062 -0.00038
F25 0.00104 -0.00071 -0.00197
F26 0.00191 0.00665 -0.00035
F27 0.00049 -0.00016 -0.00045
F28 0.01618 -0.01168 -0.00591
F29 -0.00033 -0.00079 0.00114
F30 -0.00115 -0.00160 0.00043
F31 -0.00050 -0.00196 -0.00027
F32 0.00194 0.00488 -0.00071
F33 -0.00023 -0.00169 -0.00118
F34 0.00443 0.00231 -0.00420
F35 0.00131 -0.00312 -0.00196
F36 -0.00432 0.00250 -0.00228
Ti1 0.00216 0.00821 -0.00438
Ti2 0.00459 0.00257 0.00064
Ti3 0.02703 -0.01977 -0.02037
Ti4 -0.00312 -0.00305 -0.00041
Ti5 -0.00422 0.00655 0.00636
Ti6 0.00119 0.00664 -0.00380
Co1 -0.01024 -0.01142 0.01457
Sb1 -0.00189 -0.00584 -0.00615
Yb1 -0.00497 0.00928 0.00399
Au1 -0.00216 -0.00345 0.00230

F23 moved by -0.00214 -0.00603 0.01356
F1 -0.00873 -0.02208 0.01199
F2 0.00163 -0.00021 0.00162
F3 0.00081 0.00060 0.00055
F4 0.00325 0.00810 0.00739
F5 -0.00231 0.00380 0.00365
F6 -0.00176 -0.00030 0.00394
F7 0.00963 -0.00648 0.01829
F8 -0.00106 -0.00108 -0.00361
F9 -0.00530 0.01716 0.00922
F10 0.01636 0.00581 -0.00464
F11 -0.01176 -0.00615 0.00549
F12 0.00184 -0.01510 -0.00291
F13 0.00241 0.00512 0.00260
F14 0.00008 -0.00005 -0.00062
F15 0.00191 -0.00510 -0.00226
F16 0.00085 0.00113 0.00190
F17 -0.00463 -0.00258 0.00943
F18 -0.02460 -0.00119 0.01616
F19 -0.01013 -0.01271 -0.00984
F20 0.00187 -0.00449 0.00077
F21 -0.00150 -0.00809 0.00749
F22 0.00508 0.01382 0.01015
F23 0.14347 0.01868 -0.15280
F24 -0.00266 -0.00040 0.00527
F25 0.00050 0.00015 -0.00278
F26 -0.01972 0.00356 -0.02538
F27 0.00112 -0.00019 0.00114
F28 0.00043 0.01137 -0.00972
F29 -0.00183 -0.00403 0.00098
F30 0.00019 -0.00116 0.00287
F31 -0.00150 -0.00335 -0.00029
F32 -0.00356 0.00708 0.01849
F33 0.00258 0.00204 0.00158
F34 0.00515 0.00354 -0.00630
F35 0.00148 -0.00109 -0.00319
F36 -0.00409 0.00351 -0.00146
Ti1 0.00253 0.00492 -0.01399
Ti2 -0.00236 -0.01413 -0.00780
Ti3 -0.06753 0.00015 0.08692
Ti4 -0.00299 -0.00799 -0.01156
Ti5 0.00356 0.00026 0.01803
Ti6 -0.00001 0.01535 -0.00597
Co1 -0.01867 -0.01464 0.04347
Sb1 -0.00308 0.00002 -0.01809
Yb1 -0.00506 0.00847 0.00331
Au1 -0.00180 -0.00208 -0.00942

F23 moved by 0.00214 0.00603 -0.01356
F1 0.00910 0.01908 -0.01405
F2 0.00122 0.00023 -0.00160
F3 0.00233 -0.00024 -0.00202
F4 0.00178 0.00438 0.00306
F5 0.00124 -0.00127 0.00010
F6 -0.00202 0.00231 0.00040
F7 -0.00783 0.00769 -0.01121
F8 -0.00233 0.00107 -0.00974
F9 -0.00655 0.02186 0.00694
F10 0.01793 0.00826 -0.00950
F11 -0.00744 -0.00424 -0.00081
F12 0.00191 -0.01697 -0.00812
F13 -0.00160 -0.00467 -0.00305
F14 0.00433 0.00160 0.00416
F15 -0.00103 0.00038 -0.00041
F16 -0.00021 -0.00158 0.00760
F17 0.00070 -0.00412 -0.00084
F18 0.01466 0.00174 -0.02177
F19 0.00765 0.01630 0.00330
F20 -0.00113 0.00132 -0.00185
F21 -0.00149 -0.00500 0.00394
F22 -0.00634 -0.01844 -0.01237
F23 -0.13510 -0.01762 0.15023
F24 -0.00021 -0.00102 -0.00288
F25 -0.00108 0.00232 0.00057
F26 0.01933 -0.00390 0.02432
F27 0.00034 -0.00002 -0.00116
F28 0.00200 -0.01003 0.00705
F29 0.00008 0.00112 -0.00054
F30 -0.00228 -0.00174 -0.00178
F31 0.00219 0.00241 -0.00051
F32 0.00443 -0.00370 -0.01237
F33 -0.00131 -0.00297 -0.00238
F34 0.00500 0.00364 -0.00389
F35 -0.00048 -0.00224 0.00194
F36 -0.00388 0.00114 -0.00220
Ti1 0.00155 0.00727 0.00431
Ti2 0.00835 0.01228 -0.00177
Ti3 0.07573 -0.00358 -0.08972
Ti4 -0.00234 0.00190 0.00628
Ti5 -0.00989 -0.00633 -0.00765
Ti6 0.00486 -0.01218 0.00930
Co1 0.01319 0.01426 -0.03604
Sb1 0.00110 -0.01138 0.01287
Yb1 -0.00437 0.00203 0.00040
Au1 -0.00202 -0.00136 0.01351

F24 moved by 0.01500 0.00004 0.00008
F1 -0.00018 -0.00127 -0.00209
F2 0.02969 -0.01604 0.00097
F3 0.01656 0.00199 -0.01309
F4 0.01631 0.02235 0.00188
F5 0.00057 -0.00319 0.01123
F6 -0.00202 0.00133 0.00235
F7 0.00081 0.00018 0.00333
F8 -0.00115 -0.00023 -0.00558
F9 -0.00598 0.01980 0.00835
F10 0.01656 0.00679 -0.00653
F11 -0.00938 -0.00553 0.00291
F12 0.00205 -0.02130 -0.00493
F13 -0.00507 -0.00659 -0.00367
F14 0.00115 0.00028 -0.00019
F15 0.00037 -0.00222 -0.00254
F16 0.00211 0.00427 -0.00521
F17 -0.00247 -0.00345 0.00673
F18 -0.00421 0.00005 -0.00400
F19 -0.00154 0.00099 -0.00417
F20 -0.00002 0.00058 -0.00178
F21 -0.00089 -0.00647 0.00676
F22 -0.00400 -0.00518 0.00069
F23 0.00662 -0.00097 -0.00175
F24 -0.12770 -0.01985 0.08161
F25 0.00037 0.00154 -0.00283
F26 -0.00086 -0.00104 -0.00259
F27 -0.00542 0.00213 -0.00205
F28 0.00142 -0.00011 -0.00182
F29 -0.00078 -0.00129 0.00017
F30 -0.00027 -0.00150 0.00234
F31 0.00145 0.00092 -0.00068
F32 -0.00013 0.00109 0.00178
F33 0.01192 0.01511 -0.00651
F34 0.00580 0.00453 -0.00653
F35 0.00164 -0.00210 -0.00324
F36 0.00299 -0.00177 -0.01367
Ti1 -0.00525 0.00733 -0.01704
Ti2 0.01457 -0.00888 0.01906
Ti3 0.00089 0.00119 0.00484
Ti4 0.05548 0.02094 -0.06531
Ti5 -0.00371 -0.00308 0.01055
Ti6 0.00269 -0.00157 0.00424
Co1 -0.00107 0.00321 0.00288
Sb1 -0.00146 -0.00445 -0.00497
Yb1 -0.00748 0.00116 0.00902
Au1 -0.00089 0.00033 0.00111

F24 moved by -0.01500 -0.00004 -0.00008
F1 0.00023 -0.00228 0.00032
F2 -0.02749 0.01661 -0.00076
F3 -0.01346 -0.00129 0.01146
F4 -0.01163 -0.01041 0.00869
F5 -0.00156 0.00574 -0.00759
F6 -0.00173 0.00066 0.00197
F7 0.00078 0.00121 0.00341
F8 -0.00225 0.00022 -0.00781
F9 -0.00588 0.01924 0.00780
F10 0.01775 0.00729 -0.00765
F11 -0.00981 -0.00487 0.00175
F12 0.00165 -0.01075 -0.00613
F13 0.00597 0.00705 0.00309
F14 0.00358 0.00111 0.00401
F15 0.00068 -0.00308 -0.00017
F16 -0.00140 -0.00477 0.01493
F17 -0.00144 -0.00324 0.00182
F18 -0.00582 0.00040 -0.00135
F19 -0.00080 0.00282 -0.00230
F20 0.00104 -0.00395 0.00060
F21 -0.00209 -0.00660 0.00464
F22 0.00274 0.00037 -0.00297
F23 0.00484 -0.00025 0.00093
F24 0.12778 0.01953 -0.08411
F25 -0.00069 0.00101 0.00026
F26 0.00075 0.00061 0.00169
F27 0.00708 -0.00269 0.00231
F28 0.00122 0.00123 -0.00090
F29 -0.00097 -0.00164 0.00024
F30 -0.00181 -0.00141 -0.00128
F31 -0.00039 -0.00166 0.00005
F32 0.00088 0.00250 0.00482
F33 -0.01068 -0.01585 0.00553
F34 0.00437 0.00263 -0.00366
F35 -0.00057 -0.00142 0.00156
F36 -0.01088 0.00635 0.00967
Ti1 0.00919 0.00480 0.00760
Ti2 -0.00836 0.00707 -0.02855
Ti3 0.00136 -0.00306 -0.00558
Ti4 -0.06311 -0.02823 0.06484
Ti5 -0.00277 -0.00290 -0.00029
Ti6 0.00201 0.00490 -0.00085
Co1 -0.00134 -0.00239 0.00004
Sb1 -0.00048 -0.00696 -0.00007
Yb1 -0.00349 0.01007 -0.00495
Au1 -0.00293 -0.00376 0.00301

F24 moved by -0.00138 0.01494 -0.00001
F1 -0.00010 -0.00126 -0.00130
F2 -0.00693 -0.00323 0.00667
F3 0.00638 0.00232 -0.00628
F4 0.01501 0.01174 -0.00154
F5 -0.00967 0.00825 -0.00855
F6 -0.00215 0.00177 0.00240
F7 0.00123 0.00110 0.00466
F8 -0.00226 0.00177 -0.00733
F9 -0.00612 0.02112 0.00843
F10 0.01795 0.00888 -0.00696
F11 -0.01049 -0.00482 0.00363
F12 -0.00185 0.00062 -0.00305
F13 -0.00282 0.00005 0.01108
F14 0.00150 0.00048 0.00061
F15 0.00031 -0.00187 -0.00184
F16 0.00032 0.00186 0.00330
F17 -0.00318 -0.00217 0.00654
F18 -0.00546 0.00028 -0.00206
F19 -0.00112 0.00216 -0.00322
F20 -0.00011 -0.00009 -0.00155
F21 -0.00133 -0.00422 0.00476
F22 -0.00050 -0.00409 0.00401
F23 0.00548 -0.00068 -0.00003
F24 -0.00941 -0.07083 0.02359
F25 -0.00010 0.00130 -0.00191
F26 0.00014 -0.00036 -0.00006
F27 0.00067 0.00131 -0.00658
F28 0.00132 0.00032 -0.00134
F29 -0.00011 -0.00025 0.00051
F30 -0.00173 0.00058 0.00135
F31 0.00093 0.00043 -0.00074
F32 0.00052 0.00180 0.00377
F33 0.01091 0.00870 -0.01037
F34 0.00555 0.00427 -0.00603
F35 0.00101 -0.00217 -0.00160
F36 -0.00463 -0.00076 0.00312
Ti1 0.00317 -0.00160 -0.00882
Ti2 0.00074 0.01392 -0.00185
Ti3 0.00158 -0.00094 -0.00140
Ti4 0.00521 0.02324 -0.01401
Ti5 -0.00359 -0.00355 0.00771
Ti6 0.00212 -0.00174 0.00298
Co1 -0.00140 0.00066 0.00008
Sb1 -0.00036 -0.01409 -0.00600
Yb1 -0.00440 0.00377 0.00636
Au1 -0.00217 -0.00396 -0.00110

F24 moved by 0.00138 -0.01494 0.00001
F1 0.00014 -0.00223 -0.00051
F2 0.00967 0.00315 -0.00660
F3 -0.00311 -0.00197 0.00469
F4 -0.01033 0.00063 0.01211
F5 0.00838 -0.00564 0.01202
F6 -0.00162 0.00025 0.00194
F7 0.00035 0.00028 0.00208
F8 -0.00112 -0.00180 -0.00602
F9 -0.00574 0.01793 0.00773
F10 0.01633 0.00518 -0.00720
F11 -0.00868 -0.00556 0.00104
F12 0.00579 -0.03345 -0.00803
F13 0.00360 0.00034 -0.01139
F14 0.00292 0.00106 0.00292
F15 0.00057 -0.00284 -0.00084
F16 0.00032 -0.00236 0.00638
F17 -0.00076 -0.00453 0.00206
F18 -0.00456 0.00017 -0.00331
F19 -0.00123 0.00161 -0.00322
F20 0.00085 -0.00307 0.00047
F21 -0.00166 -0.00885 0.00667
F22 -0.00083 -0.00075 -0.00645
F23 0.00600 -0.00054 -0.00082
F24 0.00616 0.06956 -0.02070
F25 -0.00048 0.00117 -0.00029
F26 -0.00024 -0.00008 -0.00085
F27 0.00076 -0.00152 0.00664
F28 0.00130 0.00083 -0.00139
F29 -0.00163 -0.00264 -0.00008
F30 -0.00042 -0.00341 -0.00026
F31 -0.00024 -0.00138 -0.00007
F32 0.00023 0.00179 0.00281
F33 -0.00937 -0.00945 0.00928
F34 0.00460 0.00290 -0.00416
F35 -0.00001 -0.00120 0.00033
F36 -0.00332 0.00544 -0.00679
Ti1 0.00093 0.01379 -0.00089
Ti2 0.00520 -0.01575 -0.00716
Ti3 0.00065 -0.00101 0.00074
Ti4 -0.00991 -0.02871 0.00787
Ti5 -0.00282 -0.00243 0.00260
Ti6 0.00268 0.00491 0.00035
Co1 -0.00100 0.00020 0.00286
Sb1 -0.00158 0.00268 0.00091
Yb1 -0.00505 0.00674 -0.00259
Au1 -0.00167 0.00053 0.00518

F24 moved by -0.00214 -0.00603 0.01356
F1 0.00054 -0.00308 0.00254
F2 -0.01300 0.02079 -0.01713
F3 -0.02333 -0.00442 0.02620
F4 -0.01508 -0.01225 -0.00179
F5 0.02182 -0.02084 0.00698
F6 -0.00171 0.00022 0.00195
F7 -0.00040 0.00215 0.00120
F8 -0.00208 -0.00095 -0.00856
F9 -0.00569 0.01807 0.00702
F10 0.01724 0.00585 -0.00850
F11 -0.00808 -0.00408 -0.00080
F12 0.00346 -0.02196 -0.01090
F13 0.00379 0.02488 0.01826
F14 0.00580 0.00173 0.00777
F15 0.00091 -0.00413 0.00223
F16 0.00028 -0.01349 0.03467
F17 0.00254 -0.00466 -0.00479
F18 -0.00750 0.00079 0.00143
F19 -0.00029 0.00402 -0.00093
F20 0.00205 -0.00705 0.00206
F21 -0.00189 -0.00913 0.00383
F22 0.00867 0.01379 0.00832
F23 0.00292 0.00066 0.00382
F24 0.10412 0.05861 -0.20401
F25 -0.00120 0.00038 0.00273
F26 0.00222 0.00187 0.00503
F27 0.00750 -0.01130 0.01863
F28 0.00109 0.00208 -0.00006
F29 -0.00085 -0.00172 0.00049
F30 -0.00424 -0.00275 -0.00576
F31 -0.00169 -0.00395 0.00119
F32 0.00171 0.00367 0.00758
F33 -0.02287 -0.02688 0.00364
F34 0.00294 0.00069 -0.00103
F35 -0.00218 -0.00107 0.00562
F36 -0.01822 0.01203 0.00619
Ti1 0.00517 0.01704 0.03139
Ti2 -0.00309 0.00637 0.00376
Ti3 0.00266 -0.00679 -0.01510
Ti4 -0.04911 -0.03857 0.08887
Ti5 -0.00179 -0.00163 -0.01005
Ti6 0.00200 0.00974 -0.00607
Co1 -0.00273 -0.00949 -0.00192
Sb1 -0.00129 -0.00171 0.00786
Yb1 -0.00500 0.01701 -0.01762
Au1 -0.00606 -0.01057 0.00381

F24 moved by 0.00214 0.00603 -0.01356
F1 -0.00051 -0.00042 -0.00437
F2 0.01604 -0.02083 0.01689
F3 0.02607 0.00470 -0.02718
F4 0.01983 0.02442 0.01185
F5 -0.02346 0.02382 -0.00335
F6 -0.00204 0.00177 0.00234
F7 0.00203 -0.00080 0.00564
F8 -0.00133 0.00098 -0.00484
F9 -0.00618 0.02099 0.00917
F10 0.01708 0.00826 -0.00566
F11 -0.01118 -0.00634 0.00556
F12 0.00024 -0.00989 -0.00011
F13 -0.00296 -0.02414 -0.01863
F14 -0.00136 -0.00018 -0.00422
F15 0.00000 -0.00062 -0.00495
F16 0.00039 0.01345 -0.02588
F17 -0.00649 -0.00206 0.01341
F18 -0.00249 -0.00034 -0.00685
F19 -0.00204 -0.00022 -0.00549
F20 -0.00130 0.00388 -0.00317
F21 -0.00108 -0.00395 0.00766
F22 -0.01017 -0.01896 -0.01068
F23 0.00856 -0.00190 -0.00469
F24 -0.10001 -0.05924 0.20517
F25 0.00062 0.00210 -0.00493
F26 -0.00234 -0.00232 -0.00597
F27 -0.00595 0.01084 -0.01826
F28 0.00153 -0.00091 -0.00266
F29 -0.00092 -0.00122 -0.00009
F30 0.00225 -0.00020 0.00692
F31 0.00235 0.00297 -0.00201
F32 -0.00098 -0.00008 -0.00104
F33 0.02481 0.02677 -0.00458
F34 0.00721 0.00649 -0.00914
F35 0.00317 -0.00228 -0.00689
F36 0.01070 -0.00771 -0.00992
Ti1 -0.00132 -0.00473 -0.04163
Ti2 0.01006 -0.00804 -0.01998
Ti3 -0.00046 0.00489 0.01454
Ti4 0.03595 0.03054 -0.08524
Ti5 -0.00464 -0.00444 0.02031
Ti6 0.00281 -0.00647 0.00955
Co1 0.00033 0.01045 0.00479
Sb1 -0.00059 -0.00986 -0.01314
Yb1 -0.00442 -0.00643 0.02137
Au1 0.00223 0.00724 0.00045

F25 moved by 0.01500 0.00004 0.00008
F1 0.00088 -0.00655 0.00121
F2 0.00108 0.00090 -0.00060
F3 0.00468 0.00384 -0.00279
F4 0.00243 0.00614 0.00472
F5 -0.00047 0.00145 0.00212
F6 -0.00071 -0.00100 0.00094
F7 0.00044 0.00053 0.00194
F8 -0.00191 -0.00009 -0.00780
F9 -0.00579 0.01908 0.00682
F10 0.01739 0.00704 -0.00777
F11 -0.00913 -0.00531 0.00119
F12 0.00197 -0.01659 -0.00627
F13 0.00076 0.00117 0.00013
F14 0.03095 0.00371 0.01598
F15 0.00854 -0.01069 -0.00680
F16 0.00041 -0.00034 0.00546
F17 -0.00186 -0.00332 0.00401
F18 -0.00631 -0.00061 -0.00087
F19 -0.00907 -0.00348 -0.00816
F20 0.00313 -0.00420 -0.00166
F21 -0.00157 -0.00570 0.00521
F22 -0.00115 -0.00352 -0.00157
F23 0.00581 -0.00191 -0.00011
F24 -0.00105 -0.00049 0.00038
F25 -0.11887 0.09906 0.01368
F26 -0.00003 -0.00160 -0.00036
F27 -0.00202 0.00103 -0.00147
F28 0.01039 -0.01793 0.00489
F29 -0.00221 -0.00367 -0.00050
F30 -0.00106 -0.00131 0.00034
F31 -0.00134 -0.00039 0.00103
F32 0.00106 0.00101 0.00510
F33 0.00057 -0.00015 -0.00051
F34 0.02283 -0.00015 -0.01716
F35 -0.01431 0.00145 0.00407
F36 -0.00380 0.00196 -0.00191
Ti1 0.00234 0.00443 -0.00396
Ti2 0.00278 -0.00002 -0.00503
Ti3 0.00141 0.01154 -0.00541
Ti4 -0.00292 -0.00541 0.00004
Ti5 0.07749 -0.07684 -0.01542
Ti6 -0.00045 0.00996 0.00451
Co1 -0.00078 0.00385 0.00354
Sb1 -0.00139 -0.00460 0.00216
Yb1 -0.00726 -0.00162 0.00543
Au1 -0.00182 -0.00061 0.00128

F25 moved by -0.01500 -0.00004 -0.00008
F1 -0.00083 0.00304 -0.00301
F2 0.00177 -0.00088 0.00062
F3 -0.00149 -0.00324 0.00118
F4 0.00259 0.00634 0.00572
F5 -0.00061 0.00109 0.00164
F6 -0.00304 0.00299 0.00337
F7 0.00117 0.00089 0.00479
F8 -0.00148 0.00009 -0.00557
F9 -0.00607 0.01998 0.00936
F10 0.01691 0.00704 -0.00639
F11 -0.01006 -0.00507 0.00348
F12 0.00178 -0.01551 -0.00478
F13 0.00004 -0.00072 -0.00058
F14 -0.02648 -0.00218 -0.01253
F15 -0.00736 0.00530 0.00394
F16 0.00024 -0.00010 0.00409
F17 -0.00206 -0.00338 0.00457
F18 -0.00369 0.00106 -0.00451
F19 0.00686 0.00725 0.00177
F20 -0.00221 0.00100 0.00053
F21 -0.00142 -0.00738 0.00621
F22 -0.00016 -0.00127 -0.00077
F23 0.00567 0.00071 -0.00071
F24 -0.00183 -0.00093 0.00202
F25 0.12214 -0.10248 -0.01686
F26 -0.00007 0.00113 -0.00054
F27 0.00350 -0.00152 0.00169
F28 -0.00792 0.01923 -0.00768
F29 0.00047 0.00076 0.00092
F30 -0.00104 -0.00159 0.00074
F31 0.00240 -0.00038 -0.00160
F32 -0.00033 0.00258 0.00147
F33 0.00071 -0.00077 -0.00030
F34 -0.01308 0.00754 0.00737
F35 0.01538 -0.00545 -0.00537
F36 -0.00418 0.00271 -0.00173
Ti1 0.00174 0.00774 -0.00570
Ti2 0.00320 -0.00184 -0.00465
Ti3 0.00082 -0.01353 0.00475
Ti4 -0.00244 -0.00064 -0.00530
Ti5 -0.08752 0.07694 0.02659
Ti6 0.00507 -0.00671 -0.00105
Co1 -0.00162 -0.00304 -0.00062
Sb1 -0.00055 -0.00682 -0.00727
Yb1 -0.00282 0.01285 -0.00208
Au1 -0.00201 -0.00280 0.00284

F25 moved by -0.00138 0.01494 -0.00001
F1 -0.00092 0.00567 -0.00366
F2 0.00153 -0.00040 -0.00007
F3 -0.00016 -0.00235 -0.00008
F4 0.00244 0.00607 0.00535
F5 -0.00023 0.00065 0.00081
F6 -0.00336 0.00427 0.00425
F7 0.00143 0.00092 0.00543
F8 -0.00146 0.00000 -0.00524
F9 -0.00608 0.01976 0.00946
F10 0.01686 0.00693 -0.00616
F11 -0.01032 -0.00506 0.00403
F12 0.00176 -0.01545 -0.00470
F13 -0.00002 -0.00020 -0.00132
F14 -0.00988 -0.00944 -0.00823
F15 -0.00757 0.00305 0.00569
F16 0.00089 0.00119 0.00127
F17 -0.00189 -0.00340 0.00421
F18 -0.00372 0.00201 -0.00489
F19 0.00211 0.01473 0.00524
F20 0.00095 -0.00219 0.00073
F21 -0.00149 -0.00793 0.00643
F22 0.00045 -0.00006 -0.00069
F23 0.00582 0.00145 -0.00078
F24 -0.00126 -0.00065 0.00041
F25 0.11642 -0.20384 0.02401
F26 -0.00019 0.00210 -0.00046
F27 0.00245 -0.00251 0.00127
F28 -0.00667 0.02198 -0.00805
F29 0.00160 0.00233 0.00157
F30 -0.00122 -0.00162 0.00046
F31 0.00737 0.00702 0.00997
F32 -0.00021 0.00335 0.00147
F33 0.00024 -0.00118 -0.00109
F34 -0.00677 -0.00533 0.00584
F35 0.00282 0.02626 -0.03941
F36 -0.00461 0.00330 -0.00201
Ti1 0.00203 0.00881 -0.00394
Ti2 0.00261 -0.00415 0.00018
Ti3 0.00107 -0.01943 0.00506
Ti4 -0.00249 -0.00064 -0.00195
Ti5 -0.09731 0.13961 0.02168
Ti6 -0.00041 -0.01148 -0.00569
Co1 -0.00203 -0.00589 -0.00207
Sb1 -0.00047 -0.00639 -0.00874
Yb1 0.00233 0.03301 -0.01900
Au1 -0.00240 -0.00488 0.00348

F25 moved by 0.00138 -0.01494 0.00001
F1 0.00096 -0.00917 0.00184
F2 0.00134 0.00039 0.00009
F3 0.00341 0.00304 -0.00160
F4 0.00258 0.00641 0.00510
F5 -0.00085 0.00189 0.00295
F6 -0.00039 -0.00228 0.00006
F7 0.00017 0.00042 0.00136
F8 -0.00193 0.00000 -0.00813
F9 -0.00578 0.01928 0.00671
F10 0.01743 0.00714 -0.00801
F11 -0.00889 -0.00534 0.00070
F12 0.00198 -0.01663 -0.00634
F13 0.00081 0.00062 0.00085
F14 0.01454 0.01058 0.01195
F15 0.00879 -0.00848 -0.00855
F16 -0.00026 -0.00165 0.00833
F17 -0.00203 -0.00330 0.00436
F18 -0.00628 -0.00156 -0.00051
F19 -0.00436 -0.01065 -0.01149
F20 0.00002 -0.00105 -0.00193
F21 -0.00150 -0.00514 0.00497
F22 -0.00174 -0.00481 -0.00168
F23 0.00565 -0.00268 -0.00009
F24 -0.00163 -0.00078 0.00201
F25 -0.10768 0.19739 -0.02658
F26 0.00007 -0.00251 -0.00046
F27 -0.00083 0.00188 -0.00090
F28 0.00920 -0.02055 0.00520
F29 -0.00334 -0.00523 -0.00116
F30 -0.00089 -0.00129 0.00062
F31 -0.00626 -0.00768 -0.01072
F32 0.00094 0.00023 0.00508
F33 0.00103 0.00026 0.00029
F34 0.01677 0.01223 -0.01585
F35 -0.00164 -0.02905 0.03642
F36 -0.00337 0.00136 -0.00163
Ti1 0.00204 0.00336 -0.00569
Ti2 0.00344 0.00235 -0.00991
Ti3 0.00116 0.01748 -0.00566
Ti4 -0.00288 -0.00534 -0.00335
Ti5 0.08174 -0.13700 -0.00987
Ti6 0.00509 0.01466 0.00919
Co1 -0.00037 0.00675 0.00496
Sb1 -0.00146 -0.00500 0.00360
Yb1 -0.01331 -0.02204 0.02286
Au1 -0.00144 0.00146 0.00067

F25 moved by -0.00214 -0.00603 0.01356
F1 -0.00045 0.00002 -0.00257
F2 0.00240 -0.00263 0.00252
F3 -0.00328 -0.00445 0.00433
F4 0.00277 0.00666 0.00646
F5 -0.00053 0.00100 0.00325
F6 -0.00232 0.00217 0.00284
F7 0.00095 0.00097 0.00406
F8 -0.00143 0.00024 -0.00546
F9 -0.00610 0.02042 0.00908
F10 0.01704 0.00740 -0.00635
F11 -0.00986 -0.00503 0.00307
F12 0.00179 -0.01551 -0.00465
F13 0.00010 -0.00123 0.00046
F14 -0.00079 -0.00217 -0.00467
F15 -0.00139 0.00153 -0.00357
F16 -0.00017 -0.00175 0.00695
F17 -0.00323 -0.00298 0.00654
F18 -0.00405 -0.00013 -0.00373
F19 -0.00111 0.00610 -0.00405
F20 -0.00373 0.00403 0.00037
F21 -0.00144 -0.00816 0.00946
F22 -0.00105 -0.00328 -0.00099
F23 0.00639 -0.00038 -0.00153
F24 -0.00282 -0.00162 0.00492
F25 -0.01015 0.08809 -0.09725
F26 -0.00072 -0.00012 -0.00175
F27 0.00386 -0.00137 0.00334
F28 -0.00186 0.00634 -0.00310
F29 0.00004 -0.00010 0.00054
F30 -0.00005 -0.00133 0.00203
F31 0.00434 0.00562 0.00208
F32 -0.00025 0.00129 0.00190
F33 0.00078 -0.00083 0.00080
F34 -0.00357 0.01533 -0.00666
F35 0.00870 -0.04535 0.02074
F36 -0.00352 0.00164 -0.00133
Ti1 0.00189 0.00853 -0.01397
Ti2 0.00331 0.00313 -0.01078
Ti3 0.00070 -0.00253 0.00522
Ti4 -0.00202 0.00066 -0.01206
Ti5 0.02165 -0.05918 0.04360
Ti6 0.00163 -0.00546 0.00417
Co1 -0.00123 -0.00064 0.00149
Sb1 -0.00084 -0.00794 -0.00685
Yb1 -0.00884 -0.00603 0.04058
Au1 -0.00145 -0.00099 0.00057

F25 moved by 0.00214 0.00603 -0.01356
F1 0.00050 -0.00360 0.00080
F2 0.00045 0.00266 -0.00251
F3 0.00649 0.00499 -0.00585
F4 0.00226 0.00580 0.00397
F5 -0.00055 0.00154 0.00052
F6 -0.00144 -0.00018 0.00149
F7 0.00065 0.00042 0.00264
F8 -0.00196 -0.00025 -0.00793
F9 -0.00576 0.01863 0.00707
F10 0.01726 0.00669 -0.00782
F11 -0.00933 -0.00537 0.00159
F12 0.00196 -0.01660 -0.00642
F13 0.00071 0.00170 -0.00091
F14 0.00554 0.00370 0.00857
F15 0.00235 -0.00648 0.00089
F16 0.00080 0.00129 0.00264
F17 -0.00070 -0.00371 0.00205
F18 -0.00599 0.00058 -0.00160
F19 -0.00129 -0.00247 -0.00249
F20 0.00464 -0.00730 -0.00148
F21 -0.00154 -0.00490 0.00198
F22 -0.00029 -0.00159 -0.00139
F23 0.00510 -0.00087 0.00069
F24 -0.00006 0.00020 -0.00254
F25 0.00808 -0.08643 0.09898
F26 0.00062 -0.00038 0.00084
F27 -0.00245 0.00104 -0.00330
F28 0.00463 -0.00557 0.00051
F29 -0.00179 -0.00284 -0.00012
F30 -0.00204 -0.00156 -0.00094
F31 -0.00359 -0.00666 -0.00279
F32 0.00101 0.00229 0.00472
F33 0.00049 -0.00009 -0.00160
F34 0.01354 -0.00795 -0.00359
F35 -0.00801 0.04360 -0.02286
F36 -0.00445 0.00301 -0.00232
Ti1 0.00218 0.00360 0.00428
Ti2 0.00271 -0.00490 0.00108
Ti3 0.00154 0.00084 -0.00601
Ti4 -0.00332 -0.00677 0.00685
Ti5 -0.02794 0.05252 -0.03277
Ti6 0.00312 0.00880 -0.00082
Co1 -0.00115 0.00157 0.00149
Sb1 -0.00110 -0.00345 0.00184
Yb1 0.00062 0.01687 -0.04087
Au1 -0.00239 -0.00244 0.00353

F26 moved by 0.01500 0.00004 0.00008
F1 0.00258 -0.01177 0.00610
F2 0.00154 -0.00016 0.00105
F3 0.00087 0.00055 0.00043
F4 0.00298 0.00740 0.00659
F5 -0.00160 0.00278 0.00298
F6 -0.00198 0.00027 0.00307
F7 0.00259 -0.00060 0.00357
F8 -0.00155 -0.00071 -0.00483
F9 -0.00615 0.01824 0.00842
F10 0.01701 0.00659 -0.00629
F11 -0.01486 -0.00891 0.00933
F12 0.00138 -0.01572 -0.00441
F13 0.00117 0.00218 0.00120
F14 0.00112 0.00114 0.00069
F15 0.00126 -0.00343 -0.00192
F16 0.00066 0.00028 0.00258
F17 -0.00333 -0.00297 0.00699
F18 -0.00882 -0.00057 -0.00947
F19 -0.00362 -0.01122 -0.00915
F20 0.00117 -0.00296 0.00018
F21 -0.00147 -0.00722 0.00655
F22 0.00568 0.00490 0.00251
F23 0.06226 0.00249 -0.01205
F24 -0.00226 -0.00059 0.00367
F25 -0.00026 0.00111 -0.00190
F26 -0.14113 0.00118 -0.10501
F27 0.00105 -0.00019 0.00081
F28 -0.00199 0.01692 -0.00009
F29 -0.00073 -0.00243 0.00070
F30 -0.00043 -0.00129 0.00175
F31 -0.00048 -0.00163 -0.00036
F32 0.01493 0.00950 0.02519
F33 0.00182 0.00114 0.00078
F34 0.00502 0.00389 -0.00598
F35 0.00095 -0.00101 -0.00192
F36 -0.00606 0.00372 -0.00167
Ti1 0.00221 0.00521 -0.00986
Ti2 0.00149 -0.00800 -0.00539
Ti3 0.04138 0.00269 0.05718
Ti4 -0.00248 -0.00569 -0.00839
Ti5 0.00449 -0.00348 0.01425
Ti6 0.00064 0.00852 -0.00205
Co1 0.02836 -0.01207 0.03221
Sb1 0.00307 -0.00233 -0.00837
Yb1 -0.00510 0.00575 0.00207
Au1 -0.00331 -0.00145 -0.00169

F26 moved by -0.01500 -0.00004 -0.00008
F1 -0.00249 0.00836 -0.00793
F2 0.00131 0.00018 -0.00104
F3 0.00227 -0.00020 -0.00190
F4 0.00205 0.00507 0.00385
F5 0.00053 -0.00024 0.00077
F6 -0.00179 0.00175 0.00126
F7 -0.00098 0.00192 0.00321
F8 -0.00184 0.00071 -0.00853
F9 -0.00571 0.02080 0.00774
F10 0.01729 0.00750 -0.00787
F11 -0.00439 -0.00149 -0.00463
F12 0.00237 -0.01638 -0.00664
F13 -0.00037 -0.00172 -0.00166
F14 0.00330 0.00041 0.00286
F15 -0.00037 -0.00130 -0.00076
F16 -0.00001 -0.00073 0.00696
F17 -0.00059 -0.00373 0.00159
F18 -0.00121 0.00106 0.00426
F19 0.00121 0.01490 0.00268
F20 -0.00043 -0.00021 -0.00127
F21 -0.00152 -0.00586 0.00489
F22 -0.00689 -0.00963 -0.00480
F23 -0.05100 -0.00388 0.01066
F24 -0.00062 -0.00083 -0.00129
F25 -0.00031 0.00135 -0.00030
F26 0.13981 0.00090 0.10604
F27 0.00040 -0.00002 -0.00084
F28 0.00476 -0.01575 -0.00258
F29 -0.00102 -0.00048 -0.00028
F30 -0.00167 -0.00161 -0.00067
F31 0.00117 0.00067 -0.00044
F32 -0.01456 -0.00597 -0.01879
F33 -0.00054 -0.00207 -0.00158
F34 0.00512 0.00328 -0.00420
F35 0.00005 -0.00236 0.00066
F36 -0.00188 0.00090 -0.00201
Ti1 0.00187 0.00697 0.00019
Ti2 0.00443 0.00619 -0.00426
Ti3 -0.04044 -0.00542 -0.06200
Ti4 -0.00286 -0.00039 0.00313
Ti5 -0.01085 -0.00255 -0.00396
Ti6 0.00416 -0.00533 0.00539
Co1 -0.02786 0.01145 -0.02662
Sb1 -0.00500 -0.00907 0.00327
Yb1 -0.00434 0.00480 0.00166
Au1 -0.00049 -0.00199 0.00580

F26 moved by -0.00138 0.01494 -0.00001
F1 -0.00546 0.00127 -0.01022
F2 0.00154 -0.00007 0.00042
F3 0.00110 0.00014 0.00017
F4 0.00250 0.00609 0.00536
F5 -0.00160 0.00261 0.00289
F6 -0.00161 0.00091 0.00139
F7 0.00031 -0.00005 0.00189
F8 -0.00173 0.00015 -0.00744
F9 -0.00581 0.01996 0.00758
F10 0.01721 0.00718 -0.00756
F11 -0.00788 -0.00442 -0.00138
F12 0.00210 -0.01684 -0.00592
F13 0.00037 0.00019 0.00005
F14 0.00362 0.00303 0.00375
F15 0.00006 -0.00093 -0.00170
F16 -0.00031 0.00068 0.00667
F17 -0.00199 -0.00317 0.00435
F18 -0.00592 -0.00359 0.00113
F19 -0.00261 0.01253 -0.00159
F20 -0.00046 -0.00024 -0.00094
F21 -0.00148 -0.00541 0.00481
F22 -0.00134 -0.00495 -0.00074
F23 0.00024 -0.00783 0.00160
F24 -0.00220 -0.00094 0.00306
F25 -0.00163 0.00342 -0.00015
F26 0.01273 -0.05630 -0.01160
F27 0.00103 -0.00018 0.00052
F28 0.00903 0.01695 0.01032
F29 -0.00146 -0.00196 -0.00049
F30 -0.00089 -0.00122 0.00069
F31 0.00105 0.00077 -0.00051
F32 -0.00111 0.00531 0.00129
F33 0.00154 0.00103 0.00049
F34 0.00575 0.00492 -0.00596
F35 -0.00032 -0.00071 0.00085
F36 -0.00637 0.00562 0.00319
Ti1 0.00178 0.00328 -0.00541
Ti2 0.00708 -0.00415 -0.01061
Ti3 0.01598 0.02063 0.02185
Ti4 -0.00207 -0.00244 -0.00501
Ti5 -0.00253 -0.01489 0.00178
Ti6 0.00375 -0.00262 0.00595
Co1 -0.02314 0.02127 -0.01760
Sb1 -0.00236 -0.00580 0.00136
Yb1 -0.00473 0.00173 -0.00037
Au1 -0.00168 -0.00098 0.00185

F26 moved by 0.00138 -0.01494 0.00001
F1 0.00539 -0.00474 0.00822
F2 0.00131 0.00009 -0.00039
F3 0.00204 0.00023 -0.00165
F4 0.00253 0.00638 0.00509
F5 0.00051 -0.00006 0.00089
F6 -0.00215 0.00109 0.00293
F7 0.00128 0.00143 0.00487
F8 -0.00166 -0.00017 -0.00592
F9 -0.00605 0.01910 0.00859
F10 0.01708 0.00690 -0.00660
F11 -0.01133 -0.00597 0.00609
F12 0.00165 -0.01526 -0.00512
F13 0.00045 0.00030 -0.00049
F14 0.00080 -0.00151 -0.00023
F15 0.00084 -0.00381 -0.00100
F16 0.00093 -0.00112 0.00294
F17 -0.00195 -0.00352 0.00427
F18 -0.00417 0.00408 -0.00636
F19 0.00038 -0.00906 -0.00484
F20 0.00120 -0.00292 -0.00014
F21 -0.00151 -0.00767 0.00663
F22 0.00001 0.00003 -0.00165
F23 0.01134 0.00661 -0.00245
F24 -0.00069 -0.00049 -0.00064
F25 0.00106 -0.00096 -0.00206
F26 -0.01397 0.05579 0.00920
F27 0.00042 -0.00003 -0.00055
F28 -0.00673 -0.01630 -0.01345
F29 -0.00031 -0.00098 0.00090
F30 -0.00120 -0.00168 0.00041
F31 -0.00037 -0.00173 -0.00030
F32 0.00198 -0.00157 0.00559
F33 -0.00025 -0.00194 -0.00127
F34 0.00440 0.00225 -0.00422
F35 0.00133 -0.00264 -0.00213
F36 -0.00164 -0.00092 -0.00672
Ti1 0.00229 0.00887 -0.00434
Ti2 -0.00099 0.00233 0.00084
Ti3 -0.01304 -0.02211 -0.02155
Ti4 -0.00326 -0.00368 -0.00029
Ti5 -0.00388 0.00893 0.00855
Ti6 0.00107 0.00586 -0.00255
Co1 0.02135 -0.02022 0.02111
Sb1 0.00044 -0.00559 -0.00649
Yb1 -0.00471 0.00883 0.00413
Au1 -0.00216 -0.00244 0.00220

F26 moved by -0.00214 -0.00603 0.01356
F1 0.00714 -0.01436 0.00929
F2 0.00164 -0.00012 0.00166
F3 0.00069 0.00067 0.00074
F4 0.00339 0.00835 0.00756
F5 -0.00252 0.00382 0.00369
F6 -0.00184 -0.00036 0.00359
F7 0.00039 -0.00155 0.00673
F8 -0.00130 -0.00133 -0.00333
F9 -0.00603 0.01729 0.00892
F10 0.01677 0.00595 -0.00519
F11 -0.01457 -0.01080 0.01341
F12 0.00125 -0.01541 -0.00320
F13 0.00249 0.00531 0.00277
F14 0.00050 0.00008 -0.00028
F15 0.00158 -0.00467 -0.00212
F16 0.00056 0.00108 0.00139
F17 -0.00472 -0.00266 0.00934
F18 -0.01445 0.00437 0.02273
F19 -0.00269 -0.01142 -0.01067
F20 0.00179 -0.00416 0.00077
F21 -0.00147 -0.00795 0.00732
F22 0.00422 0.00496 0.00147
F23 0.01745 0.00342 -0.02008
F24 -0.00295 -0.00046 0.00526
F25 0.00033 0.00038 -0.00261
F26 -0.07384 0.00515 -0.14212
F27 0.00117 -0.00014 0.00124
F28 -0.00145 0.00935 -0.00983
F29 -0.00175 -0.00406 0.00073
F30 0.00024 -0.00114 0.00293
F31 -0.00120 -0.00277 -0.00034
F32 0.00860 0.00723 0.02661
F33 0.00253 0.00230 0.00154
F34 0.00533 0.00374 -0.00644
F35 0.00146 -0.00078 -0.00285
F36 -0.00856 0.01011 0.00306
Ti1 0.00231 0.00457 -0.01390
Ti2 0.00567 -0.01393 -0.00612
Ti3 0.03997 -0.00164 0.08001
Ti4 -0.00308 -0.00840 -0.01200
Ti5 0.00209 -0.00023 0.01731
Ti6 0.00081 0.01333 -0.00430
Co1 0.01472 -0.01132 0.02786
Sb1 0.00321 0.00166 -0.01656
Yb1 -0.00502 0.00760 0.00268
Au1 -0.00086 -0.00107 -0.00857

F26 moved by 0.00214 0.00603 -0.01356
F1 -0.00730 0.01109 -0.01130
F2 0.00121 0.00014 -0.00165
F3 0.00244 -0.00031 -0.00220
F4 0.00163 0.00412 0.00288
F5 0.00146 -0.00129 0.00005
F6 -0.00193 0.00239 0.00076
F7 0.00114 0.00290 0.00005
F8 -0.00209 0.00131 -0.01002
F9 -0.00583 0.02175 0.00724
F10 0.01753 0.00813 -0.00897
F11 -0.00464 0.00033 -0.00856
F12 0.00249 -0.01668 -0.00784
F13 -0.00170 -0.00489 -0.00324
F14 0.00393 0.00149 0.00384
F15 -0.00071 -0.00004 -0.00054
F16 0.00009 -0.00154 0.00813
F17 0.00080 -0.00405 -0.00078
F18 0.00469 -0.00411 -0.02884
F19 0.00036 0.01518 0.00419
F20 -0.00106 0.00101 -0.00185
F21 -0.00151 -0.00513 0.00411
F22 -0.00552 -0.00980 -0.00386
F23 -0.00597 -0.00462 0.01948
F24 0.00008 -0.00096 -0.00290
F25 -0.00092 0.00209 0.00043
F26 0.07551 -0.00336 0.14446
F27 0.00029 -0.00008 -0.00126
F28 0.00415 -0.00798 0.00724
F29 0.00002 0.00118 -0.00029
F30 -0.00234 -0.00176 -0.00186
F31 0.00190 0.00183 -0.00046
F32 -0.00786 -0.00356 -0.02037
F33 -0.00127 -0.00324 -0.00236
F34 0.00483 0.00344 -0.00375
F35 -0.00048 -0.00258 0.00161
F36 0.00055 -0.00535 -0.00666
Ti1 0.00176 0.00763 0.00428
Ti2 0.00036 0.01215 -0.00344
Ti3 -0.04148 -0.00210 -0.08435
Ti4 -0.00225 0.00234 0.00675
Ti5 -0.00847 -0.00588 -0.00703
Ti6 0.00400 -0.01021 0.00762
Co1 -0.01528 0.01152 -0.02386
Sb1 -0.00510 -0.01302 0.01141
Yb1 -0.00441 0.00293 0.00102
Au1 -0.00300 -0.00239 0.01273

F27 moved by 0.01500 0.00004 0.00008
F1 0.00044 -0.00409 0.00024
F2 0.01453 -0.01896 0.00981
F3 0.04513 0.00551 -0.01571
F4 0.01279 0.01256 0.01608
F5 -0.00098 0.00088 0.00344
F6 -0.00083 -0.00143 0.00051
F7 0.00088 0.00077 0.00374
F8 -0.00169 -0.00027 -0.00780
F9 -0.00590 0.01912 0.00823
F10 0.01682 0.00685 -0.00734
F11 -0.00924 -0.00467 0.00271
F12 0.00142 -0.01633 -0.00803
F13 -0.00627 -0.00976 -0.00425
F14 0.00870 0.00379 0.00432
F15 0.00400 -0.00929 -0.00158
F16 0.00017 -0.00108 0.00784
F17 -0.00092 -0.00511 0.00320
F18 -0.00418 0.00020 -0.00410
F19 -0.00029 0.00415 -0.00115
F20 0.00658 -0.00245 -0.00294
F21 -0.00149 -0.00877 0.00836
F22 -0.00020 -0.00119 0.00005
F23 0.00548 -0.00042 0.00006
F24 -0.00772 -0.00139 0.00743
F25 -0.00287 0.00268 0.00220
F26 0.00027 0.00012 0.00024
F27 -0.11467 0.04923 -0.06868
F28 0.00052 0.00311 -0.00158
F29 -0.00322 -0.00486 -0.00112
F30 -0.00159 -0.00282 0.00050
F31 -0.00555 -0.00611 0.00092
F32 0.00005 0.00161 0.00217
F33 0.00119 -0.00087 0.00113
F34 0.00385 0.00272 -0.00294
F35 -0.00252 0.00304 0.00555
F36 -0.00379 0.00260 -0.00082
Ti1 0.00208 0.01649 -0.01219
Ti2 0.00322 -0.00080 -0.01393
Ti3 0.00064 -0.00130 0.00018
Ti4 0.05064 -0.03438 0.04917
Ti5 0.00019 -0.00719 -0.00350
Ti6 0.00496 0.01175 0.00595
Co1 -0.00140 -0.00162 -0.00089
Sb1 -0.00121 -0.00556 -0.00107
Yb1 -0.00708 0.00053 0.00949
Au1 -0.00088 0.00301 0.00615

F27 moved by -0.01500 -0.00004 -0.00008
F1 -0.00039 0.00054 -0.00203
F2 -0.01192 0.01916 -0.00988
F3 -0.04192 -0.00438 0.01412
F4 -0.00794 -0.00019 -0.00594
F5 -0.00008 0.00165 0.00031
F6 -0.00291 0.00341 0.00380
F7 0.00071 0.00058 0.00303
F8 -0.00172 0.00027 -0.00558
F9 -0.00596 0.01993 0.00793
F10 0.01748 0.00724 -0.00682
F11 -0.00999 -0.00572 0.00201
F12 0.00229 -0.01571 -0.00295
F13 0.00717 0.00997 0.00383
F14 -0.00387 -0.00241 -0.00050
F15 -0.00286 0.00386 -0.00117
F16 0.00047 0.00062 0.00174
F17 -0.00301 -0.00158 0.00539
F18 -0.00583 0.00024 -0.00128
F19 -0.00204 -0.00036 -0.00529
F20 -0.00551 -0.00099 0.00174
F21 -0.00150 -0.00429 0.00305
F22 -0.00110 -0.00370 -0.00244
F23 0.00599 -0.00083 -0.00093
F24 0.00496 -0.00008 -0.00500
F25 0.00249 -0.00007 -0.00472
F26 -0.00038 -0.00055 -0.00115
F27 0.11893 -0.05335 0.07183
F28 0.00211 -0.00200 -0.00115
F29 0.00146 0.00192 0.00153
F30 -0.00049 -0.00007 0.00059
F31 0.00661 0.00549 -0.00165
F32 0.00070 0.00198 0.00440
F33 0.00007 -0.00006 -0.00194
F34 0.00632 0.00446 -0.00726
F35 0.00348 -0.00658 -0.00735
F36 -0.00420 0.00205 -0.00282
Ti1 0.00199 -0.00440 0.00259
Ti2 0.00283 -0.00097 0.00423
Ti3 0.00156 -0.00054 -0.00084
Ti4 -0.05956 0.03215 -0.05847
Ti5 -0.00667 0.00113 0.01386
Ti6 -0.00038 -0.00846 -0.00245
Co1 -0.00099 0.00254 0.00381
Sb1 -0.00070 -0.00588 -0.00406
Yb1 -0.00276 0.01037 -0.00404
Au1 -0.00291 -0.00638 -0.00202

F27 moved by -0.00138 0.01494 -0.00001
F1 -0.00050 0.00274 -0.00323
F2 -0.00581 0.01398 -0.00706
F3 -0.01273 -0.00687 0.01002
F4 0.00025 -0.00648 0.00271
F5 -0.00023 0.00160 0.00024
F6 -0.00316 0.00464 0.00397
F7 0.00103 0.00060 0.00393
F8 -0.00172 0.00082 -0.00520
F9 -0.00607 0.02045 0.00835
F10 0.01737 0.00774 -0.00633
F11 -0.01038 -0.00564 0.00285
F12 0.00122 -0.01462 -0.00032
F13 0.00074 0.03395 0.00163
F14 -0.00327 -0.00292 -0.00216
F15 -0.00062 0.00116 -0.00214
F16 0.00044 0.00060 0.00167
F17 -0.00226 -0.00175 0.00437
F18 -0.00636 0.00071 -0.00051
F19 -0.00186 0.00035 -0.00426
F20 -0.00042 0.00290 -0.00147
F21 -0.00150 -0.00429 0.00331
F22 -0.00128 -0.00402 -0.00230
F23 0.00576 -0.00058 -0.00054
F24 0.00178 0.00099 -0.01045
F25 0.00140 -0.00074 -0.00345
F26 -0.00016 -0.00033 -0.00059
F27 0.06456 -0.10515 0.05305
F28 0.00179 -0.00127 -0.00101
F29 0.00331 0.00443 0.00199
F30 -0.00111 0.00008 -0.00024
F31 0.00670 0.01617 -0.01072
F32 0.00091 0.00258 0.00505
F33 0.00021 -0.00022 -0.00183
F34 0.00559 0.00384 -0.00634
F35 0.00235 -0.00414 0.00390
F36 -0.00377 0.00167 -0.00266
Ti1 0.00246 -0.00273 0.00226
Ti2 0.00243 -0.00017 0.00522
Ti3 0.00208 -0.00364 -0.00223
Ti4 -0.05001 0.05598 -0.04941
Ti5 -0.00301 0.00308 0.00992
Ti6 -0.00535 -0.01692 0.00203
Co1 -0.00108 0.00228 0.00234
Sb1 -0.00010 -0.00846 -0.00736
Yb1 0.00627 0.01955 0.00591
Au1 -0.00578 -0.01194 -0.00285

F27 moved by 0.00138 -0.01494 0.00001
F1 0.00054 -0.00630 0.00146
F2 0.00867 -0.01391 0.00710
F3 0.01574 0.00730 -0.01149
F4 0.00483 0.01881 0.00779
F5 -0.00084 0.00093 0.00352
F6 -0.00060 -0.00265 0.00035
F7 0.00058 0.00079 0.00281
F8 -0.00167 -0.00082 -0.00820
F9 -0.00579 0.01859 0.00781
F10 0.01693 0.00635 -0.00785
F11 -0.00883 -0.00476 0.00183
F12 0.00254 -0.01744 -0.01078
F13 -0.00002 -0.03235 -0.00212
F14 0.00791 0.00432 0.00587
F15 0.00161 -0.00620 -0.00060
F16 0.00020 -0.00105 0.00791
F17 -0.00165 -0.00495 0.00418
F18 -0.00367 -0.00028 -0.00483
F19 -0.00049 0.00342 -0.00220
F20 0.00125 -0.00606 0.00038
F21 -0.00149 -0.00878 0.00811
F22 -0.00005 -0.00083 -0.00006
F23 0.00573 -0.00064 -0.00030
F24 -0.00463 -0.00243 0.01280
F25 -0.00182 0.00327 0.00111
F26 0.00005 -0.00014 -0.00031
F27 -0.05957 0.10283 -0.05026
F28 0.00084 0.00236 -0.00171
F29 -0.00505 -0.00735 -0.00157
F30 -0.00100 -0.00299 0.00129
F31 -0.00587 -0.01741 0.01042
F32 -0.00017 0.00099 0.00153
F33 0.00106 -0.00071 0.00103
F34 0.00458 0.00334 -0.00387
F35 -0.00138 0.00064 -0.00545
F36 -0.00420 0.00298 -0.00098
Ti1 0.00162 0.01493 -0.01190
Ti2 0.00358 -0.00163 -0.01493
Ti3 0.00016 0.00183 0.00152
Ti4 0.04130 -0.06051 0.04101
Ti5 -0.00345 -0.00910 0.00053
Ti6 0.01019 0.02020 0.00138
Co1 -0.00131 -0.00141 0.00060
Sb1 -0.00183 -0.00297 0.00232
Yb1 -0.01634 -0.00871 -0.00214
Au1 0.00188 0.00851 0.00694

F27 moved by -0.00214 -0.00603 0.01356
F1 0.00049 -0.00602 0.00132
F2 0.01126 -0.01910 0.01117
F3 0.01090 0.00975 -0.02019
F4 0.01138 0.01390 0.01117
F5 -0.00028 -0.00006 0.00403
F6 -0.00013 -0.00307 -0.00086
F7 0.00146 0.00111 0.00526
F8 -0.00217 0.00049 -0.00879
F9 -0.00595 0.01935 0.00848
F10 0.01735 0.00759 -0.00768
F11 -0.01017 -0.00448 0.00364
F12 0.00049 -0.01012 -0.00187
F13 -0.00179 -0.01972 -0.00756
F14 0.00864 0.00562 0.00929
F15 0.00353 -0.00976 -0.00122
F16 0.00013 -0.00186 0.01011
F17 -0.00064 -0.00532 0.00259
F18 -0.00379 0.00014 -0.00476
F19 0.00041 0.00587 0.00045
F20 0.00148 -0.00580 -0.00266
F21 -0.00150 -0.00936 0.00909
F22 0.00021 -0.00057 0.00093
F23 0.00512 -0.00032 0.00073
F24 -0.00376 -0.00737 0.01990
F25 -0.00195 0.00250 0.00260
F26 0.00068 0.00032 0.00108
F27 -0.06509 0.07263 -0.10698
F28 0.00018 0.00471 -0.00147
F29 -0.00513 -0.00743 -0.00200
F30 -0.00155 -0.00320 0.00045
F31 -0.00712 -0.02198 0.00841
F32 -0.00007 0.00160 0.00176
F33 0.00068 -0.00158 0.00139
F34 0.00333 0.00219 -0.00135
F35 0.00020 0.00654 0.01038
F36 -0.00394 0.00256 -0.00011
Ti1 0.00164 0.01876 -0.01247
Ti2 0.00353 0.00103 -0.02192
Ti3 0.00040 -0.00150 -0.00058
Ti4 0.03383 -0.03959 0.06205
Ti5 -0.00065 -0.00991 -0.01149
Ti6 0.01021 0.02176 0.00716
Co1 -0.00174 -0.00261 -0.00308
Sb1 -0.00047 -0.01100 -0.00258
Yb1 -0.00993 -0.00310 0.01780
Au1 0.00035 0.00639 0.00843

F27 moved by 0.00214 0.00603 -0.01356
F1 -0.00045 0.00248 -0.00311
F2 -0.00846 0.01926 -0.01129
F3 -0.00772 -0.00938 0.01873
F4 -0.00648 -0.00160 -0.00076
F5 -0.00081 0.00262 -0.00027
F6 -0.00362 0.00505 0.00515
F7 0.00014 0.00025 0.00152
F8 -0.00122 -0.00048 -0.00458
F9 -0.00591 0.01971 0.00770
F10 0.01695 0.00650 -0.00648
F11 -0.00907 -0.00592 0.00105
F12 0.00327 -0.02199 -0.00918
F13 0.00257 0.02015 0.00721
F14 -0.00408 -0.00411 -0.00554
F15 -0.00255 0.00479 -0.00153
F16 0.00051 0.00141 -0.00054
F17 -0.00330 -0.00138 0.00601
F18 -0.00621 0.00031 -0.00062
F19 -0.00275 -0.00205 -0.00688
F20 -0.00072 0.00268 0.00148
F21 -0.00149 -0.00371 0.00235
F22 -0.00153 -0.00431 -0.00328
F23 0.00639 -0.00089 -0.00157
F24 0.00087 0.00617 -0.01796
F25 0.00145 0.00001 -0.00480
F26 -0.00077 -0.00075 -0.00200
F27 0.06958 -0.07496 0.10791
F28 0.00243 -0.00353 -0.00126
F29 0.00335 0.00449 0.00240
F30 -0.00053 0.00031 0.00065
F31 0.00781 0.02041 -0.00887
F32 0.00081 0.00199 0.00479
F33 0.00060 0.00067 -0.00219
F34 0.00682 0.00498 -0.00882
F35 0.00079 -0.00978 -0.01167
F36 -0.00402 0.00208 -0.00353
Ti1 0.00244 -0.00663 0.00275
Ti2 0.00247 -0.00282 0.01228
Ti3 0.00182 -0.00041 -0.00006
Ti4 -0.04340 0.03632 -0.06958
Ti5 -0.00577 0.00380 0.02173
Ti6 -0.00533 -0.01846 -0.00359
Co1 -0.00066 0.00348 0.00598
Sb1 -0.00145 -0.00050 -0.00262
Yb1 0.00150 0.01347 -0.01279
Au1 -0.00416 -0.00975 -0.00428

F28 moved by 0.01500 0.00004 0.00008
F1 0.00276 -0.01144 0.00287
F2 0.00135 0.00008 0.00015
F3 0.00222 0.00107 -0.00173
F4 0.00250 0.00626 0.00514
F5 -0.00034 0.00088 0.00199
F6 -0.00170 0.00000 0.00228
F7 0.00067 0.00129 0.00199
F8 -0.00165 -0.00003 -0.00634
F9 -0.00619 0.02023 0.00872
F10 0.01713 0.00720 -0.00702
F11 -0.00975 -0.00480 0.00250
F12 0.00182 -0.01610 -0.00570
F13 0.00077 0.00150 0.00017
F14 -0.00465 0.00128 -0.00093
F15 0.00189 -0.00496 -0.00211
F16 0.00023 -0.00098 0.00491
F17 -0.00265 -0.00315 0.00557
F18 -0.00579 0.00699 -0.00551
F19 0.02261 0.00055 0.01518
F20 0.00147 -0.00340 -0.00065
F21 -0.00148 -0.00749 0.00714
F22 -0.00115 -0.00359 -0.00203
F23 0.01527 -0.01417 -0.00589
F24 -0.00135 -0.00070 0.00098
F25 0.00896 -0.00591 -0.00642
F26 -0.00347 0.00747 -0.00070
F27 -0.00007 0.00030 -0.00120
F28 -0.08667 0.04950 -0.02670
F29 -0.00110 -0.00254 0.00035
F30 -0.00070 -0.00135 0.00112
F31 -0.00120 -0.00258 -0.00092
F32 0.00249 -0.00648 0.01476
F33 0.00048 -0.00095 -0.00031
F34 -0.00054 0.00216 -0.00098
F35 0.01242 -0.00661 -0.00870
F36 -0.00381 0.00196 -0.00197
Ti1 0.00220 0.00690 -0.00774
Ti2 0.00339 0.00176 -0.00441
Ti3 0.01838 0.01682 -0.00355
Ti4 -0.00260 -0.00461 -0.00173
Ti5 0.03107 -0.03656 0.01826
Ti6 0.00143 0.00941 -0.00019
Co1 -0.00466 -0.00453 0.00411
Sb1 -0.00009 -0.00709 -0.00253
Yb1 -0.00694 0.00809 0.00768
Au1 -0.00291 -0.00165 0.00012

F28 moved by -0.01500 -0.00004 -0.00008
F1 -0.00272 0.00767 -0.00456
F2 0.00150 -0.00007 -0.00013
F3 0.00094 -0.00070 0.00023
F4 0.00253 0.00621 0.00530
F5 -0.00073 0.00165 0.00177
F6 -0.00207 0.00200 0.00206
F7 0.00094 0.00009 0.00478
F8 -0.00174 0.00002 -0.00701
F9 -0.00568 0.01883 0.00746
F10 0.01716 0.00688 -0.00714
F11 -0.00945 -0.00558 0.00220
F12 0.00193 -0.01599 -0.00535
F13 0.00004 -0.00102 -0.00062
F14 0.00903 0.00042 0.00448
F15 -0.00097 0.00019 -0.00058
F16 0.00041 0.00052 0.00466
F17 -0.00130 -0.00354 0.00304
F18 -0.00426 -0.00645 0.00010
F19 -0.02425 0.00309 -0.02089
F20 -0.00071 0.00020 -0.00042
F21 -0.00150 -0.00561 0.00432
F22 -0.00016 -0.00128 -0.00034
F23 -0.00388 0.01333 0.00508
F24 -0.00153 -0.00073 0.00141
F25 -0.00940 0.00831 0.00417
F26 0.00322 -0.00794 -0.00026
F27 0.00151 -0.00051 0.00116
F28 0.08768 -0.04515 0.02273
F29 -0.00065 -0.00037 0.00008
F30 -0.00139 -0.00155 -0.00003
F31 0.00186 0.00158 0.00011
F32 -0.00162 0.01015 -0.00823
F33 0.00079 0.00001 -0.00049
F34 0.01057 0.00502 -0.00913
F35 -0.01119 0.00302 0.00721
F36 -0.00417 0.00269 -0.00168
Ti1 0.00188 0.00530 -0.00200
Ti2 0.00263 -0.00352 -0.00526
Ti3 -0.01629 -0.01952 0.00306
Ti4 -0.00274 -0.00149 -0.00352
Ti5 -0.03650 0.02815 -0.00745
Ti6 0.00333 -0.00607 0.00346
Co1 0.00232 0.00529 -0.00118
Sb1 -0.00185 -0.00432 -0.00262
Yb1 -0.00254 0.00257 -0.00385
Au1 -0.00092 -0.00179 0.00395

F28 moved by -0.00138 0.01494 -0.00001
F1 -0.00621 0.03795 -0.01693
F2 0.00179 -0.00089 0.00006
F3 -0.00133 -0.00253 0.00481
F4 0.00247 0.00617 0.00571
F5 -0.00118 0.00252 0.00158
F6 -0.00293 0.00485 0.00160
F7 0.00157 -0.00185 0.00416
F8 -0.00202 0.00027 -0.00816
F9 -0.00549 0.01747 0.00560
F10 0.01749 0.00684 -0.00783
F11 -0.01035 -0.00700 0.00301
F12 0.00181 -0.01606 -0.00532
F13 -0.00210 -0.00634 -0.00218
F14 0.01072 0.03645 0.02404
F15 -0.00428 0.00816 0.00161
F16 0.00037 0.00242 0.00459
F17 0.00079 -0.00430 -0.00068
F18 0.01135 0.00497 -0.01897
F19 -0.01872 -0.01646 -0.01902
F20 -0.00352 0.00582 -0.00036
F21 -0.00143 -0.00343 0.00107
F22 0.00113 0.00084 0.00132
F23 -0.01566 0.01098 0.01342
F24 -0.00210 -0.00103 0.00263
F25 -0.01960 0.02128 0.01161
F26 0.01660 0.01739 0.02002
F27 0.00335 -0.00172 0.00433
F28 0.05539 -0.25143 0.03814
F29 0.00129 0.00369 -0.00021
F30 -0.00241 -0.00187 -0.00171
F31 0.00605 0.00835 0.00128
F32 -0.01127 0.00616 -0.02139
F33 0.00111 0.00120 -0.00069
F34 0.00749 0.01531 -0.01682
F35 -0.01216 -0.00089 0.01247
F36 -0.00523 0.00408 -0.00072
Ti1 0.00128 0.00388 0.00516
Ti2 0.00302 -0.00989 -0.00716
Ti3 -0.00821 0.09116 -0.01659
Ti4 -0.00064 0.00398 -0.00832
Ti5 -0.00326 0.02920 -0.00986
Ti6 0.00680 -0.02990 0.00938
Co1 -0.00206 0.01590 -0.00899
Sb1 -0.00124 -0.00157 0.00091
Yb1 -0.00658 -0.00981 -0.02081
Au1 -0.00187 -0.00032 0.01430

F28 moved by 0.00138 -0.01494 0.00001
F1 0.00614 -0.04074 0.01492
F2 0.00107 0.00089 -0.00005
F3 0.00462 0.00330 -0.00652
F4 0.00255 0.00631 0.00473
F5 0.00010 0.00002 0.00219
F6 -0.00080 -0.00288 0.00267
F7 0.00002 0.00317 0.00249
F8 -0.00138 -0.00027 -0.00525
F9 -0.00637 0.02159 0.01053
F10 0.01682 0.00725 -0.00637
F11 -0.00885 -0.00340 0.00166
F12 0.00194 -0.01605 -0.00575
F13 0.00288 0.00676 0.00174
F14 -0.00619 -0.03622 -0.02097
F15 0.00533 -0.01349 -0.00436
F16 0.00026 -0.00288 0.00504
F17 -0.00470 -0.00241 0.00923
F18 -0.02108 -0.00465 0.01342
F19 0.01631 0.02076 0.01253
F20 0.00451 -0.00910 -0.00087
F21 -0.00156 -0.00962 0.01033
F22 -0.00243 -0.00576 -0.00369
F23 0.02648 -0.01202 -0.01390
F24 -0.00078 -0.00040 -0.00022
F25 0.01962 -0.01910 -0.01444
F26 -0.01626 -0.01744 -0.02035
F27 -0.00179 0.00117 -0.00403
F28 -0.05601 0.24586 -0.03849
F29 -0.00307 -0.00664 0.00059
F30 0.00031 -0.00103 0.00278
F31 -0.00491 -0.00902 -0.00191
F32 0.01178 -0.00281 0.02745
F33 0.00016 -0.00212 -0.00010
F34 0.00260 -0.00839 0.00695
F35 0.01327 -0.00236 -0.01427
F36 -0.00275 0.00057 -0.00291
Ti1 0.00279 0.00827 -0.01478
Ti2 0.00303 0.00814 -0.00261
Ti3 0.00950 -0.07999 0.01247
Ti4 -0.00472 -0.01003 0.00304
Ti5 0.00110 -0.04146 0.02183
Ti6 -0.00203 0.03304 -0.00571
Co1 -0.00035 -0.01474 0.01192
Sb1 -0.00067 -0.00984 -0.00578
Yb1 -0.00451 0.02077 0.02504
Au1 -0.00194 -0.00301 -0.01013

F28 moved by -0.00214 -0.00603 0.01356
F1 0.00306 -0.02359 0.00839
F2 0.00146 -0.00010 0.00082
F3 0.00254 0.00179 -0.00251
F4 0.00280 0.00696 0.00574
F5 -0.00049 0.00090 0.00251
F6 -0.00133 -0.00125 0.00271
F7 0.00029 0.00223 0.00601
F8 -0.00134 -0.00033 -0.00498
F9 -0.00609 0.02023 0.01003
F10 0.01675 0.00690 -0.00594
F11 -0.00952 -0.00434 0.00305
F12 0.00187 -0.01552 -0.00479
F13 0.00193 0.00421 0.00168
F14 -0.00213 -0.00455 -0.00974
F15 0.00305 -0.00744 -0.00326
F16 0.00029 -0.00152 0.00488
F17 -0.00415 -0.00271 0.00831
F18 -0.01671 -0.00920 0.00816
F19 0.01749 0.00652 0.00592
F20 0.00231 -0.00528 -0.00035
F21 -0.00155 -0.00908 0.00919
F22 -0.00109 -0.00304 -0.00199
F23 0.01431 0.00136 -0.01113
F24 -0.00162 -0.00060 0.00188
F25 0.01167 -0.01121 -0.00865
F26 -0.00497 0.00214 -0.01207
F27 -0.00039 0.00078 -0.00154
F28 -0.02771 0.12314 -0.06967
F29 -0.00228 -0.00480 0.00050
F30 0.00004 -0.00126 0.00245
F31 -0.00266 -0.00499 -0.00135
F32 0.01163 -0.01195 0.02125
F33 0.00068 -0.00108 0.00023
F34 0.00748 -0.00696 -0.00023
F35 0.00058 0.00354 -0.00704
F36 -0.00360 0.00184 -0.00213
Ti1 0.00254 0.00813 -0.01336
Ti2 0.00304 0.00233 -0.00519
Ti3 0.00292 -0.05230 0.03366
Ti4 -0.00359 -0.00783 -0.00387
Ti5 -0.00931 -0.01236 0.03284
Ti6 0.00024 0.01860 -0.00239
Co1 -0.00089 -0.00997 0.00507
Sb1 -0.00127 -0.00730 -0.00988
Yb1 -0.00459 0.01054 0.01402
Au1 -0.00163 -0.00160 -0.00719

F28 moved by 0.00214 0.00603 -0.01356
F1 -0.00304 0.02028 -0.01032
F2 0.00139 0.00011 -0.00080
F3 0.00058 -0.00144 0.00107
F4 0.00223 0.00550 0.00470
F5 -0.00058 0.00163 0.00125
F6 -0.00244 0.00328 0.00162
F7 0.00129 -0.00084 0.00078
F8 -0.00206 0.00033 -0.00839
F9 -0.00577 0.01883 0.00613
F10 0.01755 0.00718 -0.00822
F11 -0.00967 -0.00605 0.00164
F12 0.00188 -0.01657 -0.00626
F13 -0.00114 -0.00380 -0.00214
F14 0.00655 0.00635 0.01329
F15 -0.00217 0.00276 0.00059
F16 0.00035 0.00106 0.00469
F17 0.00024 -0.00400 0.00025
F18 0.00703 0.00996 -0.01374
F19 -0.01956 -0.00265 -0.01239
F20 -0.00159 0.00215 -0.00073
F21 -0.00144 -0.00399 0.00223
F22 -0.00021 -0.00183 -0.00038
F23 -0.00285 -0.00275 0.01037
F24 -0.00126 -0.00082 0.00050
F25 -0.01217 0.01356 0.00647
F26 0.00484 -0.00281 0.01117
F27 0.00185 -0.00100 0.00154
F28 0.03011 -0.12573 0.06768
F29 0.00055 0.00193 -0.00007
F30 -0.00214 -0.00164 -0.00137
F31 0.00336 0.00406 0.00056
F32 -0.01134 0.01603 -0.01527
F33 0.00058 0.00014 -0.00104
F34 0.00281 0.01380 -0.00987
F35 0.00037 -0.00682 0.00582
F36 -0.00438 0.00281 -0.00152
Ti1 0.00153 0.00406 0.00371
Ti2 0.00299 -0.00411 -0.00448
Ti3 -0.00126 0.05451 -0.03455
Ti4 -0.00173 0.00179 -0.00143
Ti5 0.00341 0.00548 -0.02244
Ti6 0.00457 -0.01554 0.00574
Co1 -0.00149 0.01084 -0.00211
Sb1 -0.00068 -0.00411 0.00478
Yb1 -0.00485 -0.00012 -0.01035
Au1 -0.00219 -0.00182 0.01139

F29 moved by 0.01500 0.00004 0.00008
F1 0.01200 -0.01567 0.01418
F2 0.00084 0.00208 -0.00046
F3 0.00369 0.00318 -0.00346
F4 0.00333 0.00855 0.00562
F5 -0.00189 0.00298 0.00331
F6 0.04431 -0.00630 -0.01314
F7 0.00087 0.00067 0.00329
F8 -0.00155 -0.00235 -0.00407
F9 -0.00568 0.01901 0.00835
F10 0.01757 0.00675 -0.00806
F11 -0.00975 -0.00539 0.00256
F12 0.00211 -0.01638 -0.00594
F13 0.00019 0.00892 0.00452
F14 0.00403 0.00333 0.00365
F15 -0.00518 0.00566 0.00551
F16 0.00020 -0.00068 0.00708
F17 -0.00926 -0.00270 0.01402
F18 0.00656 0.00601 -0.01790
F19 -0.00055 0.00346 -0.00224
F20 -0.00563 0.01027 -0.00470
F21 -0.00154 -0.00776 0.00742
F22 -0.00064 -0.00234 -0.00105
F23 0.00645 -0.00111 -0.00160
F24 -0.00135 0.00007 0.00159
F25 -0.00166 0.00362 0.00077
F26 0.00010 -0.00079 -0.00167
F27 -0.00164 0.00391 -0.00334
F28 0.00108 0.00277 -0.00201
F29 -0.15942 -0.09671 -0.02440
F30 0.00036 -0.00111 0.00285
F31 0.02660 0.01508 0.00320
F32 -0.00115 0.00006 0.00048
F33 0.00191 0.00102 0.00096
F34 0.00477 0.00372 -0.00420
F35 -0.00030 0.00091 -0.00026
F36 -0.00397 0.00245 -0.00168
Ti1 0.00390 0.00309 -0.01244
Ti2 0.00332 -0.00216 -0.00848
Ti3 -0.00780 0.01032 0.00610
Ti4 -0.00537 -0.01547 -0.00162
Ti5 -0.00288 -0.00939 0.00164
Ti6 0.08118 0.06625 0.02091
Co1 -0.00116 -0.00019 0.00173
Sb1 -0.00270 -0.00382 -0.00177
Yb1 -0.00443 -0.00866 0.00241
Au1 0.01018 0.00485 0.00242

F29 moved by -0.01500 -0.00004 -0.00008
F1 -0.01181 0.01197 -0.01566
F2 0.00199 -0.00203 0.00047
F3 -0.00053 -0.00279 0.00196
F4 0.00169 0.00392 0.00482
F5 0.00081 -0.00043 0.00046
F6 -0.04694 0.00826 0.01677
F7 0.00073 0.00070 0.00347
F8 -0.00178 0.00230 -0.00921
F9 -0.00618 0.02004 0.00782
F10 0.01673 0.00733 -0.00612
F11 -0.00945 -0.00500 0.00215
F12 0.00165 -0.01573 -0.00511
F13 0.00067 -0.00867 -0.00499
F14 0.00041 -0.00176 -0.00008
F15 0.00585 -0.01044 -0.00817
F16 0.00043 0.00022 0.00250
F17 0.00526 -0.00397 -0.00531
F18 -0.01653 -0.00566 0.01251
F19 -0.00179 0.00034 -0.00418
F20 0.00615 -0.01340 0.00353
F21 -0.00144 -0.00532 0.00403
F22 -0.00066 -0.00252 -0.00132
F23 0.00501 -0.00012 0.00073
F24 -0.00153 -0.00149 0.00079
F25 0.00107 -0.00112 -0.00294
F26 -0.00021 0.00035 0.00075
F27 0.00306 -0.00409 0.00328
F28 0.00154 -0.00158 -0.00073
F29 0.15025 0.08806 0.02337
F30 -0.00247 -0.00179 -0.00178
F31 -0.02540 -0.01575 -0.00393
F32 0.00181 0.00355 0.00601
F33 -0.00063 -0.00194 -0.00176
F34 0.00537 0.00345 -0.00597
F35 0.00129 -0.00424 -0.00099
F36 -0.00400 0.00220 -0.00196
Ti1 0.00023 0.00905 0.00270
Ti2 0.00272 0.00036 -0.00122
Ti3 0.01010 -0.01215 -0.00663
Ti4 0.00005 0.00931 -0.00358
Ti5 -0.00352 0.00331 0.00858
Ti6 -0.06996 -0.05662 -0.01563
Co1 -0.00124 0.00106 0.00120
Sb1 0.00072 -0.00754 -0.00336
Yb1 -0.00504 0.01905 0.00132
Au1 -0.01444 -0.00867 0.00148

F29 moved by -0.00138 0.01494 -0.00001
F1 0.00155 -0.01756 0.00488
F2 0.00048 0.00300 -0.00062
F3 0.00426 0.00455 -0.00412
F4 0.00378 0.00953 0.00580
F5 -0.00236 0.00358 0.00378
F6 0.00620 -0.01755 -0.00557
F7 0.00059 0.00084 0.00267
F8 -0.00286 -0.00080 -0.01182
F9 -0.00571 0.01824 0.00765
F10 0.01705 0.00639 -0.00817
F11 -0.00914 -0.00490 0.00146
F12 0.00180 -0.01585 -0.00639
F13 0.00404 0.00456 0.00707
F14 0.00494 0.00479 0.00454
F15 0.00362 0.01655 0.01451
F16 0.00024 -0.00093 0.00755
F17 -0.01327 -0.00191 0.02099
F18 0.00997 0.00616 -0.02411
F19 -0.00035 0.00425 -0.00202
F20 0.00336 0.02084 -0.00555
F21 -0.00158 -0.00830 0.00802
F22 -0.00072 -0.00245 -0.00124
F23 0.00766 -0.00106 -0.00306
F24 -0.00126 0.00043 0.00143
F25 -0.00238 0.00460 0.00147
F26 -0.00102 -0.00073 -0.00363
F27 -0.00241 0.00509 -0.00432
F28 0.00024 0.00545 -0.00293
F29 -0.07833 -0.15356 -0.03848
F30 0.00020 -0.00103 0.00292
F31 0.01753 0.01681 0.00300
F32 -0.00666 0.00484 -0.00539
F33 0.00227 0.00144 0.00136
F34 0.00478 0.00394 -0.00410
F35 -0.00061 0.00220 0.00003
F36 -0.00397 0.00250 -0.00178
Ti1 0.00538 0.00208 -0.01540
Ti2 0.00341 -0.00244 -0.00890
Ti3 -0.00551 0.00832 0.01407
Ti4 -0.00564 -0.02022 -0.00116
Ti5 -0.00248 -0.01312 0.00060
Ti6 0.02758 0.05603 0.01538
Co1 -0.00110 -0.00085 0.00329
Sb1 -0.00092 -0.00385 0.00220
Yb1 -0.00242 -0.01675 0.00114
Au1 0.01982 0.06684 0.02300

F29 moved by 0.00138 -0.01494 0.00001
F1 -0.00167 0.01414 -0.00681
F2 0.00237 -0.00298 0.00062
F3 -0.00111 -0.00417 0.00264
F4 0.00124 0.00291 0.00462
F5 0.00130 -0.00106 -0.00004
F6 -0.01011 0.01939 0.00985
F7 0.00100 0.00052 0.00410
F8 -0.00050 0.00075 -0.00147
F9 -0.00615 0.02083 0.00853
F10 0.01725 0.00769 -0.00598
F11 -0.01008 -0.00550 0.00325
F12 0.00196 -0.01628 -0.00466
F13 -0.00334 -0.00413 -0.00767
F14 -0.00051 -0.00324 -0.00099
F15 -0.00262 -0.02088 -0.01667
F16 0.00040 0.00047 0.00201
F17 0.00947 -0.00477 -0.01258
F18 -0.02023 -0.00581 0.01910
F19 -0.00199 -0.00045 -0.00440
F20 -0.00237 -0.02338 0.00429
F21 -0.00140 -0.00476 0.00340
F22 -0.00059 -0.00242 -0.00113
F23 0.00379 -0.00015 0.00222
F24 -0.00160 -0.00185 0.00092
F25 0.00180 -0.00213 -0.00367
F26 0.00092 0.00032 0.00273
F27 0.00387 -0.00531 0.00429
F28 0.00238 -0.00427 0.00021
F29 0.07580 0.15405 0.04050
F30 -0.00230 -0.00187 -0.00185
F31 -0.01685 -0.01758 -0.00378
F32 0.00752 -0.00135 0.01205
F33 -0.00101 -0.00237 -0.00217
F34 0.00536 0.00323 -0.00607
F35 0.00162 -0.00556 -0.00129
F36 -0.00400 0.00215 -0.00186
Ti1 -0.00132 0.01007 0.00576
Ti2 0.00261 0.00066 -0.00074
Ti3 0.00782 -0.01049 -0.01475
Ti4 0.00032 0.01419 -0.00403
Ti5 -0.00393 0.00711 0.00964
Ti6 -0.01974 -0.05143 -0.01127
Co1 -0.00129 0.00173 -0.00038
Sb1 -0.00104 -0.00751 -0.00741
Yb1 -0.00699 0.02726 0.00260
Au1 -0.02599 -0.07580 -0.02160

F29 moved by -0.00214 -0.00603 0.01356
F1 0.00778 0.00135 0.00143
F2 0.00145 -0.00024 -0.00008
F3 0.00126 -0.00100 -0.00043
F4 0.00197 0.00480 0.00472
F5 -0.00073 0.00157 0.00211
F6 -0.01915 0.00321 0.00151
F7 0.00131 0.00021 0.00470
F8 0.00139 -0.00375 0.00472
F9 -0.00597 0.02032 0.00916
F10 0.01738 0.00709 -0.00625
F11 -0.01051 -0.00598 0.00399
F12 0.00223 -0.01714 -0.00493
F13 -0.00210 -0.00467 -0.00591
F14 0.00157 0.00001 0.00085
F15 0.00387 0.00345 -0.00307
F16 0.00029 -0.00014 0.00541
F17 -0.00158 -0.00226 0.00425
F18 -0.01128 -0.00731 0.00053
F19 -0.00126 0.00126 -0.00313
F20 -0.00237 -0.01380 -0.00144
F21 -0.00148 -0.00618 0.00567
F22 -0.00049 -0.00225 -0.00071
F23 0.00488 -0.00118 0.00125
F24 -0.00155 -0.00104 0.00143
F25 0.00016 0.00063 -0.00172
F26 0.00076 -0.00050 0.00136
F27 0.00123 -0.00143 0.00061
F28 0.00191 -0.00214 -0.00046
F29 0.03703 0.03934 -0.03154
F30 -0.00087 -0.00113 0.00065
F31 -0.00560 -0.00534 -0.00001
F32 0.00258 -0.00044 0.00452
F33 0.00086 -0.00011 -0.00017
F34 0.00496 0.00336 -0.00487
F35 0.00086 -0.00291 -0.00097
F36 -0.00397 0.00230 -0.00155
Ti1 0.00169 0.00485 -0.00484
Ti2 0.00292 -0.00131 -0.00642
Ti3 0.00173 0.00251 -0.00632
Ti4 -0.00151 0.00205 -0.00197
Ti5 -0.00367 0.00013 0.00533
Ti6 -0.01698 -0.01845 0.01355
Co1 -0.00125 0.00162 -0.00138
Sb1 -0.00217 -0.00440 -0.00889
Yb1 -0.00517 0.00985 0.00539
Au1 -0.00234 -0.00480 0.01397

F29 moved by 0.00214 0.00603 -0.01356
F1 -0.00762 -0.00477 -0.00323
F2 0.00140 0.00026 0.00009
F3 0.00187 0.00135 -0.00103
F4 0.00306 0.00766 0.00572
F5 -0.00035 0.00097 0.00165
F6 0.01560 -0.00127 0.00295
F7 0.00029 0.00116 0.00206
F8 -0.00490 0.00393 -0.01857
F9 -0.00589 0.01872 0.00699
F10 0.01690 0.00698 -0.00791
F11 -0.00869 -0.00440 0.00070
F12 0.00151 -0.01494 -0.00611
F13 0.00282 0.00497 0.00543
F14 0.00284 0.00152 0.00268
F15 -0.00298 -0.00821 0.00031
F16 0.00035 -0.00031 0.00416
F17 -0.00241 -0.00445 0.00441
F18 0.00108 0.00749 -0.00590
F19 -0.00109 0.00251 -0.00331
F20 0.00319 0.01086 0.00041
F21 -0.00151 -0.00691 0.00577
F22 -0.00080 -0.00260 -0.00165
F23 0.00660 -0.00005 -0.00209
F24 -0.00133 -0.00038 0.00096
F25 -0.00073 0.00182 -0.00048
F26 -0.00085 0.00006 -0.00227
F27 0.00023 0.00120 -0.00062
F28 0.00072 0.00328 -0.00226
F29 -0.03842 -0.04230 0.03168
F30 -0.00122 -0.00177 0.00044
F31 0.00611 0.00426 -0.00085
F32 -0.00180 0.00399 0.00204
F33 0.00041 -0.00081 -0.00063
F34 0.00519 0.00381 -0.00531
F35 0.00014 -0.00048 -0.00030
F36 -0.00401 0.00237 -0.00210
Ti1 0.00239 0.00731 -0.00485
Ti2 0.00311 -0.00051 -0.00327
Ti3 0.00050 -0.00446 0.00563
Ti4 -0.00381 -0.00810 -0.00329
Ti5 -0.00275 -0.00607 0.00496
Ti6 0.02123 0.02106 -0.00986
Co1 -0.00115 -0.00074 0.00429
Sb1 0.00025 -0.00699 0.00378
Yb1 -0.00423 0.00080 -0.00167
Au1 -0.00118 0.00218 -0.00948

F30 moved by 0.01500 0.00004 0.00008
F1 0.00009 -0.00189 -0.00007
F2 0.00167 0.01586 -0.00708
F3 0.00161 0.00024 -0.00157
F4 0.00189 0.00618 0.00436
F5 -0.00835 0.00676 0.00461
F6 -0.00329 0.00286 0.00367
F7 0.00009 0.00116 0.00253
F8 -0.00119 0.00151 -0.00752
F9 -0.00279 0.02538 0.00239
F10 0.01568 0.00670 -0.00815
F11 -0.00872 -0.00429 0.00145
F12 0.00173 -0.01532 -0.00589
F13 -0.00190 -0.00878 0.00199
F14 0.00266 0.00098 0.00249
F15 -0.00024 -0.00139 -0.00020
F16 0.00029 0.00035 0.00636
F17 0.05231 -0.00903 -0.01968
F18 -0.00559 -0.00004 0.00033
F19 -0.00094 0.00134 -0.00269
F20 0.00002 -0.00067 -0.00051
F21 -0.00131 -0.01920 0.02047
F22 0.00102 0.00060 -0.00064
F23 0.00487 -0.00059 0.00082
F24 -0.00065 -0.00130 -0.00254
F25 -0.00030 0.00107 -0.00007
F26 0.00057 0.00000 0.00118
F27 0.00017 -0.00021 -0.00072
F28 0.00166 -0.00076 -0.00069
F29 0.00056 -0.00003 0.00126
F30 -0.26220 -0.07179 -0.13192
F31 0.00112 0.00049 0.00006
F32 0.00056 0.00178 0.00448
F33 0.02737 0.01577 0.00796
F34 0.00460 0.00266 -0.00392
F35 0.00013 -0.00204 0.00038
F36 -0.00498 0.00422 -0.00196
Ti1 0.19575 0.06828 0.12969
Ti2 0.00047 -0.01199 -0.00432
Ti3 0.00285 -0.00055 -0.00551
Ti4 0.00480 -0.00042 0.00488
Ti5 -0.00357 -0.00085 0.00113
Ti6 0.00253 -0.00225 -0.00164
Co1 -0.00147 -0.00042 0.00057
Sb1 -0.00036 -0.01318 0.00233
Yb1 -0.00468 0.00413 0.00051
Au1 -0.01451 -0.00133 0.00143

F30 moved by -0.01500 -0.00004 -0.00008
F1 -0.00006 -0.00159 -0.00176
F2 0.00129 -0.01591 0.00715
F3 0.00154 0.00013 0.00009
F4 0.00313 0.00628 0.00609
F5 0.00747 -0.00417 -0.00072
F6 -0.00046 -0.00087 0.00061
F7 0.00151 0.00020 0.00426
F8 -0.00221 -0.00149 -0.00586
F9 -0.00910 0.01375 0.01371
F10 0.01859 0.00727 -0.00597
F11 -0.01049 -0.00611 0.00326
F12 0.00201 -0.01680 -0.00515
F13 0.00261 0.00918 -0.00246
F14 0.00175 0.00056 0.00104
F15 0.00113 -0.00334 -0.00250
F16 0.00034 -0.00081 0.00319
F17 -0.05619 0.00251 0.02854
F18 -0.00441 0.00049 -0.00566
F19 -0.00141 0.00245 -0.00375
F20 0.00073 -0.00250 -0.00058
F21 -0.00149 0.00647 -0.00927
F22 -0.00236 -0.00550 -0.00173
F23 0.00661 -0.00064 -0.00168
F24 -0.00225 -0.00014 0.00498
F25 -0.00027 0.00140 -0.00214
F26 -0.00067 -0.00044 -0.00209
F27 0.00127 0.00001 0.00068
F28 0.00096 0.00193 -0.00204
F29 -0.00228 -0.00283 -0.00082
F30 0.27441 0.07455 0.14487
F31 -0.00045 -0.00145 -0.00088
F32 0.00017 0.00181 0.00207
F33 -0.02657 -0.01703 -0.00896
F34 0.00555 0.00452 -0.00627
F35 0.00087 -0.00132 -0.00165
F36 -0.00298 0.00040 -0.00168
Ti1 -0.20622 -0.06195 -0.15127
Ti2 0.00569 0.01037 -0.00536
Ti3 -0.00058 -0.00140 0.00487
Ti4 -0.01008 -0.00577 -0.01012
Ti5 -0.00284 -0.00516 0.00918
Ti6 0.00221 0.00547 0.00507
Co1 -0.00093 0.00131 0.00234
Sb1 -0.00144 0.00187 -0.00753
Yb1 -0.00475 0.00641 0.00325
Au1 0.01058 -0.00211 0.00266

F30 moved by -0.00138 0.01494 -0.00001
F1 0.00011 -0.00210 -0.00030
F2 0.01128 0.01661 -0.00406
F3 0.00250 0.00115 -0.00252
F4 0.00283 0.00829 0.00566
F5 0.00108 0.00799 0.01256
F6 -0.00321 0.00301 0.00482
F7 0.00022 0.00179 0.00191
F8 -0.00104 0.00141 -0.00664
F9 -0.00217 0.02407 0.00278
F10 0.01709 0.01606 -0.00939
F11 -0.00897 -0.00396 0.00146
F12 0.00200 -0.01374 -0.00532
F13 -0.00190 0.00170 -0.00627
F14 0.00203 0.00079 0.00142
F15 -0.00017 -0.00163 -0.00058
F16 0.00006 -0.00030 0.00607
F17 -0.00505 -0.00951 0.00132
F18 -0.00518 -0.00011 -0.00207
F19 -0.00134 0.00148 -0.00364
F20 -0.00001 -0.00049 -0.00049
F21 -0.00826 -0.01384 0.00357
F22 0.00010 -0.00024 -0.00051
F23 0.00557 -0.00048 -0.00020
F24 -0.00155 0.00131 0.00098
F25 -0.00015 0.00110 -0.00111
F26 0.00005 0.00001 -0.00013
F27 -0.00059 0.00131 -0.00147
F28 0.00138 0.00029 -0.00138
F29 -0.00067 -0.00114 0.00072
F30 -0.04921 -0.05937 -0.01998
F31 0.00102 0.00046 -0.00012
F32 0.00049 0.00153 0.00345
F33 -0.00120 0.00173 0.00027
F34 0.00513 0.00337 -0.00532
F35 0.00061 -0.00170 -0.00107
F36 -0.00456 0.00339 -0.00164
Ti1 0.04803 0.04250 0.02330
Ti2 0.00601 -0.00555 -0.00871
Ti3 0.00149 -0.00056 -0.00130
Ti4 0.00040 -0.01143 0.00363
Ti5 -0.00336 -0.00217 0.00619
Ti6 0.00357 -0.00142 -0.00185
Co1 -0.00119 -0.00136 0.00196
Sb1 -0.00485 -0.01554 0.00155
Yb1 -0.00458 0.00313 0.00295
Au1 -0.00376 0.00212 -0.00044

F30 moved by 0.00138 -0.01494 0.00001
F1 -0.00008 -0.00140 -0.00150
F2 -0.00887 -0.01701 0.00414
F3 0.00064 -0.00079 0.00105
F4 0.00220 0.00418 0.00478
F5 -0.00225 -0.00550 -0.00904
F6 -0.00059 -0.00095 -0.00042
F7 0.00137 -0.00041 0.00482
F8 -0.00233 -0.00139 -0.00673
F9 -0.00957 0.01505 0.01322
F10 0.01713 -0.00164 -0.00485
F11 -0.01022 -0.00642 0.00322
F12 0.00175 -0.01833 -0.00573
F13 0.00276 -0.00134 0.00601
F14 0.00240 0.00076 0.00213
F15 0.00106 -0.00309 -0.00209
F16 0.00059 -0.00014 0.00352
F17 0.00120 0.00271 0.00715
F18 -0.00484 0.00056 -0.00330
F19 -0.00101 0.00229 -0.00279
F20 0.00075 -0.00267 -0.00058
F21 0.00526 0.00064 0.00784
F22 -0.00137 -0.00458 -0.00185
F23 0.00590 -0.00074 -0.00065
F24 -0.00130 -0.00278 0.00135
F25 -0.00043 0.00137 -0.00108
F26 -0.00015 -0.00044 -0.00078
F27 0.00204 -0.00153 0.00144
F28 0.00125 0.00087 -0.00134
F29 -0.00108 -0.00178 -0.00030
F30 0.04619 0.05551 0.02040
F31 -0.00033 -0.00142 -0.00068
F32 0.00025 0.00206 0.00313
F33 0.00283 -0.00238 -0.00092
F34 0.00502 0.00379 -0.00485
F35 0.00039 -0.00167 -0.00018
F36 -0.00343 0.00129 -0.00201
Ti1 -0.04279 -0.02909 -0.03206
Ti2 -0.00005 0.00357 -0.00098
Ti3 0.00074 -0.00138 0.00062
Ti4 -0.00576 0.00534 -0.00888
Ti5 -0.00305 -0.00381 0.00406
Ti6 0.00125 0.00461 0.00515
Co1 -0.00121 0.00221 0.00097
Sb1 0.00285 0.00404 -0.00656
Yb1 -0.00485 0.00740 0.00077
Au1 -0.00021 -0.00555 0.00444

F30 moved by -0.00214 -0.00603 0.01356
F1 0.00008 -0.00178 -0.00010
F2 -0.00674 -0.00981 -0.00444
F3 0.00121 -0.00064 -0.00034
F4 0.00190 0.00410 0.00369
F5 -0.00133 0.01173 0.00744
F6 -0.00304 0.00335 0.00361
F7 0.00120 -0.00012 0.00393
F8 -0.00212 0.00020 -0.00866
F9 -0.00963 0.01139 0.01169
F10 0.01745 0.00363 -0.00803
F11 -0.00992 -0.00605 0.00230
F12 0.00184 -0.01676 -0.00627
F13 0.00064 -0.01212 0.00505
F14 0.00301 0.00108 0.00307
F15 -0.00012 -0.00147 -0.00023
F16 0.00020 0.00039 0.00605
F17 -0.00086 -0.00445 -0.01269
F18 -0.00632 0.00011 0.00087
F19 -0.00086 0.00177 -0.00221
F20 0.00005 -0.00107 -0.00069
F21 0.00962 -0.00811 0.01583
F22 0.00043 -0.00017 -0.00080
F23 0.00452 -0.00070 0.00136
F24 0.00014 -0.00054 -0.00378
F25 -0.00053 0.00123 0.00014
F26 0.00089 -0.00011 0.00181
F27 0.00132 -0.00137 0.00028
F28 0.00174 -0.00106 -0.00037
F29 0.00089 0.00054 0.00131
F30 -0.05795 0.00522 -0.08417
F31 0.00099 0.00027 0.00004
F32 0.00101 0.00197 0.00548
F33 0.01106 0.00928 0.00660
F34 0.00412 0.00251 -0.00308
F35 -0.00014 -0.00206 0.00102
F36 -0.00501 0.00390 -0.00221
Ti1 0.04819 0.01096 0.05834
Ti2 0.00369 -0.01177 -0.00355
Ti3 0.00279 -0.00068 -0.00751
Ti4 -0.00259 0.00660 0.00262
Ti5 -0.00296 -0.00104 -0.00101
Ti6 0.00217 -0.00215 -0.00078
Co1 -0.00161 0.00068 -0.00078
Sb1 -0.00006 0.00010 0.00225
Yb1 -0.00469 0.00520 -0.00064
Au1 -0.00464 -0.00220 0.00763

F30 moved by 0.00214 0.00603 -0.01356
F1 -0.00005 -0.00171 -0.00171
F2 0.00945 0.00970 0.00432
F3 0.00193 0.00099 -0.00115
F4 0.00311 0.00834 0.00672
F5 0.00021 -0.00924 -0.00365
F6 -0.00074 -0.00129 0.00075
F7 0.00039 0.00148 0.00284
F8 -0.00127 -0.00021 -0.00472
F9 -0.00205 0.02791 0.00425
F10 0.01682 0.01045 -0.00613
F11 -0.00928 -0.00435 0.00240
F12 0.00191 -0.01534 -0.00479
F13 0.00025 0.01209 -0.00523
F14 0.00141 0.00046 0.00048
F15 0.00100 -0.00324 -0.00244
F16 0.00043 -0.00084 0.00355
F17 -0.00293 -0.00224 0.02096
F18 -0.00372 0.00035 -0.00617
F19 -0.00149 0.00201 -0.00422
F20 0.00069 -0.00209 -0.00039
F21 -0.01304 -0.00497 -0.00468
F22 -0.00171 -0.00466 -0.00156
F23 0.00694 -0.00053 -0.00219
F24 -0.00300 -0.00087 0.00609
F25 -0.00005 0.00123 -0.00233
F26 -0.00098 -0.00032 -0.00269
F27 0.00013 0.00113 -0.00032
F28 0.00089 0.00221 -0.00235
F29 -0.00260 -0.00342 -0.00087
F30 0.05575 -0.00758 0.08408
F31 -0.00030 -0.00122 -0.00083
F32 -0.00027 0.00163 0.00111
F33 -0.00956 -0.01001 -0.00737
F34 0.00602 0.00465 -0.00708
F35 0.00113 -0.00131 -0.00226
F36 -0.00298 0.00078 -0.00143
Ti1 -0.04415 0.00081 -0.06663
Ti2 0.00232 0.00981 -0.00616
Ti3 -0.00053 -0.00127 0.00676
Ti4 -0.00268 -0.01260 -0.00771
Ti5 -0.00345 -0.00494 0.01124
Ti6 0.00263 0.00530 0.00410
Co1 -0.00079 0.00019 0.00368
Sb1 -0.00184 -0.01143 -0.00736
Yb1 -0.00474 0.00534 0.00437
Au1 0.00086 -0.00119 -0.00322

F31 moved by 0.01500 0.00004 0.00008
F1 -0.00160 0.00931 -0.00809
F2 0.00060 0.00235 -0.00136
F3 0.00734 0.00474 -0.00881
F4 0.00194 0.00513 0.00443
F5 -0.00090 0.00188 0.00224
F6 -0.00787 0.00915 0.00919
F7 0.00087 0.00065 0.00373
F8 -0.00107 -0.00077 -0.00514
F9 -0.00604 0.01982 0.00883
F10 0.01672 0.00653 -0.00616
F11 -0.00971 -0.00538 0.00274
F12 0.00204 -0.01711 -0.00588
F13 0.00207 0.00504 0.00108
F14 0.00951 0.00017 0.00593
F15 0.03813 -0.01576 -0.00747
F16 0.00023 -0.00051 0.00458
F17 -0.00367 -0.00234 0.00711
F18 -0.00383 0.00172 -0.00484
F19 -0.00014 0.00491 -0.00123
F20 0.03103 -0.01800 0.00923
F21 -0.00149 -0.00695 0.00670
F22 -0.00080 -0.00274 -0.00152
F23 0.00676 0.00031 -0.00191
F24 -0.00070 -0.00006 -0.00063
F25 -0.00233 0.00771 0.00593
F26 -0.00089 0.00040 -0.00201
F27 -0.00557 0.00548 -0.00655
F28 -0.00023 0.00616 -0.00246
F29 0.02485 0.01809 0.00654
F30 -0.00027 -0.00070 0.00171
F31 -0.16445 -0.09328 -0.03488
F32 0.00001 0.00335 0.00235
F33 0.00106 0.00006 -0.00002
F34 0.00394 0.00318 -0.00340
F35 -0.00283 0.00230 0.00122
F36 -0.00396 0.00224 -0.00202
Ti1 0.00231 0.00325 -0.00844
Ti2 0.00309 -0.00081 -0.00375
Ti3 0.00110 -0.01155 0.00567
Ti4 -0.00192 -0.00880 0.00495
Ti5 0.00208 -0.01200 -0.00208
Ti6 0.07548 0.06353 0.02209
Co1 -0.00123 -0.00099 0.00187
Sb1 -0.00079 -0.00355 -0.00506
Yb1 -0.00600 0.02453 0.00700
Au1 -0.00276 -0.01067 -0.00137

F31 moved by -0.01500 -0.00004 -0.00008
F1 0.00178 -0.01277 0.00634
F2 0.00226 -0.00234 0.00138
F3 -0.00411 -0.00422 0.00722
F4 0.00309 0.00734 0.00601
F5 -0.00016 0.00065 0.00151
F6 0.00447 -0.00707 -0.00491
F7 0.00074 0.00073 0.00303
F8 -0.00234 0.00077 -0.00825
F9 -0.00582 0.01923 0.00733
F10 0.01758 0.00756 -0.00801
F11 -0.00949 -0.00501 0.00198
F12 0.00170 -0.01497 -0.00516
F13 -0.00128 -0.00465 -0.00156
F14 -0.00483 0.00124 -0.00223
F15 -0.03712 0.01077 0.00511
F16 0.00041 0.00006 0.00497
F17 -0.00023 -0.00437 0.00144
F18 -0.00621 -0.00127 -0.00050
F19 -0.00220 -0.00114 -0.00518
F20 -0.03069 0.01511 -0.01075
F21 -0.00150 -0.00612 0.00472
F22 -0.00050 -0.00212 -0.00088
F23 0.00470 -0.00155 0.00104
F24 -0.00218 -0.00136 0.00302
F25 0.00174 -0.00530 -0.00814
F26 0.00077 -0.00085 0.00111
F27 0.00698 -0.00605 0.00679
F28 0.00286 -0.00504 -0.00026
F29 -0.02711 -0.02138 -0.00624
F30 -0.00183 -0.00221 -0.00065
F31 0.17203 0.09732 0.03619
F32 0.00075 0.00024 0.00425
F33 0.00020 -0.00100 -0.00079
F34 0.00621 0.00398 -0.00679
F35 0.00366 -0.00568 -0.00251
F36 -0.00402 0.00242 -0.00163
Ti1 0.00176 0.00895 -0.00119
Ti2 0.00295 -0.00097 -0.00591
Ti3 0.00112 0.00960 -0.00638
Ti4 -0.00353 0.00283 -0.01024
Ti5 -0.00848 0.00612 0.01238
Ti6 -0.07888 -0.06721 -0.02068
Co1 -0.00116 0.00187 0.00105
Sb1 -0.00113 -0.00786 -0.00005
Yb1 -0.00185 -0.01164 -0.00347
Au1 -0.00105 0.00736 0.00554

F31 moved by -0.00138 0.01494 -0.00001
F1 0.00391 0.01659 -0.01054
F2 0.00019 0.00336 -0.00197
F3 0.00595 0.00478 -0.00769
F4 0.00185 0.00517 0.00398
F5 -0.00087 0.00189 0.00207
F6 0.00430 0.01709 0.01531
F7 0.00082 0.00071 0.00367
F8 -0.00134 -0.00108 -0.00475
F9 -0.00607 0.01996 0.00903
F10 0.01667 0.00640 -0.00592
F11 -0.00971 -0.00541 0.00267
F12 0.00211 -0.01757 -0.00600
F13 0.00259 0.00647 0.00145
F14 0.00607 0.00594 0.01020
F15 0.00822 -0.01694 -0.00641
F16 0.00031 -0.00051 0.00387
F17 -0.00377 -0.00204 0.00743
F18 -0.00422 0.00226 -0.00436
F19 0.00027 0.00604 -0.00064
F20 0.00402 -0.01887 -0.00113
F21 -0.00149 -0.00697 0.00680
F22 -0.00087 -0.00282 -0.00172
F23 0.00719 0.00093 -0.00247
F24 -0.00032 0.00025 -0.00182
F25 0.00000 0.00793 0.00801
F26 -0.00110 0.00085 -0.00251
F27 -0.00447 0.01553 -0.01639
F28 -0.00063 0.00866 -0.00275
F29 0.01205 0.01529 0.00503
F30 -0.00016 -0.00049 0.00185
F31 -0.07746 -0.11677 -0.01617
F32 0.00019 0.00402 0.00267
F33 0.00104 0.00005 -0.00014
F34 0.00392 0.00313 -0.00276
F35 -0.00115 0.00246 0.00099
F36 -0.00396 0.00223 -0.00222
Ti1 0.00234 0.00245 -0.00859
Ti2 0.00299 -0.00078 -0.00196
Ti3 0.00126 -0.01785 0.00712
Ti4 0.00019 -0.01286 0.00824
Ti5 -0.00041 -0.01592 -0.00620
Ti6 0.03294 0.05944 0.01487
Co1 -0.00123 -0.00170 0.00241
Sb1 -0.00072 -0.00296 -0.00605
Yb1 0.00168 0.03369 0.00572
Au1 -0.00302 -0.01204 -0.00222

F31 moved by 0.00138 -0.01494 0.00001
F1 -0.00404 -0.02041 0.00893
F2 0.00265 -0.00332 0.00196
F3 -0.00268 -0.00411 0.00599
F4 0.00316 0.00727 0.00644
F5 -0.00020 0.00065 0.00168
F6 -0.00828 -0.01551 -0.01144
F7 0.00078 0.00067 0.00308
F8 -0.00205 0.00108 -0.00859
F9 -0.00579 0.01910 0.00715
F10 0.01763 0.00768 -0.00824
F11 -0.00949 -0.00498 0.00201
F12 0.00165 -0.01453 -0.00505
F13 -0.00177 -0.00599 -0.00191
F14 -0.00138 -0.00442 -0.00626
F15 -0.00712 0.01174 0.00366
F16 0.00033 0.00006 0.00568
F17 -0.00016 -0.00465 0.00115
F18 -0.00579 -0.00180 -0.00102
F19 -0.00262 -0.00224 -0.00581
F20 -0.00290 0.01553 -0.00001
F21 -0.00150 -0.00610 0.00463
F22 -0.00043 -0.00201 -0.00062
F23 0.00429 -0.00215 0.00165
F24 -0.00254 -0.00166 0.00418
F25 -0.00033 -0.00538 -0.01032
F26 0.00101 -0.00129 0.00160
F27 0.00597 -0.01567 0.01618
F28 0.00325 -0.00750 0.00002
F29 -0.01370 -0.01828 -0.00460
F30 -0.00193 -0.00241 -0.00077
F31 0.07999 0.11580 0.01655
F32 0.00055 -0.00043 0.00391
F33 0.00023 -0.00098 -0.00066
F34 0.00623 0.00403 -0.00741
F35 0.00216 -0.00594 -0.00258
F36 -0.00402 0.00243 -0.00142
Ti1 0.00174 0.00970 -0.00107
Ti2 0.00302 -0.00105 -0.00769
Ti3 0.00096 0.01593 -0.00782
Ti4 -0.00551 0.00679 -0.01338
Ti5 -0.00603 0.00990 0.01641
Ti6 -0.03133 -0.05719 -0.01213
Co1 -0.00117 0.00255 0.00051
Sb1 -0.00122 -0.00845 0.00089
Yb1 -0.01075 -0.02103 -0.00174
Au1 -0.00082 0.00856 0.00633

F31 moved by -0.00214 -0.00603 0.01356
F1 -0.00440 -0.01792 0.00366
F2 0.00240 -0.00240 0.00153
F3 0.00062 -0.00138 0.00067
F4 0.00284 0.00627 0.00600
F5 -0.00073 0.00133 0.00249
F6 0.00248 0.00447 -0.00219
F7 0.00115 0.00052 0.00428
F8 -0.00183 0.00072 -0.00628
F9 -0.00597 0.01976 0.00836
F10 0.01724 0.00750 -0.00684
F11 -0.01004 -0.00533 0.00315
F12 0.00169 -0.01532 -0.00443
F13 -0.00085 -0.00363 -0.00136
F14 -0.00244 -0.00002 -0.00260
F15 -0.00837 0.00152 -0.00280
F16 0.00014 -0.00068 0.00719
F17 -0.00143 -0.00363 0.00347
F18 -0.00441 -0.00075 -0.00329
F19 -0.00134 0.00124 -0.00355
F20 0.00478 0.00615 -0.00205
F21 -0.00149 -0.00656 0.00598
F22 -0.00062 -0.00246 -0.00056
F23 0.00497 -0.00153 0.00073
F24 -0.00243 -0.00155 0.00411
F25 0.00114 0.00683 0.00072
F26 0.00056 -0.00086 0.00068
F27 0.00502 -0.01667 0.01222
F28 0.00190 -0.00221 -0.00097
F29 -0.00745 -0.00833 -0.00039
F30 -0.00112 -0.00168 0.00043
F31 0.03022 0.04510 -0.03370
F32 0.00002 0.00055 0.00230
F33 0.00085 -0.00033 0.00014
F34 0.00534 0.00405 -0.00565
F35 0.00242 -0.00362 -0.00337
F36 -0.00377 0.00210 -0.00125
Ti1 0.00174 0.00738 -0.00587
Ti2 0.00312 -0.00011 -0.01025
Ti3 0.00038 0.00932 -0.00234
Ti4 -0.00637 0.00553 -0.00942
Ti5 -0.00282 -0.00354 0.00965
Ti6 -0.00905 -0.01608 0.01907
Co1 -0.00131 0.00141 -0.00045
Sb1 -0.00072 -0.00747 -0.00582
Yb1 -0.01079 -0.00956 0.01342
Au1 -0.00123 0.00188 0.00521

F31 moved by 0.00214 0.00603 -0.01356
F1 0.00429 0.01406 -0.00540
F2 0.00044 0.00245 -0.00153
F3 0.00249 0.00170 -0.00209
F4 0.00217 0.00619 0.00443
F5 -0.00035 0.00122 0.00127
F6 -0.00620 -0.00237 0.00662
F7 0.00044 0.00085 0.00248
F8 -0.00156 -0.00073 -0.00708
F9 -0.00589 0.01929 0.00781
F10 0.01705 0.00658 -0.00731
F11 -0.00916 -0.00506 0.00154
F12 0.00206 -0.01679 -0.00663
F13 0.00167 0.00413 0.00092
F14 0.00690 0.00156 0.00613
F15 0.00911 -0.00621 0.00005
F16 0.00050 0.00023 0.00238
F17 -0.00252 -0.00306 0.00514
F18 -0.00558 0.00121 -0.00211
F19 -0.00101 0.00254 -0.00289
F20 -0.00403 -0.00938 0.00103
F21 -0.00150 -0.00652 0.00545
F22 -0.00068 -0.00239 -0.00181
F23 0.00651 0.00030 -0.00158
F24 -0.00045 0.00014 -0.00175
F25 -0.00171 -0.00431 -0.00286
F26 -0.00066 0.00043 -0.00159
F27 -0.00366 0.01706 -0.01264
F28 0.00072 0.00336 -0.00175
F29 0.00589 0.00558 0.00094
F30 -0.00097 -0.00122 0.00066
F31 -0.03030 -0.04729 0.03298
F32 0.00072 0.00305 0.00425
F33 0.00042 -0.00059 -0.00094
F34 0.00480 0.00312 -0.00453
F35 -0.00145 0.00028 0.00215
F36 -0.00421 0.00256 -0.00239
Ti1 0.00234 0.00476 -0.00383
Ti2 0.00291 -0.00170 0.00057
Ti3 0.00183 -0.01122 0.00171
Ti4 0.00113 -0.01170 0.00422
Ti5 -0.00358 -0.00244 0.00062
Ti6 0.01445 0.01989 -0.01597
Co1 -0.00108 -0.00053 0.00337
Sb1 -0.00122 -0.00389 0.00069
Yb1 0.00162 0.02026 -0.00955
Au1 -0.00262 -0.00542 -0.00111

F32 moved by 0.01500 0.00004 0.00008
F1 -0.00359 0.00821 -0.00378
F2 0.00125 0.00034 0.00059
F3 0.00127 0.00123 -0.00062
F4 0.00284 0.00706 0.00591
F5 -0.00151 0.00247 0.00296
F6 -0.00188 0.00061 0.00118
F7 0.00124 0.00012 0.00476
F8 -0.00153 -0.00044 -0.00594
F9 -0.00588 0.01903 0.00853
F10 0.01699 0.00671 -0.00664
F11 -0.01038 -0.00586 0.00382
F12 0.00181 -0.01594 -0.00497
F13 0.00337 0.00280 0.00036
F14 0.00148 -0.00010 0.00048
F15 0.00032 -0.00252 -0.00231
F16 0.00022 0.00000 0.00564
F17 -0.00485 -0.00303 0.00980
F18 0.04377 0.00673 -0.00766
F19 -0.00098 0.00019 -0.00374
F20 0.00004 -0.00146 -0.00083
F21 -0.00153 -0.00731 0.00682
F22 0.00023 -0.00097 -0.00024
F23 0.00037 -0.00268 -0.00648
F24 -0.00196 -0.00061 0.00266
F25 0.00041 0.00072 -0.00192
F26 0.01473 -0.00040 0.01093
F27 0.00040 0.00041 -0.00032
F28 0.00333 -0.01089 0.00660
F29 -0.00232 -0.00864 -0.00083
F30 -0.00085 -0.00131 0.00136
F31 -0.00002 -0.00069 -0.00095
F32 -0.11109 -0.03206 -0.12235
F33 0.00155 0.00067 0.00065
F34 0.00513 0.00320 -0.00497
F35 0.00242 -0.00069 -0.00258
F36 -0.00448 0.00307 -0.00125
Ti1 0.00309 0.00489 -0.01012
Ti2 0.00329 -0.00391 -0.00817
Ti3 0.05438 0.03258 0.10460
Ti4 -0.00215 -0.00596 -0.00502
Ti5 -0.00678 0.00261 0.00774
Ti6 0.00738 0.00285 0.00753
Co1 -0.00393 0.00225 -0.00223
Sb1 -0.00072 -0.00407 -0.00613
Yb1 -0.00463 0.00410 0.00392
Au1 -0.00025 -0.00330 0.01327

F32 moved by -0.01500 -0.00004 -0.00008
F1 0.00355 -0.01184 0.00194
F2 0.00160 -0.00033 -0.00058
F3 0.00187 -0.00086 -0.00083
F4 0.00217 0.00539 0.00452
F5 0.00045 0.00005 0.00078
F6 -0.00189 0.00139 0.00316
F7 0.00035 0.00125 0.00198
F8 -0.00186 0.00045 -0.00744
F9 -0.00598 0.02003 0.00763
F10 0.01730 0.00737 -0.00753
F11 -0.00881 -0.00453 0.00085
F12 0.00194 -0.01616 -0.00608
F13 -0.00263 -0.00248 -0.00088
F14 0.00295 0.00166 0.00307
F15 0.00057 -0.00220 -0.00037
F16 0.00042 -0.00046 0.00392
F17 0.00102 -0.00368 -0.00140
F18 -0.05306 -0.00592 0.00299
F19 -0.00138 0.00360 -0.00269
F20 0.00071 -0.00170 -0.00024
F21 -0.00146 -0.00576 0.00460
F22 -0.00154 -0.00391 -0.00214
F23 0.01109 0.00144 0.00567
F24 -0.00091 -0.00081 -0.00029
F25 -0.00100 0.00176 -0.00027
F26 -0.01491 -0.00005 -0.01210
F27 0.00106 -0.00064 0.00030
F28 -0.00084 0.01210 -0.00935
F29 0.00064 0.00594 0.00128
F30 -0.00124 -0.00159 -0.00027
F31 0.00071 -0.00026 0.00015
F32 0.11152 0.03398 0.12501
F33 -0.00030 -0.00161 -0.00147
F34 0.00501 0.00398 -0.00522
F35 -0.00145 -0.00270 0.00135
F36 -0.00349 0.00158 -0.00241
Ti1 0.00093 0.00733 0.00053
Ti2 0.00273 0.00215 -0.00147
Ti3 -0.05199 -0.03327 -0.10125
Ti4 -0.00315 -0.00007 -0.00023
Ti5 0.00042 -0.00867 0.00252
Ti6 -0.00269 0.00037 -0.00426
Co1 0.00157 -0.00139 0.00518
Sb1 -0.00122 -0.00735 0.00106
Yb1 -0.00481 0.00645 -0.00022
Au1 -0.00392 -0.00002 -0.00949

F32 moved by -0.00138 0.01494 -0.00001
F1 0.00522 0.01444 0.00633
F2 0.00154 -0.00058 0.00107
F3 0.00053 0.00273 0.00140
F4 0.00274 0.00713 0.00600
F5 -0.00087 0.00159 0.00231
F6 -0.00151 0.00282 0.00118
F7 0.00096 0.00027 0.00354
F8 -0.00180 0.00009 -0.00716
F9 -0.00587 0.01918 0.00779
F10 0.01721 0.00705 -0.00730
F11 -0.00985 -0.00546 0.00262
F12 0.00179 -0.01573 -0.00537
F13 -0.00169 -0.00072 0.00083
F14 0.00252 0.00213 0.00186
F15 -0.00070 -0.00006 -0.00106
F16 0.00023 -0.00002 0.00579
F17 -0.00147 -0.00377 0.00359
F18 -0.00293 -0.00620 -0.00371
F19 -0.00240 0.00043 -0.00480
F20 -0.00090 0.00111 -0.00115
F21 -0.00149 -0.00649 0.00560
F22 -0.00026 -0.00178 -0.00054
F23 0.00389 -0.00372 0.00420
F24 -0.00209 -0.00078 0.00296
F25 -0.00113 0.00277 -0.00103
F26 0.00609 0.00400 0.00733
F27 0.00058 0.00062 0.00012
F28 -0.00703 0.00535 -0.01698
F29 -0.00252 0.00223 -0.00112
F30 -0.00108 -0.00173 0.00053
F31 0.00192 0.00191 -0.00043
F32 -0.02163 -0.05317 -0.05465
F33 0.00095 -0.00007 0.00000
F34 0.00556 0.00446 -0.00605
F35 0.00149 0.00071 -0.00157
F36 -0.00425 0.00272 -0.00134
Ti1 0.00179 0.00693 -0.00565
Ti2 0.00323 -0.00230 -0.00770
Ti3 0.02625 0.03464 0.05745
Ti4 -0.00067 -0.00538 -0.00784
Ti5 -0.00098 -0.00845 0.00941
Ti6 0.00397 -0.00883 0.00604
Co1 -0.00182 0.00334 -0.00007
Sb1 -0.00084 -0.00554 -0.00203
Yb1 -0.00493 -0.00215 0.00122
Au1 -0.00771 0.00428 -0.00156

F32 moved by 0.00138 -0.01494 0.00001
F1 -0.00496 -0.01744 -0.00777
F2 0.00131 0.00061 -0.00108
F3 0.00263 -0.00245 -0.00294
F4 0.00228 0.00533 0.00443
F5 -0.00020 0.00094 0.00144
F6 -0.00224 -0.00077 0.00312
F7 0.00062 0.00111 0.00320
F8 -0.00159 -0.00010 -0.00622
F9 -0.00599 0.01988 0.00837
F10 0.01709 0.00703 -0.00688
F11 -0.00934 -0.00491 0.00204
F12 0.00196 -0.01638 -0.00569
F13 0.00253 0.00120 -0.00131
F14 0.00192 -0.00058 0.00170
F15 0.00159 -0.00467 -0.00162
F16 0.00041 -0.00044 0.00378
F17 -0.00246 -0.00293 0.00499
F18 -0.00734 0.00659 -0.00162
F19 0.00007 0.00340 -0.00161
F20 0.00164 -0.00428 0.00007
F21 -0.00150 -0.00659 0.00583
F22 -0.00106 -0.00312 -0.00185
F23 0.00763 0.00245 -0.00513
F24 -0.00077 -0.00064 -0.00061
F25 0.00055 -0.00031 -0.00115
F26 -0.00646 -0.00434 -0.00855
F27 0.00087 -0.00083 -0.00015
F28 0.00980 -0.00420 0.01461
F29 0.00069 -0.00499 0.00151
F30 -0.00102 -0.00117 0.00055
F31 -0.00124 -0.00287 -0.00038
F32 0.02253 0.05799 0.06158
F33 0.00031 -0.00087 -0.00081
F34 0.00458 0.00270 -0.00411
F35 -0.00054 -0.00411 0.00035
F36 -0.00372 0.00192 -0.00232
Ti1 0.00229 0.00523 -0.00399
Ti2 0.00280 0.00056 -0.00194
Ti3 -0.02408 -0.03827 -0.05874
Ti4 -0.00471 -0.00069 0.00270
Ti5 -0.00544 0.00242 0.00077
Ti6 0.00083 0.01204 -0.00267
Co1 -0.00054 -0.00252 0.00308
Sb1 -0.00110 -0.00587 -0.00303
Yb1 -0.00449 0.01275 0.00249
Au1 0.00389 -0.00785 0.00561

F32 moved by -0.00214 -0.00603 0.01356
F1 -0.00275 0.00721 -0.01241
F2 0.00117 0.00070 0.00141
F3 0.00196 0.00214 -0.00150
F4 0.00317 0.00795 0.00666
F5 -0.00232 0.00347 0.00399
F6 -0.00090 -0.00507 0.00037
F7 0.00204 -0.00055 0.00683
F8 -0.00136 -0.00087 -0.00489
F9 -0.00586 0.01858 0.00918
F10 0.01671 0.00632 -0.00585
F11 -0.01119 -0.00646 0.00540
F12 0.00174 -0.01580 -0.00425
F13 0.00168 0.00567 0.00279
F14 0.00029 -0.00160 -0.00119
F15 0.00136 -0.00402 -0.00359
F16 0.00024 0.00022 0.00602
F17 -0.00550 -0.00256 0.01114
F18 0.00437 0.00247 -0.02381
F19 -0.00095 -0.00143 -0.00357
F20 0.00070 -0.00257 -0.00085
F21 -0.00152 -0.00825 0.00815
F22 0.00116 0.00113 0.00120
F23 -0.00054 0.00403 0.01447
F24 -0.00248 -0.00039 0.00443
F25 0.00158 -0.00078 -0.00279
F26 0.01451 -0.00203 0.02095
F27 -0.00016 0.00101 -0.00101
F28 0.01493 -0.02074 0.01427
F29 -0.00244 -0.00969 -0.00182
F30 0.00001 -0.00111 0.00287
F31 -0.00107 -0.00204 -0.00168
F32 -0.08370 -0.03494 -0.18482
F33 0.00245 0.00169 0.00171
F34 0.00475 0.00238 -0.00436
F35 0.00186 -0.00285 -0.00368
F36 -0.00489 0.00384 -0.00067
Ti1 0.00273 0.00448 -0.01624
Ti2 0.00310 -0.00725 -0.01140
Ti3 0.05890 0.04057 0.15937
Ti4 -0.00246 -0.01111 -0.00773
Ti5 -0.00821 0.01035 0.00885
Ti6 0.00519 0.01005 0.01287
Co1 -0.00334 0.00298 -0.00724
Sb1 -0.00048 -0.00243 -0.01111
Yb1 -0.00498 0.00726 0.00761
Au1 0.00054 0.00005 0.00599

F32 moved by 0.00214 0.00603 -0.01356
F1 0.00273 -0.01085 0.01053
F2 0.00169 -0.00071 -0.00139
F3 0.00116 -0.00176 0.00007
F4 0.00185 0.00452 0.00378
F5 0.00126 -0.00095 -0.00024
F6 -0.00286 0.00721 0.00397
F7 -0.00045 0.00192 -0.00007
F8 -0.00203 0.00086 -0.00848
F9 -0.00600 0.02047 0.00698
F10 0.01759 0.00776 -0.00831
F11 -0.00802 -0.00393 -0.00071
F12 0.00201 -0.01630 -0.00680
F13 -0.00088 -0.00527 -0.00325
F14 0.00413 0.00314 0.00472
F15 -0.00047 -0.00070 0.00092
F16 0.00040 -0.00067 0.00354
F17 0.00161 -0.00415 -0.00265
F18 -0.01464 -0.00213 0.01840
F19 -0.00139 0.00520 -0.00288
F20 0.00004 -0.00058 -0.00022
F21 -0.00147 -0.00482 0.00327
F22 -0.00246 -0.00599 -0.00357
F23 0.01185 -0.00508 -0.01495
F24 -0.00040 -0.00103 -0.00205
F25 -0.00215 0.00325 0.00059
F26 -0.01461 0.00149 -0.02167
F27 0.00162 -0.00122 0.00100
F28 -0.01193 0.02143 -0.01656
F29 0.00067 0.00690 0.00229
F30 -0.00210 -0.00179 -0.00178
F31 0.00177 0.00110 0.00089
F32 0.07958 0.03482 0.18478
F33 -0.00119 -0.00263 -0.00252
F34 0.00541 0.00480 -0.00584
F35 -0.00085 -0.00048 0.00240
F36 -0.00309 0.00082 -0.00297
Ti1 0.00133 0.00772 0.00663
Ti2 0.00292 0.00546 0.00174
Ti3 -0.05162 -0.03835 -0.15405
Ti4 -0.00286 0.00508 0.00242
Ti5 0.00175 -0.01633 0.00152
Ti6 -0.00040 -0.00689 -0.00966
Co1 0.00094 -0.00210 0.01017
Sb1 -0.00146 -0.00898 0.00600
Yb1 -0.00446 0.00324 -0.00391
Au1 -0.00446 -0.00349 -0.00205

F33 moved by 0.01500 0.00004 0.00008
F1 0.00018 -0.00190 0.00065
F2 0.01080 -0.01228 0.01195
F3 0.00236 -0.00049 -0.00107
F4 0.00278 0.00514 0.00365
F5 0.06261 -0.01584 -0.00939
F6 -0.00270 0.00248 0.00375
F7 -0.00019 0.00296 0.00188
F8 -0.00188 0.00154 -0.00724
F9 -0.00571 0.02125 0.00745
F10 0.01807 0.00935 -0.00730
F11 -0.00844 -0.00303 0.00075
F12 0.00180 -0.01389 -0.00616
F13 -0.00014 -0.00337 -0.00079
F14 0.00232 0.00074 0.00200
F15 0.00004 -0.00196 0.00021
F16 0.00164 0.00189 0.01795
F17 -0.00695 0.00051 0.01440
F18 -0.00682 0.00028 -0.00021
F19 -0.00132 0.00277 -0.00342
F20 0.00028 -0.00123 -0.00026
F21 0.00670 0.00808 -0.00038
F22 0.01450 0.01438 0.00127
F23 0.00420 0.00013 0.00184
F24 0.01000 0.01043 -0.01841
F25 -0.00036 0.00082 -0.00111
F26 0.00113 0.00080 0.00232
F27 0.00129 -0.00049 -0.00004
F28 0.00115 0.00104 -0.00112
F29 0.00041 0.00033 0.00146
F30 0.02627 -0.00094 0.01668
F31 0.00078 -0.00003 0.00011
F32 0.00130 0.00221 0.00566
F33 -0.14623 -0.08302 -0.05196
F34 0.00484 0.00279 -0.00491
F35 0.00036 -0.00185 -0.00028
F36 -0.01230 0.00319 -0.00365
Ti1 0.03239 0.05054 0.01739
Ti2 0.00614 0.01684 0.01151
Ti3 0.00258 -0.00352 -0.00782
Ti4 -0.01324 0.00534 0.00452
Ti5 -0.00226 -0.00239 0.00549
Ti6 0.00217 -0.00110 -0.00323
Co1 -0.00217 -0.00693 -0.00075
Sb1 -0.00238 -0.01576 0.00103
Yb1 -0.00475 0.00545 0.00102
Au1 -0.00113 -0.00127 -0.00540

F33 moved by -0.01500 -0.00004 -0.00008
F1 -0.00014 -0.00159 -0.00245
F2 -0.00792 0.01213 -0.01175
F3 0.00079 0.00085 -0.00041
F4 0.00225 0.00732 0.00677
F5 -0.06353 0.01794 0.01286
F6 -0.00108 -0.00044 0.00060
F7 0.00178 -0.00158 0.00488
F8 -0.00152 -0.00153 -0.00614
F9 -0.00613 0.01780 0.00870
F10 0.01624 0.00476 -0.00687
F11 -0.01077 -0.00735 0.00394
F12 0.00195 -0.01819 -0.00489
F13 0.00094 0.00377 0.00032
F14 0.00211 0.00080 0.00155
F15 0.00084 -0.00276 -0.00288
F16 -0.00085 -0.00227 -0.00848
F17 0.00280 -0.00726 -0.00577
F18 -0.00321 0.00017 -0.00514
F19 -0.00103 0.00101 -0.00303
F20 0.00046 -0.00193 -0.00082
F21 -0.00960 -0.02071 0.01156
F22 -0.01587 -0.01918 -0.00362
F23 0.00727 -0.00136 -0.00268
F24 -0.01276 -0.01197 0.02085
F25 -0.00022 0.00164 -0.00107
F26 -0.00122 -0.00123 -0.00320
F27 0.00016 0.00027 0.00002
F28 0.00147 0.00011 -0.00160
F29 -0.00214 -0.00322 -0.00103
F30 -0.02769 -0.00192 -0.01523
F31 -0.00008 -0.00092 -0.00090
F32 -0.00055 0.00139 0.00094
F33 0.14327 0.08113 0.04894
F34 0.00530 0.00434 -0.00524
F35 0.00063 -0.00153 -0.00097
F36 0.00449 0.00166 0.00011
Ti1 -0.02366 -0.03496 -0.02400
Ti2 -0.00153 -0.02113 -0.02216
Ti3 -0.00034 0.00157 0.00710
Ti4 0.00786 -0.01136 -0.00970
Ti5 -0.00413 -0.00355 0.00475
Ti6 0.00263 0.00425 0.00653
Co1 -0.00022 0.00778 0.00366
Sb1 0.00040 0.00428 -0.00610
Yb1 -0.00468 0.00509 0.00270
Au1 -0.00272 -0.00215 0.00944

F33 moved by -0.00138 0.01494 -0.00001
F1 0.00024 -0.00202 0.00084
F2 0.00032 -0.00726 -0.00134
F3 0.00305 0.00008 -0.00238
F4 0.00258 0.00569 0.00335
F5 0.01054 -0.01680 -0.00640
F6 -0.00274 0.00260 0.00398
F7 -0.00096 0.00436 0.00114
F8 -0.00183 0.00215 -0.00662
F9 -0.00703 0.02669 0.00865
F10 0.01770 0.00990 -0.00699
F11 -0.00756 -0.00141 0.00012
F12 0.00177 -0.01272 -0.00625
F13 -0.00132 -0.00465 -0.00171
F14 0.00178 0.00054 0.00108
F15 0.00004 -0.00206 0.00015
F16 0.00319 -0.00290 0.01905
F17 -0.00243 0.00332 0.02249
F18 -0.00707 0.00032 -0.00001
F19 -0.00099 0.00364 -0.00320
F20 0.00026 -0.00095 -0.00042
F21 0.01212 0.00586 0.00364
F22 0.01457 0.01904 0.00226
F23 0.00392 0.00036 0.00226
F24 0.01288 0.00870 -0.01924
F25 0.00003 0.00059 -0.00178
F26 0.00140 0.00132 0.00329
F27 0.00027 0.00015 -0.00123
F28 0.00085 0.00214 -0.00141
F29 0.00047 0.00042 0.00162
F30 0.01270 0.00215 0.01387
F31 0.00083 0.00005 0.00002
F32 0.00140 0.00226 0.00584
F33 -0.06556 -0.14993 -0.04334
F34 0.00587 0.00464 -0.00759
F35 0.00088 -0.00178 -0.00129
F36 -0.00793 0.02581 0.00338
Ti1 -0.00634 0.03415 -0.00971
Ti2 0.01852 0.07133 0.02388
Ti3 0.00257 -0.00462 -0.00895
Ti4 -0.00888 0.00257 0.00858
Ti5 -0.00401 -0.00474 0.00961
Ti6 0.00214 -0.00138 -0.00354
Co1 -0.00205 -0.00977 -0.00165
Sb1 -0.00161 -0.02254 -0.00010
Yb1 -0.00480 0.00510 0.00302
Au1 0.00029 -0.00040 -0.00693

F33 moved by 0.00138 -0.01494 0.00001
F1 -0.00020 -0.00145 -0.00267
F2 0.00239 0.00743 0.00122
F3 0.00011 0.00031 0.00088
F4 0.00246 0.00681 0.00711
F5 -0.01183 0.01959 0.01024
F6 -0.00102 -0.00059 0.00034
F7 0.00256 -0.00303 0.00563
F8 -0.00156 -0.00217 -0.00673
F9 -0.00485 0.01242 0.00752
F10 0.01659 0.00416 -0.00716
F11 -0.01165 -0.00901 0.00460
F12 0.00197 -0.01939 -0.00478
F13 0.00212 0.00511 0.00123
F14 0.00264 0.00101 0.00246
F15 0.00084 -0.00266 -0.00284
F16 -0.00254 0.00265 -0.00973
F17 -0.00145 -0.01001 -0.01370
F18 -0.00292 0.00014 -0.00539
F19 -0.00137 0.00011 -0.00325
F20 0.00049 -0.00223 -0.00067
F21 -0.01467 -0.01868 0.00776
F22 -0.01612 -0.02432 -0.00466
F23 0.00758 -0.00160 -0.00315
F24 -0.01603 -0.01024 0.02198
F25 -0.00060 0.00188 -0.00044
F26 -0.00153 -0.00176 -0.00425
F27 0.00116 -0.00034 0.00118
F28 0.00178 -0.00101 -0.00131
F29 -0.00222 -0.00334 -0.00120
F30 -0.01481 -0.00491 -0.01274
F31 -0.00014 -0.00099 -0.00083
F32 -0.00067 0.00133 0.00071
F33 0.06985 0.15423 0.04467
F34 0.00427 0.00252 -0.00259
F35 0.00013 -0.00159 0.00001
F36 0.00019 -0.02220 -0.00727
Ti1 0.01129 -0.02181 0.00039
Ti2 -0.01629 -0.07800 -0.03614
Ti3 -0.00036 0.00271 0.00840
Ti4 0.00366 -0.00883 -0.01379
Ti5 -0.00240 -0.00120 0.00065
Ti6 0.00267 0.00457 0.00692
Co1 -0.00034 0.01076 0.00463
Sb1 -0.00032 0.01125 -0.00508
Yb1 -0.00465 0.00537 0.00078
Au1 -0.00412 -0.00300 0.01112

F33 moved by -0.00214 -0.00603 0.01356
F1 0.00008 -0.00177 -0.00034
F2 0.01092 -0.00377 0.00832
F3 -0.00011 -0.00077 0.00162
F4 0.00163 0.00458 0.00498
F5 -0.00661 0.00419 -0.00337
F6 -0.00207 0.00139 0.00252
F7 0.00077 0.00037 0.00304
F8 -0.00185 -0.00011 -0.00727
F9 -0.00564 0.01788 0.00722
F10 0.01724 0.00664 -0.00761
F11 -0.00954 -0.00555 0.00192
F12 0.00204 -0.01701 -0.00612
F13 0.00120 0.00162 0.00116
F14 0.00301 0.00102 0.00312
F15 0.00021 -0.00212 -0.00044
F16 0.00648 0.00969 0.00863
F17 0.00121 0.00327 0.00940
F18 -0.00571 0.00025 -0.00168
F19 -0.00136 0.00128 -0.00323
F20 0.00046 -0.00204 -0.00004
F21 -0.00984 -0.01204 -0.00068
F22 0.00008 -0.00132 -0.00008
F23 0.00535 -0.00055 0.00010
F24 -0.01498 -0.01627 0.01230
F25 -0.00050 0.00094 0.00007
F26 0.00020 -0.00012 0.00005
F27 0.00220 -0.00131 0.00197
F28 0.00161 -0.00039 -0.00086
F29 -0.00043 -0.00082 0.00060
F30 -0.00394 -0.00171 0.00099
F31 0.00041 -0.00050 0.00004
F32 0.00073 0.00199 0.00430
F33 0.00903 0.03134 -0.04572
F34 0.00424 0.00169 -0.00272
F35 -0.00017 -0.00185 0.00090
F36 -0.00440 0.00070 -0.00646
Ti1 0.01152 0.00337 0.01929
Ti2 -0.00513 -0.02438 0.00821
Ti3 0.00155 -0.00106 -0.00297
Ti4 -0.00115 0.00160 -0.01057
Ti5 -0.00223 0.00007 0.00021
Ti6 0.00219 0.00116 -0.00052
Co1 -0.00131 0.00053 0.00177
Sb1 -0.00110 -0.00289 0.00019
Yb1 -0.00469 0.00624 -0.00198
Au1 -0.00155 -0.00344 -0.00020

F33 moved by 0.00214 0.00603 -0.01356
F1 -0.00005 -0.00172 -0.00146
F2 -0.00779 0.00370 -0.00808
F3 0.00323 0.00113 -0.00308
F4 0.00338 0.00787 0.00545
F5 0.00559 -0.00165 0.00717
F6 -0.00170 0.00062 0.00180
F7 0.00082 0.00101 0.00371
F8 -0.00154 0.00010 -0.00609
F9 -0.00623 0.02118 0.00895
F10 0.01706 0.00744 -0.00655
F11 -0.00965 -0.00483 0.00277
F12 0.00171 -0.01509 -0.00494
F13 -0.00038 -0.00114 -0.00161
F14 0.00141 0.00053 0.00042
F15 0.00068 -0.00261 -0.00225
F16 -0.00598 -0.01035 0.00085
F17 -0.00508 -0.00984 -0.00077
F18 -0.00431 0.00021 -0.00369
F19 -0.00098 0.00252 -0.00319
F20 0.00028 -0.00114 -0.00104
F21 0.00703 -0.00089 0.01223
F22 -0.00127 -0.00339 -0.00225
F23 0.00612 -0.00067 -0.00094
F24 0.01163 0.01427 -0.00954
F25 -0.00007 0.00153 -0.00227
F26 -0.00030 -0.00031 -0.00094
F27 -0.00074 0.00109 -0.00199
F28 0.00101 0.00157 -0.00187
F29 -0.00132 -0.00209 -0.00018
F30 0.00167 -0.00119 -0.00002
F31 0.00027 -0.00046 -0.00085
F32 0.00001 0.00161 0.00228
F33 -0.00745 -0.03255 0.04489
F34 0.00590 0.00552 -0.00750
F35 0.00117 -0.00151 -0.00217
F36 -0.00358 0.00404 0.00280
Ti1 -0.00817 0.00851 -0.02953
Ti2 0.01169 0.02354 -0.01786
Ti3 0.00068 -0.00090 0.00228
Ti4 -0.00414 -0.00766 0.00526
Ti5 -0.00420 -0.00612 0.01010
Ti6 0.00261 0.00207 0.00387
Co1 -0.00110 0.00029 0.00112
Sb1 -0.00083 -0.00851 -0.00529
Yb1 -0.00474 0.00433 0.00571
Au1 -0.00228 -0.00001 0.00434

F34 moved by 0.01500 0.00004 0.00008
F1 -0.00008 -0.00132 -0.00088
F2 0.00088 0.00155 -0.00152
F3 0.00319 0.00069 -0.00276
F4 0.00234 0.00593 0.00456
F5 -0.00039 0.00196 0.00101
F6 -0.00165 0.00061 0.00160
F7 0.00194 -0.00059 0.00403
F8 -0.00198 -0.00039 -0.00791
F9 -0.00707 0.01688 0.00526
F10 0.01755 0.00662 -0.00763
F11 -0.01063 -0.00605 0.00338
F12 0.00186 -0.01644 -0.00585
F13 0.00031 0.00057 -0.00099
F14 -0.00644 -0.00242 0.00921
F15 0.00110 -0.00335 -0.00075
F16 0.00007 0.00136 0.00394
F17 -0.00096 -0.00357 0.00237
F18 -0.00490 0.00068 -0.00315
F19 0.00903 0.01690 0.00127
F20 0.00106 -0.00260 -0.00099
F21 -0.00024 -0.00557 0.00418
F22 0.00004 -0.00122 -0.00084
F23 0.00575 0.00003 -0.00006
F24 -0.00073 -0.00017 -0.00081
F25 0.01781 -0.00899 -0.01239
F26 -0.00011 0.00046 0.00010
F27 -0.00050 0.00029 -0.00195
F28 -0.00426 0.00251 0.00121
F29 -0.00116 -0.00176 -0.00010
F30 -0.00151 -0.00144 -0.00057
F31 -0.00079 -0.00174 -0.00084
F32 0.00043 0.00230 0.00315
F33 0.00040 0.00031 -0.00101
F34 -0.14346 -0.10082 0.16146
F35 0.01549 -0.00346 -0.01456
F36 -0.00456 0.00303 -0.00193
Ti1 0.00131 0.00432 0.00113
Ti2 0.00332 -0.00574 -0.00215
Ti3 0.00110 -0.00394 -0.00084
Ti4 -0.00251 -0.00438 0.00265
Ti5 0.12137 0.09986 -0.15110
Ti6 0.00305 0.00324 0.00234
Co1 -0.00236 -0.00232 -0.00209
Sb1 -0.00088 -0.00050 0.00043
Yb1 -0.00984 0.01110 0.00611
Au1 -0.00231 -0.00240 0.00437

F34 moved by -0.01500 -0.00004 -0.00008
F1 0.00011 -0.00216 -0.00094
F2 0.00197 -0.00153 0.00153
F3 -0.00004 -0.00033 0.00129
F4 0.00268 0.00654 0.00589
F5 -0.00068 0.00057 0.00275
F6 -0.00212 0.00140 0.00273
F7 -0.00034 0.00196 0.00275
F8 -0.00142 0.00038 -0.00546
F9 -0.00476 0.02211 0.01080
F10 0.01676 0.00746 -0.00654
F11 -0.00857 -0.00435 0.00132
F12 0.00189 -0.01566 -0.00519
F13 0.00049 -0.00012 0.00053
F14 0.01094 0.00391 -0.00548
F15 -0.00020 -0.00138 -0.00194
F16 0.00058 -0.00180 0.00562
F17 -0.00297 -0.00313 0.00621
F18 -0.00511 -0.00022 -0.00222
F19 -0.01128 -0.01287 -0.00771
F20 -0.00031 -0.00057 -0.00010
F21 -0.00277 -0.00752 0.00730
F22 -0.00134 -0.00363 -0.00152
F23 0.00573 -0.00126 -0.00079
F24 -0.00215 -0.00125 0.00319
F25 -0.01811 0.01129 0.00983
F26 0.00001 -0.00089 -0.00101
F27 0.00195 -0.00050 0.00192
F28 0.00686 -0.00134 -0.00390
F29 -0.00058 -0.00114 0.00052
F30 -0.00058 -0.00146 0.00165
F31 0.00147 0.00078 0.00004
F32 0.00031 0.00130 0.00342
F33 0.00087 -0.00123 0.00020
F34 0.15120 0.10341 -0.16396
F35 -0.01438 0.00006 0.01337
F36 -0.00342 0.00163 -0.00171
Ti1 0.00280 0.00786 -0.01080
Ti2 0.00269 0.00393 -0.00752
Ti3 0.00112 0.00198 0.00019
Ti4 -0.00282 -0.00169 -0.00790
Ti5 -0.12589 -0.10121 0.15380
Ti6 0.00174 -0.00004 0.00102
Co1 -0.00003 0.00317 0.00499
Sb1 -0.00108 -0.01086 -0.00554
Yb1 0.00038 -0.00058 -0.00231
Au1 -0.00153 -0.00103 -0.00023

F34 moved by -0.00138 0.01494 -0.00001
F1 -0.00028 0.00071 -0.00159
F2 0.00084 0.00139 -0.00157
F3 0.00260 0.00018 -0.00221
F4 0.00244 0.00620 0.00477
F5 -0.00017 0.00156 0.00060
F6 -0.00197 0.00124 0.00208
F7 0.00138 0.00045 0.00511
F8 -0.00178 -0.00021 -0.00694
F9 -0.00557 0.01848 0.01306
F10 0.01717 0.00659 -0.00709
F11 -0.01024 -0.00552 0.00341
F12 0.00182 -0.01583 -0.00539
F13 0.00016 0.00016 -0.00118
F14 -0.00042 -0.00685 0.00254
F15 0.00033 -0.00234 0.00004
F16 0.00052 0.00399 0.00195
F17 -0.00081 -0.00384 0.00219
F18 -0.00414 0.00110 -0.00400
F19 0.00918 0.01046 -0.00290
F20 0.00060 -0.00203 -0.00055
F21 -0.00166 -0.00626 0.00375
F22 0.00071 0.00021 -0.00065
F23 0.00539 0.00057 -0.00002
F24 -0.00056 0.00000 -0.00130
F25 -0.00576 -0.00692 0.00805
F26 0.00025 0.00108 0.00031
F27 -0.00001 0.00002 -0.00142
F28 0.00041 0.01222 -0.00814
F29 -0.00071 -0.00105 0.00018
F30 -0.00192 -0.00174 -0.00080
F31 0.00005 -0.00084 -0.00013
F32 -0.00002 0.00260 0.00228
F33 -0.00010 0.00045 -0.00211
F34 -0.08456 -0.08803 0.10249
F35 0.01031 0.00022 -0.01495
F36 -0.00502 0.00369 -0.00204
Ti1 0.00254 0.00624 0.00270
Ti2 0.00236 -0.00867 0.00088
Ti3 0.00125 -0.01078 0.00147
Ti4 -0.00261 -0.00416 0.00223
Ti5 0.07680 0.08228 -0.09640
Ti6 0.00298 0.00014 0.00075
Co1 -0.00184 -0.00369 -0.00183
Sb1 -0.00090 -0.00332 -0.00421
Yb1 -0.00667 0.01238 0.00190
Au1 -0.00233 -0.00250 0.00478

F34 moved by 0.00138 -0.01494 0.00001
F1 0.00031 -0.00419 -0.00023
F2 0.00201 -0.00138 0.00160
F3 0.00052 0.00017 0.00077
F4 0.00259 0.00627 0.00568
F5 -0.00092 0.00098 0.00318
F6 -0.00179 0.00078 0.00225
F7 0.00021 0.00091 0.00165
F8 -0.00161 0.00020 -0.00642
F9 -0.00628 0.02053 0.00314
F10 0.01713 0.00749 -0.00707
F11 -0.00897 -0.00488 0.00128
F12 0.00192 -0.01627 -0.00566
F13 0.00064 0.00028 0.00073
F14 0.00489 0.00843 0.00125
F15 0.00056 -0.00236 -0.00275
F16 0.00011 -0.00460 0.00770
F17 -0.00313 -0.00285 0.00641
F18 -0.00587 -0.00065 -0.00137
F19 -0.01130 -0.00663 -0.00362
F20 0.00013 -0.00112 -0.00053
F21 -0.00132 -0.00680 0.00768
F22 -0.00203 -0.00510 -0.00172
F23 0.00609 -0.00180 -0.00083
F24 -0.00234 -0.00143 0.00373
F25 0.00524 0.00949 -0.01030
F26 -0.00035 -0.00152 -0.00123
F27 0.00148 -0.00024 0.00141
F28 0.00223 -0.01086 0.00521
F29 -0.00103 -0.00185 0.00025
F30 -0.00017 -0.00115 0.00190
F31 0.00064 -0.00010 -0.00068
F32 0.00076 0.00100 0.00429
F33 0.00139 -0.00138 0.00135
F34 0.09236 0.09644 -0.11050
F35 -0.00941 -0.00344 0.01382
F36 -0.00294 0.00095 -0.00160
Ti1 0.00153 0.00588 -0.01244
Ti2 0.00369 0.00697 -0.01069
Ti3 0.00098 0.00885 -0.00212
Ti4 -0.00271 -0.00188 -0.00757
Ti5 -0.08112 -0.08984 0.10443
Ti6 0.00181 0.00303 0.00262
Co1 -0.00055 0.00461 0.00476
Sb1 -0.00104 -0.00805 -0.00087
Yb1 -0.00278 -0.00194 0.00180
Au1 -0.00151 -0.00093 -0.00067

F34 moved by -0.00214 -0.00603 0.01356
F1 0.00021 -0.00344 -0.00071
F2 0.00289 -0.00391 0.00382
F3 -0.00139 -0.00116 0.00477
F4 0.00289 0.00694 0.00682
F5 -0.00049 -0.00036 0.00345
F6 -0.00254 0.00203 0.00366
F7 -0.00123 0.00282 0.00114
F8 -0.00097 0.00094 -0.00358
F9 -0.00665 0.03072 0.02357
F10 0.01612 0.00816 -0.00585
F11 -0.00775 -0.00328 0.00047
F12 0.00182 -0.01517 -0.00487
F13 0.00055 -0.00055 0.00151
F14 0.01190 0.00673 0.02791
F15 -0.00058 0.00024 -0.00202
F16 0.00029 -0.00424 0.00632
F17 -0.00447 -0.00272 0.00905
F18 -0.00589 -0.00096 -0.00120
F19 -0.01030 -0.01048 -0.01728
F20 -0.00063 0.00047 0.00058
F21 -0.00151 -0.00942 0.01137
F22 -0.00225 -0.00531 -0.00193
F23 0.00679 -0.00193 -0.00203
F24 -0.00322 -0.00206 0.00598
F25 -0.01237 0.01505 -0.00205
F26 -0.00095 -0.00172 -0.00271
F27 0.00319 -0.00118 0.00452
F28 0.00633 -0.01480 0.00164
F29 -0.00009 -0.00058 0.00106
F30 0.00044 -0.00144 0.00340
F31 0.00218 0.00215 0.00026
F32 0.00064 0.00052 0.00410
F33 0.00113 -0.00324 0.00183
F34 0.20686 0.16360 -0.30778
F35 -0.01580 -0.00051 0.02447
F36 -0.00274 0.00065 -0.00161
Ti1 0.00174 0.01126 -0.02040
Ti2 0.00363 0.01081 -0.01038
Ti3 0.00088 0.01094 0.00044
Ti4 -0.00263 0.00049 -0.01566
Ti5 -0.18339 -0.16214 0.25878
Ti6 0.00161 -0.00272 -0.00090
Co1 0.00019 0.00393 0.00810
Sb1 0.00003 -0.01728 -0.00723
Yb1 -0.00341 -0.00744 -0.00712
Au1 -0.00100 -0.00040 -0.00363

F34 moved by 0.00214 0.00603 -0.01356
F1 -0.00018 -0.00003 -0.00110
F2 -0.00004 0.00395 -0.00382
F3 0.00455 0.00152 -0.00628
F4 0.00213 0.00551 0.00361
F5 -0.00058 0.00289 0.00031
F6 -0.00123 -0.00001 0.00068
F7 0.00283 -0.00147 0.00559
F8 -0.00241 -0.00095 -0.00977
F9 -0.00518 0.00857 -0.00707
F10 0.01817 0.00592 -0.00832
F11 -0.01144 -0.00711 0.00421
F12 0.00193 -0.01693 -0.00619
F13 0.00026 0.00102 -0.00198
F14 -0.00779 -0.00542 -0.02510
F15 0.00147 -0.00496 -0.00063
F16 0.00036 0.00379 0.00320
F17 0.00055 -0.00398 -0.00048
F18 -0.00413 0.00143 -0.00417
F19 0.00801 0.01437 0.01123
F20 0.00138 -0.00366 -0.00166
F21 -0.00148 -0.00362 0.00003
F22 0.00095 0.00044 -0.00044
F23 0.00467 0.00070 0.00120
F24 0.00035 0.00064 -0.00362
F25 0.01189 -0.01291 0.00007
F26 0.00086 0.00129 0.00182
F27 -0.00176 0.00096 -0.00458
F28 -0.00384 0.01614 -0.00434
F29 -0.00165 -0.00231 -0.00063
F30 -0.00254 -0.00145 -0.00233
F31 -0.00151 -0.00313 -0.00105
F32 0.00011 0.00308 0.00250
F33 0.00016 0.00229 -0.00261
F34 -0.21431 -0.16861 0.31591
F35 0.01720 -0.00286 -0.02647
F36 -0.00524 0.00401 -0.00204
Ti1 0.00233 0.00085 0.01078
Ti2 0.00240 -0.01259 0.00078
Ti3 0.00136 -0.01292 -0.00117
Ti4 -0.00270 -0.00657 0.01049
Ti5 0.19448 0.16822 -0.26632
Ti6 0.00320 0.00590 0.00420
Co1 -0.00259 -0.00304 -0.00520
Sb1 -0.00197 0.00593 0.00224
Yb1 -0.00609 0.01819 0.01080
Au1 -0.00284 -0.00307 0.00777

F35 moved by 0.01500 0.00004 0.00008
F1 0.00063 -0.00430 0.00068
F2 0.00087 0.00183 -0.00163
F3 0.00954 0.00094 -0.00801
F4 0.00242 0.00576 0.00419
F5 -0.00046 0.00153 0.00127
F6 -0.00138 0.00008 0.00163
F7 0.00057 0.00039 0.00235
F8 -0.00192 -0.00018 -0.00777
F9 -0.00576 0.01878 0.00686
F10 0.01734 0.00687 -0.00774
F11 -0.00929 -0.00541 0.00145
F12 0.00197 -0.01664 -0.00627
F13 0.00063 0.00099 0.00093
F14 0.03800 0.01456 0.00734
F15 0.00292 -0.00475 0.00091
F16 0.00035 0.00040 0.00418
F17 -0.00138 -0.00342 0.00316
F18 -0.00587 -0.00079 -0.00126
F19 -0.00636 -0.00270 -0.00630
F20 0.00506 -0.00587 -0.00225
F21 -0.00145 -0.00534 0.00394
F22 -0.00078 -0.00273 -0.00152
F23 0.00578 -0.00140 0.00030
F24 -0.00037 -0.00011 -0.00129
F25 -0.01513 0.00215 0.00590
F26 0.00040 -0.00099 0.00033
F27 -0.00224 0.00152 0.00003
F28 0.01300 -0.01086 -0.00446
F29 -0.00165 -0.00264 -0.00004
F30 -0.00141 -0.00138 -0.00018
F31 -0.00289 -0.00244 0.00034
F32 0.00229 0.00301 0.00560
F33 0.00050 -0.00010 -0.00100
F34 0.01983 0.01477 -0.01584
F35 -0.07557 0.00657 0.04963
F36 -0.00410 0.00241 -0.00212
Ti1 0.00201 0.00389 -0.00031
Ti2 0.00304 -0.00220 -0.00208
Ti3 -0.00167 0.00661 -0.00701
Ti4 -0.00569 -0.00581 0.00326
Ti5 0.01721 -0.00819 -0.02214
Ti6 0.00131 0.00744 0.00011
Co1 -0.00089 0.00284 0.00239
Sb1 -0.00127 -0.00386 0.00180
Yb1 0.00343 -0.00914 -0.01167
Au1 -0.00152 -0.00213 0.00239

F35 moved by -0.01500 -0.00004 -0.00008
F1 -0.00059 0.00082 -0.00249
F2 0.00198 -0.00181 0.00165
F3 -0.00628 -0.00060 0.00638
F4 0.00261 0.00670 0.00625
F5 -0.00061 0.00101 0.00250
F6 -0.00238 0.00193 0.00270
F7 0.00102 0.00098 0.00441
F8 -0.00147 0.00017 -0.00559
F9 -0.00610 0.02027 0.00931
F10 0.01696 0.00721 -0.00642
F11 -0.00991 -0.00499 0.00324
F12 0.00178 -0.01546 -0.00477
F13 0.00020 -0.00054 -0.00137
F14 -0.03415 -0.01356 -0.00371
F15 -0.00204 0.00004 -0.00361
F16 0.00029 -0.00085 0.00539
F17 -0.00256 -0.00328 0.00543
F18 -0.00411 0.00122 -0.00412
F19 0.00411 0.00651 -0.00023
F20 -0.00432 0.00272 0.00118
F21 -0.00154 -0.00774 0.00750
F22 -0.00052 -0.00213 -0.00085
F23 0.00568 0.00018 -0.00115
F24 -0.00250 -0.00131 0.00368
F25 0.01455 0.00072 -0.00845
F26 -0.00049 0.00056 -0.00124
F27 0.00373 -0.00168 0.00001
F28 -0.01061 0.01229 0.00192
F29 -0.00010 -0.00028 0.00046
F30 -0.00069 -0.00152 0.00126
F31 0.00351 0.00146 -0.00114
F32 -0.00154 0.00060 0.00097
F33 0.00077 -0.00082 0.00020
F34 -0.00994 -0.00764 0.00567
F35 0.07798 -0.00827 -0.05288
F36 -0.00388 0.00225 -0.00152
Ti1 0.00207 0.00829 -0.00938
Ti2 0.00299 0.00039 -0.00760
Ti3 0.00385 -0.00867 0.00641
Ti4 0.00026 -0.00028 -0.00854
Ti5 -0.02461 0.00149 0.03501
Ti6 0.00349 -0.00423 0.00326
Co1 -0.00150 -0.00196 0.00053
Sb1 -0.00067 -0.00754 -0.00693
Yb1 -0.01237 0.01859 0.01502
Au1 -0.00230 -0.00127 0.00172

F35 moved by -0.00138 0.01494 -0.00001
F1 -0.00131 0.00488 -0.00372
F2 0.00184 -0.00133 0.00043
F3 -0.00143 -0.00437 0.00234
F4 0.00241 0.00559 0.00546
F5 -0.00042 0.00109 0.00161
F6 -0.00325 0.00393 0.00349
F7 0.00132 0.00047 0.00486
F8 -0.00151 0.00025 -0.00579
F9 -0.00597 0.01951 0.00855
F10 0.01706 0.00710 -0.00651
F11 -0.01019 -0.00537 0.00355
F12 0.00178 -0.01557 -0.00469
F13 -0.00154 -0.00162 -0.00445
F14 0.00375 -0.00282 -0.00431
F15 -0.00338 0.00405 -0.00203
F16 0.00043 0.00042 0.00381
F17 -0.00141 -0.00344 0.00335
F18 -0.00656 0.00546 -0.00431
F19 -0.00398 -0.00185 0.00457
F20 -0.00633 0.00575 0.00304
F21 -0.00149 -0.00672 0.00557
F22 -0.00003 -0.00118 -0.00057
F23 0.00525 0.00084 0.00069
F24 -0.00179 -0.00127 0.00181
F25 0.00468 0.02881 -0.03707
F26 0.00057 0.00088 0.00104
F27 0.00581 -0.00221 0.00884
F28 -0.00465 0.00179 0.00402
F29 0.00174 0.00276 0.00113
F30 -0.00138 -0.00150 0.00010
F31 0.00460 0.00433 0.00010
F32 0.00121 0.00420 0.00306
F33 0.00049 -0.00060 -0.00061
F34 0.00204 0.00435 -0.00247
F35 0.01382 -0.14249 0.02740
F36 -0.00427 0.00276 -0.00163
Ti1 0.00195 0.00715 -0.00357
Ti2 0.00281 -0.00260 -0.00439
Ti3 0.00289 -0.01468 -0.00268
Ti4 -0.00255 0.00587 -0.00455
Ti5 0.01662 0.04401 -0.02244
Ti6 0.00337 -0.01440 0.00124
Co1 -0.00148 -0.00115 -0.00236
Sb1 -0.00079 -0.00598 -0.00656
Yb1 -0.02784 0.07158 0.01810
Au1 -0.00281 -0.00667 0.00662

F35 moved by 0.00138 -0.01494 0.00001
F1 0.00136 -0.00845 0.00196
F2 0.00101 0.00136 -0.00044
F3 0.00467 0.00508 -0.00400
F4 0.00261 0.00689 0.00497
F5 -0.00065 0.00146 0.00214
F6 -0.00049 -0.00197 0.00081
F7 0.00028 0.00090 0.00187
F8 -0.00189 -0.00026 -0.00762
F9 -0.00589 0.01952 0.00758
F10 0.01725 0.00698 -0.00768
F11 -0.00901 -0.00503 0.00110
F12 0.00197 -0.01653 -0.00637
F13 0.00232 0.00205 0.00394
F14 0.00116 0.00439 0.00825
F15 0.00448 -0.00936 -0.00067
F16 0.00021 -0.00086 0.00577
F17 -0.00250 -0.00327 0.00519
F18 -0.00355 -0.00485 -0.00103
F19 0.00162 0.00545 -0.01109
F20 0.00745 -0.00918 -0.00432
F21 -0.00149 -0.00633 0.00582
F22 -0.00128 -0.00366 -0.00178
F23 0.00622 -0.00207 -0.00149
F24 -0.00108 -0.00015 0.00057
F25 -0.00505 -0.02715 0.03587
F26 -0.00064 -0.00134 -0.00192
F27 -0.00434 0.00172 -0.00864
F28 0.00717 -0.00078 -0.00664
F29 -0.00350 -0.00571 -0.00072
F30 -0.00073 -0.00140 0.00096
F31 -0.00360 -0.00513 -0.00071
F32 -0.00043 -0.00060 0.00355
F33 0.00078 -0.00031 -0.00020
F34 0.00834 0.00307 -0.00799
F35 -0.01562 0.14427 -0.02814
F36 -0.00370 0.00190 -0.00201
Ti1 0.00213 0.00499 -0.00600
Ti2 0.00320 0.00075 -0.00529
Ti3 -0.00061 0.01290 0.00184
Ti4 -0.00280 -0.01192 -0.00068
Ti5 -0.02350 -0.04977 0.03315
Ti6 0.00130 0.01781 0.00217
Co1 -0.00092 0.00210 0.00529
Sb1 -0.00116 -0.00539 0.00158
Yb1 0.02000 -0.06534 -0.01646
Au1 -0.00103 0.00325 -0.00243

F35 moved by -0.00214 -0.00603 0.01356
F1 -0.00020 -0.00092 -0.00224
F2 0.00297 -0.00358 0.00369
F3 -0.00541 0.00163 0.00538
F4 0.00361 0.00819 0.00765
F5 -0.00077 0.00089 0.00349
F6 -0.00179 0.00073 0.00213
F7 0.00131 0.00132 0.00519
F8 -0.00144 0.00022 -0.00516
F9 -0.00625 0.02071 0.01019
F10 0.01687 0.00737 -0.00606
F11 -0.01024 -0.00465 0.00410
F12 0.00158 -0.01456 -0.00404
F13 0.00168 -0.00348 0.00473
F14 -0.01581 -0.00494 -0.01179
F15 -0.00102 -0.00027 -0.00487
F16 0.00011 -0.00185 0.00706
F17 -0.00352 -0.00330 0.00717
F18 -0.00201 -0.00184 -0.00549
F19 0.00055 0.01365 0.01158
F20 -0.00124 0.00060 -0.00068
F21 -0.00154 -0.00926 0.00984
F22 -0.00053 -0.00212 -0.00055
F23 0.00714 0.00025 -0.00281
F24 -0.00349 -0.00165 0.00688
F25 0.00501 -0.04485 0.02011
F26 -0.00155 0.00072 -0.00308
F27 0.00517 0.00510 0.01051
F28 -0.00568 0.01347 -0.00555
F29 -0.00145 -0.00229 -0.00011
F30 0.00006 -0.00176 0.00249
F31 0.00095 -0.00008 -0.00234
F32 -0.00206 -0.00042 -0.00081
F33 0.00103 -0.00104 0.00113
F34 -0.00918 -0.01322 0.01317
F35 0.05818 0.08576 -0.14811
F36 -0.00365 0.00201 -0.00114
Ti1 0.00193 0.01083 -0.01572
Ti2 0.00311 0.00226 -0.01227
Ti3 0.00051 -0.00503 0.01353
Ti4 -0.00555 -0.00178 -0.01885
Ti5 -0.03631 -0.02096 0.08574
Ti6 0.00366 0.00090 0.00495
Co1 -0.00182 -0.00553 0.00015
Sb1 -0.00026 -0.00938 -0.00991
Yb1 0.00801 -0.02240 0.02092
Au1 -0.00059 0.00457 -0.00016

F35 moved by 0.00214 0.00603 -0.01356
F1 0.00024 -0.00258 0.00042
F2 -0.00011 0.00356 -0.00365
F3 0.00867 -0.00114 -0.00697
F4 0.00140 0.00428 0.00280
F5 -0.00031 0.00165 0.00029
F6 -0.00198 0.00129 0.00221
F7 0.00031 0.00012 0.00155
F8 -0.00195 -0.00022 -0.00819
F9 -0.00562 0.01837 0.00600
F10 0.01743 0.00672 -0.00810
F11 -0.00894 -0.00573 0.00058
F12 0.00217 -0.01754 -0.00700
F13 -0.00096 0.00398 -0.00533
F14 0.02025 0.00633 0.01521
F15 0.00202 -0.00481 0.00208
F16 0.00053 0.00138 0.00252
F17 -0.00042 -0.00339 0.00144
F18 -0.00801 0.00229 0.00014
F19 -0.00285 -0.00959 -0.01767
F20 0.00201 -0.00368 -0.00040
F21 -0.00145 -0.00383 0.00163
F22 -0.00080 -0.00269 -0.00180
F23 0.00435 -0.00147 0.00196
F24 0.00059 0.00022 -0.00444
F25 -0.00510 0.04568 -0.02187
F26 0.00143 -0.00121 0.00214
F27 -0.00367 -0.00573 -0.01032
F28 0.00823 -0.01222 0.00272
F29 -0.00027 -0.00059 0.00054
F30 -0.00215 -0.00113 -0.00139
F31 0.00005 -0.00071 0.00166
F32 0.00281 0.00401 0.00739
F33 0.00025 0.00011 -0.00192
F34 0.01903 0.01983 -0.02279
F35 -0.05161 -0.08616 0.13901
F36 -0.00431 0.00264 -0.00249
Ti1 0.00215 0.00136 0.00594
Ti2 0.00289 -0.00404 0.00252
Ti3 0.00173 0.00317 -0.01416
Ti4 0.00020 -0.00416 0.01347
Ti5 0.02442 0.01368 -0.06852
Ti6 0.00108 0.00220 -0.00149
Co1 -0.00058 0.00630 0.00280
Sb1 -0.00167 -0.00208 0.00474
Yb1 -0.01817 0.03359 -0.01743
Au1 -0.00324 -0.00804 0.00424

F36 moved by 0.01500 0.00004 0.00008
F1 -0.00029 -0.00045 -0.00106
F2 0.00243 0.00242 -0.00047
F3 0.00182 0.00028 -0.00070
F4 0.00534 0.00865 0.00873
F5 0.02499 -0.01219 -0.00799
F6 -0.00198 0.00107 0.00233
F7 -0.00011 0.00029 0.00304
F8 -0.00164 -0.00077 -0.00602
F9 -0.00601 0.01787 0.00790
F10 0.01697 0.00614 -0.00690
F11 -0.01013 -0.00980 0.00371
F12 0.00111 -0.01592 -0.00583
F13 0.00093 0.00082 -0.00045
F14 0.00220 0.00051 0.00190
F15 0.00035 -0.00225 -0.00041
F16 -0.00227 -0.00615 0.02359
F17 -0.00049 -0.00392 0.00190
F18 -0.00435 0.00027 -0.00374
F19 -0.00161 0.00038 -0.00401
F20 0.00043 -0.00182 -0.00004
F21 -0.00142 -0.00815 0.00593
F22 0.04549 0.01463 0.00360
F23 0.00557 -0.00030 -0.00042
F24 0.00553 -0.00072 -0.01355
F25 -0.00011 0.00064 -0.00081
F26 -0.00212 -0.00273 -0.00686
F27 0.00093 0.00012 0.00018
F28 0.00149 -0.00063 -0.00145
F29 -0.00085 -0.00143 0.00024
F30 -0.00202 -0.00210 -0.00101
F31 0.00037 -0.00045 -0.00014
F32 -0.00011 0.00149 0.00210
F33 -0.00764 -0.00531 -0.00431
F34 0.00450 0.00249 -0.00430
F35 0.00039 -0.00198 -0.00041
F36 -0.28724 0.16590 -0.02294
Ti1 -0.00028 0.00960 0.00405
Ti2 0.23009 -0.15762 0.01347
Ti3 0.00356 -0.00075 0.00491
Ti4 -0.00968 -0.00903 -0.00224
Ti5 -0.00259 0.00050 0.00445
Ti6 0.00269 0.00103 0.00010
Co1 -0.00957 0.00386 0.00464
Sb1 0.00235 0.00151 -0.00495
Yb1 -0.00476 0.00574 0.00065
Au1 -0.00221 -0.00174 0.00370

F36 moved by -0.01500 -0.00004 -0.00008
F1 0.00033 -0.00306 -0.00074
F2 0.00042 -0.00243 0.00053
F3 0.00132 0.00008 -0.00078
F4 -0.00031 0.00380 0.00174
F5 -0.02652 0.01509 0.01198
F6 -0.00178 0.00094 0.00200
F7 0.00173 0.00109 0.00374
F8 -0.00176 0.00078 -0.00736
F9 -0.00585 0.02120 0.00827
F10 0.01735 0.00797 -0.00727
F11 -0.00913 -0.00062 0.00103
F12 0.00266 -0.01607 -0.00525
F13 -0.00013 -0.00038 -0.00001
F14 0.00222 0.00104 0.00164
F15 0.00055 -0.00248 -0.00229
F16 0.00317 0.00569 -0.01444
F17 -0.00348 -0.00277 0.00672
F18 -0.00567 0.00018 -0.00162
F19 -0.00073 0.00342 -0.00242
F20 0.00031 -0.00134 -0.00105
F21 -0.00158 -0.00489 0.00550
F22 -0.04675 -0.01991 -0.00623
F23 0.00591 -0.00093 -0.00044
F24 -0.00835 -0.00071 0.01608
F25 -0.00047 0.00184 -0.00139
F26 0.00197 0.00234 0.00601
F27 0.00052 -0.00034 -0.00021
F28 0.00113 0.00180 -0.00128
F29 -0.00089 -0.00147 0.00018
F30 -0.00006 -0.00079 0.00213
F31 0.00032 -0.00050 -0.00067
F32 0.00086 0.00210 0.00449
F33 0.00910 0.00421 0.00354
F34 0.00565 0.00469 -0.00589
F35 0.00061 -0.00139 -0.00085
F36 0.29517 -0.17523 0.02106
Ti1 0.00451 0.00246 -0.01390
Ti2 -0.24013 0.16999 -0.02466
Ti3 -0.00136 -0.00120 -0.00566
Ti4 0.00432 0.00301 -0.00300
Ti5 -0.00383 -0.00654 0.00583
Ti6 0.00210 0.00217 0.00328
Co1 0.00717 -0.00283 -0.00167
Sb1 -0.00426 -0.01313 -0.00016
Yb1 -0.00466 0.00481 0.00312
Au1 -0.00162 -0.00169 0.00040

F36 moved by -0.00138 0.01494 -0.00001
F1 0.00036 -0.00359 -0.00036
F2 0.00233 -0.00302 0.00275
F3 0.00122 -0.00022 -0.00043
F4 0.00021 0.00300 0.00212
F5 -0.01432 0.01537 0.01044
F6 -0.00178 0.00103 0.00201
F7 0.00175 0.00235 0.00343
F8 -0.00207 0.00159 -0.00792
F9 -0.00603 0.02267 0.00837
F10 0.01772 0.00894 -0.00751
F11 -0.00980 0.00257 0.00001
F12 0.00458 -0.01040 -0.01054
F13 0.00007 -0.00048 0.00014
F14 0.00232 0.00116 0.00175
F15 0.00069 -0.00257 -0.00243
F16 -0.00430 0.00396 -0.01140
F17 -0.00409 -0.00189 0.00850
F18 -0.00629 0.00017 -0.00073
F19 -0.00039 0.00448 -0.00184
F20 0.00032 -0.00143 -0.00116
F21 -0.00123 -0.00358 0.00491
F22 -0.00964 -0.02329 -0.00294
F23 0.00527 -0.00086 0.00070
F24 -0.00610 -0.00421 0.01118
F25 -0.00067 0.00222 -0.00152
F26 0.00147 0.00341 0.01028
F27 0.00097 -0.00075 -0.00001
F28 0.00093 0.00241 -0.00118
F29 -0.00075 -0.00127 0.00027
F30 0.00093 -0.00017 0.00326
F31 0.00026 -0.00059 -0.00074
F32 0.00114 0.00229 0.00537
F33 0.00201 0.02446 0.00906
F34 0.00582 0.00512 -0.00626
F35 0.00059 -0.00122 -0.00079
F36 0.19852 -0.16852 0.01716
Ti1 -0.00163 -0.00408 -0.01851
Ti2 -0.17372 0.14865 -0.02140
Ti3 -0.00099 -0.00159 -0.00926
Ti4 0.00066 0.00548 -0.00402
Ti5 -0.00393 -0.00849 0.00583
Ti6 0.00188 0.00244 0.00336
Co1 0.00587 -0.00436 -0.00365
Sb1 -0.00407 -0.02009 0.00174
Yb1 -0.00466 0.00501 0.00319
Au1 -0.00137 -0.00208 -0.00115

F36 moved by 0.00138 -0.01494 0.00001
F1 -0.00032 0.00007 -0.00143
F2 0.00051 0.00301 -0.00277
F3 0.00209 0.00094 -0.00132
F4 0.00481 0.00951 0.00832
F5 0.01324 -0.01273 -0.00668
F6 -0.00197 0.00096 0.00232
F7 -0.00020 -0.00103 0.00334
F8 -0.00133 -0.00160 -0.00543
F9 -0.00583 0.01635 0.00779
F10 0.01658 0.00513 -0.00665
F11 -0.00935 -0.01328 0.00479
F12 -0.00092 -0.02173 -0.00037
F13 0.00072 0.00090 -0.00062
F14 0.00239 0.00022 0.00203
F15 0.00036 -0.00270 -0.00030
F16 0.00489 -0.00440 0.02074
F17 0.00018 -0.00482 0.00008
F18 -0.00371 0.00027 -0.00466
F19 -0.00195 -0.00071 -0.00464
F20 0.00069 -0.00191 -0.00005
F21 -0.00175 -0.00951 0.00652
F22 0.00849 0.01845 0.00059
F23 0.00619 -0.00038 -0.00157
F24 0.00334 0.00274 -0.00891
F25 0.00037 0.00034 -0.00107
F26 -0.00160 -0.00384 -0.01139
F27 0.00057 0.00023 0.00026
F28 0.00171 -0.00132 -0.00154
F29 -0.00099 -0.00165 0.00014
F30 -0.00303 -0.00275 -0.00218
F31 0.00082 -0.00012 0.00010
F32 -0.00041 0.00129 0.00119
F33 -0.00083 -0.02456 -0.00961
F34 0.00435 0.00205 -0.00394
F35 0.00050 -0.00231 -0.00091
F36 -0.19544 0.16887 -0.02006
Ti1 0.00563 0.01641 0.00885
Ti2 0.16882 -0.14679 0.01088
Ti3 0.00323 -0.00026 0.00866
Ti4 -0.00607 -0.01158 -0.00106
Ti5 -0.00256 0.00255 0.00450
Ti6 0.00282 0.00083 0.00005
Co1 -0.00839 0.00529 0.00668
Sb1 0.00221 0.00880 -0.00694
Yb1 -0.00634 0.00614 0.00102
Au1 -0.00246 -0.00132 0.00528

F36 moved by -0.00214 -0.00603 0.01356
F1 0.00021 -0.00194 -0.00001
F2 0.00090 0.00277 -0.00075
F3 0.00047 0.00004 0.00084
F4 0.00396 0.00711 0.00766
F5 0.00700 -0.00650 -0.00198
F6 -0.00205 0.00104 0.00262
F7 0.00001 0.00047 0.00202
F8 -0.00132 -0.00103 -0.00609
F9 -0.00587 0.01847 0.00773
F10 0.01670 0.00589 -0.00712
F11 -0.00851 -0.00785 0.00162
F12 -0.00064 -0.02341 -0.00153
F13 0.00128 0.00229 0.00089
F14 0.00256 0.00083 0.00242
F15 0.00030 -0.00250 -0.00033
F16 0.01461 -0.00992 0.00823
F17 -0.00123 -0.00366 0.00284
F18 -0.00550 0.00032 -0.00187
F19 -0.00139 0.00154 -0.00361
F20 0.00066 -0.00236 0.00028
F21 -0.00142 -0.00729 0.00530
F22 -0.00330 0.00376 -0.00531
F23 0.00571 -0.00017 -0.00037
F24 -0.01151 0.00430 0.00783
F25 -0.00025 0.00077 -0.00057
F26 -0.00020 0.00325 0.00318
F27 0.00149 -0.00057 0.00150
F28 0.00130 0.00104 -0.00131
F29 -0.00080 -0.00148 0.00050
F30 -0.00181 -0.00170 -0.00063
F31 0.00019 -0.00082 0.00006
F32 0.00066 0.00215 0.00411
F33 -0.00015 -0.00489 -0.00629
F34 0.00477 0.00295 -0.00465
F35 0.00020 -0.00167 0.00010
F36 -0.05121 0.05552 -0.04150
Ti1 0.00188 0.00790 0.00323
Ti2 0.04309 -0.04099 0.02671
Ti3 0.00063 -0.00289 -0.00323
Ti4 -0.00143 -0.00626 -0.00950
Ti5 -0.00279 -0.00175 0.00395
Ti6 0.00237 0.00262 -0.00138
Co1 -0.00170 -0.00137 0.00488
Sb1 -0.00067 0.00222 -0.00091
Yb1 -0.00485 0.00636 -0.00114
Au1 -0.00230 -0.00258 0.00161

F36 moved by 0.00214 0.00603 -0.01356
F1 -0.00018 -0.00155 -0.00179
F2 0.00194 -0.00269 0.00074
F3 0.00266 0.00032 -0.00230
F4 0.00112 0.00537 0.00285
F5 -0.00782 0.00887 0.00558
F6 -0.00172 0.00097 0.00171
F7 0.00157 0.00090 0.00472
F8 -0.00207 0.00101 -0.00728
F9 -0.00599 0.02056 0.00843
F10 0.01759 0.00816 -0.00705
F11 -0.01067 -0.00259 0.00306
F12 0.00425 -0.00894 -0.00934
F13 -0.00046 -0.00181 -0.00134
F14 0.00187 0.00071 0.00113
F15 0.00059 -0.00223 -0.00235
F16 -0.01443 0.00976 0.00119
F17 -0.00268 -0.00305 0.00570
F18 -0.00451 0.00013 -0.00350
F19 -0.00095 0.00223 -0.00282
F20 0.00008 -0.00081 -0.00135
F21 -0.00157 -0.00581 0.00614
F22 0.00217 -0.00850 0.00299
F23 0.00576 -0.00105 -0.00047
F24 0.00840 -0.00556 -0.00531
F25 -0.00033 0.00170 -0.00162
F26 0.00009 -0.00377 -0.00417
F27 -0.00003 0.00035 -0.00152
F28 0.00133 0.00012 -0.00142
F29 -0.00095 -0.00143 -0.00008
F30 -0.00031 -0.00121 0.00168
F31 0.00049 -0.00014 -0.00086
F32 0.00008 0.00145 0.00247
F33 0.00138 0.00381 0.00546
F34 0.00537 0.00422 -0.00552
F35 0.00079 -0.00170 -0.00135
F36 0.04228 -0.04931 0.03658
Ti1 0.00220 0.00436 -0.01275
Ti2 -0.03570 0.03770 -0.03523
Ti3 0.00161 0.00095 0.00257
Ti4 -0.00390 0.00011 0.00420
Ti5 -0.00362 -0.00423 0.00630
Ti6 0.00243 0.00058 0.00472
Co1 -0.00073 0.00221 -0.00195
Sb1 -0.00127 -0.01350 -0.00416
Yb1 -0.00458 0.00419 0.00485
Au1 -0.00154 -0.00086 0.00253

Ti1 moved by 0.01500 0.00004 0.00008
F1 -0.00003 -0.00123 -0.00139
F2 0.01622 0.00401 -0.00119
F3 0.00194 0.00055 -0.00159
F4 0.00243 0.00645 0.00528
F5 0.00870 -0.00732 -0.01632
F6 -0.00021 -0.00024 0.00006
F7 0.00091 0.00006 0.00446
F8 -0.00423 0.00109 -0.00777
F9 -0.01104 0.01864 0.00973
F10 0.01650 0.00147 -0.00583
F11 -0.00996 -0.00591 0.00293
F12 0.00128 -0.01681 -0.00549
F13 -0.00300 0.00055 -0.00420
F14 0.00210 0.00071 0.00156
F15 0.00061 -0.00209 -0.00159
F16 -0.00527 -0.00137 0.00117
F17 0.05295 -0.03861 -0.04093
F18 -0.00751 0.00059 -0.00263
F19 -0.00102 0.00185 -0.00307
F20 0.00038 -0.00122 -0.00083
F21 0.01482 0.00144 0.00062
F22 -0.00764 -0.00589 -0.00105
F23 0.00543 -0.00077 -0.00005
F24 -0.00867 -0.00024 0.00402
F25 0.00001 0.00127 -0.00126
F26 0.00009 -0.00046 -0.00029
F27 0.00076 0.00034 -0.00027
F28 0.00145 -0.00012 -0.00114
F29 0.00090 0.00202 0.00164
F30 0.20774 0.06610 0.11864
F31 0.00060 -0.00018 -0.00057
F32 0.00141 0.00164 0.00408
F33 0.02628 -0.00805 0.01087
F34 0.00435 0.00406 -0.00538
F35 0.00049 -0.00177 -0.00085
F36 -0.00625 -0.00162 -0.00405
Ti1 -0.41995 -0.03813 -0.06619
Ti2 0.08847 0.02549 0.00625
Ti3 0.00162 -0.00051 -0.00117
Ti4 -0.00324 -0.01270 0.00221
Ti5 -0.00349 -0.00328 0.00578
Ti6 -0.00089 0.00017 0.00368
Co1 -0.00168 0.00180 0.00067
Sb1 0.00866 0.00362 -0.00526
Yb1 -0.00470 0.00486 0.00260
Au1 0.03172 -0.00026 -0.00583

Ti1 moved by -0.01500 -0.00004 -0.00008
F1 0.00006 -0.00224 -0.00043
F2 -0.01337 -0.00295 0.00063
F3 0.00123 -0.00018 0.00009
F4 0.00260 0.00602 0.00516
F5 -0.00825 0.00782 0.01830
F6 -0.00357 0.00227 0.00427
F7 0.00073 0.00130 0.00234
F8 0.00085 -0.00112 -0.00561
F9 -0.00076 0.02014 0.00647
F10 0.01789 0.01263 -0.00830
F11 -0.00929 -0.00450 0.00179
F12 0.00248 -0.01527 -0.00555
F13 0.00383 -0.00012 0.00372
F14 0.00231 0.00083 0.00197
F15 0.00028 -0.00264 -0.00110
F16 0.00597 0.00096 0.00839
F17 -0.05930 0.03436 0.05405
F18 -0.00255 -0.00014 -0.00263
F19 -0.00135 0.00194 -0.00340
F20 0.00036 -0.00194 -0.00026
F21 -0.01798 -0.01640 0.01320
F22 0.00634 0.00101 -0.00131
F23 0.00604 -0.00046 -0.00079
F24 0.00592 -0.00106 -0.00169
F25 -0.00059 0.00120 -0.00097
F26 -0.00019 0.00004 -0.00061
F27 0.00068 -0.00054 0.00022
F28 0.00116 0.00129 -0.00159
F29 -0.00264 -0.00491 -0.00122
F30 -0.19453 -0.06313 -0.10552
F31 0.00009 -0.00078 -0.00024
F32 -0.00069 0.00195 0.00248
F33 -0.03013 0.00424 -0.01466
F34 0.00578 0.00310 -0.00479
F35 0.00051 -0.00160 -0.00043
F36 -0.00162 0.00630 0.00046
Ti1 0.41564 0.04834 0.04293
Ti2 -0.08317 -0.02793 -0.01639
Ti3 0.00066 -0.00146 0.00050
Ti4 -0.00229 0.00658 -0.00733
Ti5 -0.00286 -0.00270 0.00458
Ti6 0.00569 0.00302 -0.00031
Co1 -0.00072 -0.00097 0.00223
Sb1 -0.01074 -0.01483 0.00012
Yb1 -0.00474 0.00569 0.00119
Au1 -0.03570 -0.00314 0.01009

Ti1 moved by -0.00138 0.01494 -0.00001
F1 -0.00028 -0.00211 -0.00334
F2 0.02342 0.01990 0.00252
F3 -0.00531 -0.00680 0.01398
F4 0.00174 -0.00489 0.00509
F5 -0.02579 0.05943 0.04145
F6 0.00080 -0.00373 -0.00434
F7 0.00382 -0.00860 0.00932
F8 -0.00188 -0.00617 -0.00972
F9 -0.00394 0.00809 0.00753
F10 0.00837 -0.00719 -0.00824
F11 -0.01267 -0.01436 0.00607
F12 0.00205 -0.02972 -0.00742
F13 0.01312 0.02123 0.01074
F14 0.00559 0.00213 0.00708
F15 0.00242 -0.00481 -0.00434
F16 0.00271 0.00005 -0.00805
F17 -0.03402 0.04258 0.03339
F18 -0.00179 0.00024 -0.00543
F19 0.00117 0.00141 0.00194
F20 0.00180 -0.00705 -0.00021
F21 0.00654 0.20679 -0.18920
F22 -0.00688 -0.02083 -0.00718
F23 0.00709 -0.00261 -0.00239
F24 0.00045 -0.00831 0.00970
F25 -0.00199 0.00381 0.00251
F26 -0.00090 -0.00306 -0.00351
F27 0.01106 -0.00801 0.01209
F28 0.00210 -0.00150 0.00006
F29 -0.00391 -0.00595 -0.00360
F30 0.04434 0.03384 0.02412
F31 -0.00249 -0.00436 -0.00112
F32 -0.00091 0.00254 0.00161
F33 0.04008 0.03231 0.01631
F34 0.00335 0.00356 0.00040
F35 -0.00172 -0.00081 0.00463
F36 -0.00012 -0.00726 -0.00348
Ti1 -0.00169 -0.44744 0.07320
Ti2 -0.01851 0.04516 0.02361
Ti3 -0.00125 0.00391 0.00620
Ti4 -0.04013 0.04275 -0.06174
Ti5 -0.00467 -0.00615 -0.01641
Ti6 0.00149 0.01567 0.01495
Co1 -0.00091 0.01993 0.00082
Sb1 0.00905 0.04888 -0.00271
Yb1 -0.00454 0.01369 -0.01110
Au1 -0.01619 -0.01622 0.02428

Ti1 moved by 0.00138 -0.01494 0.00001
F1 0.00031 -0.00137 0.00155
F2 -0.02086 -0.02331 0.00009
F3 0.00847 0.00720 -0.01555
F4 0.00321 0.01732 0.00524
F5 0.02774 -0.05969 -0.04141
F6 -0.00460 0.00583 0.00869
F7 -0.00223 0.00995 -0.00251
F8 -0.00154 0.00624 -0.00374
F9 -0.00783 0.03097 0.00862
F10 0.02563 0.02098 -0.00594
F11 -0.00651 0.00397 -0.00136
F12 0.00166 -0.00234 -0.00363
F13 -0.01252 -0.02115 -0.01134
F14 -0.00118 -0.00059 -0.00356
F15 -0.00156 0.00014 0.00168
F16 -0.00209 -0.00054 0.01765
F17 0.02793 -0.04882 -0.02230
F18 -0.00836 0.00020 0.00023
F19 -0.00349 0.00240 -0.00833
F20 -0.00109 0.00396 -0.00092
F21 -0.00874 -0.21069 0.18693
F22 0.00554 0.01599 0.00486
F23 0.00433 0.00138 0.00162
F24 -0.00338 0.00691 -0.00739
F25 0.00141 -0.00134 -0.00471
F26 0.00084 0.00264 0.00271
F27 -0.00967 0.00781 -0.01219
F28 0.00053 0.00261 -0.00275
F29 0.00228 0.00322 0.00410
F30 -0.04751 -0.03784 -0.02396
F31 0.00322 0.00346 0.00031
F32 0.00170 0.00104 0.00505
F33 -0.03942 -0.03268 -0.01747
F34 0.00680 0.00362 -0.01057
F35 0.00272 -0.00257 -0.00591
F36 -0.00772 0.01183 -0.00011
Ti1 0.00534 0.45725 -0.06908
Ti2 0.02481 -0.04673 -0.03356
Ti3 0.00356 -0.00585 -0.00715
Ti4 0.03538 -0.04910 0.05737
Ti5 -0.00176 0.00015 0.02667
Ti6 0.00325 -0.01272 -0.01164
Co1 -0.00151 -0.01906 0.00197
Sb1 -0.01073 -0.06028 -0.00239
Yb1 -0.00489 -0.00323 0.01493
Au1 0.01255 0.01285 -0.02078

Ti1 moved by -0.00214 -0.00603 0.01356
F1 -0.00055 -0.00050 -0.00502
F2 -0.02733 -0.00012 0.01157
F3 0.00674 0.00910 -0.01359
F4 0.00427 0.02058 0.01137
F5 0.00164 -0.00785 0.03664
F6 0.00020 -0.00497 -0.00127
F7 0.00056 0.00556 0.00372
F8 0.00159 -0.00278 0.00345
F9 -0.00812 0.03018 0.01869
F10 0.01961 0.01307 0.00213
F11 -0.01001 -0.00113 0.00492
F12 0.00172 -0.01068 -0.00052
F13 -0.00283 0.00294 -0.00491
F14 -0.00429 -0.00178 -0.00865
F15 0.00278 -0.00606 -0.00722
F16 0.00153 -0.00472 0.00468
F17 -0.06365 0.02718 0.08882
F18 0.00337 0.00037 -0.01381
F19 -0.00341 0.00492 -0.00931
F20 0.00091 -0.00120 -0.00202
F21 -0.01364 -0.25430 0.26624
F22 -0.00314 -0.01012 -0.00077
F23 0.01097 0.00029 -0.00790
F24 -0.01226 -0.00236 0.03001
F25 0.00118 0.00104 -0.01112
F26 -0.00422 0.00005 -0.00946
F27 -0.01014 0.00881 -0.01093
F28 -0.00161 0.01032 -0.00698
F29 -0.00673 -0.01047 -0.00412
F30 0.07062 0.00985 0.06888
F31 -0.00179 -0.00266 -0.00326
F32 -0.00405 0.00030 -0.00892
F33 -0.00147 -0.01501 0.01673
F34 0.01131 0.01086 -0.01865
F35 0.00554 -0.00053 -0.01222
F36 0.00310 -0.00486 0.00338
Ti1 0.03308 0.24527 -0.52782
Ti2 -0.01923 0.04538 -0.03272
Ti3 -0.00313 -0.00486 0.03153
Ti4 0.04558 -0.06990 0.01922
Ti5 -0.00271 -0.01612 0.04854
Ti6 0.00508 0.01361 0.01551
Co1 0.00056 -0.00582 0.00826
Sb1 -0.00734 -0.03286 -0.03598
Yb1 -0.00587 0.00248 0.02655
Au1 -0.01430 0.00953 0.03635

Ti1 moved by 0.00214 0.00603 -0.01356
F1 0.00058 -0.00300 0.00320
F2 0.03012 -0.00416 -0.00866
F3 -0.00366 -0.00871 0.01216
F4 0.00073 -0.00812 -0.00096
F5 -0.00193 0.00952 -0.03354
F6 -0.00399 0.00701 0.00563
F7 0.00104 -0.00426 0.00302
F8 -0.00498 0.00280 -0.01683
F9 -0.00368 0.00875 -0.00266
F10 0.01465 0.00098 -0.01638
F11 -0.00919 -0.00931 -0.00024
F12 0.00203 -0.02143 -0.01052
F13 0.00359 -0.00253 0.00445
F14 0.00875 0.00334 0.01223
F15 -0.00191 0.00136 0.00455
F16 -0.00087 0.00428 0.00468
F17 0.05581 -0.03060 -0.07676
F18 -0.01338 0.00006 0.00848
F19 0.00108 -0.00121 0.00292
F20 -0.00018 -0.00193 0.00094
F21 0.01067 0.26411 -0.27505
F22 0.00174 0.00503 -0.00165
F23 0.00051 -0.00154 0.00704
F24 0.00929 0.00090 -0.02744
F25 -0.00174 0.00143 0.00900
F26 0.00411 -0.00052 0.00852
F27 0.01161 -0.00905 0.01096
F28 0.00426 -0.00925 0.00428
F29 0.00500 0.00757 0.00455
F30 -0.07264 -0.01183 -0.06926
F31 0.00251 0.00173 0.00247
F32 0.00478 0.00326 0.01544
F33 0.00362 0.01469 -0.01724
F34 -0.00121 -0.00374 0.00859
F35 -0.00456 -0.00283 0.01100
F36 -0.01093 0.00934 -0.00698
Ti1 -0.02671 -0.25566 0.53363
Ti2 0.02507 -0.04641 0.02322
Ti3 0.00538 0.00306 -0.03214
Ti4 -0.05053 0.06344 -0.02445
Ti5 -0.00374 0.01022 -0.03854
Ti6 -0.00027 -0.01050 -0.01219
Co1 -0.00294 0.00690 -0.00529
Sb1 0.00542 0.02159 0.03110
Yb1 -0.00356 0.00799 -0.02290
Au1 0.01030 -0.01281 -0.03236

Ti2 moved by 0.01500 0.00004 0.00008
F1 0.00047 -0.00115 -0.00064
F2 -0.00539 -0.00141 0.00194
F3 0.00141 -0.00011 -0.00046
F4 0.00019 0.00521 0.00507
F5 0.01199 0.00159 0.01984
F6 -0.00196 0.00120 0.00226
F7 0.00549 -0.00286 0.00657
F8 -0.00189 0.00057 -0.00700
F9 -0.00535 0.01871 0.00821
F10 0.01770 0.00772 -0.00677
F11 -0.01258 -0.00345 0.00419
F12 0.00443 -0.01220 -0.00625
F13 0.00003 0.00006 0.00002
F14 0.00214 0.00066 0.00170
F15 0.00063 -0.00234 -0.00144
F16 0.02495 0.00269 -0.01650
F17 -0.00794 -0.00459 0.00674
F18 -0.00492 0.00027 -0.00254
F19 -0.00175 0.00084 -0.00389
F20 0.00034 -0.00151 -0.00068
F21 -0.00742 -0.00370 0.00546
F22 0.07232 0.06894 0.01221
F23 0.01003 -0.00185 -0.00627
F24 0.01031 -0.00179 -0.00513
F25 -0.00048 0.00081 -0.00101
F26 -0.00155 0.00367 0.00395
F27 0.00086 -0.00062 0.00026
F28 0.00170 0.00058 -0.00127
F29 -0.00060 -0.00106 0.00031
F30 -0.00366 0.00130 0.00208
F31 0.00042 -0.00045 -0.00030
F32 0.00063 0.00201 0.00346
F33 0.00528 0.01892 -0.00043
F34 0.00539 0.00297 -0.00464
F35 0.00053 -0.00189 -0.00065
F36 0.23951 -0.15475 0.01302
Ti1 0.08773 -0.00711 -0.02156
Ti2 -0.45172 0.05758 -0.00903
Ti3 -0.00553 -0.00309 -0.00201
Ti4 0.00332 0.00050 -0.01124
Ti5 -0.00268 -0.00122 0.00497
Ti6 0.00187 0.00114 0.00146
Co1 0.01736 0.01701 0.00722
Sb1 -0.00486 -0.01173 -0.00528
Yb1 -0.00460 0.00557 0.00216
Au1 -0.00210 -0.00166 0.00191

Ti2 moved by -0.01500 -0.00004 -0.00008
F1 -0.00043 -0.00238 -0.00121
F2 0.00820 0.00143 -0.00207
F3 0.00175 0.00048 -0.00106
F4 0.00479 0.00723 0.00531
F5 -0.01739 0.00416 -0.01530
F6 -0.00180 0.00081 0.00205
F7 -0.00390 0.00421 0.00020
F8 -0.00150 -0.00057 -0.00638
F9 -0.00651 0.02034 0.00796
F10 0.01659 0.00636 -0.00740
F11 -0.00661 -0.00693 0.00051
F12 -0.00067 -0.01987 -0.00481
F13 0.00075 0.00037 -0.00049
F14 0.00228 0.00089 0.00184
F15 0.00026 -0.00238 -0.00129
F16 -0.02458 -0.00428 0.02861
F17 0.00402 -0.00211 0.00185
F18 -0.00509 0.00018 -0.00284
F19 -0.00059 0.00296 -0.00253
F20 0.00039 -0.00163 -0.00042
F21 0.00449 -0.00939 0.00590
F22 -0.07656 -0.07965 -0.01575
F23 0.00143 0.00061 0.00543
F24 -0.01288 0.00043 0.00651
F25 -0.00009 0.00167 -0.00118
F26 0.00149 -0.00408 -0.00480
F27 0.00056 0.00042 -0.00032
F28 0.00093 0.00058 -0.00145
F29 -0.00115 -0.00186 0.00010
F30 0.00165 -0.00424 -0.00100
F31 0.00027 -0.00050 -0.00052
F32 0.00011 0.00157 0.00310
F33 -0.00260 -0.01742 0.00076
F34 0.00476 0.00423 -0.00555
F35 0.00047 -0.00147 -0.00062
F36 -0.23071 0.14524 -0.01528
Ti1 -0.08442 0.01993 0.01229
Ti2 0.44723 -0.04438 -0.00456
Ti3 0.00770 0.00124 0.00134
Ti4 -0.00838 -0.00661 0.00615
Ti5 -0.00377 -0.00484 0.00531
Ti6 0.00293 0.00206 0.00202
Co1 -0.01972 -0.01629 -0.00440
Sb1 0.00290 0.00030 0.00018
Yb1 -0.00483 0.00493 0.00163
Au1 -0.00173 -0.00175 0.00225

Ti2 moved by -0.00138 0.01494 -0.00001
F1 -0.00099 0.00474 -0.00465
F2 -0.00709 0.02200 -0.01741
F3 -0.00067 0.00162 0.00171
F4 0.00597 0.01529 0.01510
F5 -0.03340 0.03349 -0.00563
F6 -0.00152 -0.00015 0.00109
F7 0.00541 -0.01245 0.00880
F8 -0.00041 -0.00639 -0.00360
F9 -0.00427 0.00532 0.00679
F10 0.01491 -0.00114 -0.00557
F11 -0.01511 -0.01696 0.00913
F12 0.00265 -0.02746 0.00045
F13 0.00253 0.00825 0.00139
F14 0.00285 -0.00015 0.00358
F15 -0.00029 -0.00131 0.00121
F16 0.00339 0.05308 -0.09300
F17 0.00904 -0.01062 -0.01844
F18 0.00092 0.00020 -0.01079
F19 -0.00470 -0.00974 -0.00829
F20 0.00050 -0.00260 0.00140
F21 -0.00276 -0.02080 0.00854
F22 0.07648 0.11177 0.01392
F23 0.01409 -0.00319 -0.01421
F24 -0.01052 0.01348 0.01428
F25 0.00064 -0.00188 0.00206
F26 -0.00689 -0.00447 -0.01802
F27 0.00080 0.00066 0.00244
F28 0.00393 -0.00821 -0.00129
F29 -0.00214 -0.00317 -0.00119
F30 -0.01179 -0.00729 -0.01570
F31 0.00040 -0.00032 0.00054
F32 -0.00262 0.00006 -0.00497
F33 0.02104 0.07697 0.01155
F34 0.00018 -0.00466 0.00337
F35 -0.00081 -0.00347 0.00183
F36 -0.18350 0.14672 -0.01284
Ti1 0.02018 0.05575 0.07317
Ti2 0.09384 -0.48871 0.02562
Ti3 -0.00334 0.00548 0.03422
Ti4 0.00966 -0.03521 -0.02046
Ti5 0.00170 0.02073 -0.00549
Ti6 0.00429 -0.00009 0.00093
Co1 0.00824 0.04382 0.02237
Sb1 -0.00048 0.04669 -0.01730
Yb1 -0.00483 0.00664 -0.00621
Au1 -0.00545 -0.00232 0.01964

Ti2 moved by 0.00138 -0.01494 0.00001
F1 0.00102 -0.00826 0.00280
F2 0.00988 -0.02185 0.01732
F3 0.00376 -0.00127 -0.00314
F4 -0.00099 -0.00291 -0.00472
F5 0.02904 -0.02937 0.01000
F6 -0.00223 0.00215 0.00321
F7 -0.00379 0.01384 -0.00203
F8 -0.00300 0.00639 -0.00980
F9 -0.00758 0.03363 0.00934
F10 0.01939 0.01522 -0.00861
F11 -0.00411 0.00657 -0.00442
F12 0.00107 -0.00449 -0.01160
F13 -0.00171 -0.00774 -0.00183
F14 0.00160 0.00171 0.00000
F15 0.00119 -0.00341 -0.00394
F16 -0.00256 -0.05539 0.10260
F17 -0.01298 0.00392 0.02697
F18 -0.01092 0.00024 0.00542
F19 0.00237 0.01353 0.00189
F20 0.00023 -0.00056 -0.00250
F21 -0.00023 0.00780 0.00277
F22 -0.08535 -0.12417 -0.01834
F23 -0.00263 0.00194 0.01341
F24 0.00770 -0.01492 -0.01265
F25 -0.00123 0.00438 -0.00422
F26 0.00677 0.00403 0.01718
F27 0.00068 -0.00090 -0.00243
F28 -0.00130 0.00932 -0.00141
F29 0.00039 0.00025 0.00159
F30 0.00980 0.00441 0.01681
F31 0.00028 -0.00063 -0.00135
F32 0.00336 0.00352 0.01153
F33 -0.01561 -0.07252 -0.00968
F34 0.00991 0.01176 -0.01343
F35 0.00179 0.00011 -0.00305
F36 0.18659 -0.14620 0.01009
Ti1 -0.01610 -0.04357 -0.08239
Ti2 -0.09255 0.49324 -0.03664
Ti3 0.00555 -0.00728 -0.03494
Ti4 -0.01474 0.02919 0.01496
Ti5 -0.00806 -0.02671 0.01558
Ti6 0.00051 0.00330 0.00257
Co1 -0.01069 -0.04287 -0.01955
Sb1 -0.00143 -0.05818 0.01227
Yb1 -0.00460 0.00389 0.00992
Au1 0.00159 -0.00114 -0.01547

Ti2 moved by -0.00214 -0.00603 0.01356
F1 -0.00039 -0.00600 -0.00780
F2 0.00992 -0.01708 0.00678
F3 0.01523 0.00466 -0.01885
F4 0.00721 0.01104 0.00023
F5 -0.01414 0.00504 0.02759
F6 0.00027 -0.00138 -0.00218
F7 0.00167 0.00368 0.00795
F8 -0.00288 0.00375 -0.00866
F9 -0.00662 0.02387 0.01033
F10 0.01830 0.01100 -0.00689
F11 -0.01081 -0.00239 0.00559
F12 -0.00039 -0.00331 -0.00344
F13 -0.00488 -0.01711 -0.01278
F14 -0.00071 0.00115 -0.00438
F15 0.00202 -0.00243 -0.01305
F16 -0.02837 -0.10378 0.35727
F17 -0.00416 -0.00363 0.00991
F18 -0.00156 -0.00099 -0.00797
F19 0.00113 0.00682 -0.00016
F20 -0.00145 0.00458 -0.00715
F21 -0.00113 -0.00773 0.01226
F22 -0.03403 -0.05021 0.01470
F23 0.00494 -0.00407 0.00156
F24 0.02121 -0.00205 0.01758
F25 -0.00048 0.00720 -0.00671
F26 0.00244 -0.00443 0.00202
F27 -0.00736 0.00770 -0.01540
F28 0.00061 0.00200 -0.00260
F29 -0.00364 -0.00484 -0.00311
F30 0.00433 -0.00305 0.00674
F31 0.00173 0.00242 -0.00466
F32 -0.00145 -0.00046 -0.00176
F33 0.00739 -0.00554 0.02339
F34 0.00942 0.01244 -0.01134
F35 0.00363 -0.00049 -0.00881
F36 0.04487 -0.04207 0.02729
Ti1 -0.01067 0.01519 -0.04792
Ti2 0.04669 0.21160 -0.49390
Ti3 -0.00158 0.01497 0.01132
Ti4 -0.05329 -0.00719 0.08340
Ti5 -0.00835 -0.02319 0.02001
Ti6 0.00220 0.00042 0.03024
Co1 -0.00498 -0.00604 -0.01559
Sb1 0.00134 -0.03212 -0.01059
Yb1 -0.00477 -0.00799 0.03040
Au1 0.00163 0.01006 0.00924

Ti2 moved by 0.00214 0.00603 -0.01356
F1 0.00042 0.00258 0.00605
F2 -0.00694 0.01691 -0.00665
F3 -0.01195 -0.00394 0.01715
F4 -0.00214 0.00143 0.01015
F5 0.01395 -0.00290 -0.02434
F6 -0.00405 0.00342 0.00655
F7 -0.00005 -0.00238 -0.00113
F8 -0.00052 -0.00373 -0.00469
F9 -0.00524 0.01519 0.00584
F10 0.01601 0.00312 -0.00725
F11 -0.00841 -0.00804 -0.00083
F12 0.00409 -0.02857 -0.00753
F13 0.00568 0.01746 0.01225
F14 0.00543 0.00019 0.00818
F15 -0.00097 -0.00289 0.01045
F16 0.03090 0.11209 -0.38070
F17 0.00013 -0.00302 -0.00112
F18 -0.00845 0.00144 0.00258
F19 -0.00351 -0.00312 -0.00640
F20 0.00246 -0.00790 0.00595
F21 -0.00184 -0.00521 -0.00089
F22 0.03293 0.04578 -0.01813
F23 0.00658 0.00284 -0.00253
F24 -0.02484 0.00019 -0.00813
F25 0.00022 -0.00472 0.00412
F26 -0.00265 0.00401 -0.00311
F27 0.00895 -0.00827 0.01568
F28 0.00205 -0.00096 -0.00013
F29 0.00194 0.00198 0.00357
F30 -0.00630 0.00017 -0.00549
F31 -0.00061 -0.00311 0.00407
F32 0.00219 0.00404 0.00831
F33 -0.00646 0.00399 -0.02461
F34 0.00073 -0.00538 0.00116
F35 -0.00255 -0.00308 0.00708
F36 -0.05395 0.04822 -0.03265
Ti1 0.01450 -0.00344 0.03752
Ti2 -0.04091 -0.22257 0.51353
Ti3 0.00385 -0.01691 -0.01177
Ti4 0.04734 0.00119 -0.08786
Ti5 0.00190 0.01747 -0.00963
Ti6 0.00251 0.00272 -0.02700
Co1 0.00264 0.00730 0.01866
Sb1 -0.00325 0.02057 0.00524
Yb1 -0.00632 0.01926 -0.02627
Au1 -0.00542 -0.01344 -0.00521

Ti3 moved by 0.01500 0.00004 0.00008
F1 0.01576 -0.00367 -0.00310
F2 0.00167 0.00046 -0.00004
F3 0.00299 -0.00047 -0.00246
F4 0.00313 0.00744 0.00603
F5 -0.00168 0.00291 0.00306
F6 0.00084 -0.00054 0.00033
F7 0.00556 -0.00168 0.01005
F8 -0.00141 -0.00064 -0.00586
F9 -0.00537 0.01861 0.00861
F10 0.01675 0.00641 -0.00619
F11 -0.00882 -0.00446 0.00135
F12 0.00222 -0.01577 -0.00463
F13 0.00552 0.01026 0.00367
F14 0.00219 0.00114 0.00187
F15 0.00016 -0.00228 -0.00272
F16 0.00126 0.00049 0.00682
F17 -0.00431 -0.00246 0.00769
F18 0.09561 -0.00526 -0.03300
F19 -0.00648 0.00044 -0.00449
F20 0.00009 -0.00126 -0.00101
F21 -0.00152 -0.00739 0.00690
F22 0.00077 0.00366 0.00434
F23 0.12470 -0.01508 -0.06152
F24 -0.00166 -0.00027 0.00297
F25 0.00002 0.00119 -0.00151
F26 0.04120 0.01880 0.06155
F27 0.00027 0.00080 -0.00047
F28 0.01864 -0.00590 0.00043
F29 -0.00978 -0.00890 -0.00381
F30 0.00064 -0.00092 0.00284
F31 0.00035 -0.00033 -0.00113
F32 0.05334 0.03197 0.08563
F33 0.00203 0.00107 0.00097
F34 0.00506 0.00370 -0.00526
F35 -0.00226 -0.00018 -0.00103
F36 -0.00149 0.00039 -0.00286
Ti1 0.00252 0.00379 -0.01028
Ti2 -0.00356 -0.00572 -0.01093
Ti3 -0.41171 -0.01169 -0.02098
Ti4 -0.00685 -0.00855 -0.00437
Ti5 -0.00102 -0.00959 0.00892
Ti6 0.00582 -0.00472 0.01379
Co1 0.04399 0.00172 -0.01463
Sb1 -0.00479 -0.00367 -0.00803
Yb1 -0.00357 0.00641 0.00290
Au1 0.02324 -0.00026 -0.03034

Ti3 moved by -0.01500 -0.00004 -0.00008
F1 -0.01549 -0.00105 0.00154
F2 0.00118 -0.00045 0.00005
F3 0.00016 0.00083 0.00097
F4 0.00189 0.00502 0.00440
F5 0.00063 -0.00041 0.00067
F6 -0.00458 0.00255 0.00396
F7 -0.00400 0.00308 -0.00333
F8 -0.00198 0.00064 -0.00752
F9 -0.00649 0.02046 0.00755
F10 0.01755 0.00767 -0.00799
F11 -0.01036 -0.00591 0.00331
F12 0.00153 -0.01633 -0.00643
F13 -0.00469 -0.00978 -0.00410
F14 0.00225 0.00037 0.00167
F15 0.00069 -0.00244 0.00005
F16 -0.00063 -0.00096 0.00276
F17 0.00053 -0.00424 0.00066
F18 -0.09574 0.00533 0.02140
F19 0.00425 0.00348 -0.00188
F20 0.00061 -0.00186 -0.00008
F21 -0.00147 -0.00568 0.00452
F22 -0.00213 -0.00858 -0.00675
F23 -0.12531 0.01480 0.06986
F24 -0.00121 -0.00115 -0.00061
F25 -0.00057 0.00126 -0.00070
F26 -0.04056 -0.01835 -0.05887
F27 0.00118 -0.00101 0.00044
F28 -0.01611 0.00832 -0.00341
F29 0.00791 0.00593 0.00427
F30 -0.00271 -0.00198 -0.00175
F31 0.00035 -0.00060 0.00032
F32 -0.05327 -0.02938 -0.08268
F33 -0.00078 -0.00203 -0.00179
F34 0.00510 0.00346 -0.00491
F35 0.00329 -0.00309 -0.00025
F36 -0.00648 0.00426 -0.00079
Ti1 0.00150 0.00843 0.00071
Ti2 0.00962 0.00404 0.00130
Ti3 0.41555 0.00933 0.01759
Ti4 0.00148 0.00248 -0.00084
Ti5 -0.00578 0.00368 0.00130
Ti6 -0.00075 0.00771 -0.01023
Co1 -0.04634 -0.00098 0.01796
Sb1 0.00285 -0.00777 0.00298
Yb1 -0.00583 0.00409 0.00083
Au1 -0.02682 -0.00319 0.03390

Ti3 moved by -0.00138 0.01494 -0.00001
F1 0.00326 0.10223 0.00884
F2 0.00113 0.00047 -0.00191
F3 0.00420 -0.00223 -0.00722
F4 0.00159 0.00358 0.00344
F5 0.00226 -0.00229 -0.00060
F6 -0.00469 0.00277 0.01465
F7 0.00044 0.00326 0.00786
F8 -0.00091 -0.00020 -0.00246
F9 -0.00630 0.02120 0.01156
F10 0.01634 0.00687 -0.00423
F11 -0.00948 -0.00354 0.00379
F12 0.00199 -0.01563 -0.00442
F13 0.00125 0.00075 -0.00345
F14 -0.00565 -0.01788 -0.00989
F15 0.01061 -0.02236 -0.00128
F16 0.00139 -0.00245 -0.00638
F17 -0.00253 -0.00254 0.00492
F18 -0.01412 0.01732 -0.00027
F19 0.00916 0.00796 0.00868
F20 0.01177 -0.02059 0.00428
F21 -0.00157 -0.00986 0.00960
F22 -0.00042 -0.00166 -0.00378
F23 -0.01683 0.01852 0.01324
F24 0.00068 -0.00053 -0.00497
F25 0.01253 -0.01606 -0.00906
F26 -0.00050 0.01970 0.00370
F27 0.00049 -0.00332 -0.00151
F28 0.01816 0.08164 -0.01695
F29 0.01110 0.00971 0.01087
F30 -0.00079 -0.00105 0.00090
F31 -0.00971 -0.01814 0.00157
F32 0.02795 0.03940 0.06211
F33 -0.00201 -0.00450 -0.00276
F34 0.00211 -0.00652 0.00309
F35 0.00849 -0.01503 -0.01015
F36 -0.00399 0.00194 -0.00406
Ti1 0.00246 0.01123 -0.00634
Ti2 0.00132 0.00562 0.01569
Ti3 0.03035 -0.35217 -0.03268
Ti4 -0.00554 0.00301 0.01148
Ti5 -0.05197 0.08924 -0.00928
Ti6 -0.03133 0.07803 -0.06900
Co1 -0.00080 -0.02384 0.00265
Sb1 -0.00142 -0.00848 -0.01721
Yb1 -0.00680 0.04878 0.02106
Au1 -0.00355 -0.02235 0.00596

Ti3 moved by 0.00138 -0.01494 0.00001
F1 -0.00441 -0.09160 -0.01409
F2 0.00173 -0.00048 0.00192
F3 -0.00095 0.00295 0.00558
F4 0.00342 0.00889 0.00701
F5 -0.00332 0.00482 0.00434
F6 0.00097 -0.00079 -0.01026
F7 0.00120 -0.00192 -0.00109
F8 -0.00249 0.00020 -0.01091
F9 -0.00555 0.01783 0.00458
F10 0.01795 0.00721 -0.00993
F11 -0.00972 -0.00687 0.00091
F12 0.00176 -0.01646 -0.00662
F13 -0.00050 -0.00043 0.00296
F14 0.01035 0.01930 0.01370
F15 -0.00956 0.01702 -0.00133
F16 -0.00072 0.00200 0.01574
F17 -0.00135 -0.00417 0.00359
F18 0.00254 -0.01666 -0.00425
F19 -0.01162 -0.00428 -0.01522
F20 -0.01077 0.01733 -0.00548
F21 -0.00142 -0.00319 0.00178
F22 -0.00085 -0.00307 0.00146
F23 0.03005 -0.02039 -0.01520
F24 -0.00356 -0.00090 0.00735
F25 -0.01277 0.01856 0.00644
F26 -0.00077 -0.02035 -0.00622
F27 0.00111 0.00271 0.00188
F28 -0.01453 -0.09426 0.01790
F29 -0.01275 -0.01251 -0.01036
F30 -0.00133 -0.00186 0.00014
F31 0.01090 0.01746 -0.00211
F32 -0.02686 -0.03393 -0.05448
F33 0.00327 0.00357 0.00193
F34 0.00801 0.01368 -0.01328
F35 -0.00747 0.01152 0.00842
F36 -0.00402 0.00277 0.00042
Ti1 0.00161 0.00097 -0.00318
Ti2 0.00467 -0.00761 -0.02519
Ti3 -0.02731 0.34884 0.03275
Ti4 0.00019 -0.00893 -0.01679
Ti5 0.04587 -0.09578 0.01994
Ti6 0.03581 -0.07446 0.07182
Co1 -0.00160 0.02482 0.00000
Sb1 -0.00052 -0.00288 0.01210
Yb1 -0.00432 -0.03751 -0.01710
Au1 -0.00034 0.01887 -0.00152

Ti3 moved by -0.00214 -0.00603 0.01356
F1 -0.00284 -0.05800 0.01891
F2 0.00100 -0.00006 -0.00508
F3 0.00164 -0.00286 -0.00032
F4 0.00036 0.00112 -0.00064
F5 0.00517 -0.00597 -0.00469
F6 -0.00430 0.01099 -0.00242
F7 -0.00463 0.00665 -0.01510
F8 -0.00353 0.00336 -0.01664
F9 -0.00632 0.02328 0.00294
F10 0.01920 0.01002 -0.01390
F11 -0.00319 -0.00009 -0.01097
F12 0.00231 -0.01738 -0.01212
F13 -0.00645 -0.01834 -0.01018
F14 0.01209 0.01444 0.01663
F15 -0.00831 0.01284 0.00517
F16 0.00001 -0.00341 0.00731
F17 0.00771 -0.00659 -0.01376
F18 -0.07354 -0.00197 0.04900
F19 0.00072 0.02019 0.00152
F20 -0.00710 0.01215 -0.00387
F21 -0.00146 -0.00035 -0.00272
F22 -0.00851 -0.01937 -0.01134
F23 -0.10330 0.00493 0.08486
F24 0.00255 -0.00140 -0.01096
F25 -0.01000 0.01267 0.00887
F26 0.04767 0.01398 0.09030
F27 0.00143 -0.00079 -0.00011
F28 -0.01125 -0.04924 0.03315
F29 0.00162 0.00902 -0.00236
F30 -0.00610 -0.00301 -0.00848
F31 0.01002 0.01404 0.00110
F32 0.06922 0.04104 0.16023
F33 -0.00524 -0.00762 -0.00717
F34 0.00577 0.00922 -0.00690
F35 -0.00833 0.00073 0.01478
F36 0.00040 -0.00488 -0.00630
Ti1 0.00083 0.01040 0.03116
Ti2 0.00314 0.02863 0.01319
Ti3 0.05060 0.11133 -0.51224
Ti4 -0.00044 0.01618 0.01967
Ti5 0.02307 -0.07117 -0.02039
Ti6 0.01751 -0.07033 0.02364
Co1 0.00283 -0.00784 0.04561
Sb1 -0.00146 -0.01965 0.04173
Yb1 -0.00441 -0.01729 -0.01817
Au1 -0.00610 0.00038 0.04710

Ti3 moved by 0.00214 0.00603 -0.01356
F1 0.00225 0.05901 -0.02097
F2 0.00184 0.00009 0.00509
F3 0.00152 0.00323 -0.00118
F4 0.00465 0.01131 0.01105
F5 -0.00624 0.00851 0.00845
F6 0.00062 -0.00914 0.00669
F7 0.00623 -0.00526 0.02171
F8 0.00014 -0.00337 0.00328
F9 -0.00554 0.01578 0.01322
F10 0.01509 0.00407 -0.00027
F11 -0.01599 -0.01029 0.01563
F12 0.00143 -0.01472 0.00105
F13 0.00723 0.01877 0.00971
F14 -0.00769 -0.01293 -0.01311
F15 0.00919 -0.01754 -0.00787
F16 0.00062 0.00294 0.00230
F17 -0.01162 -0.00008 0.02233
F18 0.06799 0.00171 -0.05569
F19 -0.00301 -0.01628 -0.00787
F20 0.00783 -0.01530 0.00277
F21 -0.00153 -0.01270 0.01413
F22 0.00719 0.01443 0.00894
F23 0.10880 -0.00482 -0.08359
F24 -0.00542 -0.00002 0.01333
F25 0.00946 -0.01025 -0.01109
F26 -0.04419 -0.01266 -0.08736
F27 0.00001 0.00058 0.00006
F28 0.01438 0.04598 -0.03551
F29 -0.00337 -0.01192 0.00278
F30 0.00402 0.00012 0.00958
F31 -0.00932 -0.01499 -0.00191
F32 -0.07344 -0.04131 -0.15980
F33 0.00651 0.00670 0.00638
F34 0.00433 -0.00207 -0.00321
F35 0.00933 -0.00411 -0.01604
F36 -0.00835 0.00949 0.00264
Ti1 0.00324 0.00171 -0.04085
Ti2 0.00288 -0.03034 -0.02291
Ti3 -0.04543 -0.11187 0.51294
Ti4 -0.00489 -0.02224 -0.02484
Ti5 -0.02949 0.06512 0.03044
Ti6 -0.01282 0.07374 -0.02000
Co1 -0.00531 0.00878 -0.04260
Sb1 -0.00044 0.00821 -0.04667
Yb1 -0.00503 0.02783 0.02195
Au1 0.00236 -0.00391 -0.04305

Ti4 moved by 0.01500 0.00004 0.00008
F1 0.00044 -0.00209 -0.00014
F2 0.05254 -0.01471 0.01032
F3 0.06566 -0.00881 -0.05234
F4 0.07206 0.11367 0.07540
F5 0.01048 -0.00551 -0.00288
F6 -0.00095 0.00018 0.00222
F7 0.00076 0.00162 0.00350
F8 -0.00297 0.00020 -0.00671
F9 -0.00603 0.01989 0.00796
F10 0.01861 0.00773 -0.00722
F11 -0.01141 -0.00580 0.00148
F12 0.00090 -0.01104 -0.00351
F13 0.01540 0.01225 0.01020
F14 0.00598 -0.00085 0.00772
F15 0.00080 -0.00332 -0.00049
F16 0.00060 -0.00373 0.01189
F17 -0.00952 0.00221 0.01093
F18 -0.00226 0.00009 -0.00723
F19 -0.00088 0.00273 -0.00339
F20 0.00338 -0.01081 0.00407
F21 -0.00126 -0.00213 -0.00154
F22 0.00287 0.00198 0.00193
F23 0.00592 -0.00015 -0.00063
F24 0.05923 0.01299 -0.03251
F25 -0.00052 0.00145 -0.00037
F26 0.00009 0.00039 -0.00070
F27 0.05780 -0.04275 0.03553
F28 0.00138 0.00260 -0.00150
F29 -0.00359 -0.00473 -0.00038
F30 0.00644 0.00234 0.00355
F31 0.00117 0.00251 -0.00310
F32 0.00083 0.00382 0.00442
F33 -0.00982 -0.00765 -0.00362
F34 0.00526 0.00368 -0.00505
F35 -0.00242 -0.00182 -0.00446
F36 -0.01099 0.00504 -0.00039
Ti1 0.00150 -0.03205 0.03115
Ti2 0.00899 0.01168 -0.05342
Ti3 -0.00307 -0.00410 0.00029
Ti4 -0.37971 -0.07759 -0.03560
Ti5 -0.00703 -0.00574 0.00574
Ti6 -0.00264 0.00759 -0.00293
Co1 -0.00208 -0.00222 0.00351
Sb1 0.00214 -0.00929 -0.00304
Yb1 0.04469 0.02355 -0.00121
Au1 0.01128 0.01669 0.00263

Ti4 moved by -0.01500 -0.00004 -0.00008
F1 -0.00041 -0.00142 -0.00167
F2 -0.05235 0.01826 -0.01277
F3 -0.06729 0.00857 0.05711
F4 -0.06649 -0.10394 -0.06667
F5 -0.01157 0.00805 0.00664
F6 -0.00282 0.00182 0.00211
F7 0.00084 -0.00025 0.00327
F8 -0.00043 -0.00021 -0.00665
F9 -0.00583 0.01916 0.00820
F10 0.01571 0.00635 -0.00695
F11 -0.00782 -0.00460 0.00322
F12 0.00285 -0.02093 -0.00746
F13 -0.01469 -0.01124 -0.01020
F14 -0.00155 0.00240 -0.00419
F15 0.00009 -0.00140 -0.00220
F16 0.00004 0.00331 -0.00239
F17 0.00553 -0.00890 -0.00227
F18 -0.00774 0.00035 0.00183
F19 -0.00148 0.00104 -0.00306
F20 -0.00266 0.00769 -0.00514
F21 -0.00172 -0.01090 0.01290
F22 -0.00417 -0.00686 -0.00432
F23 0.00557 -0.00108 -0.00025
F24 -0.05915 -0.01318 0.03031
F25 -0.00006 0.00103 -0.00184
F26 -0.00021 -0.00082 -0.00024
F27 -0.05272 0.03886 -0.03156
F28 0.00124 -0.00144 -0.00123
F29 0.00186 0.00184 0.00082
F30 -0.00848 -0.00525 -0.00241
F31 -0.00048 -0.00346 0.00230
F32 -0.00011 -0.00025 0.00212
F33 0.01109 0.00674 0.00285
F34 0.00490 0.00350 -0.00514
F35 0.00344 -0.00153 0.00314
F36 0.00306 -0.00040 -0.00323
Ti1 0.00261 0.04420 -0.04088
Ti2 -0.00306 -0.01353 0.04374
Ti3 0.00530 0.00220 -0.00087
Ti4 0.37481 0.07312 0.02808
Ti5 0.00059 -0.00028 0.00462
Ti6 0.00743 -0.00439 0.00627
Co1 -0.00031 0.00313 -0.00053
Sb1 -0.00407 -0.00214 -0.00210
Yb1 -0.05411 -0.01327 0.00528
Au1 -0.01515 -0.01995 0.00149

Ti4 moved by -0.00138 0.01494 -0.00001
F1 0.00163 -0.01128 0.00361
F2 -0.05709 0.06736 -0.02695
F3 0.00131 0.02601 0.00477
F4 0.10443 0.22019 0.13192
F5 -0.00984 0.00818 0.01360
F6 0.00216 -0.00930 -0.00100
F7 -0.00137 -0.00080 -0.00299
F8 -0.00118 -0.00887 -0.00588
F9 -0.00511 0.01174 0.00664
F10 0.01629 -0.00169 -0.00894
F11 -0.00779 -0.00844 -0.00474
F12 0.00519 -0.03019 -0.01593
F13 0.01799 0.04595 0.02080
F14 0.00726 0.00555 0.00911
F15 0.00197 -0.00853 0.00179
F16 0.00011 0.00096 0.00805
F17 -0.00177 -0.01067 0.00798
F18 0.00247 -0.00114 -0.01483
F19 -0.00082 0.00280 -0.00281
F20 0.00416 -0.01943 0.01243
F21 -0.00161 -0.01854 0.01895
F22 0.00414 0.00689 -0.00259
F23 0.00907 -0.00035 -0.00519
F24 0.01724 0.02601 -0.01712
F25 -0.00270 0.00333 0.00351
F26 -0.00268 0.00010 -0.00660
F27 -0.03559 0.05776 -0.02390
F28 -0.00026 0.00730 -0.00384
F29 -0.01289 -0.01947 -0.00424
F30 0.00097 -0.00997 0.00771
F31 -0.00557 -0.01119 0.00379
F32 -0.00255 -0.00102 -0.00739
F33 0.00989 0.00672 0.00921
F34 0.00369 0.00231 -0.00195
F35 -0.00205 0.00702 0.00450
F36 -0.00934 0.01006 -0.00287
Ti1 -0.00748 0.05469 -0.06333
Ti2 0.00615 -0.03403 -0.01840
Ti3 -0.00413 0.00475 0.02236
Ti4 -0.03848 -0.49109 -0.04270
Ti5 -0.00134 -0.01190 -0.00572
Ti6 0.00706 0.05022 -0.01112
Co1 -0.00132 -0.00328 0.01297
Sb1 -0.00203 0.03677 0.01675
Yb1 -0.02116 0.00406 -0.04059
Au1 0.01304 0.04443 0.02124

Ti4 moved by 0.00138 -0.01494 0.00001
F1 -0.00159 0.00778 -0.00543
F2 0.05510 -0.06348 0.02349
F3 0.00299 -0.02568 -0.00749
F4 -0.10782 -0.21873 -0.13159
F5 0.00867 -0.00553 -0.00979
F6 -0.00590 0.01125 0.00527
F7 0.00297 0.00215 0.00980
F8 -0.00220 0.00886 -0.00747
F9 -0.00675 0.02730 0.00955
F10 0.01798 0.01577 -0.00519
F11 -0.01143 -0.00195 0.00949
F12 -0.00158 -0.00174 0.00505
F13 -0.01418 -0.04090 -0.01828
F14 -0.00276 -0.00399 -0.00545
F15 -0.00105 0.00373 -0.00452
F16 0.00053 -0.00139 0.00145
F17 -0.00214 0.00395 0.00063
F18 -0.01245 0.00160 0.00942
F19 -0.00151 0.00103 -0.00358
F20 -0.00330 0.01637 -0.01375
F21 -0.00138 0.00546 -0.00748
F22 -0.00547 -0.01181 0.00019
F23 0.00240 -0.00088 0.00434
F24 -0.02083 -0.02804 0.02035
F25 0.00210 -0.00085 -0.00566
F26 0.00257 -0.00053 0.00568
F27 0.04099 -0.06017 0.02732
F28 0.00287 -0.00608 0.00111
F29 0.01114 0.01662 0.00467
F30 -0.00295 0.00702 -0.00647
F31 0.00617 0.01013 -0.00462
F32 0.00329 0.00460 0.01389
F33 -0.00854 -0.00755 -0.00997
F34 0.00643 0.00485 -0.00818
F35 0.00301 -0.01033 -0.00568
F36 0.00139 -0.00543 -0.00081
Ti1 0.01131 -0.04241 0.05310
Ti2 -0.00018 0.03204 0.00912
Ti3 0.00634 -0.00672 -0.02291
Ti4 0.03903 0.48966 0.04500
Ti5 -0.00508 0.00582 0.01578
Ti6 -0.00220 -0.04700 0.01470
Co1 -0.00107 0.00419 -0.01008
Sb1 0.00014 -0.04828 -0.02204
Yb1 0.01168 0.00691 0.04403
Au1 -0.01671 -0.04764 -0.01691

Ti4 moved by -0.00214 -0.00603 0.01356
F1 -0.00130 0.00409 -0.00687
F2 0.04015 -0.03525 0.04179
F3 -0.07614 -0.00172 0.08985
F4 0.01723 0.02981 0.04725
F5 -0.00495 0.01150 -0.00566
F6 -0.00547 0.00842 0.00778
F7 0.00032 -0.00070 0.00113
F8 -0.00008 0.00042 -0.00041
F9 -0.00616 0.02242 0.00811
F10 0.01669 0.00802 -0.00454
F11 -0.00973 -0.00694 0.00214
F12 0.00289 -0.02203 -0.00099
F13 -0.00561 -0.01739 0.01146
F14 -0.00863 -0.00307 -0.01804
F15 -0.00310 0.00593 -0.00524
F16 0.00116 0.00608 -0.01712
F17 -0.01342 0.00627 0.02037
F18 -0.00516 -0.00076 -0.00312
F19 -0.00521 -0.00680 -0.01243
F20 -0.00475 0.01822 -0.00387
F21 -0.00128 0.00491 -0.00477
F22 -0.00687 -0.01604 -0.01206
F23 0.01005 -0.00231 -0.00715
F24 -0.07485 -0.02842 0.08093
F25 0.00347 0.00129 -0.01220
F26 -0.00416 -0.00307 -0.00930
F27 0.05712 -0.05494 0.06303
F28 0.00279 -0.00764 -0.00369
F29 0.00536 0.00782 0.00353
F30 0.00357 0.00759 0.00618
F31 0.00984 0.01401 -0.00252
F32 -0.00065 -0.00244 -0.00024
F33 0.00519 0.00871 -0.00580
F34 0.01043 0.00897 -0.01651
F35 0.00753 -0.00662 -0.01837
F36 -0.00016 -0.00258 -0.00904
Ti1 0.01031 -0.06028 0.01094
Ti2 -0.00744 -0.00668 0.08614
Ti3 0.00221 0.01008 0.01801
Ti4 0.05323 0.16458 -0.42300
Ti5 -0.00452 0.00474 0.05177
Ti6 0.00088 -0.03857 0.00596
Co1 0.00138 0.01375 0.01495
Sb1 -0.00180 -0.00402 -0.01166
Yb1 -0.01216 -0.03666 0.06157
Au1 0.00188 -0.00274 -0.01825

Ti4 moved by 0.00214 0.00603 -0.01356
F1 0.00135 -0.00762 0.00509
F2 -0.04038 0.03810 -0.04303
F3 0.07166 0.00256 -0.08488
F4 -0.01105 -0.01511 -0.03446
F5 0.00392 -0.00904 0.00943
F6 0.00171 -0.00642 -0.00345
F7 0.00125 0.00205 0.00558
F8 -0.00331 -0.00046 -0.01295
F9 -0.00569 0.01659 0.00803
F10 0.01761 0.00602 -0.00964
F11 -0.00946 -0.00346 0.00250
F12 0.00086 -0.01005 -0.01010
F13 0.00569 0.01633 -0.01237
F14 0.01338 0.00445 0.02176
F15 0.00415 -0.01122 0.00253
F16 -0.00051 -0.00651 0.02665
F17 0.00949 -0.01296 -0.01181
F18 -0.00487 0.00120 -0.00223
F19 0.00286 0.01056 0.00595
F20 0.00581 -0.02139 0.00266
F21 -0.00171 -0.01797 0.01614
F22 0.00557 0.01120 0.00973
F23 0.00142 0.00108 0.00632
F24 0.08044 0.02890 -0.08735
F25 -0.00375 0.00126 0.00958
F26 0.00407 0.00266 0.00840
F27 -0.05098 0.05144 -0.06041
F28 -0.00014 0.00870 0.00096
F29 -0.00707 -0.01069 -0.00309
F30 -0.00561 -0.01052 -0.00511
F31 -0.00873 -0.01468 0.00189
F32 0.00140 0.00602 0.00685
F33 -0.00398 -0.00965 0.00500
F34 -0.00027 -0.00182 0.00633
F35 -0.00649 0.00304 0.01662
F36 -0.00781 0.00724 0.00539
Ti1 -0.00641 0.07260 -0.02040
Ti2 0.01371 0.00482 -0.09626
Ti3 0.00003 -0.01191 -0.01876
Ti4 -0.06121 -0.17334 0.41719
Ti5 -0.00193 -0.01063 -0.04135
Ti6 0.00383 0.04168 -0.00255
Co1 -0.00378 -0.01288 -0.01197
Sb1 -0.00014 -0.00720 0.00670
Yb1 0.00090 0.04781 -0.05734
Au1 -0.00574 -0.00079 0.02227

Ti5 moved by 0.01500 0.00004 0.00008
F1 -0.00083 0.00635 -0.00382
F2 0.00188 -0.00041 0.00041
F3 -0.00222 -0.00020 -0.00349
F4 0.00272 0.00602 0.00525
F5 -0.00130 0.00109 0.00246
F6 -0.00195 0.00182 0.00208
F7 -0.00321 0.00229 0.00149
F8 -0.00148 0.00075 -0.00623
F9 -0.00600 0.02366 0.01159
F10 0.01637 0.00755 -0.00709
F11 -0.00622 -0.00434 -0.00219
F12 0.00216 -0.01614 -0.00585
F13 0.00083 -0.00138 0.00073
F14 0.04378 0.02159 0.03593
F15 -0.00448 -0.00352 -0.00250
F16 0.00056 -0.00213 0.00639
F17 -0.00174 -0.00349 0.00422
F18 0.00036 0.00074 -0.00621
F19 0.06349 0.05082 0.04562
F20 -0.00290 0.00053 -0.00028
F21 -0.00181 -0.00436 0.00315
F22 -0.00192 -0.00435 -0.00145
F23 -0.00309 -0.00044 0.00576
F24 -0.00186 -0.00113 0.00245
F25 0.08408 -0.08357 0.00272
F26 0.00760 0.00113 0.00725
F27 0.00413 0.00046 0.00351
F28 0.03434 0.00273 -0.00269
F29 -0.00058 -0.00074 0.00007
F30 -0.00143 -0.00163 0.00065
F31 0.00555 0.00277 0.00231
F32 -0.00320 0.00369 -0.00190
F33 0.00157 -0.00116 0.00051
F34 0.12753 0.09191 -0.14959
F35 0.02178 0.02068 -0.02171
F36 -0.00337 0.00165 -0.00157
Ti1 0.00172 0.00449 -0.00485
Ti2 0.00358 0.00406 -0.00816
Ti3 0.00362 -0.04961 0.00718
Ti4 -0.00646 -0.00159 -0.00375
Ti5 -0.43211 -0.07048 0.09334
Ti6 0.00008 -0.00196 0.00489
Co1 0.00288 0.02326 0.00904
Sb1 -0.00209 -0.01306 -0.00208
Yb1 0.06115 -0.01468 -0.02638
Au1 -0.00144 0.00031 0.00284

Ti5 moved by -0.01500 -0.00004 -0.00008
F1 0.00086 -0.00983 0.00200
F2 0.00099 0.00040 -0.00038
F3 0.00548 0.00094 0.00184
F4 0.00230 0.00647 0.00521
F5 0.00022 0.00146 0.00130
F6 -0.00181 0.00017 0.00225
F7 0.00482 -0.00091 0.00526
F8 -0.00191 -0.00076 -0.00712
F9 -0.00588 0.01539 0.00459
F10 0.01792 0.00653 -0.00708
F11 -0.01300 -0.00604 0.00690
F12 0.00159 -0.01595 -0.00519
F13 -0.00003 0.00181 -0.00118
F14 -0.04179 -0.02266 -0.03616
F15 0.00555 -0.00180 -0.00021
F16 0.00007 0.00167 0.00318
F17 -0.00219 -0.00321 0.00437
F18 -0.01034 -0.00031 0.00082
F19 -0.06409 -0.04368 -0.04902
F20 0.00391 -0.00385 -0.00091
F21 -0.00116 -0.00871 0.00825
F22 0.00063 -0.00047 -0.00089
F23 0.01458 -0.00078 -0.00661
F24 -0.00104 -0.00030 -0.00002
F25 -0.08043 0.07997 -0.00599
F26 -0.00772 -0.00157 -0.00820
F27 -0.00254 -0.00105 -0.00317
F28 -0.03319 0.00080 -0.00042
F29 -0.00115 -0.00217 0.00034
F30 -0.00067 -0.00127 0.00044
F31 -0.00442 -0.00346 -0.00292
F32 0.00390 -0.00015 0.00843
F33 -0.00029 0.00024 -0.00130
F34 -0.11974 -0.08890 0.14637
F35 -0.01977 -0.02358 0.01790
F36 -0.00461 0.00301 -0.00207
Ti1 0.00234 0.00769 -0.00484
Ti2 0.00245 -0.00589 -0.00157
Ti3 -0.00133 0.04786 -0.00776
Ti4 0.00112 -0.00444 -0.00161
Ti5 0.42576 0.07120 -0.08538
Ti6 0.00465 0.00516 -0.00146
Co1 -0.00535 -0.02253 -0.00614
Sb1 0.00019 0.00164 -0.00307
Yb1 -0.07239 0.02556 0.03000
Au1 -0.00239 -0.00371 0.00128

Ti5 moved by -0.00138 0.01494 -0.00001
F1 0.00422 -0.03035 0.01100
F2 0.00134 0.00071 0.00085
F3 0.00519 0.00799 -0.00852
F4 0.00236 0.00558 0.00390
F5 -0.00047 0.00030 0.00475
F6 0.00155 -0.00713 -0.00145
F7 -0.00328 0.00257 -0.00786
F8 -0.00194 0.00060 -0.00896
F9 -0.00627 0.02579 0.00889
F10 0.01733 0.00857 -0.00929
F11 -0.00480 -0.00352 -0.00672
F12 0.00248 -0.01844 -0.00898
F13 0.00300 0.00622 0.00388
F14 0.00844 0.03059 0.00973
F15 0.00775 -0.01689 -0.01145
F16 -0.00096 -0.00805 0.01429
F17 -0.00498 -0.00198 0.00958
F18 -0.01460 -0.00694 0.01204
F19 0.06619 0.10446 0.07072
F20 0.00329 -0.00814 -0.00381
F21 -0.00136 -0.00595 0.01074
F22 -0.00649 -0.01406 -0.00511
F23 0.00783 -0.01005 -0.00133
F24 -0.00149 -0.00123 0.00232
F25 -0.08012 0.13528 -0.01742
F26 -0.00116 -0.01234 -0.00342
F27 -0.00374 0.00555 -0.00604
F28 -0.03657 0.03588 -0.00253
F29 -0.00720 -0.01224 -0.00211
F30 0.00112 -0.00041 0.00348
F31 -0.00908 -0.01455 -0.00874
F32 0.00628 -0.00331 0.01717
F33 0.00110 -0.00214 0.00223
F34 0.09319 0.09143 -0.11381
F35 -0.00661 0.04268 0.00250
F36 -0.00052 -0.00281 -0.00225
Ti1 0.00187 0.00309 -0.02080
Ti2 0.00475 0.02255 -0.01592
Ti3 -0.00592 0.09576 -0.03643
Ti4 -0.00504 -0.01234 0.00154
Ti5 -0.03581 -0.47871 0.00209
Ti6 0.00324 0.04707 0.01244
Co1 0.00586 0.02582 0.02634
Sb1 -0.00228 -0.01485 0.01782
Yb1 -0.00742 -0.01558 0.06648
Au1 -0.00021 0.00355 -0.01178

Ti5 moved by 0.00138 -0.01494 0.00001
F1 -0.00416 0.02678 -0.01273
F2 0.00150 -0.00065 -0.00086
F3 -0.00200 -0.00758 0.00693
F4 0.00266 0.00687 0.00651
F5 -0.00058 0.00220 -0.00103
F6 -0.00529 0.00909 0.00577
F7 0.00485 -0.00116 0.01454
F8 -0.00145 -0.00061 -0.00440
F9 -0.00560 0.01331 0.00733
F10 0.01695 0.00552 -0.00487
F11 -0.01436 -0.00683 0.01135
F12 0.00128 -0.01366 -0.00209
F13 -0.00217 -0.00570 -0.00432
F14 -0.00472 -0.02922 -0.00696
F15 -0.00684 0.01204 0.00883
F16 0.00162 0.00765 -0.00483
F17 0.00104 -0.00472 -0.00097
F18 0.00457 0.00731 -0.01730
F19 -0.06416 -0.09783 -0.07264
F20 -0.00249 0.00486 0.00273
F21 -0.00163 -0.00718 0.00071
F22 0.00518 0.00917 0.00270
F23 0.00359 0.00879 0.00052
F24 -0.00136 -0.00018 -0.00001
F25 0.08891 -0.14223 0.01399
F26 0.00109 0.01180 0.00255
F27 0.00514 -0.00573 0.00592
F28 0.03439 -0.02865 -0.00156
F29 0.00542 0.00929 0.00254
F30 -0.00321 -0.00249 -0.00239
F31 0.00972 0.01353 0.00802
F32 -0.00551 0.00687 -0.01055
F33 0.00014 0.00118 -0.00307
F34 -0.08498 -0.08257 0.10595
F35 0.00713 -0.04618 -0.00278
F36 -0.00745 0.00745 -0.00142
Ti1 0.00221 0.00914 0.01111
Ti2 0.00127 -0.02430 0.00643
Ti3 0.00789 -0.09700 0.03541
Ti4 -0.00032 0.00615 -0.00660
Ti5 0.02335 0.47106 0.00374
Ti6 0.00149 -0.04365 -0.00921
Co1 -0.00816 -0.02489 -0.02319
Sb1 0.00034 0.00333 -0.02286
Yb1 -0.00165 0.02658 -0.06269
Au1 -0.00361 -0.00700 0.01581

Ti5 moved by -0.00214 -0.00603 0.01356
F1 -0.00067 0.00375 -0.00062
F2 -0.00262 0.01086 -0.01059
F3 0.00944 0.00098 -0.01488
F4 0.00078 0.00262 -0.00034
F5 -0.00112 0.00472 -0.00198
F6 -0.00089 -0.00017 -0.00075
F7 0.00244 -0.00412 0.00256
F8 -0.00314 -0.00123 -0.01374
F9 -0.00383 0.01097 -0.00217
F10 0.01865 0.00507 -0.01097
F11 -0.01032 -0.00892 0.00079
F12 0.00240 -0.01961 -0.00907
F13 0.00003 0.00318 -0.00650
F14 0.03060 0.00868 0.06507
F15 0.00098 -0.00775 0.00398
F16 0.00091 0.00663 0.00020
F17 0.00485 -0.00473 -0.00827
F18 -0.00497 0.00583 -0.00490
F19 0.01056 0.00531 0.03773
F20 0.00394 -0.00811 -0.00294
F21 -0.00209 0.00486 -0.01220
F22 0.00126 0.00084 -0.00058
F23 -0.00208 0.00131 0.00947
F24 0.00361 0.00236 -0.01268
F25 -0.00061 -0.02710 0.04507
F26 0.00718 0.00213 0.01178
F27 -0.00592 0.00110 -0.01450
F28 0.02057 -0.02543 0.02277
F29 -0.00151 -0.00166 -0.00110
F30 -0.00547 -0.00121 -0.00709
F31 -0.00333 -0.00633 0.00110
F32 0.00093 0.00762 0.00444
F33 0.00062 0.00447 -0.00471
F34 -0.20091 -0.15797 0.26976
F35 -0.02391 -0.05013 0.05914
F36 -0.00613 0.00510 -0.00272
Ti1 0.00259 -0.01198 0.03665
Ti2 0.00201 -0.02094 0.01076
Ti3 0.00704 -0.04414 -0.01760
Ti4 -0.00072 -0.00933 0.03818
Ti5 0.17725 0.21331 -0.50147
Ti6 0.00317 0.00864 0.00297
Co1 -0.00136 0.01444 -0.00832
Sb1 -0.00380 0.01510 0.02089
Yb1 -0.02107 0.07037 0.01000
Au1 -0.00529 -0.00943 0.01744

Ti5 moved by 0.00214 0.00603 -0.01356
F1 0.00070 -0.00720 -0.00121
F2 0.00545 -0.01080 0.01058
F3 -0.00624 -0.00054 0.01340
F4 0.00425 0.00986 0.01078
F5 0.00003 -0.00213 0.00574
F6 -0.00285 0.00215 0.00504
F7 -0.00077 0.00543 0.00430
F8 -0.00025 0.00121 0.00036
F9 -0.00799 0.02792 0.01820
F10 0.01565 0.00898 -0.00320
F11 -0.00895 -0.00151 0.00401
F12 0.00134 -0.01247 -0.00195
F13 0.00077 -0.00277 0.00609
F14 -0.02708 -0.00803 -0.06141
F15 -0.00006 0.00296 -0.00672
F16 -0.00026 -0.00702 0.00938
F17 -0.00876 -0.00198 0.01681
F18 -0.00494 -0.00544 -0.00056
F19 -0.01323 -0.00169 -0.04471
F20 -0.00319 0.00494 0.00183
F21 -0.00094 -0.01786 0.02344
F22 -0.00251 -0.00562 -0.00176
F23 0.01357 -0.00247 -0.01036
F24 -0.00649 -0.00376 0.01507
F25 -0.00047 0.03030 -0.04764
F26 -0.00733 -0.00250 -0.01274
F27 0.00734 -0.00125 0.01452
F28 -0.01893 0.02747 -0.02516
F29 -0.00027 -0.00129 0.00150
F30 0.00336 -0.00170 0.00815
F31 0.00399 0.00533 -0.00196
F32 -0.00023 -0.00408 0.00202
F33 0.00066 -0.00532 0.00389
F34 0.19326 0.15305 -0.26138
F35 0.03035 0.04892 -0.06758
F36 -0.00187 -0.00041 -0.00091
Ti1 0.00150 0.02403 -0.04613
Ti2 0.00399 0.01892 -0.02049
Ti3 -0.00492 0.04208 0.01739
Ti4 -0.00464 0.00316 -0.04351
Ti5 -0.16863 -0.20903 0.50051
Ti6 0.00167 -0.00533 0.00054
Co1 -0.00111 -0.01390 0.01101
Sb1 0.00185 -0.02623 -0.02605
Yb1 0.01176 -0.06044 -0.00577
Au1 0.00148 0.00610 -0.01326

Ti6 moved by 0.01500 0.00004 0.00008
F1 0.01525 0.01166 -0.00015
F2 0.00164 -0.00027 -0.00024
F3 0.00128 0.00136 0.00041
F4 0.00336 0.00738 0.00427
F5 -0.00004 0.00077 0.00157
F6 0.07496 -0.07512 -0.09153
F7 0.00055 0.00053 0.00359
F8 -0.00640 0.00082 -0.01063
F9 -0.00658 0.01961 0.00753
F10 0.01494 0.00608 -0.00328
F11 -0.00909 -0.00490 0.00141
F12 0.00082 -0.01618 -0.00535
F13 -0.00270 -0.00494 -0.00268
F14 0.00602 0.00401 0.00184
F15 0.03941 -0.02149 -0.05941
F16 0.00130 -0.00086 0.00493
F17 0.00332 -0.00361 -0.00233
F18 -0.01498 0.00045 0.00683
F19 -0.00112 0.00224 -0.00325
F20 0.04324 -0.05028 0.04111
F21 -0.00139 -0.00559 0.00501
F22 -0.00101 -0.00342 -0.00162
F23 0.00836 0.00087 -0.00202
F24 -0.00104 -0.00096 0.00067
F25 -0.00293 -0.00184 -0.00372
F26 -0.00179 0.00098 -0.00194
F27 0.00351 -0.00777 0.00576
F28 0.00037 0.00478 -0.00198
F29 0.07127 0.02660 0.00397
F30 -0.00093 -0.00030 0.00078
F31 0.08197 0.04279 0.01759
F32 0.00539 0.00383 0.00816
F33 0.00037 -0.00079 -0.00084
F34 0.00574 0.00422 -0.00561
F35 -0.00060 -0.00085 0.00100
F36 -0.00370 0.00185 -0.00204
Ti1 -0.00124 0.00501 -0.00273
Ti2 0.00247 0.00094 -0.00404
Ti3 0.00448 -0.03436 0.00194
Ti4 -0.00775 0.00123 -0.00320
Ti5 -0.00557 -0.00209 0.00600
Ti6 -0.40703 0.06972 0.06794
Co1 -0.00106 0.00069 0.00295
Sb1 0.00677 -0.00529 -0.00337
Yb1 0.06041 -0.00436 -0.00011
Au1 0.01980 0.02687 0.01688

Ti6 moved by -0.01500 -0.00004 -0.00008
F1 -0.01528 -0.01526 -0.00178
F2 0.00122 0.00028 0.00024
F3 0.00200 -0.00060 -0.00214
F4 0.00166 0.00510 0.00616
F5 -0.00103 0.00175 0.00217
F6 -0.07743 0.07342 0.09183
F7 0.00104 0.00083 0.00316
F8 0.00302 -0.00085 -0.00266
F9 -0.00527 0.01944 0.00864
F10 0.01938 0.00801 -0.01089
F11 -0.01013 -0.00550 0.00330
F12 0.00293 -0.01591 -0.00569
F13 0.00345 0.00523 0.00219
F14 -0.00123 -0.00267 0.00201
F15 -0.03970 0.01806 0.05962
F16 -0.00066 0.00042 0.00462
F17 -0.00724 -0.00309 0.01089
F18 0.00503 0.00001 -0.01219
F19 -0.00122 0.00152 -0.00321
F20 -0.04214 0.04870 -0.04331
F21 -0.00160 -0.00748 0.00640
F22 -0.00029 -0.00145 -0.00075
F23 0.00307 -0.00211 0.00120
F24 -0.00183 -0.00046 0.00170
F25 0.00269 0.00432 0.00110
F26 0.00172 -0.00141 0.00107
F27 -0.00190 0.00710 -0.00539
F28 0.00229 -0.00376 -0.00072
F29 -0.08019 -0.03552 -0.00532
F30 -0.00119 -0.00261 0.00027
F31 -0.07220 -0.03654 -0.01610
F32 -0.00468 -0.00026 -0.00161
F33 0.00089 -0.00014 0.00002
F34 0.00443 0.00295 -0.00460
F35 0.00165 -0.00273 -0.00273
F36 -0.00428 0.00281 -0.00160
Ti1 0.00533 0.00718 -0.00684
Ti2 0.00356 -0.00274 -0.00560
Ti3 -0.00234 0.03274 -0.00270
Ti4 0.00231 -0.00723 -0.00201
Ti5 -0.00097 -0.00377 0.00432
Ti6 0.41041 -0.06771 -0.06238
Co1 -0.00133 0.00021 -0.00003
Sb1 -0.00875 -0.00610 -0.00179
Yb1 -0.07127 0.01637 0.00412
Au1 -0.02384 -0.03053 -0.01292

Ti6 moved by -0.00138 0.01494 -0.00001
F1 -0.01009 0.00891 -0.01877
F2 0.00535 -0.01135 0.00520
F3 -0.00682 -0.01457 0.01023
F4 -0.00004 -0.00125 0.00793
F5 0.00180 -0.00227 -0.00048
F6 -0.10109 0.13115 0.12607
F7 0.00181 0.00035 0.00517
F8 0.00007 0.00765 -0.00785
F9 -0.00559 0.01963 0.00679
F10 0.01897 0.01097 -0.01015
F11 -0.01054 -0.00504 0.00411
F12 0.00143 -0.01101 -0.00150
F13 -0.00905 -0.02315 -0.00766
F14 -0.00940 -0.01671 -0.01356
F15 -0.03126 0.03452 0.03813
F16 -0.00008 0.00294 0.00231
F17 0.00515 -0.00848 -0.00934
F18 -0.00495 -0.00787 0.00158
F19 -0.00545 -0.01090 -0.01002
F20 -0.05356 0.12233 -0.08991
F21 -0.00148 -0.00457 0.00155
F22 0.00093 0.00076 0.00156
F23 -0.00253 -0.00651 0.01107
F24 -0.00478 -0.00432 0.00807
F25 0.00860 -0.01073 -0.01326
F26 0.00697 -0.00396 0.01214
F27 0.01054 -0.01739 0.01568
F28 0.00918 -0.03059 0.00506
F29 0.05133 0.05444 0.01368
F30 -0.00486 -0.00492 -0.00568
F31 0.06002 0.06092 0.01756
F32 0.00111 -0.00870 0.00768
F33 -0.00198 -0.00365 -0.00271
F34 0.00670 0.00223 -0.01013
F35 0.00655 -0.01747 -0.00792
F36 -0.00459 0.00317 -0.00041
Ti1 0.00078 0.02025 0.01423
Ti2 0.00262 -0.00281 -0.00716
Ti3 -0.00529 0.07786 -0.04704
Ti4 0.00373 0.04583 -0.02406
Ti5 -0.00678 0.04197 0.03232
Ti6 0.11088 -0.53448 -0.08859
Co1 -0.00156 0.00695 -0.00827
Sb1 -0.00420 -0.01847 -0.00461
Yb1 -0.03452 0.09000 0.01893
Au1 0.00603 0.03836 0.02208

Ti6 moved by 0.00138 -0.01494 0.00001
F1 0.01144 -0.01501 0.02023
F2 -0.00249 0.01135 -0.00517
F3 0.01007 0.01524 -0.01190
F4 0.00505 0.01369 0.00254
F5 -0.00288 0.00482 0.00425
F6 0.10322 -0.13245 -0.12945
F7 -0.00022 0.00102 0.00156
F8 -0.00344 -0.00764 -0.00552
F9 -0.00627 0.01940 0.00935
F10 0.01532 0.00311 -0.00404
F11 -0.00867 -0.00535 0.00056
F12 0.00232 -0.02106 -0.00954
F13 0.00983 0.02354 0.00721
F14 0.01415 0.01799 0.01728
F15 0.03063 -0.03907 -0.03906
F16 0.00072 -0.00341 0.00731
F17 -0.00907 0.00179 0.01794
F18 -0.00505 0.00830 -0.00696
F19 0.00310 0.01469 0.00356
F20 0.04928 -0.11777 0.08126
F21 -0.00150 -0.00851 0.00988
F22 -0.00225 -0.00564 -0.00392
F23 0.01401 0.00528 -0.01191
F24 0.00189 0.00289 -0.00563
F25 -0.00889 0.01333 0.01066
F26 -0.00706 0.00349 -0.01304
F27 -0.00902 0.01678 -0.01536
F28 -0.00654 0.03165 -0.00780
F29 -0.05651 -0.05860 -0.01403
F30 0.00277 0.00203 0.00679
F31 -0.05567 -0.06058 -0.01757
F32 -0.00044 0.01233 -0.00129
F33 0.00326 0.00273 0.00192
F34 0.00347 0.00495 -0.00008
F35 -0.00548 0.01392 0.00615
F36 -0.00338 0.00148 -0.00323
Ti1 0.00328 -0.00807 -0.02396
Ti2 0.00341 0.00102 -0.00264
Ti3 0.00766 -0.07965 0.04679
Ti4 -0.00904 -0.05175 0.01869
Ti5 0.00036 -0.04796 -0.02186
Ti6 -0.10559 0.53503 0.10188
Co1 -0.00083 -0.00605 0.01120
Sb1 0.00226 0.00704 -0.00039
Yb1 0.02279 -0.07861 -0.01457
Au1 -0.00992 -0.04170 -0.01805

Ti6 moved by -0.00214 -0.00603 0.01356
F1 0.01376 -0.01017 0.06280
F2 -0.00041 0.00465 -0.00319
F3 0.00175 0.00860 -0.00011
F4 0.00551 0.01537 0.00478
F5 0.00238 -0.00207 -0.00252
F6 -0.06103 0.05505 0.09203
F7 -0.00253 0.00376 -0.00612
F8 -0.00470 -0.00169 -0.01720
F9 -0.00489 0.01653 0.00288
F10 0.01994 0.00667 -0.01526
F11 -0.00552 -0.00198 -0.00612
F12 0.00217 -0.01386 -0.01126
F13 0.00480 0.01006 0.00411
F14 0.00545 0.00128 0.01034
F15 -0.04036 0.00868 0.08873
F16 0.00090 0.00132 -0.01034
F17 -0.00389 -0.00562 0.00614
F18 -0.01582 0.00600 0.00908
F19 -0.00125 0.00448 -0.00412
F20 0.03076 -0.08780 0.11051
F21 -0.00162 -0.00763 0.00366
F22 -0.00095 -0.00232 -0.00521
F23 0.01167 0.00683 -0.00957
F24 0.00216 0.00220 -0.00836
F25 -0.00051 0.00019 0.00376
F26 -0.00591 0.00466 -0.01016
F27 0.00011 0.00842 -0.00072
F28 -0.00334 0.01909 -0.00516
F29 -0.01948 -0.01584 0.01420
F30 -0.00256 -0.00373 -0.00149
F31 -0.01772 -0.01820 0.01667
F32 0.00442 0.01014 0.01474
F33 -0.00267 -0.00431 -0.00461
F34 0.00493 0.00321 -0.00579
F35 -0.00312 0.00380 0.00419
F36 -0.00523 0.00348 -0.00502
Ti1 0.00481 0.01287 0.00681
Ti2 0.00288 -0.00120 0.02428
Ti3 0.01431 -0.09014 0.01369
Ti4 -0.00851 -0.03551 0.00441
Ti5 0.00144 -0.01123 0.00018
Ti6 0.09481 0.12250 -0.34084
Co1 -0.00034 -0.00732 0.01892
Sb1 -0.00460 -0.00897 0.03618
Yb1 -0.00322 -0.00678 -0.05886
Au1 -0.00868 -0.00345 -0.02098

Ti6 moved by 0.00214 0.00603 -0.01356
F1 -0.01111 0.00184 -0.05902
F2 0.00326 -0.00464 0.00316
F3 0.00159 -0.00781 -0.00167
F4 -0.00050 -0.00296 0.00562
F5 -0.00340 0.00454 0.00621
F6 0.05887 -0.05567 -0.08858
F7 0.00410 -0.00240 0.01286
F8 0.00138 0.00173 0.00384
F9 -0.00697 0.02252 0.01327
F10 0.01432 0.00746 0.00109
F11 -0.01366 -0.00839 0.01080
F12 0.00157 -0.01823 0.00021
F13 -0.00403 -0.00969 -0.00460
F14 -0.00066 0.00013 -0.00643
F15 0.03947 -0.01164 -0.09031
F16 -0.00025 -0.00177 0.01968
F17 0.00003 -0.00111 0.00233
F18 0.00568 -0.00551 -0.01427
F19 -0.00107 -0.00063 -0.00231
F20 -0.03500 0.09291 -0.11659
F21 -0.00137 -0.00543 0.00773
F22 -0.00034 -0.00256 0.00281
F23 -0.00024 -0.00795 0.00872
F24 -0.00499 -0.00361 0.01063
F25 0.00022 0.00239 -0.00627
F26 0.00581 -0.00501 0.00928
F27 0.00139 -0.00897 0.00092
F28 0.00596 -0.01790 0.00245
F29 0.01854 0.01369 -0.01368
F30 0.00042 0.00081 0.00250
F31 0.01793 0.01677 -0.01691
F32 -0.00365 -0.00650 -0.00805
F33 0.00388 0.00332 0.00374
F34 0.00521 0.00394 -0.00438
F35 0.00413 -0.00728 -0.00586
F36 -0.00275 0.00118 0.00135
Ti1 -0.00073 -0.00060 -0.01622
Ti2 0.00315 -0.00055 -0.03361
Ti3 -0.01181 0.08723 -0.01443
Ti4 0.00313 0.02957 -0.00943
Ti5 -0.00790 0.00515 0.00996
Ti6 -0.08705 -0.12215 0.34286
Co1 -0.00206 0.00816 -0.01595
Sb1 0.00269 -0.00249 -0.04124
Yb1 -0.00800 0.01775 0.06278
Au1 0.00487 0.00042 0.02508

Co1 moved by 0.01500 0.00004 0.00008
F1 -0.00210 -0.00088 -0.00178
F2 0.00134 0.00035 -0.00051
F3 0.00197 0.00030 -0.00141
F4 0.00287 0.00656 0.00516
F5 -0.00004 -0.00022 0.00128
F6 -0.00178 0.00098 0.00174
F7 0.03578 -0.01624 0.00847
F8 -0.00316 -0.00079 -0.00557
F9 -0.01023 0.02085 0.00692
F10 0.01882 0.00859 -0.01059
F11 -0.00262 0.00192 -0.02232
F12 -0.00209 -0.01656 -0.00826
F13 0.00019 -0.00030 -0.00076
F14 0.00157 0.00016 0.00100
F15 0.00049 -0.00247 -0.00132
F16 -0.00077 -0.00130 0.00597
F17 -0.00134 -0.00353 0.00322
F18 -0.00516 0.00017 -0.00472
F19 0.00262 0.00433 -0.00279
F20 0.00033 -0.00147 -0.00073
F21 -0.00130 -0.00624 0.00561
F22 0.00576 0.01067 0.00741
F23 0.00887 0.00900 -0.01400
F24 -0.00128 -0.00091 -0.00061
F25 0.00016 0.00039 -0.00145
F26 0.02671 -0.01918 0.01055
F27 0.00050 0.00000 -0.00064
F28 -0.00219 -0.00059 -0.00209
F29 -0.00083 -0.00135 0.00020
F30 -0.00132 -0.00146 0.00003
F31 0.00030 -0.00051 -0.00056
F32 -0.00238 0.00090 0.00004
F33 -0.00036 -0.00145 -0.00111
F34 0.00387 0.00280 -0.00403
F35 0.00082 -0.00197 -0.00142
F36 -0.01231 0.00860 -0.00087
Ti1 0.00154 0.00638 -0.00283
Ti2 0.02147 0.01059 -0.00113
Ti3 0.04601 0.00358 0.01336
Ti4 -0.00356 -0.00319 0.00013
Ti5 0.00106 0.00465 0.00908
Ti6 0.00254 0.00122 0.00255
Co1 -0.16289 -0.02068 -0.01238
Sb1 0.03918 -0.00558 0.01450
Yb1 -0.00473 0.00559 0.00306
Au1 -0.00228 -0.00171 0.00365

Co1 moved by -0.01500 -0.00004 -0.00008
F1 0.00214 -0.00259 -0.00003
F2 0.00151 -0.00033 0.00052
F3 0.00118 0.00006 -0.00007
F4 0.00215 0.00591 0.00528
F5 -0.00103 0.00275 0.00248
F6 -0.00199 0.00103 0.00259
F7 -0.03044 0.01551 0.00021
F8 -0.00025 0.00078 -0.00778
F9 -0.00165 0.01818 0.00921
F10 0.01548 0.00551 -0.00362
F11 -0.01719 -0.01301 0.02873
F12 0.00579 -0.01550 -0.00283
F13 0.00061 0.00075 0.00030
F14 0.00283 0.00138 0.00252
F15 0.00040 -0.00227 -0.00137
F16 0.00142 0.00084 0.00358
F17 -0.00259 -0.00317 0.00536
F18 -0.00482 0.00029 -0.00065
F19 -0.00488 -0.00058 -0.00369
F20 0.00041 -0.00170 -0.00035
F21 -0.00168 -0.00684 0.00582
F22 -0.00696 -0.01472 -0.00939
F23 0.00331 -0.00975 0.01157
F24 -0.00159 -0.00052 0.00300
F25 -0.00073 0.00206 -0.00075
F26 -0.02972 0.02039 -0.01422
F27 0.00095 -0.00022 0.00060
F28 0.00479 0.00179 -0.00057
F29 -0.00091 -0.00155 0.00023
F30 -0.00078 -0.00143 0.00105
F31 0.00038 -0.00045 -0.00025
F32 0.00311 0.00269 0.00652
F33 0.00164 0.00054 0.00032
F34 0.00625 0.00437 -0.00613
F35 0.00018 -0.00141 0.00015
F36 0.00442 -0.00409 -0.00282
Ti1 0.00253 0.00578 -0.00684
Ti2 -0.01566 -0.01232 -0.00853
Ti3 -0.04400 -0.00546 -0.01434
Ti4 -0.00177 -0.00288 -0.00537
Ti5 -0.00728 -0.01060 0.00127
Ti6 0.00226 0.00199 0.00081
Co1 0.15932 0.02155 0.01553
Sb1 -0.04081 -0.00599 -0.01916
Yb1 -0.00471 0.00497 0.00069
Au1 -0.00156 -0.00173 0.00049

Co1 moved by -0.00138 0.01494 -0.00001
F1 0.00092 -0.00381 0.00261
F2 0.00118 -0.00077 -0.00139
F3 0.00388 0.00145 -0.00446
F4 0.00262 0.00732 0.00364
F5 0.00602 -0.00875 -0.00360
F6 -0.00208 0.00041 0.00341
F7 -0.02033 0.01759 -0.00021
F8 -0.00127 -0.00051 -0.00331
F9 -0.00567 0.01608 0.01097
F10 0.01727 0.00601 -0.00312
F11 0.00149 0.00477 -0.01523
F12 0.00011 -0.00873 -0.00188
F13 0.00038 0.00028 -0.00126
F14 -0.00401 -0.00240 -0.00524
F15 0.00107 -0.00516 -0.00044
F16 -0.00114 -0.00561 0.00979
F17 -0.00183 -0.00472 0.00406
F18 -0.00777 0.00186 0.00091
F19 -0.00968 0.01687 -0.00883
F20 0.00146 -0.00320 -0.00004
F21 -0.00164 -0.01472 0.01170
F22 0.00729 0.03212 0.01334
F23 0.01078 0.01091 -0.00875
F24 0.00140 -0.00020 -0.00899
F25 0.00316 -0.00471 -0.00441
F26 -0.01479 0.02122 -0.00765
F27 -0.00133 0.00152 -0.00290
F28 -0.00325 0.01551 -0.00688
F29 -0.00149 -0.00280 0.00082
F30 -0.00189 -0.00332 -0.00013
F31 -0.00106 -0.00271 -0.00053
F32 0.00239 0.00497 0.00800
F33 -0.00654 -0.01132 -0.00623
F34 0.00245 -0.00074 -0.00372
F35 0.00290 -0.00308 -0.00732
F36 0.00021 -0.00279 -0.00537
Ti1 0.00340 0.02570 -0.00301
Ti2 0.01771 0.04304 0.01011
Ti3 -0.00157 -0.02557 -0.02114
Ti4 -0.00530 -0.00702 0.00960
Ti5 0.01890 0.02370 0.03605
Ti6 0.00265 0.00811 -0.00402
Co1 -0.00813 -0.14142 0.03795
Sb1 -0.00187 -0.00555 -0.03275
Yb1 -0.00529 0.01073 0.00993
Au1 -0.00164 -0.00057 -0.00004

Co1 moved by 0.00138 -0.01494 0.00001
F1 -0.00089 0.00040 -0.00445
F2 0.00166 0.00081 0.00137
F3 -0.00073 -0.00109 0.00298
F4 0.00241 0.00517 0.00680
F5 -0.00707 0.01124 0.00731
F6 -0.00169 0.00162 0.00093
F7 0.02317 -0.01643 0.00762
F8 -0.00212 0.00048 -0.01002
F9 -0.00616 0.02286 0.00516
F10 0.01700 0.00804 -0.01104
F11 -0.02091 -0.01485 0.02005
F12 0.00360 -0.02329 -0.00912
F13 0.00042 0.00015 0.00078
F14 0.00844 0.00394 0.00880
F15 -0.00020 0.00046 -0.00222
F16 0.00176 0.00515 -0.00023
F17 -0.00207 -0.00200 0.00447
F18 -0.00217 -0.00140 -0.00636
F19 0.00671 -0.01628 0.00079
F20 -0.00073 0.00005 -0.00104
F21 -0.00135 0.00170 -0.00033
F22 -0.00650 -0.03327 -0.01367
F23 0.00075 -0.01238 0.00790
F24 -0.00426 -0.00121 0.01131
F25 -0.00373 0.00717 0.00223
F26 0.01386 -0.02176 0.00599
F27 0.00277 -0.00173 0.00287
F28 0.00592 -0.01449 0.00421
F29 -0.00024 -0.00009 -0.00039
F30 -0.00023 0.00041 0.00118
F31 0.00176 0.00177 -0.00026
F32 -0.00168 -0.00140 -0.00152
F33 0.00780 0.01038 0.00540
F34 0.00769 0.00791 -0.00643
F35 -0.00190 -0.00029 0.00610
F36 -0.00806 0.00738 0.00169
Ti1 0.00067 -0.01350 -0.00651
Ti2 -0.01163 -0.04461 -0.01963
Ti3 0.00371 0.02369 0.02081
Ti4 -0.00003 0.00091 -0.01479
Ti5 -0.02548 -0.02983 -0.02604
Ti6 0.00216 -0.00500 0.00735
Co1 0.00395 0.14191 -0.03550
Sb1 0.00006 -0.00563 0.02750
Yb1 -0.00415 -0.00023 -0.00623
Au1 -0.00220 -0.00285 0.00422

Co1 moved by -0.00214 -0.00603 0.01356
F1 -0.00118 0.01007 -0.00950
F2 0.00143 0.00006 -0.00112
F3 0.00353 -0.00010 -0.00435
F4 -0.00005 -0.00067 -0.00036
F5 -0.00145 0.00282 0.00325
F6 -0.00095 0.00147 -0.00182
F7 0.02522 -0.01228 0.02008
F8 -0.00217 0.00369 -0.01548
F9 -0.00450 0.02881 0.00775
F10 0.01590 0.01044 -0.01158
F11 -0.03667 -0.02604 0.06838
F12 0.00516 -0.02158 -0.01228
F13 -0.00213 -0.00536 -0.00380
F14 0.00213 -0.00058 0.00160
F15 0.00033 -0.00062 -0.00301
F16 0.00021 0.00013 0.01089
F17 0.00071 -0.00295 -0.00091
F18 0.00402 0.00049 -0.01562
F19 -0.00027 -0.00161 0.00740
F20 -0.00116 0.00117 -0.00405
F21 -0.00145 -0.00145 0.00331
F22 -0.00114 -0.00811 0.00658
F23 -0.00375 -0.01915 0.03574
F24 -0.00132 -0.00203 0.00199
F25 0.00015 0.00074 -0.00075
F26 0.02619 -0.02013 0.02288
F27 -0.00052 -0.00019 -0.00335
F28 0.00618 -0.01449 0.00084
F29 -0.00038 0.00076 -0.00208
F30 -0.00145 -0.00031 -0.00128
F31 0.00129 0.00131 -0.00178
F32 -0.00328 -0.00107 -0.00809
F33 0.00176 0.00109 0.00076
F34 0.00311 0.00218 -0.00112
F35 0.00035 -0.00445 -0.00050
F36 -0.00129 -0.00119 0.00135
Ti1 0.00083 -0.00252 0.00045
Ti2 -0.00108 -0.00126 -0.01917
Ti3 -0.02075 0.00794 0.04730
Ti4 0.00029 0.00928 0.01043
Ti5 -0.00602 0.00804 -0.00628
Ti6 0.00358 -0.00967 0.01760
Co1 0.01971 0.09406 -0.19760
Sb1 -0.02171 -0.02938 0.03315
Yb1 -0.00448 0.00526 0.00780
Au1 -0.00284 -0.00262 0.01642

Co1 moved by 0.00214 0.00603 -0.01356
F1 0.00120 -0.01354 0.00769
F2 0.00143 -0.00005 0.00115
F3 -0.00038 0.00046 0.00286
F4 0.00505 0.01306 0.01076
F5 0.00033 -0.00021 0.00055
F6 -0.00280 0.00054 0.00613
F7 -0.02268 0.01342 -0.01322
F8 -0.00121 -0.00370 0.00213
F9 -0.00731 0.01024 0.00842
F10 0.01832 0.00366 -0.00261
F11 0.01337 0.01349 -0.05766
F12 -0.00140 -0.01052 0.00123
F13 0.00294 0.00581 0.00335
F14 0.00223 0.00209 0.00187
F15 0.00056 -0.00413 0.00031
F16 0.00043 -0.00057 -0.00139
F17 -0.00465 -0.00373 0.00951
F18 -0.01399 -0.00002 0.01028
F19 -0.00220 0.00541 -0.01391
F20 0.00191 -0.00434 0.00296
F21 -0.00153 -0.01159 0.00812
F22 -0.00018 0.00311 -0.00903
F23 0.01839 0.01921 -0.04109
F24 -0.00158 0.00060 0.00047
F25 -0.00070 0.00169 -0.00147
F26 -0.02826 0.02034 -0.02486
F27 0.00196 -0.00003 0.00331
F28 -0.00362 0.01574 -0.00360
F29 -0.00137 -0.00367 0.00250
F30 -0.00063 -0.00257 0.00239
F31 -0.00062 -0.00229 0.00096
F32 0.00398 0.00466 0.01461
F33 -0.00043 -0.00194 -0.00151
F34 0.00701 0.00497 -0.00903
F35 0.00067 0.00110 -0.00081
F36 -0.00668 0.00585 -0.00495
Ti1 0.00324 0.01457 -0.01022
Ti2 0.00696 -0.00083 0.00943
Ti3 0.02325 -0.00998 -0.04804
Ti4 -0.00558 -0.01527 -0.01568
Ti5 -0.00022 -0.01389 0.01679
Ti6 0.00122 0.01293 -0.01421
Co1 -0.01990 -0.09238 0.20008
Sb1 0.01948 0.01780 -0.03816
Yb1 -0.00495 0.00534 -0.00399
Au1 -0.00099 -0.00084 -0.01233

Sb1 moved by 0.01500 0.00004 0.00008
F1 0.00009 -0.00224 -0.00031
F2 0.00128 -0.00082 0.00053
F3 0.00140 0.00001 -0.00043
F4 0.00049 0.00458 0.00370
F5 0.00050 0.00005 0.00095
F6 -0.00358 0.00200 0.00727
F7 0.04199 -0.01117 0.05501
F8 0.09248 -0.03757 0.12756
F9 0.03599 -0.05342 -0.02593
F10 0.28388 0.09073 -0.10177
F11 0.11790 0.04372 -0.04555
F12 0.03446 -0.06606 -0.02208
F13 0.00040 0.00028 0.00002
F14 0.00275 0.00101 0.00248
F15 -0.00006 -0.00202 -0.00101
F16 0.00049 -0.00024 0.00476
F17 -0.00575 -0.00147 0.00627
F18 -0.00498 0.00029 -0.00245
F19 -0.00297 0.00468 0.00079
F20 -0.00199 -0.00108 -0.00200
F21 -0.00378 -0.01213 0.00540
F22 -0.00324 -0.00172 -0.00217
F23 0.00624 0.00037 -0.00232
F24 -0.00194 -0.00018 0.00105
F25 -0.00067 0.00166 -0.00086
F26 0.00395 -0.00123 0.00427
F27 0.00045 0.00071 0.00083
F28 0.00219 0.00040 -0.00168
F29 -0.00256 -0.00152 -0.00144
F30 -0.00052 -0.00527 -0.00005
F31 0.00050 -0.00022 -0.00001
F32 0.00061 0.00195 0.00389
F33 -0.00075 -0.00126 -0.00110
F34 0.00520 0.00366 -0.00400
F35 0.00022 -0.00155 0.00011
F36 -0.00066 -0.00053 -0.00221
Ti1 0.01172 0.01695 -0.00570
Ti2 -0.00089 -0.00075 -0.00296
Ti3 -0.00273 -0.00187 -0.00166
Ti4 0.00050 -0.00357 -0.00332
Ti5 -0.00438 -0.00435 0.00144
Ti6 0.01017 -0.00099 -0.00202
Co1 0.03906 0.00309 -0.01380
Sb1 -0.64479 0.03590 0.01685
Yb1 -0.00549 0.00565 0.00124
Au1 -0.00315 -0.00450 0.00245

Sb1 moved by -0.01500 -0.00004 -0.00008
F1 -0.00006 -0.00124 -0.00151
F2 0.00157 0.00084 -0.00052
F3 0.00175 0.00035 -0.00107
F4 0.00448 0.00773 0.00665
F5 -0.00160 0.00251 0.00283
F6 -0.00018 0.00002 -0.00300
F7 -0.04084 0.01330 -0.05084
F8 -0.09554 0.03608 -0.13577
F9 -0.04927 0.09304 0.04233
F10 -0.27165 -0.08555 0.09746
F11 -0.12579 -0.04839 0.04336
F12 -0.02964 0.03231 0.01047
F13 0.00039 0.00014 -0.00050
F14 0.00167 0.00053 0.00106
F15 0.00095 -0.00271 -0.00169
F16 0.00014 -0.00022 0.00481
F17 0.00185 -0.00523 0.00228
F18 -0.00503 0.00016 -0.00294
F19 0.00062 -0.00089 -0.00718
F20 0.00274 -0.00207 0.00089
F21 0.00082 -0.00076 0.00598
F22 0.00192 -0.00312 -0.00019
F23 0.00525 -0.00159 0.00142
F24 -0.00097 -0.00123 0.00136
F25 0.00011 0.00080 -0.00134
F26 -0.00405 0.00080 -0.00518
F27 0.00096 -0.00091 -0.00086
F28 0.00044 0.00075 -0.00105
F29 0.00083 -0.00139 0.00189
F30 -0.00164 0.00238 0.00111
F31 0.00018 -0.00074 -0.00079
F32 0.00014 0.00164 0.00267
F33 0.00205 0.00035 0.00031
F34 0.00497 0.00351 -0.00620
F35 0.00078 -0.00183 -0.00137
F36 -0.00731 0.00520 -0.00144
Ti1 -0.00764 -0.00499 -0.00387
Ti2 0.00695 -0.00111 -0.00674
Ti3 0.00493 -0.00009 0.00106
Ti4 -0.00570 -0.00239 -0.00185
Ti5 -0.00210 -0.00166 0.00885
Ti6 -0.00540 0.00416 0.00545
Co1 -0.04124 -0.00208 0.01649
Sb1 0.65387 -0.04244 -0.02694
Yb1 -0.00397 0.00491 0.00249
Au1 -0.00070 0.00111 0.00168

Sb1 moved by -0.00138 0.01494 -0.00001
F1 0.00053 -0.00382 0.00173
F2 0.00602 -0.01660 0.00728
F3 0.00437 -0.00057 -0.00590
F4 -0.00201 -0.00983 -0.00578
F5 0.00895 -0.01391 -0.00397
F6 -0.00476 0.00491 0.00809
F7 -0.02256 0.04280 -0.03774
F8 -0.04860 0.05587 -0.08282
F9 -0.08050 0.31691 0.13094
F10 0.08209 0.06624 -0.03224
F11 0.03325 0.04434 -0.01745
F12 -0.05573 0.32910 0.10278
F13 -0.00436 -0.01234 -0.00386
F14 0.00023 0.00025 -0.00184
F15 -0.00065 -0.00087 -0.00048
F16 0.00017 -0.00482 0.00937
F17 -0.00332 -0.00864 0.01186
F18 -0.00819 -0.00006 0.00145
F19 0.00229 0.01052 -0.00051
F20 -0.00069 0.00443 -0.00191
F21 -0.00188 -0.02048 0.01154
F22 -0.00363 -0.01450 0.00148
F23 0.00190 -0.00088 0.00531
F24 -0.00011 -0.00902 0.00218
F25 0.00088 0.00058 -0.00368
F26 0.00288 0.00011 0.00779
F27 0.00093 -0.00290 -0.00709
F28 -0.00016 0.00461 -0.00154
F29 0.00111 0.00052 0.00298
F30 -0.00848 -0.01150 0.00109
F31 0.00247 0.00246 -0.00075
F32 0.00196 0.00210 0.00721
F33 -0.00913 -0.01819 -0.00672
F34 0.01025 0.00640 -0.01584
F35 0.00238 -0.00183 -0.00450
F36 0.00304 -0.01124 0.00194
Ti1 0.01011 0.06042 -0.00867
Ti2 -0.00279 0.05101 -0.01199
Ti3 0.00358 -0.00351 -0.01632
Ti4 -0.00672 0.03922 0.01750
Ti5 -0.01046 -0.01256 0.02274
Ti6 0.00218 -0.01088 -0.00721
Co1 -0.00456 0.00007 -0.02295
Sb1 0.09941 -0.86283 -0.05557
Yb1 -0.00289 0.00183 0.01447
Au1 0.00124 0.00708 -0.01235

Sb1 moved by 0.00138 -0.01494 0.00001
F1 -0.00049 0.00034 -0.00353
F2 -0.00319 0.01668 -0.00732
F3 -0.00119 0.00096 0.00435
F4 0.00699 0.02222 0.01612
F5 -0.01003 0.01648 0.00775
F6 0.00098 -0.00292 -0.00372
F7 0.02386 -0.04185 0.04383
F8 0.04542 -0.05468 0.07011
F9 0.07576 -0.30098 -0.12770
F10 -0.04751 -0.05084 0.01793
F11 -0.05173 -0.05514 0.02169
F12 0.05432 -0.33435 -0.10285
F13 0.00515 0.01275 0.00335
F14 0.00417 0.00128 0.00535
F15 0.00152 -0.00385 -0.00219
F16 0.00047 0.00436 0.00026
F17 -0.00062 0.00197 -0.00338
F18 -0.00179 0.00052 -0.00686
F19 -0.00469 -0.00687 -0.00602
F20 0.00143 -0.00755 0.00086
F21 -0.00106 0.00742 -0.00008
F22 0.00242 0.00975 -0.00374
F23 0.00961 -0.00030 -0.00622
F24 -0.00273 0.00761 0.00014
F25 -0.00144 0.00186 0.00148
F26 -0.00301 -0.00050 -0.00875
F27 0.00049 0.00271 0.00700
F28 0.00279 -0.00345 -0.00121
F29 -0.00287 -0.00349 -0.00254
F30 0.00657 0.00877 -0.00002
F31 -0.00177 -0.00339 -0.00004
F32 -0.00123 0.00149 -0.00069
F33 0.01042 0.01730 0.00594
F34 -0.00014 0.00074 0.00575
F35 -0.00138 -0.00154 0.00321
F36 -0.01096 0.01576 -0.00550
Ti1 -0.00622 -0.04841 -0.00107
Ti2 0.00868 -0.05272 0.00215
Ti3 -0.00139 0.00154 0.01579
Ti4 0.00141 -0.04527 -0.02248
Ti5 0.00411 0.00674 -0.01243
Ti6 0.00264 0.01406 0.01040
Co1 0.00218 0.00042 0.02607
Sb1 -0.10426 0.84617 0.05287
Yb1 -0.00654 0.00863 -0.01068
Au1 -0.00507 -0.01042 0.01664

Sb1 moved by -0.00214 -0.00603 0.01356
F1 -0.00252 0.01140 -0.01202
F2 0.00117 0.00295 0.00083
F3 0.00129 -0.00097 -0.00125
F4 0.00288 0.00609 0.00921
F5 -0.00729 0.01073 0.00865
F6 0.00416 -0.00152 -0.01119
F7 0.04529 -0.03880 0.14864
F8 0.12584 -0.07534 0.25266
F9 -0.01475 0.02706 0.04705
F10 -0.15303 -0.06306 0.08766
F11 -0.10938 -0.05923 0.07712
F12 0.00329 -0.05452 0.01768
F13 0.00184 0.00389 0.00037
F14 -0.00371 -0.00421 -0.00583
F15 0.00441 -0.00673 -0.00873
F16 0.00061 0.00246 0.00235
F17 -0.00562 0.00488 0.00951
F18 0.00280 0.00231 -0.01411
F19 -0.00860 -0.01450 -0.01804
F20 -0.00019 -0.00555 -0.00891
F21 -0.00093 -0.00844 0.01529
F22 0.00678 0.01827 0.00325
F23 0.01483 0.00328 -0.01493
F24 -0.00415 -0.00078 0.00945
F25 0.00361 -0.00382 -0.00609
F26 -0.00717 0.00291 -0.01805
F27 0.00204 -0.00339 0.00104
F28 0.00180 0.00206 -0.00719
F29 -0.00064 0.00219 -0.00484
F30 0.00635 0.00748 0.00781
F31 -0.00278 -0.00511 -0.00545
F32 -0.00353 0.00181 -0.00742
F33 0.00802 0.00938 0.00666
F34 0.00569 0.00118 -0.00582
F35 0.00380 -0.00496 -0.00736
F36 -0.00958 0.01199 -0.00032
Ti1 -0.00531 -0.01816 -0.03736
Ti2 0.00365 -0.03546 -0.01664
Ti3 -0.00435 -0.01360 0.04363
Ti4 -0.00206 -0.00250 -0.01211
Ti5 0.00019 0.01961 0.03049
Ti6 0.00013 0.00517 0.04366
Co1 0.00815 -0.02589 0.04062
Sb1 0.09634 0.28473 -0.67494
Yb1 -0.00590 0.02294 0.01819
Au1 -0.00345 -0.01824 0.01685

Sb1 moved by 0.00214 0.00603 -0.01356
F1 0.00256 -0.01487 0.01020
F2 0.00167 -0.00291 -0.00081
F3 0.00182 0.00132 -0.00018
F4 0.00217 0.00647 0.00129
F5 0.00624 -0.00823 -0.00491
F6 -0.00780 0.00351 0.01535
F7 -0.05047 0.04314 -0.15367
F8 -0.11791 0.07133 -0.24960
F9 0.00226 0.01417 -0.02960
F10 0.17894 0.07531 -0.10111
F11 0.09771 0.05164 -0.07506
F12 0.00082 0.02000 -0.02918
F13 -0.00101 -0.00336 -0.00079
F14 0.00813 0.00575 0.00937
F15 -0.00350 0.00197 0.00603
F16 0.00003 -0.00292 0.00718
F17 0.00164 -0.01152 -0.00085
F18 -0.01281 -0.00185 0.00875
F19 0.00624 0.01835 0.01165
F20 0.00093 0.00234 0.00783
F21 -0.00205 -0.00474 -0.00381
F22 -0.00808 -0.02320 -0.00565
F23 -0.00336 -0.00451 0.01410
F24 0.00127 -0.00060 -0.00710
F25 -0.00418 0.00628 0.00389
F26 0.00707 -0.00337 0.01723
F27 -0.00058 0.00316 -0.00099
F28 0.00081 -0.00087 0.00450
F29 -0.00110 -0.00508 0.00528
F30 -0.00835 -0.01027 -0.00662
F31 0.00346 0.00411 0.00463
F32 0.00427 0.00180 0.01399
F33 -0.00677 -0.01036 -0.00748
F34 0.00447 0.00602 -0.00440
F35 -0.00279 0.00160 0.00610
F36 0.00166 -0.00744 -0.00335
Ti1 0.00930 0.03047 0.02743
Ti2 0.00233 0.03380 0.00711
Ti3 0.00654 0.01162 -0.04439
Ti4 -0.00330 -0.00378 0.00667
Ti5 -0.00661 -0.02572 -0.02020
Ti6 0.00453 -0.00183 -0.04017
Co1 -0.01043 0.02681 -0.03768
Sb1 -0.10181 -0.29596 0.66636
Yb1 -0.00355 -0.01229 -0.01451
Au1 -0.00037 0.01473 -0.01276

Yb1 moved by 0.01500 0.00004 0.00008
F1 -0.00256 -0.00036 -0.00239
F2 -0.00068 0.00097 0.00098
F3 0.00415 0.01292 -0.00082
F4 -0.00073 0.00488 0.00572
F5 -0.00057 0.00128 0.00190
F6 -0.00628 0.00235 0.00357
F7 0.00072 0.00061 0.00319
F8 -0.00070 -0.00008 -0.00564
F9 -0.00595 0.01965 0.00831
F10 0.01695 0.00679 -0.00681
F11 -0.00943 -0.00527 0.00238
F12 0.00226 -0.01728 -0.00652
F13 -0.00092 0.00299 -0.00048
F14 0.02019 0.00733 0.00699
F15 0.00332 0.00034 0.01028
F16 0.00000 -0.00007 0.00383
F17 -0.00212 -0.00315 0.00460
F18 -0.00568 0.00096 -0.00258
F19 -0.00333 0.00011 -0.00259
F20 0.00397 0.00227 -0.02112
F21 -0.00150 -0.00674 0.00624
F22 -0.00069 -0.00245 -0.00134
F23 0.00603 -0.00034 -0.00063
F24 -0.00263 -0.00048 0.00072
F25 -0.00235 0.01001 -0.00218
F26 -0.00043 -0.00028 -0.00087
F27 -0.00169 0.01108 -0.00256
F28 -0.00088 -0.00165 -0.00250
F29 -0.00061 0.00083 0.00079
F30 -0.00101 -0.00131 0.00063
F31 -0.00266 0.00506 -0.00431
F32 0.00048 0.00157 0.00295
F33 0.00059 -0.00053 -0.00042
F34 -0.00006 0.00116 -0.00556
F35 0.00781 -0.02444 0.00453
F36 -0.00404 0.00239 -0.00197
Ti1 0.00206 0.00623 -0.00594
Ti2 0.00312 -0.00103 -0.00300
Ti3 0.00225 -0.00114 -0.00001
Ti4 0.04681 -0.01512 -0.00644
Ti5 0.06306 0.00068 -0.00057
Ti6 0.06729 -0.02033 0.00542
Co1 -0.00121 -0.00010 0.00151
Sb1 -0.00172 -0.00389 -0.00307
Yb1 -0.18728 0.00780 0.01389
Au1 -0.00327 -0.00422 0.00195

Yb1 moved by -0.01500 -0.00004 -0.00008
F1 0.00258 -0.00303 0.00055
F2 0.00349 -0.00094 -0.00095
F3 -0.00023 -0.01195 -0.00061
F4 0.00575 0.00755 0.00471
F5 -0.00050 0.00125 0.00187
F6 0.00253 -0.00029 0.00078
F7 0.00088 0.00076 0.00359
F8 -0.00269 0.00008 -0.00771
F9 -0.00591 0.01941 0.00787
F10 0.01734 0.00729 -0.00733
F11 -0.00978 -0.00512 0.00233
F12 0.00148 -0.01482 -0.00451
F13 0.00175 -0.00256 0.00003
F14 -0.01268 -0.00468 -0.00187
F15 -0.00233 -0.00462 -0.01308
F16 0.00064 -0.00038 0.00572
F17 -0.00181 -0.00355 0.00399
F18 -0.00434 -0.00048 -0.00281
F19 0.00097 0.00368 -0.00380
F20 -0.00268 -0.00600 0.01908
F21 -0.00149 -0.00636 0.00522
F22 -0.00061 -0.00241 -0.00102
F23 0.00545 -0.00087 -0.00023
F24 -0.00024 -0.00094 0.00167
F25 0.00097 -0.00716 0.00116
F26 0.00032 -0.00014 -0.00005
F27 0.00108 -0.01064 0.00030
F28 0.00343 0.00285 -0.00026
F29 -0.00113 -0.00371 -0.00034
F30 -0.00108 -0.00158 0.00047
F31 0.00092 -0.00856 0.00383
F32 0.00027 0.00204 0.00362
F33 0.00068 -0.00040 -0.00038
F34 0.01007 0.00597 -0.00461
F35 -0.00780 0.02295 -0.00481
F36 -0.00394 0.00227 -0.00167
Ti1 0.00201 0.00596 -0.00378
Ti2 0.00291 -0.00076 -0.00667
Ti3 -0.00002 -0.00096 -0.00063
Ti4 -0.05216 0.00915 0.00090
Ti5 -0.06845 -0.00626 0.01137
Ti6 -0.06270 0.02287 -0.00227
Co1 -0.00119 0.00093 0.00139
Sb1 -0.00020 -0.00751 -0.00212
Yb1 0.17906 0.00090 -0.01104
Au1 -0.00056 0.00076 0.00219

Yb1 moved by -0.00138 0.01494 -0.00001
F1 0.00480 -0.02824 0.01202
F2 0.00357 -0.00752 0.00693
F3 0.00419 0.03179 -0.00615
F4 0.00522 0.01525 0.01081
F5 -0.00087 0.00099 0.00335
F6 0.00644 -0.01515 -0.00866
F7 0.00004 0.00092 0.00054
F8 -0.00349 0.00011 -0.01474
F9 -0.00551 0.01756 0.00482
F10 0.01792 0.00746 -0.01067
F11 -0.00828 -0.00426 -0.00043
F12 0.00119 -0.01274 -0.00680
F13 -0.00366 -0.01194 -0.00016
F14 0.01941 0.01838 0.00811
F15 0.00005 0.01502 -0.02110
F16 0.00030 -0.00151 0.01205
F17 0.00029 -0.00616 0.00080
F18 -0.00592 -0.00556 0.00009
F19 -0.00264 -0.00468 -0.01165
F20 -0.00822 0.01405 0.01230
F21 -0.00153 -0.00650 0.00476
F22 -0.00086 -0.00276 -0.00019
F23 0.00467 -0.00471 0.00114
F24 -0.00612 -0.00264 0.01250
F25 -0.00807 0.02693 -0.00238
F26 0.00045 -0.00373 0.00064
F27 -0.00479 0.01315 -0.00435
F28 0.00423 -0.01372 -0.00151
F29 -0.01462 -0.02488 -0.00733
F30 -0.00216 -0.00369 -0.00069
F31 0.01679 0.02648 -0.00105
F32 -0.00081 -0.00575 0.00195
F33 0.00081 -0.00057 0.00063
F34 0.01136 0.01151 -0.01475
F35 -0.01582 0.07086 -0.00232
F36 -0.00353 0.00210 -0.00064
Ti1 0.00160 0.01449 -0.00416
Ti2 0.00338 0.00051 -0.01968
Ti3 0.00209 0.04175 -0.00584
Ti4 0.01146 -0.00188 -0.04614
Ti5 -0.02915 -0.02672 0.06440
Ti6 -0.01351 0.08632 0.02240
Co1 -0.00092 0.00591 0.00391
Sb1 -0.00062 -0.00920 0.01539
Yb1 0.01868 -0.24157 -0.01449
Au1 0.00224 0.02450 0.00639

Yb1 moved by 0.00138 -0.01494 0.00001
F1 -0.00478 0.02486 -0.01386
F2 -0.00078 0.00763 -0.00693
F3 0.00007 -0.03057 0.00354
F4 -0.00021 -0.00281 -0.00038
F5 -0.00021 0.00155 0.00042
F6 -0.01022 0.01719 0.01303
F7 0.00157 0.00048 0.00620
F8 0.00011 -0.00013 0.00146
F9 -0.00635 0.02151 0.01137
F10 0.01637 0.00661 -0.00347
F11 -0.01092 -0.00613 0.00513
F12 0.00257 -0.01940 -0.00425
F13 0.00453 0.01248 -0.00020
F14 -0.01520 -0.01709 -0.00472
F15 0.00203 -0.02155 0.01991
F16 0.00033 0.00105 -0.00254
F17 -0.00426 -0.00052 0.00786
F18 -0.00406 0.00603 -0.00549
F19 0.00037 0.00861 0.00529
F20 0.01002 -0.01828 -0.01430
F21 -0.00145 -0.00660 0.00671
F22 -0.00046 -0.00208 -0.00218
F23 0.00683 0.00352 -0.00203
F24 0.00327 0.00125 -0.01018
F25 0.00710 -0.02422 0.00072
F26 -0.00057 0.00329 -0.00160
F27 0.00567 -0.01298 0.00359
F28 -0.00172 0.01514 -0.00129
F29 0.01282 0.02206 0.00783
F30 0.00009 0.00080 0.00180
F31 -0.01868 -0.02941 0.00012
F32 0.00151 0.00931 0.00455
F33 0.00046 -0.00035 -0.00143
F34 -0.00126 -0.00430 0.00466
F35 0.01367 -0.06879 0.00345
F36 -0.00444 0.00255 -0.00301
Ti1 0.00248 -0.00236 -0.00563
Ti2 0.00263 -0.00231 0.01008
Ti3 0.00017 -0.04390 0.00540
Ti4 -0.01660 -0.00464 0.04092
Ti5 0.02264 0.01975 -0.05406
Ti6 0.01898 -0.08352 -0.01957
Co1 -0.00148 -0.00513 -0.00095
Sb1 -0.00132 -0.00215 -0.02060
Yb1 -0.02509 0.25151 0.01704
Au1 -0.00609 -0.02798 -0.00237

Yb1 moved by -0.00214 -0.00603 0.01356
F1 -0.00054 0.00345 0.00029
F2 -0.00387 0.01637 -0.01287
F3 -0.00624 -0.02989 0.02125
F4 0.00194 0.00207 -0.00285
F5 0.00005 0.00226 -0.00281
F6 -0.00607 0.00879 0.01017
F7 -0.00092 0.00010 -0.00173
F8 -0.00176 -0.00253 -0.00747
F9 -0.00559 0.01794 0.00531
F10 0.01696 0.00518 -0.00806
F11 -0.00773 -0.00595 -0.00202
F12 0.00260 -0.02220 -0.01077
F13 0.00799 0.01945 0.00467
F14 0.01641 -0.00188 0.01928
F15 -0.00493 -0.01173 0.03852
F16 0.00086 0.00420 -0.00704
F17 -0.00193 -0.00177 0.00365
F18 -0.00810 0.00080 0.00235
F19 -0.00526 -0.00966 -0.00988
F20 0.00174 -0.01913 0.03365
F21 -0.00138 -0.00196 -0.00176
F22 -0.00109 -0.00305 -0.00444
F23 0.00556 -0.00094 -0.00049
F24 0.00686 0.00466 -0.01974
F25 0.00565 -0.02963 0.03440
F26 0.00003 -0.00086 -0.00084
F27 0.00814 -0.00301 0.01928
F28 0.00574 -0.01331 0.00296
F29 0.00504 0.00692 0.00649
F30 -0.00183 0.00030 -0.00129
F31 -0.00193 -0.00946 0.01450
F32 0.00266 0.00447 0.00974
F33 -0.00017 0.00053 -0.00436
F34 0.00724 0.00117 -0.00919
F35 -0.00719 -0.01112 0.02335
F36 -0.00526 0.00350 -0.00494
Ti1 0.00277 -0.00907 0.01467
Ti2 0.00293 -0.00881 0.02573
Ti3 0.00149 -0.00101 -0.01043
Ti4 -0.02010 -0.03999 0.05703
Ti5 -0.03045 0.06242 0.01088
Ti6 -0.00422 -0.01362 -0.06223
Co1 -0.00032 0.00568 0.00982
Sb1 -0.00167 0.00671 0.01161
Yb1 0.03102 0.09048 -0.18790
Au1 -0.00508 -0.01683 -0.00641

Yb1 moved by 0.00214 0.00603 -0.01356
F1 0.00060 -0.00705 -0.00201
F2 0.00670 -0.01640 0.01292
F3 0.01209 0.03376 -0.02559
F4 0.00301 0.01036 0.01330
F5 -0.00112 0.00027 0.00656
F6 0.00236 -0.00686 -0.00590
F7 0.00254 0.00132 0.00847
F8 -0.00164 0.00254 -0.00594
F9 -0.00628 0.02111 0.01085
F10 0.01735 0.00892 -0.00613
F11 -0.01147 -0.00443 0.00669
F12 0.00115 -0.00983 -0.00025
F13 -0.00722 -0.01912 -0.00517
F14 -0.01157 0.00348 -0.01556
F15 0.00684 0.00493 -0.04035
F16 -0.00022 -0.00462 0.01657
F17 -0.00198 -0.00495 0.00490
F18 -0.00191 -0.00034 -0.00772
F19 0.00294 0.01349 0.00352
F20 -0.00025 0.01542 -0.03516
F21 -0.00161 -0.01113 0.01318
F22 -0.00023 -0.00172 0.00212
F23 0.00593 -0.00025 -0.00029
F24 -0.00975 -0.00609 0.02218
F25 -0.00758 0.03185 -0.03293
F26 -0.00009 0.00039 -0.00002
F27 -0.00829 0.00317 -0.02075
F28 -0.00313 0.01452 -0.00565
F29 -0.00689 -0.00994 -0.00608
F30 -0.00027 -0.00322 0.00236
F31 0.00216 0.00801 -0.01531
F32 -0.00193 -0.00089 -0.00319
F33 0.00144 -0.00147 0.00356
F34 0.00282 0.00588 -0.00084
F35 0.00819 0.00731 -0.02476
F36 -0.00271 0.00117 0.00132
Ti1 0.00129 0.02134 -0.02431
Ti2 0.00305 0.00694 -0.03545
Ti3 0.00075 -0.00095 0.00969
Ti4 0.01516 0.03417 -0.06260
Ti5 0.02365 -0.06780 -0.00129
Ti6 0.00908 0.01730 0.06546
Co1 -0.00209 -0.00490 -0.00695
Sb1 -0.00026 -0.01822 -0.01669
Yb1 -0.04177 -0.08101 0.19267
Au1 0.00126 0.01352 0.01062

Au1 moved by 0.01500 0.00004 0.00008
F1 -0.00264 -0.00034 -0.00176
F2 -0.00381 0.00527 -0.00293
F3 -0.00050 -0.00046 0.00049
F4 0.00096 0.00258 0.00251
F5 -0.00311 0.00428 0.00312
F6 -0.00781 0.00205 0.00618
F7 0.00100 0.00027 0.00375
F8 -0.00013 -0.00087 -0.00597
F9 -0.00519 0.01876 0.00853
F10 0.01674 0.00673 -0.00722
F11 -0.00991 -0.00578 0.00267
F12 0.00213 -0.01727 -0.00579
F13 0.02076 0.03155 0.00025
F14 0.00223 0.00040 0.00222
F15 -0.00050 -0.00453 -0.00210
F16 0.00029 0.00014 0.00449
F17 0.00133 0.00850 -0.00285
F18 -0.00120 0.00402 -0.02506
F19 -0.00109 0.00185 -0.00277
F20 0.00013 -0.00384 -0.00013
F21 -0.00247 -0.00707 0.00697
F22 -0.00045 -0.00201 -0.00134
F23 0.00547 -0.00040 -0.00033
F24 -0.00039 -0.00089 -0.00334
F25 -0.00020 0.00076 -0.00077
F26 -0.00151 -0.00011 0.00048
F27 0.00178 -0.00391 0.00102
F28 0.00029 0.00060 -0.00127
F29 0.01140 0.02360 0.01269
F30 -0.01337 -0.00433 -0.00563
F31 -0.00054 -0.00171 -0.00030
F32 0.00243 -0.00402 0.00398
F33 0.00139 0.00179 0.00110
F34 0.00469 0.00315 -0.00435
F35 0.00088 -0.00253 0.00053
F36 -0.00428 0.00283 -0.00207
Ti1 0.03560 -0.00514 -0.01791
Ti2 0.00282 -0.00437 -0.00242
Ti3 0.02623 -0.00026 -0.00033
Ti4 0.01057 0.01339 0.01091
Ti5 -0.00270 -0.00132 0.00228
Ti6 0.02406 0.01191 0.00218
Co1 -0.00155 0.00068 0.00058
Sb1 -0.00218 -0.00267 -0.00308
Yb1 -0.00608 0.00942 -0.00012
Au1 -0.10147 -0.08072 0.02296

Au1 moved by -0.01500 -0.00004 -0.00008
F1 0.00267 -0.00321 -0.00006
F2 0.00663 -0.00518 0.00295
F3 0.00361 0.00083 -0.00194
F4 0.00403 0.00982 0.00789
F5 0.00207 -0.00177 0.00063
F6 0.00409 -0.00009 -0.00206
F7 0.00060 0.00110 0.00301
F8 -0.00327 0.00086 -0.00742
F9 -0.00667 0.02028 0.00764
F10 0.01755 0.00733 -0.00693
F11 -0.00929 -0.00462 0.00202
F12 0.00162 -0.01484 -0.00527
F13 -0.02021 -0.03294 -0.00095
F14 0.00220 0.00116 0.00133
F15 0.00143 -0.00017 -0.00058
F16 0.00035 -0.00059 0.00508
F17 -0.00406 -0.01511 0.00939
F18 -0.00851 -0.00366 0.02025
F19 -0.00125 0.00194 -0.00367
F20 0.00063 0.00069 -0.00095
F21 -0.00051 -0.00600 0.00446
F22 -0.00085 -0.00286 -0.00103
F23 0.00602 -0.00084 -0.00055
F24 -0.00248 -0.00053 0.00569
F25 -0.00039 0.00171 -0.00141
F26 0.00136 -0.00033 -0.00141
F27 -0.00032 0.00368 -0.00104
F28 0.00230 0.00058 -0.00147
F29 -0.01299 -0.02522 -0.01171
F30 0.01165 0.00157 0.00697
F31 0.00126 0.00077 -0.00050
F32 -0.00137 0.00729 0.00281
F33 -0.00010 -0.00269 -0.00189
F34 0.00546 0.00402 -0.00582
F35 0.00011 -0.00083 -0.00178
F36 -0.00370 0.00182 -0.00158
Ti1 -0.03195 0.01733 0.00816
Ti2 0.00320 0.00255 -0.00723
Ti3 -0.02352 -0.00156 0.00007
Ti4 -0.01574 -0.01938 -0.01603
Ti5 -0.00369 -0.00471 0.00797
Ti6 -0.01984 -0.00860 0.00137
Co1 -0.00085 0.00019 0.00236
Sb1 0.00029 -0.00868 -0.00202
Yb1 -0.00336 0.00111 0.00382
Au1 0.09586 0.07774 -0.01847

Au1 moved by -0.00138 0.01494 -0.00001
F1 -0.00343 0.00957 -0.00907
F2 -0.00016 0.00285 -0.00681
F3 -0.00247 -0.00737 0.00360
F4 -0.00218 -0.00402 -0.00070
F5 -0.00077 0.00278 0.00069
F6 -0.00433 -0.00114 -0.00178
F7 0.00124 -0.00016 0.00470
F8 0.00069 -0.00395 0.00240
F9 -0.00615 0.02122 0.01046
F10 0.01734 0.00622 -0.00443
F11 -0.01086 -0.00693 0.00443
F12 0.00293 -0.02075 -0.00534
F13 0.03331 0.08690 0.00600
F14 0.00135 -0.00194 0.00210
F15 0.00378 -0.01184 -0.00687
F16 0.00039 0.00061 0.00071
F17 -0.00061 0.00702 0.00271
F18 -0.00523 0.01198 -0.00635
F19 -0.00104 0.00230 -0.00233
F20 0.00387 -0.01343 0.00174
F21 -0.00130 -0.00450 0.00397
F22 -0.00130 -0.00391 -0.00254
F23 0.00520 0.00106 -0.00013
F24 0.00056 -0.00275 -0.00877
F25 0.00080 -0.00181 -0.00153
F26 0.00034 0.00053 0.00060
F27 0.00532 -0.00956 0.00518
F28 0.00147 0.00191 -0.00063
F29 0.00568 0.07097 0.02981
F30 0.00055 0.00269 0.00245
F31 -0.00851 -0.01151 -0.00277
F32 -0.00152 0.00828 0.00750
F33 0.00099 0.00065 -0.00177
F34 0.00443 0.00278 -0.00418
F35 0.00003 -0.00658 0.00389
F36 -0.00398 0.00191 -0.00291
Ti1 0.00025 -0.00718 0.00259
Ti2 0.00301 -0.00114 0.00760
Ti3 0.00058 -0.02156 -0.00692
Ti4 0.01411 0.04319 0.01911
Ti5 -0.00124 0.00234 -0.00036
Ti6 0.02877 0.04344 0.02312
Co1 -0.00116 0.00157 0.00104
Sb1 -0.00362 0.00253 -0.01744
Yb1 -0.00711 0.03094 -0.00347
Au1 -0.06997 -0.22421 -0.04923

Au1 moved by 0.00138 -0.01494 0.00001
F1 0.00342 -0.01295 0.00719
F2 0.00302 -0.00287 0.00686
F3 0.00556 0.00773 -0.00503
F4 0.00718 0.01642 0.01111
F5 -0.00024 -0.00032 0.00303
F6 0.00035 0.00325 0.00603
F7 0.00036 0.00152 0.00209
F8 -0.00403 0.00395 -0.01564
F9 -0.00572 0.01787 0.00573
F10 0.01697 0.00787 -0.00970
F11 -0.00836 -0.00347 0.00030
F12 0.00083 -0.01137 -0.00569
F13 -0.03706 -0.09431 -0.00805
F14 0.00306 0.00347 0.00142
F15 -0.00290 0.00711 0.00416
F16 0.00025 -0.00107 0.00885
F17 -0.00294 -0.01389 0.00559
F18 -0.00505 -0.01150 0.00136
F19 -0.00132 0.00145 -0.00412
F20 -0.00314 0.01026 -0.00285
F21 -0.00168 -0.00854 0.00742
F22 0.00000 -0.00096 0.00018
F23 0.00623 -0.00228 -0.00066
F24 -0.00342 0.00134 0.01119
F25 -0.00136 0.00427 -0.00069
F26 -0.00045 -0.00095 -0.00144
F27 -0.00382 0.00931 -0.00516
F28 0.00116 -0.00082 -0.00208
F29 -0.00491 -0.06840 -0.02631
F30 -0.00250 -0.00559 -0.00117
F31 0.00922 0.01055 0.00195
F32 0.00217 -0.00459 -0.00102
F33 0.00025 -0.00162 0.00095
F34 0.00573 0.00440 -0.00602
F35 0.00098 0.00324 -0.00522
F36 -0.00399 0.00274 -0.00072
Ti1 0.00360 0.01956 -0.01205
Ti2 0.00301 -0.00060 -0.01729
Ti3 0.00206 0.01955 0.00609
Ti4 -0.01947 -0.04924 -0.02441
Ti5 -0.00521 -0.00827 0.01073
Ti6 -0.02393 -0.04001 -0.01947
Co1 -0.00124 -0.00067 0.00183
Sb1 0.00163 -0.01391 0.01209
Yb1 -0.00231 -0.02036 0.00725
Au1 0.06810 0.22270 0.05145

Au1 moved by -0.00214 -0.00603 0.01356
F1 0.00465 -0.01531 0.00456
F2 0.00757 -0.01258 0.00763
F3 -0.00067 0.00074 0.00345
F4 0.00419 0.00917 0.00910
F5 0.00662 -0.00889 -0.00446
F6 -0.00473 0.00581 0.01030
F7 -0.00157 0.00337 -0.00237
F8 -0.00340 0.00550 -0.01023
F9 -0.00661 0.02315 0.00501
F10 0.01796 0.01038 -0.00863
F11 -0.00689 -0.00220 -0.00226
F12 0.00143 -0.01307 -0.00616
F13 -0.00917 -0.02265 0.01016
F14 0.00299 0.00288 0.00213
F15 -0.00039 -0.00091 0.00094
F16 0.00062 -0.00095 0.00045
F17 -0.01979 -0.02201 0.04431
F18 -0.00786 -0.01284 0.07219
F19 -0.00160 0.00360 -0.00596
F20 0.00040 -0.00146 0.00161
F21 -0.00128 -0.00182 -0.00190
F22 -0.00322 -0.00750 -0.00401
F23 0.01276 -0.00096 -0.01077
F24 -0.00326 -0.00277 0.00622
F25 -0.00145 0.00377 -0.00202
F26 -0.00326 -0.00101 -0.01241
F27 0.00239 0.00025 0.00283
F28 -0.00029 0.01095 -0.00637
F29 -0.00482 -0.01367 0.00770
F30 -0.00015 -0.00489 0.00505
F31 0.00100 0.00006 0.00136
F32 0.01130 -0.00211 0.00618
F33 -0.00629 -0.01012 -0.00735
F34 0.00750 0.00665 -0.00977
F35 0.00091 0.00463 -0.00299
F36 -0.00243 -0.00037 -0.00280
Ti1 -0.01076 0.03317 0.03640
Ti2 0.00278 0.01573 0.00400
Ti3 -0.03245 0.00797 0.04322
Ti4 -0.01117 -0.00713 -0.02611
Ti5 -0.00342 -0.01795 0.01779
Ti6 0.00113 0.00229 -0.01926
Co1 0.00021 -0.00185 0.01557
Sb1 0.00063 -0.02259 0.01249
Yb1 -0.00358 -0.00190 -0.00244
Au1 0.06357 0.05943 -0.18233

Au1 moved by 0.00214 0.00603 -0.01356
F1 -0.00456 0.01175 -0.00633
F2 -0.00480 0.01277 -0.00771
F3 0.00377 -0.00040 -0.00491
F4 0.00077 0.00318 0.00126
F5 -0.00772 0.01149 0.00824
F6 0.00104 -0.00387 -0.00603
F7 0.00317 -0.00203 0.00914
F8 0.00005 -0.00553 -0.00316
F9 -0.00524 0.01586 0.01119
F10 0.01633 0.00366 -0.00553
F11 -0.01232 -0.00821 0.00697
F12 0.00233 -0.01907 -0.00490
F13 0.00932 0.02191 -0.01117
F14 0.00147 -0.00130 0.00145
F15 0.00127 -0.00375 -0.00357
F16 0.00002 0.00050 0.00913
F17 0.01885 0.01550 -0.03974
F18 -0.00461 0.01297 -0.07046
F19 -0.00073 0.00020 -0.00047
F20 0.00032 -0.00167 -0.00271
F21 -0.00171 -0.01125 0.01333
F22 0.00192 0.00264 0.00164
F23 -0.00135 -0.00027 0.00995
F24 0.00042 0.00138 -0.00394
F25 0.00086 -0.00128 -0.00015
F26 0.00320 0.00058 0.01155
F27 -0.00091 -0.00052 -0.00285
F28 0.00294 -0.00982 0.00365
F29 0.00330 0.01077 -0.00687
F30 -0.00228 0.00192 -0.00442
F31 -0.00024 -0.00095 -0.00213
F32 -0.01007 0.00566 0.00059
F33 0.00758 0.00925 0.00659
F34 0.00264 0.00051 -0.00039
F35 0.00007 -0.00791 0.00174
F36 -0.00555 0.00504 -0.00085
Ti1 0.01500 -0.02129 -0.04641
Ti2 0.00324 -0.01762 -0.01365
Ti3 0.03447 -0.00981 -0.04371
Ti4 0.00606 0.00131 0.02123
Ti5 -0.00302 0.01188 -0.00757
Ti6 0.00331 0.00070 0.02257
Co1 -0.00261 0.00274 -0.01266
Sb1 -0.00261 0.01140 -0.01766
Yb1 -0.00584 0.01235 0.00607
Au1 -0.06752 -0.06137 0.18373
```

### The modes' shifts

Each relaxed mode's eigenvector was applied to the two cells' dynamical matrices, which gives its frequency in each to first order and keeps the modes paired. The bulk modulus from the two cells is 0.6309/0.02400 = 26.3 GPa. For the highest mode the slope is (791.40 − 791.37)/0.6309 = 0.05 cm⁻¹ per GPa, and its Grüneisen parameter, the modulus times the slope over the frequency, is 26.3 × 0.05/792.0 = 0.00. An error bar is half the difference between the slopes from squeezing and from stretching, so it holds both the noise and the curvature.

| cm⁻¹ | Symmetry | Squeezed | Stretched | Slope (cm⁻¹ per GPa) | Grüneisen parameter | Kinetic energy and motion |
| --- | --- | --- | --- | --- | --- | --- |
| 41.66 | A | 45.85 | 40.77 | 8.06 ± 5.87 | 5.08 | F 63% |
| 45.29 | A | 46.33 | 45.20 | 1.78 ± 1.66 | 1.04 | F 67% |
| 47.63 | A | 48.02 | 47.95 | 0.11 ± 1.14 | 0.06 | F 43%, Au 16% |
| 55.27 | A | 56.54 | 54.74 | 2.85 ± 1.37 | 1.36 | F 60%, Ti 18% |
| 56.93 | A | 58.15 | 56.20 | 3.08 ± 1.00 | 1.42 | F 47%, Sb 18% |
| 62.67 | A | 63.68 | 62.18 | 2.37 ± 0.99 | 1.00 | Au 42%, F 40% |
| 68.68 | A | 69.62 | 68.90 | 1.14 ± 1.92 | 0.44 | F 74% |
| 70.87 | A | 72.07 | 70.32 | 2.79 ± 1.23 | 1.03 | F 71% |
| 72.13 | A | 74.27 | 70.54 | 5.91 ± 1.32 | 2.15 | F 72% |
| 75.11 | A | 76.86 | 74.05 | 4.45 ± 1.44 | 1.56 | F 59% |
| 75.80 | A | 78.53 | 74.70 | 6.07 ± 3.05 | 2.10 | F 73% |
| 85.37 | A | 86.57 | 84.29 | 3.62 ± 0.46 | 1.11 | F 83% |
| 87.60 | A | 88.98 | 86.91 | 3.29 ± 1.34 | 0.99 | F 71% |
| 89.07 | A | 89.45 | 87.87 | 2.51 ± 1.13 | 0.74 | F 69%, Ti 17% |
| 92.46 | A | 94.06 | 92.21 | 2.93 ± 2.37 | 0.83 | F 87% |
| 93.92 | A | 96.12 | 92.33 | 6.01 ± 1.40 | 1.68 | F 66%, Ti 18% |
| 97.53 | A | 98.74 | 96.80 | 3.07 ± 0.98 | 0.83 | F 77% |
| 101.76 | A | 103.38 | 100.64 | 4.34 ± 1.13 | 1.12 | F 87% |
| 104.32 | A | 106.23 | 102.87 | 5.33 ± 1.13 | 1.34 | F 67% |
| 105.61 | A | 107.87 | 103.89 | 6.32 ± 1.31 | 1.57 | F 77% |
| 108.54 | A | 110.03 | 107.66 | 3.76 ± 1.25 | 0.91 | F 74% |
| 111.73 | A | 115.08 | 109.24 | 9.27 ± 2.04 | 2.18 | F 85% |
| 114.80 | A | 117.71 | 112.58 | 8.12 ± 1.69 | 1.86 | F 85% |
| 118.76 | A | 118.89 | 118.75 | 0.22 ± 0.22 | 0.05 | F 82% |
| 124.99 | A | 125.95 | 124.19 | 2.79 ± 0.48 | 0.59 | F 83% |
| 125.62 | A | 127.84 | 124.14 | 5.86 ± 1.61 | 1.23 | F 75% |
| 128.50 | A | 130.38 | 127.22 | 5.01 ± 1.32 | 1.02 | F 81% |
| 131.05 | A | 133.30 | 129.33 | 6.29 ± 1.30 | 1.26 | F 66% |
| 133.00 | A | 133.80 | 132.32 | 2.34 ± 0.35 | 0.46 | F 83% |
| 136.80 | A | 137.74 | 136.28 | 2.32 ± 0.84 | 0.45 | F 72% |
| 138.67 | A | 140.16 | 137.71 | 3.88 ± 1.13 | 0.74 | F 83% |
| 142.28 | A | 144.74 | 140.24 | 7.13 ± 1.19 | 1.32 | F 86% |
| 150.07 | A | 151.25 | 148.90 | 3.73 ± 0.30 | 0.65 | F 82% |
| 151.14 | A | 153.12 | 149.79 | 5.29 ± 1.38 | 0.92 | F 72%, Yb 20% |
| 152.20 | A | 153.17 | 151.40 | 2.80 ± 0.48 | 0.48 | F 79% |
| 153.27 | A | 154.79 | 151.66 | 4.96 ± 0.23 | 0.85 | F 82% |
| 158.47 | A | 159.64 | 157.58 | 3.26 ± 0.67 | 0.54 | F 84% |
| 162.49 | A | 165.32 | 160.21 | 8.11 ± 1.47 | 1.31 | F 84% |
| 163.45 | A | 164.73 | 162.49 | 3.54 ± 0.77 | 0.57 | F 76% |
| 165.10 | A | 166.75 | 163.91 | 4.50 ± 1.06 | 0.72 | F 83% |
| 168.97 | A | 172.32 | 166.40 | 9.37 ± 1.92 | 1.46 | F 86% |
| 172.99 | A | 173.66 | 172.56 | 1.74 ± 0.51 | 0.26 | F 88% |
| 177.79 | A | 178.90 | 176.99 | 3.03 ± 0.73 | 0.45 | F 87% |
| 179.97 | A | 180.86 | 179.51 | 2.15 ± 0.83 | 0.31 | F 82% |
| 183.59 | A | 185.15 | 182.46 | 4.26 ± 0.99 | 0.61 | F 81% |
| 185.07 | A | 186.16 | 184.66 | 2.38 ± 1.26 | 0.34 | F 83% |
| 191.43 | A | 192.82 | 190.26 | 4.07 ± 0.63 | 0.56 | F 74%, Co 17% |
| 193.24 | A | 193.97 | 192.72 | 1.97 ± 0.47 | 0.27 | F 79% |
| 196.19 | A | 197.61 | 195.18 | 3.86 ± 0.92 | 0.52 | F 94% |
| 197.32 | A | 197.74 | 197.09 | 1.03 ± 0.38 | 0.14 | F 87% |
| 198.92 | A | 200.11 | 197.81 | 3.64 ± 0.42 | 0.48 | F 89% |
| 205.56 | A | 207.09 | 204.29 | 4.44 ± 0.74 | 0.57 | F 86% |
| 209.48 | A | 211.04 | 207.99 | 4.84 ± 0.49 | 0.61 | F 81% |
| 212.79 | A | 214.22 | 211.58 | 4.19 ± 0.66 | 0.52 | F 88% |
| 217.43 | A | 219.01 | 215.96 | 4.83 ± 0.53 | 0.58 | F 83% |
| 221.04 | A | 223.00 | 219.51 | 5.53 ± 1.08 | 0.66 | F 89% |
| 222.19 | A | 222.81 | 221.76 | 1.65 ± 0.42 | 0.20 | F 88% |
| 225.43 | A | 226.98 | 223.99 | 4.74 ± 0.53 | 0.55 | F 80%, Ti 16% |
| 230.16 | A | 230.77 | 229.70 | 1.68 ± 0.38 | 0.19 | F 76%, Ti 17% |
| 233.50 | A | 235.22 | 232.03 | 5.05 ± 0.76 | 0.57 | F 89% |
| 238.21 | A | 239.40 | 237.28 | 3.36 ± 0.67 | 0.37 | F 92% |
| 241.23 | A | 241.37 | 241.20 | 0.26 ± 0.22 | 0.03 | F 75% |
| 241.83 | A | 241.90 | 241.60 | 0.48 ± 0.24 | 0.05 | F 82% |
| 248.19 | A | 248.85 | 247.60 | 1.99 ± 0.27 | 0.21 | F 83% |
| 250.74 | A | 250.59 | 251.10 | -0.80 ± 0.27 | -0.08 | F 70%, Ti 18% |
| 252.45 | A | 253.60 | 251.34 | 3.57 ± 0.32 | 0.37 | F 85% |
| 257.64 | A | 258.52 | 256.95 | 2.50 ± 0.50 | 0.26 | F 81% |
| 261.44 | A | 262.87 | 260.40 | 3.90 ± 0.91 | 0.39 | F 77% |
| 264.73 | A | 266.07 | 263.62 | 3.88 ± 0.65 | 0.39 | F 87% |
| 270.38 | A | 271.58 | 269.70 | 2.98 ± 1.04 | 0.29 | F 81% |
| 272.96 | A | 274.00 | 272.00 | 3.18 ± 0.36 | 0.31 | F 80% |
| 277.19 | A | 278.25 | 276.27 | 3.13 ± 0.46 | 0.30 | F 82%, Ti 16% |
| 279.97 | A | 281.16 | 279.09 | 3.28 ± 0.72 | 0.31 | F 81%, Ti 16% |
| 281.47 | A | 282.38 | 280.82 | 2.47 ± 0.59 | 0.23 | F 84% |
| 286.07 | A | 287.18 | 285.12 | 3.27 ± 0.51 | 0.30 | F 79%, Ti 17% |
| 287.40 | A | 289.02 | 285.84 | 5.05 ± 0.47 | 0.46 | F 87% |
| 291.27 | A | 292.76 | 290.11 | 4.20 ± 0.85 | 0.38 | F 80%, Ti 17% |
| 292.54 | A | 293.18 | 292.10 | 1.72 ± 0.43 | 0.15 | F 81% |
| 296.13 | A | 296.62 | 295.70 | 1.46 ± 0.21 | 0.13 | F 86% |
| 297.69 | A | 298.86 | 296.66 | 3.49 ± 0.48 | 0.31 | F 84% |
| 298.67 | A | 299.68 | 297.74 | 3.08 ± 0.37 | 0.27 | F 79%, Ti 16% |
| 301.71 | A | 303.39 | 300.15 | 5.13 ± 0.57 | 0.45 | F 81% |
| 304.56 | A | 306.64 | 302.56 | 6.45 ± 0.60 | 0.56 | F 83% |
| 308.22 | A | 310.12 | 306.43 | 5.85 ± 0.60 | 0.50 | F 91% |
| 314.39 | A | 316.48 | 312.37 | 6.51 ± 0.58 | 0.54 | F 83% |
| 316.65 | A | 318.43 | 314.81 | 5.74 ± 0.33 | 0.48 | F 78% |
| 317.69 | A | 318.67 | 316.59 | 3.30 ± 0.04 | 0.27 | F 79%, Ti 18% |
| 322.02 | A | 322.83 | 321.28 | 2.45 ± 0.28 | 0.20 | F 85% |
| 326.35 | A | 327.84 | 324.76 | 4.89 ± 0.19 | 0.39 | F 71% |
| 327.29 | A | 328.85 | 325.71 | 4.98 ± 0.34 | 0.40 | F 77%, Ti 17% |
| 335.06 | A | 339.60 | 330.33 | 14.69 ± 0.75 | 1.15 | F 82% |
| 340.10 | A | 342.68 | 337.46 | 8.27 ± 0.51 | 0.64 | F 80% |
| 340.84 | A | 343.09 | 337.93 | 8.18 ± 0.46 | 0.63 | F 75%, Ti 16% |
| 350.13 | A | 352.63 | 347.60 | 7.98 ± 0.52 | 0.60 | F 76%, Ti 20% |
| 353.40 | A | 354.77 | 351.44 | 5.27 ± 0.55 | 0.39 | F 81%, Ti 16% |
| 356.84 | A | 358.28 | 354.94 | 5.31 ± 0.35 | 0.39 | F 85% |
| 379.62 | A | 382.13 | 377.00 | 8.13 ± 0.42 | 0.56 | F 55%, Ti 43% |
| 384.89 | A | 386.09 | 383.61 | 3.93 ± 0.16 | 0.27 | F 85% |
| 389.59 | A | 392.45 | 386.52 | 9.39 ± 0.34 | 0.63 | F 75%, Ti 24% |
| 433.13 | A | 434.40 | 431.58 | 4.47 ± 0.12 | 0.27 | F 92%; stretches Ti–F |
| 438.01 | A | 441.18 | 434.48 | 10.61 ± 0.20 | 0.64 | F 96%; stretches Ti–F |
| 444.20 | A | 445.90 | 442.05 | 6.09 ± 0.28 | 0.36 | F 96%; stretches Ti–F |
| 447.09 | A | 448.70 | 445.09 | 5.73 ± 0.22 | 0.34 | F 90%; stretches Ti–F |
| 466.93 | A | 469.47 | 464.01 | 8.66 ± 0.04 | 0.49 | F 86%; stretches Ti–F |
| 474.62 | A | 477.34 | 471.49 | 9.27 ± 0.02 | 0.51 | F 83%, Ti 17%; stretches Ti–F |
| 483.98 | A | 485.39 | 482.06 | 5.27 ± 0.42 | 0.29 | F 76%, Ti 24%; stretches Ti–F |
| 490.38 | A | 492.13 | 487.98 | 6.58 ± 0.55 | 0.35 | F 89%; stretches Ti–F |
| 494.66 | A | 495.95 | 492.92 | 4.81 ± 0.37 | 0.26 | F 81%, Ti 19%; stretches Ti–F |
| 507.23 | A | 509.89 | 503.89 | 9.51 ± 0.41 | 0.49 | F 70%, Ti 30%; stretches Ti–F |
| 510.05 | A | 512.04 | 506.91 | 8.12 ± 1.26 | 0.42 | F 93%; stretches Sb–F |
| 526.92 | A | 528.38 | 524.63 | 5.94 ± 0.88 | 0.30 | F 73%, Ti 27%; stretches Ti–F |
| 532.40 | A | 534.34 | 530.08 | 6.74 ± 0.11 | 0.33 | F 78%, Ti 21%; stretches Ti–F |
| 543.36 | A | 545.15 | 540.70 | 7.07 ± 0.88 | 0.34 | F 72%, Ti 27%; stretches Ti–F |
| 559.62 | A | 561.27 | 556.48 | 7.60 ± 1.85 | 0.36 | F 82%, Ti 17%; stretches Ti–F and Sb–F |
| 566.26 | A | 567.62 | 564.25 | 5.34 ± 0.66 | 0.25 | F 73%, Ti 27%; stretches Ti–F |
| 573.46 | A | 575.61 | 570.85 | 7.54 ± 0.18 | 0.35 | F 72%, Ti 28%; stretches Ti–F |
| 589.14 | A | 590.45 | 587.02 | 5.45 ± 0.89 | 0.24 | F 77%, Ti 22%; stretches Ti–F |
| 608.60 | A | 610.45 | 606.28 | 6.62 ± 0.26 | 0.29 | F 89%; stretches Ti–F |
| 612.12 | A | 613.44 | 610.25 | 5.05 ± 0.52 | 0.22 | F 76%, Ti 24%; stretches Ti–F |
| 621.54 | A | 623.26 | 619.40 | 6.12 ± 0.24 | 0.26 | F 78%, Ti 22%; stretches Ti–F |
| 625.04 | A | 626.52 | 622.91 | 5.72 ± 0.64 | 0.24 | F 89%; stretches Ti–F |
| 646.93 | A | 648.32 | 645.21 | 4.93 ± 0.17 | 0.20 | F 82%, Ti 18%; stretches Ti–F |
| 652.81 | A | 654.12 | 649.77 | 6.89 ± 2.27 | 0.28 | F 90%; stretches Sb–F |
| 657.46 | A | 656.77 | 655.68 | 1.74 ± 3.80 | 0.07 | F 85%; stretches Sb–F |
| 663.97 | A | 665.21 | 661.39 | 6.05 ± 1.70 | 0.24 | F 94%; stretches Ti–F |
| 676.90 | A | 676.99 | 675.41 | 2.51 ± 2.05 | 0.10 | F 89%; stretches Sb–F |
| 699.39 | A | 699.13 | 698.84 | 0.46 ± 1.25 | 0.02 | F 74%, Ti 25%; stretches Ti–F |
| 705.32 | A | 705.41 | 704.14 | 2.03 ± 1.59 | 0.08 | F 68%, Ti 28%; stretches Ti–F |
| 715.73 | A | 716.28 | 712.83 | 5.47 ± 3.37 | 0.20 | F 77%, Sb 15%; stretches Sb–F |
| 728.31 | A | 728.19 | 727.61 | 0.91 ± 1.26 | 0.03 | F 70%, Ti 28%; stretches Ti–F |
| 741.33 | A | 740.85 | 741.04 | -0.29 ± 1.25 | -0.01 | F 72%, Ti 28%; stretches Ti–F |
| 754.35 | A | 753.71 | 753.78 | -0.12 ± 1.95 | 0.00 | F 72%, Ti 27%; stretches Ti–F |
| 768.15 | A | 767.81 | 767.49 | 0.51 ± 1.54 | 0.02 | F 70%, Ti 30%; stretches Ti–F |
| 772.59 | A | 772.64 | 771.34 | 2.07 ± 1.78 | 0.07 | F 68%, Ti 30%; stretches Ti–F |
| 791.99 | A | 791.40 | 791.37 | 0.05 ± 1.93 | 0.00 | F 65%, Ti 34%; stretches Ti–F |

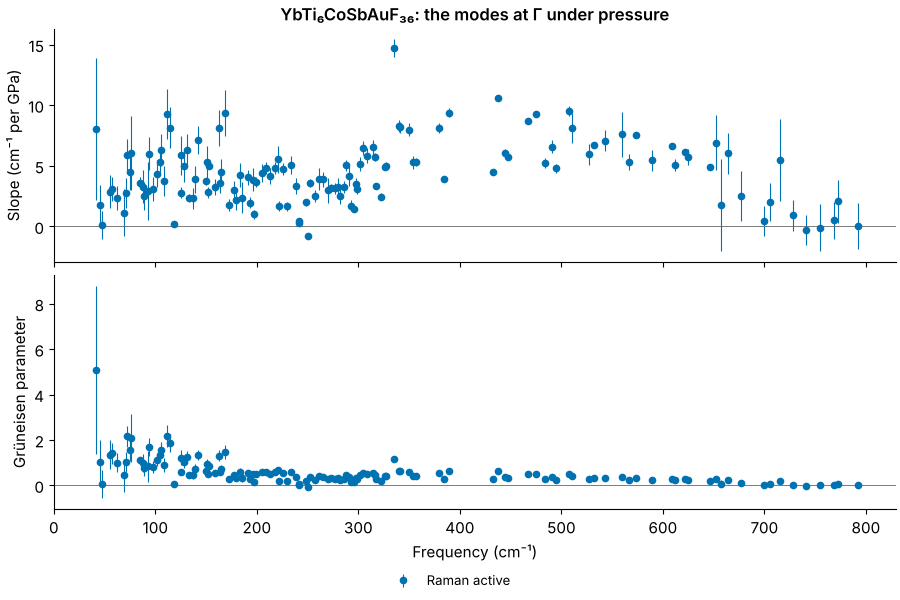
The slope with pressure (top) and the Grüneisen parameter (bottom) of each mode at Γ of polymorph F3 of YbTi6CoSbAuF36. An error bar is half the difference between the slopes from squeezing and from stretching.

The error bars are numerical, and rounded up. They leave out the functional's own error, which is usually the larger, and all effects of temperature.


```
Our DFT code, r²SCAN+rVV10+U with spin, the forces in the squeezed cell: 46 atoms (P1 at rest), 6×3×3 k-points, 500 eV, 86 s (median of 291 runs) on one NVIDIA GB200 GPU
Our DFT code, r²SCAN+rVV10+U with spin, the forces in the stretched cell: 46 atoms (P1 at rest), 6×3×3 k-points, 500 eV, 92 s (median of 277 runs) on one NVIDIA GB200 GPU
```

## The linear electro-optic effect: polymorph F3 of YbTi6CoSbAuF36

The state of this polymorph that was run is F3-1.

The modes are from r²SCAN+rVV10 with a Hubbard U of 1.29 eV on Au, 4.57 eV on Co and 3.39 eV on Yb, and the response to a field from HSE06, in our DFT code. The log of the vibrations tells of the spins and the U.

A field changes the inverse of ε∞ by r times the field, which is the linear electro-optic effect. In a field too fast for the crystal to change its shape, r has two parts. The electrons' is −4d/n⁴ along a principal axis, from the second-harmonic tensor d that was calculated for the second harmonics, in HSE06. In pm/V, with the light's pairs xx, yy, zz, yz, xz and xy as rows and the field along x, y and z as columns, it is:

```
 0.187   0.097  -0.160
 0.133  -0.099  -0.071
 0.137  -0.128  -0.566
 0.055  -0.070  -0.123
-0.161   0.054   0.135
 0.098   0.137   0.056
```

The ions' part comes from modes that both carry a dipole p and have a Raman tensor R. A field E moves the mode by p·E/ω², which changes ε∞ by 4πR/V times that. The dipoles and tensors are those calculated for the infrared and Raman spectra. The tensors are from frozen modes in HSE06, in version 0.2.0. Each mode gives the following to r₃₃, the largest entry of the whole, and to its own largest entry, in pm/V:

| cm⁻¹ | Symmetry | Size of p (e/√amu) | Size of R (Å²/√amu) | To r₃₃ | Its largest |
| --- | --- | --- | --- | --- | --- |
| 41.7 | A | 0.0568 | 0.140 | -0.0414 | 0.2669 |
| 45.3 | A | 0.1082 | 0.097 | -0.0073 | 0.2220 |
| 47.6 | A | 0.0289 | 0.112 | -0.0088 | 0.0985 |
| 55.3 | A | 0.0741 | 0.109 | -0.0025 | 0.1848 |
| 56.9 | A | 0.0431 | 0.081 | 0.0392 | 0.0574 |
| 62.7 | A | 0.0854 | 0.128 | -0.0021 | 0.1735 |
| 68.7 | A | 0.1202 | 0.185 | 0.2387 | 0.2728 |
| 70.9 | A | 0.0321 | 0.120 | -0.0006 | 0.0382 |
| 72.1 | A | 0.0822 | 0.069 | 0.0197 | 0.0377 |
| 75.1 | A | 0.1155 | 0.166 | -0.1223 | 0.1938 |
| 75.8 | A | 0.0672 | 0.257 | -0.0112 | 0.1676 |
| 85.4 | A | 0.0675 | 0.122 | 0.0034 | 0.0817 |
| 87.6 | A | 0.0740 | 0.134 | 0.0011 | 0.0959 |
| 89.1 | A | 0.0566 | 0.210 | -0.1011 | 0.1011 |
| 92.5 | A | 0.0746 | 0.148 | -0.0665 | 0.0665 |
| 93.9 | A | 0.0545 | 0.217 | -0.0087 | 0.0747 |
| 97.5 | A | 0.1564 | 0.140 | -0.0652 | 0.0928 |
| 101.8 | A | 0.0370 | 0.162 | 0.0103 | 0.0396 |
| 104.3 | A | 0.1982 | 0.123 | -0.0170 | 0.0800 |
| 105.6 | A | 0.0524 | 0.211 | 0.0104 | 0.0372 |
| 108.5 | A | 0.2093 | 0.185 | -0.0278 | 0.2720 |
| 111.7 | A | 0.1143 | 0.188 | -0.0031 | 0.1033 |
| 114.8 | A | 0.1273 | 0.197 | 0.0314 | 0.1061 |
| 118.8 | A | 0.1028 | 0.162 | -0.0301 | 0.0735 |
| 125.0 | A | 0.2910 | 0.267 | -0.0224 | 0.2446 |
| 125.6 | A | 0.1639 | 0.094 | -0.0126 | 0.0351 |
| 128.5 | A | 0.1822 | 0.137 | -0.0464 | 0.1027 |
| 131.0 | A | 0.1697 | 0.196 | -0.0194 | 0.0848 |
| 133.0 | A | 0.2408 | 0.259 | 0.0974 | 0.2141 |
| 136.8 | A | 0.0437 | 0.253 | -0.0106 | 0.0272 |
| 138.7 | A | 0.3425 | 0.143 | -0.0490 | 0.0982 |
| 142.3 | A | 0.1984 | 0.286 | -0.0170 | 0.1493 |
| 150.1 | A | 0.2631 | 0.181 | -0.0146 | 0.1049 |
| 151.1 | A | 0.3230 | 0.242 | -0.0062 | 0.2134 |
| 152.2 | A | 0.2949 | 0.228 | 0.0498 | 0.1729 |
| 153.3 | A | 0.1673 | 0.205 | 0.0006 | 0.0730 |
| 158.5 | A | 0.1732 | 0.219 | -0.0124 | 0.0693 |
| 162.5 | A | 0.0994 | 0.214 | -0.0271 | 0.0271 |
| 163.5 | A | 0.3424 | 0.119 | 0.0421 | 0.0591 |
| 165.1 | A | 0.0668 | 0.204 | 0.0117 | 0.0233 |
| 169.0 | A | 0.2159 | 0.276 | -0.0756 | 0.0982 |
| 173.0 | A | 0.2584 | 0.177 | -0.0005 | 0.0699 |
| 177.8 | A | 0.3318 | 0.260 | 0.0117 | 0.1549 |
| 180.0 | A | 0.1937 | 0.414 | 0.0102 | 0.0987 |
| 183.6 | A | 0.2140 | 0.266 | 0.0115 | 0.0700 |
| 185.1 | A | 0.2220 | 0.226 | 0.0235 | 0.0772 |
| 191.4 | A | 0.4274 | 0.295 | 0.0532 | 0.1552 |
| 193.2 | A | 0.3456 | 0.176 | 0.0023 | 0.0749 |
| 196.2 | A | 0.1631 | 0.276 | 0.0163 | 0.0479 |
| 197.3 | A | 0.2169 | 0.360 | 0.0005 | 0.1150 |
| 198.9 | A | 0.2160 | 0.358 | -0.0038 | 0.0865 |
| 205.6 | A | 0.2388 | 0.313 | -0.1116 | 0.1116 |
| 209.5 | A | 0.3827 | 0.389 | 0.0757 | 0.1237 |
| 212.8 | A | 0.2401 | 0.331 | -0.0488 | 0.0850 |
| 217.4 | A | 0.2215 | 0.365 | -0.0076 | 0.0567 |
| 221.0 | A | 0.3569 | 0.371 | 0.0537 | 0.1820 |
| 222.2 | A | 0.1038 | 0.311 | -0.0195 | 0.0296 |
| 225.4 | A | 0.3673 | 0.730 | 0.0033 | 0.3164 |
| 230.2 | A | 0.2113 | 0.203 | -0.0050 | 0.0263 |
| 233.5 | A | 0.3321 | 0.536 | 0.0462 | 0.1303 |
| 238.2 | A | 0.3631 | 0.510 | -0.0753 | 0.0864 |
| 241.2 | A | 0.5317 | 0.340 | 0.0496 | 0.1176 |
| 241.8 | A | 0.5487 | 0.464 | -0.0386 | 0.1654 |
| 248.2 | A | 0.3013 | 0.385 | -0.0279 | 0.1177 |
| 250.7 | A | 0.2320 | 0.348 | 0.0044 | 0.0533 |
| 252.5 | A | 0.1937 | 0.380 | -0.0164 | 0.0602 |
| 257.6 | A | 0.3700 | 0.400 | 0.0752 | 0.0905 |
| 261.4 | A | 0.1062 | 0.202 | 0.0056 | 0.0187 |
| 264.7 | A | 0.3960 | 0.416 | 0.0665 | 0.1034 |
| 270.4 | A | 0.2118 | 0.405 | 0.0004 | 0.0548 |
| 273.0 | A | 0.0923 | 0.557 | -0.0161 | 0.0263 |
| 277.2 | A | 0.2986 | 0.396 | 0.0139 | 0.0854 |
| 280.0 | A | 0.2140 | 0.449 | -0.0064 | 0.0524 |
| 281.5 | A | 0.0841 | 0.414 | 0.0074 | 0.0182 |
| 286.1 | A | 0.1970 | 0.450 | -0.0198 | 0.0446 |
| 287.4 | A | 0.1937 | 0.514 | -0.0056 | 0.0630 |
| 291.3 | A | 0.2027 | 0.256 | 0.0085 | 0.0217 |
| 292.5 | A | 0.1645 | 0.489 | -0.0080 | 0.0494 |
| 296.1 | A | 0.2151 | 0.388 | -0.0320 | 0.0430 |
| 297.7 | A | 0.1242 | 0.321 | 0.0011 | 0.0260 |
| 298.7 | A | 0.2742 | 0.455 | -0.0048 | 0.0974 |
| 301.7 | A | 0.0408 | 0.449 | -0.0004 | 0.0087 |
| 304.6 | A | 0.2724 | 0.534 | 0.1008 | 0.1008 |
| 308.2 | A | 0.2682 | 0.359 | -0.0008 | 0.0413 |
| 314.4 | A | 0.3169 | 0.527 | -0.0887 | 0.0887 |
| 316.6 | A | 0.1999 | 0.635 | -0.0275 | 0.0774 |
| 317.7 | A | 0.2921 | 0.233 | -0.0135 | 0.0530 |
| 322.0 | A | 0.1429 | 0.272 | 0.0029 | 0.0120 |
| 326.4 | A | 0.2025 | 0.376 | -0.0091 | 0.0476 |
| 327.3 | A | 0.1796 | 0.195 | 0.0021 | 0.0132 |
| 335.1 | A | 0.3349 | 0.285 | 0.0248 | 0.0370 |
| 340.1 | A | 0.3497 | 0.617 | -0.0043 | 0.1223 |
| 340.8 | A | 0.4147 | 0.280 | 0.0012 | 0.0636 |
| 350.1 | A | 0.0521 | 0.299 | -0.0026 | 0.0069 |
| 353.4 | A | 0.4527 | 0.412 | -0.0197 | 0.0602 |
| 356.8 | A | 0.1731 | 0.338 | 0.0001 | 0.0217 |
| 379.6 | A | 0.3436 | 0.764 | 0.0423 | 0.0994 |
| 384.9 | A | 0.2612 | 0.452 | 0.0087 | 0.0346 |
| 389.6 | A | 0.2220 | 0.228 | -0.0079 | 0.0232 |
| 433.1 | A | 0.6138 | 0.595 | -0.0067 | 0.1048 |
| 438.0 | A | 0.2925 | 0.869 | -0.0334 | 0.0610 |
| 444.2 | A | 0.5648 | 0.576 | 0.0135 | 0.1304 |
| 447.1 | A | 0.2068 | 0.704 | 0.0107 | 0.0476 |
| 466.9 | A | 0.3820 | 0.493 | -0.0126 | 0.0546 |
| 474.6 | A | 0.7521 | 0.576 | -0.0240 | 0.1087 |
| 484.0 | A | 0.8278 | 0.544 | -0.0522 | 0.0832 |
| 490.4 | A | 0.7314 | 0.560 | 0.0687 | 0.0737 |
| 494.7 | A | 0.2795 | 0.197 | 0.0002 | 0.0101 |
| 507.2 | A | 1.1217 | 0.405 | -0.0305 | 0.1017 |
| 510.1 | A | 0.5055 | 0.537 | -0.0410 | 0.0543 |
| 526.9 | A | 0.9639 | 0.302 | 0.0053 | 0.0447 |
| 532.4 | A | 0.9064 | 0.614 | -0.0654 | 0.0654 |
| 543.4 | A | 1.0004 | 0.567 | -0.0839 | 0.1029 |
| 559.6 | A | 1.0822 | 0.691 | -0.0284 | 0.1190 |
| 566.3 | A | 0.5500 | 0.873 | -0.0207 | 0.0641 |
| 573.5 | A | 0.4643 | 0.411 | -0.0369 | 0.0369 |
| 589.1 | A | 1.2833 | 0.449 | 0.0224 | 0.0778 |
| 608.6 | A | 0.6115 | 0.349 | -0.0057 | 0.0261 |
| 612.1 | A | 0.3813 | 0.951 | -0.0016 | 0.0614 |
| 621.5 | A | 0.7175 | 1.283 | -0.0536 | 0.1010 |
| 625.0 | A | 0.4005 | 1.586 | -0.0274 | 0.0652 |
| 646.9 | A | 0.3492 | 1.662 | 0.0229 | 0.0737 |
| 652.8 | A | 0.5411 | 0.833 | 0.0050 | 0.0902 |
| 657.5 | A | 0.4645 | 0.515 | -0.0068 | 0.0298 |
| 664.0 | A | 0.2089 | 3.307 | 0.0568 | 0.0829 |
| 676.9 | A | 0.4398 | 0.612 | 0.0036 | 0.0471 |
| 699.4 | A | 0.6785 | 0.541 | -0.0002 | 0.0391 |
| 705.3 | A | 0.2129 | 0.984 | 0.0081 | 0.0183 |
| 715.7 | A | 0.4611 | 0.680 | 0.0122 | 0.0359 |
| 728.3 | A | 0.6858 | 1.781 | -0.1187 | 0.1188 |
| 741.3 | A | 0.6476 | 2.606 | 0.0637 | 0.1510 |
| 754.4 | A | 0.3810 | 1.221 | 0.0050 | 0.0446 |
| 768.1 | A | 0.7258 | 0.677 | -0.0431 | 0.0431 |
| 772.6 | A | 0.2828 | 1.256 | -0.0024 | 0.0317 |
| 792.0 | A | 0.3479 | 2.439 | -0.0424 | 0.0847 |

Together with the electrons' part, the tensor at zero strain is:

```
 0.858   0.508  -0.212
 0.089  -1.074   0.220
 0.136   0.184  -1.177
 0.011  -0.535  -0.529
-0.504   0.117   0.298
-0.165   0.367   0.207
```

So r₃₃ is -0.566 from the electrons plus -0.611 from the ions, or -1.177 pm/V. The estimate for d gives an error of 0.001, an error of 0.0249 Å² in each atom's Raman slopes 0.020, the tests of the frequencies 0.002 and the error of ε∞ 0.001, which is 0.020 in quadrature. A slow field also strains the crystal, which adds a part that isn't included. The light's frequency is taken as zero.

The entries depend on the axes, which are the Cartesian ones of the relaxed cell. Over all directions the largest coefficient is 1.64, with the light polarised along (0.42, -0.50, -0.76) and the field along (0.39, -0.43, -0.81).

### A check with other Raman tensors

The tensors above were kept so that r agrees with the Raman spectrum. Averaged over the symmetry, they are these slopes of the cell's polarisability in Å², for a shift of one atom of each site along each axis, as xx, yy, zz, yz, xz and xy:

```
F1 x 0.211 0.257 -0.323 0.333 -0.051 0.425
F1 y 1.174 -0.207 2.602 -0.816 0.304 -0.444
F1 z -0.088 0.971 -0.279 0.919 -0.172 0.335
F2 x -1.506 -0.498 -0.849 -0.130 0.257 -0.341
F2 y -0.072 1.202 0.749 -0.359 -0.460 0.288
F2 z 0.157 -0.611 -0.751 0.393 -0.142 -0.416
F3 x -1.414 -1.407 -0.344 0.610 0.143 -0.388
F3 y 0.239 0.038 0.169 1.001 -0.072 -0.611
F3 z 0.449 1.366 1.577 -0.499 0.084 0.504
F4 x -2.421 -1.623 -1.095 -0.029 -0.864 -1.532
F4 y -1.867 -5.358 -2.053 -0.956 -0.225 -1.041
F4 z -1.390 -1.649 -2.872 -1.526 -0.769 -0.329
F5 x 1.423 -0.191 -0.062 -0.306 -0.664 -0.737
F5 y -1.417 -0.186 -0.110 -0.002 0.301 0.387
F5 z -1.017 -0.179 -1.102 0.215 0.162 0.097
F6 x 3.467 1.656 0.606 0.067 -0.791 -0.995
F6 y -2.125 -3.313 -0.529 -0.875 -0.055 0.979
F6 z -2.103 -1.663 -2.798 -0.781 0.881 -0.042
F7 x -1.594 -0.720 -0.936 0.151 -0.816 0.161
F7 y 0.701 0.513 0.503 -0.514 0.198 -0.192
F7 z -1.958 -1.553 -3.022 0.242 -0.340 0.080
F8 x 1.579 0.886 1.067 -0.113 0.754 -0.244
F8 y -0.465 -1.017 -0.493 0.874 0.141 0.425
F8 z 1.511 1.803 3.265 -0.482 0.571 -0.189
F9 x 1.028 0.709 0.573 -0.095 -0.202 -0.956
F9 y -1.743 -3.282 -1.875 0.112 0.214 0.452
F9 z -0.625 -0.729 -1.772 -0.636 0.370 0.134
F10 x -3.401 -1.625 -1.459 0.143 0.438 -0.356
F10 y -0.601 -1.246 -0.484 0.423 0.113 -0.848
F10 z 0.729 0.462 1.198 -0.155 -0.800 -0.085
F11 x 2.682 1.497 2.316 -0.286 -0.514 0.491
F11 y 0.895 1.190 1.172 -0.200 -0.257 0.543
F11 z -0.763 -0.653 -1.818 0.421 0.794 -0.190
F12 x -0.508 -0.581 -0.406 -0.092 0.418 0.833
F12 y 1.613 4.000 1.848 0.505 -0.108 -0.419
F12 z 0.568 0.837 1.246 0.762 -0.202 -0.101
F13 x 0.457 -0.768 -0.187 -0.328 -0.043 -0.655
F13 y 0.567 -2.210 -0.686 -0.542 -0.302 -1.137
F13 z 0.584 0.061 0.238 -0.434 -0.149 -0.127
F14 x -1.632 -0.465 0.037 -0.034 -0.322 -0.440
F14 y -0.671 -0.899 -0.078 -0.668 0.199 -0.243
F14 z -0.999 -0.684 -0.901 -0.260 0.053 0.056
F15 x -1.751 -1.874 0.014 0.467 -0.021 0.281
F15 y 0.501 1.955 -0.223 -0.115 0.706 -0.567
F15 z 1.064 1.672 2.381 0.162 -0.095 0.132
F16 x 0.433 0.164 0.099 -0.043 -1.109 0.357
F16 y 0.581 1.554 0.801 -1.401 -0.155 0.207
F16 z -1.872 -2.581 -6.046 -0.098 0.246 -0.109
F17 x -1.594 -0.191 -1.290 0.320 0.598 0.238
F17 y 0.840 0.994 1.122 -0.066 -0.347 -0.201
F17 z 1.005 0.104 2.050 -0.001 -0.753 0.070
F18 x 2.052 0.709 2.935 -0.276 -0.067 -0.099
F18 y -0.072 -0.424 0.050 -0.019 0.014 0.548
F18 z 0.047 0.387 -1.163 0.290 0.329 0.031
F19 x 2.153 0.811 1.056 0.078 0.521 0.403
F19 y 1.409 2.604 1.423 0.816 0.103 0.726
F19 z 1.107 1.003 2.730 0.702 0.487 0.100
F20 x -1.538 -0.428 -0.669 -0.750 -0.205 0.592
F20 y 1.689 2.682 1.144 0.103 -0.587 0.169
F20 z -0.912 -1.225 -2.023 0.914 -0.308 -0.426
F21 x 0.119 0.132 -0.041 -0.065 -1.147 1.186
F21 y 1.839 3.842 2.094 -1.259 -0.162 -0.006
F21 z -1.850 -2.220 -4.555 1.254 0.110 0.105
F22 x -2.193 -1.108 -1.494 -0.725 -0.287 -0.655
F22 y -1.183 -2.958 -2.077 -1.119 -0.433 -0.841
F22 z -0.169 -0.551 -1.027 -0.959 -0.731 -0.198
F23 x -3.986 -1.596 -2.633 0.229 0.460 -0.391
F23 y -0.222 0.160 0.061 0.488 0.153 -0.747
F23 z 1.762 1.202 3.664 -0.057 -1.271 0.395
F24 x 1.426 0.673 1.099 0.161 0.142 -0.107
F24 y 0.185 0.316 0.257 -0.159 0.119 0.350
F24 z 0.044 -0.305 -2.956 -0.173 0.315 0.488
F25 x 1.774 0.393 1.809 0.230 -0.145 -0.308
F25 y -0.899 -2.327 -1.907 -0.024 0.077 0.138
F25 z 0.194 0.515 -0.517 -1.101 0.804 -0.351
F26 x 2.749 0.701 1.439 -0.284 0.453 0.170
F26 y 0.037 0.579 0.228 0.801 -0.499 0.296
F26 z 2.265 1.445 2.850 0.122 -0.388 -0.054
F27 x 1.641 0.573 1.054 0.127 0.361 -0.175
F27 y -0.320 -1.487 -0.617 0.283 0.052 0.187
F27 z 0.545 0.518 1.573 -0.431 0.464 0.337
F28 x -0.202 0.044 -0.094 -0.236 0.176 -0.748
F28 y -1.936 -0.675 -0.940 0.197 0.054 0.746
F28 z 0.497 -0.120 0.542 -0.245 -0.191 -0.147
F29 x -1.759 -1.807 -0.855 -0.521 -0.153 0.167
F29 y -0.167 -0.493 -0.077 -0.034 0.274 0.121
F29 z -0.167 0.469 0.218 -0.006 -0.415 0.270
F30 x 4.845 1.883 2.115 0.473 1.036 0.667
F30 y 0.517 0.986 0.595 0.541 -0.105 1.204
F30 z 1.958 0.889 2.733 0.803 1.648 0.249
F31 x 2.295 1.779 0.670 -0.126 -0.083 0.630
F31 y 0.683 2.455 0.564 0.042 -0.020 0.832
F31 z 0.164 0.572 0.476 0.519 0.449 0.034
F32 x -3.853 -0.737 -1.300 0.235 -1.853 -0.008
F32 y -0.862 -1.095 -0.778 -0.947 0.122 -0.523
F32 z -3.929 -1.545 -4.205 0.061 -1.178 0.286
F33 x 0.856 -0.717 -0.355 -0.179 0.639 0.675
F33 y 1.118 0.149 0.247 -0.358 0.167 0.095
F33 z 0.870 -0.480 -0.249 0.193 0.043 0.279
F34 x -2.847 -1.376 -1.607 -0.075 1.122 -0.549
F34 y -0.978 -2.038 -1.455 1.246 0.258 -0.803
F34 z 1.448 1.705 4.952 -0.448 -1.130 0.106
F35 x 0.593 0.947 -0.326 0.681 0.068 -0.078
F35 y 0.717 1.283 0.711 -0.777 -0.012 0.765
F35 z -0.450 -1.310 -0.620 -0.219 -0.466 0.425
F36 x 4.772 2.138 2.016 0.838 -0.054 -0.485
F36 y -1.376 -3.019 -1.432 -0.616 0.323 0.924
F36 z 0.408 0.096 0.069 -0.699 1.052 0.136
Ti1 x -3.261 -0.745 -0.419 -0.233 -1.004 -0.841
Ti1 y -1.122 -2.340 -2.615 0.217 0.403 -0.932
Ti1 z -0.762 1.295 -0.313 -1.135 -0.516 -0.415
Ti2 x -3.515 -0.886 -0.710 0.120 0.780 0.648
Ti2 y 1.005 2.135 1.301 1.351 -0.142 -0.464
Ti2 z 0.579 1.600 4.770 0.644 -0.370 -0.327
Ti3 x 1.552 0.825 -1.207 0.132 0.996 0.274
Ti3 y 1.107 0.737 -0.270 0.864 0.252 -0.155
Ti3 z 0.378 -0.477 1.406 -0.080 1.153 -0.118
Ti4 x 0.456 1.491 0.340 -0.271 0.239 1.163
Ti4 y 0.649 2.809 1.157 0.702 0.596 0.465
Ti4 z 0.430 0.741 2.394 1.221 -0.178 0.046
Ti5 x -0.136 0.020 -0.211 -0.205 -1.027 0.621
Ti5 y 1.096 0.527 1.332 -0.454 -0.860 -0.218
Ti5 z -1.047 -0.040 -2.983 0.454 0.500 -0.445
Ti6 x -0.168 0.965 0.637 0.286 0.805 -0.124
Ti6 y -0.629 0.019 -1.284 1.186 -0.518 -0.319
Ti6 z 1.978 -0.649 2.179 0.312 -0.575 -0.305
Co1 x -0.335 0.183 0.208 0.214 -0.065 0.319
Co1 y 0.329 0.493 0.530 0.469 0.159 0.084
Co1 z -1.253 0.105 -0.407 0.177 0.214 -0.233
Sb1 x 0.232 -0.261 -0.870 0.141 0.320 -0.068
Sb1 y -0.317 -0.805 -0.358 -0.321 -0.129 -0.183
Sb1 z 0.796 0.298 0.817 -0.186 0.105 0.334
Yb1 x 0.902 0.174 -0.985 -0.443 0.107 0.158
Yb1 y -0.591 -0.611 -0.402 0.422 0.374 -0.213
Yb1 z -0.183 -0.272 -0.128 0.001 0.267 0.081
Au1 x -0.079 -0.007 0.640 -0.193 0.654 0.822
Au1 y 0.143 2.769 0.079 -0.044 -0.230 0.173
Au1 z 0.000 -0.618 -0.818 -0.169 0.036 -0.502
```

With them the tensor at zero strain, in pm/V, is:

```
 1.009   0.359  -0.224
 0.189  -1.060   0.198
 0.127   0.182  -1.173
 0.115  -0.622  -0.534
-0.583   0.211   0.300
-0.348   0.493   0.218
```

So they differ from the spectrum's by 4.8% in root mean square, have an estimated error of 4.1% of their largest entry, and give r₃₃ = -1.17, which is 0.4% from the first value.

The error bars are numerical, and rounded up. They leave out the functional's own error, which is usually the larger, and all effects of temperature.

For polymorph F3 of YbTi6CoSbAuF36, the program warns that its third-order run isn't converged in its k-points, as a finer mesh didn't fit in the GPU's memory, and that the Raman and second-harmonic tensors of that run may each be off by about 4%; the program warns that it left out part of an open shell's relaxation, as too slow or unstable, so its third-order tensors aren't the fully static ones, and may be far off.

## Photoelasticity: polymorph F3 of YbTi6CoSbAuF36

The state of this polymorph that was run is F3-1.

The modes are from r²SCAN+rVV10 with a Hubbard U of 1.29 eV on Au, 4.57 eV on Co and 3.39 eV on Yb, and the response to a field from HSE06, in our DFT code. The log of the vibrations tells of the spins and the U.

A strain changes the refractive indices. The photoelastic tensor p is the slope of the inverse of ε∞ against the strain.

The relaxed cell was strained in each of the six ways, in both senses, with the atoms held at their fractional places. The stress in GPa, positive in tension, and the forces in eV/Å are from r²SCAN+rVV10 with a Hubbard U of 1.29 eV on Au, 4.57 eV on Co and 3.39 eV on Yb on a mesh of 6×3×3 k-points. ε∞ is from HSE06 on a mesh of 3×2×2. Shears are engineering strains, and tensors are listed as xx, yy, zz, yz, xz and xy. Our DFT code returned:

```
strain xx +1%
stress 2.0033 0.8130 0.9232 0.0576 -0.0507 0.1002
ε∞ 2.416088 2.408651 2.398028 0.037034 -0.025563 0.037449
F1 -0.02161 -0.00005 -0.01491
F2 0.10567 -0.03946 0.01895
F3 0.08817 -0.02889 -0.06543
F4 0.08914 0.08338 0.04681
F5 0.04609 0.00151 0.02925
F6 -0.11715 0.08157 0.10615
F7 0.00698 0.00215 0.05061
F8 -0.07272 0.02792 -0.08791
F9 -0.02282 0.03755 0.01622
F10 0.34678 0.10981 -0.10093
F11 -0.17465 -0.05804 0.03411
F12 0.01852 -0.02380 -0.00558
F13 -0.04433 -0.02371 -0.02600
F14 0.03775 0.02967 0.04790
F15 0.05060 -0.02011 -0.07153
F16 -0.01579 -0.01020 0.03873
F17 0.06889 -0.04912 -0.05670
F18 -0.21136 0.00655 0.04625
F19 -0.08598 -0.05237 -0.05981
F20 0.03784 -0.04663 0.05795
F21 -0.01960 -0.01956 0.01958
F22 0.08022 0.07712 0.01696
F23 0.20132 -0.02759 -0.08494
F24 -0.10857 -0.01795 0.05269
F25 -0.10106 0.09099 -0.00218
F26 -0.02615 -0.04089 -0.06979
F27 -0.07712 0.05945 -0.04510
F28 0.07009 -0.00763 0.01407
F29 0.16844 0.05699 0.00431
F30 -0.25949 -0.05601 -0.12888
F31 -0.13118 -0.05352 -0.02676
F32 0.07635 0.04299 0.09684
F33 0.05854 -0.01782 0.01153
F34 0.14021 0.08003 -0.12070
F35 -0.04989 -0.05559 0.03542
F36 -0.29287 0.16136 -0.03611
Ti1 0.12809 -0.01930 0.14144
Ti2 0.15911 -0.11726 0.06990
Ti3 -0.01788 -0.02026 0.03920
Ti4 -0.01731 -0.01809 0.03631
Ti5 -0.04484 -0.11172 -0.02130
Ti6 0.03036 0.02972 -0.05175
Co1 0.00738 0.00548 0.00477
Sb1 -0.13318 -0.05476 0.01094
Yb1 0.01909 0.00739 0.01428
Au1 0.00995 -0.00126 0.01519

strain xx -1%
stress -2.1199 -0.8694 -0.9884 -0.0607 0.0498 -0.1107
ε∞ 2.407917 2.419971 2.409690 0.037544 -0.024272 0.036270
F1 0.02198 0.00044 0.01469
F2 -0.10869 0.04162 -0.02020
F3 -0.09252 0.03036 0.07015
F4 -0.09110 -0.08747 -0.04810
F5 -0.05363 0.00272 -0.02807
F6 0.11967 -0.08409 -0.11009
F7 -0.00352 -0.00386 -0.05180
F8 0.07488 -0.02826 0.09160
F9 0.02235 -0.03782 -0.01622
F10 -0.37570 -0.12093 0.11258
F11 0.18882 0.06473 -0.04089
F12 -0.01853 0.02261 0.00650
F13 0.04605 0.02634 0.02755
F14 -0.03357 -0.03011 -0.04824
F15 -0.05136 0.01788 0.07292
F16 0.01573 0.01177 -0.04182
F17 -0.07484 0.05178 0.06576
F18 0.22646 -0.00555 -0.05768
F19 0.08852 0.05407 0.06289
F20 -0.03858 0.04607 -0.06116
F21 0.02178 0.02226 -0.02573
F22 -0.08624 -0.08481 -0.01851
F23 -0.21332 0.02872 0.09424
F24 0.11190 0.01849 -0.05577
F25 0.10586 -0.09588 0.00120
F26 0.02462 0.04437 0.07210
F27 0.08025 -0.06412 0.04704
F28 -0.07153 0.01064 -0.01622
F29 -0.18224 -0.06422 -0.00548
F30 0.28037 0.06272 0.14343
F31 0.14181 0.05936 0.02971
F32 -0.08015 -0.04452 -0.10043
F33 -0.06762 0.01524 -0.01453
F34 -0.14267 -0.08249 0.12575
F35 0.05514 0.05455 -0.04146
F36 0.31150 -0.17669 0.03999
Ti1 -0.13464 0.01426 -0.15419
Ti2 -0.16605 0.12949 -0.07418
Ti3 0.02035 0.01901 -0.04167
Ti4 0.01902 0.02267 -0.03879
Ti5 0.04414 0.11353 0.02482
Ti6 -0.02866 -0.02684 0.05566
Co1 -0.00971 -0.00511 -0.00455
Sb1 0.14855 0.06083 -0.01600
Yb1 -0.03049 -0.00025 -0.01422
Au1 -0.01440 -0.00350 -0.01249

strain yy +1%
stress 0.8112 2.1748 0.7945 0.1219 0.0523 -0.0091
ε∞ 2.405373 2.418878 2.397793 0.037613 -0.025127 0.037483
F1 -0.01388 -0.16357 -0.02484
F2 0.07430 -0.00700 0.01381
F3 0.01472 -0.04405 -0.00764
F4 0.11714 0.26786 0.14513
F5 0.01551 0.02465 0.04139
F6 -0.05740 0.10831 0.09351
F7 -0.00755 0.00033 0.01535
F8 -0.01293 0.02344 -0.04370
F9 -0.08774 0.35644 0.13650
F10 0.06017 0.04028 -0.02911
F11 -0.03041 -0.03603 0.00153
F12 0.06283 -0.38949 -0.11394
F13 0.00882 -0.00834 -0.02074
F14 0.00254 0.02006 0.02286
F15 0.04200 -0.00304 -0.07772
F16 -0.00646 -0.03317 0.08170
F17 0.01202 -0.03600 -0.00459
F18 -0.00688 0.01372 -0.02575
F19 -0.06646 -0.06295 -0.05879
F20 0.02076 -0.09271 0.09637
F21 -0.00658 -0.21008 0.18891
F22 0.09405 0.10859 -0.00770
F23 0.02134 -0.01589 -0.00406
F24 -0.01107 -0.01826 -0.00822
F25 -0.08062 0.17272 -0.05463
F26 -0.00299 -0.04055 -0.01526
F27 -0.03514 0.07151 -0.01232
F28 0.04711 0.10938 -0.03490
F29 0.04369 -0.00509 -0.00747
F30 -0.04812 -0.02971 -0.01859
F31 -0.04412 -0.02848 -0.03111
F32 0.01779 0.03814 0.05057
F33 0.00012 -0.09778 -0.00612
F34 0.07249 0.06649 -0.07985
F35 0.00542 -0.15407 0.04160
F36 -0.14076 0.13511 -0.01570
Ti1 0.01406 0.01623 -0.17744
Ti2 0.01285 -0.10630 -0.00987
Ti3 -0.01382 -0.02385 -0.02255
Ti4 -0.10292 -0.04931 -0.08419
Ti5 0.03882 0.08761 0.05450
Ti6 -0.02564 0.00475 -0.02343
Co1 0.02485 0.01214 0.02197
Sb1 0.00368 0.04878 0.00015
Yb1 -0.00967 -0.03239 0.00611
Au1 -0.01589 -0.03841 0.00835

strain yy -1%
stress -0.8711 -2.3203 -0.8509 -0.1340 -0.0656 0.0110
ε∞ 2.418590 2.410043 2.409909 0.037005 -0.024643 0.036272
F1 0.01351 0.18740 0.02295
F2 -0.07750 0.00085 -0.01131
F3 -0.01315 0.04768 0.00472
F4 -0.12544 -0.28412 -0.15611
F5 -0.01550 -0.02550 -0.04222
F6 0.05969 -0.11079 -0.09789
F7 0.00733 0.00027 -0.01752
F8 0.01450 -0.02269 0.04587
F9 0.09594 -0.38292 -0.15007
F10 -0.06405 -0.03949 0.03062
F11 0.03253 0.03707 -0.00261
F12 -0.07005 0.42052 0.12807
F13 -0.01021 0.00814 0.02275
F14 -0.00205 -0.02048 -0.02509
F15 -0.04140 -0.00585 0.07941
F16 0.00643 0.03441 -0.08485
F17 -0.01705 0.03645 0.01052
F18 0.00446 -0.01274 0.02405
F19 0.06957 0.05971 0.06065
F20 -0.02390 0.09728 -0.10406
F21 0.00749 0.22075 -0.20505
F22 -0.10426 -0.11474 0.00845
F23 -0.01945 0.01583 0.00374
F24 0.00958 0.02030 0.01079
F25 0.08952 -0.18151 0.05410
F26 0.00403 0.04303 0.01751
F27 0.03899 -0.07608 0.01421
F28 -0.05045 -0.12473 0.03965
F29 -0.04634 0.01175 0.01019
F30 0.05495 0.03146 0.02207
F31 0.04629 0.02731 0.03298
F32 -0.02104 -0.03908 -0.05328
F33 0.00353 0.10857 0.01065
F34 -0.07416 -0.06644 0.08223
F35 -0.00685 0.15861 -0.04403
F36 0.14755 -0.13970 0.01623
Ti1 -0.01646 -0.01770 0.18174
Ti2 -0.01095 0.11002 0.00664
Ti3 0.01803 0.02467 0.02208
Ti4 0.10788 0.05461 0.09139
Ti5 -0.04336 -0.09536 -0.05421
Ti6 0.03133 -0.00289 0.03141
Co1 -0.02786 -0.01274 -0.02161
Sb1 -0.00257 -0.05723 -0.00176
Yb1 0.00510 0.03894 -0.00706
Au1 0.01583 0.03716 -0.00686

strain zz +1%
stress 0.9228 0.7951 2.1595 -0.1059 -0.0560 0.0014
ε∞ 2.405908 2.409557 2.408251 0.037537 -0.025026 0.036235
F1 -0.02210 0.00872 -0.09184
F2 0.04535 -0.00823 -0.00537
F3 0.07689 -0.03859 -0.09156
F4 0.05180 0.10193 0.11694
F5 -0.00765 0.01899 0.08969
F6 -0.08961 0.11374 0.15745
F7 0.03603 -0.02305 0.20441
F8 -0.13613 0.06358 -0.30274
F9 -0.02790 0.06623 0.05766
F10 0.04935 0.01030 -0.04102
F11 -0.02093 -0.00019 -0.02127
F12 0.01379 -0.05734 -0.05464
F13 0.00326 0.01919 -0.04171
F14 0.02116 0.03207 0.08009
F15 0.06612 -0.02026 -0.21312
F16 -0.02828 -0.12466 0.44897
F17 0.05106 -0.07163 -0.07634
F18 -0.06249 0.01370 -0.00584
F19 -0.05653 -0.06478 -0.09207
F20 0.01429 -0.08138 0.16233
F21 0.00072 -0.17508 0.23335
F22 0.01496 0.01137 0.00528
F23 0.07751 -0.02474 -0.02990
F24 -0.08612 -0.01000 0.02370
F25 -0.03293 0.07150 -0.07056
F26 -0.05335 -0.04472 -0.15143
F27 -0.03549 0.03271 -0.03360
F28 0.02033 0.00990 -0.01450
F29 0.01392 -0.00565 -0.01718
F30 -0.10878 -0.03823 -0.09369
F31 -0.01663 -0.00338 -0.00680
F32 0.09094 0.07950 0.27909
F33 0.01674 -0.02015 0.02380
F34 0.14174 0.12922 -0.21978
F35 -0.03254 -0.07830 0.09370
F36 -0.03700 0.01737 0.00256
Ti1 0.01897 0.17378 -0.01114
Ti2 0.00407 0.11763 -0.27746
Ti3 -0.01829 -0.01088 -0.08744
Ti4 0.00276 -0.05889 -0.08563
Ti5 -0.05547 -0.10620 0.08112
Ti6 -0.00353 -0.04810 -0.02428
Co1 -0.01187 -0.02301 -0.02184
Sb1 0.09106 -0.03343 0.06702
Yb1 0.01620 0.09140 0.01638
Au1 0.00462 -0.01192 0.03922

strain zz -1%
stress -0.9895 -0.8503 -2.2993 0.1204 0.0564 -0.0058
ε∞ 2.418081 2.418996 2.399562 0.036964 -0.024778 0.037448
F1 0.02361 -0.01265 0.09799
F2 -0.04568 0.00524 0.00825
F3 -0.08294 0.04127 0.09526
F4 -0.05319 -0.10822 -0.12018
F5 0.00936 -0.02044 -0.09311
F6 0.09493 -0.12029 -0.16214
F7 -0.04505 0.02895 -0.22479
F8 0.15078 -0.07001 0.32507
F9 0.02793 -0.06815 -0.05712
F10 -0.05230 -0.00985 0.04147
F11 0.01760 -0.00168 0.02620
F12 -0.01359 0.05726 0.05656
F13 -0.00268 -0.01710 0.04425
F14 -0.02408 -0.03543 -0.08598
F15 -0.07125 0.01866 0.22051
F16 0.03145 0.14045 -0.49029
F17 -0.05687 0.07676 0.08201
F18 0.05745 -0.01456 0.01383
F19 0.05964 0.06814 0.09530
F20 -0.01397 0.08308 -0.16850
F21 0.00064 0.18943 -0.24777
F22 -0.01908 -0.01363 -0.00552
F23 -0.07431 0.02613 0.02510
F24 0.09038 0.01041 -0.01110
F25 0.03091 -0.07187 0.07886
F26 0.06214 0.04890 0.16662
F27 0.03603 -0.03459 0.03325
F28 -0.01885 -0.01075 0.01419
F29 -0.01554 0.00746 0.01944
F30 0.11585 0.04140 0.09585
F31 0.01858 0.00306 0.00676
F32 -0.10441 -0.08687 -0.30256
F33 -0.01830 0.02095 -0.02363
F34 -0.14962 -0.13705 0.22819
F35 0.04132 0.07728 -0.10539
F36 0.04022 -0.01927 -0.00219
Ti1 -0.01707 -0.19025 0.01084
Ti2 -0.00459 -0.12792 0.29626
Ti3 0.02409 0.01630 0.09455
Ti4 -0.00514 0.06398 0.08905
Ti5 0.05733 0.10731 -0.07719
Ti6 0.00600 0.05519 0.02356
Co1 0.01285 0.02267 0.02183
Sb1 -0.09458 0.03788 -0.07229
Yb1 -0.01923 -0.08484 -0.01912
Au1 -0.00676 0.00731 -0.04218

strain yz +2%
stress 0.0922 0.2102 -0.2652 1.5060 0.0593 0.1637
ε∞ 2.412857 2.416228 2.405664 0.047143 -0.023949 0.036282
F1 0.03094 0.00246 0.07968
F2 -0.06541 -0.00791 0.00075
F3 -0.01258 -0.00529 -0.03092
F4 0.12350 0.28294 0.21327
F5 -0.01753 0.08783 0.04083
F6 -0.11749 0.20795 0.20807
F7 -0.01487 0.06378 -0.08456
F8 0.09405 -0.09879 0.14017
F9 -0.06598 0.27425 0.14888
F10 -0.07292 -0.06535 0.01800
F11 0.03113 0.03863 0.00405
F12 0.03777 -0.24989 -0.13710
F13 -0.03764 -0.08726 -0.05979
F14 0.03765 0.06221 0.09472
F15 0.04373 -0.09564 -0.04593
F16 0.02318 0.14048 -0.25261
F17 0.05342 -0.06126 -0.07828
F18 -0.04039 0.00949 0.03345
F19 -0.08564 -0.12270 -0.11733
F20 -0.08724 0.16389 -0.13071
F21 0.02349 0.36201 -0.36264
F22 0.02505 0.01362 0.01014
F23 0.03690 -0.00738 -0.04565
F24 0.01777 -0.01210 0.07256
F25 -0.01816 -0.08766 0.09490
F26 -0.07257 -0.03154 -0.09099
F27 0.05952 -0.03923 0.05173
F28 -0.02836 -0.05124 0.03952
F29 0.05371 0.01347 0.04157
F30 -0.09102 -0.04219 -0.07339
F31 -0.03108 -0.04855 -0.00964
F32 0.06980 0.10655 0.15663
F33 0.03013 -0.01656 -0.03146
F34 -0.16615 -0.16583 0.24387
F35 0.03413 0.06359 -0.12774
F36 0.02857 -0.00933 0.02604
Ti1 -0.02865 -0.29446 0.30820
Ti2 -0.09565 -0.02496 0.19656
Ti3 -0.02884 -0.10095 -0.08274
Ti4 -0.04948 -0.18291 -0.17309
Ti5 0.27875 0.16140 -0.17063
Ti6 0.06665 -0.18569 -0.18123
Co1 0.02465 0.02378 -0.03532
Sb1 -0.00205 -0.00732 -0.04513
Yb1 -0.01756 -0.01562 0.17160
Au1 0.02276 0.03930 -0.02826

strain yz -2%
stress -0.1452 -0.3012 0.1872 -1.5043 -0.0685 -0.1652
ε∞ 2.411266 2.412638 2.402348 0.027363 -0.025838 0.037431
F1 -0.02560 -0.00494 -0.06747
F2 0.05960 -0.00073 0.00428
F3 0.01655 0.01072 0.02737
F4 -0.13738 -0.30640 -0.22897
F5 0.02159 -0.09585 -0.05100
F6 0.13189 -0.22439 -0.22387
F7 0.01277 -0.06308 0.07626
F8 -0.09007 0.09813 -0.13337
F9 0.07469 -0.29638 -0.15728
F10 0.07039 0.06799 -0.01431
F11 -0.03037 -0.03885 -0.00393
F12 -0.04224 0.26536 0.14130
F13 0.04447 0.09769 0.06749
F14 -0.04172 -0.06623 -0.09795
F15 -0.04749 0.09555 0.05571
F16 -0.02333 -0.13803 0.23884
F17 -0.06271 0.06399 0.09326
F18 0.03726 -0.00761 -0.03468
F19 0.09645 0.13137 0.12537
F20 0.08177 -0.15265 0.12106
F21 -0.02050 -0.32918 0.32012
F22 -0.02948 -0.01476 -0.00813
F23 -0.03336 0.00601 0.04235
F24 -0.01792 0.01166 -0.06856
F25 0.01935 0.08448 -0.09075
F26 0.07461 0.03265 0.09345
F27 -0.05379 0.03540 -0.04928
F28 0.02825 0.04774 -0.03753
F29 -0.05451 -0.00759 -0.03940
F30 0.09701 0.04534 0.07856
F31 0.03389 0.04920 0.01042
F32 -0.07742 -0.10621 -0.16550
F33 -0.03007 0.02149 0.02995
F34 0.15340 0.15948 -0.23250
F35 -0.03185 -0.05601 0.12182
F36 -0.02612 0.00935 -0.02536
Ti1 0.02550 0.28408 -0.28353
Ti2 0.09538 0.01848 -0.18852
Ti3 0.03565 0.09785 0.08330
Ti4 0.06002 0.19484 0.18120
Ti5 -0.27575 -0.17271 0.15496
Ti6 -0.06659 0.19780 0.18559
Co1 -0.02478 -0.02307 0.03443
Sb1 -0.00387 0.01337 0.04911
Yb1 0.00517 0.01977 -0.16353
Au1 -0.02874 -0.05512 0.02926

strain xz +2%
stress -0.1551 0.0889 -0.1764 0.0669 1.8232 0.1160
ε∞ 2.410190 2.413637 2.402834 0.038470 -0.016433 0.036770
F1 -0.03160 0.00840 -0.05219
F2 0.02247 -0.03666 0.07525
F3 -0.15747 0.05019 0.17332
F4 0.07301 0.12662 0.09727
F5 0.05972 -0.04748 -0.03760
F6 0.18476 -0.15094 -0.19891
F7 0.09359 -0.02357 0.14474
F8 -0.20089 0.07689 -0.28929
F9 0.05727 -0.07715 -0.06953
F10 -0.24262 -0.07175 0.12965
F11 0.13003 0.02621 -0.02279
F12 -0.03197 0.03673 0.03356
F13 -0.04800 -0.02759 -0.03297
F14 0.04489 0.02554 0.08227
F15 -0.12930 0.03194 0.15457
F16 0.06461 0.02648 -0.06408
F17 -0.14899 0.09947 0.08604
F18 0.18829 -0.02540 -0.09362
F19 -0.10995 -0.09322 -0.10410
F20 0.09211 -0.07423 0.00466
F21 0.04102 0.02086 -0.00262
F22 0.05820 0.03630 0.03573
F23 -0.22660 0.04074 0.13078
F24 0.10789 0.04625 -0.15007
F25 0.01244 -0.03918 -0.00214
F26 -0.11013 -0.05772 -0.13705
F27 -0.08254 0.08679 -0.06522
F28 0.02512 -0.00640 0.03744
F29 0.02791 0.02834 0.04434
F30 -0.26838 -0.06714 -0.18864
F31 -0.03567 -0.02561 -0.03678
F32 0.15301 0.07953 0.23413
F33 0.04634 -0.00912 0.01561
F34 -0.25371 -0.17827 0.29225
F35 0.07164 0.06467 -0.10494
F36 -0.04834 0.03050 -0.05957
Ti1 0.29256 -0.05273 0.05045
Ti2 0.11063 -0.06972 -0.00372
Ti3 0.07948 -0.04895 -0.08760
Ti4 0.09817 -0.16061 0.00795
Ti5 -0.00906 0.32144 -0.16930
Ti6 -0.06383 0.11384 0.07376
Co1 -0.01911 0.02212 -0.04965
Sb1 0.05701 0.02828 0.14396
Yb1 0.01120 -0.08134 -0.04746
Au1 0.01481 -0.00332 0.02216

strain xz -2%
stress 0.0465 -0.1464 0.0486 -0.0608 -1.8183 -0.1238
ε∞ 2.414091 2.415113 2.405271 0.036112 -0.033416 0.037005
F1 0.03415 -0.00984 0.05454
F2 -0.02876 0.03975 -0.07673
F3 0.13858 -0.04553 -0.15606
F4 -0.07816 -0.13775 -0.10318
F5 -0.05854 0.04428 0.03178
F6 -0.17585 0.13670 0.18764
F7 -0.09631 0.02757 -0.16100
F8 0.21281 -0.08585 0.31556
F9 -0.05665 0.07514 0.06766
F10 0.22786 0.06644 -0.12537
F11 -0.11901 -0.02251 0.02407
F12 0.03059 -0.03682 -0.03124
F13 0.05345 0.03254 0.03617
F14 -0.04818 -0.03020 -0.09147
F15 0.12096 -0.02795 -0.14366
F16 -0.06532 -0.02507 0.06320
F17 0.13699 -0.08910 -0.07403
F18 -0.17063 0.02484 0.08363
F19 0.11844 0.10181 0.11187
F20 -0.09365 0.07629 -0.01110
F21 -0.04060 -0.01795 -0.00331
F22 -0.06171 -0.03876 -0.03490
F23 0.20740 -0.03614 -0.12047
F24 -0.09238 -0.04114 0.13700
F25 -0.01286 0.03977 0.00676
F26 0.11604 0.06819 0.15550
F27 0.08814 -0.09435 0.06579
F28 -0.02789 0.00804 -0.03899
F29 -0.03434 -0.02738 -0.04523
F30 0.29983 0.07673 0.20687
F31 0.04012 0.02654 0.03762
F32 -0.16161 -0.08813 -0.25785
F33 -0.05668 0.00621 -0.02114
F34 0.23529 0.16140 -0.26970
F35 -0.05960 -0.06266 0.08661
F36 0.05028 -0.03262 0.05840
Ti1 -0.30035 0.04447 -0.08060
Ti2 -0.10809 0.06841 -0.00379
Ti3 -0.07637 0.04979 0.08228
Ti4 -0.09454 0.16974 -0.01253
Ti5 0.02130 -0.31111 0.17467
Ti6 0.07337 -0.10597 -0.07100
Co1 0.02304 -0.02380 0.05460
Sb1 -0.06068 -0.02660 -0.15088
Yb1 -0.02362 0.07410 0.05371
Au1 -0.02630 -0.00150 -0.01166

strain xy +2%
stress 0.1670 -0.0756 -0.0217 0.1557 0.1158 1.6482
ε∞ 2.414161 2.416840 2.403869 0.036926 -0.024644 0.046303
F1 -0.01032 -0.02428 0.03780
F2 -0.07032 0.12512 -0.04705
F3 -0.01606 -0.00275 -0.00025
F4 0.14574 0.21398 0.12848
F5 -0.05971 0.00597 -0.03419
F6 0.13436 -0.14870 -0.14765
F7 0.01359 0.00500 -0.03520
F8 0.05430 -0.04311 0.08985
F9 0.09969 -0.19249 -0.07169
F10 0.24084 0.14404 -0.06421
F11 -0.14883 -0.10472 0.01520
F12 -0.07590 0.14089 0.03880
F13 -0.02539 0.02291 -0.01027
F14 0.03911 0.01828 0.03843
F15 -0.07063 0.06947 0.09281
F16 -0.01635 -0.00847 0.00082
F17 -0.09065 0.05634 0.08740
F18 0.00211 -0.03917 -0.02219
F19 -0.08383 -0.13457 -0.09095
F20 -0.06928 0.08266 -0.12834
F21 -0.02744 -0.02442 0.02397
F22 0.16898 0.16835 -0.00018
F23 -0.00465 0.04744 -0.00351
F24 -0.01076 -0.03647 0.01664
F25 0.17801 -0.19652 -0.00921
F26 -0.08808 -0.01368 -0.06126
F27 0.12845 -0.10196 0.07665
F28 -0.03820 0.06806 -0.01639
F29 0.13525 0.07080 0.01979
F30 -0.13194 -0.09212 -0.07967
F31 -0.13470 -0.08947 -0.03364
F32 0.06796 0.04849 0.07558
F33 0.01026 -0.04634 0.00107
F34 0.13887 0.13978 -0.14357
F35 -0.07898 0.03011 0.03433
F36 0.34950 -0.26833 0.04655
Ti1 -0.02749 0.11502 -0.03025
Ti2 -0.26801 0.04864 -0.04239
Ti3 -0.02605 0.01984 -0.05808
Ti4 -0.09883 -0.11895 -0.11188
Ti5 -0.21668 0.06035 0.28339
Ti6 0.11743 -0.03414 0.09413
Co1 -0.01345 0.03972 0.06416
Sb1 -0.09907 0.02902 0.01945
Yb1 0.00274 0.01136 -0.04526
Au1 -0.02552 -0.06095 0.00205

strain xy -2%
stress -0.2552 -0.0363 -0.0356 -0.1732 -0.1244 -1.6547
ε∞ 2.410100 2.412148 2.404040 0.037646 -0.025046 0.027552
F1 0.01093 0.02300 -0.03690
F2 0.05872 -0.11930 0.04118
F3 0.01905 0.00757 -0.00526
F4 -0.15541 -0.23439 -0.14050
F5 0.04682 -0.00020 0.03153
F6 -0.12879 0.13966 0.13553
F7 -0.00965 -0.00559 0.03455
F8 -0.05236 0.04199 -0.08788
F9 -0.09956 0.18077 0.06732
F10 -0.25534 -0.14674 0.07244
F11 0.16038 0.11014 -0.02295
F12 0.07854 -0.13574 -0.03591
F13 0.02924 -0.02145 0.01399
F14 -0.04207 -0.01859 -0.04089
F15 0.06806 -0.07452 -0.08682
F16 0.01583 0.01101 -0.00458
F17 0.08279 -0.05582 -0.07732
F18 -0.00379 0.03831 0.01957
F19 0.09246 0.14467 0.10056
F20 0.06763 -0.07664 0.11735
F21 0.02977 0.02945 -0.02917
F22 -0.19039 -0.19042 -0.00229
F23 0.00737 -0.04638 0.00315
F24 0.01341 0.03759 -0.01531
F25 -0.15686 0.17442 0.00428
F26 0.08631 0.01677 0.06145
F27 -0.11768 0.09513 -0.06781
F28 0.02862 -0.05719 0.01129
F29 -0.15726 -0.08005 -0.02422
F30 0.14088 0.09554 0.08652
F31 0.14876 0.09226 0.03890
F32 -0.06973 -0.04889 -0.07769
F33 -0.01366 0.05598 0.00036
F34 -0.14651 -0.14503 0.15426
F35 0.08155 -0.02521 -0.03648
F36 -0.31444 0.24589 -0.04176
Ti1 0.03469 -0.10685 0.03270
Ti2 0.26481 -0.02861 0.03096
Ti3 0.02998 -0.01760 0.05842
Ti4 0.09962 0.11920 0.11837
Ti5 0.20479 -0.06224 -0.28550
Ti6 -0.11495 0.03470 -0.07997
Co1 0.00842 -0.04640 -0.06884
Sb1 0.09857 -0.02216 -0.01709
Yb1 -0.00517 0.01169 0.04976
Au1 0.02564 0.06027 0.00072
```

For the strain xx, ε∞ xx has the slope (2.416088 − 2.407917)/0.02 = 0.4085. The slope of the inverse is −ε∞⁻¹ (slope) ε∞⁻¹. Here and for the indices, ε∞ is the unstrained one of the permittivity's run, from a mesh of 3×2×2, whose xx, yy, zz, yz, xz and xy are 2.4118, 2.4142, 2.4037, 0.0373, -0.0249, 0.0368. With the light's pairs xx, yy, zz, yz, xz and xy as rows and the strains as columns, and averaged over the symmetry, p with the atoms held is:

```
-0.070   0.114   0.104  -0.007   0.015  -0.015
 0.097  -0.075   0.081  -0.013   0.007  -0.018
 0.101   0.105  -0.075  -0.012   0.009   0.001
 0.001  -0.006  -0.005  -0.085  -0.009   0.003
 0.012   0.007   0.002  -0.007  -0.073  -0.001
-0.011  -0.011   0.007   0.004   0.002  -0.080
```

The strain's forces shift the atoms by the inverse of the force constants times those forces, and the Raman tensors turn the shifts into a further change of ε∞, 4π/V times their product. That adds:

```
 0.271   0.126   0.166   0.015  -0.012   0.009
 0.148   0.255   0.180   0.010   0.001   0.011
 0.180   0.144   0.312  -0.031  -0.013   0.007
-0.003  -0.014  -0.021   0.064   0.009   0.008
-0.023  -0.001  -0.012   0.006   0.061   0.004
 0.024   0.004   0.011  -0.006  -0.003   0.048
```

So the whole tensor is:

```
 0.201   0.240   0.271   0.008   0.003  -0.006
 0.245   0.180   0.261  -0.003   0.008  -0.007
 0.281   0.250   0.237  -0.043  -0.004   0.008
-0.002  -0.020  -0.026  -0.021   0.000   0.010
-0.012   0.005  -0.010  -0.001  -0.012   0.003
 0.014  -0.007   0.019  -0.002  -0.001  -0.032
```

The strain yy was repeated from a mesh of 4×3×2, which returned these values of ε∞ for its two senses:

```
2.406978 2.419257 2.398068 0.037719 -0.025389 0.037393
2.420216 2.410441 2.410189 0.037115 -0.024913 0.036173
```

Its largest entry is p₃₁ = 0.281. The tests of the frequencies move the ions' part by up to 0.0011, and an error of 0% in every Raman tensor, half of the largest change that the finer mesh made in a tensor's square, by up to 0.0013. That repeat moves its column by up to 0.0002. In quadrature, and rounded up, that is ±0.002. The cutoff and the size of the strains weren't tested.

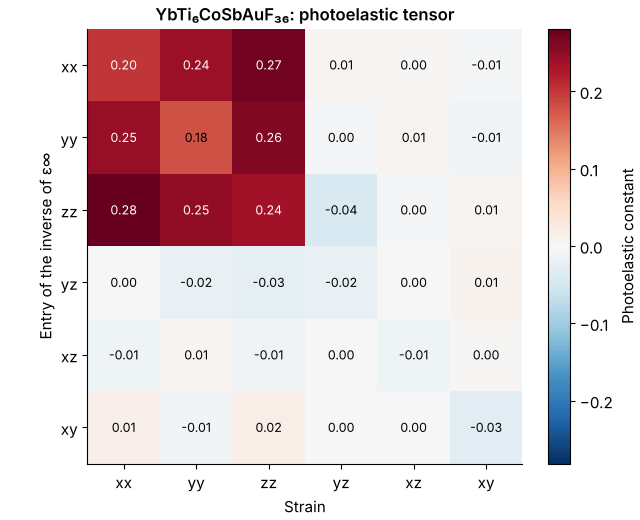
The photoelastic constants of polymorph F3 of YbTi6CoSbAuF36, with the atoms free: the change of each entry of the inverse of ε∞ for each strain.

The same stresses and forces give the elastic constants in GPa, with the atoms free:

```
52.8  28.3  12.2   6.2   8.0   2.4
28.3  69.4  18.0   3.1   2.7   5.4
12.2  18.0  45.7   5.6   3.9   0.2
 6.2   3.1   5.6  17.5   0.9   7.4
 8.0   2.7   3.9   0.9  18.8  -1.9
 2.4   5.4   0.2   7.4  -1.9  26.5
```

Their inverse gives the strains for a pressure of 1 GPa as -1.5317, -0.4304, -1.8394, 1.1539, 1.0439, -0.0087%. Through p, ε∞ then changes by 0.05234, 0.05415 and 0.05940 along x, y and z, and over 2n that is 0.01685, 0.01743 and 0.01916 in the index for each GPa.

Sound bends light in proportion to n⁶p²/ρv³. The density ρ is 4115 kg/m³, and the speed v of a compression along each axis, taken as √(C/ρ) with that axis's own constant, is 3581, 4106 and 3333 m/s. With the light's polarisation as rows and the sound's direction as columns, the figures in 10⁻¹⁵ s³/kg are:

```
3.01  2.84  6.75
4.47  1.59  6.28
5.81  3.04  5.12
```

That leaves out the coupling to shear waves along an axis of low symmetry.

The error bars are numerical, and rounded up. They leave out the functional's own error, which is usually the larger, and all effects of temperature.


```
Our DFT code, r²SCAN+rVV10+U with spin, the stress and forces of a strained cell: 46 atoms (P1 at rest), 6×3×3 k-points, 500 eV, 140 s (median of 12 runs) on one NVIDIA GB200 GPU
Our DFT code, HSE06 with spin, ε∞ of a strained cell: 46 atoms (P1 at rest), 3×2×2 k-points, 500 eV, 12.0 min (median of 12 runs) on one NVIDIA GB200 GPU
Our DFT code, HSE06 with spin, ε∞ of a strained cell, from a finer mesh: 46 atoms (P1 at rest), 4×3×2 k-points, 500 eV, 22.3 min (median of 2 runs) on one NVIDIA GB200 GPU
```

## Thermal expansion and heat capacity of polymorph F3

The phonons here are calculated in the learned interatomic potential that was used for the structure search.

A harmonic crystal doesn't expand. A real one does because its frequencies change with strain, so that straining it can lower the phonons' free energy at the cost of some elastic energy. Two routes are taken. The first expands to first order about the static structure, which gives every direction. The second finds the least of the free energy over several volumes, which also gives the bulk modulus against temperature, but it keeps the static shape of the cell at each volume. Neither includes the change of frequency that the phonons' own amplitudes bring.

Polymorph F3 is an ensemble of orderings, and the values are those of ordering F3-1 (P1, 46 atoms) alone. It stands for 96% of the weight at 300 K, which is its own and that of any other orderings that weren't calculated and are assigned to it. It is periodic, so disorder among the sites isn't included.

### Polymorph F3

The ordering (P1, 46 atoms) was taken from DFT and relaxed again in the learned potential, since phonons need a structure at rest in the forces that are used. Its volume went from 13.432 to 13.597 Å³ per atom, a change of 1.2%, and the furthest that an atom moved within the cell was 0.289 Å. The conventional cell is then a = 5.195, b = 10.565 and c = 12.654 Å, with α = 112.4°, β = 98.7° and γ = 95.5°.

The force constants come from moving each of the 46 atoms of the primitive cell by ±0.02 Å along three axes, in a supercell of 2990 atoms whose shortest repeat is 36.7 Å. On a mesh of 12×6×6 wave vectors, which avoids Γ, the frequencies reach 24.63 THz and average 9.33 THz. The lowest is 0.15 THz, so none is imaginary.

The mesh's modes are spread as follows, per atom of the crystal. Each mode is divided among the elements by their shares of its kinetic energy.

| Frequency (THz) | All | F | Ti | Co | Sb | Yb | Au |
| --- | --- | --- | --- | --- | --- | --- | --- |
| 0.00 to 0.82 | 0.0097 | 0.0046 | 0.0017 | 0.0003 | 0.0007 | 0.0010 | 0.0013 |
| 0.82 to 1.64 | 0.1003 | 0.0522 | 0.0130 | 0.0025 | 0.0078 | 0.0083 | 0.0165 |
| 1.64 to 2.46 | 0.1870 | 0.1164 | 0.0209 | 0.0040 | 0.0140 | 0.0119 | 0.0198 |
| 2.46 to 3.28 | 0.1911 | 0.1393 | 0.0212 | 0.0038 | 0.0069 | 0.0107 | 0.0092 |
| 3.28 to 4.11 | 0.1920 | 0.1569 | 0.0161 | 0.0037 | 0.0023 | 0.0091 | 0.0039 |
| 4.11 to 4.93 | 0.1982 | 0.1590 | 0.0163 | 0.0079 | 0.0017 | 0.0100 | 0.0034 |
| 4.93 to 5.75 | 0.1857 | 0.1516 | 0.0171 | 0.0079 | 0.0012 | 0.0048 | 0.0031 |
| 5.75 to 6.57 | 0.1882 | 0.1615 | 0.0139 | 0.0071 | 0.0009 | 0.0022 | 0.0027 |
| 6.57 to 7.39 | 0.1503 | 0.1269 | 0.0130 | 0.0069 | 0.0010 | 0.0014 | 0.0011 |
| 7.39 to 8.21 | 0.1553 | 0.1271 | 0.0181 | 0.0045 | 0.0034 | 0.0014 | 0.0008 |
| 8.21 to 9.03 | 0.2138 | 0.1820 | 0.0212 | 0.0024 | 0.0065 | 0.0011 | 0.0006 |
| 9.03 to 9.85 | 0.1958 | 0.1597 | 0.0252 | 0.0046 | 0.0039 | 0.0016 | 0.0008 |
| 9.85 to 10.67 | 0.1140 | 0.0881 | 0.0161 | 0.0061 | 0.0022 | 0.0006 | 0.0010 |
| 10.67 to 11.49 | 0.0904 | 0.0665 | 0.0206 | 0.0022 | 0.0003 | 0.0003 | 0.0005 |
| 11.49 to 12.32 | 0.0457 | 0.0351 | 0.0102 | 0.0002 | 0.0000 | 0.0001 | 0.0000 |
| 12.32 to 13.14 | 0.0118 | 0.0108 | 0.0009 | 0.0000 | 0.0000 | 0.0001 | 0.0000 |
| 13.14 to 13.96 | 0.0534 | 0.0490 | 0.0041 | 0.0001 | 0.0000 | 0.0001 | 0.0002 |
| 13.96 to 14.78 | 0.0692 | 0.0594 | 0.0095 | 0.0000 | 0.0000 | 0.0000 | 0.0002 |
| 14.78 to 15.60 | 0.0647 | 0.0489 | 0.0156 | 0.0001 | 0.0000 | 0.0001 | 0.0000 |
| 15.60 to 16.42 | 0.0731 | 0.0558 | 0.0166 | 0.0002 | 0.0003 | 0.0001 | 0.0001 |
| 16.42 to 17.24 | 0.0410 | 0.0314 | 0.0092 | 0.0001 | 0.0002 | 0.0001 | 0.0000 |
| 17.24 to 18.06 | 0.0555 | 0.0442 | 0.0106 | 0.0001 | 0.0004 | 0.0001 | 0.0000 |
| 18.06 to 18.88 | 0.0551 | 0.0445 | 0.0103 | 0.0001 | 0.0001 | 0.0001 | 0.0000 |
| 18.88 to 19.70 | 0.0540 | 0.0446 | 0.0091 | 0.0001 | 0.0001 | 0.0001 | 0.0000 |
| 19.70 to 20.53 | 0.0575 | 0.0489 | 0.0072 | 0.0001 | 0.0013 | 0.0000 | 0.0000 |
| 20.53 to 21.35 | 0.0517 | 0.0450 | 0.0020 | 0.0001 | 0.0046 | 0.0000 | 0.0000 |
| 21.35 to 22.17 | 0.0505 | 0.0372 | 0.0101 | 0.0001 | 0.0031 | 0.0000 | 0.0000 |
| 22.17 to 22.99 | 0.0359 | 0.0254 | 0.0086 | 0.0000 | 0.0018 | 0.0000 | 0.0000 |
| 22.99 to 23.81 | 0.0542 | 0.0384 | 0.0156 | 0.0000 | 0.0002 | 0.0000 | 0.0000 |
| 23.81 to 24.63 | 0.0550 | 0.0374 | 0.0173 | 0.0000 | 0.0003 | 0.0000 | 0.0000 |

#### Heat capacity and entropy

With x = hν/kT, a mode adds k·x²eˣ/(eˣ − 1)² to the heat capacity, k[x/(eˣ − 1) − ln(1 − e⁻ˣ)] to the entropy, and hν/2 + kT ln(1 − e⁻ˣ) to the free energy. These are averaged over the mesh, and given per atom. The mean square frequency is 126.11 THz², which corresponds to a Debye temperature of (h/k)·√(5⟨ν²⟩/3) = 696 K.

| T (K) | Free energy (meV) | Energy (meV) | Entropy (k) | Cv (k) | Cv (J/(g K)) |
| --- | --- | --- | --- | --- | --- |
| 0 | 57.86 | 57.86 | 0.0000 | 0.0000 | 0.0000 |
| 30 | 57.78 | 58.05 | 0.1022 | 0.2328 | 0.0585 |
| 40 | 57.66 | 58.31 | 0.1890 | 0.3792 | 0.0953 |
| 50 | 57.45 | 58.70 | 0.2897 | 0.5294 | 0.1330 |
| 75 | 56.53 | 60.24 | 0.5740 | 0.8919 | 0.2241 |
| 100 | 54.97 | 62.51 | 0.8752 | 1.2083 | 0.3037 |
| 125 | 52.76 | 65.41 | 1.1741 | 1.4715 | 0.3698 |
| 150 | 49.92 | 68.82 | 1.4622 | 1.6889 | 0.4244 |
| 200 | 42.45 | 76.85 | 1.9963 | 2.0205 | 0.5078 |
| 250 | 32.80 | 86.09 | 2.4737 | 2.2537 | 0.5664 |
| 300 | 21.20 | 96.18 | 2.9001 | 2.4199 | 0.6081 |
| 350 | 7.87 | 106.88 | 3.2827 | 2.5401 | 0.6384 |
| 400 | −7.03 | 118.02 | 3.6279 | 2.6287 | 0.6606 |
| 450 | −23.35 | 129.50 | 3.9416 | 2.6951 | 0.6773 |
| 500 | −40.96 | 141.22 | 4.2283 | 2.7458 | 0.6901 |
| 600 | −79.64 | 165.21 | 4.7356 | 2.8165 | 0.7078 |
| 700 | −122.38 | 189.69 | 5.1735 | 2.8619 | 0.7192 |
| 800 | −168.65 | 214.50 | 5.5577 | 2.8926 | 0.7269 |
| 900 | −218.04 | 239.52 | 5.8998 | 2.9142 | 0.7324 |
| 1000 | −270.23 | 264.70 | 6.2077 | 2.9299 | 0.7363 |

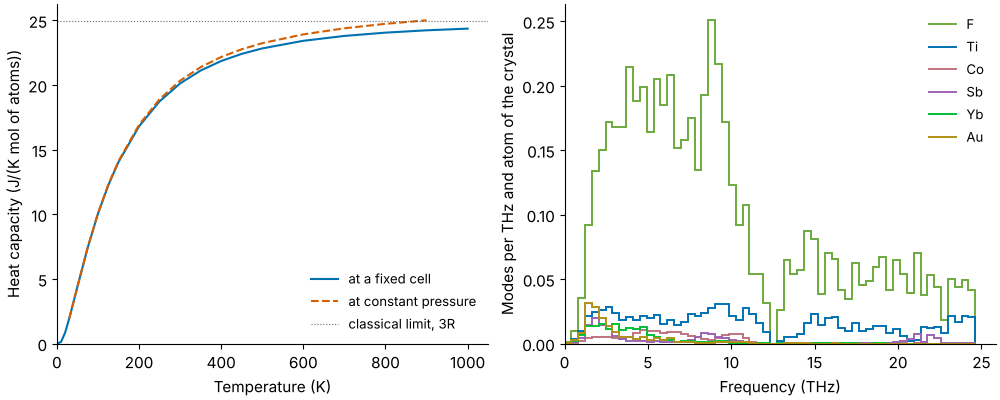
The lattice's heat capacity in F3 (left), and the density of the phonons from which it comes, divided among the elements by their shares of each mode's kinetic energy (right). The curve at constant pressure ends before the strain from warming passes 1.7% in the mean or 3% in one direction.

#### Stiffness

The cell was strained by ±0.6% in each of the six Voigt directions, with shears as engineering strains, and its atoms were relaxed each time. x, y and z are the Cartesian axes in which the conventional cell's unit vectors are a = (1.000, 0.000, 0.000), b = (−0.096, 0.995, 0.000), c = (−0.151, −0.398, 0.905). Stresses are in GPa, and positive in tension.

| Strain | xx | yy | zz | yz | xz | xy | Energy (meV/atom) | Largest shift (Å) |
| --- | --- | --- | --- | --- | --- | --- | --- | --- |
| +xx | 0.332 | 0.173 | 0.073 | 0.042 | 0.055 | 0.023 | 0.084 | 0.048 |
| −xx | −0.331 | −0.178 | −0.072 | −0.044 | −0.059 | −0.020 | 0.085 | 0.048 |
| +yy | 0.170 | 0.389 | 0.087 | 0.021 | 0.004 | 0.030 | 0.103 | 0.035 |
| −yy | −0.181 | −0.402 | −0.095 | −0.018 | −0.004 | −0.031 | 0.105 | 0.035 |
| +zz | 0.070 | 0.088 | 0.245 | 0.038 | 0.023 | 0.004 | 0.066 | 0.035 |
| −zz | −0.076 | −0.095 | −0.261 | −0.037 | −0.023 | −0.003 | 0.066 | 0.034 |
| +yz | 0.042 | 0.019 | 0.035 | 0.104 | −0.006 | 0.041 | 0.030 | 0.018 |
| −yz | −0.045 | −0.020 | −0.040 | −0.103 | 0.007 | −0.041 | 0.029 | 0.018 |
| +xz | 0.055 | 0.004 | 0.022 | −0.006 | 0.105 | −0.006 | 0.030 | 0.030 |
| −xz | −0.059 | −0.004 | −0.024 | 0.007 | −0.103 | 0.004 | 0.027 | 0.030 |
| +xy | 0.021 | 0.030 | 0.003 | 0.041 | −0.005 | 0.159 | 0.043 | 0.019 |
| −xy | −0.024 | −0.031 | −0.005 | −0.041 | 0.005 | −0.159 | 0.044 | 0.018 |

Each column of the stiffness is the difference between two such stresses over 0.012. So C₁₁ = (0.332 − (−0.331))/0.012 = 55.2 GPa. Making the matrix symmetric and giving it the relaxed structure's symmetry changes no entry by more than 0.1 GPa.

| C (GPa) | xx | yy | zz | yz | xz | xy |
| --- | --- | --- | --- | --- | --- | --- |
| xx | 55.2 | 29.3 | 12.1 | 7.2 | 9.5 | 3.6 |
| yy | 29.3 | 65.9 | 15.2 | 3.3 | 0.7 | 5.1 |
| zz | 12.1 | 15.2 | 42.2 | 6.3 | 3.8 | 0.6 |
| yz | 7.2 | 3.3 | 6.3 | 17.2 | −1.1 | 6.8 |
| xz | 9.5 | 0.7 | 3.8 | −1.1 | 17.3 | −0.9 |
| xy | 3.6 | 5.1 | 0.6 | 6.8 | −0.9 | 26.5 |

Its least eigenvalue is 10.5 GPa, so it resists every strain. Its inverse is the compliance S, and one over the sum of S's upper left nine entries is the static bulk modulus under even pressure, 24.2 GPa.

#### Grüneisen parameters

The force constants were calculated again in each of the twelve strained cells. A mode with eigenvector e and angular frequency ω then has γᵢ = −⟨e|∂D/∂εᵢ|e⟩/(2ω²) = −∂ln ω/∂εᵢ, where D is the dynamical matrix, and its volume parameter is the mean of γ along x, y and z. The optical modes at Γ are these. Modes within 0.005 THz share their mean. No separate long-range electric term is added to the phonons, so the splitting of longitudinal from transverse optical modes is missing at Γ and rough near it.

| Mode | THz | Mostly | γ xx | γ yy | γ zz | γ volume |
| --- | --- | --- | --- | --- | --- | --- |
| 4 | 1.07 | F 80% | 6.74 | −0.89 | −1.97 | 1.29 |
| 5 | 1.33 | F 58% | 3.15 | 1.21 | 1.48 | 1.95 |
| 6 | 1.48 | F 58% | 1.42 | 2.08 | 0.94 | 1.48 |
| 7 | 1.55 | F 62% | 2.32 | 0.58 | 1.07 | 1.32 |
| 8 | 1.68 | F 47% | 2.12 | 0.71 | 1.60 | 1.48 |
| 9 | 1.80 | F 51% | 1.36 | 0.58 | 0.59 | 0.84 |
| 10 | 1.96 | F 74% | 4.89 | 0.56 | 1.60 | 2.35 |
| 11 | 2.08 | F 52% | 0.72 | 0.52 | 1.73 | 0.99 |
| 12 | 2.15 | F 64% | 1.00 | 0.21 | 1.03 | 0.75 |
| 13 | 2.18 | F 82% | 0.69 | 1.45 | 0.32 | 0.82 |
| 14 | 2.22 | F 78% | 3.04 | 0.72 | 0.72 | 1.49 |
| 15 | 2.43 | F 73% | 1.98 | 1.37 | 1.23 | 1.53 |
| 16 | 2.55 | F 83% | 0.91 | 1.13 | 0.70 | 0.91 |
| 17 | 2.67 | F 68% | 1.37 | 2.30 | 2.13 | 1.94 |
| 18 | 2.71 | F 69% | 0.95 | 0.96 | 1.61 | 1.17 |
| 19 | 2.75 | F 75% | 1.80 | 1.66 | 1.00 | 1.48 |
| 20 | 2.94 | F 78% | 0.41 | 0.51 | 1.02 | 0.64 |
| 21 | 3.05 | F 78% | 0.88 | 1.07 | 1.33 | 1.09 |
| 22 | 3.09 | F 82% | −0.64 | 1.08 | 0.62 | 0.35 |
| 23 | 3.13 | F 73% | 0.78 | 0.76 | 1.38 | 0.97 |
| 24 | 3.18 | F 70% | 0.82 | 0.79 | 0.97 | 0.86 |
| 25 | 3.24 | F 88% | 0.05 | 0.32 | 1.42 | 0.60 |
| 26 | 3.38 | F 83% | 1.02 | 1.10 | 0.84 | 0.99 |
| 27 | 3.66 | F 82% | 0.83 | 0.91 | 2.02 | 1.25 |
| 28 | 3.72 | F 78% | −0.18 | 0.88 | 0.17 | 0.29 |
| 29 | 3.81 | F 85% | 1.63 | 0.95 | 1.01 | 1.20 |
| 30 | 3.85 | F 81% | 0.96 | 0.63 | 1.24 | 0.94 |
| 31 | 3.92 | F 83% | 0.08 | 1.18 | 0.22 | 0.49 |
| 32 | 4.11 | F 85% | 0.60 | 1.27 | 1.14 | 1.00 |
| 33 | 4.18 | F 77% | 0.39 | 0.93 | 1.60 | 0.97 |
| 34 | 4.23 | F 70% | 0.44 | 0.66 | 0.41 | 0.50 |
| 35 | 4.29 | F 78% | 0.40 | 1.14 | 0.78 | 0.77 |
| 36 | 4.55 | F 82% | 1.83 | −0.18 | 1.01 | 0.89 |
| 37 | 4.57 | F 86% | 0.20 | 1.75 | 0.57 | 0.84 |
| 38 | 4.64 | F 77% | 1.03 | 0.37 | 0.72 | 0.71 |
| 39 | 4.72 | F 75% | 0.14 | 0.17 | 1.01 | 0.44 |
| 40 | 4.80 | F 77% | 0.76 | 0.69 | 0.82 | 0.76 |
| 41 | 4.90 | F 70% | 0.62 | 0.79 | 0.95 | 0.79 |
| 42 | 4.95 | F 86% | 0.80 | 0.72 | 0.70 | 0.74 |
| 43 | 5.01 | F 81% | 1.12 | 0.69 | 0.65 | 0.82 |
| 44 | 5.09 | F 80% | 0.04 | 0.26 | 0.53 | 0.28 |
| 45 | 5.33 | F 86% | 0.34 | 0.50 | 0.76 | 0.53 |
| 46 | 5.40 | F 83% | 0.77 | 0.79 | 0.57 | 0.71 |
| 47 | 5.51 | F 89% | 1.15 | 0.45 | 0.60 | 0.73 |
| 48 | 5.55 | F 80% | 0.20 | 0.17 | 0.36 | 0.24 |
| 49 | 5.68 | F 82% | 0.96 | 1.34 | 0.35 | 0.88 |
| 50 | 5.82 | F 75% | 0.09 | 0.62 | 0.42 | 0.38 |
| 51 | 5.89 | F 89% | 0.47 | 0.35 | 0.48 | 0.43 |
| 52 | 5.98 | F 93% | 0.00 | 0.80 | 0.63 | 0.48 |
| 53 | 6.09 | F 91% | 0.95 | 0.50 | 0.15 | 0.53 |
| 54 | 6.19 | F 86% | 0.25 | 0.23 | 0.24 | 0.24 |
| 55 | 6.21 | F 84% | 0.53 | 0.69 | 0.22 | 0.48 |
| 56 | 6.34 | F 84% | 1.03 | 0.91 | 0.47 | 0.80 |
| 57 | 6.47 | F 84% | 0.50 | 0.73 | 0.38 | 0.54 |
| 58 | 6.53 | F 88% | 0.63 | 0.75 | 0.69 | 0.69 |
| 59 | 6.69 | F 78% | 0.82 | 0.19 | 0.45 | 0.49 |
| 60 | 6.79 | F 86% | 0.44 | 0.42 | 0.13 | 0.33 |
| 61 | 6.90 | F 78% | 0.29 | 0.98 | 0.40 | 0.56 |
| 62 | 7.06 | F 87% | 0.71 | 0.37 | 0.60 | 0.56 |
| 63 | 7.13 | F 81% | 0.23 | 0.30 | 0.21 | 0.25 |
| 64 | 7.28 | F 89% | 0.40 | 0.22 | 0.44 | 0.35 |
| 65 | 7.48 | F 84% | 0.15 | 0.32 | 0.10 | 0.19 |
| 66 | 7.62 | F 80% | 0.10 | 0.09 | −0.01 | 0.06 |
| 67 | 7.66 | F 78% | 0.10 | 0.09 | 0.14 | 0.11 |
| 68 | 7.71 | F 86% | 0.40 | 0.09 | 0.29 | 0.26 |
| 69 | 7.91 | F 75% | 0.27 | 0.28 | 0.16 | 0.24 |
| 70 | 7.93 | F 77% | 0.18 | 0.05 | 0.34 | 0.19 |
| 71 | 8.02 | F 77% | 0.13 | 0.32 | 0.13 | 0.19 |
| 72 | 8.19 | F 83% | 0.14 | 0.32 | 0.34 | 0.27 |
| 73 | 8.35 | F 78% | 0.39 | 0.50 | 0.23 | 0.37 |
| 74 | 8.47 | F 86% | 0.40 | 0.56 | 0.14 | 0.37 |
| 75 | 8.52 | F 82% | 0.35 | 0.29 | 0.18 | 0.27 |
| 76 | 8.64 | F 78% | 0.34 | 0.49 | 0.21 | 0.35 |
| 77 | 8.69 | F 83% | 0.14 | 0.60 | 0.42 | 0.39 |
| 78 | 8.77 | F 83% | 0.45 | 0.42 | 0.46 | 0.44 |
| 79 | 8.82 | F 88% | 0.57 | 0.28 | 0.23 | 0.36 |
| 80 | 8.97 | F 86% | 0.16 | 0.32 | 0.21 | 0.23 |
| 81 | 9.06 | F 81% | 0.12 | 0.20 | 0.23 | 0.18 |
| 82 | 9.10 | F 84% | 0.27 | 0.07 | 0.66 | 0.33 |
| 83 | 9.12 | F 85% | 0.35 | 0.19 | 0.21 | 0.25 |
| 84 | 9.16 | F 85% | 0.75 | 0.49 | 0.48 | 0.57 |
| 85 | 9.29 | F 85% | 0.71 | 0.71 | 0.34 | 0.59 |
| 86 | 9.36 | F 87% | 0.55 | 0.80 | 0.44 | 0.60 |
| 87 | 9.49 | F 81% | −0.06 | 0.65 | 0.10 | 0.23 |
| 88 | 9.54 | F 80% | 0.19 | 0.35 | 0.52 | 0.35 |
| 89 | 9.58 | F 76% | 1.07 | 0.39 | 0.67 | 0.71 |
| 90 | 9.77 | F 77% | 0.19 | 0.40 | 0.59 | 0.39 |
| 91 | 9.91 | F 82% | 0.05 | 0.26 | 0.31 | 0.20 |
| 92 | 10.01 | F 79% | 0.58 | 0.30 | 0.40 | 0.43 |
| 93 | 10.07 | F 74% | 0.45 | 0.68 | 0.17 | 0.43 |
| 94 | 10.12 | F 64% | 0.56 | 0.23 | 0.57 | 0.45 |
| 95 | 10.29 | F 80% | 0.65 | 1.06 | 0.51 | 0.74 |
| 96 | 10.48 | F 80% | 0.22 | 0.36 | 0.23 | 0.27 |
| 97 | 10.60 | F 73% | 1.36 | 0.28 | 0.37 | 0.67 |
| 98 | 10.87 | F 81% | 0.10 | 0.52 | 0.35 | 0.32 |
| 99 | 10.95 | F 86% | 0.24 | 0.78 | 0.30 | 0.44 |
| 100 | 11.53 | F 57% | 1.04 | 0.29 | 0.47 | 0.60 |
| 101 | 11.72 | F 86% | 0.13 | −0.05 | 0.43 | 0.17 |
| 102 | 11.92 | F 70% | 0.46 | 1.18 | 0.42 | 0.69 |
| 103 | 13.15 | F 93% | 0.82 | 0.97 | 0.37 | 0.72 |
| 104 | 13.28 | F 92% | 0.59 | 0.51 | 0.27 | 0.46 |
| 105 | 13.48 | F 96% | 0.77 | 0.55 | 0.44 | 0.59 |
| 106 | 14.12 | F 93% | 0.11 | 0.89 | 0.14 | 0.38 |
| 107 | 14.34 | F 86% | 0.54 | 1.13 | 0.33 | 0.67 |
| 108 | 14.49 | F 74% | 0.57 | 0.81 | 0.26 | 0.55 |
| 109 | 14.67 | F 87% | 0.49 | 1.06 | 0.35 | 0.63 |
| 110 | 14.89 | F 88% | 0.54 | 0.52 | 0.19 | 0.42 |
| 111 | 15.05 | F 77% | 0.31 | 0.67 | 0.33 | 0.44 |
| 112 | 15.35 | F 67% | 0.82 | 0.76 | 0.41 | 0.66 |
| 113 | 15.72 | F 86% | 0.45 | 0.66 | 0.55 | 0.55 |
| 114 | 16.05 | F 72% | 0.78 | 0.82 | 0.28 | 0.63 |
| 115 | 16.25 | F 80% | 0.40 | 1.08 | 0.12 | 0.53 |
| 116 | 16.54 | F 74% | 0.34 | 0.51 | 0.41 | 0.42 |
| 117 | 17.05 | F 74% | 0.53 | 0.64 | 0.41 | 0.53 |
| 118 | 17.37 | F 74% | 0.56 | 0.52 | 0.23 | 0.44 |
| 119 | 17.56 | F 75% | 0.15 | 0.56 | 0.21 | 0.30 |
| 120 | 18.03 | F 79% | 0.57 | 0.47 | 0.29 | 0.44 |
| 121 | 18.67 | F 87% | 0.26 | 0.50 | 0.24 | 0.33 |
| 122 | 18.82 | F 76% | 0.36 | 0.54 | 0.05 | 0.32 |
| 123 | 18.99 | F 80% | 0.44 | 0.44 | 0.15 | 0.34 |
| 124 | 19.17 | F 90% | 0.50 | 0.48 | 0.19 | 0.39 |
| 125 | 19.90 | F 80% | 0.42 | 0.55 | 0.02 | 0.33 |
| 126 | 20.15 | F 88% | 0.39 | 0.16 | 0.20 | 0.25 |
| 127 | 20.53 | F 90% | 0.23 | 0.14 | 0.20 | 0.19 |
| 128 | 20.59 | F 88% | 0.13 | 0.07 | 0.14 | 0.11 |
| 129 | 21.12 | F 90% | 0.19 | 0.07 | 0.08 | 0.11 |
| 130 | 21.65 | F 73% | 0.06 | 0.15 | 0.00 | 0.07 |
| 131 | 21.82 | F 71% | 0.12 | −0.01 | 0.04 | 0.05 |
| 132 | 22.11 | F 77% | 0.21 | 0.07 | 0.13 | 0.14 |
| 133 | 22.67 | F 69% | 0.02 | 0.18 | 0.00 | 0.07 |
| 134 | 23.11 | F 70% | 0.01 | 0.09 | 0.02 | 0.04 |
| 135 | 23.35 | F 73% | −0.05 | 0.08 | 0.05 | 0.03 |
| 136 | 23.80 | F 70% | −0.03 | 0.05 | 0.01 | 0.01 |
| 137 | 24.02 | F 69% | 0.01 | 0.23 | 0.03 | 0.09 |
| 138 | 24.58 | F 66% | −0.05 | 0.01 | −0.06 | −0.03 |

Over the whole mesh, with the branches numbered by frequency at each wave vector:

| Branch | Range (THz) | Mean γ | Its standard deviation | Heat capacity at 300 K (k) | Mostly |
| --- | --- | --- | --- | --- | --- |
| 1 | 0.15 to 1.43 | 0.74 | 0.86 | 0.998 | F 51% |
| 2 | 0.26 to 1.54 | 0.81 | 0.45 | 0.997 | F 50% |
| 3 | 0.44 to 1.65 | 0.99 | 0.47 | 0.996 | F 49% |
| 4 | 0.99 to 1.75 | 0.92 | 0.46 | 0.995 | F 53% |
| 5 | 1.13 to 1.87 | 0.96 | 0.45 | 0.995 | F 55% |
| 6 | 1.27 to 1.94 | 0.96 | 0.42 | 0.994 | F 55% |
| 7 | 1.50 to 1.99 | 0.94 | 0.39 | 0.993 | F 59% |
| 8 | 1.57 to 2.11 | 0.94 | 0.40 | 0.992 | F 59% |
| 9 | 1.72 to 2.17 | 0.95 | 0.42 | 0.992 | F 61% |
| 10 | 1.84 to 2.29 | 0.92 | 0.42 | 0.991 | F 61% |
| 11 | 1.90 to 2.36 | 0.89 | 0.38 | 0.990 | F 65% |
| 12 | 2.01 to 2.43 | 0.94 | 0.38 | 0.989 | F 64% |
| 13 | 2.11 to 2.53 | 0.93 | 0.39 | 0.988 | F 65% |
| 14 | 2.23 to 2.61 | 1.10 | 0.39 | 0.987 | F 68% |
| 15 | 2.29 to 2.71 | 1.17 | 0.34 | 0.986 | F 69% |
| 16 | 2.42 to 2.77 | 1.24 | 0.30 | 0.985 | F 73% |
| 17 | 2.54 to 2.93 | 1.26 | 0.33 | 0.984 | F 73% |
| 18 | 2.64 to 3.00 | 1.07 | 0.24 | 0.983 | F 74% |
| 19 | 2.71 to 3.13 | 1.11 | 0.30 | 0.982 | F 74% |
| 20 | 2.80 to 3.19 | 0.97 | 0.23 | 0.981 | F 74% |
| 21 | 2.96 to 3.26 | 0.94 | 0.23 | 0.980 | F 75% |
| 22 | 3.05 to 3.37 | 0.86 | 0.21 | 0.978 | F 76% |
| 23 | 3.13 to 3.43 | 0.82 | 0.20 | 0.977 | F 77% |
| 24 | 3.18 to 3.55 | 0.81 | 0.19 | 0.976 | F 81% |
| 25 | 3.25 to 3.68 | 0.91 | 0.18 | 0.974 | F 82% |
| 26 | 3.41 to 3.75 | 0.94 | 0.21 | 0.973 | F 81% |
| 27 | 3.47 to 3.81 | 0.90 | 0.24 | 0.971 | F 81% |
| 28 | 3.64 to 3.88 | 0.81 | 0.23 | 0.970 | F 82% |
| 29 | 3.76 to 3.97 | 0.83 | 0.20 | 0.969 | F 82% |
| 30 | 3.83 to 4.04 | 0.79 | 0.20 | 0.967 | F 83% |
| 31 | 3.90 to 4.13 | 0.78 | 0.21 | 0.966 | F 83% |
| 32 | 4.03 to 4.23 | 0.88 | 0.21 | 0.964 | F 82% |
| 33 | 4.12 to 4.32 | 0.76 | 0.16 | 0.963 | F 80% |
| 34 | 4.21 to 4.40 | 0.82 | 0.17 | 0.961 | F 82% |
| 35 | 4.31 to 4.55 | 0.81 | 0.12 | 0.960 | F 81% |
| 36 | 4.37 to 4.64 | 0.81 | 0.13 | 0.958 | F 83% |
| 37 | 4.49 to 4.71 | 0.79 | 0.13 | 0.957 | F 82% |
| 38 | 4.58 to 4.75 | 0.75 | 0.15 | 0.955 | F 80% |
| 39 | 4.68 to 4.85 | 0.74 | 0.16 | 0.953 | F 77% |
| 40 | 4.77 to 4.94 | 0.69 | 0.15 | 0.951 | F 78% |
| 41 | 4.84 to 5.11 | 0.55 | 0.15 | 0.949 | F 77% |
| 42 | 4.91 to 5.18 | 0.67 | 0.14 | 0.947 | F 79% |
| 43 | 5.01 to 5.32 | 0.58 | 0.14 | 0.945 | F 82% |
| 44 | 5.09 to 5.39 | 0.62 | 0.14 | 0.943 | F 81% |
| 45 | 5.20 to 5.46 | 0.59 | 0.13 | 0.941 | F 83% |
| 46 | 5.30 to 5.52 | 0.59 | 0.11 | 0.939 | F 81% |
| 47 | 5.44 to 5.60 | 0.65 | 0.12 | 0.937 | F 83% |
| 48 | 5.56 to 5.69 | 0.56 | 0.12 | 0.935 | F 83% |
| 49 | 5.63 to 5.78 | 0.52 | 0.13 | 0.933 | F 84% |
| 50 | 5.73 to 5.86 | 0.54 | 0.11 | 0.931 | F 84% |
| 51 | 5.84 to 5.97 | 0.55 | 0.11 | 0.929 | F 86% |
| 52 | 5.93 to 6.10 | 0.53 | 0.08 | 0.926 | F 88% |
| 53 | 6.04 to 6.19 | 0.55 | 0.11 | 0.924 | F 87% |
| 54 | 6.13 to 6.28 | 0.49 | 0.09 | 0.922 | F 86% |
| 55 | 6.22 to 6.35 | 0.47 | 0.09 | 0.920 | F 86% |
| 56 | 6.30 to 6.41 | 0.54 | 0.09 | 0.918 | F 85% |
| 57 | 6.36 to 6.51 | 0.55 | 0.09 | 0.916 | F 84% |
| 58 | 6.47 to 6.64 | 0.50 | 0.12 | 0.913 | F 87% |
| 59 | 6.57 to 6.78 | 0.51 | 0.09 | 0.910 | F 87% |
| 60 | 6.77 to 6.90 | 0.45 | 0.12 | 0.906 | F 85% |
| 61 | 6.88 to 7.04 | 0.49 | 0.15 | 0.903 | F 81% |
| 62 | 6.94 to 7.13 | 0.46 | 0.11 | 0.901 | F 82% |
| 63 | 7.07 to 7.22 | 0.40 | 0.13 | 0.898 | F 84% |
| 64 | 7.19 to 7.39 | 0.24 | 0.19 | 0.894 | F 85% |
| 65 | 7.29 to 7.53 | 0.18 | 0.09 | 0.891 | F 84% |
| 66 | 7.34 to 7.65 | 0.22 | 0.09 | 0.888 | F 84% |
| 67 | 7.46 to 7.71 | 0.28 | 0.12 | 0.886 | F 84% |
| 68 | 7.55 to 7.87 | 0.35 | 0.12 | 0.883 | F 83% |
| 69 | 7.68 to 7.96 | 0.26 | 0.07 | 0.880 | F 81% |
| 70 | 7.77 to 8.06 | 0.26 | 0.10 | 0.877 | F 79% |
| 71 | 7.85 to 8.26 | 0.26 | 0.10 | 0.873 | F 77% |
| 72 | 8.07 to 8.31 | 0.27 | 0.05 | 0.868 | F 82% |
| 73 | 8.16 to 8.44 | 0.26 | 0.08 | 0.865 | F 83% |
| 74 | 8.26 to 8.55 | 0.29 | 0.06 | 0.862 | F 83% |
| 75 | 8.30 to 8.62 | 0.32 | 0.06 | 0.860 | F 84% |
| 76 | 8.46 to 8.71 | 0.39 | 0.05 | 0.857 | F 86% |
| 77 | 8.52 to 8.76 | 0.37 | 0.05 | 0.854 | F 86% |
| 78 | 8.61 to 8.81 | 0.38 | 0.06 | 0.852 | F 86% |
| 79 | 8.70 to 8.93 | 0.37 | 0.06 | 0.850 | F 87% |
| 80 | 8.79 to 8.97 | 0.36 | 0.08 | 0.847 | F 88% |
| 81 | 8.85 to 9.07 | 0.33 | 0.06 | 0.845 | F 85% |
| 82 | 8.96 to 9.13 | 0.40 | 0.08 | 0.843 | F 86% |
| 83 | 9.01 to 9.17 | 0.39 | 0.10 | 0.841 | F 85% |
| 84 | 9.05 to 9.27 | 0.45 | 0.09 | 0.839 | F 84% |
| 85 | 9.17 to 9.32 | 0.43 | 0.09 | 0.836 | F 83% |
| 86 | 9.26 to 9.40 | 0.42 | 0.10 | 0.833 | F 84% |
| 87 | 9.35 to 9.54 | 0.40 | 0.08 | 0.829 | F 80% |
| 88 | 9.43 to 9.62 | 0.38 | 0.11 | 0.827 | F 80% |
| 89 | 9.53 to 9.70 | 0.43 | 0.12 | 0.824 | F 79% |
| 90 | 9.68 to 9.88 | 0.36 | 0.04 | 0.820 | F 78% |
| 91 | 9.75 to 9.98 | 0.40 | 0.08 | 0.816 | F 77% |
| 92 | 9.91 to 10.08 | 0.39 | 0.13 | 0.812 | F 79% |
| 93 | 10.03 to 10.21 | 0.31 | 0.10 | 0.808 | F 81% |
| 94 | 10.12 to 10.44 | 0.54 | 0.06 | 0.801 | F 74% |
| 95 | 10.22 to 10.62 | 0.56 | 0.11 | 0.796 | F 75% |
| 96 | 10.48 to 10.82 | 0.42 | 0.05 | 0.789 | F 77% |
| 97 | 10.59 to 10.92 | 0.57 | 0.06 | 0.785 | F 73% |
| 98 | 10.88 to 11.07 | 0.42 | 0.09 | 0.779 | F 77% |
| 99 | 10.96 to 11.25 | 0.39 | 0.04 | 0.774 | F 77% |
| 100 | 11.38 to 11.53 | 0.49 | 0.06 | 0.762 | F 65% |
| 101 | 11.71 to 11.90 | 0.38 | 0.13 | 0.749 | F 79% |
| 102 | 11.87 to 12.09 | 0.42 | 0.18 | 0.744 | F 77% |
| 103 | 12.96 to 13.26 | 0.41 | 0.21 | 0.702 | F 92% |
| 104 | 13.29 to 13.69 | 0.74 | 0.24 | 0.689 | F 90% |
| 105 | 13.49 to 13.87 | 0.53 | 0.07 | 0.681 | F 94% |
| 106 | 14.11 to 14.39 | 0.65 | 0.11 | 0.659 | F 89% |
| 107 | 14.25 to 14.50 | 0.58 | 0.05 | 0.654 | F 89% |
| 108 | 14.44 to 14.74 | 0.49 | 0.08 | 0.647 | F 81% |
| 109 | 14.68 to 14.95 | 0.51 | 0.05 | 0.638 | F 78% |
| 110 | 14.86 to 15.21 | 0.45 | 0.06 | 0.630 | F 78% |
| 111 | 15.07 to 15.57 | 0.48 | 0.04 | 0.621 | F 73% |
| 112 | 15.37 to 15.88 | 0.62 | 0.04 | 0.606 | F 75% |
| 113 | 15.73 to 16.07 | 0.58 | 0.05 | 0.598 | F 77% |
| 114 | 16.02 to 16.26 | 0.56 | 0.04 | 0.590 | F 76% |
| 115 | 16.22 to 16.61 | 0.51 | 0.04 | 0.580 | F 77% |
| 116 | 16.51 to 17.03 | 0.45 | 0.05 | 0.566 | F 76% |
| 117 | 16.98 to 17.45 | 0.48 | 0.04 | 0.549 | F 79% |
| 118 | 17.36 to 17.80 | 0.44 | 0.06 | 0.538 | F 78% |
| 119 | 17.56 to 18.21 | 0.38 | 0.05 | 0.529 | F 81% |
| 120 | 18.03 to 18.63 | 0.41 | 0.06 | 0.512 | F 81% |
| 121 | 18.20 to 18.78 | 0.39 | 0.05 | 0.502 | F 81% |
| 122 | 18.75 to 19.03 | 0.35 | 0.03 | 0.492 | F 82% |
| 123 | 18.99 to 19.21 | 0.37 | 0.03 | 0.484 | F 83% |
| 124 | 19.17 to 19.78 | 0.30 | 0.03 | 0.468 | F 83% |
| 125 | 19.65 to 20.03 | 0.29 | 0.03 | 0.459 | F 82% |
| 126 | 19.95 to 20.44 | 0.26 | 0.02 | 0.448 | F 86% |
| 127 | 20.16 to 20.64 | 0.24 | 0.04 | 0.439 | F 89% |
| 128 | 20.60 to 21.05 | 0.16 | 0.04 | 0.425 | F 87% |
| 129 | 21.08 to 21.23 | 0.09 | 0.04 | 0.416 | F 86% |
| 130 | 21.43 to 21.80 | 0.05 | 0.01 | 0.402 | F 73% |
| 131 | 21.75 to 22.02 | 0.07 | 0.02 | 0.394 | F 74% |
| 132 | 22.11 to 22.31 | 0.10 | 0.02 | 0.384 | F 74% |
| 133 | 22.48 to 23.11 | 0.05 | 0.02 | 0.371 | F 68% |
| 134 | 23.06 to 23.37 | 0.03 | 0.01 | 0.355 | F 68% |
| 135 | 23.33 to 23.52 | 0.03 | 0.02 | 0.347 | F 73% |
| 136 | 23.69 to 24.05 | 0.03 | 0.04 | 0.336 | F 70% |
| 137 | 23.80 to 24.51 | 0.05 | 0.04 | 0.330 | F 68% |
| 138 | 24.26 to 24.63 | −0.02 | 0.02 | 0.319 | F 67% |

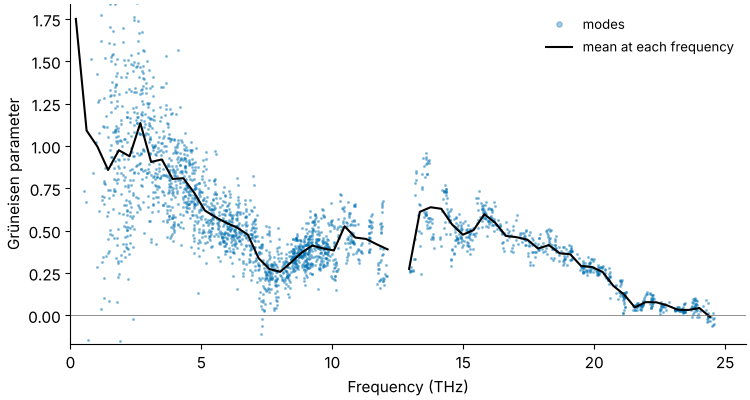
The volume Grüneisen parameters of 2,500 modes of F3 picked at random from the mesh, of which 18 lie outside the plot. A positive one softens as the crystal swells. Modes with a negative one hold 0.6% of the heat capacity at 300 K.

#### Expansion to first order

Warming at a fixed cell builds up a thermal pressure, positive in compression, whose slope with temperature is Σ c·γᵢ/V over the modes, where c is a mode's heat capacity. Letting the cell yield turns that into α = S·Σ c·γ/V. At 300 K, Cv = 2.4199 k per atom and V = 13.597 Å³ per atom, so Cv/V = 2.4571 MPa/K.

| Direction | γ, weighted by heat capacity | Thermal pressure's slope (MPa/K) | α (10⁻⁶/K) |
| --- | --- | --- | --- |
| xx | 0.623 | 1.531 | 23.72 |
| yy | 0.654 | 1.606 | 10.72 |
| zz | 0.498 | 1.223 | 22.63 |
| yz | 0.011 | 0.026 | −14.00 |
| xz | −0.016 | −0.039 | −22.23 |
| xy | −0.132 | −0.325 | −15.23 |

The first three add up to a volume coefficient of 57.1×10⁻⁶/K, and the shears are engineering strains. The tensor's principal values are 1.0, 21.7, 34.3×10⁻⁶/K. Zero-point motion alone swells the static cell by 0.96% in volume. The heat capacity at constant pressure adds T·V·α·C·α, which is 0.0256 k per atom at 300 K.

| T (K) | γ = αBV/Cv | α along a (10⁻⁶/K) | along b | along c | α volume | Volume over the static one (%) | Cp (J/(K mol of atoms)) |
| --- | --- | --- | --- | --- | --- | --- | --- |
| 30 | 0.977 | 4.62 | 2.11 | 5.07 | 9.55 | 0.966 | 1.936 |
| 40 | 0.941 | 7.03 | 3.11 | 7.99 | 14.97 | 0.978 | 3.155 |
| 50 | 0.898 | 9.17 | 3.98 | 10.66 | 19.94 | 0.996 | 4.407 |
| 75 | 0.798 | 13.38 | 5.69 | 15.86 | 29.87 | 1.059 | 7.431 |
| 100 | 0.729 | 16.29 | 7.01 | 19.38 | 36.95 | 1.143 | 10.077 |
| 125 | 0.682 | 18.33 | 8.10 | 21.83 | 42.14 | 1.242 | 12.284 |
| 150 | 0.650 | 19.82 | 9.04 | 23.58 | 46.06 | 1.352 | 14.113 |
| 200 | 0.607 | 21.78 | 10.52 | 25.82 | 51.46 | 1.597 | 16.915 |
| 250 | 0.580 | 22.96 | 11.56 | 27.13 | 54.85 | 1.863 | 18.902 |
| 300 | 0.562 | 23.72 | 12.30 | 27.94 | 57.07 | 2.144 | 20.333 |
| 350 | 0.550 | 24.22 | 12.82 | 28.47 | 58.59 | 2.433 | 21.381 |
| 400 | 0.541 | 24.57 | 13.20 | 28.84 | 59.66 | 2.729 | 22.165 |
| 450 | 0.534 | 24.83 | 13.49 | 29.10 | 60.44 | 3.029 | 22.765 |
| 500 | 0.530 | 25.01 | 13.70 | 29.30 | 61.02 | 3.333 | 23.235 |
| 600 | 0.523 | 25.27 | 14.00 | 29.56 | 61.81 | 3.947 | 23.916 |
| 700 | 0.519 | 25.42 | 14.18 | 29.72 | 62.31 | 4.568 | 24.385 |
| 800 | 0.516 | 25.53 | 14.31 | 29.82 | 62.64 | 5.193 | 24.732 |
| 900 | 0.514 | 25.60 | 14.40 | 29.89 | 62.87 | 5.821 | 25.002 |

Under 30 K the mesh is too coarse for the few modes that count. By 1000 K the strain from warming has passed 1.7% in the mean or 3% in one direction, and a theory of first order gives no value.

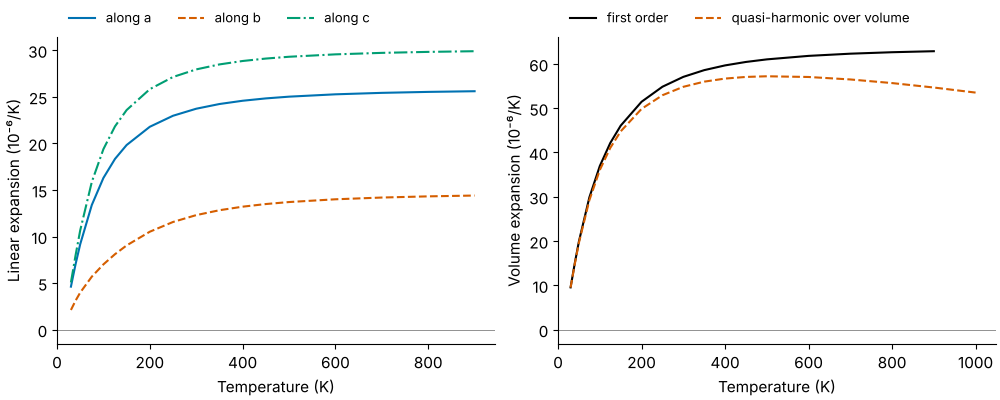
The coefficients of thermal expansion of F3, along the conventional cell's axes to first order (left) and of its volume (right). The first-order curves end before the strain from warming passes 1.7% in the mean or 3% in one direction. The quasi-harmonic curve ends where its least free energy leaves the volumes in the fit, or at 1,000 K.

#### The quasi-harmonic approximation over volume

At each of these volumes the cell's shape and the atoms were relaxed in the static potential, and the phonons were calculated again. Energies are in meV per atom, the static one being measured from the static minimum.

| Change (%) | Volume (Å³/atom) | Static energy | Static pressure (GPa) | Lowest mode (THz) | Mean (THz) | Phonons' free energy at 0 K | 300 K | 600 K | 900 K | In the fit |
| --- | --- | --- | --- | --- | --- | --- | --- | --- | --- | --- |
| −3.5 | 13.121 | 1.36 | 0.963 | 0.18 | 9.447 | 58.60 | 22.85 | −76.61 | −213.58 | yes |
| −2.0 | 13.325 | 0.43 | 0.515 | 0.17 | 9.393 | 58.27 | 22.12 | −77.95 | −215.55 | yes |
| −1.0 | 13.461 | 0.11 | 0.249 | 0.16 | 9.359 | 58.06 | 21.65 | −78.81 | −216.82 | yes |
| 0.0 | 13.597 | 0.00 | 0.001 | 0.16 | 9.327 | 57.86 | 21.20 | −79.64 | −218.04 | yes |
| 1.0 | 13.733 | 0.10 | −0.235 | 0.15 | 9.296 | 57.67 | 20.77 | −80.44 | −219.22 | yes |
| 2.0 | 13.869 | 0.40 | −0.459 | 0.13 | 9.266 | 57.48 | 20.35 | −81.20 | −220.35 | yes |
| 3.5 | 14.073 | 1.18 | −0.769 | 0.13 | 9.222 | 57.21 | 19.75 | −82.31 | −221.98 | yes |
| 5.0 | 14.277 | 2.34 | −1.044 | 0.10 | 9.182 | 56.96 | 19.19 | −83.35 | −223.51 | yes |
| 7.0 | 14.549 | 4.38 | −1.356 | 0.09 | 9.134 | 56.66 | 18.49 | −84.64 | −225.41 | yes |
| 9.5 | 14.889 | 7.60 | −1.660 | 0.07 | 9.083 | 56.35 | 17.72 | −86.08 | −227.54 | yes |

The static energy is fitted by a third-order Birch–Murnaghan curve, which gives the calculated pressures within 0.03 GPa, and the phonons' free energy by a parabola, which misses it at 300 K by at most 0.005 meV per atom. Their sum F is least at the equilibrium volume. There B = V·∂²F/∂V², α = (∂s/∂V)/B with s the entropy, and Cp = Cv + T·V·B·α².

| T (K) | Volume (Å³/atom) | B (GPa) | α volume (10⁻⁶/K) | The same to first order | Cp (J/(K mol of atoms)) |
| --- | --- | --- | --- | --- | --- |
| 0 | 13.7227 | 24.2 | 0.0 | 0.0 | 0.000 |
| 50 | 13.7280 | 24.1 | 19.6 | 19.9 | 4.450 |
| 75 | 13.7364 | 24.1 | 29.2 | 29.9 | 7.478 |
| 100 | 13.7479 | 24.0 | 36.1 | 36.9 | 10.124 |
| 125 | 13.7611 | 23.9 | 41.0 | 42.1 | 12.329 |
| 150 | 13.7762 | 23.9 | 44.8 | 46.1 | 14.155 |
| 200 | 13.8089 | 23.7 | 49.8 | 51.5 | 16.948 |
| 250 | 13.8442 | 23.6 | 52.9 | 54.8 | 18.923 |
| 300 | 13.8818 | 23.4 | 54.8 | 57.1 | 20.341 |
| 350 | 13.9202 | 23.3 | 56.0 | 58.6 | 21.374 |
| 400 | 13.9596 | 23.2 | 56.7 | 59.7 | 22.143 |
| 450 | 13.9993 | 23.1 | 57.1 | 60.4 | 22.727 |
| 500 | 14.0395 | 23.0 | 57.2 | 61.0 | 23.179 |
| 600 | 14.1200 | 22.8 | 57.0 | 61.8 | 23.822 |
| 700 | 14.2004 | 22.6 | 56.5 | 62.3 | 24.250 |
| 800 | 14.2804 | 22.5 | 55.7 | 62.6 | 24.550 |
| 900 | 14.3590 | 22.5 | 54.7 | 62.9 | 24.769 |
| 1000 | 14.4373 | 22.4 | 53.5 | none | 24.934 |

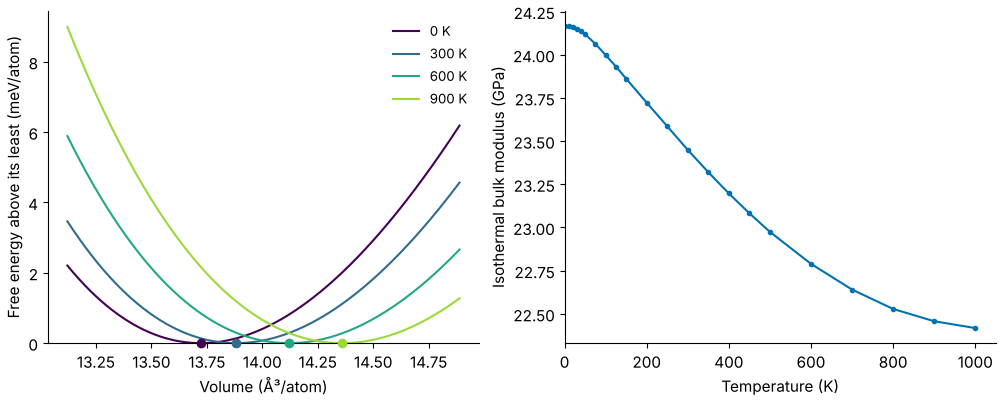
The fitted quasi-harmonic free energy of F3 against volume, each curve measured from its own lowest value, with a dot on each minimum that lies inside the range (left). The bulk modulus is the curvature at the minimum (right).

#### Error bars

The first-order calculation was repeated with a supercell of 1288 atoms, a mesh of 8×4×4 and strains of ±1.0%. Its lowest mode is 0.10i THz. At 300 K the two runs give the following.

| Run | α along a (10⁻⁶/K) | along b | along c | α volume | γ = αBV/Cv | Static B (GPa) | Cp (J/(K mol of atoms)) | Entropy (J/(K mol of atoms)) |
| --- | --- | --- | --- | --- | --- | --- | --- | --- |
| Main | 23.72 | 12.30 | 27.94 | 57.07 | 0.56 | 24.20 | 20.33 | 24.11 |
| Repeated | 23.93 | 12.11 | 28.37 | 57.37 | 0.57 | 24.30 | 20.33 | 24.11 |

The fit over volume was repeated without an outer volume.

| Fit | B (GPa) | α volume (10⁻⁶/K) |
| --- | --- | --- |
| All volumes | 23.45 | 54.83 |
| Without the smallest | 23.60 | 54.49 |
| Without the largest | 23.55 | 54.56 |

The potential was tested against r²SCAN+rVV10 (with 2 of the cell's spins up and 1 down, and U = 3.70 eV on Co and 5.00 eV on Yb, from the calculation of U) in a cell of 46 atoms of F3, at rest and with every atom moved at random by about 0.06 Å along each axis, one way and then the opposite way. The part of the forces that changes sign is harmonic, and the part that keeps its sign is anharmonic.

| Part | DFT's rms force (eV/Å) | The potential's over DFT's, by least squares | Rms miss |
| --- | --- | --- | --- |
| Harmonic | 1.4836 | 1.01 | 3% |
| Anharmonic | 0.5609 | 1.00 | 2% |

Scaling each set of constants to match DFT gives a further row. The expansion goes as the cubic constants over the square of the harmonic ones, γ as their plain ratio, B as the harmonic ones, and the entropy as −1.5R times their logarithm.

| Value | Source | Arithmetic | Change |
| --- | --- | --- | --- |
| Volume expansion, first order (10⁻⁶/K) | supercell, mesh and strain | 57.37 − 57.07 | 0.30 |
| Volume expansion, first order (10⁻⁶/K) | the two theories | 54.83 − 57.07 | −2.24 |
| Volume expansion, first order (10⁻⁶/K) | the potential against DFT | 57.07 × (1.01²/1.00 − 1) | 1.15 |
| Volume expansion, quasi-harmonic over volume (10⁻⁶/K) | the two theories | 57.07 − 54.83 | 2.24 |
| Volume expansion, quasi-harmonic over volume (10⁻⁶/K) | the fit's range | 54.49 − 54.83 | −0.34 |
| Volume expansion, quasi-harmonic over volume (10⁻⁶/K) | the potential against DFT | 54.83 × (1.01²/1.00 − 1) | 1.10 |
| Grüneisen parameter, αBV/Cv | supercell, mesh and strain | 0.57 − 0.56 | 0.01 |
| Grüneisen parameter, αBV/Cv | the two theories | −2.24 × 0.0098, which is BV/Cv in 10⁶ K | −0.02 |
| Grüneisen parameter, αBV/Cv | the potential against DFT | 0.56 × (1.01/1.00 − 1) | 0.01 |
| Cp (J/(K mol of atoms)) | supercell, mesh and strain | 20.33 − 20.33 | 0.00 |
| Cp (J/(K mol of atoms)) | the expansion's bar | 2 × 2.54/57.07 × 0.21, which is Cp − Cv | 0.02 |
| Vibrational entropy (J/(K mol of atoms)) | supercell, mesh and strain | 24.11 − 24.11 | 0.00 |
| Vibrational entropy (J/(K mol of atoms)) | the potential against DFT | 1.5R × ln 1.01 | 0.12 |
| Static bulk modulus (GPa) | supercell, mesh and strain | 24.30 − 24.20 | 0.10 |
| Static bulk modulus (GPa) | the potential against DFT | 24.20 × (1/1.01 − 1) | −0.24 |
| Bulk modulus, quasi-harmonic over volume (GPa) | the fit's range | 23.60 − 23.45 | 0.15 |
| Bulk modulus, quasi-harmonic over volume (GPa) | the potential against DFT | 23.45 × (1/1.01 − 1) | −0.23 |

A value's bar is the root of the sum of the squares of its changes, and at least one in the last place that is printed.

### The polymorph's values

| At 300 K | Value | Error bar | The bar covers |
| --- | --- | --- | --- |
| Volume expansion, first order (10⁻⁶/K) | 57.1 | ±2.5 | supercell, mesh and strain; the two theories; the potential against DFT |
| Volume expansion, quasi-harmonic over volume (10⁻⁶/K) | 54.8 | ±2.5 | the two theories; the fit's range; the potential against DFT |
| Grüneisen parameter, αBV/Cv | 0.56 | ±0.02 | supercell, mesh and strain; the two theories; the potential against DFT |
| Cp (J/(K mol of atoms)) | 20.33 | ±0.02 | supercell, mesh and strain; the expansion's bar |
| Vibrational entropy (J/(K mol of atoms)) | 24.11 | ±0.12 | supercell, mesh and strain; the potential against DFT |
| Static bulk modulus (GPa) | 24.2 | ±0.3 | supercell, mesh and strain; the potential against DFT |
| Bulk modulus, quasi-harmonic over volume (GPa) | 23.4 | ±0.3 | the fit's range; the potential against DFT |
| Cp (J/(g K)) | 0.615 | ±0.001 | supercell, mesh and strain; the expansion's bar |
| Debye temperature of the hot limit, from the mean square frequency (K) | 696 | not calculated | nothing |

The linear expansion of F3 at 300 K, to first order and in 10⁻⁶/K, is:

| Run | Along a | Along b | Along c | Least principal value | Middle | Greatest |
| --- | --- | --- | --- | --- | --- | --- |
| Main | 23.7 | 12.3 | 27.9 | 1.0 | 21.7 | 34.3 |
| Repeated with other settings | 23.9 | 12.1 | 28.4 | 1.0 | 21.8 | 34.7 |

As a test, six supercells were drawn from the harmonic phonons' own distribution of displacements, with zero-point motion. This is the rms force that the harmonic constants miss in them, as a share of the whole, at the first of 100, 300 and 600 K where it passes 40%. The test's supercell is smaller than the phonons', and has harmonic constants of its own. A large share need not shift an element's mean frequency much.

| T (K) | All atoms of F3 | F | Ti | Co | Sb | Yb | Au |
| --- | --- | --- | --- | --- | --- | --- | --- |
| 600 | 43% | 45% | 37% | 38% | 34% | 59% | 47% |

No bar covers anharmonicity beyond the quasi-harmonic level or the functional's error. The test against DFT enters only as overall ratios of the forces in a fixed cell, and strains nothing, so the potential's error can be far over these bars, most of all in the bulk modulus. The potential has no spins, so magnetic order, its heat capacity and its coupling to the lattice are left out. In F3 43% of the rms force at 600 K isn't harmonic, so its values at that temperature and above are rough. No separate long-range electric term is added to the phonons, so the splitting of longitudinal from transverse optical modes is missing at Γ and rough near it. Values above room temperature assume that the phase survives.

## Thermal conductivity of the lattice of polymorph F3

The phonons here are calculated in the learned interatomic potential that was used for the structure search.

Phonons carry heat in two ways. Each mode travels as a particle until it is scattered, which gives κ = Σ c·v·v·τ/V from its heat capacity c, group velocity v and lifetime τ. Where branches lie closer together than their widths, heat also passes between them like a wave. That second part, the coherence, comes from the terms of the Green–Kubo formula that join two different branches at one wave vector, each weighted by a Lorentzian of their difference in frequency with the sum of their widths. It is negligible in simple crystals, but its share grows with temperature, and it can dominate in large or soft cells. Both need the modes' widths, and so the cubic part of the energy.

Polymorph F3 is an ensemble of orderings, and the values are those of ordering F3-1 (P1, 46 atoms) alone. It stands for 96% of the weight at 300 K, which is its own and that of any other orderings that weren't calculated and are assigned to it. It is periodic, so disorder among the sites isn't included.

### Polymorph F3

The structure (46 atoms in the primitive cell) is at rest in the potential, and its harmonic constants come from a supercell of 2990 atoms.

#### How anharmonic it is

Six supercells were drawn at each temperature from the harmonic phonons' own distribution of displacements, with zero-point motion and without modes under 0.3 THz. The measure is the rms of the force that the harmonic constants miss, over the rms of the whole force. The test's supercell is smaller than the phonons', and has harmonic constants of its own. Perturbation theory is taken here to be rough where that passes 0.4.

| T (K) | All atoms | F | Ti | Co | Sb | Yb | Au |
| --- | --- | --- | --- | --- | --- | --- | --- |
| 100 | 0.208 | 0.206 | 0.216 | 0.236 | 0.174 | 0.239 | 0.241 |
| 300 | 0.308 | 0.320 | 0.280 | 0.355 | 0.304 | 0.330 | 0.329 |
| 600 | 0.427 | 0.450 | 0.374 | 0.381 | 0.345 | 0.589 | 0.468 |

#### Third-order force constants

Each atom of the primitive cell was moved by ±0.03 Å along each axis, together with each atom within 5.07 Å of it, in a supercell of 138 atoms. That took 65,664 supercells. From the force F on a third atom, Φ = −[F(+,+) − F(+,−) − F(−,+) + F(−,−)]/(4h²), where h is the step. The constants were kept for the 35,296 ordered sets of three atoms, the first in the primitive cell, that all lie within that range of one another. They should not depend on the order of the three, and averaging over the orders changed them by 0.33%. They should also sum to zero over any one atom, since moving the whole crystal costs nothing. The cut-off breaks that rule slightly, and restoring it changed them by 1.13%.

#### Widths

A mode decays into two others, or merges with one, at a rate given by the golden rule, and its width is that rate over 2π. The sum runs over a mesh of 96 wave vectors, of which 50 are distinct, with tetrahedra for the conservation of energy. Natural isotopes add a width that doesn't depend on temperature. Widths here are full widths in THz, and a lifetime is τ = 1/(2π × width). These are the optical modes at Γ. The rule fails for a mode that is wider than its frequency, and overstates the isotopes' width in a flat branch. No separate long-range electric term is added to the phonons, so the splitting of longitudinal from transverse optical modes is missing at Γ and rough near it.

| Mode | THz | Width at 100 K | 300 K | 600 K | From isotopes | Lifetime at 300 K (ps) |
| --- | --- | --- | --- | --- | --- | --- |
| 4 | 1.07 | 0.0290 | 0.1038 | 0.2123 | 0.0000 | 1.53 |
| 5 | 1.33 | 0.0141 | 0.0522 | 0.1074 | 0.0000 | 3.05 |
| 6 | 1.48 | 0.0165 | 0.0623 | 0.1283 | 0.0000 | 2.56 |
| 7 | 1.55 | 0.0218 | 0.0795 | 0.1634 | 0.0000 | 2.00 |
| 8 | 1.68 | 0.0138 | 0.0524 | 0.1083 | 0.0000 | 3.04 |
| 9 | 1.80 | 0.0204 | 0.0773 | 0.1595 | 0.0000 | 2.06 |
| 10 | 1.96 | 0.0288 | 0.1061 | 0.2178 | 0.0000 | 1.50 |
| 11 | 2.08 | 0.0198 | 0.0746 | 0.1538 | 0.0000 | 2.13 |
| 12 | 2.15 | 0.0224 | 0.0860 | 0.1779 | 0.0000 | 1.85 |
| 13 | 2.18 | 0.0273 | 0.1091 | 0.2271 | 0.0000 | 1.46 |
| 14 | 2.22 | 0.0251 | 0.0953 | 0.1965 | 0.0000 | 1.67 |
| 15 | 2.43 | 0.0283 | 0.1069 | 0.2207 | 0.0000 | 1.49 |
| 16 | 2.55 | 0.0292 | 0.1097 | 0.2261 | 0.0000 | 1.45 |
| 17 | 2.67 | 0.0366 | 0.1341 | 0.2760 | 0.0000 | 1.19 |
| 18 | 2.71 | 0.0266 | 0.1004 | 0.2077 | 0.0001 | 1.58 |
| 19 | 2.75 | 0.0326 | 0.1192 | 0.2454 | 0.0001 | 1.33 |
| 20 | 2.94 | 0.0335 | 0.1266 | 0.2618 | 0.0001 | 1.26 |
| 21 | 3.05 | 0.0410 | 0.1514 | 0.3122 | 0.0000 | 1.05 |
| 22 | 3.09 | 0.0450 | 0.1595 | 0.3267 | 0.0001 | 0.997 |
| 23 | 3.13 | 0.0324 | 0.1247 | 0.2583 | 0.0001 | 1.28 |
| 24 | 3.18 | 0.0340 | 0.1249 | 0.2576 | 0.0001 | 1.27 |
| 25 | 3.24 | 0.0388 | 0.1439 | 0.2970 | 0.0000 | 1.11 |
| 26 | 3.38 | 0.0475 | 0.1740 | 0.3582 | 0.0000 | 0.915 |
| 27 | 3.66 | 0.0544 | 0.1988 | 0.4098 | 0.0001 | 0.800 |
| 28 | 3.72 | 0.0441 | 0.1664 | 0.3455 | 0.0001 | 0.956 |
| 29 | 3.81 | 0.0664 | 0.2361 | 0.4850 | 0.0001 | 0.674 |
| 30 | 3.85 | 0.0534 | 0.1903 | 0.3919 | 0.0000 | 0.836 |
| 31 | 3.92 | 0.0588 | 0.2063 | 0.4232 | 0.0000 | 0.771 |
| 32 | 4.11 | 0.0552 | 0.2010 | 0.4159 | 0.0000 | 0.792 |
| 33 | 4.18 | 0.0605 | 0.2141 | 0.4418 | 0.0002 | 0.743 |
| 34 | 4.23 | 0.0503 | 0.1961 | 0.4108 | 0.0000 | 0.811 |
| 35 | 4.29 | 0.0587 | 0.2292 | 0.4794 | 0.0002 | 0.694 |
| 36 | 4.55 | 0.0604 | 0.2160 | 0.4460 | 0.0002 | 0.736 |
| 37 | 4.57 | 0.0686 | 0.2406 | 0.4944 | 0.0001 | 0.661 |
| 38 | 4.64 | 0.0496 | 0.1868 | 0.3912 | 0.0001 | 0.851 |
| 39 | 4.72 | 0.0639 | 0.2290 | 0.4739 | 0.0002 | 0.694 |
| 40 | 4.80 | 0.0543 | 0.2027 | 0.4221 | 0.0002 | 0.785 |
| 41 | 4.90 | 0.0556 | 0.1986 | 0.4099 | 0.0004 | 0.800 |
| 42 | 4.95 | 0.0591 | 0.2094 | 0.4315 | 0.0000 | 0.760 |
| 43 | 5.01 | 0.0680 | 0.2461 | 0.5093 | 0.0001 | 0.647 |
| 44 | 5.09 | 0.0492 | 0.1808 | 0.3751 | 0.0003 | 0.879 |
| 45 | 5.33 | 0.0662 | 0.2277 | 0.4685 | 0.0002 | 0.698 |
| 46 | 5.40 | 0.0722 | 0.2550 | 0.5283 | 0.0001 | 0.624 |
| 47 | 5.51 | 0.0712 | 0.2451 | 0.5043 | 0.0000 | 0.649 |
| 48 | 5.55 | 0.0674 | 0.2376 | 0.4922 | 0.0003 | 0.669 |
| 49 | 5.68 | 0.0825 | 0.2755 | 0.5638 | 0.0001 | 0.577 |
| 50 | 5.82 | 0.0839 | 0.2770 | 0.5675 | 0.0001 | 0.574 |
| 51 | 5.89 | 0.0671 | 0.2241 | 0.4593 | 0.0001 | 0.710 |
| 52 | 5.98 | 0.0757 | 0.2494 | 0.5096 | 0.0000 | 0.638 |
| 53 | 6.09 | 0.0958 | 0.3126 | 0.6388 | 0.0001 | 0.509 |
| 54 | 6.19 | 0.0805 | 0.2696 | 0.5534 | 0.0001 | 0.590 |
| 55 | 6.21 | 0.0826 | 0.2770 | 0.5697 | 0.0002 | 0.574 |
| 56 | 6.34 | 0.0814 | 0.2679 | 0.5505 | 0.0001 | 0.594 |
| 57 | 6.47 | 0.0885 | 0.2881 | 0.5912 | 0.0001 | 0.552 |
| 58 | 6.53 | 0.0874 | 0.2792 | 0.5704 | 0.0001 | 0.570 |
| 59 | 6.69 | 0.0901 | 0.2964 | 0.6076 | 0.0001 | 0.537 |
| 60 | 6.79 | 0.0838 | 0.2701 | 0.5524 | 0.0000 | 0.589 |
| 61 | 6.90 | 0.0861 | 0.2711 | 0.5528 | 0.0005 | 0.586 |
| 62 | 7.06 | 0.0967 | 0.2985 | 0.6081 | 0.0002 | 0.533 |
| 63 | 7.13 | 0.0801 | 0.2625 | 0.5396 | 0.0003 | 0.606 |
| 64 | 7.28 | 0.0827 | 0.2694 | 0.5526 | 0.0001 | 0.591 |
| 65 | 7.48 | 0.1001 | 0.3193 | 0.6545 | 0.0002 | 0.498 |
| 66 | 7.62 | 0.0873 | 0.2590 | 0.5239 | 0.0005 | 0.614 |
| 67 | 7.66 | 0.1088 | 0.3320 | 0.6739 | 0.0009 | 0.478 |
| 68 | 7.71 | 0.0937 | 0.2818 | 0.5732 | 0.0005 | 0.564 |
| 69 | 7.91 | 0.0949 | 0.2842 | 0.5755 | 0.0006 | 0.559 |
| 70 | 7.93 | 0.0906 | 0.2735 | 0.5557 | 0.0002 | 0.582 |
| 71 | 8.02 | 0.1024 | 0.3039 | 0.6160 | 0.0006 | 0.523 |
| 72 | 8.19 | 0.0994 | 0.2978 | 0.6043 | 0.0003 | 0.534 |
| 73 | 8.35 | 0.0859 | 0.2515 | 0.5092 | 0.0007 | 0.631 |
| 74 | 8.47 | 0.0873 | 0.2578 | 0.5225 | 0.0004 | 0.616 |
| 75 | 8.52 | 0.0855 | 0.2526 | 0.5123 | 0.0005 | 0.629 |
| 76 | 8.64 | 0.1041 | 0.3026 | 0.6123 | 0.0010 | 0.524 |
| 77 | 8.69 | 0.0838 | 0.2442 | 0.4949 | 0.0004 | 0.651 |
| 78 | 8.77 | 0.0859 | 0.2582 | 0.5265 | 0.0009 | 0.614 |
| 79 | 8.82 | 0.1001 | 0.2829 | 0.5688 | 0.0003 | 0.562 |
| 80 | 8.97 | 0.0925 | 0.2605 | 0.5251 | 0.0002 | 0.610 |
| 81 | 9.06 | 0.0928 | 0.2712 | 0.5514 | 0.0015 | 0.584 |
| 82 | 9.10 | 0.1166 | 0.3388 | 0.6890 | 0.0006 | 0.469 |
| 83 | 9.12 | 0.0928 | 0.2614 | 0.5270 | 0.0009 | 0.607 |
| 84 | 9.16 | 0.0955 | 0.2767 | 0.5616 | 0.0006 | 0.574 |
| 85 | 9.29 | 0.1042 | 0.2877 | 0.5787 | 0.0007 | 0.552 |
| 86 | 9.36 | 0.1037 | 0.2930 | 0.5917 | 0.0005 | 0.542 |
| 87 | 9.49 | 0.1033 | 0.2991 | 0.6093 | 0.0036 | 0.526 |
| 88 | 9.54 | 0.1428 | 0.4216 | 0.8585 | 0.0004 | 0.377 |
| 89 | 9.58 | 0.1246 | 0.3431 | 0.6906 | 0.0002 | 0.464 |
| 90 | 9.77 | 0.1406 | 0.4148 | 0.8476 | 0.0021 | 0.382 |
| 91 | 9.91 | 0.1274 | 0.3535 | 0.7142 | 0.0007 | 0.449 |
| 92 | 10.01 | 0.1477 | 0.4117 | 0.8312 | 0.0014 | 0.385 |
| 93 | 10.07 | 0.1584 | 0.4407 | 0.8897 | 0.0011 | 0.360 |
| 94 | 10.12 | 0.1448 | 0.4065 | 0.8235 | 0.0002 | 0.391 |
| 95 | 10.29 | 0.1587 | 0.4396 | 0.8856 | 0.0022 | 0.360 |
| 96 | 10.48 | 0.1405 | 0.3798 | 0.7635 | 0.0002 | 0.419 |
| 97 | 10.60 | 0.1917 | 0.5110 | 1.0248 | 0.0009 | 0.311 |
| 98 | 10.87 | 0.1478 | 0.3868 | 0.7732 | 0.0013 | 0.410 |
| 99 | 10.95 | 0.1859 | 0.4593 | 0.9075 | 0.0012 | 0.346 |
| 100 | 11.53 | 0.1945 | 0.5157 | 1.0338 | 0.0000 | 0.309 |
| 101 | 11.72 | 0.2040 | 0.5248 | 1.0419 | 0.0001 | 0.303 |
| 102 | 11.92 | 0.2105 | 0.5747 | 1.1557 | 0.0208 | 0.267 |
| 103 | 13.15 | 0.2273 | 0.5741 | 1.1416 | 0.0003 | 0.277 |
| 104 | 13.28 | 0.2194 | 0.5471 | 1.0853 | 0.0000 | 0.291 |
| 105 | 13.48 | 0.2511 | 0.6525 | 1.3074 | 0.0001 | 0.244 |
| 106 | 14.12 | 0.2309 | 0.5648 | 1.1200 | 0.0004 | 0.282 |
| 107 | 14.34 | 0.2700 | 0.6601 | 1.3087 | 0.0051 | 0.239 |
| 108 | 14.49 | 0.2293 | 0.5706 | 1.1336 | 0.0085 | 0.275 |
| 109 | 14.67 | 0.2268 | 0.5311 | 1.0441 | 0.0018 | 0.299 |
| 110 | 14.89 | 0.1938 | 0.4282 | 0.8299 | 0.0019 | 0.370 |
| 111 | 15.05 | 0.2111 | 0.4741 | 0.9224 | 0.0022 | 0.334 |
| 112 | 15.35 | 0.1705 | 0.4100 | 0.8103 | 0.0058 | 0.383 |
| 113 | 15.72 | 0.1840 | 0.4267 | 0.8366 | 0.0011 | 0.372 |
| 114 | 16.05 | 0.2582 | 0.5666 | 1.0958 | 0.0005 | 0.281 |
| 115 | 16.25 | 0.2126 | 0.4588 | 0.8828 | 0.0000 | 0.347 |
| 116 | 16.54 | 0.2823 | 0.5865 | 1.1235 | 0.0016 | 0.271 |
| 117 | 17.05 | 0.2135 | 0.4453 | 0.8527 | 0.0005 | 0.357 |
| 118 | 17.37 | 0.2164 | 0.4576 | 0.8738 | 0.0020 | 0.346 |
| 119 | 17.56 | 0.2276 | 0.4812 | 0.9192 | 0.0069 | 0.326 |
| 120 | 18.03 | 0.1861 | 0.3771 | 0.7130 | 0.0003 | 0.422 |
| 121 | 18.67 | 0.3215 | 0.5947 | 1.0988 | 0.0010 | 0.267 |
| 122 | 18.82 | 0.2762 | 0.5258 | 0.9772 | 0.0021 | 0.301 |
| 123 | 18.99 | 0.2880 | 0.5343 | 0.9875 | 0.0005 | 0.298 |
| 124 | 19.17 | 0.2373 | 0.4401 | 0.8122 | 0.0001 | 0.362 |
| 125 | 19.90 | 0.2719 | 0.5034 | 0.9274 | 0.0062 | 0.312 |
| 126 | 20.15 | 0.1519 | 0.2734 | 0.5009 | 0.0012 | 0.580 |
| 127 | 20.53 | 0.0987 | 0.1814 | 0.3332 | 0.0018 | 0.869 |
| 128 | 20.59 | 0.1021 | 0.1769 | 0.3206 | 0.0003 | 0.898 |
| 129 | 21.12 | 0.0397 | 0.0723 | 0.1322 | 0.0024 | 2.13 |
| 130 | 21.65 | 0.1257 | 0.2282 | 0.4172 | 0.0137 | 0.658 |
| 131 | 21.82 | 0.1061 | 0.1924 | 0.3510 | 0.0226 | 0.740 |
| 132 | 22.11 | 0.0837 | 0.1440 | 0.2594 | 0.0000 | 1.11 |
| 133 | 22.67 | 0.1196 | 0.2016 | 0.3605 | 0.0113 | 0.747 |
| 134 | 23.11 | 0.0838 | 0.1381 | 0.2452 | 0.0352 | 0.918 |
| 135 | 23.35 | 0.0730 | 0.1177 | 0.2077 | 0.0146 | 1.20 |
| 136 | 23.80 | 0.0877 | 0.1375 | 0.2403 | 0.0117 | 1.07 |
| 137 | 24.02 | 0.1057 | 0.1629 | 0.2829 | 0.0124 | 0.908 |
| 138 | 24.58 | 0.0907 | 0.1387 | 0.2401 | 0.0379 | 0.901 |

Over the whole mesh at 300 K, with the branches numbered by frequency and the means weighted by heat capacity:

| Branch | Mean THz | Heat capacity (kJ/(m³ K)) | Mean speed (km/s) | Mean width (THz) | Particle conductivity (mW/(m K)) |
| --- | --- | --- | --- | --- | --- |
| 1 | 1.05 | 21.8 | 1.187 | 0.0427 | 80.1 |
| 2 | 1.17 | 21.8 | 1.109 | 0.0433 | 85.8 |
| 3 | 1.32 | 21.8 | 0.992 | 0.0493 | 47.1 |
| 4 | 1.44 | 22.0 | 0.781 | 0.0587 | 18.0 |
| 5 | 1.56 | 22.0 | 0.784 | 0.0596 | 16.1 |
| 6 | 1.67 | 21.9 | 0.729 | 0.0637 | 12.5 |
| 7 | 1.77 | 21.9 | 0.611 | 0.0679 | 8.5 |
| 8 | 1.87 | 21.9 | 0.607 | 0.0716 | 7.6 |
| 9 | 1.97 | 21.9 | 0.506 | 0.0758 | 5.2 |
| 10 | 2.07 | 21.9 | 0.556 | 0.0801 | 5.7 |
| 11 | 2.16 | 21.9 | 0.497 | 0.0878 | 4.1 |
| 12 | 2.25 | 21.8 | 0.507 | 0.0899 | 4.2 |
| 13 | 2.34 | 21.8 | 0.492 | 0.0930 | 4.0 |
| 14 | 2.44 | 21.8 | 0.477 | 0.1024 | 3.3 |
| 15 | 2.53 | 21.8 | 0.475 | 0.1056 | 3.0 |
| 16 | 2.63 | 21.8 | 0.433 | 0.1148 | 2.5 |
| 17 | 2.71 | 21.7 | 0.430 | 0.1191 | 2.2 |
| 18 | 2.82 | 21.7 | 0.383 | 0.1213 | 1.7 |
| 19 | 2.89 | 21.7 | 0.484 | 0.1279 | 2.7 |
| 20 | 3.00 | 21.7 | 0.464 | 0.1304 | 2.3 |
| 21 | 3.10 | 21.6 | 0.409 | 0.1395 | 1.8 |
| 22 | 3.20 | 21.6 | 0.375 | 0.1494 | 1.3 |
| 23 | 3.29 | 21.6 | 0.375 | 0.1541 | 1.3 |
| 24 | 3.38 | 21.5 | 0.473 | 0.1553 | 2.1 |
| 25 | 3.49 | 21.5 | 0.463 | 0.1669 | 1.9 |
| 26 | 3.59 | 21.5 | 0.382 | 0.1722 | 1.2 |
| 27 | 3.69 | 21.4 | 0.384 | 0.1809 | 1.3 |
| 28 | 3.78 | 21.4 | 0.344 | 0.1954 | 0.9 |
| 29 | 3.87 | 21.4 | 0.347 | 0.1913 | 0.9 |
| 30 | 3.95 | 21.4 | 0.291 | 0.2016 | 0.6 |
| 31 | 4.03 | 21.3 | 0.307 | 0.2096 | 0.6 |
| 32 | 4.13 | 21.3 | 0.306 | 0.2059 | 0.6 |
| 33 | 4.23 | 21.3 | 0.298 | 0.2088 | 0.7 |
| 34 | 4.32 | 21.2 | 0.319 | 0.2105 | 0.7 |
| 35 | 4.41 | 21.2 | 0.310 | 0.2017 | 0.7 |
| 36 | 4.49 | 21.1 | 0.320 | 0.2032 | 0.7 |
| 37 | 4.58 | 21.1 | 0.307 | 0.2147 | 0.6 |
| 38 | 4.67 | 21.1 | 0.272 | 0.2103 | 0.5 |
| 39 | 4.77 | 21.0 | 0.296 | 0.2149 | 0.6 |
| 40 | 4.86 | 21.0 | 0.281 | 0.2112 | 0.5 |
| 41 | 4.96 | 21.0 | 0.319 | 0.2128 | 0.6 |
| 42 | 5.06 | 20.9 | 0.333 | 0.2146 | 0.7 |
| 43 | 5.17 | 20.9 | 0.390 | 0.2245 | 0.9 |
| 44 | 5.25 | 20.8 | 0.338 | 0.2265 | 0.7 |
| 45 | 5.35 | 20.8 | 0.324 | 0.2275 | 0.6 |
| 46 | 5.44 | 20.7 | 0.326 | 0.2410 | 0.6 |
| 47 | 5.53 | 20.7 | 0.256 | 0.2454 | 0.4 |
| 48 | 5.62 | 20.6 | 0.255 | 0.2424 | 0.4 |
| 49 | 5.71 | 20.6 | 0.293 | 0.2443 | 0.5 |
| 50 | 5.80 | 20.6 | 0.257 | 0.2459 | 0.4 |
| 51 | 5.90 | 20.5 | 0.286 | 0.2444 | 0.4 |
| 52 | 6.02 | 20.4 | 0.295 | 0.2607 | 0.5 |
| 53 | 6.11 | 20.4 | 0.267 | 0.2955 | 0.3 |
| 54 | 6.21 | 20.3 | 0.279 | 0.2689 | 0.4 |
| 55 | 6.28 | 20.3 | 0.222 | 0.2720 | 0.2 |
| 56 | 6.35 | 20.3 | 0.248 | 0.2776 | 0.3 |
| 57 | 6.43 | 20.2 | 0.250 | 0.2759 | 0.3 |
| 58 | 6.55 | 20.2 | 0.242 | 0.2653 | 0.3 |
| 59 | 6.69 | 20.1 | 0.284 | 0.2746 | 0.4 |
| 60 | 6.84 | 20.0 | 0.213 | 0.2756 | 0.2 |
| 61 | 6.94 | 19.9 | 0.264 | 0.2905 | 0.3 |
| 62 | 7.04 | 19.9 | 0.317 | 0.2952 | 0.4 |
| 63 | 7.16 | 19.8 | 0.278 | 0.2999 | 0.3 |
| 64 | 7.28 | 19.7 | 0.272 | 0.3030 | 0.3 |
| 65 | 7.41 | 19.7 | 0.271 | 0.2940 | 0.4 |
| 66 | 7.50 | 19.6 | 0.367 | 0.2852 | 0.6 |
| 67 | 7.58 | 19.6 | 0.316 | 0.3046 | 0.4 |
| 68 | 7.68 | 19.5 | 0.332 | 0.3101 | 0.5 |
| 69 | 7.81 | 19.4 | 0.350 | 0.3039 | 0.5 |
| 70 | 7.91 | 19.4 | 0.372 | 0.2959 | 0.6 |
| 71 | 8.05 | 19.3 | 0.490 | 0.2872 | 1.0 |
| 72 | 8.20 | 19.2 | 0.265 | 0.2594 | 0.3 |
| 73 | 8.30 | 19.1 | 0.339 | 0.2654 | 0.6 |
| 74 | 8.40 | 19.0 | 0.318 | 0.2783 | 0.5 |
| 75 | 8.48 | 19.0 | 0.335 | 0.2656 | 0.5 |
| 76 | 8.58 | 18.9 | 0.295 | 0.2763 | 0.4 |
| 77 | 8.65 | 18.9 | 0.309 | 0.2646 | 0.5 |
| 78 | 8.72 | 18.8 | 0.282 | 0.2585 | 0.4 |
| 79 | 8.81 | 18.8 | 0.284 | 0.2575 | 0.4 |
| 80 | 8.88 | 18.7 | 0.236 | 0.2567 | 0.3 |
| 81 | 8.95 | 18.7 | 0.250 | 0.2625 | 0.3 |
| 82 | 9.03 | 18.6 | 0.240 | 0.2752 | 0.3 |
| 83 | 9.10 | 18.6 | 0.235 | 0.2791 | 0.2 |
| 84 | 9.16 | 18.5 | 0.271 | 0.3099 | 0.3 |
| 85 | 9.24 | 18.5 | 0.210 | 0.3109 | 0.2 |
| 86 | 9.33 | 18.4 | 0.243 | 0.3082 | 0.2 |
| 87 | 9.46 | 18.3 | 0.226 | 0.3563 | 0.2 |
| 88 | 9.53 | 18.3 | 0.237 | 0.3610 | 0.2 |
| 89 | 9.63 | 18.2 | 0.248 | 0.3481 | 0.2 |
| 90 | 9.75 | 18.1 | 0.271 | 0.3945 | 0.2 |
| 91 | 9.86 | 18.0 | 0.270 | 0.3886 | 0.2 |
| 92 | 10.00 | 17.9 | 0.235 | 0.3925 | 0.2 |
| 93 | 10.12 | 17.8 | 0.250 | 0.4008 | 0.2 |
| 94 | 10.30 | 17.7 | 0.319 | 0.4033 | 0.3 |
| 95 | 10.47 | 17.6 | 0.397 | 0.4676 | 0.5 |
| 96 | 10.65 | 17.4 | 0.341 | 0.4580 | 0.3 |
| 97 | 10.77 | 17.3 | 0.340 | 0.4776 | 0.3 |
| 98 | 10.95 | 17.2 | 0.302 | 0.4428 | 0.2 |
| 99 | 11.09 | 17.1 | 0.369 | 0.4756 | 0.4 |
| 100 | 11.44 | 16.8 | 0.183 | 0.5222 | 0.1 |
| 101 | 11.81 | 16.5 | 0.221 | 0.5235 | 0.1 |
| 102 | 11.96 | 16.4 | 0.270 | 0.5755 | 0.1 |
| 103 | 13.11 | 15.5 | 0.312 | 0.5357 | 0.2 |
| 104 | 13.47 | 15.2 | 0.406 | 0.5765 | 0.3 |
| 105 | 13.67 | 15.0 | 0.369 | 0.6576 | 0.2 |
| 106 | 14.26 | 14.6 | 0.295 | 0.5795 | 0.2 |
| 107 | 14.40 | 14.4 | 0.285 | 0.6083 | 0.1 |
| 108 | 14.60 | 14.3 | 0.415 | 0.5280 | 0.4 |
| 109 | 14.84 | 14.1 | 0.467 | 0.4805 | 0.4 |
| 110 | 15.05 | 13.9 | 0.433 | 0.5075 | 0.4 |
| 111 | 15.31 | 13.7 | 0.646 | 0.4743 | 0.8 |
| 112 | 15.70 | 13.4 | 0.589 | 0.4669 | 0.8 |
| 113 | 15.92 | 13.2 | 0.479 | 0.4827 | 0.5 |
| 114 | 16.14 | 13.0 | 0.457 | 0.5471 | 0.4 |
| 115 | 16.42 | 12.8 | 0.608 | 0.5493 | 0.6 |
| 116 | 16.80 | 12.5 | 0.867 | 0.5670 | 1.1 |
| 117 | 17.26 | 12.1 | 0.774 | 0.4726 | 1.1 |
| 118 | 17.57 | 11.9 | 0.719 | 0.4348 | 1.0 |
| 119 | 17.82 | 11.7 | 1.000 | 0.4742 | 1.6 |
| 120 | 18.30 | 11.3 | 0.896 | 0.4783 | 1.4 |
| 121 | 18.58 | 11.1 | 0.831 | 0.5151 | 1.0 |
| 122 | 18.89 | 10.9 | 0.634 | 0.5479 | 0.5 |
| 123 | 19.10 | 10.7 | 0.358 | 0.5262 | 0.2 |
| 124 | 19.57 | 10.3 | 0.798 | 0.4352 | 1.4 |
| 125 | 19.84 | 10.1 | 0.532 | 0.4375 | 0.5 |
| 126 | 20.16 | 9.9 | 0.657 | 0.3440 | 0.8 |
| 127 | 20.44 | 9.7 | 0.563 | 0.2703 | 0.8 |
| 128 | 20.88 | 9.4 | 0.493 | 0.1213 | 1.6 |
| 129 | 21.14 | 9.2 | 0.253 | 0.0831 | 0.5 |
| 130 | 21.59 | 8.9 | 0.558 | 0.2504 | 0.8 |
| 131 | 21.86 | 8.7 | 0.389 | 0.1796 | 0.6 |
| 132 | 22.20 | 8.5 | 0.380 | 0.1626 | 0.5 |
| 133 | 22.63 | 8.2 | 0.583 | 0.1982 | 1.3 |
| 134 | 23.17 | 7.8 | 0.462 | 0.1762 | 0.8 |
| 135 | 23.42 | 7.7 | 0.252 | 0.1670 | 0.2 |
| 136 | 23.83 | 7.4 | 0.433 | 0.1607 | 0.6 |
| 137 | 24.04 | 7.3 | 0.775 | 0.1758 | 2.2 |
| 138 | 24.44 | 7.0 | 0.392 | 0.1875 | 0.4 |

The heat capacity comes to 2.46 MJ/(m³ K), and the last column to 0.386 W/(m K). The mean mode moves at 0.40 km/s and has a width of 0.27 THz, against a mean spacing between branches of 24.63/138 = 0.18 THz. Weighted by the particle conductivity, the median speed is 1.51 km/s, the median lifetime 3.6 ps and the median mean free path 5.0 nm.

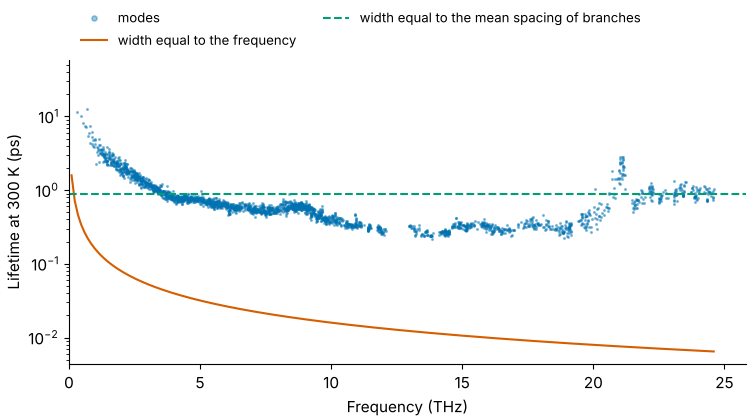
The lifetimes at 300 K of 2,500 modes of F3, picked at random from the mesh's distinct wave vectors. Modes below the dashed line overlap their neighbours, as do some above it where branches crowd. Below the solid line a mode would hardly oscillate, and none of those drawn lies there.

#### The conductivity

Conductivities are in W/(m K). x, y and z are the Cartesian axes in which the conventional cell's unit vectors are a = (1.000, 0.000, 0.000), b = (−0.096, 0.995, 0.000), c = (−0.151, −0.398, 0.905).

| T (K) | xx | yy | zz | yz | xz | xy | Mean as particles | Mean between branches | Mean in total | Width ÷ frequency, capped at 100%, mean by heat capacity |
| --- | --- | --- | --- | --- | --- | --- | --- | --- | --- | --- |
| 50 | 5.042 | 2.694 | 1.654 | 0.369 | 0.111 | −0.225 | 3.092 | 0.037 | 3.130 | 0.5% |
| 100 | 2.138 | 1.206 | 0.782 | 0.140 | 0.042 | −0.073 | 1.217 | 0.159 | 1.375 | 1.2% |
| 150 | 1.517 | 0.946 | 0.642 | 0.087 | 0.026 | −0.040 | 0.765 | 0.270 | 1.035 | 1.9% |
| 200 | 1.282 | 0.873 | 0.619 | 0.066 | 0.018 | −0.025 | 0.568 | 0.356 | 0.925 | 2.6% |
| 300 | 1.102 | 0.843 | 0.639 | 0.047 | 0.011 | −0.011 | 0.386 | 0.476 | 0.861 | 3.9% |
| 400 | 1.030 | 0.845 | 0.667 | 0.038 | 0.009 | −0.005 | 0.296 | 0.551 | 0.847 | 5.1% |
| 500 | 0.990 | 0.851 | 0.690 | 0.032 | 0.007 | −0.002 | 0.240 | 0.603 | 0.844 | 6.3% |
| 600 | 0.966 | 0.857 | 0.709 | 0.028 | 0.006 | 0.000 | 0.202 | 0.642 | 0.844 | 7.5% |
| 750 | 0.943 | 0.867 | 0.732 | 0.024 | 0.005 | 0.001 | 0.163 | 0.684 | 0.847 | 9.4% |
| 900 | 0.930 | 0.876 | 0.751 | 0.022 | 0.004 | 0.001 | 0.137 | 0.715 | 0.852 | 11.2% |

At 300 K the principal values are 0.628, 0.853 and 1.10, and the terms between branches give 55% of the mean. From 300 to 600 K the mean goes as T to the power −0.03, where particles with a classical heat capacity would give −1. The value at 50 K hangs on few modes, and is the least sure.

With the heat capacity C, the mean conductivity gives the diffusivity κ/C, which sets how fast a change of temperature spreads, and the effusivity √(κC), which sets how much heat a surface takes up.

| T (K) | κ (W/(m K)) | C (MJ/(m³ K)) | Diffusivity (mm²/s) | Effusivity (W √s/(m² K)) |
| --- | --- | --- | --- | --- |
| 100 | 1.38 | 1.23 | 1.12 | 1300 |
| 300 | 0.861 | 2.46 | 0.351 | 1450 |
| 600 | 0.844 | 2.86 | 0.295 | 1550 |

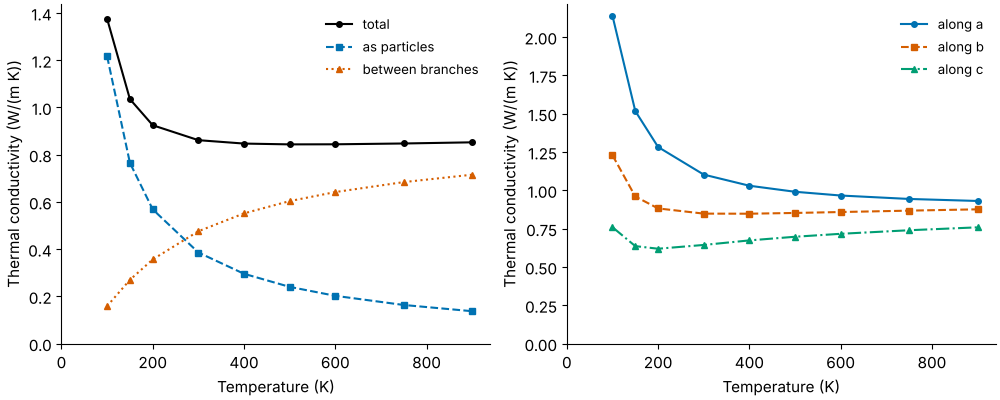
The lattice's thermal conductivity of F3, from the first run (on a mesh, with Lorentzian lines), as the mean over directions with its two parts (left), and in total along the conventional cell's axes (right).

#### Which phonons carry it

| Frequency (THz) | Particle conductivity at 300 K (mW/(m K)) |
| --- | --- |
| 0.00 to 1.23 | 201.8 |
| 1.23 to 2.46 | 100.2 |
| 2.46 to 3.69 | 25.0 |
| 3.69 to 4.92 | 9.4 |
| 4.92 to 6.15 | 6.7 |
| 6.15 to 7.38 | 3.7 |
| 7.38 to 8.61 | 6.3 |
| 8.61 to 9.85 | 3.8 |
| 9.85 to 11.08 | 2.2 |
| 11.08 to 12.31 | 0.6 |
| 12.31 to 13.54 | 0.4 |
| 13.54 to 14.77 | 1.0 |
| 14.77 to 16.00 | 2.8 |
| 16.00 to 17.23 | 2.6 |
| 17.23 to 18.46 | 4.9 |
| 18.46 to 19.69 | 2.9 |
| 19.69 to 20.92 | 3.4 |
| 20.92 to 22.15 | 2.1 |
| 22.15 to 23.38 | 2.6 |
| 23.38 to 24.61 | 3.3 |

| Mean free path up to (nm) | Share of the particle conductivity |
| --- | --- |
| 0.12 | 0.8% |
| 0.24 | 4.9% |
| 0.48 | 12.5% |
| 0.96 | 20.7% |
| 1.9 | 31.7% |
| 3.9 | 45.1% |
| 7.7 | 58.1% |
| 15 | 75.6% |
| 31 | 96.7% |

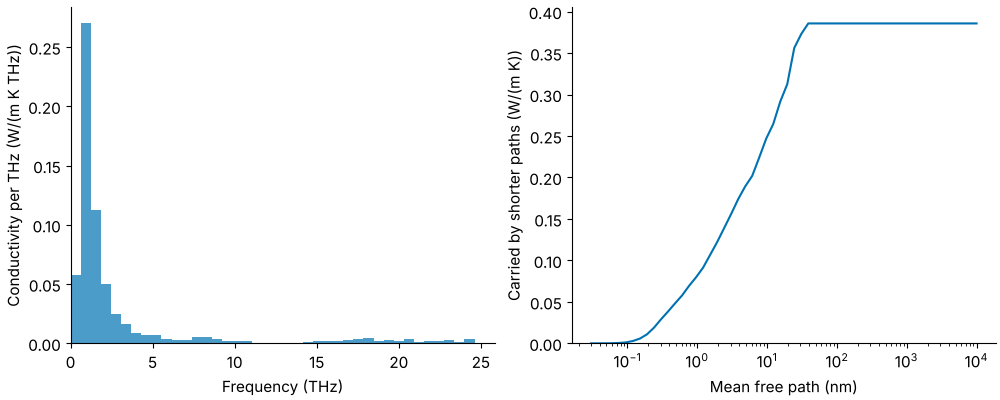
Which phonons of F3 carry the particle part of the conductivity at 300 K, by frequency (left) and accumulated over mean free path (right). Half of it comes from under 1.2 THz, and half from paths shorter than 5.0 nm.

Walls a distance L apart add a rate of about v/L to each mode. This is the mean conductivity with them, taking the terms between branches as unchanged, beside that of an isotopically pure crystal.

| T (K) | Large crystal | L = 10 nm | L = 30 nm | L = 100 nm | L = 1,000 nm | No isotopes |
| --- | --- | --- | --- | --- | --- | --- |
| 100 | 1.38 | 0.601 | 0.841 | 1.09 | 1.33 | 1.38 |
| 300 | 0.861 | 0.722 | 0.786 | 0.831 | 0.858 | 0.863 |
| 600 | 0.844 | 0.797 | 0.822 | 0.836 | 0.843 | 0.845 |

#### Convergence

At 300 K, as means over directions in W/(m K):

| Run | Wave vectors | Range of the constants (Å) | As particles | Between branches | Total |
| --- | --- | --- | --- | --- | --- |
| Main | 96 | 5.07 | 0.386 | 0.476 | 0.861 |
| Coarser mesh | 30 | 5.07 | 0.302 | 0.466 | 0.768 |
| Coarser mesh and shorter range | 30 | 4.16 | 0.304 | 0.468 | 0.772 |

The bar below also uses the test against r²SCAN+rVV10 that was made for the thermal expansion, in which the potential's harmonic forces were 1.01 times DFT's, and its anharmonic ones 1.00 times.

The runs' differences give an error bar on the mean at 300 K. Where the finer mesh gives more, what a mesh misses is taken to go as its spacing. The particle part goes as the harmonic constants to the power 3.5, over the square of the cubic ones, and the coherence roughly as the root of the harmonic ones. Scaling each set to match DFT's forces gives the last two rows.

| Source | Arithmetic | Change (W/(m K)) |
| --- | --- | --- |
| Mesh, carried on to an endless one | (0.861 − 0.768)/(∛(96/30) − 1) | 0.196 |
| Range of the constants | 0.772 − 0.768 | 0.004 |
| The potential against DFT, in the particle part | 0.386 × (1.00²/1.01^3.5 − 1) | −0.013 |
| The potential against DFT, in the coherence | 0.476 × (1/√1.01 − 1) | −0.002 |

The root of the sum of their squares is 0.196 W/(m K).

A finite mesh misses the longest sound waves, and relaxation times treat collisions that keep the crystal momentum as if they resisted the flow. Both tend to make the value too low, and leaving out four-phonon scattering and defects makes it too high.

### The polymorph's values

At 300 K the mean is 0.86 ± 0.20 W/(m K). That bar is the mean's alone, and covers the mesh and the range of the third-order constants, and the potential's difference from DFT. It doesn't cover the harmonic supercell's size, four-phonon scattering, the shift of frequencies with temperature or defects, which may matter more.

At 300 K F3 conducts 1.10, 0.848 and 0.643 W/(m K) along its conventional axes a, b and c. Half of its particle part comes from mean free paths under 5.0 nm, and grains of 30 nm would bring the mean down to 0.786 W/(m K).

In F3 a coarser mesh changes the value at 300 K by −11%, so it isn't converged to better than that. The potential has no spins, so magnetic order, its heat capacity and its coupling to the lattice are left out. In F3 43% of the rms force at 600 K isn't harmonic, so its values at that temperature and above are rough. No separate long-range electric term is added to the phonons, so the splitting of longitudinal from transverse optical modes is missing at Γ and rough near it. The values are for a perfect crystal, and assume that the phase survives at each temperature.



## Powder patterns and thermal motion of polymorph F3

DFT here is VASP in r²SCAN+rVV10.

The phonons here are calculated in the learned interatomic potential that was used for the structure search.

A powder pattern is how a laboratory would recognise the phase. The lines' places follow from the cell by Bragg's law, λ = 2d sin θ, and their strengths from the structure factor F = Σ f·exp(−2π² g·U·g)·exp(2πi g·r), summed over the atoms. Here g is the reciprocal vector of length 1/d, r an atom's place, U its tensor of mean square displacements, and f its scattering strength. For X-rays f starts at the atomic number and falls with sin θ/λ, and for neutrons it's a fixed length, which doesn't grow with the atomic number. Both come from standard tables for neutral, natural atoms. The wavelength is set to λ = 1.5406 Å (copper Kα₁) throughout.

Polymorph F3 is an ensemble of orderings, and the values are those of ordering F3-1 (P1, 46 atoms) alone. It stands for 96% of the weight at 300 K, which is its own and that of any other orderings that weren't calculated and are assigned to it. It is periodic, so disorder among the sites isn't included.

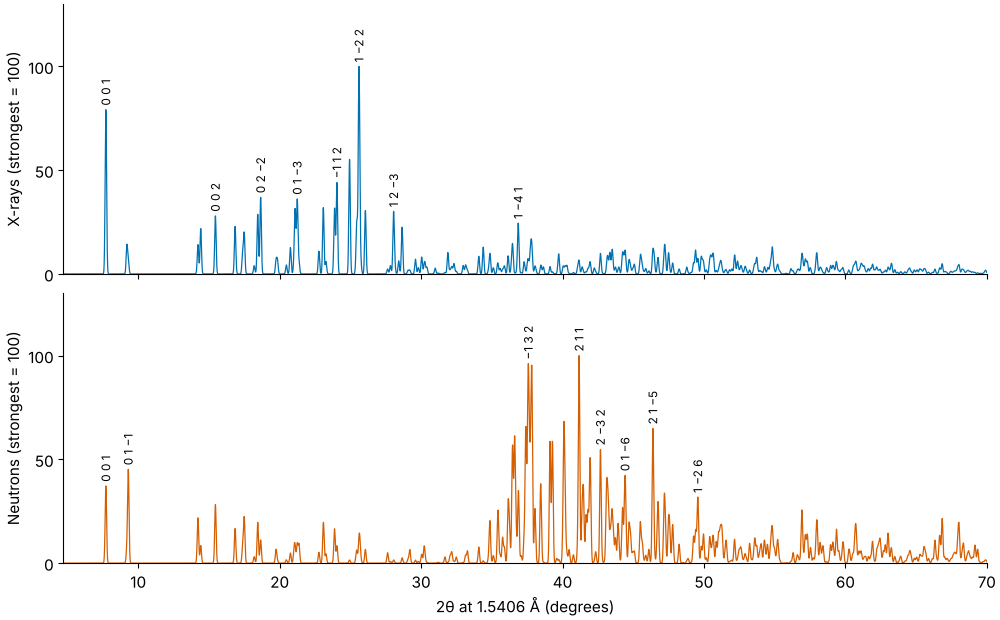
The calculated powder pattern of F3, for X-rays (top) and neutrons (bottom). Lines are given a full width of 0.12°, and some strong peaks are labelled, in the conventional cell of F3, by the reflection that adds the most at their top.

### Polymorph F3

DFT's static cell, in P1, has a = 5.195, b = 10.515 and c = 12.563 Å, with α = 112.5°, β = 98.5° and γ = 95.5°. The thermal strain comes from the learned potential's phonons in twelve strained cells. To first order it is the elastic compliance times Σ E·γ/V, where E is a mode's energy with its zero-point part, γ its Grüneisen tensor and V the volume. At 300 K that gives 0.85%, 0.53% and 0.98% along a, b and c. The cell then has a = 5.239, b = 10.571 and c = 12.686 Å, with α = 112.6°, β = 98.8° and γ = 95.8°, which is 2.2% larger in volume. The fractional coordinates are left as DFT's.

#### Thermal motion

An atom of mass m has U = Σ E·e·e*/(m·ω²), averaged over the mesh's wave vectors and summed over the branches, where E is a mode's energy with its zero-point part and e the atom's part of its eigenvector. These come from the learned potential's harmonic phonons, on a mesh of 12×6×6. A finite mesh misses a little of the longest waves' motion. At 300 K the distinct sites have the following, in Å², with B = 8π²U for the mean.

| Element and Wyckoff letter | x | y | z | Least U | Middle | Greatest | Mean U | B |
| --- | --- | --- | --- | --- | --- | --- | --- | --- |
| F a | 0.4284 | 0.0651 | 0.5891 | 0.0088 | 0.0171 | 0.0223 | 0.0161 | 1.27 |
| F a | 0.0777 | 0.4945 | 0.1751 | 0.0092 | 0.0135 | 0.0247 | 0.0158 | 1.25 |
| F a | 0.1135 | 0.4584 | 0.3658 | 0.0095 | 0.0166 | 0.0221 | 0.0161 | 1.27 |
| F a | 0.1528 | 0.2450 | 0.1702 | 0.0087 | 0.0221 | 0.0275 | 0.0194 | 1.53 |
| F a | 0.1967 | 0.4556 | 0.9749 | 0.0110 | 0.0168 | 0.0223 | 0.0167 | 1.32 |
| F a | 0.3634 | 0.9576 | 0.3613 | 0.0118 | 0.0277 | 0.0360 | 0.0252 | 1.99 |
| F a | 0.3748 | 0.9455 | 0.9253 | 0.0092 | 0.0212 | 0.0379 | 0.0227 | 1.80 |
| F a | 0.8142 | 0.9859 | 0.2152 | 0.0102 | 0.0268 | 0.0359 | 0.0243 | 1.92 |
| F a | 0.6012 | 0.7784 | 0.0062 | 0.0127 | 0.0287 | 0.0320 | 0.0245 | 1.93 |
| F a | 0.2892 | 0.9525 | 0.1352 | 0.0103 | 0.0262 | 0.0362 | 0.0242 | 1.91 |
| F a | 0.8861 | 0.9962 | 0.9976 | 0.0100 | 0.0177 | 0.0315 | 0.0197 | 1.56 |
| F a | 0.6136 | 0.1637 | 0.1311 | 0.0125 | 0.0296 | 0.0451 | 0.0291 | 2.29 |
| F a | 0.5376 | 0.6025 | 0.3313 | 0.0085 | 0.0186 | 0.0343 | 0.0204 | 1.61 |
| F a | 0.3584 | 0.4868 | 0.5733 | 0.0083 | 0.0195 | 0.0275 | 0.0184 | 1.45 |
| F a | 0.1448 | 0.2534 | 0.5755 | 0.0111 | 0.0125 | 0.0193 | 0.0143 | 1.13 |
| F a | 0.4109 | 0.2937 | 0.7987 | 0.0128 | 0.0385 | 0.0415 | 0.0309 | 2.44 |
| F a | 0.9074 | 0.7272 | 0.1964 | 0.0112 | 0.0202 | 0.0263 | 0.0192 | 1.52 |
| F a | 0.7172 | 0.8564 | 0.5454 | 0.0099 | 0.0208 | 0.0259 | 0.0189 | 1.49 |
| F a | 0.8961 | 0.7686 | 0.7814 | 0.0086 | 0.0189 | 0.0322 | 0.0199 | 1.57 |
| F a | 0.1234 | 0.2054 | 0.3692 | 0.0091 | 0.0140 | 0.0206 | 0.0146 | 1.15 |
| F a | 0.0566 | 0.6906 | 0.9763 | 0.0104 | 0.0181 | 0.0351 | 0.0212 | 1.67 |
| F a | 0.2140 | 0.1823 | 0.9336 | 0.0090 | 0.0204 | 0.0330 | 0.0208 | 1.64 |
| F a | 0.1843 | 0.9600 | 0.7154 | 0.0094 | 0.0175 | 0.0280 | 0.0183 | 1.45 |
| F a | 0.5089 | 0.4008 | 0.1281 | 0.0104 | 0.0151 | 0.0172 | 0.0142 | 1.12 |
| F a | 0.8481 | 0.4642 | 0.6752 | 0.0097 | 0.0166 | 0.0261 | 0.0175 | 1.38 |
| F a | 0.7035 | 0.0009 | 0.7628 | 0.0092 | 0.0160 | 0.0215 | 0.0156 | 1.23 |
| F a | 0.5847 | 0.3689 | 0.3455 | 0.0092 | 0.0162 | 0.0205 | 0.0153 | 1.21 |
| F a | 0.4393 | 0.7472 | 0.6678 | 0.0090 | 0.0178 | 0.0274 | 0.0181 | 1.43 |
| F a | 0.9450 | 0.0031 | 0.4368 | 0.0077 | 0.0199 | 0.0257 | 0.0178 | 1.40 |
| F a | 0.3897 | 0.6953 | 0.1616 | 0.0096 | 0.0187 | 0.0337 | 0.0206 | 1.63 |
| F a | 0.6067 | 0.2229 | 0.4794 | 0.0080 | 0.0184 | 0.0298 | 0.0188 | 1.48 |
| F a | 0.2133 | 0.7954 | 0.4909 | 0.0100 | 0.0222 | 0.0361 | 0.0228 | 1.80 |
| F a | 0.7144 | 0.5018 | 0.9964 | 0.0087 | 0.0184 | 0.0239 | 0.0170 | 1.34 |
| F a | 0.5096 | 0.5833 | 0.7990 | 0.0130 | 0.0297 | 0.0511 | 0.0313 | 2.47 |
| F a | 0.8162 | 0.5943 | 0.5545 | 0.0107 | 0.0130 | 0.0230 | 0.0156 | 1.23 |
| F a | 0.7375 | 0.2420 | 0.9570 | 0.0112 | 0.0308 | 0.0348 | 0.0256 | 2.02 |
| Ti a | 0.0676 | 0.6154 | 0.0785 | 0.0080 | 0.0092 | 0.0111 | 0.0094 | 0.75 |
| Ti a | 0.4692 | 0.3292 | 0.9487 | 0.0085 | 0.0094 | 0.0148 | 0.0109 | 0.86 |
| Ti a | 0.4380 | 0.9044 | 0.6250 | 0.0073 | 0.0093 | 0.0112 | 0.0092 | 0.73 |
| Ti a | 0.3237 | 0.4146 | 0.2505 | 0.0071 | 0.0083 | 0.0115 | 0.0089 | 0.70 |
| Ti a | 0.6524 | 0.6075 | 0.6898 | 0.0074 | 0.0102 | 0.0130 | 0.0102 | 0.80 |
| Ti a | 0.2754 | 0.1165 | 0.4575 | 0.0064 | 0.0089 | 0.0130 | 0.0094 | 0.74 |
| Co a | 0.0301 | 0.9813 | 0.8556 | 0.0072 | 0.0099 | 0.0130 | 0.0101 | 0.79 |
| Sb a | 0.5956 | 0.9699 | 0.0759 | 0.0087 | 0.0095 | 0.0123 | 0.0102 | 0.80 |
| Yb a | 0.9361 | 0.3861 | 0.4883 | 0.0069 | 0.0081 | 0.0107 | 0.0085 | 0.67 |
| Au a | 0.7602 | 0.7920 | 0.3617 | 0.0071 | 0.0110 | 0.0136 | 0.0106 | 0.84 |

| T (K) | Mean U of F | Mean U of Ti | Mean U of Co | Mean U of Sb | Mean U of Yb | Mean U of Au |
| --- | --- | --- | --- | --- | --- | --- |
| 0 | 0.0047 | 0.0018 | 0.0019 | 0.0013 | 0.0011 | 0.0012 |
| 100 | 0.0081 | 0.0038 | 0.0039 | 0.0036 | 0.0030 | 0.0037 |
| 200 | 0.0139 | 0.0067 | 0.0069 | 0.0069 | 0.0058 | 0.0071 |
| 300 | 0.0200 | 0.0097 | 0.0101 | 0.0102 | 0.0085 | 0.0106 |
| 400 | 0.0263 | 0.0128 | 0.0133 | 0.0135 | 0.0114 | 0.0141 |
| 600 | 0.0390 | 0.0190 | 0.0198 | 0.0202 | 0.0170 | 0.0211 |
| 900 | 0.0583 | 0.0284 | 0.0296 | 0.0302 | 0.0254 | 0.0316 |

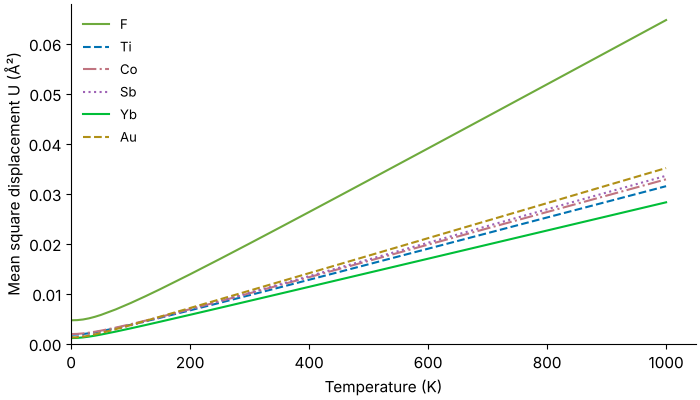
The harmonic mean square displacement along one direction in F3, averaged over directions and over each element's atoms. What remains at 0 K is zero-point motion.

#### The strongest X-ray line, worked through

For 0 0 1, d = 11.4571 Å, so 2θ = 7.71° and sin θ/λ = 0.0436 per Å. Each element's sum is over its atoms in the calculated cell of 46, and holds their phases and thermal factors.

| Element | f (electrons) | Sum, real part | Imaginary part |
| --- | --- | --- | --- |
| F | 8.86 | 1.006 | 1.152 |
| Ti | 21.36 | −0.215 | −0.216 |
| Co | 26.49 | 0.615 | −0.787 |
| Sb | 50.16 | 0.887 | 0.458 |
| Yb | 69.02 | −0.996 | 0.073 |
| Au | 78.18 | −0.645 | 0.763 |

Adding f times each sum gives |F| = 90.3 electrons. The line's strength is |F|² times the number of equivalent reflections, 2, times the Lorentz and polarisation factor (1 + cos²2θ)/(sin²θ·cos θ) = 439.5. Neutrons have the same form without the factor 1 + cos²2θ.

#### Lines

From 2θ = 3.1° to 70°, 473 distinct reflections reach 1% of the strongest for X-rays or for neutrons. These are the 150 strongest. Reflections that overlap are listed apart.

| h k l | d (Å) | 2θ (°) | Equivalents | X-ray F (electrons) | X-ray strength (strongest = 100) | Neutron F (fm) | Neutron strength (strongest = 100) |
| --- | --- | --- | --- | --- | --- | --- | --- |
| 0 0 1 | 11.4571 | 7.71 | 2 | 90.3 | 100.0 | 15.2 | 51.4 |
| 0 1 0 | 9.6100 | 9.20 | 2 | 44.3 | 16.9 | 7.4 | 8.4 |
| 0 1 −1 | 9.5051 | 9.30 | 2 | 30.7 | 7.9 | 20.0 | 61.3 |
| 0 1 1 | 6.2228 | 14.22 | 2 | 70.9 | 17.9 | 21.4 | 30.2 |
| 0 1 −2 | 6.1378 | 14.42 | 2 | 89.3 | 27.6 | 13.5 | 11.7 |
| 0 0 2 | 5.7286 | 15.46 | 2 | 108.5 | 35.3 | 26.4 | 39.0 |
| 0 2 −1 | 5.2577 | 16.85 | 2 | 107.2 | 28.9 | 22.1 | 23.0 |
| 1 0 0 | 5.0977 | 17.38 | 2 | 72.2 | 12.3 | 15.3 | 10.3 |
| 1 0 −1 | 5.0654 | 17.49 | 2 | 102.2 | 24.4 | 26.2 | 30.0 |
| 0 2 0 | 4.8050 | 18.45 | 2 | 131.7 | 36.2 | 26.2 | 27.1 |
| 0 2 −2 | 4.7526 | 18.66 | 2 | 151.1 | 46.6 | 20.0 | 15.4 |
| 1 0 −2 | 4.2756 | 20.76 | 2 | 99.1 | 16.1 | 14.7 | 6.8 |
| 1 1 0 | 4.2085 | 21.09 | 2 | 153.3 | 37.2 | 17.7 | 9.5 |
| 0 1 −3 | 4.1791 | 21.24 | 2 | 169.6 | 44.9 | 20.7 | 12.9 |
| 1 1 −2 | 4.1549 | 21.37 | 2 | 66.4 | 6.8 | 20.6 | 12.6 |
| 0 2 1 | 3.9018 | 22.77 | 2 | 101.4 | 13.9 | 16.6 | 7.3 |
| 1 −2 1 | 3.8496 | 23.09 | 2 | 160.5 | 33.8 | 21.5 | 11.8 |
| 1 −1 2 | 3.7235 | 23.88 | 2 | 180.6 | 39.9 | 30.9 | 22.9 |
| −1 1 2 | 3.6978 | 24.05 | 2 | 214.7 | 55.6 | 22.1 | 11.5 |
| 1 1 1 | 3.5673 | 24.94 | 2 | 250.0 | 69.8 | 9.7 | 2.1 |
| 1 2 −1 | 3.4957 | 25.46 | 2 | 161.3 | 27.8 | 16.9 | 6.0 |
| 1 −2 2 | 3.4773 | 25.60 | 2 | 214.9 | 48.8 | 7.5 | 1.2 |
| −1 2 1 | 3.4765 | 25.60 | 2 | 164.5 | 28.6 | 17.4 | 6.3 |
| 1 2 −2 | 3.4751 | 25.61 | 2 | 120.8 | 15.4 | 15.1 | 4.8 |
| 0 3 −1 | 3.4723 | 25.63 | 2 | 184.8 | 36.0 | 11.0 | 2.5 |
| 1 0 2 | 3.4668 | 25.68 | 2 | 78.6 | 6.5 | 21.5 | 9.6 |
| 1 0 −3 | 3.4166 | 26.06 | 2 | 194.6 | 38.5 | 21.3 | 9.2 |
| 1 2 −3 | 3.1779 | 28.06 | 2 | 206.5 | 37.1 | 10.7 | 2.0 |
| 0 1 −4 | 3.1128 | 28.66 | 2 | 177.9 | 26.3 | 10.1 | 1.7 |
| 1 −3 1 | 3.0558 | 29.20 | 2 | 53.7 | 2.3 | 23.4 | 8.9 |
| 1 −1 3 | 3.0156 | 29.60 | 2 | 107.6 | 9.0 | 11.3 | 2.0 |
| 1 −3 0 | 2.9555 | 30.21 | 2 | 71.1 | 3.8 | 25.6 | 10.0 |
| 0 3 1 | 2.8038 | 31.89 | 2 | 140.4 | 13.0 | 6.4 | 0.6 |
| 0 4 −2 | 2.6288 | 34.08 | 2 | 137.0 | 10.8 | 29.7 | 10.7 |
| 2 0 −1 | 2.6056 | 34.39 | 2 | 170.5 | 16.3 | 11.3 | 1.5 |
| −2 1 1 | 2.5718 | 34.86 | 2 | 97.6 | 5.2 | 39.9 | 18.6 |
| 0 4 −1 | 2.5704 | 34.88 | 2 | 115.4 | 7.3 | 28.8 | 9.7 |
| 2 0 −2 | 2.5327 | 35.41 | 2 | 100.0 | 5.3 | 32.2 | 11.8 |
| 0 2 3 | 2.5307 | 35.44 | 2 | 57.2 | 1.7 | 46.8 | 24.8 |
| 1 −2 4 | 2.5090 | 35.76 | 2 | 43.9 | 1.0 | 35.6 | 14.1 |
| 0 2 −5 | 2.5001 | 35.89 | 2 | 97.3 | 4.8 | 30.3 | 10.2 |
| 0 1 4 | 2.4828 | 36.15 | 2 | 143.1 | 10.3 | 26.0 | 7.4 |
| 1 3 −4 | 2.4827 | 36.15 | 2 | 36.2 | 0.7 | 52.4 | 30.0 |
| 1 −1 4 | 2.4766 | 36.24 | 2 | 26.6 | 0.4 | 45.5 | 22.5 |
| 2 −1 1 | 2.4623 | 36.46 | 2 | 106.3 | 5.6 | 61.0 | 40.1 |
| −1 1 4 | 2.4614 | 36.47 | 2 | 113.9 | 6.4 | 50.5 | 27.4 |
| 2 1 −2 | 2.4524 | 36.61 | 2 | 27.2 | 0.4 | 87.0 | 80.8 |
| −2 1 2 | 2.4458 | 36.72 | 2 | 33.9 | 0.6 | 43.9 | 20.5 |
| 1 −4 1 | 2.4372 | 36.85 | 2 | 177.0 | 15.1 | 24.1 | 6.1 |
| 1 1 3 | 2.4359 | 36.87 | 2 | 99.7 | 4.8 | 37.0 | 14.4 |
| 2 −2 0 | 2.4352 | 36.88 | 2 | 151.3 | 11.0 | 36.1 | 13.7 |
| 1 −4 2 | 2.4338 | 36.90 | 2 | 57.5 | 1.6 | 40.0 | 16.8 |
| 0 3 2 | 2.4099 | 37.28 | 2 | 125.0 | 7.4 | 38.6 | 15.4 |
| 0 4 0 | 2.4025 | 37.40 | 2 | 48.7 | 1.1 | 92.4 | 87.7 |
| 1 1 −5 | 2.3946 | 37.53 | 2 | 116.0 | 6.2 | 70.4 | 50.6 |
| −1 3 2 | 2.3907 | 37.59 | 2 | 102.5 | 4.9 | 99.1 | 100.0 |
| 2 −2 1 | 2.3854 | 37.68 | 2 | 74.2 | 2.5 | 41.4 | 17.4 |
| 2 0 1 | 2.3851 | 37.69 | 2 | 56.8 | 1.5 | 42.9 | 18.6 |
| 1 −3 4 | 2.3814 | 37.75 | 2 | 154.6 | 10.9 | 67.5 | 46.1 |
| 0 4 −4 | 2.3763 | 37.83 | 2 | 62.2 | 1.8 | 89.7 | 81.1 |
| 1 2 −5 | 2.3759 | 37.84 | 2 | 92.3 | 3.9 | 53.3 | 28.6 |
| 2 1 0 | 2.3632 | 38.05 | 2 | 97.4 | 4.3 | 59.9 | 35.7 |
| 2 1 −3 | 2.3393 | 38.45 | 2 | 80.4 | 2.8 | 68.4 | 45.8 |
| 1 −4 0 | 2.3368 | 38.49 | 2 | 83.4 | 3.0 | 31.5 | 9.7 |
| 1 0 4 | 2.3010 | 39.12 | 2 | 103.1 | 4.5 | 92.4 | 80.9 |
| 0 0 5 | 2.2914 | 39.29 | 2 | 55.4 | 1.3 | 92.8 | 80.9 |
| 2 −1 2 | 2.2665 | 39.74 | 2 | 154.2 | 9.7 | 15.9 | 2.3 |
| 1 4 −2 | 2.2500 | 40.04 | 2 | 103.9 | 4.3 | 43.9 | 17.5 |
| 2 −2 2 | 2.2468 | 40.10 | 2 | 33.1 | 0.4 | 81.9 | 60.8 |
| 2 2 −2 | 2.2456 | 40.12 | 2 | 35.9 | 0.5 | 47.2 | 20.2 |
| 1 4 −3 | 2.2417 | 40.19 | 2 | 102.3 | 4.2 | 53.1 | 25.5 |
| 1 3 −5 | 2.2275 | 40.46 | 2 | 31.6 | 0.4 | 31.7 | 8.9 |
| 2 −3 1 | 2.1916 | 41.16 | 2 | 36.9 | 0.5 | 49.3 | 21.0 |
| 2 1 1 | 2.1910 | 41.17 | 2 | 133.6 | 6.7 | 89.2 | 68.8 |
| 2 −3 0 | 2.1902 | 41.18 | 2 | 39.8 | 0.6 | 75.9 | 49.8 |
| 0 4 1 | 2.1802 | 41.38 | 2 | 105.7 | 4.2 | 60.6 | 31.5 |
| 1 4 −1 | 2.1754 | 41.48 | 2 | 51.5 | 1.0 | 73.1 | 45.6 |
| −1 4 1 | 2.1661 | 41.66 | 2 | 24.8 | 0.2 | 60.3 | 30.8 |
| 2 1 −4 | 2.1595 | 41.80 | 2 | 95.6 | 3.3 | 62.2 | 32.6 |
| 1 4 −4 | 2.1533 | 41.92 | 2 | 105.0 | 4.0 | 50.1 | 21.0 |
| 0 4 −5 | 2.1509 | 41.97 | 2 | 105.8 | 4.0 | 77.4 | 50.0 |
| 2 −3 2 | 2.1168 | 42.68 | 2 | 188.3 | 12.4 | 95.9 | 74.6 |
| 0 5 −2 | 2.0970 | 43.10 | 2 | 68.2 | 1.6 | 69.7 | 38.7 |
| −1 3 3 | 2.0940 | 43.17 | 2 | 155.2 | 8.2 | 57.1 | 25.9 |
| 0 5 −3 | 2.0915 | 43.22 | 2 | 98.3 | 3.3 | 46.1 | 16.9 |
| 0 2 −6 | 2.0896 | 43.26 | 2 | 72.5 | 1.8 | 47.2 | 17.6 |
| 1 −3 5 | 2.0856 | 43.35 | 2 | 188.6 | 12.0 | 27.0 | 5.8 |
| 1 2 3 | 2.0838 | 43.39 | 2 | 45.2 | 0.7 | 44.1 | 15.3 |
| 1 −1 5 | 2.0791 | 43.49 | 2 | 149.2 | 7.4 | 60.6 | 28.9 |
| 0 3 3 | 2.0743 | 43.60 | 2 | 72.3 | 1.7 | 44.6 | 15.6 |
| −1 1 5 | 2.0678 | 43.74 | 2 | 113.7 | 4.3 | 46.2 | 16.6 |
| 2 −2 3 | 2.0599 | 43.92 | 2 | 59.6 | 1.2 | 54.5 | 22.9 |
| 0 3 −6 | 2.0459 | 44.23 | 2 | 116.9 | 4.4 | 44.2 | 14.9 |
| 1 2 −6 | 2.0452 | 44.25 | 2 | 94.7 | 2.9 | 47.3 | 17.0 |
| 1 4 0 | 2.0398 | 44.37 | 2 | 86.4 | 2.4 | 43.5 | 14.3 |
| 0 1 −6 | 2.0378 | 44.42 | 2 | 181.4 | 10.5 | 72.9 | 40.2 |
| 0 5 −1 | 2.0352 | 44.48 | 2 | 110.0 | 3.8 | 47.8 | 17.3 |
| 1 1 −6 | 2.0257 | 44.70 | 2 | 154.4 | 7.5 | 57.3 | 24.6 |
| −2 1 4 | 2.0209 | 44.81 | 2 | 87.0 | 2.4 | 46.8 | 16.3 |
| 2 3 −2 | 1.9921 | 45.50 | 2 | 175.0 | 9.2 | 58.7 | 25.0 |
| −1 4 2 | 1.9673 | 46.10 | 2 | 79.7 | 1.9 | 36.0 | 9.2 |
| 2 1 −5 | 1.9560 | 46.38 | 2 | 198.0 | 11.3 | 104.5 | 76.7 |
| 1 −4 5 | 1.9550 | 46.41 | 2 | 88.9 | 2.3 | 43.3 | 13.2 |
| 1 0 5 | 1.9442 | 46.68 | 2 | 67.0 | 1.3 | 38.1 | 10.1 |
| 2 0 3 | 1.9417 | 46.75 | 2 | 153.3 | 6.7 | 49.0 | 16.6 |
| 2 3 −1 | 1.9407 | 46.77 | 2 | 106.4 | 3.2 | 56.8 | 22.3 |
| 2 −4 2 | 1.9248 | 47.18 | 2 | 112.1 | 3.5 | 53.9 | 19.8 |
| 2 −4 0 | 1.9246 | 47.19 | 2 | 125.4 | 4.4 | 39.5 | 10.6 |
| 0 5 0 | 1.9220 | 47.25 | 2 | 196.7 | 10.7 | 56.8 | 22.0 |
| 2 0 −5 | 1.9135 | 47.48 | 2 | 131.1 | 4.7 | 44.4 | 13.3 |
| 1 −5 0 | 1.9124 | 47.51 | 2 | 174.5 | 8.3 | 46.0 | 14.3 |
| 0 0 6 | 1.9095 | 47.58 | 2 | 69.3 | 1.3 | 53.9 | 19.5 |
| 1 −5 4 | 1.9026 | 47.77 | 2 | 117.9 | 3.8 | 44.5 | 13.2 |
| 0 5 −5 | 1.9010 | 47.81 | 2 | 113.6 | 3.5 | 46.9 | 14.7 |
| 1 5 −3 | 1.8849 | 48.24 | 2 | 107.0 | 3.0 | 43.8 | 12.6 |
| 2 −4 3 | 1.8482 | 49.26 | 2 | 124.1 | 3.9 | 46.5 | 13.7 |
| 2 3 0 | 1.8434 | 49.40 | 2 | 226.5 | 12.8 | 49.5 | 15.4 |
| 1 −2 6 | 1.8382 | 49.55 | 2 | 130.3 | 4.2 | 53.1 | 17.7 |
| −1 2 5 | 1.8377 | 49.56 | 2 | 60.5 | 0.9 | 44.1 | 12.2 |
| −1 3 4 | 1.8368 | 49.59 | 2 | 140.1 | 4.9 | 50.7 | 16.1 |
| 2 −3 4 | 1.8293 | 49.81 | 2 | 178.2 | 7.8 | 37.9 | 8.9 |
| −2 3 3 | 1.8237 | 49.97 | 2 | 156.3 | 6.0 | 55.3 | 18.9 |
| 1 2 4 | 1.8092 | 50.40 | 2 | 168.2 | 6.8 | 51.5 | 16.2 |
| −2 1 5 | 1.8062 | 50.49 | 2 | 195.2 | 9.1 | 32.1 | 6.3 |
| 1 5 −1 | 1.8003 | 50.67 | 2 | 203.7 | 9.8 | 49.4 | 14.8 |
| −1 5 1 | 1.7937 | 50.86 | 2 | 94.7 | 2.1 | 48.6 | 14.2 |
| 2 1 3 | 1.7888 | 51.01 | 2 | 72.9 | 1.2 | 52.1 | 16.2 |
| 2 2 2 | 1.7836 | 51.17 | 2 | 139.8 | 4.5 | 49.3 | 14.4 |
| 1 5 −5 | 1.7808 | 51.26 | 2 | 40.2 | 0.4 | 41.8 | 10.4 |
| −1 4 3 | 1.7710 | 51.57 | 2 | 92.1 | 1.9 | 45.1 | 12.0 |
| 1 −6 3 | 1.7087 | 53.59 | 2 | 148.3 | 4.6 | 43.9 | 10.6 |
| 1 4 2 | 1.7048 | 53.72 | 2 | 212.3 | 9.3 | 43.6 | 10.4 |
| 3 0 −3 | 1.6885 | 54.29 | 2 | 128.6 | 3.3 | 41.3 | 9.2 |
| 3 1 −1 | 1.6725 | 54.85 | 2 | 181.1 | 6.5 | 50.4 | 13.5 |
| −2 3 4 | 1.6623 | 55.21 | 2 | 116.7 | 2.6 | 43.1 | 9.8 |
| 1 −3 7 | 1.6165 | 56.92 | 2 | 171.0 | 5.3 | 74.2 | 27.6 |
| 0 5 −7 | 1.6100 | 57.17 | 2 | 152.2 | 4.2 | 41.9 | 8.8 |
| −3 2 3 | 1.5902 | 57.95 | 2 | 190.5 | 6.3 | 45.7 | 10.2 |
| 0 3 −8 | 1.5657 | 58.94 | 2 | 155.0 | 4.0 | 46.3 | 10.2 |
| 3 2 −4 | 1.5619 | 59.10 | 2 | 148.9 | 3.7 | 45.8 | 9.9 |
| 0 4 4 | 1.5557 | 59.36 | 2 | 90.0 | 1.3 | 46.2 | 10.0 |
| 2 5 −4 | 1.5552 | 59.38 | 2 | 143.8 | 3.4 | 46.7 | 10.2 |
| 3 0 2 | 1.5439 | 59.86 | 2 | 91.2 | 1.3 | 44.9 | 9.4 |
| 3 0 −5 | 1.5252 | 60.67 | 2 | 150.4 | 3.6 | 52.4 | 12.5 |
| 2 5 −5 | 1.5234 | 60.75 | 2 | 137.2 | 2.9 | 56.9 | 14.7 |
| 0 7 −2 | 1.4780 | 62.82 | 2 | 101.7 | 1.5 | 48.1 | 10.0 |
| 1 −7 2 | 1.4737 | 63.03 | 2 | 153.3 | 3.4 | 60.6 | 15.8 |
| −3 3 4 | 1.4081 | 66.33 | 2 | 138.3 | 2.5 | 56.7 | 12.8 |
| 1 4 4 | 1.4020 | 66.66 | 2 | 114.6 | 1.7 | 51.9 | 10.7 |
| 1 7 −3 | 1.3984 | 66.85 | 2 | 139.1 | 2.5 | 53.2 | 11.2 |

### Limits

As a test, six supercells were drawn from the harmonic phonons' own distribution of displacements, with zero-point motion. This is the rms force that the harmonic constants miss in them, as a share of the whole, at the first of 100, 300 and 600 K where it passes 40%. The test's supercell is smaller than the phonons', and has harmonic constants of its own. A large share need not shift an element's mean frequency much.

| T (K) | All atoms of F3 | F | Ti | Co | Sb | Yb | Au |
| --- | --- | --- | --- | --- | --- | --- | --- |
| 600 | 43% | 45% | 37% | 38% | 34% | 59% | 47% |

Texture, absorption, anomalous scattering and diffuse scattering are left out. Each ordering is periodic, so lines that come only from its order would be weaker, broader or absent in a disordered sample. The neutron pattern is the nuclei's alone, with no magnetic lines. In F3 43% of the rms force at 600 K isn't harmonic, so its values at that temperature and above are rough. No separate long-range electric term is added to the phonons, so the splitting of longitudinal from transverse optical modes is missing at Γ and rough near it. Fluorescence from Co would raise the background at this wavelength (copper Kα₁).

DFT did not finish relaxing F3, so its peaks' angles, and their shifts in the learned potential's cell, are for a cell that isn't at DFT's minimum.
